# Simulated properties of TaBi6SbF40, polymorph F1 (part 1 of 4)

The nominal charges in TaBi6SbF40 are Ta +5, Bi +5, Sb +5 and F -1. A structure search gave the polymorphs and their orderings their names. “The learned potential” is the interatomic potential of that search. PET-MAD and PET-OMat are open learned potentials, and are named wherever they're used. Our DFT code, like VASP, is a plane-wave DFT code. These logs supplement a report on the compound, whose other calculations supply the inputs that aren't derived here.

F1-1, one ordering of polymorph F1, as relaxed in r²SCAN+rVV10 with no U, in fractional coordinates:
P1; a 8.563, b 8.567, c 9.846, α 95.6, β 95.7, γ 112.6
Ta 0.544 0.461 0.001
Bi 0.018 0.518 0.374
Bi 0.965 0.040 0.001
Bi 0.486 0.988 0.127
Bi 0.485 0.985 0.628
Bi 0.966 0.040 0.501
Bi 0.539 0.465 0.501
Sb 0.006 0.509 0.879
F 0.967 0.282 0.941
F 0.777 0.468 0.443
F 0.320 0.417 0.571
F 0.915 0.822 0.072
F 0.071 0.183 0.180
F 0.677 0.567 0.683
F 0.236 0.522 0.323
F 0.017 0.718 0.831
F 0.681 0.550 0.172
F 0.458 0.327 0.827
F 0.583 0.665 0.938
F 0.340 0.424 0.061
F 0.482 0.771 0.178
F 0.880 0.374 0.202
F 0.106 0.605 0.061
F 0.627 0.120 0.802
F 0.481 0.767 0.677
F 0.781 0.470 0.943
F 0.023 0.735 0.320
F 0.534 0.230 0.058
F 0.588 0.683 0.430
F 0.183 0.091 0.929
F 0.729 0.038 0.059
F 0.535 0.227 0.560
F 0.384 0.886 0.434
F 0.389 0.888 0.934
F 0.826 0.935 0.820
F 0.440 0.328 0.319
F 0.064 0.177 0.684
F 0.829 0.942 0.318
F 0.185 0.088 0.432
F 0.919 0.820 0.569
F 0.879 0.383 0.711
F 0.268 0.980 0.681
F 0.622 0.125 0.301
F 0.119 0.621 0.566
F 0.969 0.278 0.445
F 0.266 0.982 0.175
F 0.727 0.034 0.559
F 0.213 0.520 0.827
Ta has 6 F at 1.83–2.13 Å; Bi has 6 F at 1.96–2.21 Å; Sb has 6 F at 1.86–2.01 Å.
By those neighbours, no two Ta share an anion; the Bi polyhedra share corners with one another and form isolated groups; no two Sb share an anion. All the bonds between cations and anions together form isolated groups.

F1-3, an ordering of polymorph F1, as relaxed in r²SCAN+rVV10 with no U, in fractional coordinates:
Cm; a 9.491, b 14.256, c 9.855, α 90.0, β 100.3, γ 90.0
Ta 2a 0.987 0.000 0.628
Bi 2a 0.518 0.000 0.875
Bi 2a 0.517 0.000 0.374
Bi 4b 0.750 0.713 0.001
Bi 4b 0.747 0.289 0.501
Sb 2a 0.994 0.000 0.124
F 4b 0.871 0.404 0.942
F 4b 0.870 0.595 0.442
F 4b 0.618 0.799 0.571
F 4b 0.117 0.702 0.071
F 4b 0.369 0.806 0.183
F 4b 0.867 0.694 0.683
F 4b 0.629 0.893 0.324
F 4b 0.630 0.106 0.825
F 4b 0.628 0.692 0.821
F 4b 0.883 0.798 0.930
F 4b 0.884 0.901 0.173
F 2a 0.880 0.500 0.199
F 2a 0.616 0.000 0.068
F 2a 0.626 0.500 0.789
F 4b 0.881 0.902 0.678
F 4b 0.628 0.593 0.061
F 4b 0.881 0.797 0.434
F 4b 0.626 0.595 0.561
F 2a 0.898 0.000 0.442
F 2a 0.897 0.000 0.941
F 4b 0.628 0.693 0.319
F 2a 0.881 0.500 0.700
F 2a 0.621 0.500 0.291
F 2a 0.618 0.000 0.567
Ta has 6 F at 1.84–2.07 Å; Bi has 6 F at 1.96–2.21 Å; Sb has 6 F at 1.86–2.01 Å.
By those neighbours, no two Ta share an anion; the Bi polyhedra share corners with one another and form isolated groups; no two Sb share an anion. All the bonds between cations and anions together form isolated groups.

F1-6, an ordering of polymorph F1, as relaxed in r²SCAN+rVV10 with no U, in fractional coordinates:
P1; a 8.562, b 8.563, c 9.849, α 95.7, β 95.7, γ 112.6
Ta 0.539 0.456 0.000
Bi 0.482 0.984 0.126
Bi 0.961 0.034 0.999
Bi 0.012 0.513 0.873
Bi 0.015 0.515 0.374
Bi 0.961 0.035 0.499
Bi 0.535 0.461 0.500
Sb 0.491 0.990 0.621
F 0.724 0.031 0.057
F 0.532 0.218 0.561
F 0.583 0.677 0.427
F 0.181 0.085 0.929
F 0.822 0.930 0.818
F 0.433 0.319 0.320
F 0.480 0.781 0.669
F 0.263 0.978 0.176
F 0.450 0.323 0.827
F 0.673 0.544 0.173
F 0.334 0.418 0.062
F 0.577 0.662 0.939
F 0.228 0.517 0.820
F 0.619 0.113 0.790
F 0.383 0.880 0.934
F 0.880 0.375 0.200
F 0.234 0.520 0.325
F 0.530 0.225 0.056
F 0.283 0.979 0.672
F 0.771 0.467 0.942
F 0.318 0.411 0.572
F 0.911 0.816 0.070
F 0.964 0.272 0.940
F 0.772 0.462 0.442
F 0.112 0.613 0.567
F 0.116 0.612 0.066
F 0.064 0.174 0.180
F 0.672 0.561 0.682
F 0.820 0.936 0.319
F 0.059 0.171 0.682
F 0.912 0.816 0.569
F 0.179 0.081 0.429
F 0.622 0.126 0.298
F 0.021 0.733 0.323
F 0.873 0.376 0.699
F 0.393 0.894 0.439
F 0.717 0.031 0.558
F 0.017 0.733 0.824
F 0.965 0.272 0.443
F 0.479 0.768 0.180
Ta has 6 F at 1.84–2.09 Å; Bi has 6 F at 1.96–2.21 Å; Sb has 6 F at 1.86–2.01 Å.
By those neighbours, no two Ta share an anion; the Bi polyhedra share corners with one another and form isolated groups; no two Sb share an anion. All the bonds between cations and anions together form isolated groups.

A calculation below may use another cell or other axes, or relax the structure again.

## Charges and bonding of TaBi6SbF40 in polymorph F1

Values are weighted means over 3 orderings of this polymorph, ordering F1-3 (Cm) (36%), ordering F1-1 (P1) (28%) and ordering F1-6 (P1) (22%), which together stand for 87% of its weight at 300 K. Each one's share includes the orderings that it stands for, which have no DFT of their own.

Bader's analysis divides space at the surfaces across which the electron density has no gradient, so that each nucleus has a basin. The basins were found in the density of all electrons, rebuilt from the projector-augmented waves, with the weights of Yu and Trinkle in critic2. The smooth valence density was then added up in them, since a grid can't resolve the cusps at the nuclei.

### Ordering F1-3 (Cm)

The cell has 48 atoms, and these vectors in Å, which fix the axes x, y and z and all fractional coordinates: a₁ = (8.5631, -0.0176, -0.0531); a₂ = (-3.2880, 7.9064, -0.0488); a₃ = (-0.9222, -1.3818, 9.7136). The density is that of r²SCAN+rVV10 in VASP at 600 eV, on a 2×2×2 mesh of k-points, and is tabulated on a grid of 128×128×144 points.

```
       N       E                     dE             d eps       ncg     rms          rms(c)
DAV:   1    -0.641776018310E+03   -0.64178E+03   -0.71097E+00  6912   0.292E+01    0.375E+01
DAV:   2    -0.641623939989E+03    0.15208E+00   -0.10328E+00  7864   0.114E+01    0.274E+01
DAV:   3    -0.641659440492E+03   -0.35501E-01   -0.34699E-01  7976   0.773E+00    0.747E+00
DAV:   4    -0.641634466745E+03    0.24974E-01   -0.14418E-01  8048   0.508E+00    0.103E+00
DAV:   5    -0.641635791053E+03   -0.13243E-02   -0.19811E-02  7896   0.912E-01    0.396E-01
DAV:   6    -0.641635860799E+03   -0.69746E-04   -0.25834E-03  7144   0.628E-01    0.218E-01
DAV:   7    -0.641635806735E+03    0.54064E-04   -0.27054E-04  6776   0.287E-01    0.118E-01
DAV:   8    -0.641635791668E+03    0.15067E-04   -0.11876E-04  4856   0.954E-02    0.182E-02
DAV:   9    -0.641635791393E+03    0.27498E-06   -0.57987E-05  4136   0.596E-02
   1 F= -.64163579E+03 E0= -.64163579E+03  d E =-.300366E-50
```

This is critic2's table, with the atoms in order of atomic number. Volumes are in bohr³, each of 0.14818 Å³. The last column has the valence electrons in each basin, and the columns cp, ncp and mult, which label the sites, aren't used. Nor are Pop and Lap, the sums of the whole density and its Laplacian, which the cusps spoil.

```
* Integrated atomic properties
# Integrable properties 1 to 4
# Id   cp   ncp   Name  Z   mult     Volume            Pop             Lap          electrons
  1    1    1      F    9   --   8.81288880E+01  9.69381826E+00  4.43205780E+00  7.67476473E+00
  2    2    2      F    9   --   8.85591120E+01  9.61997696E+00  6.32021029E+00  7.67660747E+00
  3    3    3      F    9   --   9.77256214E+01  9.56862636E+00 -1.07275940E+00  7.59199360E+00
  4    4    4      F    9   --   9.72930726E+01  9.57430323E+00 -6.36389582E-01  7.58357750E+00
  5    5    5      F    9   --   9.64044531E+01  9.52237068E+00 -1.58508244E-01  7.55066358E+00
  6    6    6      F    9   --   9.68314065E+01  9.50500586E+00 -2.58537051E+00  7.56254583E+00
  7    7    7      F    9   --   1.01593031E+02  9.53841896E+00 -1.55044466E+00  7.58571491E+00
  8    8    8      F    9   --   1.01229276E+02  9.60166009E+00  5.76752137E+00  7.58884060E+00
  9    9    9      F    9   --   9.64145797E+01  9.49800914E+00 -3.65307330E-01  7.55065941E+00
  10   10   10     F    9   --   9.52348426E+01  9.61067367E+00  3.29017844E+00  7.55006731E+00
  11   11   11     F    9   --   9.64505916E+01  9.78754148E+00 -9.61252071E+00  7.58444928E+00
  12   12   12     F    9   --   9.72483432E+01  9.65329552E+00 -6.42773240E+00  7.58359564E+00
  13   13   13     F    9   --   1.02234773E+02  9.66992518E+00 -2.80361811E+00  7.66660931E+00
  14   14   14     F    9   --   9.20339488E+01  9.54474082E+00  2.36798918E-01  7.57078561E+00
  15   15   15     F    9   --   9.83323313E+01  9.69061186E+00  4.76672180E+00  7.56388931E+00
  16   16   16     F    9   --   9.23359735E+01  9.62589846E+00 -6.02251079E-01  7.63752163E+00
  17   17   17     F    9   --   9.91319739E+01  9.55349986E+00 -4.09216353E+00  7.59749941E+00
  18   18   18     F    9   --   8.81310869E+01  9.64126604E+00  1.12459786E+01  7.67475936E+00
  19   19   19     F    9   --   1.01635890E+02  9.58479027E+00  7.10491294E+00  7.58568493E+00
  20   20   20     F    9   --   8.72038533E+01  9.68456426E+00  1.08186138E+01  7.71366361E+00
  21   21   21     F    9   --   9.81682328E+01  9.57620807E+00 -4.13372823E+00  7.58984198E+00
  22   22   22     F    9   --   9.64502266E+01  9.62401906E+00 -2.34225388E+00  7.58445781E+00
  23   23   23     F    9   --   8.72136292E+01  9.67962964E+00  2.60601166E+00  7.71363994E+00
  24   24   24     F    9   --   8.78212999E+01  9.75316508E+00  2.62722591E+00  7.70317561E+00
  25   25   25     F    9   --   9.95121836E+01  9.66674884E+00  5.22739212E+00  7.63075517E+00
  26   26   26     F    9   --   9.85730053E+01  9.64544148E+00  8.41391537E+00  7.66177176E+00
  27   27   27     F    9   --   9.52537955E+01  9.55169775E+00 -1.55507049E+00  7.55003600E+00
  28   28   28     F    9   --   9.55184437E+01  9.67503108E+00  4.22242567E-01  7.55361106E+00
  29   29   29     F    9   --   9.68547118E+01  9.55086952E+00  2.53992083E-01  7.56251385E+00
  30   30   30     F    9   --   9.55487900E+01  9.57527998E+00 -1.48674646E+00  7.55371848E+00
  31   31   31     F    9   --   9.81889940E+01  9.55489387E+00 -3.53648015E+00  7.58983129E+00
  32   32   32     F    9   --   9.77354063E+01  9.55772796E+00  9.45258834E-01  7.59207206E+00
  33   33   33     F    9   --   9.23047617E+01  9.65451469E+00 -1.75144697E-01  7.56505735E+00
  34   34   34     F    9   --   9.91206145E+01  9.55360122E+00 -4.09377481E+00  7.59740939E+00
  35   35   35     F    9   --   9.26064072E+01  9.64391009E+00 -7.29143173E-01  7.65698966E+00
  36   36   36     F    9   --   9.82452020E+01  9.56665603E+00 -3.36754579E-01  7.57356132E+00
  37   37   37     F    9   --   8.85672702E+01  9.63295758E+00  4.60718197E+00  7.67665124E+00
  38   38   38     F    9   --   1.02210588E+02  9.70653132E+00 -2.04757420E+00  7.66653519E+00
  39   39   39     F    9   --   8.78193068E+01  9.69672106E+00  5.02915306E+00  7.70317076E+00
  40   40   40     F    9   --   1.01189149E+02  9.57213625E+00 -1.97084301E-01  7.58886480E+00
  41   41   41     Sb   51  --   5.70690425E+01  4.67417961E+01  4.91838535E+00  1.16505049E+01
  42   42   42     Ta   73  --   6.08748535E+01  6.53058457E+01  6.74671685E+00  9.79942579E+00
  43   43   43     Bi   83  --   8.08597336E+01  8.01682357E+01 -2.86304238E+00  1.40218006E+01
  44   44   44     Bi   83  --   8.06999582E+01  8.21116017E+01 -4.68997885E+00  1.40203356E+01
  45   45   45     Bi   83  --   8.12137035E+01  8.37093395E+01 -1.91017623E+01  1.40284864E+01
  46   46   46     Bi   83  --   8.12192016E+01  7.63006608E+01 -5.53057425E+00  1.40285622E+01
  47   47   47     Bi   83  --   8.05237396E+01  7.63816970E+01 -6.71183028E+00  1.40216582E+01
  48   48   48     Bi   83  --   8.05223063E+01  7.60211739E+01 -6.34246101E+00  1.40216734E+01
------------------------------------------------------------------------------------------------
  Sum                            4.42603760E+03  9.71347088E+02 -6.86410928E-11  4.10000005E+02
```

critic2 took 9.9 s, reading the grids included, with 16 threads (Intel(R) Xeon(R) Processor).

The basins hold 410.000 of the cell's 410 valence electrons, and fill 655.87 of its 655.87 Å³. An atom's charge is the valence count that the calculation gives it, less the electrons N in its basin. Its radius is that of a sphere of the basin's volume.

| Site | Atoms | Fractional position | Valence | N | Charge (e) | Volume (Å³) | Radius (Å) |
| --- | --- | --- | --- | --- | --- | --- | --- |
| Ta | 1 | 0.013 0.512 0.372 | 13 | 9.799 | +3.201 | 9.02 | 1.29 |
| Bi1 | 1 | 0.482 0.981 0.125 | 17 | 14.022 | +2.978 | 11.98 | 1.42 |
| Bi2 | 1 | 0.483 0.982 0.626 | 17 | 14.020 | +2.980 | 11.96 | 1.42 |
| Bi3 | 2 | 0.537 0.461 0.999 | 17 | 14.029 | +2.971 | 12.04 | 1.42 |
| Bi4 | 2 | 0.964 0.042 0.499 | 17 | 14.022 | +2.978 | 11.93 | 1.42 |
| Sb | 1 | 0.006 0.505 0.876 | 15 | 11.650 | +3.350 | 8.46 | 1.26 |
| F1 | 2 | 0.726 0.032 0.058 | 7 | 7.675 | -0.675 | 13.06 | 1.46 |
| F2 | 2 | 0.535 0.224 0.558 | 7 | 7.677 | -0.677 | 13.12 | 1.46 |
| F3 | 2 | 0.583 0.681 0.429 | 7 | 7.592 | -0.592 | 14.48 | 1.51 |
| F4 | 2 | 0.181 0.084 0.929 | 7 | 7.584 | -0.584 | 14.41 | 1.51 |
| F5 | 2 | 0.825 0.937 0.817 | 7 | 7.551 | -0.551 | 14.29 | 1.51 |
| F6 | 2 | 0.439 0.326 0.317 | 7 | 7.562 | -0.562 | 14.35 | 1.51 |
| F7 | 2 | 0.478 0.764 0.676 | 7 | 7.586 | -0.586 | 15.06 | 1.53 |
| F8 | 2 | 0.263 0.975 0.175 | 7 | 7.589 | -0.589 | 15.00 | 1.53 |
| F9 | 2 | 0.680 0.563 0.179 | 7 | 7.550 | -0.550 | 14.11 | 1.50 |
| F10 | 2 | 0.319 0.414 0.070 | 7 | 7.584 | -0.584 | 14.29 | 1.51 |
| F11 | 2 | 0.215 0.516 0.827 | 7 | 7.667 | -0.667 | 15.15 | 1.53 |
| F12 | 1 | 0.620 0.120 0.801 | 7 | 7.571 | -0.571 | 13.64 | 1.48 |
| F13 | 1 | 0.384 0.883 0.932 | 7 | 7.564 | -0.564 | 14.57 | 1.52 |
| F14 | 1 | 0.875 0.374 0.211 | 7 | 7.638 | -0.638 | 13.68 | 1.48 |
| F15 | 2 | 0.217 0.521 0.322 | 7 | 7.597 | -0.597 | 14.69 | 1.52 |
| F16 | 2 | 0.780 0.464 0.939 | 7 | 7.714 | -0.714 | 12.92 | 1.46 |
| F17 | 2 | 0.322 0.415 0.566 | 7 | 7.590 | -0.590 | 14.55 | 1.51 |
| F18 | 2 | 0.779 0.469 0.439 | 7 | 7.703 | -0.703 | 13.01 | 1.46 |
| F19 | 1 | 0.102 0.601 0.558 | 7 | 7.631 | -0.631 | 14.75 | 1.52 |
| F20 | 1 | 0.103 0.602 0.059 | 7 | 7.662 | -0.662 | 14.61 | 1.52 |
| F21 | 2 | 0.680 0.564 0.681 | 7 | 7.554 | -0.554 | 14.16 | 1.50 |
| F22 | 1 | 0.619 0.118 0.300 | 7 | 7.565 | -0.565 | 13.68 | 1.48 |
| F23 | 1 | 0.879 0.378 0.709 | 7 | 7.657 | -0.657 | 13.72 | 1.49 |
| F24 | 1 | 0.382 0.881 0.433 | 7 | 7.574 | -0.574 | 14.56 | 1.51 |

For an error bar the charges were found again in r²SCAN with lighter settings: 500 eV, a 2×2×2 mesh, a grid of 108×108×120 points and no rVV10.

```
* Integrated atomic properties
# Integrable properties 1 to 4
# Id   cp   ncp   Name  Z   mult     Volume            Pop             Lap          electrons
  1    1    1      F    9   --   8.81171100E+01  9.64181342E+00 -4.47304670E+01  7.67525830E+00
  2    2    2      F    9   --   8.85930987E+01  9.73137000E+00 -7.18425853E+00  7.67724118E+00
  3    3    3      F    9   --   9.76626962E+01  9.48196346E+00  2.33658893E-01  7.59128737E+00
  4    4    4      F    9   --   9.72315456E+01  9.47593883E+00  1.83370633E+01  7.58287477E+00
  5    5    5      F    9   --   9.62836979E+01  9.90340208E+00 -1.05875597E+01  7.54981861E+00
  6    6    6      F    9   --   9.66645131E+01  9.58984739E+00 -8.62464647E+00  7.56164228E+00
  7    7    7      F    9   --   1.01566433E+02  9.52702429E+00  3.87741216E+01  7.58501742E+00
  8    8    8      F    9   --   1.01187537E+02  9.59638023E+00  7.76541153E+01  7.58812623E+00
  9    9    9      F    9   --   9.62761178E+01  9.72458592E+00 -2.18206974E+00  7.54977800E+00
  10   10   10     F    9   --   9.50684368E+01  9.43570943E+00  1.14531572E+01  7.54875182E+00
  11   11   11     F    9   --   9.63690185E+01  9.47222848E+00 -1.73802099E+01  7.58369449E+00
  12   12   12     F    9   --   9.72134945E+01  9.48350989E+00  2.58052063E+00  7.58298535E+00
  13   13   13     F    9   --   1.02386873E+02  9.62780834E+00  5.28832485E+00  7.66684773E+00
  14   14   14     F    9   --   9.18815662E+01  1.00403877E+01  1.58416416E+01  7.56963527E+00
  15   15   15     F    9   --   9.80895895E+01  9.50215646E+00 -3.37823524E+01  7.56240229E+00
  16   16   16     F    9   --   9.23162684E+01  9.55607554E+00 -1.20104192E+00  7.63640048E+00
  17   17   17     F    9   --   9.92732242E+01  9.52198517E+00 -2.82564633E+00  7.59693746E+00
  18   18   18     F    9   --   8.81094864E+01  9.64453275E+00 -2.29814533E+01  7.67522700E+00
  19   19   19     F    9   --   1.01610649E+02  9.53115861E+00  2.35304754E+01  7.58503478E+00
  20   20   20     F    9   --   8.72930391E+01  9.71017016E+00  9.93646260E+00  7.71485936E+00
  21   21   21     F    9   --   9.81499964E+01  9.76983497E+00 -1.78367841E+00  7.58928141E+00
  22   22   22     F    9   --   9.63336935E+01  9.49074160E+00 -7.04221408E+00  7.58359774E+00
  23   23   23     F    9   --   8.73018634E+01  9.70786082E+00 -3.49279737E+00  7.71487505E+00
  24   24   24     F    9   --   8.78175218E+01  9.61876193E+00 -6.31801637E+00  7.70405600E+00
  25   25   25     F    9   --   9.94653824E+01  1.00454634E+01 -2.04347255E+00  7.62947274E+00
  26   26   26     F    9   --   9.83498593E+01  1.01177689E+01 -1.34899260E+00  7.66043222E+00
  27   27   27     F    9   --   9.52151362E+01  9.46342328E+00  2.40005640E-01  7.54899128E+00
  28   28   28     F    9   --   9.53695955E+01  9.49101963E+00  1.75025310E+00  7.55247417E+00
  29   29   29     F    9   --   9.67100574E+01  9.64830444E+00 -1.06695659E+01  7.56162928E+00
  30   30   30     F    9   --   9.55090075E+01  9.53257910E+00  4.51411505E+00  7.55281630E+00
  31   31   31     F    9   --   9.81326150E+01  9.64883713E+00 -3.22827680E+00  7.58918419E+00
  32   32   32     F    9   --   9.76486075E+01  9.50094845E+00  1.28097430E+00  7.59130264E+00
  33   33   33     F    9   --   9.22364633E+01  9.74963209E+00 -3.97061047E+01  7.56409795E+00
  34   34   34     F    9   --   9.93053504E+01  9.52284425E+00 -3.42503161E+00  7.59694949E+00
  35   35   35     F    9   --   9.24918052E+01  9.97929521E+00  1.76489395E+00  7.65599415E+00
  36   36   36     F    9   --   9.80617618E+01  9.71596481E+00  4.08495190E+01  7.57223788E+00
  37   37   37     F    9   --   8.85886285E+01  9.64632177E+00 -1.58856605E+00  7.67724823E+00
  38   38   38     F    9   --   1.02346353E+02  9.72405897E+00  4.73806495E+00  7.66689743E+00
  39   39   39     F    9   --   8.78208658E+01  9.66536651E+00 -1.87133991E+00  7.70405918E+00
  40   40   40     F    9   --   1.01137514E+02  9.58540004E+00  1.20279823E+02  7.58809152E+00
  41   41   41     Sb   51  --   5.71551695E+01  4.60354914E+01 -7.47966219E+00  1.16514836E+01
  42   42   42     Ta   73  --   6.10119630E+01  6.42661140E+01  4.47963794E+00  9.80272573E+00
  43   43   43     Bi   83  --   8.10470115E+01  1.71140788E+02 -2.04133162E+02  1.40242374E+01
  44   44   44     Bi   83  --   8.08906430E+01  1.05046925E+02 -6.49698558E+01  1.40228399E+01
  45   45   45     Bi   83  --   8.14510806E+01  1.03338091E+02  1.86188647E+01  1.40309562E+01
  46   46   46     Bi   83  --   8.14547200E+01  1.29730427E+02  7.96176555E+01  1.40310386E+01
  47   47   47     Bi   83  --   8.07635165E+01  7.47544539E+01  9.72414046E+00  1.40242657E+01
  48   48   48     Bi   83  --   8.07626808E+01  7.87350085E+01  1.99259556E+01  1.40243021E+01
  49    --   --    ??   --  --   1.00591383E-01  2.15503659E-04 -4.62484149E-01  2.15471635E-04
  50    --   --    ??   --  --   1.37882425E-01  2.95378443E-04 -3.43256880E-01  2.95277179E-04
  51    --   --    ??   --  --   7.58729499E-02  1.47303542E-04 -2.72619178E-02  1.47296123E-04
------------------------------------------------------------------------------------------------
  Sum                            4.42603760E+03  1.15887043E+03 -8.62204058E-11  4.10000016E+02
```

critic2 took 5.2 s, reading the grids included, with 16 threads (AMD EPYC).

Then they were found with those settings in the hybrid HSE06.

```
       N       E                     dE             d eps       ncg     rms          rms(c)
DAV:   1    -0.276477598563E+03   -0.27648E+03   -0.47005E+00  6000   0.120E+01    0.539E+01
DAV:   2    -0.276584939776E+03   -0.10734E+00   -0.88237E-01  6864   0.676E+00    0.751E+01
DAV:   3    -0.276590656904E+03   -0.57171E-02   -0.12754E-01  5748   0.206E+00    0.751E+01
DAV:   4    -0.276591364213E+03   -0.70731E-03   -0.36226E-02  5404   0.132E+00    0.681E+01
DAV:   5    -0.276591479523E+03   -0.11531E-03   -0.11241E-02  4420   0.696E-01    0.590E+01
DAV:   6    -0.276591458496E+03    0.21027E-04   -0.25507E-03  2460   0.506E-01    0.469E+01
DAV:   7    -0.276591509913E+03   -0.51417E-04   -0.11701E-03  2052   0.459E-01    0.365E+01
DAV:   8    -0.276591613765E+03   -0.10385E-03   -0.87846E-04  2004   0.450E-01    0.283E+01
DAV:   9    -0.276591727089E+03   -0.11332E-03   -0.75328E-04  1880   0.441E-01    0.219E+01
DAV:  10    -0.276591832189E+03   -0.10510E-03   -0.65268E-04  1812   0.445E-01    0.167E+01
DAV:  11    -0.276591926965E+03   -0.94776E-04   -0.61900E-04  1764   0.428E-01    0.128E+01
DAV:  12    -0.276592009545E+03   -0.82580E-04   -0.58491E-04  1776   0.428E-01    0.986E+00
DAV:  13    -0.276592084211E+03   -0.74666E-04   -0.55961E-04  1768   0.398E-01    0.769E+00
DAV:  14    -0.276592157601E+03   -0.73390E-04   -0.60133E-04  1768   0.399E-01
   1 F= -.27659216E+03 E0= -.27659216E+03  d E =-.596760E-43
```

```
* Integrated atomic properties
# Integrable properties 1 to 4
# Id   cp   ncp   Name  Z   mult     Volume            Pop             Lap          electrons
  1    1    1      F    9   --   8.82366001E+01  9.65138698E+00 -4.91903363E+01  7.68474889E+00
  2    2    2      F    9   --   8.87037392E+01  9.74072647E+00 -9.04334962E+00  7.68651441E+00
  3    3    3      F    9   --   9.78424980E+01  9.49038764E+00 -3.80023088E-01  7.59960710E+00
  4    4    4      F    9   --   9.74345992E+01  9.48477698E+00  2.62596126E+01  7.59158611E+00
  5    5    5      F    9   --   9.64517876E+01  9.90998492E+00 -1.02960764E+01  7.55646047E+00
  6    6    6      F    9   --   9.68212648E+01  9.59638592E+00 -8.84763287E+00  7.56817468E+00
  7    7    7      F    9   --   1.01746855E+02  9.53593831E+00  3.52292465E+01  7.59376719E+00
  8    8    8      F    9   --   1.01370255E+02  9.60524973E+00  6.57176683E+01  7.59690740E+00
  9    9    9      F    9   --   9.64447713E+01  9.73122191E+00 -2.00881003E+00  7.55640929E+00
  10   10   10     F    9   --   9.51887784E+01  9.44239992E+00  1.18060840E+01  7.55534369E+00
  11   11   11     F    9   --   9.65431803E+01  9.48074315E+00 -1.24637854E+01  7.59207278E+00
  12   12   12     F    9   --   9.74136275E+01  9.49234271E+00  7.66111921E+00  7.59168995E+00
  13   13   13     F    9   --   1.02493471E+02  9.63268098E+00  5.05505126E+00  7.67137869E+00
  14   14   14     F    9   --   9.20533606E+01  1.00472028E+01  1.50787662E+01  7.57652919E+00
  15   15   15     F    9   --   9.83102617E+01  9.50934847E+00 -4.20515190E+01  7.56952389E+00
  16   16   16     F    9   --   9.25831594E+01  9.56967938E+00  5.56854085E-01  7.64996039E+00
  17   17   17     F    9   --   9.96351345E+01  9.53680597E+00 -2.68748550E+00  7.61167676E+00
  18   18   18     F    9   --   8.82294011E+01  9.65410807E+00 -3.02337528E+01  7.68472031E+00
  19   19   19     F    9   --   1.01790134E+02  9.54005486E+00  1.95499085E+01  7.59377140E+00
  20   20   20     F    9   --   8.73521829E+01  9.71669890E+00  6.18035373E+00  7.72119595E+00
  21   21   21     F    9   --   9.82992984E+01  9.77865230E+00 -1.98950003E+00  7.59801704E+00
  22   22   22     F    9   --   9.65098843E+01  9.49924871E+00 -9.78963619E-01  7.59197819E+00
  23   23   23     F    9   --   8.73615276E+01  9.71441281E+00 -1.06051575E+01  7.72123226E+00
  24   24   24     F    9   --   8.78770746E+01  9.62908211E+00 -5.75934058E+00  7.71420397E+00
  25   25   25     F    9   --   9.97887213E+01  1.00591599E+01 -1.38312418E+00  7.64325299E+00
  26   26   26     F    9   --   9.84576659E+01  1.01224475E+01 -7.71725851E+00  7.66494885E+00
  27   27   27     F    9   --   9.53365867E+01  9.47009762E+00 -5.67898973E-01  7.55557254E+00
  28   28   28     F    9   --   9.55089297E+01  9.49748012E+00  2.03250226E+00  7.55883421E+00
  29   29   29     F    9   --   9.68604366E+01  9.65479872E+00 -1.09665477E+01  7.56814017E+00
  30   30   30     F    9   --   9.56416320E+01  9.53899081E+00  4.39632696E+00  7.55913759E+00
  31   31   31     F    9   --   9.82858220E+01  9.65770845E+00 -3.51246344E+00  7.59793721E+00
  32   32   32     F    9   --   9.78299416E+01  9.50936034E+00  1.36487059E+00  7.59961849E+00
  33   33   33     F    9   --   9.23891968E+01  9.75650668E+00 -3.88717128E+01  7.57102154E+00
  34   34   34     F    9   --   9.96061293E+01  9.53756089E+00 -3.30063229E+00  7.61158461E+00
  35   35   35     F    9   --   9.25980347E+01  9.98386075E+00  2.12721617E+00  7.66035620E+00
  36   36   36     F    9   --   9.82163352E+01  9.72301271E+00  4.06399039E+01  7.57927110E+00
  37   37   37     F    9   --   8.86995056E+01  9.65571027E+00 -2.76195968E+00  7.68651926E+00
  38   38   38     F    9   --   1.02452556E+02  9.72888455E+00  4.12925944E+00  7.67141895E+00
  39   39   39     F    9   --   8.78797165E+01  9.67566230E+00 -1.94156122E+00  7.71420254E+00
  40   40   40     F    9   --   1.01319755E+02  9.59427989E+00  1.10121310E+02  7.59687681E+00
  41   41   41     Sb   51  --   5.67576417E+01  4.60170501E+01 -8.49841335E+00  1.16334415E+01
  42   42   42     Ta   73  --   6.04105978E+01  6.42036034E+01  4.37699879E+00  9.74082742E+00
  43   43   43     Bi   83  --   8.01657015E+01  1.71098984E+02 -1.81035569E+02  1.39830563E+01
  44   44   44     Bi   83  --   8.00089046E+01  1.05005171E+02 -5.62373869E+01  1.39816330E+01
  45   45   45     Bi   83  --   8.05612063E+01  1.03295937E+02  2.51723867E+01  1.39893067E+01
  46   46   46     Bi   83  --   8.05653701E+01  1.29688293E+02  8.64811310E+01  1.39893849E+01
  47   47   47     Bi   83  --   7.98897740E+01  7.47125861E+01  1.03465014E+01  1.39828625E+01
  48   48   48     Bi   83  --   7.98885758E+01  7.86930957E+01  1.99075682E+01  1.39828883E+01
  49    --   --    ??   --  --   9.57786037E-02  1.91580483E-04 -4.90151165E-01  1.92094491E-04
  50    --   --    ??   --  --   1.30243028E-01  2.59802956E-04 -3.70227528E-01  2.60508088E-04
------------------------------------------------------------------------------------------------
  Sum                            4.42603760E+03  1.15887021E+03 -1.13782983E-10  4.10000016E+02
```

The error bar is the root of the sum of the squares of the two changes in each element's mean. It covers the settings and the choice between these two functionals, and not the choice of how to divide space. The runs have the same k-points, so it doesn't cover those either.

| Element | First run (e) | Lighter settings (e) | HSE06 (e) | ± |
| --- | --- | --- | --- | --- |
| Ta | +3.201 | +3.197 | +3.259 | 0.062 |
| Bi | +2.976 | +2.974 | +3.015 | 0.041 |
| Sb | +3.350 | +3.348 | +3.367 | 0.018 |
| F | -0.610 | -0.610 | -0.618 | 0.008 |

Hirshfeld's rule divides space otherwise. It shares the density at each point among the atoms in proportion to their free, neutral densities, and usually gives smaller charges. Here it was applied to the smooth valence density of the first run.

```
* Integrated atomic properties
# Integrable properties 1 to 4
# Id   cp   ncp   Name  Z   mult     Volume            Pop             Lap          electrons
  1    1    1      F    9   --   6.31674925E+01  9.19077149E+00 -2.14746036E+00  7.16735332E+00
  2    2    2      F    9   --   6.33081206E+01  9.11597830E+00 -2.14483098E+00  7.16823180E+00
  3    3    3      F    9   --   7.48040626E+01  9.16611517E+00 -1.58963161E+00  7.18500663E+00
  4    4    4      F    9   --   7.46896110E+01  9.17374953E+00 -1.58648223E+00  7.17852029E+00
  5    5    5      F    9   --   7.53497021E+01  9.13725542E+00 -1.55450209E+00  7.16088677E+00
  6    6    6      F    9   --   7.53194784E+01  9.11727517E+00 -1.56129706E+00  7.17022927E+00
  7    7    7      F    9   --   7.73252987E+01  9.13508941E+00 -1.59034984E+00  7.17788531E+00
  8    8    8      F    9   --   7.67902741E+01  9.19663684E+00 -1.60376476E+00  7.17935176E+00
  9    9    9      F    9   --   7.53594309E+01  9.11290119E+00 -1.55235055E+00  7.16089005E+00
  10   10   10     F    9   --   7.42814383E+01  9.22246657E+00 -1.57931575E+00  7.15718810E+00
  11   11   11     F    9   --   7.43232403E+01  9.38703902E+00 -1.59804477E+00  7.17941247E+00
  12   12   12     F    9   --   7.46572039E+01  9.25274632E+00 -1.59344507E+00  7.17854071E+00
  13   13   13     F    9   --   7.70657239E+01  9.19290559E+00 -1.76392091E+00  7.18466325E+00
  14   14   14     F    9   --   7.17375104E+01  9.15627123E+00 -1.57663037E+00  7.17777256E+00
  15   15   15     F    9   --   7.55904325E+01  9.29593217E+00 -1.60730744E+00  7.16465654E+00
  16   16   16     F    9   --   7.04138192E+01  9.19628145E+00 -1.70437556E+00  7.20158744E+00
  17   17   17     F    9   --   7.47542313E+01  9.11362937E+00 -1.71165765E+00  7.15027424E+00
  18   18   18     F    9   --   6.31664992E+01  9.13819763E+00 -2.14253839E+00  7.16732556E+00
  19   19   19     F    9   --   7.73525963E+01  9.18149224E+00 -1.59545785E+00  7.17788597E+00
  20   20   20     F    9   --   6.19641565E+01  9.13289987E+00 -2.27122351E+00  7.15733694E+00
  21   21   21     F    9   --   7.49889784E+01  9.17172889E+00 -1.60669078E+00  7.18091651E+00
  22   22   22     F    9   --   7.43235905E+01  9.22355514E+00 -1.58480200E+00  7.17946008E+00
  23   23   23     F    9   --   6.19707565E+01  9.12799751E+00 -2.27130815E+00  7.15734617E+00
  24   24   24     F    9   --   6.17342971E+01  9.21983712E+00 -2.25682111E+00  7.16502910E+00
  25   25   25     F    9   --   7.46576522E+01  9.23050738E+00 -1.72665000E+00  7.18807372E+00
  26   26   26     F    9   --   7.37318179E+01  9.16888776E+00 -1.81238832E+00  7.18034003E+00
  27   27   27     F    9   --   7.42940688E+01  9.16350983E+00 -1.57295590E+00  7.15717610E+00
  28   28   28     F    9   --   7.48745418E+01  9.28995226E+00 -1.55954922E+00  7.16385756E+00
  29   29   29     F    9   --   7.53389782E+01  9.16313455E+00 -1.56559052E+00  7.17019224E+00
  30   30   30     F    9   --   7.48820126E+01  9.19014885E+00 -1.55240185E+00  7.16391277E+00
  31   31   31     F    9   --   7.49990466E+01  9.15042848E+00 -1.60479044E+00  7.18091845E+00
  32   32   32     F    9   --   7.48054824E+01  9.15516518E+00 -1.58957415E+00  7.18503388E+00
  33   33   33     F    9   --   7.16896267E+01  9.26399135E+00 -1.59556427E+00  7.16994734E+00
  34   34   34     F    9   --   7.47481560E+01  9.11376148E+00 -1.71087471E+00  7.15020997E+00
  35   35   35     F    9   --   7.09556573E+01  9.17821245E+00 -1.76337713E+00  7.18633344E+00
  36   36   36     F    9   --   7.45277879E+01  9.16470919E+00 -1.63516922E+00  7.16712745E+00
  37   37   37     F    9   --   6.33127072E+01  9.12892263E+00 -2.14572216E+00  7.16823669E+00
  38   38   38     F    9   --   7.70479659E+01  9.22956681E+00 -1.76917021E+00  7.18464350E+00
  39   39   39     F    9   --   6.17352953E+01  9.16342204E+00 -2.25023743E+00  7.16505385E+00
  40   40   40     F    9   --   7.67633035E+01  9.16709271E+00 -1.60010820E+00  7.17935692E+00
  41   41   41     Sb   51  --   1.74270997E+02  4.92426446E+01  9.45797537E+00  1.41769823E+01
  42   42   42     Ta   73  --   1.91058399E+02  6.76747190E+01  9.51564302E+00  1.22012377E+01
  43   43   43     Bi   83  --   1.96218062E+02  8.22479845E+01  8.45193879E+00  1.61240193E+01
  44   44   44     Bi   83  --   1.96143858E+02  8.41942927E+01  8.44255393E+00  1.61255586E+01
  45   45   45     Bi   83  --   1.93979222E+02  8.57764021E+01  8.44733596E+00  1.61177657E+01
  46   46   46     Bi   83  --   1.93997472E+02  7.83676775E+01  8.42688312E+00  1.61177925E+01
  47   47   47     Bi   83  --   1.93803042E+02  7.84618690E+01  8.44963836E+00  1.61242430E+01
  48   48   48     Bi   83  --   1.93764507E+02  7.81013330E+01  8.45636396E+00  1.61242411E+01
------------------------------------------------------------------------------------------------
  Sum                            4.42603760E+03  9.71347088E+02  7.94262434E-11  4.10000005E+02
```

critic2 took 15.4 s, reading the grids included, with 16 threads (Intel(R) Xeon(R) Processor).

| Element | Valence | Mean N | Hirshfeld charge (e) | Bader charge (e) |
| --- | --- | --- | --- | --- |
| Ta | 13 | 12.201 | +0.799 | +3.201 |
| Bi | 17 | 16.122 | +0.878 | +2.976 |
| Sb | 15 | 14.177 | +0.823 | +3.350 |
| F | 7 | 7.172 | -0.172 | -0.610 |

The nominal charges are oxidation states that were assumed with the composition, and not calculated, so they need not be this structure's. Against them the mean Bader charges are Ta +3.20 for +5 (64%), Bi +2.98 for +5 (60%), Sb +3.35 for +5 (67%) and F -0.61 for -1 (61%).

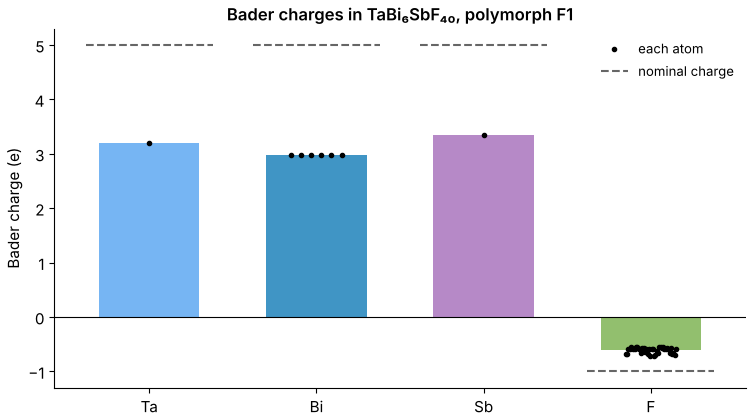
Ordering F1-3 (Cm). The Bader charge of each atom (dots) and each element's mean (bars), with the assumed nominal charges (dashed).

Neighbours are pairs with no third atom in the sphere that they span, and within 1.2 times either atom's nearest distance, with each distance scaled by the two covalent radii. A contact with under a fifth of the density of the densest one between the same elements is left out, as is one whose line dips twice. Along each pair's straight line the density of all electrons was interpolated, and its least value found. That lies close to the bond critical point of an unbent bond. It is low where closed shells touch, and higher where electrons are shared. Its place divides the distance into two radii.

| Pair | Distance (Å) | In the cell | Least density (e/Å³) | First radius (Å) | Second radius (Å) |
| --- | --- | --- | --- | --- | --- |
| Ta–F15 | 1.836 | 2 | 1.190 | 0.97 | 0.86 |
| Ta–F19 | 1.869 | 1 | 1.094 | 0.99 | 0.88 |
| Ta–F14 | 1.871 | 1 | 1.083 | 0.99 | 0.88 |
| Ta–F18 | 2.075 | 2 | 0.593 | 1.10 | 0.98 |
| Sb–F11 | 1.863 | 2 | 1.011 | 0.95 | 0.91 |
| Sb–F23 | 1.863 | 1 | 1.015 | 0.95 | 0.91 |
| Sb–F20 | 1.868 | 1 | 1.003 | 0.97 | 0.90 |
| Sb–F16 | 2.007 | 1 | 0.674 | 1.02 | 0.98 |
| Sb–F16 | 2.008 | 1 | 0.672 | 1.02 | 0.98 |
| Bi4–F21 | 1.958 | 2 | 0.942 | 1.06 | 0.90 |
| Bi3–F9 | 1.959 | 2 | 0.941 | 1.06 | 0.90 |
| Bi3–F5 | 1.959 | 2 | 0.942 | 1.06 | 0.90 |
| Bi1–F22 | 1.962 | 1 | 0.932 | 1.06 | 0.90 |
| Bi4–F6 | 1.963 | 2 | 0.934 | 1.06 | 0.90 |
| Bi3–F10 | 1.964 | 2 | 0.921 | 1.06 | 0.90 |
| Bi1–F13 | 1.965 | 1 | 0.928 | 1.06 | 0.90 |
| Bi2–F12 | 1.965 | 1 | 0.927 | 1.06 | 0.90 |
| Bi3–F4 | 1.966 | 2 | 0.918 | 1.06 | 0.90 |
| Bi2–F7 | 1.968 | 2 | 0.916 | 1.06 | 0.91 |
| Bi4–F3 | 1.968 | 2 | 0.914 | 1.06 | 0.91 |
| Bi1–F8 | 1.969 | 2 | 0.913 | 1.06 | 0.91 |
| Bi2–F24 | 1.969 | 1 | 0.917 | 1.06 | 0.91 |
| Bi4–F17 | 1.970 | 2 | 0.909 | 1.06 | 0.91 |
| Bi2–F2 | 2.139 | 1 | 0.575 | 1.16 | 0.98 |
| Bi2–F2 | 2.140 | 1 | 0.575 | 1.16 | 0.98 |
| Bi1–F1 | 2.145 | 2 | 0.567 | 1.16 | 0.99 |
| Bi4–F18 | 2.150 | 1 | 0.563 | 1.14 | 1.01 |
| Bi4–F18 | 2.151 | 1 | 0.563 | 1.14 | 1.01 |
| Bi3–F1 | 2.152 | 2 | 0.557 | 1.16 | 0.99 |
| Bi4–F2 | 2.158 | 2 | 0.547 | 1.17 | 0.99 |
| Bi3–F16 | 2.208 | 2 | 0.477 | 1.19 | 1.02 |

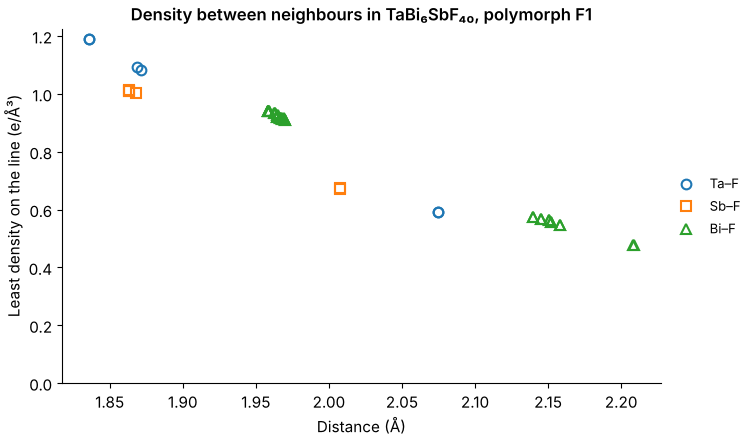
Ordering F1-3 (Cm). The least electron density on the straight line between each pair of neighbours, against their distance.

This is the density in e/Å³ along the densest contact of each pair of elements, against the share of the way from the first atom to the second.

| Share | Ta–F, 1.84 Å | Sb–F, 1.86 Å | Bi–F, 1.96 Å |
| --- | --- | --- | --- |
| 0.15 | 128 | 42.4 | 80.7 |
| 0.20 | 39 | 27.2 | 28.4 |
| 0.25 | 15.3 | 16.1 | 15.5 |
| 0.30 | 7.94 | 8.07 | 8.17 |
| 0.35 | 4.49 | 3.88 | 4.17 |
| 0.40 | 2.62 | 2.02 | 2.23 |
| 0.45 | 1.66 | 1.26 | 1.35 |
| 0.50 | 1.25 | 1.02 | 1.01 |
| 0.55 | 1.21 | 1.06 | 0.95 |
| 0.60 | 1.47 | 1.34 | 1.11 |
| 0.65 | 2.03 | 1.86 | 1.52 |
| 0.70 | 3 | 2.74 | 2.28 |
| 0.75 | 4.61 | 4.18 | 3.57 |
| 0.80 | 7.04 | 6.37 | 5.65 |
| 0.85 | 10.3 | 9.29 | 8.53 |

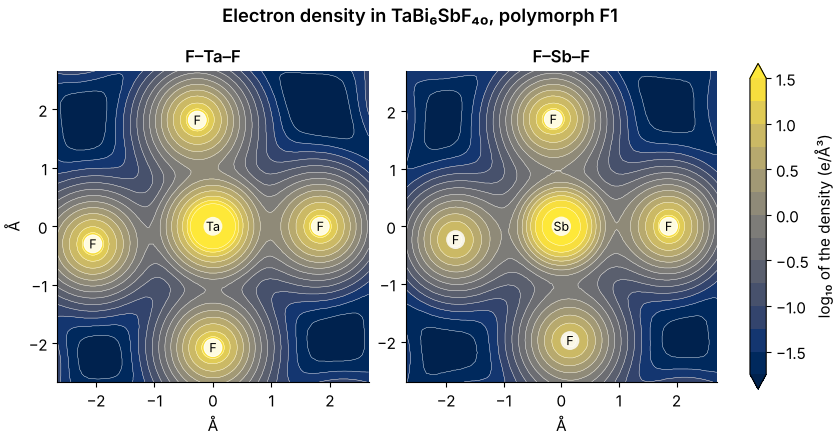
Ordering F1-3 (Cm). The density of all electrons in planes through F–Ta–F and F–Sb–F, with contours a quarter of a decade apart. Atoms within 0.35 Å of a plane are labelled.

The electron localisation function, ELF, is near 1 where electrons pair, 0.5 in a uniform gas, and near 0 between closed shells. It was found from the smooth valence orbitals on a grid of 54×54×60 points, so it is only qualitative near a nucleus, and means nothing inside the cores. These are its values along the same lines.

| Share | Ta–F | Sb–F | Bi–F |
| --- | --- | --- | --- |
| 0.25 | 0.85 | 0.03 | 0.24 |
| 0.30 | 0.82 | 0.09 | 0.18 |
| 0.35 | 0.74 | 0.17 | 0.23 |
| 0.40 | 0.56 | 0.24 | 0.29 |
| 0.45 | 0.35 | 0.29 | 0.33 |
| 0.50 | 0.23 | 0.34 | 0.31 |
| 0.55 | 0.31 | 0.45 | 0.34 |
| 0.60 | 0.51 | 0.61 | 0.48 |
| 0.65 | 0.71 | 0.74 | 0.66 |
| 0.70 | 0.80 | 0.77 | 0.74 |
| 0.75 | 0.79 | 0.75 | 0.73 |

| Pair | Mean ELF where the density is least |
| --- | --- |
| Ta–F | 0.22 |
| Sb–F | 0.32 |
| Bi–F | 0.27 |

Its maxima above 0.6 that lie over 0.45 Å from every nucleus mark bonding pairs, lone pairs, or the closed outer shell of an anion or a cation. One this close to a heavy atom can lie inside its core. In a void with almost no density the function is unreliable. Those over 0.5 Å beyond the nearest atom's covalent radius aren't listed. This is the highest beside each site.

| Nearest site | ELF | Fractional position | Distance (Å) | Next nearest | Its distance (Å) |
| --- | --- | --- | --- | --- | --- |
| Ta | 0.87 | 0.963 0.519 0.383 | 0.47 | F18 | 1.63 |
| F9 | 0.87 | 0.685 0.630 0.183 | 0.55 | Bi3 | 2.14 |
| F5 | 0.87 | 0.852 0.889 0.800 | 0.56 | Bi3 | 2.13 |
| F21 | 0.87 | 0.685 0.630 0.683 | 0.54 | Bi4 | 2.13 |
| F6 | 0.86 | 0.815 0.870 0.317 | 0.55 | Bi4 | 2.14 |
| F13 | 0.86 | 0.426 0.852 0.917 | 0.55 | Bi1 | 2.15 |
| F24 | 0.86 | 0.426 0.852 0.417 | 0.55 | Bi2 | 2.16 |
| F4 | 0.86 | 0.167 0.037 0.883 | 0.54 | Bi3 | 2.18 |
| F22 | 0.86 | 0.648 0.074 0.317 | 0.55 | Bi1 | 2.12 |
| F10 | 0.86 | 0.963 0.833 0.117 | 0.55 | Bi3 | 2.18 |
| F12 | 0.86 | 0.685 0.148 0.783 | 0.56 | Bi2 | 2.13 |
| F7 | 0.86 | 0.500 0.778 0.733 | 0.56 | Bi2 | 2.17 |
| F3 | 0.86 | 0.167 0.037 0.383 | 0.53 | Bi4 | 2.18 |
| F17 | 0.86 | 0.333 0.444 0.617 | 0.52 | Bi4 | 2.20 |
| F8 | 0.86 | 0.500 0.778 0.233 | 0.57 | Bi1 | 2.18 |
| F23 | 0.86 | 0.815 0.333 0.717 | 0.55 | Sb | 2.12 |
| F11 | 0.86 | 0.204 0.463 0.783 | 0.57 | Sb | 2.13 |
| F20 | 0.86 | 0.074 0.648 0.067 | 0.54 | Sb | 2.03 |
| F1 | 0.86 | 0.574 0.222 0.017 | 0.56 | Bi3 | 2.21 |
| F2 | 0.86 | 0.722 0.074 0.517 | 0.56 | Bi4 | 2.21 |
| F16 | 0.86 | 0.741 0.407 0.900 | 0.55 | Sb | 2.15 |
| F19 | 0.86 | 0.111 0.611 0.617 | 0.57 | Ta | 2.42 |
| F14 | 0.86 | 0.815 0.315 0.200 | 0.55 | F22 | 2.26 |
| F15 | 0.86 | 0.000 0.759 0.300 | 0.53 | Ta | 2.34 |
| F18 | 0.85 | 0.944 0.296 0.483 | 0.54 | Ta | 2.15 |

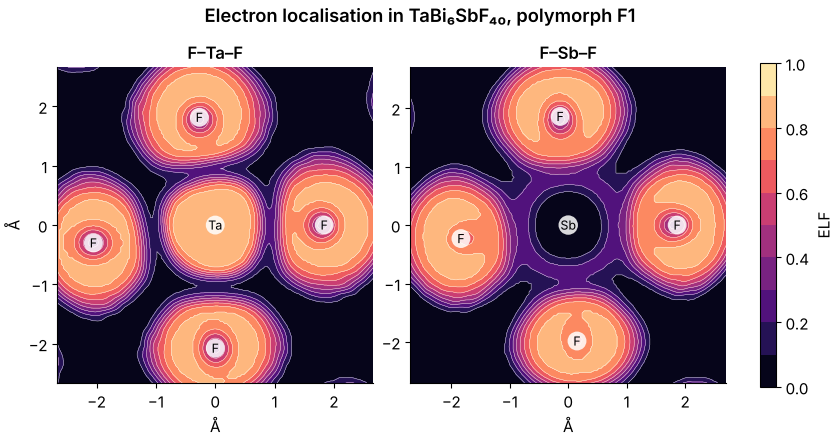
Ordering F1-3 (Cm). The electron localisation function of the valence electrons in planes through F–Ta–F and F–Sb–F. Atoms within 0.35 Å of a plane are labelled, and values inside their cores mean nothing. Any specks or ragged edges where the density is low are numerical noise.

VASP averages an electron's electrostatic energy in the smooth density over a small sphere round each nucleus. Between atoms of one element, a lower energy tends to bind the core electrons more tightly. It isn't a core level, which also feels exchange and correlation, and the true shape of the atom's own shells inside its sphere. So calculated core levels can split by more or less. These are VASP's values in eV, with the atoms in order of atomic number.

```
 average (electrostatic) potential at core
       1-122.2540       2-122.1934       3-121.1933       4-121.3304       5-121.5605
       6-121.4090       7-121.2318       8-121.2826       9-121.5607      10-121.5568
      11-121.2878      12-121.3284      13-121.0931      14-121.4909      15-121.5174
      16-121.1321      17-121.7411      18-122.2551      19-121.2324      20-122.3412
      21-121.1645      22-121.2856      23-122.3418      24-122.1216      25-121.1185
      26-121.2487      27-121.5575      28-121.4278      29-121.4088      30-121.4283
      31-121.1638      32-121.1945      33-121.5460      34-121.7416      35-121.2391
      36-121.4870      37-122.1929      38-121.0929      39-122.1210      40-121.2819
      41 -92.7208      42-101.1961      43 -66.8064      44 -66.7567      45 -66.8496
      46 -66.8497      47 -66.7047      48 -66.7047
```

| Site | Energy at the core (eV) | Below the element's mean (eV) | Madelung potential of the Bader charges (V) | Of the nominal charges (V) |
| --- | --- | --- | --- | --- |
| Ta | -101.196 | 0.00 | -28.83 | -45.29 |
| Bi1 | -66.806 | +0.03 | -25.88 | -43.14 |
| Bi2 | -66.757 | -0.02 | -25.94 | -43.16 |
| Bi3 | -66.850 | +0.07 | -25.86 | -43.36 |
| Bi4 | -66.705 | -0.07 | -26.06 | -43.46 |
| Sb | -92.721 | 0.00 | -30.28 | -45.38 |
| F1 | -122.255 | +0.73 | +10.00 | +16.32 |
| F2 | -122.193 | +0.66 | +9.96 | +16.32 |
| F3 | -121.194 | -0.33 | +6.90 | +11.53 |
| F4 | -121.329 | -0.20 | +6.90 | +11.65 |
| F5 | -121.561 | +0.03 | +6.53 | +11.72 |
| F6 | -121.409 | -0.12 | +6.59 | +11.63 |
| F7 | -121.232 | -0.30 | +6.69 | +11.22 |
| F8 | -121.282 | -0.25 | +6.79 | +11.28 |
| F9 | -121.557 | +0.03 | +6.49 | +11.57 |
| F10 | -121.287 | -0.24 | +6.85 | +11.48 |
| F11 | -121.093 | -0.44 | +8.52 | +12.05 |
| F12 | -121.491 | -0.04 | +7.11 | +12.91 |
| F13 | -121.517 | -0.01 | +7.00 | +12.13 |
| F14 | -121.132 | -0.40 | +8.45 | +13.48 |
| F15 | -121.741 | +0.21 | +8.04 | +12.38 |
| F16 | -122.341 | +0.81 | +11.18 | +16.79 |
| F17 | -121.164 | -0.36 | +6.81 | +11.43 |
| F18 | -122.121 | +0.59 | +10.65 | +16.52 |
| F19 | -121.118 | -0.41 | +8.30 | +12.74 |
| F20 | -121.249 | -0.28 | +8.94 | +12.86 |
| F21 | -121.428 | -0.10 | +6.46 | +11.54 |
| F22 | -121.546 | +0.02 | +6.99 | +12.84 |
| F23 | -121.239 | -0.29 | +8.84 | +13.53 |
| F24 | -121.487 | -0.04 | +7.09 | +12.08 |

The Madelung potentials are Ewald sums over point charges at the other nuclei. A higher one binds electrons more tightly, but it leaves out the atom's own charge and the shapes of its neighbours, so it need not follow small shifts. Their energy, E = ½ Σ qV, is -8.87 eV per atom with the Bader charges and -23.61 with the nominal ones.

### Ordering F1-1 (P1)

The cell has 48 atoms, and these vectors in Å, which fix the axes x, y and z and all fractional coordinates: a₁ = (8.5633, -0.0124, -0.0488); a₂ = (-3.2836, 7.9123, -0.0477); a₃ = (-0.9191, -1.3719, 9.7061). The density is that of r²SCAN+rVV10 in VASP at 600 eV, on a 2×2×2 mesh of k-points, and is tabulated on a grid of 128×128×144 points.

```
       N       E                     dE             d eps       ncg     rms          rms(c)
DAV:   1    -0.641713094811E+03   -0.64171E+03   -0.71428E+00  6520   0.270E+01    0.353E+01
DAV:   2    -0.641644091880E+03    0.69003E-01   -0.93668E-01  7984   0.914E+00    0.270E+01
DAV:   3    -0.641703233390E+03   -0.59142E-01   -0.46567E-01  7864   0.830E+00    0.143E+01
DAV:   4    -0.641644984055E+03    0.58249E-01   -0.24270E-01  8020   0.656E+00    0.200E+00
DAV:   5    -0.641647921592E+03   -0.29375E-02   -0.29290E-02  7304   0.873E-01    0.288E-01
DAV:   6    -0.641647852198E+03    0.69393E-04   -0.19404E-03  7724   0.480E-01    0.372E-01
DAV:   7    -0.641647890799E+03   -0.38601E-04   -0.32313E-04  7336   0.128E-01    0.854E-02
DAV:   8    -0.641647855183E+03    0.35616E-04   -0.41119E-05  3780   0.114E-01    0.296E-02
DAV:   9    -0.641647852192E+03    0.29911E-05   -0.50321E-05  3864   0.504E-02
   1 F= -.64164785E+03 E0= -.64164785E+03  d E =-.437233E-27
```

This is critic2's table, with the atoms in order of atomic number. Volumes are in bohr³, each of 0.14818 Å³. The last column has the valence electrons in each basin, and the columns cp, ncp and mult, which label the sites, aren't used. Nor are Pop and Lap, the sums of the whole density and its Laplacian, which the cusps spoil.

```
* Integrated atomic properties
# Integrable properties 1 to 4
# Id   cp   ncp   Name  Z   mult     Volume            Pop             Lap          electrons
  1    1    1      F    9   --   8.72478106E+01  9.67487751E+00  3.09642689E+00  7.71463452E+00
  2    2    2      F    9   --   8.87410724E+01  9.67218482E+00  7.12283919E+00  7.67575472E+00
  3    3    3      F    9   --   9.82810948E+01  9.56571564E+00 -1.61128001E+00  7.58605412E+00
  4    4    4      F    9   --   9.59072364E+01  9.58246329E+00 -3.81144507E-01  7.58283596E+00
  5    5    5      F    9   --   9.60596672E+01  9.55280651E+00  9.64889958E-01  7.55014571E+00
  6    6    6      F    9   --   9.51294608E+01  9.49095895E+00 -5.12545344E-01  7.55321829E+00
  7    7    7      F    9   --   1.01098500E+02  9.53978279E+00  1.91374731E-01  7.59205757E+00
  8    8    8      F    9   --   1.02013615E+02  9.64791360E+00 -4.20216842E+00  7.66948683E+00
  9    9    9      F    9   --   9.57230723E+01  9.59922437E+00 -2.85112639E-01  7.62228903E+00
  10   10   10     F    9   --   9.65389902E+01  9.66251416E+00  1.09090161E-01  7.62369363E+00
  11   11   11     F    9   --   9.75931256E+01  9.61736785E+00 -4.23149263E-01  7.59710083E+00
  12   12   12     F    9   --   9.61942366E+01  9.57191230E+00  2.09518256E-01  7.59024948E+00
  13   13   13     F    9   --   1.02455434E+02  9.53798770E+00  4.54817789E+00  7.58586620E+00
  14   14   14     F    9   --   9.09829257E+01  9.60508555E+00  9.68276513E-01  7.57010737E+00
  15   15   15     F    9   --   9.94341155E+01  9.63524110E+00 -7.99753364E-01  7.66379777E+00
  16   16   16     F    9   --   9.11310471E+01  9.52334865E+00  1.87691749E+00  7.57045683E+00
  17   17   17     F    9   --   1.01438689E+02  9.52857130E+00  7.48092639E+00  7.59018475E+00
  18   18   18     F    9   --   8.53870351E+01  9.78679322E+00 -6.97847786E+00  7.73491887E+00
  19   19   19     F    9   --   1.00176174E+02  9.83937559E+00 -1.09325431E+00  7.58592057E+00
  20   20   20     F    9   --   8.68235796E+01  9.64785655E+00 -9.48585074E+00  7.70212153E+00
  21   21   21     F    9   --   9.76382515E+01  9.57241345E+00 -9.66080526E-01  7.58836663E+00
  22   22   22     F    9   --   9.74194280E+01  9.56395495E+00  6.34203092E-01  7.58278632E+00
  23   23   23     F    9   --   8.85047096E+01  9.62193049E+00  1.65201788E+00  7.67680068E+00
  24   24   24     F    9   --   8.83860137E+01  9.62607924E+00  1.78894876E+00  7.67537235E+00
  25   25   25     F    9   --   9.80436249E+01  9.51716485E+00  6.84650700E-01  7.57376943E+00
  26   26   26     F    9   --   9.98962620E+01  9.51408945E+00 -7.59050879E-01  7.56758279E+00
  27   27   27     F    9   --   9.67968358E+01  9.62266338E+00 -6.27525893E-01  7.55073621E+00
  28   28   28     F    9   --   9.57785163E+01  9.62118654E+00  9.76572265E-01  7.55869730E+00
  29   29   29     F    9   --   9.64040541E+01  9.48899405E+00 -6.72552188E-01  7.55417079E+00
  30   30   30     F    9   --   9.66115503E+01  9.55526942E+00 -1.60695413E+00  7.55855151E+00
  31   31   31     F    9   --   9.66460865E+01  9.56366908E+00 -6.77218828E-01  7.58969859E+00
  32   32   32     F    9   --   9.72103483E+01  9.61314620E+00 -1.25243537E+00  7.58675503E+00
  33   33   33     F    9   --   9.36794595E+01  9.60840288E+00  2.06816924E-01  7.65909870E+00
  34   34   34     F    9   --   1.00715957E+02  9.57952722E+00  4.11715698E+00  7.58464801E+00
  35   35   35     F    9   --   9.25870782E+01  9.52452795E+00  1.60913852E-01  7.56626673E+00
  36   36   36     F    9   --   9.85428651E+01  9.50084197E+00  2.02496808E+00  7.56453864E+00
  37   37   37     F    9   --   8.88884392E+01  9.67998577E+00  5.84499650E+00  7.67693350E+00
  38   38   38     F    9   --   1.00622140E+02  9.60088163E+00  4.04685544E+00  7.58990856E+00
  39   39   39     F    9   --   8.86555431E+01  9.63190138E+00  1.95592393E+00  7.67695372E+00
  40   40   40     F    9   --   1.03626482E+02  9.64256548E+00 -2.25262826E+00  7.66629134E+00
  41   41   41     Sb   51  --   5.69696596E+01  4.58422514E+01  5.10809614E+00  1.16475711E+01
  42   42   42     Ta   73  --   6.14325372E+01  6.98975307E+01  1.16637043E+01  9.80397800E+00
  43   43   43     Bi   83  --   8.05614462E+01  7.80603376E+01  2.67279097E+00  1.40203854E+01
  44   44   44     Bi   83  --   8.12888378E+01  7.74988201E+01 -2.51256207E+00  1.40306984E+01
  45   45   45     Bi   83  --   8.08722905E+01  7.62436086E+01 -7.40915085E+00  1.40188258E+01
  46   46   46     Bi   83  --   8.04231682E+01  7.97193031E+01 -9.27313713E+00  1.40188870E+01
  47   47   47     Bi   83  --   8.05638670E+01  7.62446269E+01 -7.67986583E+00  1.40253983E+01
  48   48   48     Bi   83  --   8.05489721E+01  7.70896513E+01 -8.64515485E+00  1.40254329E+01
------------------------------------------------------------------------------------------------
  Sum                            4.42767131E+03  9.64527307E+02 -2.66702216E-11  4.09999998E+02
```

critic2 took 10.6 s, reading the grids included, with 16 threads (AMD EPYC).

The basins hold 410.000 of the cell's 410 valence electrons, and fill 656.11 of its 656.11 Å³. An atom's charge is the valence count that the calculation gives it, less the electrons N in its basin. Its radius is that of a sphere of the basin's volume.

| Site | Atoms | Fractional position | Valence | N | Charge (e) | Volume (Å³) | Radius (Å) |
| --- | --- | --- | --- | --- | --- | --- | --- |
| Ta | 1 | 0.544 0.461 0.001 | 13 | 9.804 | +3.196 | 9.10 | 1.30 |
| Bi1 | 1 | 0.018 0.518 0.374 | 17 | 14.020 | +2.980 | 11.94 | 1.42 |
| Bi2 | 1 | 0.965 0.040 0.001 | 17 | 14.031 | +2.969 | 12.05 | 1.42 |
| Bi3 | 1 | 0.486 0.988 0.127 | 17 | 14.019 | +2.981 | 11.98 | 1.42 |
| Bi4 | 1 | 0.485 0.985 0.628 | 17 | 14.019 | +2.981 | 11.92 | 1.42 |
| Bi5 | 1 | 0.966 0.040 0.501 | 17 | 14.025 | +2.975 | 11.94 | 1.42 |
| Bi6 | 1 | 0.539 0.465 0.501 | 17 | 14.025 | +2.975 | 11.94 | 1.42 |
| Sb | 1 | 0.006 0.509 0.879 | 15 | 11.648 | +3.352 | 8.44 | 1.26 |
| F1 | 1 | 0.967 0.282 0.941 | 7 | 7.715 | -0.715 | 12.93 | 1.46 |
| F2 | 1 | 0.777 0.468 0.443 | 7 | 7.676 | -0.676 | 13.15 | 1.46 |
| F3 | 1 | 0.320 0.417 0.571 | 7 | 7.586 | -0.586 | 14.56 | 1.51 |
| F4 | 1 | 0.915 0.822 0.072 | 7 | 7.583 | -0.583 | 14.21 | 1.50 |
| F5 | 1 | 0.071 0.183 0.180 | 7 | 7.550 | -0.550 | 14.23 | 1.50 |
| F6 | 1 | 0.677 0.567 0.683 | 7 | 7.553 | -0.553 | 14.10 | 1.50 |
| F7 | 1 | 0.236 0.522 0.323 | 7 | 7.592 | -0.592 | 14.98 | 1.53 |
| F8 | 1 | 0.017 0.718 0.831 | 7 | 7.670 | -0.670 | 15.12 | 1.53 |
| F9 | 1 | 0.681 0.550 0.172 | 7 | 7.622 | -0.622 | 14.18 | 1.50 |
| F10 | 1 | 0.458 0.327 0.827 | 7 | 7.624 | -0.624 | 14.31 | 1.51 |
| F11 | 1 | 0.583 0.665 0.938 | 7 | 7.597 | -0.597 | 14.46 | 1.51 |
| F12 | 1 | 0.340 0.424 0.061 | 7 | 7.590 | -0.590 | 14.25 | 1.50 |
| F13 | 1 | 0.482 0.771 0.178 | 7 | 7.586 | -0.586 | 15.18 | 1.54 |
| F14 | 1 | 0.880 0.374 0.202 | 7 | 7.570 | -0.570 | 13.48 | 1.48 |
| F15 | 1 | 0.106 0.605 0.061 | 7 | 7.664 | -0.664 | 14.73 | 1.52 |
| F16 | 1 | 0.627 0.120 0.802 | 7 | 7.571 | -0.571 | 13.50 | 1.48 |
| F17 | 1 | 0.481 0.767 0.677 | 7 | 7.590 | -0.590 | 15.03 | 1.53 |
| F18 | 1 | 0.781 0.470 0.943 | 7 | 7.735 | -0.735 | 12.65 | 1.45 |
| F19 | 1 | 0.023 0.735 0.320 | 7 | 7.586 | -0.586 | 14.84 | 1.52 |
| F20 | 1 | 0.534 0.230 0.058 | 7 | 7.702 | -0.702 | 12.87 | 1.45 |
| F21 | 1 | 0.588 0.683 0.430 | 7 | 7.588 | -0.588 | 14.47 | 1.51 |
| F22 | 1 | 0.183 0.091 0.929 | 7 | 7.583 | -0.583 | 14.44 | 1.51 |
| F23 | 1 | 0.729 0.038 0.059 | 7 | 7.677 | -0.677 | 13.12 | 1.46 |
| F24 | 1 | 0.535 0.227 0.560 | 7 | 7.675 | -0.675 | 13.10 | 1.46 |
| F25 | 1 | 0.384 0.886 0.434 | 7 | 7.574 | -0.574 | 14.53 | 1.51 |
| F26 | 1 | 0.389 0.888 0.934 | 7 | 7.568 | -0.568 | 14.80 | 1.52 |
| F27 | 1 | 0.826 0.935 0.820 | 7 | 7.551 | -0.551 | 14.34 | 1.51 |
| F28 | 1 | 0.440 0.328 0.319 | 7 | 7.559 | -0.559 | 14.19 | 1.50 |
| F29 | 1 | 0.064 0.177 0.684 | 7 | 7.554 | -0.554 | 14.29 | 1.51 |
| F30 | 1 | 0.829 0.942 0.318 | 7 | 7.559 | -0.559 | 14.32 | 1.51 |
| F31 | 1 | 0.185 0.088 0.432 | 7 | 7.590 | -0.590 | 14.32 | 1.51 |
| F32 | 1 | 0.919 0.820 0.569 | 7 | 7.587 | -0.587 | 14.41 | 1.51 |
| F33 | 1 | 0.879 0.383 0.711 | 7 | 7.659 | -0.659 | 13.88 | 1.49 |
| F34 | 1 | 0.268 0.980 0.681 | 7 | 7.585 | -0.585 | 14.92 | 1.53 |
| F35 | 1 | 0.622 0.125 0.301 | 7 | 7.566 | -0.566 | 13.72 | 1.49 |
| F36 | 1 | 0.119 0.621 0.566 | 7 | 7.564 | -0.564 | 14.60 | 1.52 |
| F37 | 1 | 0.969 0.278 0.445 | 7 | 7.677 | -0.677 | 13.17 | 1.47 |
| F38 | 1 | 0.266 0.982 0.175 | 7 | 7.590 | -0.590 | 14.91 | 1.53 |
| F39 | 1 | 0.727 0.034 0.559 | 7 | 7.677 | -0.677 | 13.14 | 1.46 |
| F40 | 1 | 0.213 0.520 0.827 | 7 | 7.666 | -0.666 | 15.36 | 1.54 |

For an error bar the charges were found again in r²SCAN with lighter settings: 500 eV, a 2×2×2 mesh, a grid of 108×108×120 points and no rVV10.

```
* Integrated atomic properties
# Integrable properties 1 to 4
# Id   cp   ncp   Name  Z   mult     Volume            Pop             Lap          electrons
  1    1    1      F    9   --   8.72935816E+01  9.66866079E+00  1.06818265E+01  7.71587392E+00
  2    2    2      F    9   --   8.86658285E+01  9.65516470E+00 -7.58448790E+00  7.67607545E+00
  3    3    3      F    9   --   9.81823460E+01  9.48445005E+00  5.92947861E+00  7.58533478E+00
  4    4    4      F    9   --   9.58271542E+01  9.58829374E+00 -6.53000396E+00  7.58205188E+00
  5    5    5      F    9   --   9.59397834E+01  9.47336295E+00  2.97721281E+00  7.54903180E+00
  6    6    6      F    9   --   9.50459802E+01  9.84702387E+00 -6.88124831E+00  7.55228995E+00
  7    7    7      F    9   --   1.01167565E+02  9.51049707E+00  1.03460802E+02  7.59157618E+00
  8    8    8      F    9   --   1.02117261E+02  9.60675265E+00  8.72145699E-01  7.66933641E+00
  9    9    9      F    9   --   9.56857607E+01  9.50973443E+00 -8.11304180E+00  7.62099334E+00
  10   10   10     F    9   --   9.64670614E+01  9.55051977E+00  5.63746601E+00  7.62235320E+00
  11   11   11     F    9   --   9.75353363E+01  9.56003985E+00 -3.57962158E+00  7.59568529E+00
  12   12   12     F    9   --   9.61547909E+01  9.53097120E+00  1.37956810E+00  7.58879191E+00
  13   13   13     F    9   --   1.02436684E+02  9.63383951E+00  2.93708431E+00  7.58525433E+00
  14   14   14     F    9   --   9.09286814E+01  9.54305682E+00  1.43597699E+01  7.56914753E+00
  15   15   15     F    9   --   9.92891764E+01  9.56978081E+00 -1.32918442E+01  7.66285716E+00
  16   16   16     F    9   --   9.10368844E+01  9.62400286E+00 -3.35144734E-02  7.56947673E+00
  17   17   17     F    9   --   1.01394184E+02  9.65199943E+00  3.76406408E+00  7.58945393E+00
  18   18   18     F    9   --   8.54381785E+01  9.71662819E+00  3.86286774E+00  7.73603844E+00
  19   19   19     F    9   --   1.00187850E+02  9.47891528E+00  1.12451315E+02  7.58548302E+00
  20   20   20     F    9   --   8.68449557E+01  9.87182311E+00  1.39438082E-01  7.70306713E+00
  21   21   21     F    9   --   9.76270729E+01  9.48622302E+00 -6.91693210E+00  7.58788474E+00
  22   22   22     F    9   --   9.74004552E+01  9.54259513E+00 -3.69014602E+00  7.58226642E+00
  23   23   23     F    9   --   8.85402765E+01  9.76742919E+00 -2.01695945E+01  7.67747828E+00
  24   24   24     F    9   --   8.84489349E+01  9.63426948E+00 -1.69700423E+01  7.67613697E+00
  25   25   25     F    9   --   9.78937212E+01  9.53573834E+00 -5.11322902E+00  7.57236734E+00
  26   26   26     F    9   --   9.96767113E+01  9.94081800E+00 -3.18897955E+00  7.56594324E+00
  27   27   27     F    9   --   9.67218820E+01  9.52782511E+00 -1.99049459E+00  7.54980051E+00
  28   28   28     F    9   --   9.56687294E+01  9.48941468E+00  7.81187592E-01  7.55766748E+00
  29   29   29     F    9   --   9.63067270E+01  9.97436262E+00  2.39141918E+00  7.55325936E+00
  30   30   30     F    9   --   9.64322633E+01  9.49903902E+00 -1.40373804E+01  7.55745891E+00
  31   31   31     F    9   --   9.66165666E+01  9.57041419E+00  8.24249405E-01  7.58909397E+00
  32   32   32     F    9   --   9.71237339E+01  9.49955376E+00  7.33118202E+00  7.58597293E+00
  33   33   33     F    9   --   9.35757427E+01  9.59453780E+00  2.74516174E+01  7.65836772E+00
  34   34   34     F    9   --   1.00706990E+02  9.66258943E+00  2.79352005E+00  7.58405258E+00
  35   35   35     F    9   --   9.25595365E+01  9.54652631E+00  4.49278257E+00  7.56545087E+00
  36   36   36     F    9   --   9.84774233E+01  9.93944356E+00 -3.58716106E+01  7.56328973E+00
  37   37   37     F    9   --   8.88217274E+01  9.59473111E+00 -2.93009392E+00  7.67726948E+00
  38   38   38     F    9   --   1.00575480E+02  9.70771143E+00  3.44894708E+00  7.58913320E+00
  39   39   39     F    9   --   8.87229105E+01  9.64829793E+00 -1.36106625E+01  7.67771782E+00
  40   40   40     F    9   --   1.03802944E+02  9.75441652E+00  7.01500713E-01  7.66701225E+00
  41   41   41     Sb   51  --   5.70603355E+01  4.52610769E+01 -2.84760839E+00  1.16482720E+01
  42   42   42     Ta   73  --   6.16057183E+01  7.40260364E+01  7.57849392E+00  9.80824901E+00
  43   43   43     Bi   83  --   8.07558900E+01  1.57003733E+02 -2.08229105E+02  1.40231024E+01
  44   44   44     Bi   83  --   8.15116822E+01  8.95237203E+01  1.18885327E+01  1.40332527E+01
  45   45   45     Bi   83  --   8.10722827E+01  7.31959507E+01 -4.88258468E+00  1.40214460E+01
  46   46   46     Bi   83  --   8.06243491E+01  7.40435988E+01 -6.54126187E+00  1.40215724E+01
  47   47   47     Bi   83  --   8.08057535E+01  8.33361028E+01  2.12140820E+01  1.40280509E+01
  48   48   48     Bi   83  --   8.07388863E+01  8.76787673E+01  3.38580249E+01  1.40279569E+01
  49    --   --    ??   --  --   1.57535022E-01  3.09664643E-04 -2.05090649E-01  3.09592252E-04
------------------------------------------------------------------------------------------------
  Sum                            4.42767131E+03  1.06906075E+03 -6.09789996E-14  4.10000008E+02
```

critic2 took 5.3 s, reading the grids included, with 16 threads (AMD EPYC).

Then they were found with those settings in the hybrid HSE06.

```
       N       E                     dE             d eps       ncg     rms          rms(c)
DAV:   1    -0.276502413014E+03   -0.27650E+03   -0.47945E+00  6144   0.120E+01    0.593E+01
DAV:   2    -0.276602051887E+03   -0.99639E-01   -0.79904E-01  6876   0.651E+00    0.771E+01
DAV:   3    -0.276605886530E+03   -0.38346E-02   -0.11454E-01  5568   0.199E+00    0.758E+01
DAV:   4    -0.276606233858E+03   -0.34733E-03   -0.33506E-02  5336   0.129E+00    0.682E+01
DAV:   5    -0.276606230461E+03    0.33972E-05   -0.10006E-02  4128   0.696E-01    0.572E+01
DAV:   6    -0.276606148124E+03    0.82337E-04   -0.23702E-03  2192   0.524E-01    0.450E+01
DAV:   7    -0.276606182534E+03   -0.34410E-04   -0.12902E-03  1964   0.471E-01    0.350E+01
DAV:   8    -0.276606291631E+03   -0.10910E-03   -0.11303E-03  2020   0.470E-01    0.275E+01
DAV:   9    -0.276606410379E+03   -0.11875E-03   -0.86034E-04  1932   0.463E-01    0.213E+01
DAV:  10    -0.276606524586E+03   -0.11421E-03   -0.76399E-04  1860   0.467E-01    0.164E+01
DAV:  11    -0.276606630448E+03   -0.10586E-03   -0.72011E-04  1816   0.449E-01    0.126E+01
DAV:  12    -0.276606720852E+03   -0.90404E-04   -0.64458E-04  1776   0.447E-01    0.975E+00
DAV:  13    -0.276606800727E+03   -0.79874E-04   -0.60915E-04  1780   0.418E-01    0.760E+00
DAV:  14    -0.276606870033E+03   -0.69307E-04   -0.55471E-04  1780   0.416E-01
   1 F= -.27660687E+03 E0= -.27660687E+03  d E =-.255319E-30
```

```
* Integrated atomic properties
# Integrable properties 1 to 4
# Id   cp   ncp   Name  Z   mult     Volume            Pop             Lap          electrons
  1    1    1      F    9   --   8.73422755E+01  9.67502266E+00  8.10946403E+00  7.72206876E+00
  2    2    2      F    9   --   8.87801378E+01  9.66469065E+00 -1.29768614E+01  7.68550068E+00
  3    3    3      F    9   --   9.83761297E+01  9.49325602E+00  8.36845426E+00  7.59398340E+00
  4    4    4      F    9   --   9.59506097E+01  9.59673197E+00 -4.85692920E+00  7.59038461E+00
  5    5    5      F    9   --   9.60982472E+01  9.47997045E+00  2.78896105E+00  7.55559704E+00
  6    6    6      F    9   --   9.51395819E+01  9.85396058E+00 -6.20667445E+00  7.55917033E+00
  7    7    7      F    9   --   1.01349610E+02  9.51946129E+00  9.52198822E+01  7.60040156E+00
  8    8    8      F    9   --   1.02213502E+02  9.61133764E+00  1.31614175E+00  7.67360925E+00
  9    9    9      F    9   --   9.59668332E+01  9.52398736E+00 -8.02303587E+00  7.63517282E+00
  10   10   10     F    9   --   9.67519154E+01  9.56470637E+00  4.90218336E+00  7.63646484E+00
  11   11   11     F    9   --   9.78556074E+01  9.57470601E+00 -2.08909528E+00  7.61029434E+00
  12   12   12     F    9   --   9.64492769E+01  9.54538284E+00  2.06496447E+00  7.60312851E+00
  13   13   13     F    9   --   1.02551819E+02  9.64240154E+00  2.33782654E+00  7.59373710E+00
  14   14   14     F    9   --   9.10738507E+01  9.54996270E+00  1.48428072E+01  7.57599632E+00
  15   15   15     F    9   --   9.94461805E+01  9.57407140E+00 -1.54230869E+01  7.66688911E+00
  16   16   16     F    9   --   9.11806926E+01  9.63093984E+00 -2.59204075E-02  7.57636165E+00
  17   17   17     F    9   --   1.01574270E+02  9.66089848E+00  3.08962920E+00  7.59824850E+00
  18   18   18     F    9   --   8.54269523E+01  9.72303345E+00  4.76730136E+00  7.74224928E+00
  19   19   19     F    9   --   1.00378692E+02  9.48762965E+00  1.08506931E+02  7.59406519E+00
  20   20   20     F    9   --   8.69078953E+01  9.88188111E+00  6.25244707E-01  7.71312520E+00
  21   21   21     F    9   --   9.78142305E+01  9.49505593E+00 -5.19650997E+00  7.59658556E+00
  22   22   22     F    9   --   9.75381442E+01  9.55120064E+00 -1.57360037E+00  7.59075568E+00
  23   23   23     F    9   --   8.86423005E+01  9.77674072E+00 -2.00703445E+01  7.68679353E+00
  24   24   24     F    9   --   8.85596260E+01  9.64368913E+00 -1.72522677E+01  7.68546111E+00
  25   25   25     F    9   --   9.81336821E+01  9.54324124E+00 -7.21171424E+00  7.57984699E+00
  26   26   26     F    9   --   9.98891922E+01  9.94742107E+00 -5.32132542E+00  7.57264587E+00
  27   27   27     F    9   --   9.68774608E+01  9.53427580E+00 -1.88221321E+00  7.55620836E+00
  28   28   28     F    9   --   9.57868719E+01  9.49664879E+00  1.67027409E+00  7.56480878E+00
  29   29   29     F    9   --   9.64485014E+01  9.98115054E+00  2.47484687E+00  7.56006403E+00
  30   30   30     F    9   --   9.65979512E+01  9.50615214E+00 -1.35260878E+01  7.56451457E+00
  31   31   31     F    9   --   9.68214785E+01  9.57929699E+00  1.18429993E+00  7.59790510E+00
  32   32   32     F    9   --   9.73290203E+01  9.50842489E+00  8.84967728E+00  7.59472272E+00
  33   33   33     F    9   --   9.36973329E+01  9.59857487E+00  2.53987756E+01  7.66213925E+00
  34   34   34     F    9   --   1.00892622E+02  9.67130325E+00  2.29416614E+00  7.59270568E+00
  35   35   35     F    9   --   9.27285907E+01  9.55304909E+00  3.71289035E+00  7.57198278E+00
  36   36   36     F    9   --   9.86976197E+01  9.94654031E+00 -3.73011223E+01  7.57042764E+00
  37   37   37     F    9   --   8.89385183E+01  9.60430698E+00 -8.12935571E+00  7.68671835E+00
  38   38   38     F    9   --   1.00760710E+02  9.71628937E+00  3.15561323E+00  7.59768681E+00
  39   39   39     F    9   --   8.88356025E+01  9.65774165E+00 -1.40047224E+01  7.68707288E+00
  40   40   40     F    9   --   1.03822856E+02  9.75906134E+00  5.49879242E-01  7.67134206E+00
  41   41   41     Sb   51  --   5.66720475E+01  4.52429118E+01 -3.54975065E+00  1.16304100E+01
  42   42   42     Ta   73  --   6.09849694E+01  7.39629310E+01  6.49025133E+00  9.74554397E+00
  43   43   43     Bi   83  --   7.98839206E+01  1.56962170E+02 -1.93196882E+02  1.39819548E+01
  44   44   44     Bi   83  --   8.06190088E+01  8.94814497E+01  1.31889448E+01  1.39915262E+01
  45   45   45     Bi   83  --   8.01909132E+01  7.31542627E+01 -4.93581855E+00  1.39802314E+01
  46   46   46     Bi   83  --   7.97462088E+01  7.40017705E+01 -5.76563610E+00  1.39802001E+01
  47   47   47     Bi   83  --   7.99292027E+01  8.32941343E+01  2.49873813E+01  1.39865823E+01
  48   48   48     Bi   83  --   7.98658747E+01  8.76367498E+01  3.78495062E+01  1.39864422E+01
  49    --   --    ??   --  --   1.52769061E-01  2.80106424E-04 -2.27342313E-01  2.80894995E-04
------------------------------------------------------------------------------------------------
  Sum                            4.42767131E+03  1.06906086E+03  5.87091487E-12  4.10000008E+02
```

The error bar is the root of the sum of the squares of the two changes in each element's mean. It covers the settings and the choice between these two functionals, and not the choice of how to divide space. The runs have the same k-points, so it doesn't cover those either.

| Element | First run (e) | Lighter settings (e) | HSE06 (e) | ± |
| --- | --- | --- | --- | --- |
| Ta | +3.196 | +3.192 | +3.255 | 0.063 |
| Bi | +2.977 | +2.974 | +3.016 | 0.042 |
| Sb | +3.352 | +3.352 | +3.370 | 0.018 |
| F | -0.610 | -0.610 | -0.618 | 0.008 |

Hirshfeld's rule divides space otherwise. It shares the density at each point among the atoms in proportion to their free, neutral densities, and usually gives smaller charges. Here it was applied to the smooth valence density of the first run.

```
* Integrated atomic properties
# Integrable properties 1 to 4
# Id   cp   ncp   Name  Z   mult     Volume            Pop             Lap          electrons
  1    1    1      F    9   --   6.18772072E+01  9.12289290E+00 -2.27249169E+00  7.15800635E+00
  2    2    2      F    9   --   6.34909917E+01  9.16882131E+00 -2.14463693E+00  7.16802475E+00
  3    3    3      F    9   --   7.55019925E+01  9.16481087E+00 -1.58675403E+00  7.18066038E+00
  4    4    4      F    9   --   7.36163967E+01  9.17858805E+00 -1.60177411E+00  7.17438947E+00
  5    5    5      F    9   --   7.52581236E+01  9.16870069E+00 -1.54958512E+00  7.16137264E+00
  6    6    6      F    9   --   7.43397483E+01  9.10394501E+00 -1.56189202E+00  7.16155405E+00
  7    7    7      F    9   --   7.69127113E+01  9.13534701E+00 -1.59618385E+00  7.18317825E+00
  8    8    8      F    9   --   7.66998958E+01  9.16933188E+00 -1.76941404E+00  7.18600555E+00
  9    9    9      F    9   --   7.29507519E+01  9.16939026E+00 -1.69628734E+00  7.18586394E+00
  10   10   10     F    9   --   7.31860951E+01  9.23149008E+00 -1.70857919E+00  7.18609123E+00
  11   11   11     F    9   --   7.36908281E+01  9.17744292E+00 -1.71900473E+00  7.14976286E+00
  12   12   12     F    9   --   7.30521338E+01  9.13324931E+00 -1.70995740E+00  7.14397199E+00
  13   13   13     F    9   --   7.73889251E+01  9.13187204E+00 -1.60463651E+00  7.17524575E+00
  14   14   14     F    9   --   7.08332590E+01  9.21485926E+00 -1.59110892E+00  7.17532806E+00
  15   15   15     F    9   --   7.46057064E+01  9.16124426E+00 -1.79517581E+00  7.18491466E+00
  16   16   16     F    9   --   7.08740952E+01  9.13255247E+00 -1.58896534E+00  7.17510364E+00
  17   17   17     F    9   --   7.72993343E+01  9.12417353E+00 -1.59650744E+00  7.18132957E+00
  18   18   18     F    9   --   5.98562935E+01  9.20669623E+00 -2.38443688E+00  7.14982166E+00
  19   19   19     F    9   --   7.64275437E+01  9.43690148E+00 -1.60538703E+00  7.17894243E+00
  20   20   20     F    9   --   6.12212896E+01  9.11514677E+00 -2.24617840E+00  7.16460127E+00
  21   21   21     F    9   --   7.49418547E+01  9.17127877E+00 -1.58785054E+00  7.18275136E+00
  22   22   22     F    9   --   7.43255842E+01  9.15959968E+00 -1.60546962E+00  7.17391634E+00
  23   23   23     F    9   --   6.31782808E+01  9.11787491E+00 -2.14428972E+00  7.16839389E+00
  24   24   24     F    9   --   6.33232926E+01  9.12321685E+00 -2.14026191E+00  7.16815811E+00
  25   25   25     F    9   --   7.49261003E+01  9.11856811E+00 -1.61440567E+00  7.17070277E+00
  26   26   26     F    9   --   7.63601313E+01  9.11752163E+00 -1.60252054E+00  7.16645891E+00
  27   27   27     F    9   --   7.55925177E+01  9.23733404E+00 -1.56065737E+00  7.16073085E+00
  28   28   28     F    9   --   7.44672352E+01  9.23224572E+00 -1.57947259E+00  7.16516713E+00
  29   29   29     F    9   --   7.55082421E+01  9.10449540E+00 -1.54666020E+00  7.16503120E+00
  30   30   30     F    9   --   7.54069514E+01  9.16916543E+00 -1.55807735E+00  7.16784993E+00
  31   31   31     F    9   --   7.42607830E+01  9.16214716E+00 -1.58807936E+00  7.18370442E+00
  32   32   32     F    9   --   7.48343598E+01  9.21229884E+00 -1.58778214E+00  7.18141622E+00
  33   33   33     F    9   --   7.18650516E+01  9.14366296E+00 -1.75037307E+00  7.18941139E+00
  34   34   34     F    9   --   7.69499311E+01  9.17683586E+00 -1.59035939E+00  7.17744829E+00
  35   35   35     F    9   --   7.21842404E+01  9.13595937E+00 -1.57210656E+00  7.17310002E+00
  36   36   36     F    9   --   7.59216103E+01  9.10702260E+00 -1.58757550E+00  7.16616942E+00
  37   37   37     F    9   --   6.35905751E+01  9.17654617E+00 -2.14472310E+00  7.16911869E+00
  38   38   38     F    9   --   7.62404653E+01  9.19429432E+00 -1.60758459E+00  7.17882951E+00
  39   39   39     F    9   --   6.34614351E+01  9.12858941E+00 -2.14278291E+00  7.16927250E+00
  40   40   40     F    9   --   7.77010803E+01  9.16465181E+00 -1.76664372E+00  7.18343994E+00
  41   41   41     Sb   51  --   1.74459287E+02  4.83438952E+01  9.44660467E+00  1.41748174E+01
  42   42   42     Ta   73  --   1.90894382E+02  7.22515668E+01  9.48831105E+00  1.21910017E+01
  43   43   43     Bi   83  --   1.95424130E+02  8.01455013E+01  8.47040060E+00  1.61280878E+01
  44   44   44     Bi   83  --   1.94219085E+02  7.95628635E+01  8.41338447E+00  1.61169777E+01
  45   45   45     Bi   83  --   1.96896230E+02  7.83220197E+01  8.41162826E+00  1.61197144E+01
  46   46   46     Bi   83  --   1.94993130E+02  8.18056853E+01  8.45373672E+00  1.61277989E+01
  47   47   47     Bi   83  --   1.93582682E+02  7.83267400E+01  8.46285479E+00  1.61299492E+01
  48   48   48     Bi   83  --   1.93079335E+02  7.91682694E+01  8.45971206E+00  1.61264119E+01
------------------------------------------------------------------------------------------------
  Sum                            4.42767131E+03  9.64527307E+02 -2.64732236E-10  4.09999998E+02
```

critic2 took 13.2 s, reading the grids included, with 16 threads (AMD EPYC).

| Element | Valence | Mean N | Hirshfeld charge (e) | Bader charge (e) |
| --- | --- | --- | --- | --- |
| Ta | 13 | 12.191 | +0.809 | +3.196 |
| Bi | 17 | 16.125 | +0.875 | +2.977 |
| Sb | 15 | 14.175 | +0.825 | +3.352 |
| F | 7 | 7.172 | -0.172 | -0.610 |

The nominal charges are oxidation states that were assumed with the composition, and not calculated, so they need not be this structure's. Against them the mean Bader charges are Ta +3.20 for +5 (64%), Bi +2.98 for +5 (60%), Sb +3.35 for +5 (67%) and F -0.61 for -1 (61%).

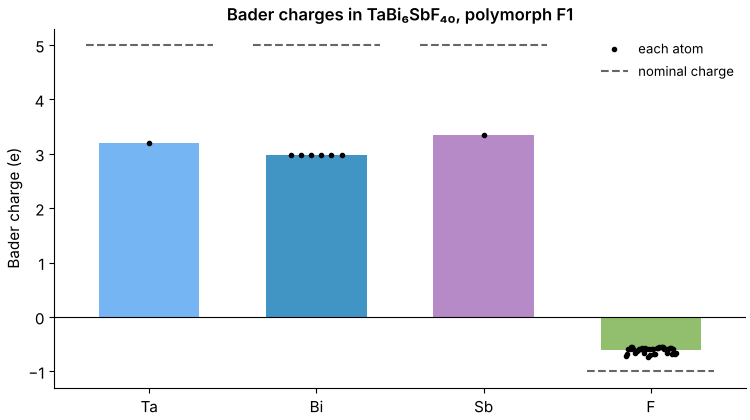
Ordering F1-1 (P1). The Bader charge of each atom (dots) and each element's mean (bars), with the assumed nominal charges (dashed).

Neighbours are pairs with no third atom in the sphere that they span, and within 1.2 times either atom's nearest distance, with each distance scaled by the two covalent radii. A contact with under a fifth of the density of the densest one between the same elements is left out, as is one whose line dips twice. Along each pair's straight line the density of all electrons was interpolated, and its least value found. That lies close to the bond critical point of an unbent bond. It is low where closed shells touch, and higher where electrons are shared. Its place divides the distance into two radii.

| Pair | Distance (Å) | In the cell | Least density (e/Å³) | First radius (Å) | Second radius (Å) |
| --- | --- | --- | --- | --- | --- |
| Ta–F12 | 1.828 | 1 | 1.216 | 0.97 | 0.86 |
| Ta–F11 | 1.834 | 1 | 1.196 | 0.97 | 0.86 |
| Ta–F9 | 1.863 | 1 | 1.113 | 0.99 | 0.88 |
| Ta–F10 | 1.863 | 1 | 1.110 | 0.99 | 0.88 |
| Ta–F20 | 2.080 | 1 | 0.584 | 1.10 | 0.98 |
| Ta–F18 | 2.135 | 1 | 0.497 | 1.13 | 1.00 |
| Sb–F33 | 1.863 | 1 | 1.015 | 0.95 | 0.91 |
| Sb–F40 | 1.863 | 1 | 1.011 | 0.95 | 0.91 |
| Sb–F8 | 1.864 | 1 | 1.008 | 0.97 | 0.89 |
| Sb–F15 | 1.869 | 1 | 1.001 | 0.95 | 0.92 |
| Sb–F18 | 2.006 | 1 | 0.678 | 1.02 | 0.98 |
| Sb–F1 | 2.007 | 1 | 0.666 | 1.04 | 0.96 |
| Bi2–F27 | 1.958 | 1 | 0.943 | 1.06 | 0.90 |
| Bi2–F5 | 1.959 | 1 | 0.942 | 1.06 | 0.90 |
| Bi5–F29 | 1.960 | 1 | 0.939 | 1.06 | 0.90 |
| Bi6–F6 | 1.960 | 1 | 0.940 | 1.06 | 0.90 |
| Bi3–F35 | 1.962 | 1 | 0.934 | 1.06 | 0.90 |
| Bi5–F30 | 1.962 | 1 | 0.933 | 1.06 | 0.90 |
| Bi2–F4 | 1.963 | 1 | 0.923 | 1.06 | 0.90 |
| Bi6–F28 | 1.963 | 1 | 0.932 | 1.06 | 0.90 |
| Bi1–F14 | 1.964 | 1 | 0.929 | 1.06 | 0.90 |
| Bi4–F16 | 1.964 | 1 | 0.927 | 1.06 | 0.90 |
| Bi1–F36 | 1.965 | 1 | 0.927 | 1.06 | 0.90 |
| Bi3–F26 | 1.965 | 1 | 0.928 | 1.06 | 0.90 |
| Bi1–F19 | 1.967 | 1 | 0.916 | 1.06 | 0.90 |
| Bi2–F22 | 1.967 | 1 | 0.917 | 1.06 | 0.90 |
| Bi4–F34 | 1.967 | 1 | 0.916 | 1.06 | 0.90 |
| Bi5–F32 | 1.967 | 1 | 0.915 | 1.06 | 0.90 |
| Bi6–F3 | 1.967 | 1 | 0.915 | 1.06 | 0.90 |
| Bi3–F13 | 1.968 | 1 | 0.916 | 1.06 | 0.91 |
| Bi3–F38 | 1.968 | 1 | 0.913 | 1.06 | 0.91 |
| Bi5–F31 | 1.968 | 1 | 0.913 | 1.06 | 0.91 |
| Bi6–F21 | 1.968 | 1 | 0.914 | 1.06 | 0.91 |
| Bi4–F25 | 1.970 | 1 | 0.917 | 1.06 | 0.91 |
| Bi4–F17 | 1.970 | 1 | 0.909 | 1.06 | 0.91 |
| Bi1–F7 | 1.971 | 1 | 0.909 | 1.06 | 0.91 |
| Bi4–F24 | 2.137 | 1 | 0.579 | 1.15 | 0.98 |
| Bi4–F39 | 2.139 | 1 | 0.576 | 1.16 | 0.98 |
| Bi1–F2 | 2.140 | 1 | 0.575 | 1.16 | 0.98 |
| Bi1–F37 | 2.142 | 1 | 0.572 | 1.16 | 0.99 |
| Bi3–F20 | 2.144 | 1 | 0.573 | 1.14 | 1.01 |
| Bi3–F23 | 2.149 | 1 | 0.561 | 1.16 | 0.99 |
| Bi2–F23 | 2.151 | 1 | 0.558 | 1.16 | 0.99 |
| Bi5–F37 | 2.155 | 1 | 0.552 | 1.16 | 0.99 |
| Bi6–F2 | 2.158 | 1 | 0.547 | 1.17 | 0.99 |
| Bi5–F39 | 2.159 | 1 | 0.546 | 1.17 | 0.99 |
| Bi6–F24 | 2.163 | 1 | 0.541 | 1.17 | 0.99 |
| Bi2–F1 | 2.213 | 1 | 0.472 | 1.20 | 1.02 |

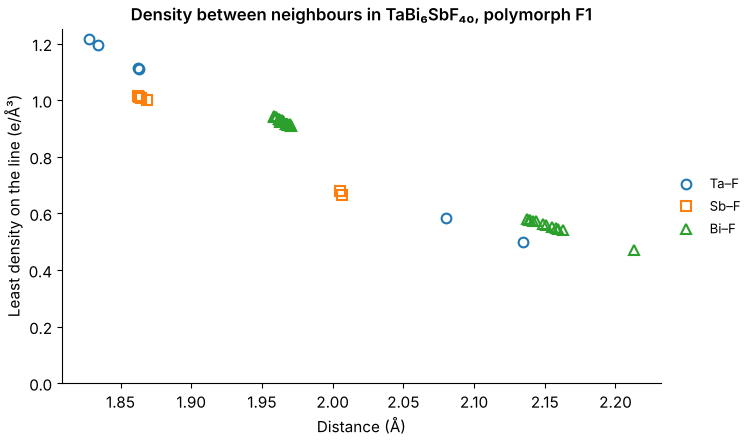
Ordering F1-1 (P1). The least electron density on the straight line between each pair of neighbours, against their distance.

This is the density in e/Å³ along the densest contact of each pair of elements, against the share of the way from the first atom to the second.

| Share | Ta–F, 1.83 Å | Sb–F, 1.86 Å | Bi–F, 1.96 Å |
| --- | --- | --- | --- |
| 0.15 | 129 | 42.1 | 80.7 |
| 0.20 | 39.8 | 27.3 | 28.4 |
| 0.25 | 15.6 | 16.2 | 15.5 |
| 0.30 | 8.03 | 8.07 | 8.17 |
| 0.35 | 4.54 | 3.89 | 4.17 |
| 0.40 | 2.66 | 2.02 | 2.23 |
| 0.45 | 1.69 | 1.26 | 1.35 |
| 0.50 | 1.28 | 1.02 | 1.01 |
| 0.55 | 1.24 | 1.06 | 0.95 |
| 0.60 | 1.49 | 1.34 | 1.11 |
| 0.65 | 2.06 | 1.86 | 1.52 |
| 0.70 | 3.04 | 2.75 | 2.28 |
| 0.75 | 4.65 | 4.18 | 3.57 |
| 0.80 | 7.08 | 6.38 | 5.64 |
| 0.85 | 10.3 | 9.31 | 8.52 |

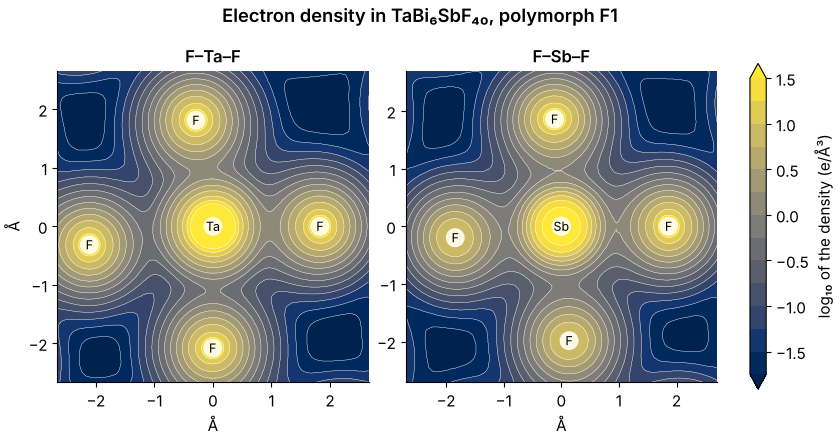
Ordering F1-1 (P1). The density of all electrons in planes through F–Ta–F and F–Sb–F, with contours a quarter of a decade apart. Atoms within 0.35 Å of a plane are labelled.

The electron localisation function, ELF, is near 1 where electrons pair, 0.5 in a uniform gas, and near 0 between closed shells. It was found from the smooth valence orbitals on a grid of 54×54×60 points, so it is only qualitative near a nucleus, and means nothing inside the cores. These are its values along the same lines.

| Share | Ta–F | Sb–F | Bi–F |
| --- | --- | --- | --- |
| 0.25 | 0.85 | 0.03 | 0.24 |
| 0.30 | 0.82 | 0.09 | 0.18 |
| 0.35 | 0.73 | 0.17 | 0.23 |
| 0.40 | 0.56 | 0.24 | 0.29 |
| 0.45 | 0.34 | 0.29 | 0.33 |
| 0.50 | 0.24 | 0.34 | 0.31 |
| 0.55 | 0.32 | 0.46 | 0.34 |
| 0.60 | 0.52 | 0.62 | 0.48 |
| 0.65 | 0.71 | 0.74 | 0.65 |
| 0.70 | 0.80 | 0.77 | 0.74 |
| 0.75 | 0.78 | 0.75 | 0.73 |

| Pair | Mean ELF where the density is least |
| --- | --- |
| Ta–F | 0.21 |
| Sb–F | 0.33 |
| Bi–F | 0.27 |

Its maxima above 0.6 that lie over 0.45 Å from every nucleus mark bonding pairs, lone pairs, or the closed outer shell of an anion or a cation. One this close to a heavy atom can lie inside its core. In a void with almost no density the function is unreliable. Those over 0.5 Å beyond the nearest atom's covalent radius aren't listed. This is the highest beside each site.

| Nearest site | ELF | Fractional position | Distance (Å) | Next nearest | Its distance (Å) |
| --- | --- | --- | --- | --- | --- |
| Ta | 0.87 | 0.500 0.463 0.967 | 0.48 | F10 | 1.62 |
| F27 | 0.87 | 0.852 0.889 0.800 | 0.55 | Bi2 | 2.16 |
| F29 | 0.86 | 0.130 0.185 0.683 | 0.54 | Bi5 | 2.11 |
| F6 | 0.86 | 0.648 0.611 0.700 | 0.55 | Bi6 | 2.13 |
| F28 | 0.86 | 0.370 0.315 0.317 | 0.56 | Bi6 | 2.15 |
| F5 | 0.86 | 0.111 0.148 0.200 | 0.57 | Bi2 | 2.13 |
| F36 | 0.86 | 0.074 0.648 0.583 | 0.55 | Bi1 | 2.16 |
| F30 | 0.86 | 0.778 0.889 0.333 | 0.54 | Bi5 | 2.11 |
| F25 | 0.86 | 0.352 0.926 0.417 | 0.55 | Bi4 | 2.18 |
| F26 | 0.86 | 0.426 0.852 0.917 | 0.54 | Bi3 | 2.18 |
| F35 | 0.86 | 0.611 0.074 0.333 | 0.55 | Bi3 | 2.12 |
| F14 | 0.86 | 0.815 0.352 0.217 | 0.56 | Bi1 | 2.14 |
| F16 | 0.86 | 0.630 0.185 0.800 | 0.55 | Bi4 | 2.17 |
| F32 | 0.86 | 0.963 0.833 0.617 | 0.54 | Bi5 | 2.19 |
| F3 | 0.86 | 0.333 0.463 0.617 | 0.54 | Bi6 | 2.18 |
| F4 | 0.86 | 0.963 0.833 0.117 | 0.54 | Bi2 | 2.19 |
| F21 | 0.86 | 0.537 0.667 0.383 | 0.57 | Bi6 | 2.18 |
| F7 | 0.86 | 0.222 0.500 0.267 | 0.55 | Bi1 | 2.18 |
| F19 | 0.86 | 0.000 0.722 0.267 | 0.53 | Bi1 | 2.18 |
| F13 | 0.86 | 0.481 0.778 0.233 | 0.55 | Bi3 | 2.16 |
| F17 | 0.86 | 0.500 0.778 0.733 | 0.55 | Bi4 | 2.19 |
| F34 | 0.86 | 0.296 0.019 0.733 | 0.56 | Bi4 | 2.10 |
| F22 | 0.86 | 0.167 0.037 0.883 | 0.58 | Bi2 | 2.18 |
| F38 | 0.86 | 0.259 0.944 0.217 | 0.54 | Bi3 | 2.13 |
| F31 | 0.86 | 0.167 0.037 0.383 | 0.58 | Bi5 | 2.18 |
| F33 | 0.86 | 0.852 0.315 0.717 | 0.55 | Sb | 2.11 |
| F15 | 0.86 | 0.148 0.574 0.083 | 0.56 | Sb | 2.15 |
| F40 | 0.86 | 0.222 0.556 0.783 | 0.55 | Sb | 2.08 |
| F8 | 0.86 | 0.981 0.704 0.783 | 0.51 | Sb | 2.06 |
| F23 | 0.86 | 0.722 0.074 0.017 | 0.55 | Bi2 | 2.23 |
| F37 | 0.86 | 0.926 0.278 0.483 | 0.55 | Bi5 | 2.21 |
| F2 | 0.86 | 0.778 0.426 0.483 | 0.56 | Bi6 | 2.22 |
| F24 | 0.86 | 0.593 0.259 0.600 | 0.56 | Bi4 | 2.22 |
| F9 | 0.86 | 0.741 0.556 0.200 | 0.54 | F14 | 2.29 |
| F39 | 0.86 | 0.722 0.074 0.517 | 0.57 | Bi5 | 2.23 |
| F10 | 0.86 | 0.444 0.278 0.783 | 0.54 | Ta | 2.39 |
| F11 | 0.86 | 0.574 0.704 0.900 | 0.54 | Ta | 2.33 |
| F1 | 0.86 | 0.926 0.278 0.983 | 0.57 | Bi2 | 2.21 |
| F12 | 0.86 | 0.296 0.407 0.100 | 0.55 | Ta | 2.33 |
| F20 | 0.85 | 0.593 0.259 0.100 | 0.57 | Bi3 | 2.20 |
| F18 | 0.85 | 0.741 0.426 0.900 | 0.52 | Ta | 2.14 |

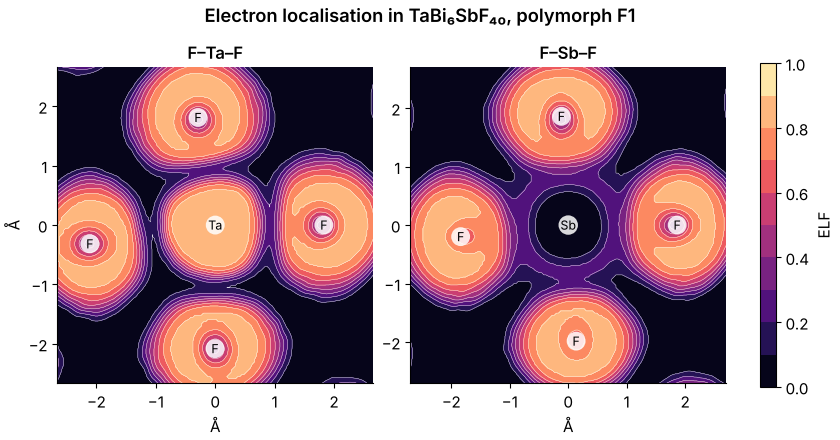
Ordering F1-1 (P1). The electron localisation function of the valence electrons in planes through F–Ta–F and F–Sb–F. Atoms within 0.35 Å of a plane are labelled, and values inside their cores mean nothing. Any specks or ragged edges where the density is low are numerical noise.

VASP averages an electron's electrostatic energy in the smooth density over a small sphere round each nucleus. Between atoms of one element, a lower energy tends to bind the core electrons more tightly. It isn't a core level, which also feels exchange and correlation, and the true shape of the atom's own shells inside its sphere. So calculated core levels can split by more or less. These are VASP's values in eV, with the atoms in order of atomic number.

```
 average (electrostatic) potential at core
       1-122.3679       2-122.1423       3-121.2107       4-121.3000       5-121.5725
       6-121.4092       7-121.1932       8-121.1139       9-121.2401      10-121.2421
      11-121.8600      12-121.9335      13-121.2485      14-121.4545      15-121.2617
      16-121.4645      17-121.2132      18-122.3715      19-121.2015      20-122.2282
      21-121.2027      22-121.3550      23-122.2763      24-122.1560      25-121.4772
      26-121.5093      27-121.5734      28-121.4327      29-121.4116      30-121.4253
      31-121.2124      32-121.2142      33-121.2345      34-121.2330      35-121.5475
      36-121.4191      37-122.1425      38-121.3037      39-122.1567      40-121.0609
      41 -92.7295      42-101.3064      43 -66.7103      44 -66.8680      45 -66.8021
      46 -66.7406      47 -66.7131      48 -66.7192
```

| Site | Energy at the core (eV) | Below the element's mean (eV) | Madelung potential of the Bader charges (V) | Of the nominal charges (V) |
| --- | --- | --- | --- | --- |
| Ta | -101.306 | 0.00 | -28.74 | -45.48 |
| Bi1 | -66.710 | -0.05 | -25.98 | -43.15 |
| Bi2 | -66.868 | +0.11 | -25.84 | -43.43 |
| Bi3 | -66.802 | +0.04 | -25.92 | -43.19 |
| Bi4 | -66.741 | -0.02 | -25.97 | -43.13 |
| Bi5 | -66.713 | -0.05 | -25.99 | -43.37 |
| Bi6 | -66.719 | -0.04 | -26.03 | -43.44 |
| Sb | -92.730 | 0.00 | -30.33 | -45.47 |
| F1 | -122.368 | +0.83 | +11.19 | +16.67 |
| F2 | -122.142 | +0.61 | +9.86 | +16.23 |
| F3 | -121.211 | -0.32 | +6.83 | +11.64 |
| F4 | -121.300 | -0.23 | +6.79 | +11.37 |
| F5 | -121.573 | +0.04 | +6.53 | +11.62 |
| F6 | -121.409 | -0.13 | +6.39 | +11.39 |
| F7 | -121.193 | -0.34 | +6.79 | +11.30 |
| F8 | -121.114 | -0.42 | +8.58 | +12.02 |
| F9 | -121.240 | -0.29 | +8.08 | +12.58 |
| F10 | -121.242 | -0.29 | +8.14 | +12.68 |
| F11 | -121.860 | +0.33 | +8.27 | +12.75 |
| F12 | -121.933 | +0.40 | +8.25 | +12.76 |
| F13 | -121.249 | -0.29 | +6.65 | +10.97 |
| F14 | -121.454 | -0.08 | +7.03 | +12.81 |
| F15 | -121.262 | -0.27 | +8.99 | +12.97 |
| F16 | -121.465 | -0.07 | +7.06 | +12.82 |
| F17 | -121.213 | -0.32 | +6.77 | +11.25 |
| F18 | -122.371 | +0.84 | +11.83 | +16.98 |
| F19 | -121.201 | -0.33 | +6.67 | +11.30 |
| F20 | -122.228 | +0.69 | +10.76 | +16.56 |
| F21 | -121.203 | -0.33 | +6.87 | +11.65 |
| F22 | -121.355 | -0.18 | +6.87 | +11.51 |
| F23 | -122.276 | +0.74 | +10.03 | +16.22 |
| F24 | -122.156 | +0.62 | +9.88 | +16.27 |
| F25 | -121.477 | -0.06 | +7.16 | +12.38 |
| F26 | -121.509 | -0.03 | +7.01 | +12.02 |
| F27 | -121.573 | +0.04 | +6.53 | +11.65 |
| F28 | -121.433 | -0.10 | +6.52 | +11.54 |
| F29 | -121.412 | -0.12 | +6.46 | +11.58 |
| F30 | -121.425 | -0.11 | +6.54 | +11.67 |
| F31 | -121.212 | -0.32 | +6.94 | +11.73 |
| F32 | -121.214 | -0.32 | +6.87 | +11.66 |
| F33 | -121.234 | -0.30 | +8.84 | +13.48 |
| F34 | -121.233 | -0.30 | +6.70 | +11.29 |
| F35 | -121.547 | +0.01 | +7.01 | +12.85 |
| F36 | -121.419 | -0.12 | +6.89 | +12.01 |
| F37 | -122.142 | +0.61 | +9.92 | +16.26 |
| F38 | -121.304 | -0.23 | +6.85 | +11.39 |
| F39 | -122.157 | +0.62 | +9.94 | +16.30 |
| F40 | -121.061 | -0.47 | +8.41 | +11.66 |

The Madelung potentials are Ewald sums over point charges at the other nuclei. A higher one binds electrons more tightly, but it leaves out the atom's own charge and the shapes of its neighbours, so it need not follow small shifts. Their energy, E = ½ Σ qV, is -8.87 eV per atom with the Bader charges and -23.62 with the nominal ones.

### Ordering F1-6 (P1)

The cell has 48 atoms, and these vectors in Å, which fix the axes x, y and z and all fractional coordinates: a₁ = (8.5619, -0.0098, -0.0496); a₂ = (-3.2808, 7.9092, -0.0515); a₃ = (-0.9156, -1.3755, 9.7096). The density is that of r²SCAN+rVV10 in VASP at 600 eV, on a 2×2×2 mesh of k-points, and is tabulated on a grid of 128×128×144 points.

```
       N       E                     dE             d eps       ncg     rms          rms(c)
DAV:   1    -0.641697473739E+03   -0.64170E+03   -0.72279E+00  6584   0.266E+01    0.336E+01
DAV:   2    -0.641626075833E+03    0.71398E-01   -0.89279E-01  8040   0.878E+00    0.278E+01
DAV:   3    -0.641732197635E+03   -0.10612E+00   -0.64201E-01  7840   0.984E+00    0.263E+01
DAV:   4    -0.641625329126E+03    0.10687E+00   -0.35749E-01  8024   0.816E+00    0.245E+00
DAV:   5    -0.641629746120E+03   -0.44170E-02   -0.47887E-02  7728   0.108E+00    0.128E+00
DAV:   6    -0.641629871226E+03   -0.12511E-03   -0.26508E-03  7680   0.654E-01    0.419E-01
DAV:   7    -0.641629913754E+03   -0.42527E-04   -0.42788E-04  7636   0.159E-01    0.202E-01
DAV:   8    -0.641629832528E+03    0.81226E-04   -0.72221E-05  4672   0.138E-01    0.997E-02
DAV:   9    -0.641629820837E+03    0.11691E-04   -0.10166E-04  5068   0.666E-02
   1 F= -.64162982E+03 E0= -.64162982E+03  d E =-.290210E-25
```

This is critic2's table, with the atoms in order of atomic number. Volumes are in bohr³, each of 0.14818 Å³. The last column has the valence electrons in each basin, and the columns cp, ncp and mult, which label the sites, aren't used. Nor are Pop and Lap, the sums of the whole density and its Laplacian, which the cusps spoil.

```
* Integrated atomic properties
# Integrable properties 1 to 4
# Id   cp   ncp   Name  Z   mult     Volume            Pop             Lap          electrons
  1    1    1      F    9   --   8.93790770E+01  9.67710132E+00  1.33689523E+01  7.67834294E+00
  2    2    2      F    9   --   8.67173013E+01  9.74627315E+00  2.35733337E+00  7.71284256E+00
  3    3    3      F    9   --   9.66144640E+01  9.53500855E+00 -3.61036740E+00  7.58303474E+00
  4    4    4      F    9   --   9.73844821E+01  9.71366167E+00 -3.42192891E-01  7.58544337E+00
  5    5    5      F    9   --   9.62851778E+01  9.63412568E+00 -1.39385664E+00  7.55320501E+00
  6    6    6      F    9   --   9.51321080E+01  9.54945886E+00  2.13049080E+00  7.55035651E+00
  7    7    7      F    9   --   1.03103193E+02  9.63860458E+00 -4.25932022E+00  7.67025552E+00
  8    8    8      F    9   --   9.97037600E+01  9.54697523E+00 -1.72312381E+00  7.59080014E+00
  9    9    9      F    9   --   9.58131080E+01  9.60943192E+00 -1.32805768E+00  7.62246980E+00
  10   10   10     F    9   --   9.62017716E+01  9.64348860E+00 -6.36028362E-01  7.62835346E+00
  11   11   11     F    9   --   9.66956267E+01  9.61879621E+00  6.69878802E-01  7.59988372E+00
  12   12   12     F    9   --   9.74159037E+01  9.63617329E+00  2.06878068E+00  7.59950942E+00
  13   13   13     F    9   --   1.01984033E+02  9.70771653E+00  3.08481451E+00  7.58484841E+00
  14   14   14     F    9   --   9.30499656E+01  9.62063014E+00  4.37927995E+00  7.65737119E+00
  15   15   15     F    9   --   1.00030264E+02  9.51494572E+00 -3.93321145E+00  7.56731404E+00
  16   16   16     F    9   --   9.18505560E+01  9.57489306E+00  9.23672638E+00  7.56438272E+00
  17   17   17     F    9   --   1.01751991E+02  9.58029698E+00  2.38941201E+01  7.59092017E+00
  18   18   18     F    9   --   8.75899184E+01  9.81233883E+00 -3.70355538E+00  7.70220025E+00
  19   19   19     F    9   --   1.02568812E+02  9.69817606E+00 -5.12202421E+00  7.66715938E+00
  20   20   20     F    9   --   8.73998554E+01  9.69758412E+00 -8.99353500E+00  7.70175832E+00
  21   21   21     F    9   --   9.81198850E+01  9.53372163E+00 -1.17794903E-01  7.58234634E+00
  22   22   22     F    9   --   9.66118812E+01  9.56071569E+00 -1.95724057E+00  7.58743854E+00
  23   23   23     F    9   --   8.92179949E+01  9.61465603E+00  4.62943720E+00  7.67816446E+00
  24   24   24     F    9   --   8.77829020E+01  9.63062198E+00  1.43577496E+00  7.67441903E+00
  25   25   25     F    9   --   9.84964248E+01  9.51815430E+00  5.35784556E+00  7.56414473E+00
  26   26   26     F    9   --   9.92113553E+01  9.51155762E+00 -8.51015112E+00  7.57607611E+00
  27   27   27     F    9   --   9.65003880E+01  9.61587414E+00 -2.32392042E-01  7.55828675E+00
  28   28   28     F    9   --   9.60750404E+01  9.60500478E+00  1.08478825E+00  7.55110740E+00
  29   29   29     F    9   --   9.58865684E+01  9.67190552E+00 -2.02721328E+00  7.55048543E+00
  30   30   30     F    9   --   9.69047251E+01  9.52494121E+00  1.45044598E+00  7.55115179E+00
  31   31   31     F    9   --   9.71223193E+01  9.56661446E+00 -2.25948185E-01  7.58357661E+00
  32   32   32     F    9   --   9.58195490E+01  9.57513712E+00  2.27760145E-01  7.58371322E+00
  33   33   33     F    9   --   9.17428597E+01  9.59762904E+00  5.43915959E+00  7.57135793E+00
  34   34   34     F    9   --   1.01048443E+02  9.54944023E+00  2.70874808E+01  7.58626113E+00
  35   35   35     F    9   --   9.21426888E+01  9.56845142E+00 -4.85333708E+00  7.57222915E+00
  36   36   36     F    9   --   9.81806449E+01  9.65126435E+00 -2.96998500E+00  7.66141861E+00
  37   37   37     F    9   --   8.69169530E+01  9.69583353E+00  2.67278935E+00  7.71390086E+00
  38   38   38     F    9   --   1.00428656E+02  9.55270629E+00  3.40462865E+00  7.58928264E+00
  39   39   39     F    9   --   8.80571435E+01  9.65189950E+00  1.27583065E+00  7.67592777E+00
  40   40   40     F    9   --   1.01103398E+02  9.60004235E+00  5.59381785E+00  7.58627075E+00
  41   41   41     Sb   51  --   5.70121048E+01  4.58226887E+01  5.33615597E+00  1.16498878E+01
  42   42   42     Ta   73  --   6.10044265E+01  6.96310854E+01  7.21864644E+00  9.80122266E+00
  43   43   43     Bi   83  --   8.05008345E+01  8.50267538E+01 -4.23201573E+00  1.40171986E+01
  44   44   44     Bi   83  --   8.05680715E+01  8.08421214E+01 -1.54648060E+01  1.40273730E+01
  45   45   45     Bi   83  --   8.04201505E+01  7.54364037E+01 -5.49100379E+00  1.40160861E+01
  46   46   46     Bi   83  --   8.09131597E+01  9.89454676E+01 -4.03405547E+01  1.40220167E+01
  47   47   47     Bi   83  --   8.12752862E+01  7.85706545E+01 -6.78659110E+00  1.40290721E+01
  48   48   48     Bi   83  --   8.12607890E+01  7.82183065E+01 -5.15063163E+00  1.40291318E+01
------------------------------------------------------------------------------------------------
  Sum                            4.42699601E+03  9.97045333E+02 -9.48752188E-11  4.10000000E+02
```

critic2 took 12.1 s, reading the grids included, with 16 threads (Intel(R) Xeon(R) Processor @ 2.80GHz).

The basins hold 410.000 of the cell's 410 valence electrons, and fill 656.01 of its 656.01 Å³. An atom's charge is the valence count that the calculation gives it, less the electrons N in its basin. Its radius is that of a sphere of the basin's volume.

| Site | Atoms | Fractional position | Valence | N | Charge (e) | Volume (Å³) | Radius (Å) |
| --- | --- | --- | --- | --- | --- | --- | --- |
| Ta | 1 | 0.539 0.456 0.000 | 13 | 9.801 | +3.199 | 9.04 | 1.29 |
| Bi1 | 1 | 0.482 0.984 0.126 | 17 | 14.017 | +2.983 | 11.93 | 1.42 |
| Bi2 | 1 | 0.961 0.034 0.999 | 17 | 14.027 | +2.973 | 11.94 | 1.42 |
| Bi3 | 1 | 0.012 0.513 0.873 | 17 | 14.016 | +2.984 | 11.92 | 1.42 |
| Bi4 | 1 | 0.015 0.515 0.374 | 17 | 14.022 | +2.978 | 11.99 | 1.42 |
| Bi5 | 1 | 0.961 0.035 0.499 | 17 | 14.029 | +2.971 | 12.04 | 1.42 |
| Bi6 | 1 | 0.535 0.461 0.500 | 17 | 14.029 | +2.971 | 12.04 | 1.42 |
| Sb | 1 | 0.491 0.990 0.621 | 15 | 11.650 | +3.350 | 8.45 | 1.26 |
| F1 | 1 | 0.724 0.031 0.057 | 7 | 7.678 | -0.678 | 13.24 | 1.47 |
| F2 | 1 | 0.532 0.218 0.561 | 7 | 7.713 | -0.713 | 12.85 | 1.45 |
| F3 | 1 | 0.583 0.677 0.427 | 7 | 7.583 | -0.583 | 14.32 | 1.51 |
| F4 | 1 | 0.181 0.085 0.929 | 7 | 7.585 | -0.585 | 14.43 | 1.51 |
| F5 | 1 | 0.822 0.930 0.818 | 7 | 7.553 | -0.553 | 14.27 | 1.50 |
| F6 | 1 | 0.433 0.319 0.320 | 7 | 7.550 | -0.550 | 14.10 | 1.50 |
| F7 | 1 | 0.480 0.781 0.669 | 7 | 7.670 | -0.670 | 15.28 | 1.54 |
| F8 | 1 | 0.263 0.978 0.176 | 7 | 7.591 | -0.591 | 14.77 | 1.52 |
| F9 | 1 | 0.450 0.323 0.827 | 7 | 7.622 | -0.622 | 14.20 | 1.50 |
| F10 | 1 | 0.673 0.544 0.173 | 7 | 7.628 | -0.628 | 14.26 | 1.50 |
| F11 | 1 | 0.334 0.418 0.062 | 7 | 7.600 | -0.600 | 14.33 | 1.51 |
| F12 | 1 | 0.577 0.662 0.939 | 7 | 7.599 | -0.599 | 14.44 | 1.51 |
| F13 | 1 | 0.228 0.517 0.820 | 7 | 7.585 | -0.585 | 15.11 | 1.53 |
| F14 | 1 | 0.619 0.113 0.790 | 7 | 7.657 | -0.657 | 13.79 | 1.49 |
| F15 | 1 | 0.383 0.880 0.934 | 7 | 7.567 | -0.567 | 14.82 | 1.52 |
| F16 | 1 | 0.880 0.375 0.200 | 7 | 7.564 | -0.564 | 13.61 | 1.48 |
| F17 | 1 | 0.234 0.520 0.325 | 7 | 7.591 | -0.591 | 15.08 | 1.53 |
| F18 | 1 | 0.530 0.225 0.056 | 7 | 7.702 | -0.702 | 12.98 | 1.46 |
| F19 | 1 | 0.283 0.979 0.672 | 7 | 7.667 | -0.667 | 15.20 | 1.54 |
| F20 | 1 | 0.771 0.467 0.942 | 7 | 7.702 | -0.702 | 12.95 | 1.46 |
| F21 | 1 | 0.318 0.411 0.572 | 7 | 7.582 | -0.582 | 14.54 | 1.51 |
| F22 | 1 | 0.911 0.816 0.070 | 7 | 7.587 | -0.587 | 14.32 | 1.51 |
| F23 | 1 | 0.964 0.272 0.940 | 7 | 7.678 | -0.678 | 13.22 | 1.47 |
| F24 | 1 | 0.772 0.462 0.442 | 7 | 7.674 | -0.674 | 13.01 | 1.46 |
| F25 | 1 | 0.112 0.613 0.567 | 7 | 7.564 | -0.564 | 14.60 | 1.52 |
| F26 | 1 | 0.116 0.612 0.066 | 7 | 7.576 | -0.576 | 14.70 | 1.52 |
| F27 | 1 | 0.064 0.174 0.180 | 7 | 7.558 | -0.558 | 14.30 | 1.51 |
| F28 | 1 | 0.672 0.561 0.682 | 7 | 7.551 | -0.551 | 14.24 | 1.50 |
| F29 | 1 | 0.820 0.936 0.319 | 7 | 7.551 | -0.551 | 14.21 | 1.50 |
| F30 | 1 | 0.059 0.171 0.682 | 7 | 7.551 | -0.551 | 14.36 | 1.51 |
| F31 | 1 | 0.912 0.816 0.569 | 7 | 7.584 | -0.584 | 14.39 | 1.51 |
| F32 | 1 | 0.179 0.081 0.429 | 7 | 7.584 | -0.584 | 14.20 | 1.50 |
| F33 | 1 | 0.622 0.126 0.298 | 7 | 7.571 | -0.571 | 13.59 | 1.48 |
| F34 | 1 | 0.021 0.733 0.323 | 7 | 7.586 | -0.586 | 14.97 | 1.53 |
| F35 | 1 | 0.873 0.376 0.699 | 7 | 7.572 | -0.572 | 13.65 | 1.48 |
| F36 | 1 | 0.393 0.894 0.439 | 7 | 7.661 | -0.661 | 14.55 | 1.51 |
| F37 | 1 | 0.717 0.031 0.558 | 7 | 7.714 | -0.714 | 12.88 | 1.45 |
| F38 | 1 | 0.017 0.733 0.824 | 7 | 7.589 | -0.589 | 14.88 | 1.53 |
| F39 | 1 | 0.965 0.272 0.443 | 7 | 7.676 | -0.676 | 13.05 | 1.46 |
| F40 | 1 | 0.479 0.768 0.180 | 7 | 7.586 | -0.586 | 14.98 | 1.53 |

For an error bar the charges were found again in r²SCAN with lighter settings: 500 eV, a 2×2×2 mesh, a grid of 108×108×120 points and no rVV10.

```
* Integrated atomic properties
# Integrable properties 1 to 4
# Id   cp   ncp   Name  Z   mult     Volume            Pop             Lap          electrons
  1    1    1      F    9   --   8.93481369E+01  9.71725004E+00 -1.14762965E+01  7.67882045E+00
  2    2    2      F    9   --   8.67637234E+01  9.62588185E+00  1.57445086E+01  7.71404649E+00
  3    3    3      F    9   --   9.65368522E+01  9.66169958E+00 -6.27636623E+00  7.58231772E+00
  4    4    4      F    9   --   9.73051647E+01  9.46720229E+00  3.20643341E+00  7.58474825E+00
  5    5    5      F    9   --   9.61359588E+01  9.50056773E+00 -5.80594098E-01  7.55218994E+00
  6    6    6      F    9   --   9.50419536E+01  9.44325822E+00  3.47892260E+00  7.54923643E+00
  7    7    7      F    9   --   1.03219513E+02  9.61791160E+00  2.09669103E+00  7.67018007E+00
  8    8    8      F    9   --   9.96815485E+01  9.54919160E+00  2.09889978E+01  7.59012324E+00
  9    9    9      F    9   --   9.57463293E+01  9.63194768E+00 -3.07664590E+00  7.62117655E+00
  10   10   10     F    9   --   9.61429320E+01  9.65594470E+00 -4.27028082E+00  7.62710885E+00
  11   11   11     F    9   --   9.66334080E+01  9.58490384E+00 -1.81009879E+00  7.59851498E+00
  12   12   12     F    9   --   9.72870630E+01  9.49992024E+00  6.09563898E+00  7.59795149E+00
  13   13   13     F    9   --   1.02062487E+02  9.50230501E+00  4.93047868E+00  7.58451499E+00
  14   14   14     F    9   --   9.29783381E+01  9.65381853E+00  6.36528766E+00  7.65677301E+00
  15   15   15     F    9   --   1.00015848E+02  9.66617747E+00 -1.41491318E+01  7.56618262E+00
  16   16   16     F    9   --   9.18348358E+01  9.58139473E+00 -1.79411035E+00  7.56356027E+00
  17   17   17     F    9   --   1.01643867E+02  9.72773369E+00  6.24859697E+00  7.58993810E+00
  18   18   18     F    9   --   8.75706589E+01  9.67685476E+00  1.73655688E+01  7.70308473E+00
  19   19   19     F    9   --   1.02710342E+02  9.60363297E+00  2.20346062E-01  7.66714228E+00
  20   20   20     F    9   --   8.74196527E+01  9.75042894E+00 -1.63122940E+00  7.70274043E+00
  21   21   21     F    9   --   9.80985854E+01  9.47890624E+00 -3.98217118E+00  7.58179408E+00
  22   22   22     F    9   --   9.66065672E+01  9.50860553E+00 -5.89632436E-01  7.58696389E+00
  23   23   23     F    9   --   8.92826322E+01  9.74208708E+00 -1.49910094E+01  7.67893681E+00
  24   24   24     F    9   --   8.78411872E+01  9.74516228E+00 -2.44501797E+01  7.67514607E+00
  25   25   25     F    9   --   9.82570785E+01  9.89001656E+00 -8.40404078E+00  7.56259600E+00
  26   26   26     F    9   --   9.91240126E+01  9.57561113E+00 -5.67879070E+00  7.57487599E+00
  27   27   27     F    9   --   9.64418832E+01  9.54878608E+00 -7.22440057E-01  7.55739034E+00
  28   28   28     F    9   --   9.59825952E+01  9.51662846E+00  1.84712758E+00  7.55011211E+00
  29   29   29     F    9   --   9.57012218E+01  9.50535643E+00 -1.56241856E+00  7.54924641E+00
  30   30   30     F    9   --   9.67681054E+01  9.51678568E+00  2.91516330E-01  7.55015783E+00
  31   31   31     F    9   --   9.70695351E+01  9.53491045E+00  4.08181797E+00  7.58286032E+00
  32   32   32     F    9   --   9.57352975E+01  9.46995742E+00  4.76104070E-01  7.58289975E+00
  33   33   33     F    9   --   9.16491452E+01  9.51537553E+00  3.85366612E+00  7.57032954E+00
  34   34   34     F    9   --   1.00981746E+02  9.58405699E+00  3.57276053E+00  7.58545516E+00
  35   35   35     F    9   --   9.20600289E+01  9.52870898E+00 -1.39300024E-01  7.57134688E+00
  36   36   36     F    9   --   9.80376093E+01  9.55473814E+00  2.90808883E+00  7.66044242E+00
  37   37   37     F    9   --   8.69476982E+01  9.70167365E+00  8.40926665E+00  7.71505732E+00
  38   38   38     F    9   --   1.00425551E+02  9.77866408E+00  4.66442242E+00  7.58866354E+00
  39   39   39     F    9   --   8.80901993E+01  9.72973191E+00 -1.87068759E+01  7.67656874E+00
  40   40   40     F    9   --   1.01210807E+02  9.59148057E+00  9.01782288E+00  7.58605643E+00
  41   41   41     Sb   51  --   5.71027658E+01  4.61517977E+01 -2.89322932E+00  1.16507115E+01
  42   42   42     Ta   73  --   6.11899365E+01  7.53323830E+01 -4.95526549E+00  9.80548819E+00
  43   43   43     Bi   83  --   8.07098961E+01  8.81239897E+01 -3.46456904E+01  1.40200200E+01
  44   44   44     Bi   83  --   8.07837243E+01  8.42584451E+01  2.96427725E+01  1.40299524E+01
  45   45   45     Bi   83  --   8.06172156E+01  7.41675962E+01 -8.91068062E+00  1.40187378E+01
  46   46   46     Bi   83  --   8.11078503E+01  7.63320659E+01 -7.63253660E+00  1.40244798E+01
  47   47   47     Bi   83  --   8.15145626E+01  8.98093841E+01  1.66960861E+01  1.40315855E+01
  48   48   48     Bi   83  --   8.14574952E+01  9.29705845E+01  1.17849182E+01  1.40315362E+01
  49    --   --    ??   --  --   1.22462615E-01  2.43730296E-04 -6.58825836E-01  2.43650936E-04
------------------------------------------------------------------------------------------------
  Sum                            4.42699601E+03  1.01128176E+03 -1.59894320E-11  4.10000006E+02
```

critic2 took 5.7 s, reading the grids included, with 16 threads (Intel(R) Xeon(R) Processor).

Then they were found with those settings in the hybrid HSE06.

```
       N       E                     dE             d eps       ncg     rms          rms(c)
DAV:   1    -0.276474121290E+03   -0.27647E+03   -0.47251E+00  6084   0.120E+01    0.522E+01
DAV:   2    -0.276579369988E+03   -0.10525E+00   -0.85549E-01  6852   0.665E+00    0.762E+01
DAV:   3    -0.276584662997E+03   -0.52930E-02   -0.12462E-01  5656   0.205E+00    0.760E+01
DAV:   4    -0.276585057702E+03   -0.39471E-03   -0.33366E-02  5320   0.132E+00    0.692E+01
DAV:   5    -0.276584982223E+03    0.75479E-04   -0.97346E-03  4180   0.676E-01    0.586E+01
DAV:   6    -0.276584901776E+03    0.80447E-04   -0.23324E-03  2300   0.523E-01    0.466E+01
DAV:   7    -0.276584954536E+03   -0.52759E-04   -0.13612E-03  2060   0.475E-01    0.366E+01
DAV:   8    -0.276585059232E+03   -0.10470E-03   -0.91221E-04  2000   0.463E-01    0.283E+01
DAV:   9    -0.276585176626E+03   -0.11739E-03   -0.78817E-04  1908   0.460E-01    0.220E+01
DAV:  10    -0.276585286109E+03   -0.10948E-03   -0.68200E-04  1788   0.455E-01    0.167E+01
DAV:  11    -0.276585382929E+03   -0.96820E-04   -0.65698E-04  1768   0.446E-01    0.128E+01
DAV:  12    -0.276585470098E+03   -0.87170E-04   -0.62074E-04  1776   0.434E-01    0.985E+00
DAV:  13    -0.276585547370E+03   -0.77272E-04   -0.58573E-04  1768   0.416E-01    0.769E+00
DAV:  14    -0.276585614826E+03   -0.67456E-04   -0.53771E-04  1776   0.400E-01
   1 F= -.27658561E+03 E0= -.27658561E+03  d E =-.674591E-44
```

```
* Integrated atomic properties
# Integrable properties 1 to 4
# Id   cp   ncp   Name  Z   mult     Volume            Pop             Lap          electrons
  1    1    1      F    9   --   8.94489826E+01  9.72652889E+00 -1.29858458E+01  7.68799827E+00
  2    2    2      F    9   --   8.68241238E+01  9.63244504E+00  1.34722715E+01  7.72038391E+00
  3    3    3      F    9   --   9.67052891E+01  9.67019773E+00 -4.16745345E+00  7.59071380E+00
  4    4    4      F    9   --   9.74529384E+01  9.47605554E+00  5.12324731E+00  7.59341469E+00
  5    5    5      F    9   --   9.62821570E+01  9.50743679E+00 -4.92572442E-01  7.55894744E+00
  6    6    6      F    9   --   9.51538489E+01  9.45002934E+00  4.48561793E+00  7.55589730E+00
  7    7    7      F    9   --   1.03318540E+02  9.62271951E+00  2.63670922E+00  7.67465886E+00
  8    8    8      F    9   --   9.98655061E+01  9.55801061E+00  1.92097894E+01  7.59881041E+00
  9    9    9      F    9   --   9.60126071E+01  9.64621582E+00 -2.33545740E+00  7.63535555E+00
  10   10   10     F    9   --   9.64248477E+01  9.67016636E+00 -4.94238688E+00  7.64133258E+00
  11   11   11     F    9   --   9.69519129E+01  9.59950808E+00 -2.79424814E-01  7.61309950E+00
  12   12   12     F    9   --   9.76071193E+01  9.51458406E+00  6.72011056E+00  7.61253124E+00
  13   13   13     F    9   --   1.02162776E+02  9.51106133E+00  4.51547754E+00  7.59307568E+00
  14   14   14     F    9   --   9.30783334E+01  9.65831909E+00  6.15785330E+00  7.66097885E+00
  15   15   15     F    9   --   1.00217277E+02  9.67281888E+00 -1.59113215E+01  7.57278046E+00
  16   16   16     F    9   --   9.19785040E+01  9.58820741E+00 -1.76880068E+00  7.57036125E+00
  17   17   17     F    9   --   1.01836759E+02  9.73657578E+00  5.35579521E+00  7.59872117E+00
  18   18   18     F    9   --   8.76258436E+01  9.68695335E+00  1.72199952E+01  7.71302705E+00
  19   19   19     F    9   --   1.02815938E+02  9.60832978E+00  5.14253149E-01  7.67151519E+00
  20   20   20     F    9   --   8.74744205E+01  9.76044083E+00 -1.16399313E+00  7.71264671E+00
  21   21   21     F    9   --   9.82813493E+01  9.48758199E+00 -1.36053122E+00  7.59030437E+00
  22   22   22     F    9   --   9.67494778E+01  9.51745620E+00  7.52328074E-01  7.59566442E+00
  23   23   23     F    9   --   8.93809354E+01  9.75129638E+00 -1.50742411E+01  7.68806893E+00
  24   24   24     F    9   --   8.79570074E+01  9.75474319E+00 -2.46200782E+01  7.68467349E+00
  25   25   25     F    9   --   9.84838847E+01  9.89711657E+00 -1.18384470E+01  7.56973957E+00
  26   26   26     F    9   --   9.93429768E+01  9.58254301E+00 -7.66979771E+00  7.58180512E+00
  27   27   27     F    9   --   9.66016095E+01  9.55580548E+00 -4.41363229E-01  7.56438411E+00
  28   28   28     F    9   --   9.60930146E+01  9.52326914E+00  1.15186093E+00  7.55665151E+00
  29   29   29     F    9   --   9.58605872E+01  9.51196557E+00 -1.59202410E+00  7.55580376E+00
  30   30   30     F    9   --   9.69236080E+01  9.52330646E+00  3.03727201E-01  7.55660248E+00
  31   31   31     F    9   --   9.72720094E+01  9.54363427E+00  6.77151952E+00  7.59148163E+00
  32   32   32     F    9   --   9.59220067E+01  9.47858299E+00  3.18944249E+00  7.59139395E+00
  33   33   33     F    9   --   9.18153620E+01  9.52198399E+00  3.94403508E+00  7.57687287E+00
  34   34   34     F    9   --   1.01179192E+02  9.59280596E+00  2.90724933E+00  7.59411900E+00
  35   35   35     F    9   --   9.22235416E+01  9.53533897E+00 -2.27127590E-01  7.57790341E+00
  36   36   36     F    9   --   9.82157922E+01  9.55969526E+00 -4.85469295E-01  7.66510244E+00
  37   37   37     F    9   --   8.70136281E+01  9.70824635E+00  5.99345128E+00  7.72144481E+00
  38   38   38     F    9   --   1.00601974E+02  9.78734297E+00  4.18614495E+00  7.59728208E+00
  39   39   39     F    9   --   8.82082294E+01  9.73930859E+00 -1.82750950E+01  7.68608452E+00
  40   40   40     F    9   --   1.01321159E+02  9.60022676E+00  7.18090489E+00  7.59463864E+00
  41   41   41     Sb   51  --   5.67088342E+01  4.61335879E+01 -4.07178732E+00  1.16328486E+01
  42   42   42     Ta   73  --   6.05794217E+01  7.52694596E+01 -5.87459434E+00  9.74302387E+00
  43   43   43     Bi   83  --   7.98397429E+01  8.80822581E+01 -3.08852538E+01  1.39788948E+01
  44   44   44     Bi   83  --   7.99103211E+01  8.42164642E+01  3.02160393E+01  1.39885680E+01
  45   45   45     Bi   83  --   7.97415336E+01  7.41257610E+01 -8.41431075E+00  1.39774062E+01
  46   46   46     Bi   83  --   8.02249766E+01  7.62902334E+01 -6.67813311E+00  1.39832466E+01
  47   47   47     Bi   83  --   8.06213702E+01  8.97669931E+01  1.73722358E+01  1.39897975E+01
  48   48   48     Bi   83  --   8.05671469E+01  9.29281828E+01  1.28643916E+01  1.39897298E+01
  49    --   --    ??   --  --   1.17593833E-01  2.18529143E-04 -6.88940833E-01  2.19188201E-04
------------------------------------------------------------------------------------------------
  Sum                            4.42699601E+03  1.01128201E+03 -8.39240899E-11  4.10000006E+02
```

The error bar is the root of the sum of the squares of the two changes in each element's mean. It covers the settings and the choice between these two functionals, and not the choice of how to divide space. The runs have the same k-points, so it doesn't cover those either.

| Element | First run (e) | Lighter settings (e) | HSE06 (e) | ± |
| --- | --- | --- | --- | --- |
| Ta | +3.199 | +3.194 | +3.257 | 0.063 |
| Bi | +2.977 | +2.974 | +3.015 | 0.042 |
| Sb | +3.350 | +3.349 | +3.367 | 0.018 |
| F | -0.610 | -0.610 | -0.618 | 0.008 |

Hirshfeld's rule divides space otherwise. It shares the density at each point among the atoms in proportion to their free, neutral densities, and usually gives smaller charges. Here it was applied to the smooth valence density of the first run.

```
* Integrated atomic properties
# Integrable properties 1 to 4
# Id   cp   ncp   Name  Z   mult     Volume            Pop             Lap          electrons
  1    1    1      F    9   --   6.36718874E+01  9.17212296E+00 -2.15219239E+00  7.16902431E+00
  2    2    2      F    9   --   6.17414543E+01  9.19515550E+00 -2.27452039E+00  7.15708131E+00
  3    3    3      F    9   --   7.44173725E+01  9.13477101E+00 -1.57945635E+00  7.17824631E+00
  4    4    4      F    9   --   7.45943650E+01  9.30918715E+00 -1.61715582E+00  7.17648958E+00
  5    5    5      F    9   --   7.55046554E+01  9.25047968E+00 -1.55161305E+00  7.16491703E+00
  6    6    6      F    9   --   7.42303532E+01  9.16204392E+00 -1.56811158E+00  7.15828070E+00
  7    7    7      F    9   --   7.75166705E+01  9.16091262E+00 -1.76782986E+00  7.18767197E+00
  8    8    8      F    9   --   7.58266387E+01  9.14155860E+00 -1.59978235E+00  7.18091479E+00
  9    9    9      F    9   --   7.32325684E+01  9.18125745E+00 -1.68810563E+00  7.18771292E+00
  10   10   10     F    9   --   7.31459135E+01  9.21335192E+00 -1.70070582E+00  7.19175888E+00
  11   11   11     F    9   --   7.32397213E+01  9.17898375E+00 -1.72008563E+00  7.15269578E+00
  12   12   12     F    9   --   7.38265458E+01  9.19620621E+00 -1.72247177E+00  7.15216286E+00
  13   13   13     F    9   --   7.75115588E+01  9.30324389E+00 -1.60840624E+00  7.17589316E+00
  14   14   14     F    9   --   7.12478384E+01  9.15491489E+00 -1.76017444E+00  7.18671677E+00
  15   15   15     F    9   --   7.66817218E+01  9.11954257E+00 -1.59388257E+00  7.16736974E+00
  16   16   16     F    9   --   7.14945369E+01  9.18510903E+00 -1.58748316E+00  7.17001416E+00
  17   17   17     F    9   --   7.71036857E+01  9.17434412E+00 -1.60747646E+00  7.18051518E+00
  18   18   18     F    9   --   6.16431741E+01  9.27956317E+00 -2.26089013E+00  7.16467952E+00
  19   19   19     F    9   --   7.72766174E+01  9.22107899E+00 -1.76613046E+00  7.18513945E+00
  20   20   20     F    9   --   6.15542085E+01  9.16507755E+00 -2.25024714E+00  7.16452825E+00
  21   21   21     F    9   --   7.51908094E+01  9.13332548E+00 -1.58424602E+00  7.17744490E+00
  22   22   22     F    9   --   7.39462375E+01  9.15600529E+00 -1.60662923E+00  7.17825593E+00
  23   23   23     F    9   --   6.35882056E+01  9.11010142E+00 -2.14498476E+00  7.16928763E+00
  24   24   24     F    9   --   6.29684838E+01  9.12791007E+00 -2.14140234E+00  7.16736997E+00
  25   25   25     F    9   --   7.57333340E+01  9.12372712E+00 -1.59660967E+00  7.16516212E+00
  26   26   26     F    9   --   7.54591782E+01  9.11137697E+00 -1.61860881E+00  7.17143614E+00
  27   27   27     F    9   --   7.53838385E+01  9.23045556E+00 -1.55990180E+00  7.16827436E+00
  28   28   28     F    9   --   7.46844849E+01  9.21639071E+00 -1.57854862E+00  7.15782820E+00
  29   29   29     F    9   --   7.50782839E+01  9.28702981E+00 -1.56338803E+00  7.16095005E+00
  30   30   30     F    9   --   7.56162921E+01  9.13909930E+00 -1.55693311E+00  7.16064561E+00
  31   31   31     F    9   --   7.45129958E+01  9.16581033E+00 -1.58730037E+00  7.17826041E+00
  32   32   32     F    9   --   7.39075741E+01  9.17491603E+00 -1.57935148E+00  7.17893789E+00
  33   33   33     F    9   --   7.15514423E+01  9.20875833E+00 -1.57901625E+00  7.17793482E+00
  34   34   34     F    9   --   7.67136614E+01  9.14481597E+00 -1.60116162E+00  7.17713699E+00
  35   35   35     F    9   --   7.17224736E+01  9.17876705E+00 -1.58109375E+00  7.17799621E+00
  36   36   36     F    9   --   7.40134765E+01  9.17898722E+00 -1.78956993E+00  7.18424709E+00
  37   37   37     F    9   --   6.18512170E+01  9.14459870E+00 -2.27202554E+00  7.15801611E+00
  38   38   38     F    9   --   7.64954525E+01  9.14730097E+00 -1.60080431E+00  7.17940287E+00
  39   39   39     F    9   --   6.31271726E+01  9.14890133E+00 -2.14349911E+00  7.16857781E+00
  40   40   40     F    9   --   7.67506766E+01  9.19550032E+00 -1.60019453E+00  7.17725181E+00
  41   41   41     Sb   51  --   1.74352667E+02  4.83260812E+01  9.46455334E+00  1.41789167E+01
  42   42   42     Ta   73  --   1.89814377E+02  7.19980260E+01  9.53851347E+00  1.22010931E+01
  43   43   43     Bi   83  --   1.95578910E+02  8.71110104E+01  8.45002468E+00  1.61239078E+01
  44   44   44     Bi   83  --   1.93238015E+02  8.29204749E+01  8.47658787E+00  1.61280578E+01
  45   45   45     Bi   83  --   1.95465917E+02  7.75214954E+01  8.44979723E+00  1.61236052E+01
  46   46   46     Bi   83  --   1.96460784E+02  1.01024817E+02  8.44050034E+00  1.61238129E+01
  47   47   47     Bi   83  --   1.94417603E+02  8.06382036E+01  8.42724269E+00  1.61188517E+01
  48   48   48     Bi   83  --   1.93910961E+02  8.02825418E+01  8.41477090E+00  1.61155250E+01
------------------------------------------------------------------------------------------------
  Sum                            4.42699601E+03  9.97045333E+02  3.25922400E-10  4.10000000E+02
```

critic2 took 18.0 s, reading the grids included, with 16 threads (Intel(R) Xeon(R) Processor @ 2.80GHz).

| Element | Valence | Mean N | Hirshfeld charge (e) | Bader charge (e) |
| --- | --- | --- | --- | --- |
| Ta | 13 | 12.201 | +0.799 | +3.199 |
| Bi | 17 | 16.122 | +0.878 | +2.977 |
| Sb | 15 | 14.179 | +0.821 | +3.350 |
| F | 7 | 7.172 | -0.172 | -0.610 |

The nominal charges are oxidation states that were assumed with the composition, and not calculated, so they need not be this structure's. Against them the mean Bader charges are Ta +3.20 for +5 (64%), Bi +2.98 for +5 (60%), Sb +3.35 for +5 (67%) and F -0.61 for -1 (61%).

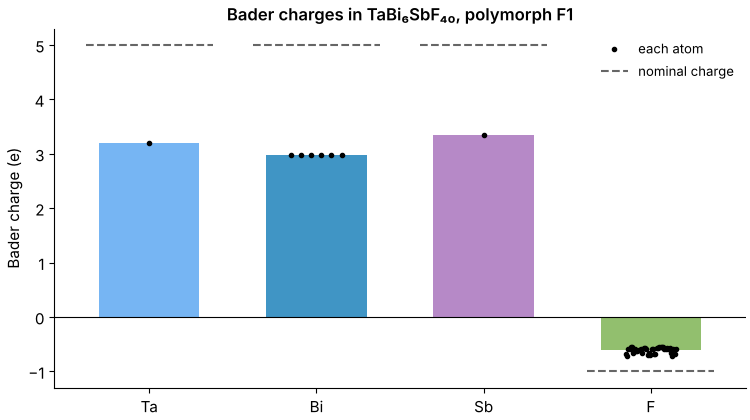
Ordering F1-6 (P1). The Bader charge of each atom (dots) and each element's mean (bars), with the assumed nominal charges (dashed).

Neighbours are pairs with no third atom in the sphere that they span, and within 1.2 times either atom's nearest distance, with each distance scaled by the two covalent radii. A contact with under a fifth of the density of the densest one between the same elements is left out, as is one whose line dips twice. Along each pair's straight line the density of all electrons was interpolated, and its least value found. That lies close to the bond critical point of an unbent bond. It is low where closed shells touch, and higher where electrons are shared. Its place divides the distance into two radii.

| Pair | Distance (Å) | In the cell | Least density (e/Å³) | First radius (Å) | Second radius (Å) |
| --- | --- | --- | --- | --- | --- |
| Ta–F11 | 1.835 | 1 | 1.192 | 0.97 | 0.86 |
| Ta–F12 | 1.835 | 1 | 1.191 | 0.97 | 0.86 |
| Ta–F9 | 1.863 | 1 | 1.111 | 0.99 | 0.88 |
| Ta–F10 | 1.867 | 1 | 1.097 | 0.99 | 0.88 |
| Ta–F18 | 2.085 | 1 | 0.576 | 1.11 | 0.98 |
| Ta–F20 | 2.090 | 1 | 0.568 | 1.11 | 0.98 |
| Sb–F19 | 1.863 | 1 | 1.010 | 0.95 | 0.91 |
| Sb–F14 | 1.863 | 1 | 1.014 | 0.97 | 0.89 |
| Sb–F7 | 1.866 | 1 | 1.004 | 0.95 | 0.91 |
| Sb–F36 | 1.868 | 1 | 1.001 | 0.95 | 0.92 |
| Sb–F2 | 2.005 | 1 | 0.671 | 1.04 | 0.96 |
| Sb–F37 | 2.006 | 1 | 0.667 | 1.04 | 0.96 |
| Bi5–F30 | 1.959 | 1 | 0.942 | 1.06 | 0.90 |
| Bi5–F29 | 1.959 | 1 | 0.942 | 1.06 | 0.90 |
| Bi6–F6 | 1.959 | 1 | 0.941 | 1.06 | 0.90 |
| Bi6–F28 | 1.959 | 1 | 0.941 | 1.06 | 0.90 |
| Bi2–F5 | 1.960 | 1 | 0.940 | 1.06 | 0.90 |
| Bi2–F27 | 1.962 | 1 | 0.934 | 1.06 | 0.90 |
| Bi4–F16 | 1.962 | 1 | 0.933 | 1.06 | 0.90 |
| Bi5–F32 | 1.963 | 1 | 0.922 | 1.06 | 0.90 |
| Bi6–F3 | 1.963 | 1 | 0.923 | 1.06 | 0.90 |
| Bi1–F33 | 1.964 | 1 | 0.930 | 1.06 | 0.90 |
| Bi3–F35 | 1.964 | 1 | 0.929 | 1.06 | 0.90 |
| Bi1–F15 | 1.965 | 1 | 0.928 | 1.06 | 0.90 |
| Bi4–F25 | 1.965 | 1 | 0.928 | 1.06 | 0.90 |
| Bi5–F31 | 1.966 | 1 | 0.918 | 1.06 | 0.90 |
| Bi6–F21 | 1.966 | 1 | 0.918 | 1.06 | 0.90 |
| Bi4–F34 | 1.967 | 1 | 0.915 | 1.06 | 0.90 |
| Bi1–F40 | 1.968 | 1 | 0.913 | 1.06 | 0.91 |
| Bi2–F4 | 1.968 | 1 | 0.914 | 1.06 | 0.91 |
| Bi2–F22 | 1.968 | 1 | 0.914 | 1.06 | 0.91 |
| Bi3–F13 | 1.968 | 1 | 0.915 | 1.06 | 0.91 |
| Bi1–F8 | 1.969 | 1 | 0.913 | 1.06 | 0.91 |
| Bi3–F38 | 1.969 | 1 | 0.912 | 1.06 | 0.91 |
| Bi3–F26 | 1.970 | 1 | 0.917 | 1.06 | 0.91 |
| Bi4–F17 | 1.970 | 1 | 0.909 | 1.06 | 0.91 |
| Bi3–F20 | 2.137 | 1 | 0.584 | 1.13 | 1.00 |
| Bi3–F23 | 2.138 | 1 | 0.578 | 1.15 | 0.98 |
| Bi1–F18 | 2.139 | 1 | 0.579 | 1.13 | 1.01 |
| Bi1–F1 | 2.141 | 1 | 0.573 | 1.16 | 0.98 |
| Bi4–F24 | 2.146 | 1 | 0.565 | 1.16 | 0.99 |
| Bi4–F39 | 2.147 | 1 | 0.564 | 1.16 | 0.99 |
| Bi5–F39 | 2.150 | 1 | 0.559 | 1.16 | 0.99 |
| Bi6–F24 | 2.152 | 1 | 0.556 | 1.16 | 0.99 |
| Bi2–F1 | 2.157 | 1 | 0.549 | 1.16 | 0.99 |
| Bi2–F23 | 2.162 | 1 | 0.541 | 1.17 | 0.99 |
| Bi5–F37 | 2.210 | 1 | 0.475 | 1.19 | 1.02 |
| Bi6–F2 | 2.214 | 1 | 0.471 | 1.20 | 1.02 |

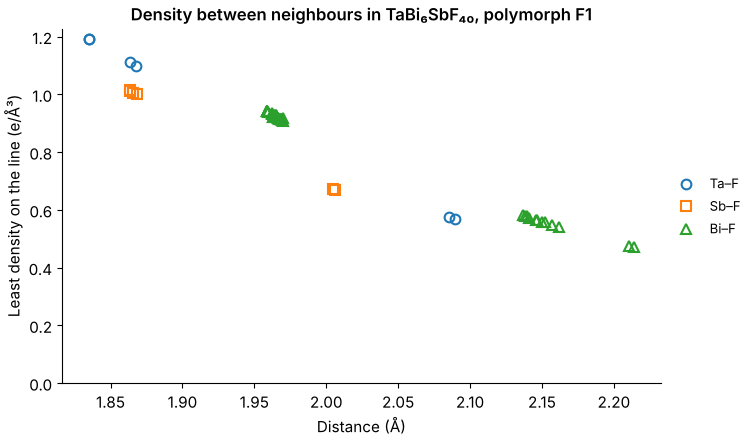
Ordering F1-6 (P1). The least electron density on the straight line between each pair of neighbours, against their distance.

This is the density in e/Å³ along the densest contact of each pair of elements, against the share of the way from the first atom to the second.

| Share | Ta–F, 1.84 Å | Sb–F, 1.86 Å | Bi–F, 1.96 Å |
| --- | --- | --- | --- |
| 0.15 | 127 | 42.1 | 80.7 |
| 0.20 | 39.1 | 27.2 | 28.4 |
| 0.25 | 15.3 | 16.1 | 15.5 |
| 0.30 | 7.94 | 8.06 | 8.16 |
| 0.35 | 4.49 | 3.88 | 4.17 |
| 0.40 | 2.62 | 2.02 | 2.23 |
| 0.45 | 1.66 | 1.26 | 1.35 |
| 0.50 | 1.25 | 1.02 | 1 |
| 0.55 | 1.21 | 1.06 | 0.95 |
| 0.60 | 1.47 | 1.34 | 1.11 |
| 0.65 | 2.03 | 1.86 | 1.52 |
| 0.70 | 3.01 | 2.74 | 2.27 |
| 0.75 | 4.61 | 4.18 | 3.57 |
| 0.80 | 7.04 | 6.37 | 5.64 |
| 0.85 | 10.2 | 9.3 | 8.51 |

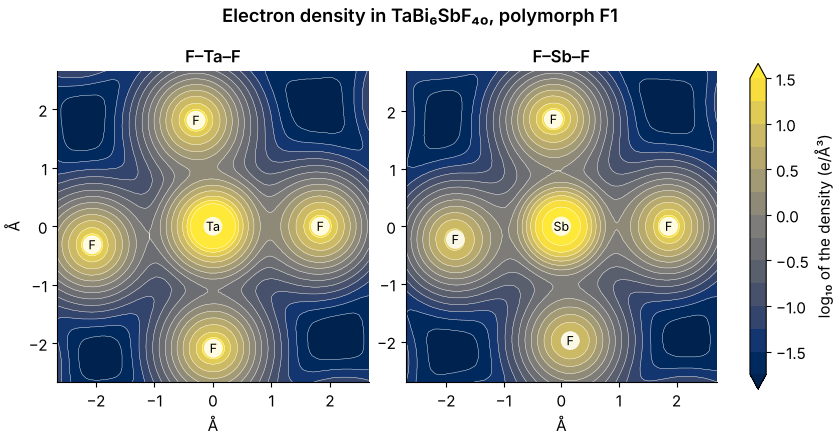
Ordering F1-6 (P1). The density of all electrons in planes through F–Ta–F and F–Sb–F, with contours a quarter of a decade apart. Atoms within 0.35 Å of a plane are labelled.

The electron localisation function, ELF, is near 1 where electrons pair, 0.5 in a uniform gas, and near 0 between closed shells. It was found from the smooth valence orbitals on a grid of 54×54×60 points, so it is only qualitative near a nucleus, and means nothing inside the cores. These are its values along the same lines.

| Share | Ta–F | Sb–F | Bi–F |
| --- | --- | --- | --- |
| 0.25 | 0.85 | 0.03 | 0.24 |
| 0.30 | 0.83 | 0.09 | 0.18 |
| 0.35 | 0.75 | 0.17 | 0.22 |
| 0.40 | 0.56 | 0.24 | 0.29 |
| 0.45 | 0.34 | 0.29 | 0.33 |
| 0.50 | 0.23 | 0.34 | 0.31 |
| 0.55 | 0.30 | 0.46 | 0.34 |
| 0.60 | 0.52 | 0.61 | 0.48 |
| 0.65 | 0.72 | 0.74 | 0.66 |
| 0.70 | 0.80 | 0.77 | 0.74 |
| 0.75 | 0.78 | 0.75 | 0.73 |

| Pair | Mean ELF where the density is least |
| --- | --- |
| Ta–F | 0.21 |
| Sb–F | 0.33 |
| Bi–F | 0.27 |

Its maxima above 0.6 that lie over 0.45 Å from every nucleus mark bonding pairs, lone pairs, or the closed outer shell of an anion or a cation. One this close to a heavy atom can lie inside its core. In a void with almost no density the function is unreliable. Those over 0.5 Å beyond the nearest atom's covalent radius aren't listed. This is the highest beside each site.

| Nearest site | ELF | Fractional position | Distance (Å) | Next nearest | Its distance (Å) |
| --- | --- | --- | --- | --- | --- |
| Ta | 0.87 | 0.537 0.500 0.033 | 0.48 | F10 | 1.62 |
| F29 | 0.87 | 0.815 0.870 0.317 | 0.54 | Bi5 | 2.12 |
| F6 | 0.87 | 0.370 0.278 0.333 | 0.55 | Bi6 | 2.11 |
| F5 | 0.86 | 0.759 0.889 0.833 | 0.56 | Bi2 | 2.14 |
| F28 | 0.86 | 0.685 0.630 0.683 | 0.55 | Bi6 | 2.15 |
| F27 | 0.86 | 0.130 0.185 0.183 | 0.53 | Bi2 | 2.15 |
| F30 | 0.86 | 0.111 0.222 0.667 | 0.54 | Bi5 | 2.10 |
| F25 | 0.86 | 0.148 0.574 0.583 | 0.56 | Bi4 | 2.17 |
| F15 | 0.86 | 0.426 0.852 0.917 | 0.54 | Bi1 | 2.17 |
| F16 | 0.86 | 0.889 0.426 0.167 | 0.56 | Bi4 | 2.13 |
| F4 | 0.86 | 0.167 0.037 0.883 | 0.55 | Bi2 | 2.18 |
| F26 | 0.86 | 0.148 0.574 0.083 | 0.54 | Bi3 | 2.18 |
| F21 | 0.86 | 0.333 0.463 0.617 | 0.56 | Bi6 | 2.17 |
| F35 | 0.86 | 0.815 0.333 0.717 | 0.55 | Bi3 | 2.15 |
| F33 | 0.86 | 0.574 0.111 0.333 | 0.55 | Bi1 | 2.13 |
| F34 | 0.86 | 0.000 0.722 0.267 | 0.55 | Bi4 | 2.19 |
| F13 | 0.86 | 0.204 0.481 0.767 | 0.56 | Bi3 | 2.12 |
| F32 | 0.86 | 0.167 0.037 0.383 | 0.54 | Bi5 | 2.19 |
| F31 | 0.86 | 0.963 0.833 0.617 | 0.57 | Bi5 | 2.17 |
| F22 | 0.86 | 0.963 0.833 0.117 | 0.57 | Bi2 | 2.17 |
| F3 | 0.86 | 0.519 0.667 0.400 | 0.56 | Bi6 | 2.15 |
| F38 | 0.86 | 0.000 0.722 0.767 | 0.56 | Bi3 | 2.19 |
| F8 | 0.86 | 0.278 0.000 0.233 | 0.56 | Bi1 | 2.17 |
| F40 | 0.86 | 0.519 0.796 0.233 | 0.57 | Bi1 | 2.11 |
| F17 | 0.86 | 0.222 0.500 0.267 | 0.57 | Bi4 | 2.19 |
| F14 | 0.86 | 0.685 0.148 0.783 | 0.55 | Sb | 2.11 |
| F36 | 0.86 | 0.352 0.926 0.417 | 0.56 | Sb | 2.14 |
| F7 | 0.86 | 0.519 0.796 0.717 | 0.52 | Sb | 2.06 |
| F19 | 0.86 | 0.278 0.944 0.717 | 0.54 | Sb | 2.05 |
| F24 | 0.86 | 0.778 0.426 0.483 | 0.55 | Bi6 | 2.23 |
| F39 | 0.86 | 0.926 0.278 0.483 | 0.56 | Bi5 | 2.23 |
| F23 | 0.86 | 0.926 0.278 0.983 | 0.57 | Bi2 | 2.24 |
| F1 | 0.86 | 0.722 0.074 0.017 | 0.57 | Bi2 | 2.22 |
| F9 | 0.86 | 0.444 0.278 0.783 | 0.53 | Ta | 2.37 |
| F10 | 0.86 | 0.722 0.556 0.217 | 0.55 | Ta | 2.39 |
| F37 | 0.86 | 0.722 0.074 0.517 | 0.57 | Bi5 | 2.22 |
| F2 | 0.86 | 0.593 0.259 0.600 | 0.58 | Sb | 2.17 |
| F11 | 0.86 | 0.296 0.426 0.100 | 0.54 | Ta | 2.32 |
| F12 | 0.86 | 0.593 0.704 0.900 | 0.54 | Ta | 2.33 |
| F18 | 0.85 | 0.593 0.259 0.083 | 0.53 | Ta | 2.13 |
| F20 | 0.85 | 0.778 0.426 0.983 | 0.57 | Ta | 2.18 |

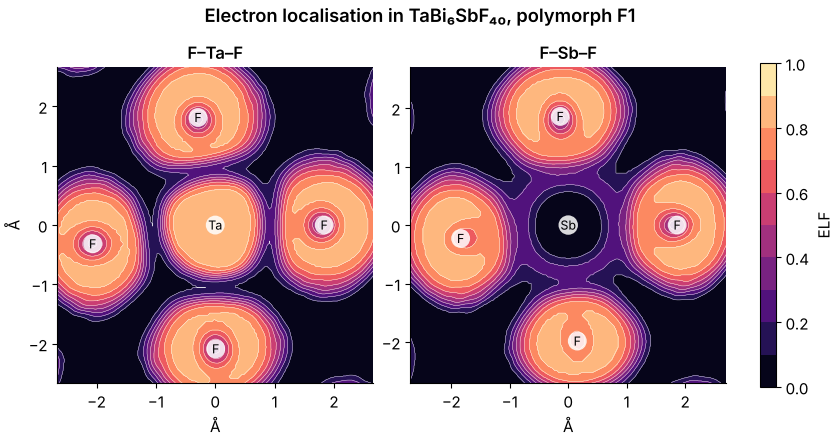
Ordering F1-6 (P1). The electron localisation function of the valence electrons in planes through F–Ta–F and F–Sb–F. Atoms within 0.35 Å of a plane are labelled, and values inside their cores mean nothing. Any specks or ragged edges where the density is low are numerical noise.

VASP averages an electron's electrostatic energy in the smooth density over a small sphere round each nucleus. Between atoms of one element, a lower energy tends to bind the core electrons more tightly. It isn't a core level, which also feels exchange and correlation, and the true shape of the atom's own shells inside its sphere. So calculated core levels can split by more or less. These are VASP's values in eV, with the atoms in order of atomic number.

```
 average (electrostatic) potential at core
       1-122.1689       2-122.3279       3-121.2693       4-121.2429       5-121.4360
       6-121.5461       7-121.0898       8-121.2225       9-121.1150      10-121.1233
      11-121.7768      12-121.7646      13-121.1901      14-121.2198      15-121.4171
      16-121.5365      17-121.2736      18-122.1188      19-121.0826      20-122.1389
      21-121.3178      22-121.2443      23-122.1818      24-122.2463      25-121.5084
      26-121.4817      27-121.4474      28-121.5494      29-121.5469      30-121.5491
      31-121.3333      32-121.2765      33-121.4639      34-121.2851      35-121.4768
      36-121.2471      37-122.3353      38-121.2533      39-122.2446      40-121.1648
      41 -92.7164      42-101.1929      43 -66.7130      44 -66.7474      45 -66.7469
      46 -66.8006      47 -66.8386      48 -66.8419
```

| Site | Energy at the core (eV) | Below the element's mean (eV) | Madelung potential of the Bader charges (V) | Of the nominal charges (V) |
| --- | --- | --- | --- | --- |
| Ta | -101.193 | 0.00 | -28.89 | -45.55 |
| Bi1 | -66.713 | -0.07 | -26.03 | -43.27 |
| Bi2 | -66.747 | -0.03 | -25.97 | -43.49 |
| Bi3 | -66.747 | -0.03 | -26.00 | -43.23 |
| Bi4 | -66.801 | +0.02 | -25.87 | -43.08 |
| Bi5 | -66.839 | +0.06 | -25.85 | -43.31 |
| Bi6 | -66.842 | +0.06 | -25.89 | -43.38 |
| Sb | -92.716 | 0.00 | -30.29 | -45.36 |
| F1 | -122.169 | +0.64 | +9.94 | +16.18 |
| F2 | -122.328 | +0.80 | +11.13 | +16.73 |
| F3 | -121.269 | -0.26 | +6.81 | +11.53 |
| F4 | -121.243 | -0.29 | +6.81 | +11.48 |
| F5 | -121.436 | -0.09 | +6.45 | +11.48 |
| F6 | -121.546 | +0.02 | +6.48 | +11.56 |
| F7 | -121.090 | -0.44 | +8.61 | +12.09 |
| F8 | -121.222 | -0.31 | +6.78 | +11.29 |
| F9 | -121.115 | -0.42 | +7.96 | +12.40 |
| F10 | -121.123 | -0.41 | +8.07 | +12.53 |
| F11 | -121.777 | +0.25 | +8.27 | +12.77 |
| F12 | -121.765 | +0.23 | +8.25 | +12.75 |
| F13 | -121.190 | -0.34 | +6.57 | +10.81 |
| F14 | -121.220 | -0.31 | +8.80 | +13.46 |
| F15 | -121.417 | -0.11 | +6.91 | +11.89 |
| F16 | -121.537 | +0.01 | +6.97 | +12.83 |
| F17 | -121.274 | -0.26 | +6.85 | +11.39 |
| F18 | -122.119 | +0.59 | +10.62 | +16.47 |
| F19 | -121.083 | -0.45 | +8.53 | +12.09 |
| F20 | -122.139 | +0.61 | +10.64 | +16.52 |
| F21 | -121.318 | -0.21 | +6.85 | +11.62 |
| F22 | -121.244 | -0.29 | +6.86 | +11.52 |
| F23 | -122.182 | +0.65 | +9.96 | +16.23 |
| F24 | -122.246 | +0.72 | +9.97 | +16.29 |
| F25 | -121.508 | -0.02 | +6.99 | +12.12 |
| F26 | -121.482 | -0.05 | +7.17 | +12.25 |
| F27 | -121.447 | -0.08 | +6.55 | +11.59 |
| F28 | -121.549 | +0.02 | +6.49 | +11.59 |
| F29 | -121.547 | +0.02 | +6.52 | +11.70 |
| F30 | -121.549 | +0.02 | +6.54 | +11.74 |
| F31 | -121.333 | -0.20 | +6.93 | +11.73 |
| F32 | -121.276 | -0.25 | +6.86 | +11.58 |
| F33 | -121.464 | -0.07 | +7.05 | +12.81 |
| F34 | -121.285 | -0.25 | +6.79 | +11.45 |
| F35 | -121.477 | -0.05 | +7.09 | +12.84 |
| F36 | -121.247 | -0.28 | +8.98 | +13.08 |
| F37 | -122.335 | +0.80 | +11.18 | +16.78 |
| F38 | -121.253 | -0.28 | +6.79 | +11.28 |
| F39 | -122.245 | +0.71 | +10.02 | +16.30 |
| F40 | -121.165 | -0.37 | +6.56 | +10.85 |

The Madelung potentials are Ewald sums over point charges at the other nuclei. A higher one binds electrons more tightly, but it leaves out the atom's own charge and the shapes of its neighbours, so it need not follow small shifts. Their energy, E = ½ Σ qV, is -8.87 eV per atom with the Bader charges and -23.61 with the nominal ones.

### Means over the orderings

The weights are scaled to add to one: 0.419, 0.325 and 0.256. The spread is the weighted standard deviation.

| Element | Bader charge (e) | Spread between orderings (e) | Volume (Å³) |
| --- | --- | --- | --- |
| Ta | +3.199 | 0.002 | 9.05 |
| Bi | +2.976 | 0.000 | 11.97 |
| Sb | +3.351 | 0.001 | 8.45 |
| F | -0.610 | 0.000 | 14.17 |

| Pair | Distance (Å) | Least density (e/Å³) | Orderings that have it |
| --- | --- | --- | --- |
| Ta–F | 1.930 | 0.955 | F1-3 (Cm), F1-1 (P1) and F1-6 (P1) |
| Sb–F | 1.912 | 0.897 | F1-3 (Cm), F1-1 (P1) and F1-6 (P1) |
| Bi–F | 2.029 | 0.800 | F1-3 (Cm), F1-1 (P1) and F1-6 (P1) |

## Elastic constants of TaBi6SbF40, polymorph F1

The elastic tensor says how hard the crystal is to deform in each way, and so whether it is mechanically stable, how stiff a polycrystal or a film of it would be, and how fast sound travels in it. It is found here by straining the cell a little, relaxing the atoms and reading the stress.

This polymorph has several orderings, and the values are for one of them: F1-3, 48 atoms in Cm, standing for 36% of the weight at 300 K.

### The set-up

The calculations are in VASP, with the projector augmented-wave method, plane waves up to 600 eV and r²SCAN+rVV10. The cell has 48 atoms, and its k-mesh is 2×2×2, centred on Γ. There is no spin polarisation or spin–orbit coupling. Every distorted cell keeps that mesh and the same Fourier grids, of which the finer is 128×128×144, so that the errors of the grids cancel between cells. VASP calculates one fixed geometry at a time, which is called a point, and a quasi-Newton optimiser outside it moves the atoms between points, with a first guess at the curvatures that it corrects as it goes. The first point of a run starts from rough orbitals in PBE.

These settings move the minimum a little, so the cell was relaxed again, from where an earlier relaxation had ended, and then the atoms alone. The points' volumes were 655.87, 642.84, 655.82, 655.82, 655.82, 655.82, 655.82, 655.82, 655.82, 655.82, 655.82, 655.82, 655.82, 655.82, 655.82, 655.82, 655.82, 655.82, 655.82, 655.82, 655.82 and 655.82 Å³. The second is a deliberate change, which tests the stress against the energy. A soft crystal's stress depends strongly on where its atoms sit, so the limit on forces is 3 meV/Å, or 6 after eight points. A relaxation that never meets its limits ends by calculating its best geometry again. VASP's input for the last of these points was:

```
ENCUT = 600
PREC = Normal
LASPH = True
GGA_COMPAT = False
LMAXMIX = 6
LREAL = False
ISIF = 2
ALGO = Normal
EDIFF = 2.4e-06
NELM = 100
NELMIN = 14
NBANDS = 249
ISMEAR = 0
SIGMA = 0.03
NGXF = 128
NGYF = 128
NGZF = 144
NGX = 54
NGY = 54
NGZ = 64
AMIX = 0.4
AMIX_MAG = 0.6
BMIX_MAG = 0.3
AMIN = 0.1
METAGGA = R2SCAN
LUSE_VDW = True
IVDW_NL = 2
BPARAM = 11.95
CPARAM = 0.0093
```

At the first point the electrons settled in these cycles, whose columns are the step, the energy in eV, its change, the change of the band energy, the number of evaluations, and the residuals of the orbitals and of the density:

```
DAV:   1    -0.641714721770E+03   -0.64171E+03   -0.71005E+00  4840   0.276E+01    0.356E+01
DAV:   2    -0.641631721260E+03    0.83001E-01   -0.98829E-01  5976   0.970E+00    0.271E+01
DAV:   3    -0.641690644478E+03   -0.58923E-01   -0.48126E-01  5880   0.862E+00    0.133E+01
DAV:   4    -0.641632301114E+03    0.58343E-01   -0.25150E-01  5976   0.678E+00    0.177E+00
DAV:   5    -0.641635368788E+03   -0.30677E-02   -0.32171E-02  5768   0.915E-01    0.253E-01
DAV:   6    -0.641635259744E+03    0.10904E-03   -0.22664E-03  5528   0.602E-01    0.343E-01
DAV:   7    -0.641635289839E+03   -0.30096E-04   -0.41876E-04  5928   0.158E-01    0.877E-02
DAV:   8    -0.641635248128E+03    0.41712E-04   -0.87620E-05  5088   0.123E-01    0.228E-02
DAV:   9    -0.641635247360E+03    0.76793E-06   -0.46697E-05  4816   0.355E-02    0.164E-02
DAV:  10    -0.641635247009E+03    0.35062E-06   -0.14127E-06  2144   0.135E-02
```

For each point the next listing has VASP's last cycle, its energy in eV and its stress, and then the largest force. The stress is in kbar, in the order xx, yy, zz, xy, yz, zx, and is positive in compression. Below, stresses are multiplied by −0.1, to be in GPa and positive in tension, and are put in the order xx, yy, zz, yz, xz, xy.

```
point 1
DAV:  10    -0.641635247009E+03    0.35062E-06   -0.14127E-06  2144   0.135E-02
   1 F= -.64163525E+03 E0= -.64163525E+03  d E =-.985925E-22
  in kB      -4.47872    -4.48744    -4.11904     0.00000     0.00000     0.04604
  largest force 15.5 meV/Å
point 2
DAV:  11    -0.641616553236E+03    0.90761E-06   -0.16484E-06  1912   0.221E-02
   1 F= -.64161655E+03 E0= -.64161655E+03  d E =-.167383E-37
  in kB       0.73129     0.85895     1.25348     0.00000    -0.00000     0.11762
  largest force 26.9 meV/Å
point 3
DAV:  12    -0.641635181741E+03   -0.13569E-05   -0.20365E-06  1824   0.164E-02
   1 F= -.64163518E+03 E0= -.64163518E+03  d E =-.524749-130
  in kB      -4.18893    -4.46199    -4.37692     0.00000     0.00000     0.03152
  largest force 13.6 meV/Å
point 4
DAV:   5    -0.641635180142E+03   -0.72316E-07   -0.47539E-07  1680   0.994E-03
   1 F= -.64163518E+03 E0= -.64163518E+03  d E =-.845431-122
  in kB      -4.28480    -4.55732    -4.47630     0.00000     0.00000     0.02916
  largest force 13.8 meV/Å
point 5
DAV:  13    -0.641633444605E+03   -0.26424E-06   -0.43191E-06  2056   0.158E-02
   1 F= -.64163344E+03 E0= -.64163344E+03  d E =-.140799-110
  in kB      -4.31138    -4.71322    -4.43986     0.00000     0.00000    -0.39662
  largest force 17.9 meV/Å
point 6
DAV:  11    -0.641636189395E+03   -0.19669E-05   -0.59019E-06  2336   0.176E-02
   1 F= -.64163619E+03 E0= -.64163619E+03  d E =-.989849-101
  in kB      -3.82411    -4.08253    -3.91582     0.00000     0.00000    -0.07508
  largest force 8.6 meV/Å
point 7
DAV:  10    -0.641635499828E+03   -0.15673E-06   -0.64195E-06  2304   0.203E-02
   1 F= -.64163550E+03 E0= -.64163550E+03  d E =-.923217E-97
  in kB      -3.87397    -4.15699    -3.96784     0.00000     0.00000    -0.24115
  largest force 7.5 meV/Å
point 8
DAV:  14    -0.641636221531E+03   -0.52438E-07   -0.61747E-07  1672   0.117E-02
   1 F= -.64163622E+03 E0= -.64163622E+03  d E =-.465311E-91
  in kB      -4.12506    -4.40446    -4.22580     0.00000     0.00000    -0.11752
  largest force 3.6 meV/Å
point 9
DAV:  14    -0.641636125681E+03   -0.50983E-07   -0.29445E-07  1672   0.812E-03
   1 F= -.64163613E+03 E0= -.64163613E+03  d E =-.371273E-88
  in kB      -4.09045    -4.45037    -4.27434     0.00000     0.00000    -0.18346
  largest force 7.2 meV/Å
point 10
DAV:  14    -0.641636188001E+03   -0.20031E-07   -0.36806E-07  1672   0.897E-03
   1 F= -.64163619E+03 E0= -.64163619E+03  d E =-.446946E-86
  in kB      -4.10503    -4.41253    -4.26556     0.00000     0.00000    -0.15129
  largest force 6.0 meV/Å
point 11
DAV:  14    -0.641636173302E+03   -0.29533E-07   -0.28853E-07  1664   0.773E-03
   1 F= -.64163617E+03 E0= -.64163617E+03  d E =-.104918E-83
  in kB      -4.11689    -4.38306    -4.21114     0.00000     0.00000    -0.12451
  largest force 6.6 meV/Å
point 12
DAV:  14    -0.641636190173E+03   -0.44442E-07   -0.44779E-07  1648   0.985E-03
   1 F= -.64163619E+03 E0= -.64163619E+03  d E =-.862828E-83
  in kB      -4.09411    -4.43201    -4.24612     0.00000     0.00000    -0.16040
  largest force 5.7 meV/Å
point 13
DAV:  14    -0.641636177204E+03   -0.39268E-07   -0.41556E-07  1672   0.953E-03
   1 F= -.64163618E+03 E0= -.64163618E+03  d E =-.504359E-83
  in kB      -4.11573    -4.41500    -4.26723     0.00000     0.00000    -0.13652
  largest force 5.7 meV/Å
point 14
DAV:  14    -0.641636150997E+03   -0.45904E-07   -0.45329E-07  1640   0.823E-03
   1 F= -.64163615E+03 E0= -.64163615E+03  d E =-.809412E-81
  in kB      -4.15449    -4.38265    -4.24493     0.00000     0.00000    -0.10308
  largest force 6.8 meV/Å
point 15
DAV:  14    -0.641636214179E+03   -0.34437E-07   -0.39622E-07  1672   0.811E-03
   1 F= -.64163621E+03 E0= -.64163621E+03  d E =-.252223E-81
  in kB      -4.10589    -4.40617    -4.23652     0.00000     0.00000    -0.12881
  largest force 9.3 meV/Å
point 16
DAV:  14    -0.641636200194E+03   -0.13693E-07   -0.29204E-07  1632   0.831E-03
   1 F= -.64163620E+03 E0= -.64163620E+03  d E =-.162584E-80
  in kB      -4.11394    -4.39825    -4.25673     0.00000     0.00000    -0.12952
  largest force 4.5 meV/Å
point 17
DAV:  14    -0.641636215163E+03   -0.26317E-07   -0.22232E-07  1672   0.678E-03
   1 F= -.64163622E+03 E0= -.64163622E+03  d E =-.592041E-81
  in kB      -4.13317    -4.39841    -4.26349     0.00000     0.00000    -0.11582
  largest force 6.7 meV/Å
point 18
DAV:  14    -0.641636225443E+03    0.19187E-07   -0.42840E-07  1656   0.792E-03
   1 F= -.64163623E+03 E0= -.64163623E+03  d E =-.548570E-80
  in kB      -4.12075    -4.40513    -4.25645     0.00000     0.00000    -0.13324
  largest force 5.0 meV/Å
point 19
DAV:  14    -0.641636220862E+03   -0.36023E-07   -0.25886E-07  1640   0.709E-03
   1 F= -.64163622E+03 E0= -.64163622E+03  d E =-.166289E-80
  in kB      -4.15341    -4.44240    -4.28334     0.00000     0.00000    -0.10834
  largest force 4.8 meV/Å
point 20
DAV:  14    -0.641636198903E+03   -0.21697E-07   -0.17910E-07  1608   0.604E-03
   1 F= -.64163620E+03 E0= -.64163620E+03  d E =-.206109E-80
  in kB      -4.14751    -4.43257    -4.28144     0.00000     0.00000    -0.10655
  largest force 3.9 meV/Å
point 21
DAV:  14    -0.641636230764E+03   -0.97716E-08   -0.13769E-07  1608   0.586E-03
   1 F= -.64163623E+03 E0= -.64163623E+03  d E =-.499464E-80
  in kB      -4.13874    -4.39583    -4.25826     0.00000     0.00000    -0.11731
  largest force 5.5 meV/Å
point 22
DAV:  14    -0.641636230777E+03   -0.36162E-08   -0.25810E-08  1536   0.241E-03
   1 F= -.64163623E+03 E0= -.64163623E+03  d E =-.557138E-80
  in kB      -4.14503    -4.40121    -4.26319     0.00000     0.00000    -0.11793
  largest force 2.3 meV/Å
```

The last point's cell, and its atoms' positions in Å and forces in eV/Å, follow. The atoms are in the order 40 F, 1 Sb, 1 Ta and 6 Bi.

```
  volume of cell :      655.82
      direct lattice vectors                 reciprocal lattice vectors
     4.743847945 -7.132153071  0.001907222     0.105391968 -0.070105057  0.019152129
     4.743847945  7.132153071  0.001907222     0.105391968  0.070105057  0.019152129
    -1.761099524 -0.000000000  9.691128524    -0.000041482  0.000000000  0.103179619

 POSITION                                       TOTAL-FORCE (eV/Angst)
 -----------------------------------------------------------------------------------
      3.49145     -4.94336      0.55568        -0.000507     -0.001001      0.000095
      2.61429     -2.21262      5.40505         0.000201     -0.000008      0.000219
      5.24287      0.69172      4.16153         0.000002      0.000547     -0.000024
     -0.38175     -0.69245      9.00516         0.000867     -0.000405      0.000903
      6.92878      0.79987      7.91511         0.000642     -0.000088     -0.000443
      3.07651     -0.81589      3.06797        -0.000703      0.000514      0.000100
      4.69760      2.03940      6.56248        -0.000394      0.000437      0.000199
      5.56656      5.07769      1.70222        -0.000339     -0.001224      0.000247
      2.18493     -0.81265      7.91320         0.000642      0.000088     -0.000443
      5.57654     -0.82954      1.73955        -0.000390     -0.000396     -0.000288
      3.35370      0.67869      0.66968         0.000316      0.000880     -0.001122
      4.36210      0.67967      9.00706         0.000867      0.000405      0.000903
      2.00974      2.15238      8.01678         0.000649      0.000497     -0.000064
      2.10632     -3.57247      7.75577         0.000605     -0.000000      0.000079
      4.37083      3.55969      9.03074        -0.000075     -0.000000      0.000378
      5.54597     -3.57247      2.05284        -0.000579      0.000000     -0.000188
      2.92808      2.16954      3.11826        -0.000128     -0.000200      0.000210
      3.49145     -2.20157      0.55568        -0.000507      0.001001      0.000095
      4.69760      5.07997      6.56248        -0.000394     -0.000437      0.000199
      4.24902     -2.24991      9.10832         0.000182      0.000668      0.000253
      2.50432      0.67470      5.47321        -0.000431     -0.000333      0.000103
      8.09755     -0.69147      0.67159         0.000316     -0.000880     -0.001122
      4.24902     -4.89502      9.10832         0.000182     -0.000668      0.000253
      5.14818     -2.21770      4.26260        -0.000238     -0.000095     -0.000261
      2.35665      3.55969      5.40642        -0.000828      0.000000     -0.000273
      3.24350      3.55969      0.57397        -0.000528      0.000000      0.000023
      0.83270      0.81675      1.73764        -0.000390      0.000396     -0.000288
      4.69436     -0.82220      6.60540         0.000793      0.000163     -0.000832
      7.82036      0.80311      3.06988        -0.000703     -0.000514      0.000100
     -0.04949      0.80942      6.60350         0.000793     -0.000163     -0.000832
      7.24817     -0.68748      5.47512        -0.000431      0.000333      0.000103
      0.49903     -0.70450      4.15962         0.000002     -0.000547     -0.000024
      2.96783     -3.57247      2.90670         0.000622     -0.000000      0.000241
      2.92808      4.94983      3.11826        -0.000128      0.000200      0.000210
      4.71215     -3.57247      6.87479         0.000367      0.000000     -0.000845
      5.22906      3.55969      4.19870         0.000641      0.000000     -0.000431
      2.61429     -4.93231      5.40505         0.000201      0.000008      0.000219
      2.00974      4.96699      8.01678         0.000649     -0.000497     -0.000064
      5.14818     -4.92723      4.26260        -0.000238      0.000095     -0.000261
      5.56656      2.04168      1.70222        -0.000339      0.001224      0.000247
      0.88597      3.55969      8.49433         0.000057     -0.000000      0.002265
      1.83525      3.55969      3.61165        -0.000804      0.000000     -0.000288
      6.72131      3.55969      1.21417         0.000383      0.000000     -0.000728
      5.84448      3.55969      6.06963         0.000081      0.000000     -0.000647
      2.97652     -0.54020      9.68448        -0.000337      0.000105      0.000573
      2.97652     -6.60473      9.68448        -0.000337     -0.000105      0.000573
      3.89186     -6.57480      4.83657        -0.000158     -0.000316      0.000340
      3.89186     -0.57014      4.83657        -0.000158      0.000316      0.000340
 -----------------------------------------------------------------------------------
    total drift:                               -0.002004     -0.000202      0.007836
```

This is the unstrained structure of polymorph F1. Reduced by its symmetry, with the conventional cell in Å and degrees and one atom of each site, it is:

```
Cm; a 9.488, b 14.264, c 9.850, α 90.0, β 100.3, γ 90.0
Ta 2a 0.512 0.000 0.373
Bi 2a 0.981 0.000 0.125
Bi 2a 0.982 0.000 0.626
Bi 4b 0.749 0.713 0.999
Bi 4b 0.752 0.290 0.499
Sb 2a 0.506 0.000 0.876
F 4b 0.628 0.404 0.057
F 4b 0.629 0.595 0.558
F 4b 0.882 0.799 0.429
F 4b 0.382 0.702 0.929
F 4b 0.131 0.807 0.816
F 4b 0.633 0.693 0.316
F 4b 0.870 0.893 0.677
F 4b 0.869 0.106 0.175
F 4b 0.871 0.692 0.179
F 4b 0.616 0.798 0.069
F 4b 0.615 0.901 0.827
F 2a 0.620 0.500 0.800
F 2a 0.883 0.000 0.932
F 2a 0.873 0.500 0.212
F 4b 0.618 0.903 0.322
F 4b 0.872 0.593 0.940
F 4b 0.618 0.798 0.565
F 4b 0.874 0.595 0.440
F 2a 0.601 0.000 0.558
F 2a 0.602 0.000 0.059
F 4b 0.871 0.693 0.681
F 2a 0.618 0.500 0.300
F 2a 0.878 0.500 0.709
F 2a 0.881 0.000 0.433
Ta has 6 F at 1.84–2.07 Å; Bi has 6 F at 1.96–2.21 Å; Sb has 6 F at 1.86–2.01 Å.
```

Tensors and directions refer to the frame that has x along a and y along b. In it the conventional cell's vectors, in Å, are:

```
a = 9.4877 0.0000 0.0038
b = 0.0000 14.2643 0.0000
c = -1.7611 0.0000 9.6911
```

### The strained cells

Hooke's law in Voigt's notation is σ = C ε, where the indices 1 to 6 stand for xx, yy, zz, yz, xz and xy, and a shear is the engineering strain, twice the tensor's entry. The symmetry of this cell leaves 13 independent constants. Each strain gives six stresses, and 4 strains fix them all. Each is taken with both signs, and half the difference of the two stresses is used, which cancels the stress at rest and the term of second order. In each run the first point has the atoms carried along by the strain, and the later ones relax them at a fixed cell. The last geometry is calculated again, from its own orbitals, since the stress settles later than the energy. The forces' change between such repeats is their noise, and can take them a little over the limit.

Strain 1 is ε₁ = 1%.

```
point 1
DAV:  10    -0.641604258588E+03    0.58755E-06   -0.27993E-06  2328   0.167E-02
   1 F= -.64160426E+03 E0= -.64160426E+03  d E =-.117519E-25
  in kB     -20.40966   -15.67506   -11.54125     0.00000     0.00000     1.52714
  largest force 253.1 meV/Å
point 2
DAV:   9    -0.641628508865E+03    0.12622E-06   -0.84583E-06  3008   0.229E-02
   1 F= -.64162851E+03 E0= -.64162851E+03  d E =-.843827-137
  in kB      -8.93360    -6.26176    -5.37484     0.00000     0.00000     0.11822
  largest force 19.6 meV/Å
point 3
DAV:   7    -0.641628793841E+03    0.20801E-05   -0.28293E-06  2320   0.179E-02
   1 F= -.64162879E+03 E0= -.64162879E+03  d E =-.140300-109
  in kB      -8.03368    -5.59362    -4.86571     0.00000     0.00000    -0.06282
  largest force 6.9 meV/Å
point 4
DAV:   6    -0.641628777727E+03    0.86665E-06   -0.28536E-06  2296   0.182E-02
   1 F= -.64162878E+03 E0= -.64162878E+03  d E =-.938599E-97
  in kB      -7.96977    -5.55381    -4.82809     0.00000     0.00000    -0.05860
  largest force 5.2 meV/Å
point 5
DAV:  14    -0.641628812325E+03   -0.38854E-07   -0.40973E-07  1680   0.909E-03
   1 F= -.64162881E+03 E0= -.64162881E+03  d E =-.306545E-80
  in kB      -8.13615    -5.67569    -4.94217     0.00000     0.00000    -0.02712
  largest force 8.8 meV/Å
point 6
DAV:  14    -0.641628797403E+03   -0.21690E-07   -0.22779E-07  1656   0.707E-03
   1 F= -.64162880E+03 E0= -.64162880E+03  d E =-.754390E-74
  in kB      -8.24602    -5.75154    -4.98366     0.00000     0.00000    -0.00812
  largest force 6.6 meV/Å
point 7
DAV:  14    -0.641628803651E+03   -0.41822E-07   -0.37726E-07  1680   0.841E-03
   1 F= -.64162880E+03 E0= -.64162880E+03  d E =-.154910E-69
  in kB      -8.12723    -5.68848    -4.91411     0.00000     0.00000    -0.02341
  largest force 6.6 meV/Å
point 8
DAV:  14    -0.641628806893E+03   -0.16444E-07   -0.21178E-07  1656   0.726E-03
   1 F= -.64162881E+03 E0= -.64162881E+03  d E =-.320872E-68
  in kB      -8.11485    -5.64053    -4.90386     0.00000     0.00000    -0.01537
  largest force 5.4 meV/Å
point 9
DAV:  14    -0.641628809229E+03   -0.25415E-07   -0.25822E-07  1672   0.746E-03
   1 F= -.64162881E+03 E0= -.64162881E+03  d E =-.718934E-67
  in kB      -8.20353    -5.70488    -4.94753     0.00000     0.00000    -0.01919
  largest force 5.9 meV/Å
point 10
DAV:  14    -0.641628821538E+03   -0.27125E-07   -0.30933E-07  1672   0.813E-03
   1 F= -.64162882E+03 E0= -.64162882E+03  d E =-.402709E-66
  in kB      -8.20873    -5.71408    -4.94757     0.00000     0.00000    -0.00114
  largest force 5.2 meV/Å
point 11
DAV:  14    -0.641628806600E+03   -0.40585E-07   -0.26693E-07  1680   0.730E-03
   1 F= -.64162881E+03 E0= -.64162881E+03  d E =-.764645E-66
  in kB      -8.13934    -5.67374    -4.91666     0.00000     0.00000    -0.02187
  largest force 6.4 meV/Å
point 12
DAV:  14    -0.641628816170E+03   -0.27700E-07   -0.34864E-07  1672   0.827E-03
   1 F= -.64162882E+03 E0= -.64162882E+03  d E =-.476491E-65
  in kB      -8.14872    -5.66351    -4.92127     0.00000     0.00000    -0.02910
  largest force 4.8 meV/Å
point 13
DAV:  14    -0.641628820589E+03   -0.11103E-07   -0.40604E-07  1680   0.101E-02
   1 F= -.64162882E+03 E0= -.64162882E+03  d E =-.263626E-65
  in kB      -8.20265    -5.68794    -4.93906     0.00000     0.00000    -0.00177
  largest force 8.1 meV/Å
point 14
DAV:  14    -0.641628819496E+03   -0.23138E-08   -0.28962E-07  1624   0.924E-03
   1 F= -.64162882E+03 E0= -.64162882E+03  d E =-.965054E-65
  in kB      -8.14336    -5.68603    -4.91185     0.00000     0.00000    -0.02435
  largest force 11.6 meV/Å
point 15
DAV:  14    -0.641628821728E+03   -0.22395E-07   -0.24971E-07  1672   0.735E-03
   1 F= -.64162882E+03 E0= -.64162882E+03  d E =-.991422E-65
  in kB      -8.15946    -5.67037    -4.92203     0.00000     0.00000    -0.02105
  largest force 4.5 meV/Å
point 16
DAV:  14    -0.641628815238E+03   -0.48625E-07   -0.36706E-07  1648   0.870E-03
   1 F= -.64162882E+03 E0= -.64162882E+03  d E =-.758570E-65
  in kB      -8.23622    -5.69646    -4.96126     0.00000     0.00000     0.00159
  largest force 4.9 meV/Å
point 17
DAV:  14    -0.641628824568E+03   -0.42201E-07   -0.39897E-07  1656   0.931E-03
   1 F= -.64162882E+03 E0= -.64162882E+03  d E =-.114862E-64
  in kB      -8.20466    -5.72166    -4.95353     0.00000     0.00000     0.00026
  largest force 6.7 meV/Å
point 18
DAV:  14    -0.641628815550E+03   -0.15665E-07   -0.14693E-07  1664   0.559E-03
   1 F= -.64162882E+03 E0= -.64162882E+03  d E =-.275810E-64
  in kB      -8.15090    -5.67466    -4.91857     0.00000     0.00000    -0.02925
  largest force 5.1 meV/Å
point 19
DAV:  14    -0.641628815610E+03   -0.15789E-08   -0.21566E-08  1536   0.233E-03
   1 F= -.64162882E+03 E0= -.64162882E+03  d E =-.309689E-64
  in kB      -8.15532    -5.67839    -4.92150     0.00000     0.00000    -0.02938
  largest force 3.1 meV/Å
```

The last point's cell, positions and forces are:

```
  volume of cell :      662.38
      direct lattice vectors                 reciprocal lattice vectors
     4.791286400 -7.132153100  0.001907200     0.104348484 -0.070105057  0.019152129
     4.791286400  7.132153100  0.001907200     0.104348484  0.070105057  0.019152129
    -1.778710500  0.000000000  9.691128500    -0.000041071  0.000000000  0.103179619

 POSITION                                       TOTAL-FORCE (eV/Angst)
 -----------------------------------------------------------------------------------
      3.53089     -4.94513      0.55331        -0.001144      0.000269     -0.000686
      2.64693     -2.21087      5.40234        -0.000591     -0.000123     -0.000229
      5.28904      0.68424      4.15846        -0.000568      0.000773      0.000603
     -0.39374     -0.68460      9.00323        -0.000517     -0.001344      0.000630
      7.00157      0.79948      7.91702         0.001185     -0.000057     -0.001109
      3.11273     -0.81634      3.06905        -0.000461      0.000266     -0.000654
      4.76603      2.04490      6.55268        -0.000350      0.000093      0.001179
      5.64225      5.07233      1.69407        -0.000662      0.000175      0.000147
      2.21029     -0.81226      7.91511         0.001185      0.000057     -0.001109
      5.62923     -0.83120      1.73726        -0.000928      0.000302      0.000341
      3.39964      0.67471      0.67412        -0.000848     -0.000381     -0.000246
      4.39754      0.67182      9.00513        -0.000517      0.001344      0.000630
      2.00611      2.15539      8.02724         0.000513      0.000225     -0.000221
      2.13178     -3.57247      7.74957         0.003105      0.000000     -0.000515
      4.43690      3.55969      9.02359         0.001724      0.000000      0.000153
      5.59513     -3.57247      2.05863        -0.000311     -0.000000     -0.001176
      2.93571      2.17306      3.12858         0.000155     -0.000241     -0.000623
      3.53089     -2.19981      0.55331        -0.001144     -0.000269     -0.000686
      4.76603      5.07447      6.55268        -0.000350     -0.000093      0.001179
      4.28388     -2.24884      9.10971         0.000790      0.000153      0.000807
      2.54193      0.67057      5.47535        -0.000185      0.000167      0.000218
      8.19093     -0.68749      0.67603        -0.000848      0.000381     -0.000246
      4.28388     -4.89609      9.10971         0.000790     -0.000153      0.000807
      5.19354     -2.21593      4.26417         0.000730      0.000414     -0.000081
      2.35039      3.55969      5.41402         0.000540     -0.000000     -0.000833
      3.24569      3.55969      0.58343         0.000590     -0.000000     -0.000450
      0.83795      0.81842      1.73535        -0.000928     -0.000302      0.000341
      4.73751     -0.82244      6.60354         0.000611     -0.000519     -0.000525
      7.90402      0.80356      3.07095        -0.000461     -0.000266     -0.000654
     -0.05377      0.80966      6.60163         0.000611      0.000519     -0.000525
      7.33322     -0.68336      5.47726        -0.000185     -0.000167      0.000218
      0.49775     -0.69702      4.15655        -0.000568     -0.000773      0.000603
      3.00357     -3.57247      2.89997         0.001441     -0.000000     -0.000197
      2.93571      4.94631      3.12858         0.000155      0.000241     -0.000623
      4.75312     -3.57247      6.88107         0.000997     -0.000000     -0.000743
      5.30613      3.55969      4.19009         0.000215      0.000000      0.001004
      2.64693     -4.93407      5.40234        -0.000591      0.000123     -0.000229
      2.00611      4.96399      8.02724         0.000513     -0.000225     -0.000221
      5.19354     -4.92901      4.26417         0.000730     -0.000414     -0.000081
      5.64225      2.04704      1.69407        -0.000662     -0.000175      0.000147
      0.87693      3.55969      8.50228        -0.002512      0.000000      0.000960
      1.83618      3.55969      3.61823        -0.000043      0.000000      0.000006
      6.80549      3.55969      1.20669        -0.000032      0.000000      0.001175
      5.92188      3.55969      6.06058        -0.000510      0.000000      0.001729
      3.00620     -0.54074      9.68479        -0.000648     -0.001011      0.000292
      3.00620     -6.60419      9.68479        -0.000648      0.001011      0.000292
      3.93203     -6.57461      4.83594         0.000316      0.001403     -0.000398
      3.93203     -0.57033      4.83594         0.000316     -0.001403     -0.000398
 -----------------------------------------------------------------------------------
    total drift:                                0.000585      0.000017      0.007895
```

Strain 1 reversed is ε₁ = −1%.

```
point 1
DAV:  10    -0.641601240424E+03    0.42523E-06   -0.29635E-06  2304   0.169E-02
   1 F= -.64160124E+03 E0= -.64160124E+03  d E =-.600871E-48
  in kB      12.54874     7.43855     3.22889    -0.00000     0.00000    -1.97667
  largest force 260.5 meV/Å
point 2
DAV:   9    -0.641625349667E+03   -0.53068E-06   -0.24263E-06  2264   0.189E-02
   1 F= -.64162535E+03 E0= -.64162535E+03  d E =-.339069E-43
  in kB       1.45217    -1.95086    -2.83431    -0.00000     0.00000    -0.41922
  largest force 24.7 meV/Å
point 3
DAV:  11    -0.641624992011E+03   -0.20533E-06   -0.11952E-06  1824   0.881E-03
   1 F= -.64162499E+03 E0= -.64162499E+03  d E =-.988599E-14
  in kB       0.52862    -3.09608    -3.49892    -0.00000     0.00000    -0.39756
  largest force 11.5 meV/Å
point 4
DAV:  10    -0.641625760744E+03    0.21747E-06   -0.23614E-06  1832   0.146E-02
   1 F= -.64162576E+03 E0= -.64162576E+03  d E =-.119078-131
  in kB       0.68709    -2.80483    -3.40161    -0.00000     0.00000    -0.28690
  largest force 6.4 meV/Å
point 5
DAV:  14    -0.641625638467E+03   -0.67441E-07   -0.28595E-07  1680   0.760E-03
   1 F= -.64162564E+03 E0= -.64162564E+03  d E =-.494728-117
  in kB       0.42926    -3.03734    -3.56974    -0.00000     0.00000    -0.19658
  largest force 11.2 meV/Å
point 6
DAV:  14    -0.641625746117E+03   -0.22068E-07   -0.33669E-07  1672   0.855E-03
   1 F= -.64162575E+03 E0= -.64162575E+03  d E =-.514318-109
  in kB       0.62780    -2.86665    -3.42131    -0.00000     0.00000    -0.24076
  largest force 4.9 meV/Å
point 7
DAV:  14    -0.641625691271E+03   -0.41124E-07   -0.35956E-07  1656   0.729E-03
   1 F= -.64162569E+03 E0= -.64162569E+03  d E =-.336054-103
  in kB       0.85095    -2.68419    -3.29520    -0.00000     0.00000    -0.30470
  largest force 6.6 meV/Å
point 8
DAV:  14    -0.641625759612E+03   -0.85565E-08   -0.40589E-07  1680   0.771E-03
   1 F= -.64162576E+03 E0= -.64162576E+03  d E =-.330702E-99
  in kB       0.67850    -2.83281    -3.40653    -0.00000     0.00000    -0.25483
  largest force 4.7 meV/Å
point 9
DAV:  14    -0.641625744178E+03   -0.45795E-07   -0.57735E-07  1664   0.102E-02
   1 F= -.64162574E+03 E0= -.64162574E+03  d E =-.467855E-96
  in kB       0.59971    -2.92454    -3.46800    -0.00000     0.00000    -0.26127
  largest force 8.6 meV/Å
point 10
DAV:  14    -0.641625706935E+03   -0.58892E-07   -0.48413E-07  1648   0.909E-03
   1 F= -.64162571E+03 E0= -.64162571E+03  d E =-.538182E-95
  in kB       0.74316    -2.83120    -3.38203    -0.00000     0.00000    -0.27856
  largest force 8.7 meV/Å
point 11
DAV:  14    -0.641625714824E+03   -0.59234E-07   -0.30128E-07  1680   0.689E-03
   1 F= -.64162571E+03 E0= -.64162571E+03  d E =-.588226E-93
  in kB       0.78926    -2.72311    -3.33157    -0.00000     0.00000    -0.29515
  largest force 5.1 meV/Å
point 12
DAV:  14    -0.641625776512E+03   -0.26259E-07   -0.41147E-07  1656   0.977E-03
   1 F= -.64162578E+03 E0= -.64162578E+03  d E =-.779048E-93
  in kB       0.63540    -2.88603    -3.42665    -0.00000     0.00000    -0.25170
  largest force 9.2 meV/Å
point 13
DAV:  14    -0.641625749821E+03   -0.40003E-07   -0.44662E-07  1648   0.899E-03
   1 F= -.64162575E+03 E0= -.64162575E+03  d E =-.931975E-92
  in kB       0.69462    -2.86673    -3.41469    -0.00000     0.00000    -0.29245
  largest force 8.4 meV/Å
point 14
DAV:  14    -0.641625735045E+03   -0.22708E-07   -0.42850E-07  1664   0.848E-03
   1 F= -.64162574E+03 E0= -.64162574E+03  d E =-.295626E-91
  in kB       0.78351    -2.74716    -3.34369    -0.00000     0.00000    -0.28415
  largest force 9.5 meV/Å
point 15
DAV:  14    -0.641625770342E+03   -0.44885E-07   -0.40076E-07  1632   0.776E-03
   1 F= -.64162577E+03 E0= -.64162577E+03  d E =-.635056E-92
  in kB       0.66882    -2.85494    -3.42398    -0.00000     0.00000    -0.29279
  largest force 5.5 meV/Å
point 16
DAV:  14    -0.641625762930E+03   -0.40047E-07   -0.32927E-07  1656   0.841E-03
   1 F= -.64162576E+03 E0= -.64162576E+03  d E =-.117408E-90
  in kB       0.62814    -2.90771    -3.44115    -0.00000     0.00000    -0.26780
  largest force 6.1 meV/Å
point 17
DAV:  14    -0.641625777095E+03   -0.31563E-07   -0.31351E-07  1672   0.822E-03
   1 F= -.64162578E+03 E0= -.64162578E+03  d E =-.905983E-92
  in kB       0.70621    -2.83100    -3.39768    -0.00000     0.00000    -0.29419
  largest force 8.1 meV/Å
point 18
DAV:  14    -0.641625763179E+03   -0.52001E-07   -0.38642E-07  1664   0.883E-03
   1 F= -.64162576E+03 E0= -.64162576E+03  d E =-.132296E-90
  in kB       0.73454    -2.79865    -3.36642    -0.00000     0.00000    -0.29273
  largest force 5.5 meV/Å
point 19
DAV:  14    -0.641625759539E+03   -0.33702E-07   -0.27875E-07  1648   0.749E-03
   1 F= -.64162576E+03 E0= -.64162576E+03  d E =-.472996E-91
  in kB       0.68289    -2.82727    -3.40106    -0.00000     0.00000    -0.25545
  largest force 6.2 meV/Å
point 20
DAV:  14    -0.641625759748E+03   -0.49768E-08   -0.50898E-08  1554   0.337E-03
   1 F= -.64162576E+03 E0= -.64162576E+03  d E =-.507476E-91
  in kB       0.68101    -2.82950    -3.40257    -0.00000     0.00000    -0.25517
  largest force 3.8 meV/Å
```

The last point's cell, positions and forces are:

```
  volume of cell :      649.27
      direct lattice vectors                 reciprocal lattice vectors
     4.696409400 -7.132153100  0.001907200     0.106456535 -0.070105057  0.019152129
     4.696409400  7.132153100  0.001907200     0.106456535  0.070105057  0.019152129
    -1.743488500  0.000000000  9.691128500    -0.000041901  0.000000000  0.103179619

 POSITION                                       TOTAL-FORCE (eV/Angst)
 -----------------------------------------------------------------------------------
      3.45365     -4.94266      0.55893         0.000521      0.000091      0.000068
      2.58142     -2.21340      5.40961         0.000169     -0.000724     -0.000717
      5.19506      0.69976      4.16365        -0.000144      0.000977     -0.000034
     -0.36629     -0.69966      9.00909        -0.000064     -0.000937     -0.001040
      6.85841      0.79936      7.91384         0.000384      0.000249     -0.000370
      3.03961     -0.81418      3.06608        -0.000914      0.000009      0.000378
      4.62957      2.03346      6.57072         0.000162     -0.000522      0.000184
      5.49627      5.08403      1.71333        -0.001317     -0.000273     -0.002306
      2.16200     -0.81214      7.91193         0.000384     -0.000249     -0.000370
      5.52474     -0.82847      1.74306        -0.000639      0.000551      0.000360
      3.31327      0.68728      0.66430        -0.002282     -0.001430      0.000206
      4.33011      0.68688      9.01100        -0.000064      0.000937     -0.001040
      2.01026      2.14901      8.00101         0.001032     -0.000194      0.003643
      2.07735     -3.57247      7.76410         0.001527     -0.000000     -0.000681
      4.30642      3.55969      9.04003         0.002302     -0.000000     -0.001855
      5.49536     -3.57247      2.04537        -0.000118      0.000000      0.000347
      2.91664      2.16602      3.10894         0.000044     -0.000030      0.000287
      3.45365     -2.20228      0.55893         0.000521     -0.000091      0.000068
      4.62957      5.08592      6.57072         0.000162      0.000522      0.000184
      4.21442     -2.25128      9.10756        -0.000873      0.000698     -0.000191
      2.46447      0.67970      5.46980        -0.000350     -0.000095      0.001474
      8.00968     -0.70006      0.66621        -0.002282      0.001430      0.000206
      4.21442     -4.89365      9.10756        -0.000873     -0.000698     -0.000191
      5.09885     -2.21972      4.26038        -0.000142      0.000355     -0.000307
      2.35718      3.55969      5.39934         0.001101     -0.000000      0.000322
      3.24298      3.55969      0.56156        -0.002220      0.000000      0.002275
      0.82833      0.81569      1.74116        -0.000639     -0.000551      0.000360
      4.64937     -0.81988      6.60700         0.001292     -0.000622     -0.000224
      7.73602      0.80140      3.06799        -0.000914     -0.000009      0.000378
     -0.04703      0.80710      6.60509         0.001292      0.000622     -0.000224
      7.16088     -0.69249      5.47171        -0.000350      0.000095      0.001474
      0.49865     -0.71254      4.16174        -0.000144     -0.000977     -0.000034
      2.93566     -3.57247      2.91494        -0.000718      0.000000     -0.000124
      2.91664      4.95335      3.10894         0.000044      0.000030      0.000287
      4.66575     -3.57247      6.86900         0.002769     -0.000000     -0.000995
      5.15666      3.55969      4.20586        -0.000322      0.000000     -0.000365
      2.58142     -4.93153      5.40961         0.000169      0.000724     -0.000717
      2.01026      4.97036      8.00101         0.001032      0.000194      0.003643
      5.09885     -4.92522      4.26038        -0.000142     -0.000355     -0.000307
      5.49627      2.03534      1.71333        -0.001317      0.000273     -0.002306
      0.89419      3.55969      8.48436         0.001450     -0.000000      0.001721
      1.83022      3.55969      3.60509        -0.000929      0.000000      0.000150
      6.64026      3.55969      1.22339         0.000907     -0.000000     -0.002023
      5.76737      3.55969      6.07864         0.000636     -0.000000     -0.001038
      2.94913     -0.53949      9.68493        -0.000480      0.000359      0.000226
      2.94913     -6.60544      9.68493        -0.000480     -0.000359      0.000226
      3.84996     -6.57619      4.83682         0.000407      0.001187     -0.000505
      3.84996     -0.56875      4.83682         0.000407     -0.001187     -0.000505
 -----------------------------------------------------------------------------------
    total drift:                                0.002166      0.000212      0.004290
```

Strain 2 is ε₂ = 1%.

```
point 1
DAV:  10    -0.641597403454E+03    0.36773E-06   -0.24349E-06  2232   0.165E-02
   1 F= -.64159740E+03 E0= -.64159740E+03  d E =-.210039E-31
  in kB     -15.36637   -22.95934    -7.66874     0.00000    -0.00000     3.98630
  largest force 369.7 meV/Å
point 2
DAV:   9    -0.641625664474E+03    0.16043E-05   -0.49675E-06  2432   0.285E-02
   1 F= -.64162566E+03 E0= -.64162566E+03  d E =-.501749-157
  in kB      -6.18058    -9.75071    -5.40386     0.00000    -0.00000     0.29339
  largest force 21.1 meV/Å
point 3
DAV:   9    -0.641625705389E+03   -0.23294E-06   -0.36695E-06  1928   0.184E-02
   1 F= -.64162571E+03 E0= -.64162571E+03  d E =-.674463-131
  in kB      -5.53829    -9.19634    -5.23612     0.00000    -0.00000     0.12105
  largest force 12.2 meV/Å
point 4
DAV:   8    -0.641625896229E+03    0.16893E-05   -0.28273E-06  1992   0.180E-02
   1 F= -.64162590E+03 E0= -.64162590E+03  d E =-.937211-117
  in kB      -5.51664    -9.06876    -5.28794     0.00000    -0.00000     0.05019
  largest force 9.2 meV/Å
point 5
DAV:  14    -0.641625925988E+03   -0.26084E-07   -0.31734E-07  1680   0.886E-03
   1 F= -.64162593E+03 E0= -.64162593E+03  d E =-.757826-101
  in kB      -5.53461    -8.96200    -5.22662     0.00000    -0.00000     0.09125
  largest force 6.0 meV/Å
point 6
DAV:  14    -0.641625918250E+03   -0.42302E-07   -0.31336E-07  1672   0.783E-03
   1 F= -.64162592E+03 E0= -.64162592E+03  d E =-.101256E-91
  in kB      -5.47519    -8.91839    -5.21881     0.00000    -0.00000     0.08099
  largest force 5.9 meV/Å
point 7
DAV:  14    -0.641625908838E+03   -0.38111E-07   -0.34557E-07  1672   0.852E-03
   1 F= -.64162591E+03 E0= -.64162591E+03  d E =-.386020E-87
  in kB      -5.38957    -8.91037    -5.21916     0.00000    -0.00000     0.01295
  largest force 8.1 meV/Å
point 8
DAV:  14    -0.641625954682E+03   -0.47548E-07   -0.29619E-07  1680   0.767E-03
   1 F= -.64162595E+03 E0= -.64162595E+03  d E =-.137540E-83
  in kB      -5.50743    -8.91137    -5.24405     0.00000    -0.00000     0.08381
  largest force 6.7 meV/Å
point 9
DAV:  14    -0.641625939936E+03   -0.17346E-07   -0.61701E-07  1672   0.118E-02
   1 F= -.64162594E+03 E0= -.64162594E+03  d E =-.130136E-81
  in kB      -5.47746    -8.92436    -5.21942     0.00000    -0.00000     0.05526
  largest force 10.7 meV/Å
point 10
DAV:  14    -0.641625933720E+03   -0.12951E-07   -0.29234E-07  1680   0.802E-03
   1 F= -.64162593E+03 E0= -.64162593E+03  d E =-.944027E-79
  in kB      -5.44170    -8.91698    -5.21535     0.00000    -0.00000     0.05277
  largest force 14.6 meV/Å
point 11
DAV:  14    -0.641625927920E+03   -0.36394E-07   -0.36217E-07  1672   0.827E-03
   1 F= -.64162593E+03 E0= -.64162593E+03  d E =-.255543E-78
  in kB      -5.47079    -8.88566    -5.24360     0.00000    -0.00000     0.06970
  largest force 6.6 meV/Å
point 12
DAV:  14    -0.641625923823E+03   -0.39428E-07   -0.35473E-07  1664   0.758E-03
   1 F= -.64162592E+03 E0= -.64162592E+03  d E =-.408610E-76
  in kB      -5.45013    -8.86768    -5.22159     0.00000    -0.00000     0.04169
  largest force 10.8 meV/Å
point 13
DAV:  14    -0.641625944148E+03   -0.52016E-07   -0.40095E-07  1672   0.828E-03
   1 F= -.64162594E+03 E0= -.64162594E+03  d E =-.886918E-76
  in kB      -5.47053    -8.91784    -5.23388     0.00000    -0.00000     0.05789
  largest force 6.7 meV/Å
point 14
DAV:  14    -0.641625939613E+03   -0.20576E-07   -0.19095E-07  1648   0.608E-03
   1 F= -.64162594E+03 E0= -.64162594E+03  d E =-.549075E-75
  in kB      -5.46406    -8.90146    -5.22617     0.00000    -0.00000     0.06981
  largest force 4.0 meV/Å
point 15
DAV:  14    -0.641625940300E+03   -0.55297E-07   -0.39501E-07  1664   0.972E-03
   1 F= -.64162594E+03 E0= -.64162594E+03  d E =-.138068E-74
  in kB      -5.45369    -8.86653    -5.21687     0.00000    -0.00000     0.05025
  largest force 8.5 meV/Å
point 16
DAV:  14    -0.641625959951E+03   -0.16720E-07   -0.19962E-07  1656   0.703E-03
   1 F= -.64162596E+03 E0= -.64162596E+03  d E =-.402566E-74
  in kB      -5.47778    -8.90121    -5.23002     0.00000    -0.00000     0.07213
  largest force 3.1 meV/Å
point 17
DAV:  14    -0.641625960103E+03   -0.33542E-08   -0.33326E-08  1536   0.248E-03
   1 F= -.64162596E+03 E0= -.64162596E+03  d E =-.866899E-74
  in kB      -5.47714    -8.90105    -5.22945     0.00000    -0.00000     0.07252
  largest force 2.9 meV/Å
```

The last point's cell, positions and forces are:

```
  volume of cell :      662.38
      direct lattice vectors                 reciprocal lattice vectors
     4.743847900 -7.203474600  0.001907200     0.105391969 -0.069410948  0.019152129
     4.743847900  7.203474600  0.001907200     0.105391969  0.069410948  0.019152129
    -1.761099500  0.000000000  9.691128500    -0.000041482 -0.000000000  0.103179619

 POSITION                                       TOTAL-FORCE (eV/Angst)
 -----------------------------------------------------------------------------------
      3.48916     -4.98829      0.55532        -0.000636     -0.000495     -0.000413
      2.61273     -2.23920      5.40351        -0.000060      0.000223      0.000018
      5.23306      0.67716      4.15948        -0.000041     -0.000248     -0.000368
     -0.39073     -0.67688      9.00546         0.000517      0.001232     -0.000129
      6.92685      0.82479      7.91499         0.000521     -0.000041     -0.000153
      3.07383     -0.84061      3.06684         0.000075      0.000094     -0.000589
      4.70289      2.07257      6.56008        -0.000304      0.000402     -0.000069
      5.57104      5.11576      1.70133        -0.000035     -0.000134     -0.000025
      2.18300     -0.83770      7.91308         0.000521      0.000041     -0.000153
      5.57962     -0.85116      1.73883         0.000156     -0.000594     -0.000307
      3.36552      0.66607      0.66698         0.000420      0.000447      0.000288
      4.35312      0.66397      9.00737         0.000517     -0.001232     -0.000129
      2.00581      2.18677      8.01879        -0.000146     -0.000244      0.000920
      2.11124     -3.60819      7.75417        -0.000524     -0.000000     -0.000267
      4.37639      3.59528      9.02942         0.000241     -0.000000     -0.000659
      5.54087     -3.60819      2.05760         0.000874     -0.000000     -0.000671
      2.92465      2.20522      3.12166        -0.000115      0.000026      0.000621
      3.48916     -2.22809      0.55532        -0.000636      0.000495     -0.000413
      4.70289      5.11800      6.56008        -0.000304     -0.000402     -0.000069
      4.24937     -2.28030      9.11126        -0.000608      0.000128      0.000473
      2.51278      0.66106      5.47098        -0.000399     -0.000054      0.000205
      8.10937     -0.67898      0.66889         0.000420     -0.000447      0.000288
      4.24937     -4.93608      9.11126        -0.000608     -0.000128      0.000473
      5.14872     -2.24489      4.26490        -0.000663     -0.000053      0.000064
      2.35037      3.59528      5.41068        -0.000608      0.000000      0.000729
      3.23967      3.59528      0.57692         0.000284     -0.000000      0.000010
      0.83578      0.83825      1.73692         0.000156      0.000594     -0.000307
      4.69610     -0.84126      6.60351        -0.000338     -0.000464     -0.000303
      7.81768      0.82770      3.06874         0.000075     -0.000094     -0.000589
     -0.04775      0.82835      6.60161        -0.000338      0.000464     -0.000303
      7.25662     -0.67397      5.47289        -0.000399      0.000054      0.000205
      0.48921     -0.69007      4.15757        -0.000041      0.000248     -0.000368
      2.97204     -3.60819      2.90551         0.001256      0.000000     -0.000929
      2.92465      4.98534      3.12166        -0.000115     -0.000026      0.000621
      4.70726     -3.60819      6.87837         0.000829     -0.000000     -0.000108
      5.23371      3.59528      4.19722         0.000384     -0.000000     -0.000658
      2.61273     -4.97718      5.40351        -0.000060     -0.000223      0.000018
      2.00581      5.00380      8.01879        -0.000146      0.000244      0.000920
      5.14872     -4.97149      4.26490        -0.000663      0.000053      0.000064
      5.57104      2.07481      1.70133        -0.000035      0.000134     -0.000025
      0.88430      3.59528      8.49644        -0.000535      0.000000      0.002794
      1.83236      3.59528      3.61509        -0.000079     -0.000000     -0.000008
      6.72247      3.59528      1.21443         0.000288     -0.000000     -0.000374
      5.84729      3.59528      6.06898        -0.001039     -0.000000      0.000594
      2.97684     -0.56764      9.68387         0.000615      0.000346      0.000199
      2.97684     -6.64874      9.68387         0.000615     -0.000346      0.000199
      3.89109     -6.62151      4.83469         0.000356     -0.000233     -0.000657
      3.89109     -0.59487      4.83469         0.000356      0.000233     -0.000657
 -----------------------------------------------------------------------------------
    total drift:                               -0.004629     -0.000749     -0.000858
```

Strain 2 reversed is ε₂ = −1%.

```
point 1
DAV:  10    -0.641597184796E+03    0.15997E-05   -0.40264E-06  2456   0.204E-02
   1 F= -.64159718E+03 E0= -.64159718E+03  d E =-.598359E-48
  in kB       7.60723    14.85094    -0.99683    -0.00000     0.00000    -4.58773
  largest force 389.2 meV/Å
point 2
DAV:   9    -0.641625840604E+03   -0.16654E-05   -0.52996E-06  2456   0.170E-02
   1 F= -.64162584E+03 E0= -.64162584E+03  d E =-.100972E-32
  in kB      -1.78687     1.88148    -3.22823    -0.00000    -0.00000    -0.73852
  largest force 35.2 meV/Å
point 3
DAV:   9    -0.641625941695E+03   -0.80501E-07   -0.43451E-06  2008   0.221E-02
   1 F= -.64162594E+03 E0= -.64162594E+03  d E =-.166836E-12
  in kB      -2.71199     0.80957    -3.26551     0.00000    -0.00000    -0.28152
  largest force 12.6 meV/Å
point 4
DAV:   9    -0.641626113073E+03    0.15632E-06   -0.69968E-06  2376   0.227E-02
   1 F= -.64162611E+03 E0= -.64162611E+03  d E =-.782994-164
  in kB      -2.83751     0.55751    -3.22066     0.00000    -0.00000    -0.20523
  largest force 12.8 meV/Å
point 5
DAV:  14    -0.641626166057E+03   -0.61125E-07   -0.23934E-07  1672   0.711E-03
   1 F= -.64162617E+03 E0= -.64162617E+03  d E =-.214830-143
  in kB      -2.37444     1.10903    -3.17026    -0.00000    -0.00000    -0.45540
  largest force 7.5 meV/Å
point 6
DAV:  14    -0.641626232036E+03   -0.35121E-07   -0.24558E-07  1672   0.686E-03
   1 F= -.64162623E+03 E0= -.64162623E+03  d E =-.101229-127
  in kB      -2.47885     1.01617    -3.19375     0.00000    -0.00000    -0.35541
  largest force 4.4 meV/Å
point 7
DAV:  14    -0.641626256162E+03   -0.36387E-07   -0.35264E-07  1664   0.833E-03
   1 F= -.64162626E+03 E0= -.64162626E+03  d E =-.104006-114
  in kB      -2.62942     0.80727    -3.19982     0.00000    -0.00000    -0.31968
  largest force 5.9 meV/Å
point 8
DAV:  14    -0.641626274287E+03   -0.78362E-08   -0.21459E-07  1648   0.682E-03
   1 F= -.64162627E+03 E0= -.64162627E+03  d E =-.353472-105
  in kB      -2.56575     0.91306    -3.19423     0.00000    -0.00000    -0.33903
  largest force 5.0 meV/Å
point 9
DAV:  14    -0.641626269318E+03   -0.35783E-07   -0.40606E-07  1656   0.962E-03
   1 F= -.64162627E+03 E0= -.64162627E+03  d E =-.225186E-98
  in kB      -2.48771     0.96993    -3.18678     0.00000    -0.00000    -0.36536
  largest force 6.8 meV/Å
point 10
DAV:  14    -0.641626260599E+03   -0.41684E-07   -0.38052E-07  1680   0.864E-03
   1 F= -.64162626E+03 E0= -.64162626E+03  d E =-.187911E-93
  in kB      -2.57297     0.89406    -3.20957     0.00000    -0.00000    -0.33456
  largest force 6.7 meV/Å
point 11
DAV:  14    -0.641626201669E+03   -0.53689E-07   -0.45328E-07  1664   0.106E-02
   1 F= -.64162620E+03 E0= -.64162620E+03  d E =-.237150E-92
  in kB      -2.61424     0.85376    -3.18277     0.00000    -0.00000    -0.35246
  largest force 7.7 meV/Å
point 12
DAV:  14    -0.641626271533E+03   -0.33542E-07   -0.30887E-07  1672   0.769E-03
   1 F= -.64162627E+03 E0= -.64162627E+03  d E =-.343142E-89
  in kB      -2.55868     0.92335    -3.20669     0.00000    -0.00000    -0.33562
  largest force 4.7 meV/Å
point 13
DAV:  14    -0.641626262861E+03   -0.26928E-07   -0.33721E-07  1656   0.875E-03
   1 F= -.64162626E+03 E0= -.64162626E+03  d E =-.214944E-88
  in kB      -2.51735     0.93310    -3.18205     0.00000    -0.00000    -0.36088
  largest force 8.1 meV/Å
point 14
DAV:  14    -0.641626239667E+03   -0.34641E-07   -0.34517E-07  1672   0.839E-03
   1 F= -.64162624E+03 E0= -.64162624E+03  d E =-.153156E-88
  in kB      -2.56815     0.91935    -3.19501     0.00000    -0.00000    -0.33827
  largest force 5.8 meV/Å
point 15
DAV:  14    -0.641626261603E+03   -0.39487E-07   -0.39750E-07  1648   0.877E-03
   1 F= -.64162626E+03 E0= -.64162626E+03  d E =-.577536E-87
  in kB      -2.52938     0.92445    -3.16823     0.00000    -0.00000    -0.35856
  largest force 10.2 meV/Å
point 16
DAV:  14    -0.641626278271E+03   -0.10303E-07   -0.25646E-07  1640   0.732E-03
   1 F= -.64162628E+03 E0= -.64162628E+03  d E =-.135587E-87
  in kB      -2.54879     0.92883    -3.19919     0.00000    -0.00000    -0.34593
  largest force 6.6 meV/Å
point 17
DAV:  14    -0.641626277802E+03    0.24113E-07   -0.21986E-07  1608   0.777E-03
   1 F= -.64162628E+03 E0= -.64162628E+03  d E =-.216460E-87
  in kB      -2.54890     0.92173    -3.19104     0.00000    -0.00000    -0.35124
  largest force 6.8 meV/Å
point 18
DAV:  14    -0.641626280611E+03   -0.17011E-07   -0.33366E-07  1608   0.908E-03
   1 F= -.64162628E+03 E0= -.64162628E+03  d E =-.734780E-87
  in kB      -2.55309     0.90993    -3.19126     0.00000    -0.00000    -0.35555
  largest force 5.8 meV/Å
point 19
DAV:  14    -0.641626231949E+03   -0.31505E-07   -0.34469E-07  1664   0.798E-03
   1 F= -.64162623E+03 E0= -.64162623E+03  d E =-.294404E-87
  in kB      -2.46845     1.02814    -3.18276     0.00000    -0.00000    -0.35570
  largest force 8.7 meV/Å
point 20
DAV:  14    -0.641626232101E+03   -0.32305E-08   -0.55217E-08  1536   0.339E-03
   1 F= -.64162623E+03 E0= -.64162623E+03  d E =-.308580E-87
  in kB      -2.47152     1.02477    -3.18566     0.00000    -0.00000    -0.35570
  largest force 3.9 meV/Å
```

The last point's cell, positions and forces are:

```
  volume of cell :      649.27
      direct lattice vectors                 reciprocal lattice vectors
     4.743847900 -7.060831600  0.001907200     0.105391969 -0.070813189  0.019152129
     4.743847900  7.060831600  0.001907200     0.105391969  0.070813189  0.019152129
    -1.761099500  0.000000000  9.691128500    -0.000041482 -0.000000000  0.103179619

 POSITION                                       TOTAL-FORCE (eV/Angst)
 -----------------------------------------------------------------------------------
      3.49402     -4.89816      0.55626        -0.000559     -0.000817     -0.000033
      2.61496     -2.18631      5.40691         0.000541     -0.000212     -0.000110
      5.25128      0.70570      4.16378         0.000579      0.001291     -0.001736
     -0.37066     -0.70623      9.00717         0.000681     -0.001149     -0.002381
      6.93243      0.77621      7.91513         0.000142      0.000311      0.000450
      3.08019     -0.79354      3.06829        -0.002857      0.002240      0.001114
      4.69120      2.00686      6.56627        -0.002913     -0.001015     -0.000477
      5.56162      5.03841      1.70441        -0.002456      0.001707     -0.000463
      2.18859     -0.78887      7.91322         0.000142     -0.000311      0.000450
      5.57376     -0.81114      1.74049        -0.000151      0.001353     -0.000240
      3.34325      0.69060      0.67162        -0.001885      0.000484      0.001182
      4.37318      0.69358      9.00908         0.000681      0.001149     -0.002381
      2.01478      2.11855      8.01333         0.002037     -0.001517      0.000114
      2.10191     -3.53674      7.75736        -0.001296      0.000000     -0.000071
      4.36588      3.52409      9.03290         0.000107     -0.000000     -0.000440
      5.54833     -3.53674      2.04890         0.001968      0.000000     -0.000049
      2.93026      2.13437      3.11258         0.001894     -0.000338      0.002093
      3.49402     -2.17533      0.55626        -0.000559      0.000817     -0.000033
      4.69120      5.04131      6.56627        -0.002913      0.001015     -0.000477
      4.24946     -2.21997      9.10462         0.000431     -0.000097      0.000154
      2.49367      0.68677      5.47290        -0.000163      0.001153      0.003765
      8.08710     -0.70325      0.67353        -0.001885     -0.000484      0.001182
      4.24946     -4.85352      9.10462         0.000431      0.000097      0.000154
      5.14769     -2.19087      4.26215         0.000198     -0.000260     -0.002703
      2.36509      3.52409      5.40083        -0.002134      0.000000      0.000405
      3.24775      3.52409      0.57010         0.000663      0.000000      0.001032
      0.82991      0.79848      1.73858        -0.000151     -0.001353     -0.000240
      4.69091     -0.80321      6.60765         0.003043     -0.001588     -0.000782
      7.82403      0.78089      3.07020        -0.002857     -0.002240      0.001114
     -0.05293      0.79056      6.60574         0.003043      0.001588     -0.000782
      7.23751     -0.69943      5.47480        -0.000163     -0.001153      0.003765
      0.50743     -0.71835      4.16187         0.000579     -0.001291     -0.001736
      2.96347     -3.53674      2.90914        -0.000676     -0.000000     -0.000265
      2.93026      4.91381      3.11258         0.001894      0.000338      0.002093
      4.71778     -3.53674      6.87030        -0.000339      0.000000      0.001156
      5.22362      3.52409      4.20102        -0.000279     -0.000000     -0.000823
      2.61496     -4.88718      5.40691         0.000541      0.000212     -0.000110
      2.01478      4.92962      8.01333         0.002037      0.001517      0.000114
      5.14769     -4.88261      4.26215         0.000198      0.000260     -0.002703
      5.56162      2.00977      1.70441        -0.002456     -0.001707     -0.000463
      0.88846      3.52409      8.49128        -0.001560      0.000000      0.002933
      1.83731      3.52409      3.60779        -0.002696     -0.000000     -0.001233
      6.72081      3.52409      1.21473         0.001744     -0.000000     -0.000859
      5.84089      3.52409      6.07101         0.002585      0.000000      0.000405
      2.97711     -0.51391      9.68535         0.001899      0.000285      0.000682
      2.97711     -6.55958      9.68535         0.001899     -0.000285      0.000682
      3.89172     -6.52718      4.83833         0.000496     -0.000496     -0.001726
      3.89172     -0.54631      4.83833         0.000496      0.000496     -0.001726
 -----------------------------------------------------------------------------------
    total drift:                               -0.002174     -0.000150      0.006111
```

Strain 3 is ε₃ = 1%, ε₄ = 1.5%.

```
point 1
DAV:  10    -0.641558200240E+03   -0.67499E-06   -0.19306E-06  2960   0.164E-02
   1 F= -.64155820E+03 E0= -.64155820E+03  d E =-.622062E-25
  in kB     -10.99586    -7.57916   -31.38081     6.05310    -7.00358    -7.95836
  largest force 524.3 meV/Å
point 2
DAV:  12    -0.641621169689E+03   -0.59664E-06   -0.19345E-06  2488   0.179E-02
   1 F= -.64162117E+03 E0= -.64162117E+03  d E =-.151059E-37
  in kB      -5.16710    -5.37925    -8.66821     0.72206    -2.27580    -0.29173
  largest force 35.6 meV/Å
point 3
DAV:   9    -0.641621700886E+03   -0.25731E-06   -0.64263E-06  3152   0.210E-02
   1 F= -.64162170E+03 E0= -.64162170E+03  d E =-.111715E-29
  in kB      -4.69858    -5.28100    -7.10850     0.22287    -2.22093     0.32813
  largest force 9.7 meV/Å
point 4
DAV:   9    -0.641621781762E+03    0.47061E-06   -0.52107E-06  2800   0.214E-02
   1 F= -.64162178E+03 E0= -.64162178E+03  d E =-.126193E-23
  in kB      -4.70016    -5.21422    -7.21521     0.29804    -2.24251     0.29645
  largest force 12.2 meV/Å
point 5
DAV:  14    -0.641621811979E+03   -0.25546E-07   -0.23531E-07  2288   0.703E-03
   1 F= -.64162181E+03 E0= -.64162181E+03  d E =-.316269E-19
  in kB      -4.81370    -5.29072    -7.56978     0.37810    -2.29196     0.14986
  largest force 5.1 meV/Å
point 6
DAV:  14    -0.641621821397E+03   -0.35267E-07   -0.31176E-07  2260   0.871E-03
   1 F= -.64162182E+03 E0= -.64162182E+03  d E =-.154349E-16
  in kB      -4.78405    -5.28492    -7.44927     0.34753    -2.28646     0.22101
  largest force 5.2 meV/Å
point 7
DAV:  14    -0.641621846546E+03   -0.17411E-07   -0.26865E-07  2232   0.851E-03
   1 F= -.64162185E+03 E0= -.64162185E+03  d E =-.340463E-14
  in kB      -4.76165    -5.27100    -7.40412     0.32786    -2.28785     0.21633
  largest force 5.9 meV/Å
point 8
DAV:  14    -0.641621830896E+03   -0.33506E-07   -0.44361E-07  2216   0.949E-03
   1 F= -.64162183E+03 E0= -.64162183E+03  d E =-.148361E-11
  in kB      -4.80388    -5.28252    -7.49709     0.35163    -2.28077     0.19348
  largest force 10.0 meV/Å
point 9
DAV:  14    -0.641621835341E+03   -0.44289E-07   -0.42985E-07  2232   0.887E-03
   1 F= -.64162184E+03 E0= -.64162184E+03  d E =-.279737-169
  in kB      -4.82070    -5.31154    -7.51473     0.34967    -2.28165     0.19430
  largest force 6.9 meV/Å
point 10
DAV:  14    -0.641621828666E+03   -0.38330E-07   -0.32562E-07  2260   0.892E-03
   1 F= -.64162183E+03 E0= -.64162183E+03  d E =-.151720-161
  in kB      -4.76050    -5.26986    -7.41440     0.33185    -2.29129     0.21021
  largest force 6.8 meV/Å
point 11
DAV:  14    -0.641621820362E+03   -0.65163E-07   -0.43672E-07  2280   0.955E-03
   1 F= -.64162182E+03 E0= -.64162182E+03  d E =-.260259-153
  in kB      -4.80860    -5.29692    -7.46884     0.34254    -2.29616     0.21885
  largest force 5.6 meV/Å
point 12
DAV:  14    -0.641621830164E+03   -0.44274E-07   -0.35700E-07  2276   0.910E-03
   1 F= -.64162183E+03 E0= -.64162183E+03  d E =-.188984-148
  in kB      -4.81201    -5.29497    -7.50290     0.36769    -2.28318     0.20096
  largest force 5.9 meV/Å
point 13
DAV:  14    -0.641621832880E+03   -0.27976E-07   -0.34546E-07  2240   0.844E-03
   1 F= -.64162183E+03 E0= -.64162183E+03  d E =-.377612-146
  in kB      -4.77862    -5.26872    -7.44356     0.33090    -2.28544     0.19648
  largest force 6.0 meV/Å
point 14
DAV:  14    -0.641621835934E+03   -0.44369E-07   -0.34843E-07  2256   0.808E-03
   1 F= -.64162184E+03 E0= -.64162184E+03  d E =-.304354-146
  in kB      -4.81725    -5.30350    -7.46640     0.33737    -2.29667     0.23851
  largest force 6.4 meV/Å
point 15
DAV:  14    -0.641621825974E+03   -0.31112E-07   -0.33296E-07  2164   0.840E-03
   1 F= -.64162183E+03 E0= -.64162183E+03  d E =-.113751-145
  in kB      -4.79846    -5.28358    -7.48815     0.36440    -2.29339     0.20318
  largest force 6.6 meV/Å
point 16
DAV:  14    -0.641621824981E+03   -0.50852E-07   -0.30816E-07  2264   0.826E-03
   1 F= -.64162182E+03 E0= -.64162182E+03  d E =-.230485-146
  in kB      -4.82075    -5.29883    -7.49722     0.34868    -2.27552     0.20588
  largest force 8.4 meV/Å
point 17
DAV:  14    -0.641621842356E+03   -0.38679E-07   -0.29766E-07  2220   0.867E-03
   1 F= -.64162184E+03 E0= -.64162184E+03  d E =-.394213-146
  in kB      -4.80596    -5.29453    -7.45747     0.33653    -2.29737     0.22678
  largest force 5.1 meV/Å
point 18
DAV:  14    -0.641621839513E+03   -0.27212E-07   -0.28696E-07  2192   0.798E-03
   1 F= -.64162184E+03 E0= -.64162184E+03  d E =-.789497-146
  in kB      -4.78980    -5.27866    -7.46277     0.34923    -2.29509     0.21258
  largest force 5.5 meV/Å
point 19
DAV:  14    -0.641621842403E+03   -0.20547E-07   -0.23780E-07  2180   0.737E-03
   1 F= -.64162184E+03 E0= -.64162184E+03  d E =-.393812-146
  in kB      -4.79254    -5.28092    -7.44403     0.33653    -2.29727     0.22647
  largest force 5.4 meV/Å
point 20
DAV:  14    -0.641621842484E+03   -0.70213E-08   -0.38799E-08  2112   0.248E-03
   1 F= -.64162184E+03 E0= -.64162184E+03  d E =-.398737-146
  in kB      -4.80194    -5.29015    -7.45366     0.33642    -2.29709     0.22641
  largest force 2.8 meV/Å
```

The last point's cell, positions and forces are:

```
  volume of cell :      662.35
      direct lattice vectors                 reciprocal lattice vectors
     4.743847900 -7.132138800 -0.051564900     0.105391970 -0.070251188  0.019484172
     4.743847900  7.132167400  0.055417400     0.105391970  0.069966735  0.018442949
    -1.761099500  0.072683500  9.788039800    -0.000041481 -0.000766228  0.102163728

 POSITION                                       TOTAL-FORCE (eV/Angst)
 -----------------------------------------------------------------------------------
      3.49291     -4.94376      0.53277        -0.000332      0.000292     -0.001694
      2.61773     -2.17890      5.43370         0.000651     -0.000459     -0.000069
      5.24538      0.72750      4.19776        -0.000254      0.001006      0.001227
     -0.38293     -0.61678      9.10749         0.000371      0.000078     -0.000394
      6.93413      0.87076      8.02840         0.000766      0.000846     -0.000427
      3.07661     -0.78282      3.09629        -0.000633      0.000586     -0.000451
      4.70150      2.07380      6.63987         0.000437     -0.000024      0.000929
      5.56662      5.07492      1.74879         0.000306      0.000473      0.000191
      2.18385     -0.74112      7.99169         0.000138      0.000986     -0.001128
      5.57217     -0.82775      1.72281        -0.001314     -0.000288      0.000483
      3.35629      0.67517      0.66728        -0.000560      0.000327     -0.000076
      4.36529      0.75085      9.09213         0.000273     -0.000183      0.001329
      2.01031      2.22651      8.13199         0.001669      0.000793     -0.000830
      2.10383     -3.52048      7.78806        -0.000529      0.001524      0.000931
      4.37490      3.63528      9.16185        -0.001461      0.001161     -0.001045
      5.54635     -3.55021      2.06367         0.000749     -0.000496     -0.000139
      2.92968      2.20973      3.17477         0.000261     -0.000358      0.000842
      3.49469     -2.20376      0.53671        -0.000528     -0.000658     -0.000050
      4.70001      5.11529      6.66081        -0.001160     -0.000383     -0.002263
      4.24648     -2.17738      9.17293         0.000215     -0.000543      0.001025
      2.50589      0.70709      5.51131         0.000703      0.000075      0.000680
      8.09639     -0.69130      0.68264        -0.000075      0.000567      0.000296
      4.24656     -4.82153      9.17036         0.000104     -0.001175     -0.000266
      5.14762     -2.18263      4.28040        -0.000237      0.000249     -0.001025
      2.35492      3.58772      5.47237        -0.000918      0.000644      0.000008
      3.23853      3.55868      0.59718         0.000768     -0.000672      0.000443
      0.83445      0.81960      1.75600        -0.000419      0.001016      0.000039
      4.68907     -0.78204      6.63652         0.001350     -0.001601      0.000222
      7.82397      0.83609      3.13203        -0.001126      0.000043     -0.000150
     -0.04839      0.85045      6.66705         0.000510      0.000153      0.000404
      7.24468     -0.65081      5.53545         0.000121     -0.000257      0.000153
      0.49319     -0.66845      4.21262         0.001429      0.001061     -0.000506
      2.96261     -3.55643      2.89201         0.000511      0.000262      0.000186
      2.92157      4.98923      3.18779         0.000416     -0.000474      0.001064
      4.71769     -3.51109      6.93656        -0.001042     -0.000185     -0.000163
      5.23078      3.60044      4.28213         0.000014      0.000392      0.000110
      2.61431     -4.89592      5.42834         0.001104     -0.000541     -0.000043
      2.00758      5.04167      8.13892        -0.001211      0.000876      0.001098
      5.14524     -4.89133      4.27340        -0.000539      0.000596     -0.000418
      5.57074      2.03917      1.72985         0.000179     -0.000522      0.000899
      0.88509      3.63268      8.61313        -0.001993     -0.001884      0.000544
      1.83323      3.59458      3.67754        -0.000257      0.000412     -0.000206
      6.72325      3.56054      1.24887        -0.000567     -0.000085     -0.000704
      5.84571      3.59751      6.15311         0.001229     -0.000370      0.000147
      2.97519     -0.46730      9.76253         0.000452     -0.001508     -0.001452
      4.73956     -6.60401     -0.04144        -0.000055     -0.000281      0.000508
      3.89082     -6.53860      4.84830         0.000360     -0.000900     -0.000117
      3.89165     -0.53551      4.86441         0.000125     -0.000570     -0.000143
 -----------------------------------------------------------------------------------
    total drift:                               -0.003688     -0.006211      0.007713
```

Strain 3 reversed is ε₃ = −1%, ε₄ = −1.5%.

```
point 1
DAV:  10    -0.641553829332E+03    0.12116E-05   -0.25935E-06  3080   0.161E-02
   1 F= -.64155383E+03 E0= -.64155383E+03  d E =-.593709E-60
  in kB       3.48692    -1.02957    25.08685    -6.40818     7.15961     8.56755
  largest force 569.9 meV/Å
point 2
DAV:  10    -0.641617665506E+03   -0.10082E-05   -0.17796E-06  2832   0.167E-02
   1 F= -.64161767E+03 E0= -.64161767E+03  d E =-.308776E-40
  in kB      -2.89202    -3.50581     1.97461    -0.82734     2.66994     0.61393
  largest force 59.0 meV/Å
point 3
DAV:  10    -0.641614129036E+03   -0.89668E-06   -0.41872E-06  2984   0.234E-02
   1 F= -.64161413E+03 E0= -.64161413E+03  d E =-.473012E-29
  in kB      -3.64338    -3.47998    -1.22316    -0.35451     3.04272    -1.05816
  largest force 33.4 meV/Å
point 4
DAV:  11    -0.641619195282E+03   -0.13644E-06   -0.85440E-07  2520   0.137E-02
   1 F= -.64161920E+03 E0= -.64161920E+03  d E =-.160373E-23
  in kB      -3.21819    -3.21957     0.00404    -0.59032     2.90143    -0.52557
  largest force 7.0 meV/Å
point 5
DAV:  14    -0.641619291305E+03   -0.20089E-07   -0.35816E-07  2300   0.954E-03
   1 F= -.64161929E+03 E0= -.64161929E+03  d E =-.434765E-19
  in kB      -3.27754    -3.23153    -0.18949    -0.47907     2.76932    -0.54237
  largest force 7.0 meV/Å
point 6
DAV:  14    -0.641619255980E+03   -0.45198E-07   -0.49106E-07  2240   0.988E-03
   1 F= -.64161926E+03 E0= -.64161926E+03  d E =-.316623E-17
  in kB      -3.26664    -3.25563    -0.20739    -0.46668     2.75629    -0.56682
  largest force 7.7 meV/Å
point 7
DAV:  14    -0.641619227390E+03   -0.23232E-07   -0.21935E-07  2284   0.740E-03
   1 F= -.64161923E+03 E0= -.64161923E+03  d E =-.436283E-16
  in kB      -3.24754    -3.21854    -0.11733    -0.52503     2.84323    -0.53758
  largest force 9.8 meV/Å
point 8
DAV:  14    -0.641619287262E+03   -0.40374E-07   -0.50079E-07  2304   0.104E-02
   1 F= -.64161929E+03 E0= -.64161929E+03  d E =-.324893E-15
  in kB      -3.24181    -3.21458    -0.12380    -0.48934     2.77659    -0.53414
  largest force 8.5 meV/Å
point 9
DAV:  14    -0.641619268053E+03   -0.29489E-07   -0.25393E-07  2268   0.831E-03
   1 F= -.64161927E+03 E0= -.64161927E+03  d E =-.450566E-15
  in kB      -3.28455    -3.23082    -0.19841    -0.46780     2.77269    -0.55005
  largest force 6.5 meV/Å
point 10
DAV:  14    -0.641619231399E+03   -0.50095E-07   -0.42693E-07  2296   0.103E-02
   1 F= -.64161923E+03 E0= -.64161923E+03  d E =-.849687E-15
  in kB      -3.25341    -3.23663    -0.15601    -0.48702     2.81040    -0.54562
  largest force 8.3 meV/Å
point 11
DAV:  14    -0.641619283636E+03   -0.50677E-07   -0.32098E-07  2304   0.795E-03
   1 F= -.64161928E+03 E0= -.64161928E+03  d E =-.111375E-14
  in kB      -3.25182    -3.22007    -0.13316    -0.49335     2.79545    -0.54663
  largest force 4.6 meV/Å
point 12
DAV:  14    -0.641619244070E+03   -0.30464E-07   -0.32093E-07  2252   0.840E-03
   1 F= -.64161924E+03 E0= -.64161924E+03  d E =-.161253E-14
  in kB      -3.26611    -3.21547    -0.16007    -0.46539     2.76404    -0.53308
  largest force 8.3 meV/Å
point 13
DAV:  14    -0.641619279814E+03   -0.42455E-07   -0.37154E-07  2256   0.925E-03
   1 F= -.64161928E+03 E0= -.64161928E+03  d E =-.115355E-14
  in kB      -3.26543    -3.22984    -0.17036    -0.47948     2.78955    -0.54867
  largest force 7.2 meV/Å
point 14
DAV:  14    -0.641619233580E+03   -0.63759E-07   -0.49760E-07  2264   0.103E-02
   1 F= -.64161923E+03 E0= -.64161923E+03  d E =-.237652E-14
  in kB      -3.23919    -3.22042    -0.12771    -0.48571     2.80245    -0.54719
  largest force 7.9 meV/Å
point 15
DAV:  14    -0.641619263760E+03   -0.42011E-07   -0.46837E-07  2232   0.935E-03
   1 F= -.64161926E+03 E0= -.64161926E+03  d E =-.143164E-14
  in kB      -3.25490    -3.20463    -0.13400    -0.48404     2.77216    -0.53225
  largest force 5.8 meV/Å
point 16
DAV:  14    -0.641619230619E+03   -0.62544E-07   -0.38843E-07  2252   0.798E-03
   1 F= -.64161923E+03 E0= -.64161923E+03  d E =-.117321E-14
  in kB      -3.27998    -3.23894    -0.19013    -0.45081     2.77450    -0.54532
  largest force 6.3 meV/Å
point 17
DAV:  14    -0.641619246197E+03   -0.42564E-07   -0.40798E-07  2268   0.894E-03
   1 F= -.64161925E+03 E0= -.64161925E+03  d E =-.306530E-14
  in kB      -3.25899    -3.23650    -0.17154    -0.48057     2.79770    -0.56178
  largest force 6.3 meV/Å
point 18
DAV:  14    -0.641619249397E+03   -0.42615E-07   -0.47309E-07  2288   0.798E-03
   1 F= -.64161925E+03 E0= -.64161925E+03  d E =-.987230E-15
  in kB      -3.25150    -3.21504    -0.12800    -0.48100     2.78212    -0.53176
  largest force 8.1 meV/Å
point 19
DAV:  14    -0.641619283439E+03   -0.38584E-07   -0.55101E-07  2200   0.104E-02
   1 F= -.64161928E+03 E0= -.64161928E+03  d E =-.148260E-14
  in kB      -3.24911    -3.21875    -0.13115    -0.49324     2.79501    -0.54645
  largest force 11.8 meV/Å
point 20
DAV:  14    -0.641619283702E+03   -0.82728E-08   -0.72672E-08  2104   0.407E-03
   1 F= -.64161928E+03 E0= -.64161928E+03  d E =-.148587E-14
  in kB      -3.25480    -3.22411    -0.13715    -0.49361     2.79540    -0.54625
  largest force 7.0 meV/Å
```

The last point's cell, positions and forces are:

```
  volume of cell :      649.23
      direct lattice vectors                 reciprocal lattice vectors
     4.743847900 -7.132167400  0.055379300     0.105391969 -0.069963940  0.018815555
     4.743847900  7.132138800 -0.051603000     0.105391969  0.070254141  0.019877814
    -1.761099500 -0.072683500  9.594217200    -0.000041482  0.000781708  0.104227759

 POSITION                                       TOTAL-FORCE (eV/Angst)
 -----------------------------------------------------------------------------------
      3.49257     -4.94353      0.58124        -0.001519     -0.000721     -0.001199
      2.61042     -2.24697      5.37336        -0.000964      0.000998      0.001342
      5.23766      0.65808      4.12304         0.000801     -0.001177      0.000533
     -0.37868     -0.76881      8.90683         0.000357      0.000146      0.000510
      6.92688      0.73214      7.80411        -0.000964     -0.001957     -0.000940
      3.07391     -0.84766      3.03710         0.001494      0.000395     -0.000801
      4.69378      2.00433      6.48250        -0.000891      0.000396     -0.000354
      5.56242      5.07625      1.65269         0.001413      0.001345      0.001422
      2.18802     -0.88387      7.83362        -0.001477      0.001385     -0.000198
      5.57938     -0.83042      1.75643         0.001443     -0.001287     -0.001123
      3.35148      0.68445      0.66799         0.000310     -0.000066      0.002535
      4.36108      0.60826      8.92128        -0.000107     -0.000120      0.000419
      2.01190      2.08074      7.90519         0.000529     -0.000968      0.000798
      2.11010     -3.62356      7.72099        -0.000076     -0.001239      0.000745
      4.37091      3.48257      8.89791        -0.001320      0.000669      0.000505
      5.54518     -3.59446      2.04138        -0.000570     -0.002064      0.000290
      2.92589      2.12984      3.06255         0.001821      0.001265      0.000126
      3.48764     -2.19743      0.57356         0.000689     -0.000961      0.000300
      4.69170      5.04262      6.46353         0.000762      0.000665      0.001005
      4.25218     -2.32188      9.04630        -0.000791      0.000442     -0.000987
      2.49969      0.64057      5.43265         0.000454      0.000949     -0.001017
      8.09854     -0.69193      0.65973         0.000644     -0.000427     -0.000096
      4.25374     -4.96818      9.05124        -0.000412     -0.000399     -0.000250
      5.14803     -2.25178      4.24313        -0.001089     -0.001515      0.000927
      2.35696      3.53021      5.34020         0.000456      0.000697     -0.000386
      3.25051      3.56200      0.55443        -0.000690      0.001240      0.000323
      0.83137      0.80951      1.72275         0.000213      0.000268      0.000371
      4.69914     -0.86344      6.57038         0.000012      0.000648      0.001101
      7.81574      0.77106      3.00834         0.000864      0.000892     -0.000512
     -0.04989      0.76587      6.53972        -0.001360      0.000831      0.001028
      7.24883     -0.72336      5.41319        -0.000215      0.000301      0.000509
      0.50202     -0.74293      4.10928         0.000438     -0.000526      0.000573
      2.97388     -3.58770      2.92029         0.000253      0.000298      0.000576
      2.93367      4.91072      3.04990        -0.001590      0.000972      0.000396
      4.70758     -3.63402      6.81758         0.000792     -0.001509     -0.001747
      5.22818      3.51891      4.11382         0.000104      0.002425     -0.000092
      2.61342     -4.96950      5.38277         0.000888      0.000282     -0.001982
      2.01232      4.89355      7.89727         0.000114     -0.000305     -0.001167
      5.14949     -4.96279      4.25176         0.001559     -0.000787      0.000202
      5.56445      2.04283      1.67201        -0.000706      0.000762      0.000316
      0.88812      3.48774      8.37974         0.000109     -0.001235     -0.006854
      1.83608      3.52495      3.54569         0.000089      0.000776      0.000493
      6.72081      3.55851      1.17839         0.000295     -0.000102      0.000375
      5.84256      3.52238      5.98509        -0.000150     -0.001084      0.000125
      4.73974     -0.53895      0.01143        -0.000967     -0.000455      0.000699
      2.97616     -6.67873      9.62471        -0.000447      0.000397      0.000080
      3.89158     -6.61093      4.82528         0.000356     -0.000156     -0.000304
      3.89058     -0.60410      4.80577        -0.000956     -0.000384      0.001382
 -----------------------------------------------------------------------------------
    total drift:                               -0.002679      0.003154     -0.010809
```

Strain 4 is ε₅ = 1.5%, ε₆ = 1.5%.

```
point 1
DAV:  10    -0.641535899491E+03    0.64144E-06   -0.31620E-06  3192   0.170E-02
   1 F= -.64153590E+03 E0= -.64153590E+03  d E =-.686860E-56
  in kB      -1.02925     2.55322   -16.33952   -19.64920     6.37250   -12.87878
  largest force 567.3 meV/Å
point 2
DAV:  10    -0.641615215661E+03    0.80265E-06   -0.25619E-06  2840   0.196E-02
   1 F= -.64161522E+03 E0= -.64161522E+03  d E =-.102349E-36
  in kB      -2.87905    -2.93267    -4.34376    -4.82903     0.94291    -2.83489
  largest force 53.3 meV/Å
point 3
DAV:  12    -0.641615220318E+03   -0.86984E-06   -0.19595E-06  2560   0.177E-02
   1 F= -.64161522E+03 E0= -.64161522E+03  d E =-.213608E-19
  in kB      -3.48804    -3.94423    -2.88804    -3.05646     0.35123    -1.83584
  largest force 32.1 meV/Å
point 4
DAV:  10    -0.641617356620E+03   -0.13794E-06   -0.17976E-06  2608   0.126E-02
   1 F= -.64161736E+03 E0= -.64161736E+03  d E =-.128254E-17
  in kB      -3.54882    -3.88827    -3.32744    -3.23707     0.39504    -2.03943
  largest force 10.2 meV/Å
point 5
DAV:  14    -0.641617458811E+03   -0.19470E-07   -0.32691E-07  2288   0.721E-03
   1 F= -.64161746E+03 E0= -.64161746E+03  d E =-.272636E-15
  in kB      -3.48543    -3.71519    -3.71490    -3.58774     0.45833    -2.31837
  largest force 9.6 meV/Å
point 6
DAV:  14    -0.641617618650E+03   -0.50539E-07   -0.29682E-07  2256   0.647E-03
   1 F= -.64161762E+03 E0= -.64161762E+03  d E =-.729293E-14
  in kB      -3.50657    -3.77804    -3.59530    -3.53109     0.45656    -2.27262
  largest force 5.7 meV/Å
point 7
DAV:  14    -0.641617585526E+03   -0.28042E-07   -0.29634E-07  2248   0.829E-03
   1 F= -.64161759E+03 E0= -.64161759E+03  d E =-.170173E-12
  in kB      -3.51728    -3.80422    -3.50020    -3.47396     0.42435    -2.19339
  largest force 8.1 meV/Å
point 8
DAV:  14    -0.641617598275E+03   -0.34590E-07   -0.35164E-07  2224   0.859E-03
   1 F= -.64161760E+03 E0= -.64161760E+03  d E =-.859527E-12
  in kB      -3.49110    -3.78835    -3.52781    -3.49160     0.44160    -2.23900
  largest force 9.5 meV/Å
point 9
DAV:  14    -0.641617602563E+03   -0.43328E-07   -0.29531E-07  2232   0.790E-03
   1 F= -.64161760E+03 E0= -.64161760E+03  d E =-.245784E-11
  in kB      -3.51723    -3.78162    -3.56268    -3.52472     0.44424    -2.23941
  largest force 7.0 meV/Å
point 10
DAV:  14    -0.641617587171E+03   -0.33979E-07   -0.33863E-07  2264   0.749E-03
   1 F= -.64161759E+03 E0= -.64161759E+03  d E =-.779715E-11
  in kB      -3.52182    -3.80372    -3.52628    -3.48184     0.44869    -2.22276
  largest force 7.1 meV/Å
point 11
DAV:  14    -0.641617580151E+03   -0.38082E-07   -0.43874E-07  2264   0.952E-03
   1 F= -.64161758E+03 E0= -.64161758E+03  d E =-.473356-174
  in kB      -3.51234    -3.79945    -3.51511    -3.46776     0.42550    -2.21523
  largest force 10.3 meV/Å
point 12
DAV:  14    -0.641617596097E+03   -0.46399E-07   -0.35131E-07  2272   0.887E-03
   1 F= -.64161760E+03 E0= -.64161760E+03  d E =-.463181-174
  in kB      -3.51235    -3.78950    -3.55311    -3.52256     0.44522    -2.23507
  largest force 7.5 meV/Å
point 13
DAV:  14    -0.641617575047E+03   -0.60369E-07   -0.39336E-07  2256   0.915E-03
   1 F= -.64161758E+03 E0= -.64161758E+03  d E =-.228617-172
  in kB      -3.50457    -3.77529    -3.52691    -3.49480     0.45723    -2.23677
  largest force 6.1 meV/Å
point 14
DAV:  14    -0.641617589906E+03   -0.40018E-07   -0.36683E-07  2288   0.835E-03
   1 F= -.64161759E+03 E0= -.64161759E+03  d E =-.189612-170
  in kB      -3.50995    -3.79296    -3.50764    -3.47411     0.43506    -2.21682
  largest force 5.7 meV/Å
point 15
DAV:  14    -0.641617602231E+03   -0.40920E-07   -0.47256E-07  2248   0.105E-02
   1 F= -.64161760E+03 E0= -.64161760E+03  d E =-.421172-171
  in kB      -3.49937    -3.79267    -3.53618    -3.50788     0.44109    -2.23045
  largest force 8.0 meV/Å
point 16
DAV:  14    -0.641617570251E+03   -0.30101E-07   -0.27630E-07  2300   0.699E-03
   1 F= -.64161757E+03 E0= -.64161757E+03  d E =-.377958-170
  in kB      -3.50441    -3.78267    -3.56107    -3.52058     0.45822    -2.24376
  largest force 5.5 meV/Å
point 17
DAV:  14    -0.641617591135E+03   -0.45111E-07   -0.30912E-07  2252   0.771E-03
   1 F= -.64161759E+03 E0= -.64161759E+03  d E =-.113532-168
  in kB      -3.50787    -3.80065    -3.51444    -3.46131     0.44136    -2.22207
  largest force 6.1 meV/Å
point 18
DAV:  14    -0.641617613041E+03   -0.17921E-07   -0.23181E-07  2272   0.796E-03
   1 F= -.64161761E+03 E0= -.64161761E+03  d E =-.141037-169
  in kB      -3.51312    -3.80314    -3.54540    -3.49053     0.43428    -2.23081
  largest force 6.4 meV/Å
point 19
DAV:  14    -0.641617570289E+03   -0.17375E-07   -0.13803E-07  2196   0.580E-03
   1 F= -.64161757E+03 E0= -.64161757E+03  d E =-.693278-169
  in kB      -3.50786    -3.78586    -3.56508    -3.52077     0.45794    -2.24441
  largest force 5.6 meV/Å
point 20
DAV:  14    -0.641617570336E+03   -0.22919E-08   -0.20055E-08  2108   0.225E-03
   1 F= -.64161757E+03 E0= -.64161757E+03  d E =-.136720-168
  in kB      -3.50974    -3.78755    -3.56686    -3.52046     0.45772    -2.24434
  largest force 4.7 meV/Å
```

The last point's cell, positions and forces are:

```
  volume of cell :      655.75
      direct lattice vectors                 reciprocal lattice vectors
     4.690371100 -7.096574200  0.037486100     0.105786017 -0.070898452  0.018358734
     4.797353400  7.167732000  0.037486100     0.104734321  0.069319550  0.018366621
    -1.688416000 -0.013208200  9.677920300    -0.000815422  0.000006116  0.103185734

 POSITION                                       TOTAL-FORCE (eV/Angst)
 -----------------------------------------------------------------------------------
      3.46176     -4.90521      0.58018        -0.000312     -0.000542     -0.000133
      2.63089     -2.18347      5.43423        -0.000494      0.000629      0.000303
      5.26933      0.72281      4.20551        -0.000940      0.000252      0.000062
     -0.29379     -0.70927      9.00394         0.001450      0.001326     -0.000689
      7.01287      0.85278      7.97379         0.000309     -0.000531      0.000042
      3.09767     -0.78224      3.10027         0.001046     -0.001112      0.000469
      4.76405      2.10113      6.61789         0.001183     -0.000531      0.000138
      5.59641      5.15037      1.76123        -0.001527     -0.000323     -0.000524
      2.24664     -0.79250      7.93546        -0.000825     -0.000898      0.001484
      5.56809     -0.79136      1.77501         0.000262     -0.000178     -0.000225
      3.34920      0.72271      0.69928        -0.000953     -0.001387      0.003367
      4.42811      0.70269      9.04308        -0.001211      0.000533     -0.000584
      2.10664      2.13786      8.00887        -0.002021     -0.002170     -0.000348
      2.12653     -3.54858      7.77215        -0.000289      0.000338     -0.000872
      4.46481      3.60608      9.08389         0.000367      0.000409      0.000369
      5.54599     -3.53907      2.09111        -0.000853      0.000236     -0.000290
      2.98759      2.16069      3.12590        -0.000740     -0.000939     -0.002755
      3.46996     -2.16401      0.59083         0.001123      0.000719      0.000169
      4.76406      5.14673      6.61395        -0.000998      0.000203      0.000818
      4.29437     -2.23181      9.14007         0.001706      0.002777      0.000555
      2.53291      0.71073      5.50773        -0.000831      0.000508     -0.001934
      8.10454     -0.62423      0.72447        -0.000332     -0.000176     -0.001787
      4.29104     -4.87536      9.13443        -0.000981      0.001712      0.000114
      5.15810     -2.18865      4.29713         0.001606     -0.000444      0.002026
      2.41566      3.56648      5.40530         0.000380     -0.001370     -0.000461
      3.27140      3.56636      0.57745         0.000057     -0.000337     -0.000627
      0.84184      0.81998      1.74005        -0.000299     -0.000745     -0.000296
      4.72534     -0.79273      6.63430        -0.001564      0.001349      0.000814
      7.86738      0.86443      3.13319         0.000204     -0.000400     -0.000011
     -0.00480      0.80499      6.59762         0.000335      0.000688     -0.000790
      7.29218     -0.62612      5.52102        -0.000450      0.000800      0.000456
      0.55239     -0.71190      4.16269        -0.000940     -0.002317      0.000368
      2.95526     -3.53835      2.92894        -0.001758     -0.000579     -0.000102
      2.98660      4.94307      3.11590        -0.000549     -0.000397      0.000179
      4.74500     -3.54947      6.90758        -0.000365      0.000762     -0.000097
      5.28951      3.61331      4.25659        -0.001061     -0.000003      0.001164
      2.61842     -4.90270      5.42261         0.000627      0.000147      0.000270
      2.10167      4.95452      8.00665         0.000376     -0.000539     -0.000716
      5.15018     -4.89884      4.29419        -0.000607     -0.000028     -0.000157
      5.59968      2.10995      1.76710         0.001525      0.000034     -0.000911
      0.98273      3.54438      8.48557         0.004520      0.000252      0.001102
      1.89430      3.55319      3.61049         0.000838     -0.000024      0.002240
      6.75002      3.63072      1.27894         0.000646      0.001140      0.000187
      5.90834      3.62372      6.12714         0.000494     -0.000333     -0.000778
      3.03809     -0.51911      9.70698         0.000792      0.001051     -0.002086
      3.00906     -6.58326      9.70769        -0.000895     -0.000504     -0.000397
      3.88755     -6.54650      4.86417         0.000241      0.000753      0.000507
      3.91352     -0.53948      4.86942         0.001709      0.000191      0.000368
 -----------------------------------------------------------------------------------
    total drift:                               -0.003406     -0.000503     -0.008510
```

Strain 4 reversed is ε₅ = −1.5%, ε₆ = −1.5%.

```
point 1
DAV:   9    -0.641539909232E+03   -0.10169E-05   -0.19121E-05  4356   0.336E-02
   1 F= -.64153991E+03 E0= -.64153991E+03  d E =-.668902E-52
  in kB      -6.15690   -10.16126     8.59576    18.88428    -6.08551    12.55554
  largest force 519.1 meV/Å
point 2
DAV:  10    -0.641617181767E+03    0.29821E-06   -0.88386E-06  4080   0.344E-02
   1 F= -.64161718E+03 E0= -.64161718E+03  d E =-.361653E-32
  in kB      -3.75014    -4.58798    -3.05958     4.41081    -0.63287     2.46772
  largest force 50.1 meV/Å
point 3
DAV:  12    -0.641614702076E+03    0.30443E-07   -0.23086E-06  2500   0.222E-02
   1 F= -.64161470E+03 E0= -.64161470E+03  d E =-.381970E-26
  in kB      -3.72281    -4.02595    -5.24003     2.95052    -0.05320     1.63511
  largest force 49.4 meV/Å
point 4
DAV:  14    -0.641619154175E+03   -0.92057E-06   -0.44774E-07  2440   0.112E-02
   1 F= -.64161915E+03 E0= -.64161915E+03  d E =-.181618E-22
  in kB      -1.47690    -2.04242    -2.37724     3.56980    -0.31268     1.81475
  largest force 20.5 meV/Å
point 5
DAV:  14    -0.641617269730E+03   -0.10216E-06   -0.40576E-07  2296   0.927E-03
   1 F= -.64161727E+03 E0= -.64161727E+03  d E =-.245416E-17
  in kB      -3.72062    -3.89309    -6.42828     2.62890     0.06557     1.03272
  largest force 70.5 meV/Å
point 6
DAV:  14    -0.641619224218E+03   -0.84081E-07   -0.35401E-07  2280   0.776E-03
   1 F= -.64161922E+03 E0= -.64161922E+03  d E =-.210993E-15
  in kB      -3.78653    -4.25375    -4.94990     3.44513    -0.27022     1.68670
  largest force 19.9 meV/Å
point 7
DAV:  14    -0.641619258493E+03   -0.36052E-07   -0.29037E-07  2256   0.758E-03
   1 F= -.64161926E+03 E0= -.64161926E+03  d E =-.900140E-14
  in kB      -3.89798    -4.36867    -4.89119     3.56823    -0.31038     1.84679
  largest force 9.1 meV/Å
point 8
DAV:  14    -0.641619270015E+03   -0.31861E-07   -0.26420E-07  2236   0.753E-03
   1 F= -.64161927E+03 E0= -.64161927E+03  d E =-.143588E-12
  in kB      -3.94191    -4.44827    -4.80344     3.65224    -0.34506     1.92617
  largest force 7.2 meV/Å
point 9
DAV:  14    -0.641619254584E+03   -0.41757E-07   -0.35750E-07  2272   0.844E-03
   1 F= -.64161925E+03 E0= -.64161925E+03  d E =-.303677E-12
  in kB      -3.85967    -4.37050    -4.75312     3.62771    -0.33422     1.84912
  largest force 9.0 meV/Å
point 10
DAV:  14    -0.641619298519E+03   -0.29249E-07   -0.29782E-07  2196   0.754E-03
   1 F= -.64161930E+03 E0= -.64161930E+03  d E =-.889330E-12
  in kB      -3.88963    -4.37373    -4.69748     3.65596    -0.36227     1.92140
  largest force 3.9 meV/Å
point 11
DAV:  14    -0.641619273554E+03   -0.29009E-07   -0.27368E-07  2216   0.747E-03
   1 F= -.64161927E+03 E0= -.64161927E+03  d E =-.159559E-11
  in kB      -3.90786    -4.42959    -4.69674     3.68452    -0.34409     1.95555
  largest force 6.8 meV/Å
point 12
DAV:  14    -0.641619295569E+03   -0.26477E-07   -0.26591E-07  2216   0.776E-03
   1 F= -.64161930E+03 E0= -.64161930E+03  d E =-.215048E-11
  in kB      -3.88967    -4.40748    -4.67365     3.69150    -0.35642     1.92646
  largest force 4.7 meV/Å
point 13
DAV:  14    -0.641619284353E+03   -0.33077E-07   -0.33126E-07  2284   0.820E-03
   1 F= -.64161928E+03 E0= -.64161928E+03  d E =-.308810E-11
  in kB      -3.89604    -4.36934    -4.67202     3.67566    -0.36497     1.95063
  largest force 6.0 meV/Å
point 14
DAV:  14    -0.641619284644E+03   -0.34473E-07   -0.38855E-07  2220   0.931E-03
   1 F= -.64161928E+03 E0= -.64161928E+03  d E =-.388366E-11
  in kB      -3.88843    -4.40490    -4.65379     3.68721    -0.35851     1.95740
  largest force 7.1 meV/Å
point 15
DAV:  14    -0.641619277158E+03   -0.35740E-07   -0.33393E-07  2212   0.871E-03
   1 F= -.64161928E+03 E0= -.64161928E+03  d E =-.547295E-11
  in kB      -3.91980    -4.41603    -4.67046     3.69134    -0.34692     1.96384
  largest force 7.9 meV/Å
point 16
DAV:  14    -0.641619266854E+03   -0.33258E-07   -0.26714E-07  2228   0.714E-03
   1 F= -.64161927E+03 E0= -.64161927E+03  d E =-.368760E-11
  in kB      -3.89503    -4.39727    -4.65235     3.68818    -0.36405     1.95985
  largest force 6.1 meV/Å
point 17
DAV:  14    -0.641619279861E+03   -0.46537E-07   -0.43378E-07  2216   0.981E-03
   1 F= -.64161928E+03 E0= -.64161928E+03  d E =-.581283E-11
  in kB      -3.86985    -4.36678    -4.64815     3.69440    -0.36892     1.94149
  largest force 9.0 meV/Å
point 18
DAV:  14    -0.641619286249E+03   -0.15018E-07   -0.35743E-07  2240   0.854E-03
   1 F= -.64161929E+03 E0= -.64161929E+03  d E =-.647300E-11
  in kB      -3.92004    -4.40631    -4.65441     3.68917    -0.35340     1.98402
  largest force 7.4 meV/Å
point 19
DAV:  14    -0.641619298606E+03   -0.28005E-07   -0.31035E-07  2192   0.842E-03
   1 F= -.64161930E+03 E0= -.64161930E+03  d E =-.524728E-11
  in kB      -3.88242    -4.36730    -4.69061     3.65588    -0.36177     1.92143
  largest force 6.4 meV/Å
point 20
DAV:  14    -0.641619298803E+03   -0.40673E-08   -0.47931E-08  2112   0.322E-03
   1 F= -.64161930E+03 E0= -.64161930E+03  d E =-.535347E-11
  in kB      -3.88819    -4.37257    -4.69602     3.65657    -0.36139     1.92180
  largest force 3.8 meV/Å
```

The last point's cell, positions and forces are:

```
  volume of cell :      655.75
      direct lattice vectors                 reciprocal lattice vectors
     4.797324700 -7.167732000 -0.033671700     0.105021638 -0.069317395  0.019939792
     4.690342400  7.096574200 -0.033671700     0.106073333  0.070900607  0.019947680
    -1.833783000  0.013208200  9.704336700     0.000732448  0.000005493  0.103185113

 POSITION                                       TOTAL-FORCE (eV/Angst)
 -----------------------------------------------------------------------------------
      3.52388     -4.98117      0.53148         0.000388     -0.000757      0.000008
      2.59960     -2.24122      5.37746         0.000293     -0.001320     -0.000660
      5.21517      0.66201      4.11565         0.000004     -0.000687      0.000631
     -0.46875     -0.67627      9.00797         0.001896     -0.001550      0.000454
      6.84426      0.74575      7.85834         0.002629      0.000407      0.000717
      3.05436     -0.84884      3.03489        -0.000314      0.001487      0.000687
      4.63019      1.98007      6.50447         0.000272      0.000665      0.000641
      5.53893      5.00454      1.64103        -0.000579      0.000809      0.001025
      2.12699     -0.83479      7.88985         0.001405      0.001942      0.000307
      5.58456     -0.86669      1.70485        -0.002045     -0.001271     -0.000833
      3.35800      0.63492      0.63417        -0.000998      0.001081      0.000805
      4.30009      0.65353      8.97002         0.000415     -0.001199      0.001039
      1.91402      2.16859      8.02513         0.001359     -0.000208      0.000026
      2.08498     -3.59660      7.74007        -0.000686      0.001950     -0.000722
      4.27956      3.51311      8.97699        -0.000412      0.000326      0.000312
      5.54464     -3.60612      2.01292         0.000947     -0.001449     -0.000742
      2.86639      2.17780      3.11405         0.000316      0.000255      0.000302
      3.51352     -2.23726      0.52124         0.000675     -0.001563     -0.002132
      4.63167      5.01527      6.50731        -0.000328      0.001110      0.001391
      4.20124     -2.27150      9.07978        -0.000403     -0.000662     -0.000241
      2.47375      0.63663      5.43897        -0.000751      0.001039      0.000585
      8.09083     -0.75929      0.62340         0.000013      0.000874     -0.000238
      4.20699     -4.91808      9.08188         0.001274     -0.000327      0.000198
      5.13506     -2.24672      4.22496        -0.000180     -0.000524     -0.000767
      2.29437      3.55491      5.40673        -0.000342     -0.000580     -0.000336
      3.21371      3.54990      0.57317         0.001158      0.000435     -0.001136
      0.82484      0.81401      1.73568        -0.001502     -0.000704     -0.000127
      4.66650     -0.85179      6.57368        -0.000963     -0.001610     -0.001389
      7.77146      0.74212      3.00747        -0.000592      0.000689      0.000731
     -0.09505      0.81465      6.60975         0.001569      0.000211     -0.000868
      7.20283     -0.74809      5.42934         0.000175      0.000275      0.000741
      0.44614     -0.69419      4.15692         0.000773     -0.001501     -0.000101
      2.98252     -3.60670      2.88420        -0.001149      0.001090     -0.001169
      2.86778      4.95575      3.11931        -0.000703      0.000179      0.000292
      4.67846     -3.59549      6.84446         0.000311     -0.000852      0.000167
      5.17294      3.50832      4.13922        -0.000443     -0.000054      0.000598
      2.61038     -4.96139      5.38888         0.000300      0.000006      0.000860
      1.91421      4.97997      8.03121        -0.000462     -0.000270     -0.001455
      5.14382     -4.95504      4.23046        -0.000781      0.000179     -0.000149
      5.53562      1.97343      1.63531        -0.000066      0.000640      0.000026
      0.78752      3.57325      8.50595        -0.001364      0.002399      0.002561
      1.77335      3.56637      3.61218        -0.000360      0.000908     -0.000223
      6.69567      3.48853      1.14869         0.000338     -0.000752     -0.000274
      5.78167      3.49725      6.01159         0.000478     -0.001523     -0.000274
      2.91665     -0.56119      9.66160        -0.000180     -0.000733     -0.000909
      2.94396     -6.62868      9.66279         0.000374      0.000874      0.000565
      3.89502     -6.60278      4.80953        -0.001309      0.000332      0.000142
      3.86980     -0.59966      4.80265        -0.000453     -0.000066     -0.001066
 -----------------------------------------------------------------------------------
    total drift:                               -0.000334     -0.006284      0.006567
```

### From the stresses to their changes

With a finite basis, VASP's normal stresses carry an offset, which its energies don't, and which falls as one over the volume. It can be read from any strain that changes the volume, provided that both its cells settled and stayed in the same state. Between the two signs, Simpson's rule gives the work per volume as (σ₊ + 4σ₀ + σ₋)·ε/3, and the excess of that over the rise in energy per volume, divided by the change in relative volume, is the offset.

| strain | work (MPa) | rise in energy (MPa) | change in relative volume | offset (GPa) |
| --- | --- | --- | --- | --- |
| 1 | 8.02 | -0.75 | 0.020 | 0.438 |
| 2 | 8.49 | 0.07 | 0.020 | 0.421 |
| 3 | 7.97 | -0.63 | 0.020 | 0.430 |

Their median, 0.430 GPa, times the unstrained volume over the cell's own, is taken off every normal stress from here on. The values span 0.017 GPa. That leaves the unstrained cell with a stress of -0.015 0.011 -0.003 0.000 0.012 0.000 GPa.

Strain 1. Less the offset, the relaxed stress is 0.390 0.143 0.067 0.000 0.003 0.000 GPa, and the opposite strain's -0.502 -0.151 -0.094 0.000 0.026 0.000. Half their difference is 0.446 0.147 0.080 0.000 -0.011 0.000 GPa. From the first points, with the atoms clamped, it is 1.652 1.160 0.743 0.000 -0.175 0.000 GPa. The atoms relaxed away from where the strain put them. Taking half the difference between the two signs, the root mean square and the largest shift of each element are, in mÅ: F 15.3 and 32.9; Sb 19.7 and 19.7; Ta 16.7 and 16.7; Bi 11.2 and 20.9.

Strain 2. Less the offset, the relaxed stress is 0.122 0.465 0.098 0.000 -0.007 0.000 GPa, and the opposite strain's -0.187 -0.536 -0.115 0.000 0.036 0.000. Half their difference is 0.155 0.501 0.106 0.000 -0.021 0.000 GPa. From the first points, with the atoms clamped, it is 1.153 1.895 0.338 0.000 -0.429 0.000 GPa. The atoms relaxed away from where the strain put them. Taking half the difference between the two signs, the root mean square and the largest shift of each element are, in mÅ: F 14.0 and 23.8; Sb 3.3 and 3.3; Ta 4.4 and 4.4; Bi 16.5 and 21.5.

Strain 3. Less the offset, the relaxed stress is 0.055 0.104 0.320 0.230 -0.023 -0.034 GPa, and the opposite strain's -0.108 -0.111 -0.420 -0.280 0.055 0.049. Half their difference is 0.082 0.108 0.370 0.255 -0.039 -0.042 GPa. From the first points, with the atoms clamped, it is 0.728 0.332 2.828 0.708 0.826 -0.623 GPa. The atoms relaxed away from where the strain put them. Taking half the difference between the two signs, the root mean square and the largest shift of each element are, in mÅ: F 16.8 and 30.6; Sb 10.2 and 10.2; Ta 8.4 and 8.4; Bi 12.5 and 14.9.

Strain 4. Less the offset, the relaxed stress is -0.079 -0.051 -0.073 -0.046 0.224 0.352 GPa, and the opposite strain's -0.041 0.008 0.040 0.036 -0.192 -0.366. Half their difference is -0.019 -0.029 -0.056 -0.041 0.208 0.359 GPa. From the first points, with the atoms clamped, it is -0.256 -0.636 1.247 -0.623 1.272 1.927 GPa. The atoms relaxed away from where the strain put them. Taking half the difference between the two signs, the root mean square and the largest shift of each element are, in mÅ: F 24.0 and 43.2; Sb 27.9 and 27.9; Ta 25.9 and 25.9; Bi 17.0 and 26.8.

### Checks

The energies give a second estimate of each strain's stiffness, ε·Cε/|ε|², which owes nothing to the stresses. It can be much noisier, since the number of plane waves changes in steps with the cell, and so is only a check against gross errors. The sag is the work done on a cell, by the trapezoid rule, less its rise in energy, as a mean over the two signs. It is near zero if the response is linear, and large if the atoms or electrons fell into another state.

| strain | stiffness from the stresses (GPa) | from the energies (GPa) | mean sag (meV/atom) | largest shift of an atom (mÅ) | largest stress that the fit misses (GPa) |
| --- | --- | --- | --- | --- | --- |
| 1 | 44.6 | 43.7 | 0.004 | 34.2 | 0.004 |
| 2 | 50.1 | 49.5 | 0.002 | 24.2 | 0.004 |
| 3 | 23.1 | 23.6 | -0.006 | 30.9 | 0.001 |
| 4 | 18.9 | 19.3 | -0.008 | 43.7 | 0.001 |

To test the k-mesh, strain 1's relaxed cells were calculated again on a 3×3×3 mesh, without relaxing further. Less the offset, the stress came out, in GPa, as:

```
strain 1          0.3944 0.1477 0.0712 0.0000 0.0025 0.0000
strain 1 reversed -0.4995 -0.1502 -0.0903 0.0000 0.0265 0.0000
```

Divided by the strain's smallest component, 1%, the change in half their difference moves a constant by at most 0.22 GPa.

To test the strain's size, strain 4 was repeated at half of it.

For ε₅ = 0.75%, ε₆ = 0.75%, the points were:

```
point 1
DAV:  10    -0.641611578055E+03    0.82884E-06   -0.40663E-06  3416   0.195E-02
   1 F= -.64161158E+03 E0= -.64161158E+03  d E =-.367537E-55
  in kB      -2.85962    -1.20276   -10.52362    -9.72287     3.15299    -6.48113
  largest force 276.7 meV/Å
point 2
DAV:   9    -0.641631318237E+03   -0.48369E-06   -0.65664E-06  3488   0.226E-02
   1 F= -.64163132E+03 E0= -.64163132E+03  d E =-.236048E-35
  in kB      -3.73518    -3.83699    -4.48132    -2.34357     0.43846    -1.46016
  largest force 25.1 meV/Å
point 3
DAV:  11    -0.641630031510E+03   -0.16687E-05   -0.32201E-06  2680   0.164E-02
   1 F= -.64163003E+03 E0= -.64163003E+03  d E =-.588158E-29
  in kB      -3.85092    -4.31111    -3.46709    -1.54784     0.12979    -1.02219
  largest force 25.5 meV/Å
point 4
DAV:  11    -0.641631831194E+03   -0.66760E-06   -0.11448E-06  2496   0.101E-02
   1 F= -.64163183E+03 E0= -.64163183E+03  d E =-.215945E-25
  in kB      -3.86541    -4.13617    -3.93074    -1.91268     0.27260    -1.21152
  largest force 5.3 meV/Å
point 5
DAV:  14    -0.641631772175E+03   -0.64319E-07   -0.40770E-07  2280   0.801E-03
   1 F= -.64163177E+03 E0= -.64163177E+03  d E =-.113946E-21
  in kB      -3.95093    -4.18979    -3.85867    -1.72188     0.19210    -1.11904
  largest force 7.5 meV/Å
point 6
DAV:  14    -0.641631847099E+03   -0.34212E-07   -0.28943E-07  2236   0.789E-03
   1 F= -.64163185E+03 E0= -.64163185E+03  d E =-.162930E-17
  in kB      -3.90962    -4.16842    -3.92009    -1.78677     0.22477    -1.17647
  largest force 5.1 meV/Å
point 7
DAV:  14    -0.641631809468E+03   -0.34677E-07   -0.37396E-07  2272   0.890E-03
   1 F= -.64163181E+03 E0= -.64163181E+03  d E =-.604194E-14
  in kB      -3.90407    -4.14522    -3.94820    -1.86244     0.24624    -1.17148
  largest force 8.1 meV/Å
point 8
DAV:  14    -0.641631832074E+03   -0.24025E-07   -0.26717E-07  2272   0.802E-03
   1 F= -.64163183E+03 E0= -.64163183E+03  d E =-.162784E-11
  in kB      -3.92127    -4.16274    -3.92972    -1.78801     0.22733    -1.17336
  largest force 4.4 meV/Å
point 9
DAV:  14    -0.641631812162E+03   -0.46348E-07   -0.35931E-07  2272   0.848E-03
   1 F= -.64163181E+03 E0= -.64163181E+03  d E =-.688325-172
  in kB      -3.91327    -4.15135    -3.91180    -1.76274     0.20321    -1.16633
  largest force 6.8 meV/Å
point 10
DAV:  14    -0.641631824317E+03   -0.31352E-07   -0.35180E-07  2296   0.849E-03
   1 F= -.64163182E+03 E0= -.64163182E+03  d E =-.282711-169
  in kB      -3.90905    -4.16473    -3.93381    -1.81305     0.23975    -1.16551
  largest force 5.8 meV/Å
point 11
DAV:  14    -0.641631804487E+03   -0.37347E-07   -0.37923E-07  2260   0.950E-03
   1 F= -.64163180E+03 E0= -.64163180E+03  d E =-.456355-170
  in kB      -3.92371    -4.16079    -3.94205    -1.81741     0.22330    -1.16921
  largest force 6.7 meV/Å
point 12
DAV:  14    -0.641631820593E+03   -0.30414E-07   -0.33614E-07  2256   0.840E-03
   1 F= -.64163182E+03 E0= -.64163182E+03  d E =-.192463-169
  in kB      -3.91688    -4.16916    -3.92559    -1.76890     0.21653    -1.17016
  largest force 5.6 meV/Å
point 13
DAV:  14    -0.641631796577E+03   -0.49600E-07   -0.35118E-07  2248   0.827E-03
   1 F= -.64163180E+03 E0= -.64163180E+03  d E =-.730300-169
  in kB      -3.90757    -4.15673    -3.92602    -1.79305     0.22080    -1.16249
  largest force 6.8 meV/Å
point 14
DAV:  14    -0.641631832368E+03   -0.33207E-07   -0.28711E-07  2260   0.797E-03
   1 F= -.64163183E+03 E0= -.64163183E+03  d E =-.753912-169
  in kB      -3.91815    -4.15656    -3.93703    -1.80405     0.22818    -1.17251
  largest force 6.0 meV/Å
point 15
DAV:  14    -0.641631847472E+03   -0.17164E-07   -0.18425E-07  2224   0.675E-03
   1 F= -.64163185E+03 E0= -.64163185E+03  d E =-.593280-169
  in kB      -3.92387    -4.17230    -3.93575    -1.78834     0.22141    -1.16368
  largest force 4.6 meV/Å
point 16
DAV:  14    -0.641631847552E+03   -0.87311E-09   -0.27968E-08  2112   0.272E-03
   1 F= -.64163185E+03 E0= -.64163185E+03  d E =-.694858-169
  in kB      -3.92839    -4.17665    -3.94036    -1.78839     0.22157    -1.16365
  largest force 2.7 meV/Å
```

For ε₅ = −0.75%, ε₆ = −0.75%, the points were:

```
point 1
DAV:  12    -0.641612336672E+03   -0.16390E-06   -0.35172E-06  2640   0.185E-02
   1 F= -.64161234E+03 E0= -.64161234E+03  d E =-.303671E-58
  in kB      -5.46554    -7.61442     1.87956     9.52859    -3.07937     6.22337
  largest force 265.8 meV/Å
point 2
DAV:   9    -0.641631817704E+03   -0.16567E-06   -0.67303E-06  3640   0.195E-02
   1 F= -.64163182E+03 E0= -.64163182E+03  d E =-.151476E-33
  in kB      -4.17615    -4.69639    -3.78413     2.24394    -0.35594     1.22544
  largest force 25.1 meV/Å
point 3
DAV:  11    -0.641630840648E+03   -0.58182E-06   -0.24582E-06  2504   0.971E-03
   1 F= -.64163084E+03 E0= -.64163084E+03  d E =-.140045E-21
  in kB      -4.06616    -4.23015    -4.76171     1.55298    -0.05635     0.84167
  largest force 19.9 meV/Å
point 4
DAV:  11    -0.641632289430E+03   -0.23202E-06   -0.20670E-06  2496   0.107E-02
   1 F= -.64163229E+03 E0= -.64163229E+03  d E =-.107782E-17
  in kB      -3.78415    -4.12215    -4.11094     1.88563    -0.21599     0.94736
  largest force 8.1 meV/Å
point 5
DAV:  14    -0.641631994011E+03   -0.69660E-07   -0.31079E-07  2288   0.782E-03
   1 F= -.64163199E+03 E0= -.64163199E+03  d E =-.893871E-15
  in kB      -4.12356    -4.38024    -4.87009     1.60621    -0.08609     0.78708
  largest force 14.6 meV/Å
point 6
DAV:  14    -0.641632309871E+03   -0.42302E-07   -0.44261E-07  2296   0.871E-03
   1 F= -.64163231E+03 E0= -.64163231E+03  d E =-.327997E-13
  in kB      -4.13332    -4.46474    -4.50040     1.83192    -0.19196     0.93280
  largest force 7.8 meV/Å
point 7
DAV:  14    -0.641632236012E+03   -0.35900E-07   -0.27334E-07  2208   0.713E-03
   1 F= -.64163224E+03 E0= -.64163224E+03  d E =-.571709E-12
  in kB      -4.19363    -4.48401    -4.56677     1.78943    -0.17462     0.96237
  largest force 8.8 meV/Å
point 8
DAV:  14    -0.641632293073E+03   -0.27103E-07   -0.31436E-07  2160   0.799E-03
   1 F= -.64163229E+03 E0= -.64163229E+03  d E =-.178580E-11
  in kB      -4.16233    -4.49279    -4.51482     1.82113    -0.18943     0.95967
  largest force 7.6 meV/Å
point 9
DAV:  14    -0.641632248972E+03   -0.30057E-07   -0.29389E-07  2280   0.791E-03
   1 F= -.64163225E+03 E0= -.64163225E+03  d E =-.323042E-11
  in kB      -4.14790    -4.48000    -4.50092     1.84600    -0.18410     0.93927
  largest force 7.9 meV/Å
point 10
DAV:  14    -0.641632282077E+03   -0.28522E-07   -0.30138E-07  2288   0.850E-03
   1 F= -.64163228E+03 E0= -.64163228E+03  d E =-.723159E-11
  in kB      -4.15985    -4.47126    -4.50935     1.82728    -0.18254     0.94894
  largest force 5.5 meV/Å
point 11
DAV:  14    -0.641632260768E+03   -0.38803E-07   -0.22856E-07  2240   0.730E-03
   1 F= -.64163226E+03 E0= -.64163226E+03  d E =-.964163E-11
  in kB      -4.17575    -4.48917    -4.51243     1.81893    -0.20038     0.97783
  largest force 6.2 meV/Å
point 12
DAV:  14    -0.641632280374E+03   -0.41284E-07   -0.47080E-07  2288   0.944E-03
   1 F= -.64163228E+03 E0= -.64163228E+03  d E =-.949613E-11
  in kB      -4.14313    -4.48392    -4.49162     1.84750    -0.18910     0.94654
  largest force 7.9 meV/Å
point 13
DAV:  14    -0.641632277805E+03   -0.53158E-07   -0.40764E-07  2240   0.903E-03
   1 F= -.64163228E+03 E0= -.64163228E+03  d E =-.298524-175
  in kB      -4.18123    -4.48683    -4.51141     1.84133    -0.18928     0.95710
  largest force 5.8 meV/Å
point 14
DAV:  14    -0.641632236179E+03   -0.48662E-07   -0.37656E-07  2280   0.950E-03
   1 F= -.64163224E+03 E0= -.64163224E+03  d E =-.242779-175
  in kB      -4.17477    -4.47555    -4.50619     1.82679    -0.20365     0.97338
  largest force 9.4 meV/Å
point 15
DAV:  14    -0.641632273522E+03   -0.54897E-07   -0.53129E-07  2276   0.102E-02
   1 F= -.64163227E+03 E0= -.64163227E+03  d E =-.132305E-10
  in kB      -4.17339    -4.52051    -4.53081     1.82658    -0.20113     0.95264
  largest force 7.5 meV/Å
point 16
DAV:  14    -0.641632262689E+03   -0.55130E-07   -0.39682E-07  2268   0.878E-03
   1 F= -.64163226E+03 E0= -.64163226E+03  d E =-.324112-175
  in kB      -4.15048    -4.48105    -4.50040     1.85576    -0.18788     0.94654
  largest force 7.9 meV/Å
point 17
DAV:  14    -0.641632266619E+03   -0.36416E-07   -0.37959E-07  2232   0.915E-03
   1 F= -.64163227E+03 E0= -.64163227E+03  d E =-.125089-174
  in kB      -4.15763    -4.46527    -4.49146     1.83671    -0.19944     0.95134
  largest force 5.7 meV/Å
point 18
DAV:  14    -0.641632261040E+03   -0.43408E-07   -0.40182E-07  2272   0.972E-03
   1 F= -.64163226E+03 E0= -.64163226E+03  d E =-.135081E-10
  in kB      -4.14652    -4.47878    -4.50621     1.82209    -0.20193     0.95028
  largest force 10.1 meV/Å
point 19
DAV:  14    -0.641632282060E+03   -0.38206E-07   -0.26991E-07  2228   0.835E-03
   1 F= -.64163228E+03 E0= -.64163228E+03  d E =-.833832-175
  in kB      -4.15392    -4.46560    -4.50402     1.82718    -0.18262     0.94898
  largest force 6.0 meV/Å
point 20
DAV:  14    -0.641632282172E+03   -0.64974E-08   -0.43256E-08  2112   0.363E-03
   1 F= -.64163228E+03 E0= -.64163228E+03  d E =-.860285-175
  in kB      -4.16185    -4.47369    -4.51195     1.82741    -0.18290     0.94918
  largest force 3.6 meV/Å
```

Less the offset, the relaxed stress is -0.037 -0.012 -0.036 -0.022 0.116 0.179 GPa, and the opposite strain's -0.013 0.018 0.022 0.018 -0.095 -0.183. Half their difference is -0.012 -0.015 -0.029 -0.020 0.106 0.181 GPa. Doubled, that is -0.023 -0.030 -0.057 -0.040 0.211 0.362 GPa, against the whole strain's -0.019 -0.029 -0.056 -0.041 0.208 0.359. The difference has a part of 0.0019 GPa that is common to the three normal stresses, and at most 0.0030 GPa besides. The first is read as noise in the pressure, which any strain would have, and over a normal strain of 1% it is 0.19 GPa in a constant. The second holds noise as well as any curvature, and over the whole strain's smallest component, 1.5%, it is 0.20 GPa.

### The tensor

A least-squares fit of a tensor with the crystal's symmetry to all these stresses has 7 to spare. It leaves at most 0.39 GPa unexplained in a constant, and a standard deviation of 0.23 GPa. With the atoms relaxed it is, in GPa:

```
    44.6     15.1      8.1      0.0     -1.2      0.0
    15.1     50.1     10.7      0.0     -2.0      0.0
     8.1     10.7     37.0      0.0     -3.8      0.0
     0.0      0.0      0.0     17.0      0.0     -2.7
    -1.2     -2.0     -3.8      0.0     13.9      0.0
     0.0      0.0      0.0     -2.7      0.0     23.9
```

With the atoms clamped it is:

```
   165.2    115.6     73.6      0.0    -17.2      0.0
   115.6    189.5     33.5      0.0    -42.5      0.0
    73.6     33.5    282.8      0.0     83.0      0.0
     0.0      0.0      0.0     47.2      0.0    -41.5
   -17.2    -42.5     83.0      0.0     84.8      0.0
     0.0      0.0      0.0    -41.5      0.0    128.4
```

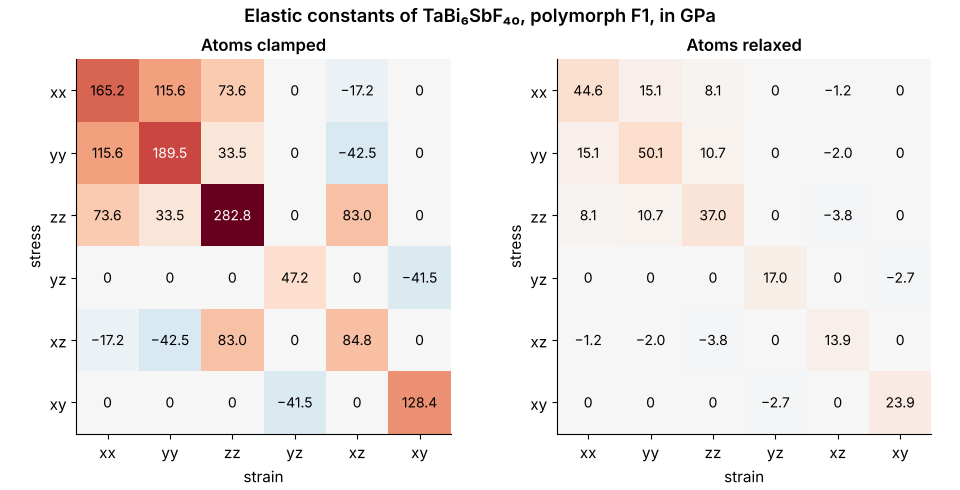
The elastic constants of polymorph F1 in GPa, with the atoms carried along by the strain (left) and after they relax (right). The atoms' own relaxation lowers the six diagonal constants by 64 to 87%.

The error bar of a constant is taken as the root of the summed squares of the fit's scatter, the change with the mesh and the change with the size of the strain, which is √(0.23² + 0.22² + 0.20²) = 0.37 GPa. A constant with an index of 1, 2 or 3 also has the noise in the pressure, which makes √(0.37² + 0.19²) = 0.42 GPa. It covers those alone, as far as the runs here test them. It leaves out the cutoff, the Fourier grids, the limit on forces, the stress left in the unstrained cell, the functional's error and the effect of temperature.

A crystal is mechanically stable if every strain costs energy, which needs all six eigenvalues to be positive in Kelvin's form, where each shear's row and column is multiplied by √2. They are 25.0, 31.7, 32.0, 33.7, 49.8 and 69.0 GPa. It is mechanically stable, since the tensor's least eigenvalue is 25.0 GPa, for a strain in the proportions ε₁ = −0.06, ε₂ = −0.06, ε₃ = 0.41, ε₅ = 1. This tests uniform strains only. The atoms relax within each strained cell's own size and symmetry, so an unstable vibration need not show.

In 1 of the 11 cells the relaxation stopped above the limit on forces, at up to 7 meV/Å.

### A polycrystal's moduli

The compliance is the tensor's inverse. In 1/TPa it is:

```
   25.39    -6.87    -3.54     0.00     0.27     0.00
   -6.87    23.18    -5.06     0.00     1.37     0.00
   -3.54    -5.06    29.99     0.00     7.15     0.00
    0.00     0.00     0.00    60.03     0.00     6.90
    0.27     1.37     7.15     0.00    74.18     0.00
    0.00     0.00     0.00     6.90     0.00    42.59
```

Voigt's bound gives every grain the same strain. With A = C₁₁ + C₂₂ + C₃₃ = 131.7, B = C₁₂ + C₁₃ + C₂₃ = 33.9 and D = C₄₄ + C₅₅ + C₆₆ = 54.8 GPa, the bulk modulus is (A + 2B)/9 = 22.2 GPa and the shear modulus (A − B + 3D)/15 = 17.5 GPa. Reuss's bound gives every grain the same stress. The same sums of the compliance are A′ = 78.56, B′ = -15.47 and D′ = 176.80 per TPa, so the bulk modulus is 1/(A′ + 2B′) = 21.0 GPa and the shear modulus 15/(4A′ − 4B′ + 3D′) = 16.5 GPa.

Hill's means of the two bounds are K = 21.6 GPa and G = 17.0 GPa. Young's modulus is then 9KG/(3K + G) = 40.4 GPa, and Poisson's ratio (3K − 2G)/(6K + 2G) = 0.188. The universal index of anisotropy comes from the ratios of the bounds, as 5 × 17.478/16.547 + 22.157/21.002 − 6 = 0.34, where an isotropic solid has 0.

Pugh's ratio K/G is 1.27. The larger it is, the more easily the crystal shears for its resistance to compression.

### How it depends on direction

Written with four indices, C_ijkl is the entry of Voigt's matrix, and S_ijkl is that of the compliance above, halved for each of its two pairs of indices that is a shear. Along a unit vector n, Young's modulus is 1/(S_ijkl n_i n_j n_k n_l), and the linear compressibility, by which a pressure shortens that direction, is S_ijkk n_i n_j. The shear modulus and Poisson's ratio also depend on a second direction at right angles, so the table has their ranges. The squares of the three sound speeds are the eigenvalues of C_ijkl n_j n_l over the density. The directions are those of the conventional cell.

| direction | Young's modulus (GPa) | linear compressibility (1/TPa) | shear modulus (GPa) | Poisson's ratio | sound speeds (km/s) |
| --- | --- | --- | --- | --- | --- |
| [1 0 0] | 39.4 | 14.98 | 13.5 to 23.5 | 0.14 to 0.27 | 1.54, 2.02, 2.76 |
| [0 1 0] | 43.1 | 11.25 | 16.0 to 24.9 | 0.21 to 0.31 | 1.65, 2.06, 2.92 |
| [0 0 1] | 36.0 | 19.64 | 12.9 to 17.5 | 0.10 to 0.19 | 1.49, 1.76, 2.61 |
| [1 1 0] | 50.8 | 12.39 | 15.4 to 17.0 | 0.13 to 0.24 | 1.63, 1.72, 3.07 |
| [1 0 1] | 28.3 | 23.18 | 16.7 | 0.14 to 0.20 | 1.68, 1.70, 2.35 |
| [1 0 −1] | 37.0 | 13.36 | 16.5 to 23.2 | 0.25 to 0.26 | 1.69, 2.01, 2.73 |
| [0 1 1] | 42.3 | 13.96 | 15.7 to 18.8 | 0.18 to 0.23 | 1.65, 1.84, 2.88 |
| [1 1 1] | 38.1 | 16.38 | 14.5 to 20.0 | 0.11 to 0.26 | 1.58, 1.87, 2.77 |
| [1 1 −1] | 49.9 | 12.35 | 15.5 to 16.9 | 0.07 to 0.32 | 1.63, 1.69, 3.06 |

Over all directions, given as Cartesian unit vectors, Young's modulus runs from 28.0 GPa along (0.52, 0.00, 0.85) to 53.3 GPa along (0.64, 0.75, -0.18), and the linear compressibility runs from 11.25 per TPa along (0.00, 1.00, 0.00) to 23.62 per TPa along (0.45, 0.00, 0.89). The shear modulus runs from 12.9 to 24.9 GPa, and Poisson's ratio from 0.06 to 0.32.

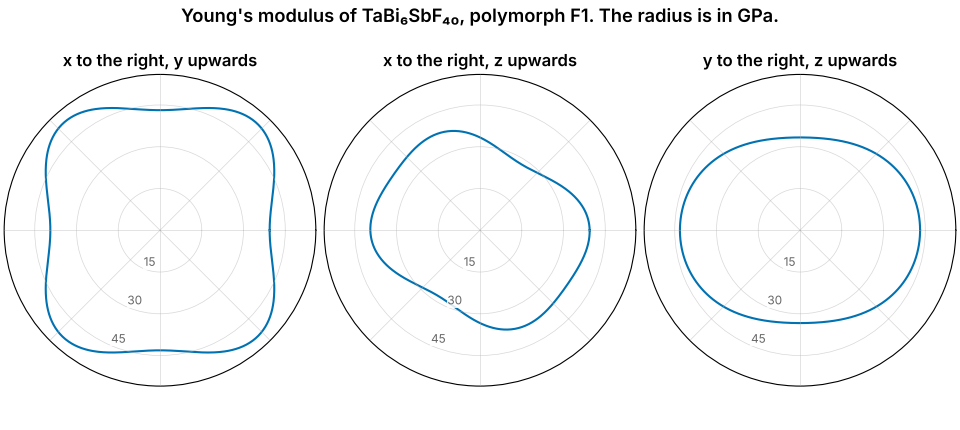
Young's modulus of polymorph F1 along each direction in the three Cartesian planes. An isotropic solid would give three equal circles. Over all directions, in these planes or not, it runs from 28.0 to 53.3 GPa.

### Sound and the Debye temperature

With the standard atomic masses, the cell's 2316.53 u in 655.82 Å³ make a density ρ of 5.865 g/cm³. In a polycrystal the longitudinal speed is √((K + 4G/3)/ρ) = 2.747 km/s and the transverse √(G/ρ) = 1.703 km/s. With these as v_l and v_t, Debye's mean speed is v = [(2/v_t³ + 1/v_l³)/3]^(−1/3) = 1.878 km/s. Averaging the single crystal's own 1/v³ over directions gives 1.863 km/s instead. With 48 atoms in the cell, Debye's wave number is k_D = (6π² N/V)^(1/3) = 1.6304 per Å, and the Debye temperature is ħ k_D v/k_B = 234 K. It governs the lattice's heat capacity at low temperatures, and ignores the optical branches.

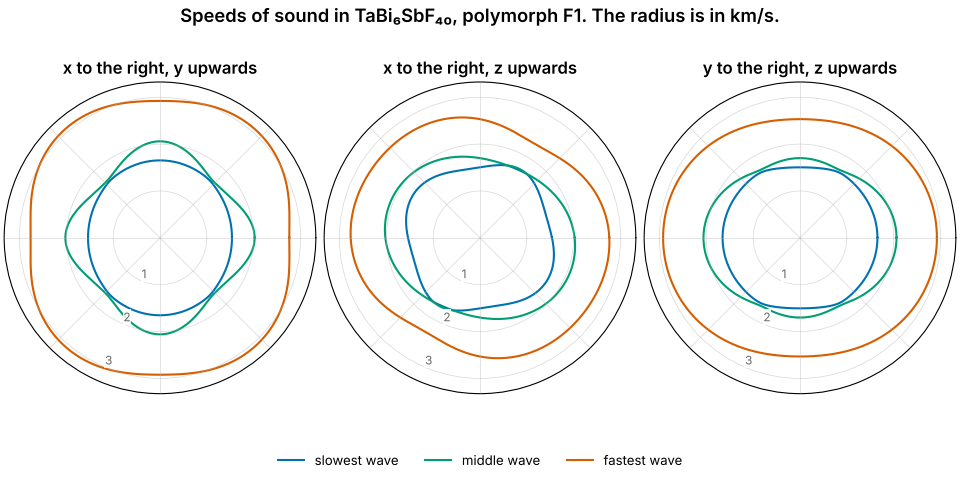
The phase speeds of the three sound waves of polymorph F1 along each direction in the three Cartesian planes. In these planes the slowest falls to 1.49 km/s, and the fastest reaches 3.08 km/s.

For error bars, the working above was repeated on 1,000 tensors. In each, every independent constant was shifted by a Gaussian draw with a standard deviation of 0.37 GPa. The noise in the pressure, 0.19 GPa, was drawn once for all the constants whose indices are both at most 3, and separately for each that has one such index. Half the range that holds the middle 68% of the results gives K = 21.6 ± 0.2 GPa, G = 17.0 ± 0.2 GPa, a Young's modulus of 40.4 ± 0.3 GPa, a Poisson's ratio of 0.188 ± 0.004, a longitudinal speed of 2.75 ± 0.01 km/s, a transverse speed of 1.70 ± 0.01 km/s and a Debye temperature of 234 ± 1 K. These leave out the uncertainty of Hill's mean itself, which the bounds put within ±0.6 GPa for K and ±0.5 GPa for G.

### Films

A film that is held to a substrate has an equal strain e in its plane and no stress on its faces. Its energy per volume is M e², where M is the plane's biaxial modulus, and its strain along the normal is proportional to e. The tensor gives these for the low-index planes:

| plane | biaxial modulus (GPa) | normal strain over e | energy at a misfit of 2% (meV/atom) |
| --- | --- | --- | --- |
| (1 0 0) | 50.1 | -0.48 | 1.7 |
| (0 1 0) | 42.3 | -0.51 | 1.4 |
| (0 0 1) | 57.6 | -0.50 | 2.0 |
| (1 1 0) | 53.8 | -0.34 | 1.8 |
| (1 0 1) | 54.9 | -0.66 | 1.9 |
| (1 0 −1) | 43.3 | -0.60 | 1.5 |
| (0 1 1) | 52.7 | -0.47 | 1.8 |
| (1 1 1) | 54.2 | -0.57 | 1.8 |
| (1 1 −1) | 48.7 | -0.44 | 1.7 |

### How far to trust it

These are the constants of a perfect crystal at 0 K without vibrations. Warming usually softens a crystal, and pores soften a polycrystal much more. No error bar here covers the functional's own error. The cell has no centre of inversion, so a strain may polarise it. These constants are at zero electric field, and the sound speeds leave out the stiffening that such a polarisation would bring.

## Compression and biaxial strain of TaBi6SbF40, polymorph F1

The elastic constants hold for small strains. These calculations go further, to see how the crystal stiffens under pressure, which of its bonds give way, and what it would cost to hold it to a substrate. They also follow its gap.

This polymorph has several orderings, and the values are for one of them: F1-3, 48 atoms in Cm, standing for 36% of the weight at 300 K.

### The set-up

The settings and the unstrained structure are those of the elastic constants: VASP with plane waves up to 600 eV and r²SCAN+rVV10, in a cell of 48 atoms with a 2×2×2 k-mesh. There is no spin polarisation or spin–orbit coupling. Normal stresses first have the finite basis's offset taken off, which the strained cells put at 0.430 GPa, with tension positive, times the unstrained volume over the cell's own. The unstrained cell keeps a stress of -0.015 0.011 -0.003 0.000 0.012 0.000 GPa, with tension positive and in the order xx, yy, zz, yz, xz, xy. All pressures, stresses and energies here are counted from the unstrained cell's. A gap is the least over the k-mesh and the two k-points at which an earlier k-mesh had its band edges, so an edge that moved elsewhere, or to another k-point that was equivalent before the strain, would be missed. The k-points are in the calculated cell's reciprocal vectors. A relaxation starts from a guess in the open learned potential PET-OMat, as far as that stays near the start, and DFT takes it to forces under 10 meV/Å, or 20 after eight points. One that doesn't get there may end by repeating its best geometry. For each point the listings have VASP's last cycle, its energy in eV and its stress, and then the largest force. The stress is in kbar, in the order xx, yy, zz, xy, yz, zx, and is positive in compression, so a tenth of the mean of the first three is a pressure in GPa. The unstrained cell's last point was:

```
DAV:  14    -0.641636230777E+03   -0.36162E-08   -0.25810E-08  1536   0.241E-03
   1 F= -.64163623E+03 E0= -.64163623E+03  d E =-.557138E-80
  in kB      -4.14503    -4.40121    -4.26319     0.00000     0.00000    -0.11793
```

The levels, in eV, are:

```
on the mesh  k = 0.5000 0.5000 0.5000  highest filled -2.5156  lowest empty 0.5028
on the mesh  k = 0.0000 0.0000 0.0000  highest filled -2.5406  lowest empty 0.0845
at an edge   k = -0.3333 0.3333 0.3333  highest filled -2.5213  lowest empty 0.4070
at an edge   k = 0.0000 0.0000 0.0000  highest filled -2.5406  lowest empty 0.0844
```

The gap is 0.0844 − (-2.5156) = 2.6000 eV.

### Under pressure

At each pressure the cell and the atoms relax to the least enthalpy, E + PV. The cell keeps its atoms and whatever symmetry it has, so a transition that needs a larger or less symmetric one would not show. Space groups are those found within 0.01 Å.

At a target of 1.50 GPa the points were:

```
point 1
DAV:  10    -0.641568553215E+03    0.71210E-06   -0.17215E-06  2216   0.146E-02
   1 F= -.64156855E+03 E0= -.64156855E+03  d E =-.516830E-60
  in kB       5.61408     5.69232     5.49933     0.00000     0.00000    -0.07738
  largest force 18.6 meV/Å
point 2
DAV:  11    -0.641504769472E+03    0.86335E-06   -0.20130E-06  1832   0.211E-02
   1 F= -.64150477E+03 E0= -.64150477E+03  d E =-.149251E-35
  in kB      10.05284     9.77313     9.94570     0.00000     0.00000    -0.13820
  largest force 15.5 meV/Å
point 3
DAV:   9    -0.641478265137E+03   -0.16751E-06   -0.48433E-06  2504   0.210E-02
   1 F= -.64147827E+03 E0= -.64147827E+03  d E =-.361806E-58
  in kB      10.97124    10.90738    10.87106     0.00000     0.00000    -0.06341
  largest force 11.2 meV/Å
point 4
DAV:   9    -0.641480843793E+03   -0.10208E-05   -0.85023E-06  2552   0.162E-02
   1 F= -.64148084E+03 E0= -.64148084E+03  d E =-.356446E-40
  in kB      10.92357    10.61516    10.80750     0.00000     0.00000    -0.12738
  largest force 3.3 meV/Å
```

The last point's cell, positions and forces are:

```
  volume of cell :      619.87
      direct lattice vectors                 reciprocal lattice vectors
     4.663452640 -7.031315214 -0.021916277     0.107311579 -0.071110452  0.020188908
     4.663452640  7.031315214 -0.021916277     0.107311579  0.071110452  0.020188908
    -1.779832978  0.000000000  9.460476333     0.000497199 -0.000000000  0.105796463

 POSITION                                       TOTAL-FORCE (eV/Angst)
 -----------------------------------------------------------------------------------
      3.42688     -4.88077      0.52674         0.001132     -0.001156      0.001426
      2.53500     -2.17554      5.26492         0.001601      0.000170      0.001985
      5.15261      0.72401      4.02979        -0.000961     -0.000409     -0.000386
     -0.39472     -0.72722      8.78035         0.000175      0.001858     -0.000316
      6.75986      0.77056      7.63902        -0.000406      0.000195      0.000513
      2.98936     -0.78587      2.93378        -0.000873     -0.001448      0.001091
      4.54357      1.98475      6.38643         0.000652      0.000667     -0.000473
      5.43012      5.03116      1.64189        -0.000239     -0.001529     -0.002945
      2.09641     -0.78316      7.66093        -0.000406     -0.000195      0.000513
      5.48394     -0.79657      1.72122        -0.000052     -0.000362     -0.001315
      3.25777      0.70498      0.63772         0.000671     -0.000485      0.000474
      4.26873      0.71462      8.75843         0.000175     -0.001858     -0.000316
      1.97521      2.10036      7.78850        -0.000521      0.000866      0.002046
      2.03444     -3.52196      7.60559        -0.000259     -0.000000      0.000622
      4.21052      3.50936      8.74566         0.002751      0.000000      0.000268
      5.44699     -3.52196      1.91586        -0.001113      0.000000      0.001241
      2.89604      2.11207      3.01024        -0.001557      0.000979      0.001150
      3.42688     -2.16315      0.52674         0.001132      0.001156      0.001426
      4.54357      5.03397      6.38643         0.000652     -0.000667     -0.000473
      4.14387     -2.20866      8.86487        -0.001441     -0.000067     -0.002748
      2.39894      0.69843      5.33072        -0.000351     -0.001805     -0.000076
      7.92122     -0.71758      0.61580         0.000671      0.000485      0.000474
      4.14387     -4.83526      8.86487        -0.001441      0.000067     -0.002748
      5.04452     -2.18316      4.13099        -0.000299     -0.000224     -0.000378
      2.34845      3.50936      5.29212        -0.001945     -0.000000     -0.000564
      3.24853      3.50936      0.57252        -0.001741     -0.000000     -0.000919
      0.82048      0.78397      1.74314        -0.000052      0.000362     -0.001315
      4.59652     -0.79479      6.47002         0.000442      0.000366     -0.001616
      7.65281      0.77327      2.91186        -0.000873      0.001448      0.001091
     -0.06693      0.78219      6.49193         0.000442     -0.000366     -0.001616
      7.06239     -0.71103      5.30881        -0.000351      0.001805     -0.000076
      0.48916     -0.73661      4.05171        -0.000961      0.000409     -0.000386
      2.91154     -3.52196      2.87024        -0.002098     -0.000000      0.001636
      2.89604      4.90664      3.01024        -0.001557     -0.000979      0.001150
      4.59861     -3.52196      6.62762        -0.000583     -0.000000      0.000283
      5.07847      3.50936      4.02914         0.003270      0.000000      0.000677
      2.53500     -4.86837      5.26492         0.001601     -0.000170      0.001985
      1.97521      4.91835      7.78850        -0.000521     -0.000866      0.002046
      5.04452     -4.86076      4.13099        -0.000299      0.000224     -0.000378
      5.43012      1.98756      1.64189        -0.000239      0.001529     -0.002945
      0.85541      3.50936      8.26799        -0.000781     -0.000000      0.001898
      1.81195      3.50936      3.50041         0.000623     -0.000000      0.000594
      6.57950      3.50936      1.15925         0.002416     -0.000000     -0.000806
      5.68486      3.50936      5.90260        -0.000029     -0.000000     -0.001213
      2.87834     -0.49719      9.43282         0.000215      0.002513     -0.000266
      2.87834     -6.54673      9.43282         0.000215     -0.002513     -0.000266
      3.79929     -6.51110      4.70220         0.001554     -0.001947     -0.000025
      3.79929     -0.53281      4.70220         0.001554      0.001947     -0.000025
 -----------------------------------------------------------------------------------
    total drift:                                0.006371     -0.000508      0.017617
```

The levels, in eV, are:

```
on the mesh  k = 0.5000 0.5000 0.5000  highest filled -1.9751  lowest empty 1.0408
on the mesh  k = 0.0000 0.0000 0.0000  highest filled -2.0046  lowest empty 0.5727
at an edge   k = -0.3333 0.3333 0.3333  highest filled -1.9846  lowest empty 0.9348
at an edge   k = 0.0000 0.0000 0.0000  highest filled -2.0045  lowest empty 0.5727
```

The gap is 0.5727 − (-1.9751) = 2.5478 eV.

At a target of 4.00 GPa the points were:

```
point 1
DAV:  10    -0.641219200221E+03    0.15702E-06   -0.16619E-06  2136   0.138E-02
   1 F= -.64121920E+03 E0= -.64121920E+03  d E =-.747925E-27
  in kB      23.20176    24.43767    23.18275     0.00000     0.00000     0.15012
  largest force 46.3 meV/Å
point 2
DAV:  11    -0.640945135258E+03    0.54348E-06   -0.27738E-06  2008   0.232E-02
   1 F= -.64094514E+03 E0= -.64094514E+03  d E =-.928518-132
  in kB      33.95798    33.63051    34.34517     0.00000     0.00000    -0.10607
  largest force 56.3 meV/Å
point 3
DAV:  11    -0.640784346468E+03    0.95737E-07   -0.34370E-06  2176   0.204E-02
   1 F= -.64078435E+03 E0= -.64078435E+03  d E =-.154985-122
  in kB      38.84021    39.14112    38.16951     0.00000     0.00000    -0.02292
  largest force 60.4 meV/Å
point 4
DAV:  10    -0.640895573956E+03   -0.58897E-06   -0.27039E-06  2144   0.324E-02
   1 F= -.64089557E+03 E0= -.64089557E+03  d E =-.208049E-80
  in kB      35.59109    35.34668    35.42164     0.00000     0.00000    -0.15037
  largest force 7.8 meV/Å
```

The last point's cell, positions and forces are:

```
  volume of cell :      584.67
      direct lattice vectors                 reciprocal lattice vectors
     4.583709907 -6.919678631 -0.041768976     0.109275082 -0.072257691  0.021194610
     4.583709907  6.919678631 -0.041768976     0.109275082  0.072257691  0.021194610
    -1.790825381  0.000000000  9.233130107     0.000988681 -0.000000000  0.108497394

 POSITION                                       TOTAL-FORCE (eV/Angst)
 -----------------------------------------------------------------------------------
      3.36888     -4.80828      0.50496         0.001328     -0.001471      0.000432
      2.46769     -2.13815      5.13097         0.000640      0.000708      0.000729
      5.07133      0.75176      3.90215         0.002641      0.002328     -0.001763
     -0.39686     -0.75709      8.55812         0.004875     -0.003403     -0.002778
      6.59859      0.74728      7.37810        -0.002386     -0.000130     -0.003970
      2.90797     -0.76340      2.80815        -0.002086     -0.000710     -0.004131
      4.40259      1.92220      6.20724        -0.000342     -0.002393      0.000393
      5.29881      4.98031      1.57721         0.000056      0.000035     -0.002397
      2.01488     -0.75968      7.41987        -0.002386      0.000130     -0.003970
      5.38917     -0.77226      1.70480         0.001467      0.001899      0.001997
      3.15716      0.72589      0.60907        -0.005192      0.004798      0.003397
      4.18685      0.74469      8.51635         0.004875      0.003403     -0.002778
      1.94272      2.04219      7.57442        -0.000221      0.000320      0.001141
      1.97195     -3.46604      7.45519         0.002327      0.000000      0.004419
      4.07329      3.45364      8.46703         0.001463     -0.000000     -0.002999
      5.35060     -3.46604      1.78993        -0.000843     -0.000000      0.000200
      2.86261      2.04577      2.91543        -0.000355      0.001234     -0.000079
      3.36888     -2.12380      0.50496         0.001328      0.001471      0.000432
      4.40259      4.98508      6.20724        -0.000342      0.002393      0.000393
      4.03710     -2.16719      8.62693        -0.002062      0.000976     -0.000983
      2.29430      0.71592      5.19302        -0.003936      0.002623      0.003885
      7.74087     -0.73829      0.56730        -0.005192     -0.004798      0.003397
      4.03710     -4.76489      8.62693        -0.002062     -0.000976     -0.000983
      4.94106     -2.14825      4.00713        -0.000320     -0.000515     -0.000307
      2.33582      3.45364      5.18501        -0.000617      0.000000      0.001374
      3.24043      3.45364      0.57488         0.001461      0.000000      0.002239
      0.80546      0.75986      1.74657         0.001467     -0.001899      0.001997
      4.50061     -0.77424      6.33915         0.000976      0.000819      0.002974
      7.49168      0.75100      2.76638        -0.002086      0.000710     -0.004131
     -0.08310      0.76184      6.38092         0.000976     -0.000819      0.002974
      6.87801     -0.72832      5.15125        -0.003936     -0.002623      0.003885
      0.48762     -0.76416      3.94392         0.002641     -0.002328     -0.001763
      2.85865     -3.46604      2.83402         0.000914      0.000000      0.005921
      2.86261      4.86151      2.91543        -0.000355     -0.001234     -0.000079
      4.49270     -3.46604      6.38875        -0.001959     -0.000000     -0.002247
      4.94722      3.45364      3.86311         0.001551     -0.000000     -0.003623
      2.46769     -4.79392      5.13097         0.000640     -0.000708      0.000729
      1.94272      4.86509      7.57442        -0.000221     -0.000320      0.001141
      4.94106     -4.78383      4.00713        -0.000320      0.000515     -0.000307
      5.29881      1.92697      1.57721         0.000056     -0.000035     -0.002397
      0.82492      3.45364      8.04741         0.001260      0.000000      0.000784
      1.78867      3.45364      3.39509         0.000118     -0.000000     -0.000510
      6.44462      3.45364      1.10946        -0.001257     -0.000000     -0.003643
      5.53697      3.45364      5.74089        -0.000127     -0.000000     -0.003964
      2.78808     -0.45116      9.18899         0.000770     -0.006941      0.001382
      2.78808     -6.48092      9.18899         0.000770      0.006941      0.001382
      3.71267     -6.43875      4.57357         0.002002      0.003480      0.001102
      3.71267     -0.49333      4.57357         0.002002     -0.003480      0.001102
 -----------------------------------------------------------------------------------
    total drift:                                0.011987      0.000587     -0.003423
```

The levels, in eV, are:

```
on the mesh  k = 0.5000 0.5000 0.5000  highest filled -1.3773  lowest empty 1.6583
on the mesh  k = 0.0000 0.0000 0.0000  highest filled -1.3979  lowest empty 1.1324
at an edge   k = -0.3333 0.3333 0.3333  highest filled -1.3880  lowest empty 1.5383
at an edge   k = 0.0000 0.0000 0.0000  highest filled -1.3979  lowest empty 1.1324
```

The gap is 1.1324 − (-1.3773) = 2.5097 eV.

At a target of 7.00 GPa the points were:

```
point 1
DAV:  12    -0.639858654213E+03    0.89294E-06   -0.82393E-07  1984   0.157E-02
   1 F= -.63985865E+03 E0= -.63985865E+03  d E =-.163510-131
  in kB      41.01911    59.57089    36.80878     0.00000     0.00000    -1.98610
  largest force 564.9 meV/Å
point 2
DAV:  10    -0.639907308817E+03   -0.12067E-05   -0.69878E-06  2680   0.280E-02
   1 F= -.63990731E+03 E0= -.63990731E+03  d E =-.741124-165
  in kB      54.47274    66.45974    49.91522     0.00000     0.00000    -3.53915
  largest force 201.8 meV/Å
point 3
DAV:  10    -0.639725336176E+03    0.92911E-06   -0.31407E-06  2288   0.214E-02
   1 F= -.63972534E+03 E0= -.63972534E+03  d E =-.392926-162
  in kB      61.82270    67.90673    58.98498     0.00000     0.00000    -1.44927
  largest force 80.4 meV/Å
point 4
DAV:  10    -0.639553273448E+03   -0.54896E-06   -0.76602E-06  2816   0.242E-02
   1 F= -.63955327E+03 E0= -.63955327E+03  d E =-.179527-141
  in kB      62.85080    66.80236    60.68559     0.00000     0.00000     0.89602
  largest force 157.9 meV/Å
point 5
DAV:  10    -0.639413464842E+03   -0.87585E-06   -0.50158E-06  2432   0.232E-02
   1 F= -.63941346E+03 E0= -.63941346E+03  d E =-.986266-123
  in kB      70.56905    64.95832    75.61901     0.00000     0.00000     1.75893
  largest force 153.1 meV/Å
point 6
DAV:  10    -0.639583300721E+03   -0.11520E-05   -0.30085E-06  2160   0.186E-02
   1 F= -.63958330E+03 E0= -.63958330E+03  d E =-.190710E-95
  in kB      65.02326    64.86516    65.26690     0.00000     0.00000     0.26683
  largest force 89.1 meV/Å
point 7
DAV:  10    -0.639607257012E+03    0.17660E-05   -0.17178E-06  1984   0.162E-02
   1 F= -.63960726E+03 E0= -.63960726E+03  d E =-.360246E-85
  in kB      64.49488    64.98504    64.12494     0.00000     0.00000     0.14210
  largest force 180.7 meV/Å
point 8
DAV:  10    -0.639588750541E+03    0.46595E-06   -0.92336E-07  1888   0.130E-02
   1 F= -.63958875E+03 E0= -.63958875E+03  d E =-.124433E-88
  in kB      64.94260    65.18603    65.21868     0.00000     0.00000     0.26205
  largest force 14.8 meV/Å
point 9
DAV:   8    -0.639600531158E+03   -0.13097E-06   -0.39610E-06  2224   0.228E-02
   1 F= -.63960053E+03 E0= -.63960053E+03  d E =-.133562E-86
  in kB      64.70739    65.28250    64.50199     0.00000     0.00000     0.30321
  largest force 34.0 meV/Å
point 10
DAV:   8    -0.639607040399E+03   -0.19559E-06   -0.27416E-06  2160   0.196E-02
   1 F= -.63960704E+03 E0= -.63960704E+03  d E =-.380567E-86
  in kB      64.57684    64.98435    64.51312     0.00000     0.00000     0.16221
  largest force 78.0 meV/Å
point 11
DAV:   9    -0.639624256931E+03   -0.72265E-06   -0.31021E-06  2136   0.233E-02
   1 F= -.63962426E+03 E0= -.63962426E+03  d E =-.457383E-88
  in kB      64.43367    64.61883    64.59438     0.00000     0.00000    -0.04294
  largest force 49.8 meV/Å
point 12
DAV:   9    -0.639637994395E+03   -0.77263E-06   -0.42982E-06  2400   0.226E-02
   1 F= -.63963799E+03 E0= -.63963799E+03  d E =-.929392E-98
  in kB      64.49197    64.92197    64.88927     0.00000     0.00000     0.19703
  largest force 40.6 meV/Å
point 13
DAV:   9    -0.639661739644E+03   -0.13201E-05   -0.16726E-05  4000   0.413E-02
   1 F= -.63966174E+03 E0= -.63966174E+03  d E =-.126069-113
  in kB      64.39387    65.67978    64.95287     0.00000     0.00000     0.44323
  largest force 97.7 meV/Å
point 14
DAV:  10    -0.639699857317E+03    0.19379E-06   -0.14621E-05  3344   0.288E-02
   1 F= -.63969986E+03 E0= -.63969986E+03  d E =-.539694-151
  in kB      63.44782    66.63789    64.77310     0.00000     0.00000     0.86408
  largest force 180.7 meV/Å
point 15
DAV:  10    -0.639735553926E+03    0.10999E-05   -0.12271E-05  3224   0.302E-02
   1 F= -.63973555E+03 E0= -.63973555E+03  d E =-.495790E-18
  in kB      63.32687    68.07183    65.26510     0.00000     0.00000     1.24787
  largest force 262.9 meV/Å
point 16
DAV:  10    -0.639789991890E+03   -0.61213E-07   -0.20919E-05  4112   0.413E-02
   1 F= -.63978999E+03 E0= -.63978999E+03  d E =-.100430E-38
  in kB      65.55875    67.30317    68.72258     0.00000     0.00000     2.98264
  largest force 256.9 meV/Å
point 17
DAV:  10    -0.639809145907E+03   -0.99819E-06   -0.21623E-06  2168   0.212E-02
   1 F= -.63980915E+03 E0= -.63980915E+03  d E =-.138600E-16
  in kB      61.79938    70.35954    59.74975     0.00000     0.00000    -2.29428
  largest force 637.7 meV/Å
point 18
DAV:   9    -0.639844420474E+03   -0.26212E-06   -0.96685E-06  3032   0.290E-02
   1 F= -.63984442E+03 E0= -.63984442E+03  d E =-.975469E-31
  in kB      65.14809    67.20128    66.15904     0.00000     0.00000     1.23831
  largest force 134.1 meV/Å
point 19
DAV:   9    -0.639890514990E+03    0.67885E-06   -0.59199E-06  2608   0.226E-02
   1 F= -.63989051E+03 E0= -.63989051E+03  d E =-.229203E-19
  in kB      63.42212    65.51755    64.31742     0.00000     0.00000    -0.08701
  largest force 301.2 meV/Å
point 20
DAV:  11    -0.639909580878E+03    0.73342E-08   -0.27814E-06  2056   0.133E-02
   1 F= -.63990958E+03 E0= -.63990958E+03  d E =-.200751E-28
  in kB      67.17295    67.99713    62.86393     0.00000     0.00000    -0.38073
  largest force 235.2 meV/Å
point 21
DAV:  10    -0.639914782928E+03    0.80474E-06   -0.60298E-06  2240   0.221E-02
   1 F= -.63991478E+03 E0= -.63991478E+03  d E =-.293137E-27
  in kB      65.16293    63.87438    65.07237     0.00000     0.00000    -0.37339
  largest force 161.3 meV/Å
point 22
DAV:   8    -0.639908803890E+03   -0.18138E-05   -0.10143E-05  3192   0.353E-02
   1 F= -.63990880E+03 E0= -.63990880E+03  d E =-.709145E-23
  in kB      64.91178    65.51321    65.18266     0.00000     0.00000    -0.31427
  largest force 124.4 meV/Å
point 23
DAV:   9    -0.639916833907E+03   -0.49989E-06   -0.12764E-05  3440   0.208E-02
   1 F= -.63991683E+03 E0= -.63991683E+03  d E =-.134206E-22
  in kB      64.75102    64.87066    65.20164     0.00000     0.00000     0.09692
  largest force 79.8 meV/Å
point 24
DAV:  10    -0.639925262741E+03    0.61658E-06   -0.17739E-06  1856   0.164E-02
   1 F= -.63992526E+03 E0= -.63992526E+03  d E =-.141470E-24
  in kB      65.41161    65.00881    63.98713     0.00000     0.00000    -0.49164
  largest force 109.8 meV/Å
point 25
DAV:   8    -0.639918817379E+03    0.11572E-05   -0.83200E-06  2776   0.326E-02
   1 F= -.63991882E+03 E0= -.63991882E+03  d E =-.567899E-23
  in kB      65.46226    64.98488    65.06573     0.00000     0.00000    -0.05556
  largest force 37.8 meV/Å
point 26
DAV:   8    -0.639919287374E+03    0.18489E-05   -0.78863E-06  2880   0.258E-02
   1 F= -.63991929E+03 E0= -.63991929E+03  d E =-.276111E-21
  in kB      64.59165    64.73225    65.19810     0.00000     0.00000    -0.22594
  largest force 45.2 meV/Å
point 27
DAV:   8    -0.639919500145E+03    0.20433E-06   -0.28281E-06  2264   0.190E-02
   1 F= -.63991950E+03 E0= -.63991950E+03  d E =-.463628E-21
  in kB      65.20206    64.97068    64.93233     0.00000     0.00000    -0.10236
  largest force 22.8 meV/Å
point 28
DAV:   8    -0.639921475975E+03    0.37213E-06   -0.60555E-06  2720   0.196E-02
   1 F= -.63992148E+03 E0= -.63992148E+03  d E =-.400465E-20
  in kB      64.82409    64.87280    64.88205     0.00000     0.00000    -0.11427
  largest force 34.7 meV/Å
point 29
DAV:   7    -0.639919961803E+03    0.11750E-05   -0.44548E-06  2224   0.202E-02
   1 F= -.63991996E+03 E0= -.63991996E+03  d E =-.129016E-19
  in kB      65.16063    64.97157    65.07655     0.00000     0.00000    -0.10897
  largest force 15.7 meV/Å
point 30
DAV:   7    -0.639920590815E+03    0.11130E-05   -0.62690E-06  2432   0.207E-02
   1 F= -.63992059E+03 E0= -.63992059E+03  d E =-.805633E-19
  in kB      64.97254    64.88912    65.15687     0.00000     0.00000    -0.04764
  largest force 29.4 meV/Å
point 31
DAV:   7    -0.639919961864E+03    0.14802E-05   -0.71477E-06  2512   0.213E-02
   1 F= -.63991996E+03 E0= -.63991996E+03  d E =-.353713E-18
  in kB      65.11929    64.92405    65.03464     0.00000     0.00000    -0.11080
  largest force 13.9 meV/Å
```

The last point's cell, positions and forces are:

```
  volume of cell :      555.75
      direct lattice vectors                 reciprocal lattice vectors
     4.520862720 -6.813703269 -0.058336924     0.110884102 -0.073381534  0.022143862
     4.520862720  6.813703269 -0.058336924     0.110884102  0.073381534  0.022143862
    -1.806121542  0.000000000  9.044048843     0.001430474 -0.000000000  0.110855616

 POSITION                                       TOTAL-FORCE (eV/Angst)
 -----------------------------------------------------------------------------------
      3.33088     -4.74091      0.48526         0.002135      0.000706      0.005695
      2.42013     -2.10277      5.01920        -0.004709     -0.000219     -0.002806
      5.01414      0.76927      3.78451         0.000546     -0.000034      0.000045
     -0.39405     -0.77444      8.35907        -0.007749      0.007701      0.008555
      6.46760      0.72797      7.16565         0.001964      0.003075     -0.001286
      2.84284     -0.74922      2.70858        -0.001793     -0.001759     -0.000542
      4.29187      1.86220      6.03482        -0.002435     -0.000777      0.005160
      5.19531      4.93127      1.49334         0.000305     -0.001941      0.007599
      1.94674     -0.74018      7.22399         0.001964     -0.003075     -0.001286
      5.31005     -0.75474      1.68979         0.003602     -0.001714     -0.001726
      3.06365      0.73453      0.59780         0.001324      0.003010      0.000238
      4.12682      0.76223      8.30073        -0.007749     -0.007701      0.008555
      1.90805      1.98806      7.42606         0.002129      0.002435     -0.012004
      1.91764     -3.41296      7.32025         0.001038      0.000000      0.007597
      3.97376      3.40075      8.21805        -0.004775     -0.000000      0.003246
      5.27155     -3.41296      1.69347         0.005203      0.000000     -0.001275
      2.83101      1.98149      2.85698        -0.000874     -0.001017     -0.004731
      3.33088     -2.08501      0.48526         0.002135     -0.000706      0.005695
      4.29187      4.93929      6.03482        -0.002435      0.000777      0.005160
      3.93367     -2.12731      8.43068         0.002510     -0.002706     -0.003349
      2.20114      0.72326      5.08670        -0.002077     -0.000612     -0.000859
      7.58452     -0.74674      0.53946         0.001324     -0.003010      0.000238
      3.93367     -4.69861      8.43068         0.002510      0.002706     -0.003349
      4.85100     -2.11568      3.90520        -0.000890     -0.001597      0.000646
      2.31112      3.40075      5.10744         0.005026      0.000000     -0.001129
      3.21333      3.40075      0.59666         0.007120     -0.000000     -0.004906
      0.78919      0.74253      1.74813         0.003602      0.001714     -0.001726
      4.42324     -0.76288      6.22789        -0.003236     -0.002098      0.001885
      7.36370      0.73701      2.65024        -0.001793      0.001759     -0.000542
     -0.09763      0.75067      6.28623        -0.003236      0.002098      0.001885
      6.72200     -0.73547      5.02837        -0.002077      0.000612     -0.000859
      0.49328     -0.78148      3.84285         0.000546      0.000034      0.000045
      2.80921     -3.41296      2.79639        -0.004001      0.000000     -0.004172
      2.83101      4.82000      2.85698        -0.000874      0.001017     -0.004731
      4.41057     -3.41296      6.19830         0.002231     -0.000000     -0.002749
      4.85167      3.40075      3.71065        -0.004955     -0.000000      0.003539
      2.42013     -4.72314      5.01920        -0.004709      0.000219     -0.002806
      1.90805      4.81344      7.42606         0.002129     -0.002435     -0.012004
      4.85100     -4.71024      3.90520        -0.000890      0.001597      0.000646
      5.19531      1.87022      1.49334         0.000305      0.001941      0.007599
      0.78328      3.40075      7.88050         0.002206     -0.000000     -0.003955
      1.76242      3.40075      3.31658        -0.001731      0.000000     -0.001490
      6.34756      3.40075      1.05227         0.000519      0.000000      0.007594
      5.42438      3.40075      5.59298        -0.002955      0.000000     -0.000340
      4.51624     -0.39736     -0.05604         0.010645      0.001881     -0.002175
      4.51624     -6.42855     -0.05604         0.010645     -0.001881     -0.002175
      3.64455     -6.37522      4.46759        -0.003860      0.003317     -0.001326
      3.64455     -0.45069      4.46759        -0.003860     -0.003317     -0.001326
 -----------------------------------------------------------------------------------
    total drift:                               -0.000233      0.000828     -0.003528
```

The levels, in eV, are:

```
on the mesh  k = 0.5000 0.5000 0.5000  highest filled -0.8258  lowest empty 2.2394
on the mesh  k = 0.0000 0.0000 0.0000  highest filled -0.8339  lowest empty 1.6503
at an edge   k = -0.3333 0.3333 0.3333  highest filled -0.8336  lowest empty 2.0996
at an edge   k = 0.0000 0.0000 0.0000  highest filled -0.8339  lowest empty 1.6503
```

The gap is 1.6503 − (-0.8258) = 2.4761 eV.

Together, the points are:

| pressure (GPa) | volume (Å³/atom) | energy (meV/atom) | a, b, c (Å) | space group | gap (eV) | Bi–F (Å) | Sb–F (Å) | Ta–F (Å) |
| --- | --- | --- | --- | --- | --- | --- | --- | --- |
| 0.000 | 13.663 | 0.00 | 9.4877, 14.2643, 9.8498 | Cm | 2.600 | 2.0293 | 1.9122 | 1.9269 |
| 1.530 | 12.914 | 3.24 | 9.3270, 14.0626, 9.6264 | Cm | 2.548 | 2.0255 | 1.9091 | 1.9237 |
| 4.025 | 12.181 | 15.43 | 9.1678, 13.8394, 9.4052 | Cm | 2.510 | 2.0199 | 1.9044 | 1.9189 |
| 7.007 | 11.578 | 35.76 | 9.0425, 13.6274, 9.2226 | Cm | 2.476 | 2.0149 | 1.8993 | 1.9137 |

By 7.01 GPa the crystal's lengths have changed by -5.37% on average, and its mean bond lengths by -0.71% for Bi–F, -0.68% for Sb–F and -0.69% for Ta–F. The columns of bonds follow the same pairs of atoms at every pressure, those that at rest are within 1.2 times an atom's nearest distance and under 1 Å longer than the sum of the covalent radii, or else under 1.1 times that sum, counting only a cation's distances to anions. No kind of bond shortens nearly as much as the cell, so the volume is lost largely by bending or from the spaces between the polyhedra.

The Birch–Murnaghan equation of third order is P = (3K/2)(x⁷ − x⁵)[1 + (3/4)(K′ − 4)(x² − 1)], with x = (V₀/V)^(1/3). With V₀ held at 13.663 Å³/atom, a fit to 4 points gives K = 21.8 ± 0.6 GPa and K′ = 8.48 ± 0.48, where the error bars are the standard errors of the fit. It returns the pressures 0.000 1.556 4.001 7.015 GPa, and misses none by more than 0.026. A single crystal under pressure has the same stress everywhere, so K should equal Reuss's bound from the elastic tensor, which is 21.0 GPa.

The parabola through the three points nearest to zero pressure gives the gap a slope of -41.3 ± 10.7 meV/GPa. Against the logarithm of the volume the slope, which is the gap's deformation potential, is +1.06 ± 0.12 eV. The error bar is the largest change as further points join the fit.

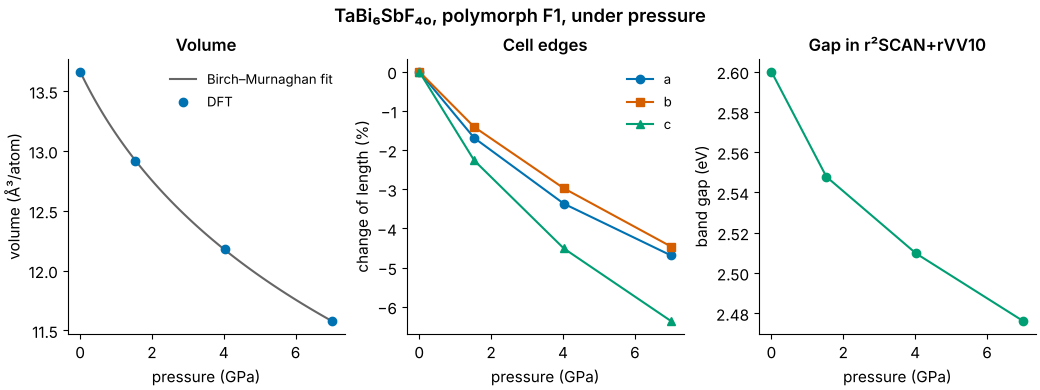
The volume of polymorph F1 against pressure (left), and the change in its cell's edges (middle) and its gap in DFT (right). That is the conventional Cm cell of these runs, whose a, b and c at rest are 9.49, 14.26 and 9.85 Å. At 7.01 GPa the volume is 15.3% smaller than at rest.

### As a strained film

The (0 0 1) planes are the lattice's most widely spaced, with the normal (0.00, 0.00, 1.00), and are the one orientation tried for a film. That plane is stretched or squeezed equally in all directions, as a substrate would hold it, with a positive misfit for a stretch, while the atoms, the thickness and the tilt of the cell's third axis relax. The cell is bulk crystal, with no surface or interface.

At a misfit of -2.0% the points were:

```
point 1
DAV:  10    -0.641519145300E+03    0.15847E-06   -0.20472E-06  2232   0.152E-02
   1 F= -.64151915E+03 E0= -.64151915E+03  d E =-.417038E-35
  in kB       8.67182     8.86723    -7.95116     0.00000    -0.00000     0.30671
  largest force 37.8 meV/Å
point 2
DAV:   9    -0.641525718814E+03    0.33883E-06   -0.16960E-05  4000   0.507E-02
   1 F= -.64152572E+03 E0= -.64152572E+03  d E =-.129610E-43
  in kB       8.48136     9.92238    -4.97657     0.00000    -0.00000    -0.38489
  largest force 60.3 meV/Å
point 3
DAV:   9    -0.641529490469E+03    0.67384E-06   -0.49789E-06  2504   0.270E-02
   1 F= -.64152949E+03 E0= -.64152949E+03  d E =-.204104E-22
  in kB       9.47482    10.30765    -3.27931     0.00000    -0.00000    -0.17882
  largest force 38.4 meV/Å
point 4
DAV:   9    -0.641529198115E+03   -0.67145E-06   -0.57334E-06  2488   0.166E-02
   1 F= -.64152920E+03 E0= -.64152920E+03  d E =-.844762E-12
  in kB       9.51756    10.01927    -4.23472     0.00000    -0.00000    -0.01162
  largest force 16.6 meV/Å
point 5
DAV:   8    -0.641530455198E+03   -0.96286E-06   -0.21484E-06  2296   0.146E-02
   1 F= -.64153046E+03 E0= -.64153046E+03  d E =-.164046-164
  in kB       9.36434    10.09606    -4.68967     0.00000    -0.00000    -0.06116
  largest force 53.5 meV/Å
point 6
DAV:  13    -0.641484798630E+03    0.15679E-05   -0.38513E-06  2152   0.193E-02
   1 F= -.64148480E+03 E0= -.64148480E+03  d E =-.286221-144
  in kB       7.42966     9.55624    -7.66219     0.00000    -0.00000    -0.40981
  largest force 230.9 meV/Å
point 7
DAV:  12    -0.641527677733E+03   -0.36183E-06   -0.66654E-06  2520   0.223E-02
   1 F= -.64152768E+03 E0= -.64152768E+03  d E =-.257502-143
  in kB       9.46824    10.60960    -3.82113     0.00000    -0.00000     0.09303
  largest force 29.0 meV/Å
point 8
DAV:   9    -0.641528784897E+03   -0.37889E-06   -0.34968E-06  1888   0.182E-02
   1 F= -.64152878E+03 E0= -.64152878E+03  d E =-.645662-139
  in kB       9.16172    10.29472    -4.40032     0.00000    -0.00000    -0.12737
  largest force 12.1 meV/Å
point 9
DAV:   8    -0.641530047409E+03    0.20383E-05   -0.34094E-06  2376   0.219E-02
   1 F= -.64153005E+03 E0= -.64153005E+03  d E =-.396629-139
  in kB       9.05915     9.94340    -4.88819     0.00000    -0.00000    -0.29044
  largest force 25.6 meV/Å
point 10
DAV:   9    -0.641530411604E+03   -0.12694E-05   -0.10379E-05  3120   0.149E-02
   1 F= -.64153041E+03 E0= -.64153041E+03  d E =-.123362-138
  in kB       9.19260    10.14756    -4.49976     0.00000    -0.00000    -0.18048
  largest force 11.8 meV/Å
```

The last point's cell, positions and forces are:

```
  volume of cell :      636.80
      direct lattice vectors                 reciprocal lattice vectors
     4.648976060 -6.989510000 -0.004830027     0.107570409 -0.071535773  0.019100201
     4.648976060  6.989510000 -0.004830027     0.107570409  0.071535773  0.019100201
    -1.740193453 -0.000000000  9.800594062     0.000106028  0.000000000  0.102053457

 POSITION                                       TOTAL-FORCE (eV/Angst)
 -----------------------------------------------------------------------------------
      3.42524     -4.84793      0.56982        -0.000653      0.000618     -0.005124
      2.55085     -2.16636      5.47093         0.000652      0.000671     -0.000037
      5.15947      0.73069      4.21016        -0.001046      0.000744      0.001030
     -0.35131     -0.73041      9.10976        -0.000310      0.001812      0.001664
      6.78024      0.76062      8.00592        -0.001101     -0.004205      0.002010
      3.00128     -0.76683      3.11268         0.000374     -0.001989      0.002083
      4.55061      1.96083      6.64024        -0.000801      0.000763     -0.001431
      5.41212      5.01155      1.71832         0.004048      0.001501     -0.000173
      2.13127     -0.77314      8.01075        -0.001101      0.004205      0.002010
      5.46145     -0.78807      1.74139        -0.002038     -0.002347     -0.003036
      3.24043      0.70412      0.66427         0.004075      0.002359      0.000044
      4.29767      0.71789      9.10493        -0.000310     -0.001812      0.001664
      2.00740      2.07637      8.09388        -0.003895      0.003874      0.003390
      2.03411     -3.50102      7.83584        -0.009162     -0.000000     -0.003455
      4.23603      3.48849      9.15254        -0.005368     -0.000000      0.000914
      5.44909     -3.50102      2.06148         0.003583      0.000000      0.004857
      2.90295      2.09138      3.13401        -0.001884      0.001748      0.000262
      3.42524     -2.15410      0.56982        -0.000653     -0.000618     -0.005124
      4.55061      5.01615      6.64024        -0.000801     -0.000763     -0.001431
      4.15997     -2.19475      9.19335         0.001633     -0.002618     -0.004885
      2.40188      0.70251      5.52909        -0.000679     -0.001380     -0.002742
      7.88941     -0.71665      0.65944         0.004075     -0.002359      0.000044
      4.15997     -4.80728      9.19335         0.001633      0.002618     -0.004885
      5.03880     -2.16870      4.28782         0.001043     -0.000752      0.000308
      2.35750      3.48849      5.42718        -0.001150     -0.000000     -0.005071
      3.23751      3.48849      0.54402        -0.003357     -0.000000     -0.007429
      0.81247      0.77554      1.74622        -0.002038      0.002347     -0.003036
      4.59525     -0.78988      6.65755        -0.002431      0.000693      0.000246
      7.65026      0.75430      3.10785         0.000374      0.001989      0.002083
     -0.05373      0.77736      6.66238        -0.002431     -0.000693      0.000246
      7.05086     -0.71504      5.52426        -0.000679      0.001380     -0.002742
      0.51050     -0.74321      4.21499        -0.001046     -0.000744      0.001030
      2.87994     -3.50102      2.93841         0.001133      0.000000     -0.003917
      2.90295      4.88561      3.13401        -0.001884     -0.001748      0.000262
      4.63272     -3.50102      6.94508         0.001638      0.000000      0.011667
      5.07163      3.48849      4.26824         0.000305      0.000000      0.002792
      2.55085     -4.83568      5.47093         0.000652     -0.000671     -0.000037
      2.00740      4.90062      8.09388        -0.003895     -0.003874      0.003390
      5.03880     -4.83333      4.28782         0.001043      0.000752      0.000308
      5.41212      1.96543      1.71832         0.004048     -0.001501     -0.000173
      0.89131      3.48849      8.57592        -0.005052     -0.000000     -0.000646
      1.82143      3.48849      3.63380        -0.000775     -0.000000     -0.001121
      6.55843      3.48849      1.22867         0.001354      0.000000     -0.006261
      5.68223      3.48849      6.14082         0.009730      0.000000      0.005911
      2.90469     -0.48818      9.78750         0.001939      0.003799      0.005111
      2.90469     -6.51385      9.78750         0.001939     -0.003799      0.005111
      3.80292     -6.48011      4.88713         0.004635      0.000661      0.002159
      3.80292     -0.52193      4.88713         0.004635     -0.000661      0.002159
 -----------------------------------------------------------------------------------
    total drift:                                0.012588     -0.000214     -0.003134
```

The levels, in eV, are:

```
on the mesh  k = 0.5000 0.5000 0.5000  highest filled -2.2193  lowest empty 0.8106
on the mesh  k = 0.0000 0.0000 0.0000  highest filled -2.2538  lowest empty 0.3617
at an edge   k = -0.3333 0.3333 0.3333  highest filled -2.2339  lowest empty 0.7061
at an edge   k = 0.0000 0.0000 0.0000  highest filled -2.2539  lowest empty 0.3617
```

The gap is 0.3617 − (-2.2193) = 2.5810 eV.

At a misfit of +2.0% the points were:

```
point 1
DAV:  10    -0.641541425427E+03    0.11476E-05   -0.30931E-06  2392   0.166E-02
   1 F= -.64154143E+03 E0= -.64154143E+03  d E =-.248889-157
  in kB     -14.04368   -13.42547    -0.87561     0.00000     0.00000    -0.12636
  largest force 38.6 meV/Å
point 2
DAV:  10    -0.641548892499E+03   -0.98101E-06   -0.61227E-06  2720   0.345E-02
   1 F= -.64154889E+03 E0= -.64154889E+03  d E =-.155553-104
  in kB     -13.05494   -13.85254    -3.75349     0.00000     0.00000     0.24095
  largest force 51.2 meV/Å
point 3
DAV:  10    -0.641551641926E+03   -0.16322E-05   -0.34898E-06  2328   0.232E-02
   1 F= -.64155164E+03 E0= -.64155164E+03  d E =-.790413E-72
  in kB     -12.22316   -13.41531    -4.36116     0.00000     0.00000     0.36532
  largest force 27.2 meV/Å
point 4
DAV:   9    -0.641553526075E+03    0.50858E-06   -0.43864E-06  2288   0.177E-02
   1 F= -.64155353E+03 E0= -.64155353E+03  d E =-.885686E-53
  in kB     -12.45769   -13.17262    -3.84936     0.00000     0.00000    -0.09885
  largest force 19.4 meV/Å
point 5
DAV:   9    -0.641553881366E+03   -0.13305E-05   -0.86681E-06  2552   0.152E-02
   1 F= -.64155388E+03 E0= -.64155388E+03  d E =-.883704E-39
  in kB     -12.84805   -13.42054    -3.99600     0.00000     0.00000    -0.22155
  largest force 8.3 meV/Å
```

The last point's cell, positions and forces are:

```
  volume of cell :      676.39
      direct lattice vectors                 reciprocal lattice vectors
     4.838652861 -7.274796200  0.007154564     0.103306140 -0.068730448  0.019211409
     4.838652861  7.274796200  0.007154564     0.103306140  0.068730448  0.019211409
    -1.786221385 -0.000000000  9.605106834    -0.000153899  0.000000000  0.104082663

 POSITION                                       TOTAL-FORCE (eV/Angst)
 -----------------------------------------------------------------------------------
      3.56500     -5.03580      0.55280         0.003129      0.000814     -0.002431
      2.67561     -2.26170      5.35104         0.004523     -0.002853      0.002454
      5.32331      0.64421      4.12326        -0.000093     -0.000421     -0.001478
     -0.41410     -0.64600      8.92276         0.002761      0.001546     -0.001729
      7.07830      0.85378      7.84614         0.004913     -0.000416     -0.002981
      3.15053     -0.87011      3.03069         0.001933     -0.000431     -0.001106
      4.84752      2.11538      6.49421         0.002171      0.001051      0.002064
      5.72583      5.14445      1.68216         0.002326      0.000725      0.002692
      2.23965     -0.86681      7.83898         0.004913      0.000416     -0.002981
      5.68950     -0.87680      1.73995        -0.003066     -0.003981      0.001453
      3.46930      0.64711      0.66943        -0.003150     -0.002435      0.004800
      4.42455      0.63296      8.92991         0.002761     -0.001546     -0.001729
      2.00193      2.22614      7.95771        -0.000375      0.001635      0.000647
      2.18054     -3.64392      7.68796        -0.006564     -0.000000      0.001448
      4.52472      3.63088      8.93183        -0.000179      0.000000     -0.004283
      5.63673     -3.64392      2.04758         0.001182      0.000000     -0.001145
      2.94141      2.24607      3.11140        -0.000955      0.002394     -0.000061
      3.56500     -2.25203      0.55280         0.003129     -0.000814     -0.002431
      4.84752      5.14638      6.49421         0.002171     -0.001051      0.002064
      4.33172     -2.31009      9.04598        -0.002762     -0.001507     -0.003656
      2.60301      0.64135      5.42743        -0.003068     -0.002460      0.004472
      8.30795     -0.66015      0.67658        -0.003150      0.002435      0.004800
      4.33172     -4.97775      9.04598        -0.002762      0.001507     -0.003656
      5.24674     -2.27164      4.24320        -0.001241     -0.001147     -0.004178
      2.34533      3.63088      5.39347        -0.004934      0.000000      0.002387
      3.24926      3.63088      0.59924        -0.003510     -0.000000      0.001951
      0.85085      0.86376      1.73279        -0.003066      0.003981      0.001453
      4.78476     -0.86531      6.56342        -0.000791     -0.002616      0.000713
      7.98918      0.85707      3.03784         0.001933      0.000431     -0.001106
     -0.05389      0.85228      6.55627        -0.000791      0.002616      0.000713
      7.44167     -0.65439      5.43459        -0.003068      0.002460      0.004472
      0.48466     -0.65724      4.11611        -0.000093      0.000421     -0.001478
      3.05264     -3.64392      2.88648         0.000643      0.000000     -0.000610
      2.94141      5.01569      3.11140        -0.000955     -0.002394     -0.000061
      4.78604     -3.64392      6.82166         0.003312     -0.000000     -0.000223
      5.39318      3.63088      4.13872         0.002642      0.000000      0.001523
      2.67561     -5.02614      5.35104         0.004523      0.002853      0.002454
      2.00193      5.03562      7.95771        -0.000375     -0.001635      0.000647
      5.24674     -5.01619      4.24320        -0.001241      0.001147     -0.004178
      5.72583      2.11731      1.68216         0.002326     -0.000725      0.002692
      0.87443      3.63088      8.43172        -0.002818      0.000000      0.001203
      1.83908      3.63088      3.59667         0.006188      0.000000      0.000152
      6.89069      3.63088      1.20443        -0.002112      0.000000      0.003810
      6.00615      3.63088      6.01069        -0.002129     -0.000000     -0.003508
      3.04700     -0.59889      9.60459        -0.003008      0.007649     -0.000960
      3.04700     -6.68894      9.60459        -0.003008     -0.007649     -0.000960
      3.97541     -6.66405      4.79550         0.000890     -0.006194     -0.002068
      3.97541     -0.62378      4.79550         0.000890      0.006194     -0.002068
 -----------------------------------------------------------------------------------
    total drift:                               -0.013498     -0.000109     -0.004293
```

The levels, in eV, are:

```
on the mesh  k = 0.0000 0.0000 0.5000  highest filled -2.7826  lowest empty -0.0013
on the mesh  k = 0.0000 0.0000 0.0000  highest filled -2.8041  lowest empty -0.1838
at an edge   k = -0.3333 0.3333 0.3333  highest filled -2.7940  lowest empty 0.1163
at an edge   k = 0.0000 0.0000 0.0000  highest filled -2.8040  lowest empty -0.1837
```

The gap is -0.1838 − (-2.7826) = 2.5988 eV.

The stress that the unstrained cell keeps does work on any strain, which would favour one sign. So the strain energy is the energy less V₀ σ₀:ε, where ε is the whole strain of the relaxed cell. Together, the points are:

| misfit (%) | energy (meV/atom) | strain energy (meV/atom) | from the elastic tensor (meV/atom) | mean tension in the plane (GPa) | strain along the normal (%) | space group | gap (eV) |
| --- | --- | --- | --- | --- | --- | --- | --- |
| -2.0 | 2.20 | 2.20 | 1.96 | -1.407 | 1.10 | Cm | 2.581 |
| 0.0 | 0.00 | 0.00 | 0.00 | 0.000 | 0.00 | Cm | 2.600 |
| 2.0 | 1.72 | 1.72 | 1.96 | 0.899 | -0.87 | Cm | 2.599 |

The elastic tensor gives this plane a biaxial modulus M of 57.6 GPa, an energy of M e² per volume, and a strain along the normal of -0.50 e. The strain energies depart from that as the response stops being linear.

A strain can split a band edge or change which band it is, so the gap's slope is given for each side, from the unstrained point and the nearest other. For each 1% by which the misfit rises it is +10 meV when squeezed and -1 meV when stretched.

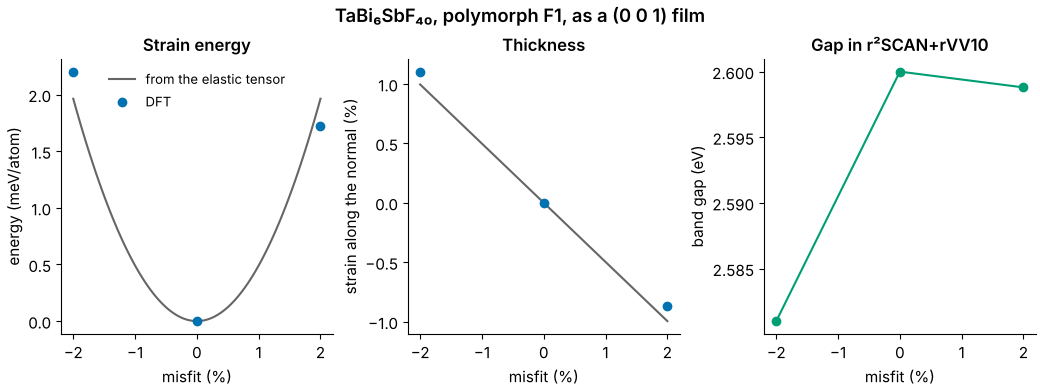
The strain energy of polymorph F1 when its (0 0 1) plane is stretched or squeezed equally in all directions (left), and its strain along the normal (middle) and its gap in DFT (right). The grey lines are what the elastic tensor predicts.

Of the relaxations that are used, 1 stopped short of the limits, with forces of up to 14 meV/Å.

The gap's deformation potential should equal minus the bulk modulus times its slope with pressure, but the fits give +1.06 and +0.90 eV, so the points are too far apart to fix it more closely.

### How far to trust it

The error bars are those of the fits, and leave out the functional's error and the effect of temperature. These runs follow this polymorph alone, in its own cell and symmetry, so they would miss most transitions. These gaps are those of r²SCAN+rVV10, which are usually too small, so their changes mean more than their sizes.

Further known sources of error: the size of the finite steps or strains.

## Ideal strength of TaBi6SbF40, polymorph F1

The ideal strength is the highest stress that a perfect crystal bears before it gives way. A real one fails at its flaws far sooner, but the ideal strength sets the limit, and shows which bonds go first and whether shear or tension is the easier way to fail.

This polymorph has several orderings, and the values are for one of them: F1-3, 48 atoms in Cm, standing for 36% of the weight at 300 K.

The settings and the unstrained structure are those of the elastic constants: VASP with plane waves up to 600 eV and r²SCAN+rVV10, in a cell of 48 atoms with a 2×2×2 k-mesh. There is no spin polarisation or spin–orbit coupling. A load is applied in steps, each to the last one's relaxed cell. One strain is imposed, and the other five and the atoms relax until those stresses match the unstrained cell's, to forces under 10 meV/Å, or 20 after eight points. A relaxation starts from a guess in the open learned potential PET-OMat, where that stays near the start. That guess could break a bond too soon, so where the stress falls by over 3% straight after its highest, the step is done again without it. A load ends once its stress has fallen by about 2% from its highest, or after twelve steps, or at a step that doesn't settle. So only the first peak is found, which may be a slip or a change of structure rather than a fracture. The first pull is across the most widely spaced planes. The shear slides the most widely spaced planes along their shortest repeat, in one sense only. The cell keeps whatever symmetry the load leaves it, so a weaker way of failing that breaks that symmetry, or needs a larger cell, would be missed. The numbers of k-points and of points in the Fourier grids stay as they were, so along a stretch the k-mesh gets finer and the grids coarser.

For each point the listings have VASP's last cycle, its energy in eV and its stress, and then the largest force. The stress is in kbar, in the order xx, yy, zz, xy, yz, zx, and is positive in compression. In the tables it is multiplied by −0.1 and resolved on the load. It is the true stress, and the strain is the engineering one. Normal stresses first have the finite basis's offset taken off, which is 0.430 GPa, with tension positive, times the unstrained volume over the cell's own. The unstrained cell keeps a stress of -0.015 0.011 -0.003 0.000 0.012 0.000 GPa, with tension positive and in the order xx, yy, zz, yz, xz, xy. Indices are the conventional cell's, and Cartesian directions refer to the frame that has x along a and y along b. The unstrained cell's last point was:

```
DAV:  14    -0.641636230777E+03   -0.36162E-08   -0.25810E-08  1536   0.241E-03
   1 F= -.64163623E+03 E0= -.64163623E+03  d E =-.557138E-80
  in kB      -4.14503    -4.40121    -4.26319     0.00000     0.00000    -0.11793
```

Gaps are followed on the k-mesh alone, whose points are in the calculated cell's reciprocal vectors, so the true one may be smaller.

The levels, in eV, are:

```
on the mesh  k = 0.5000 0.5000 0.5000  highest filled -2.5156  lowest empty 0.5028
on the mesh  k = 0.0000 0.0000 0.0000  highest filled -2.5406  lowest empty 0.0845
```

The gap is 0.0845 − (-2.5156) = 2.6001 eV.

### The pull across (0 0 1)

In Cartesian axes the pull is along (0.00, 0.00, 1.00). Each step adds a strain of 4% to the last cell. Step 3, where the stress falls, started without a guess.

Step 1:

```
point 1
DAV:  10    -0.641528171092E+03    0.16007E-05   -0.34799E-06  2400   0.194E-02
   1 F= -.64152817E+03 E0= -.64152817E+03  d E =-.374160-153
  in kB      -1.13265    -1.83656   -15.06678     0.00000    -0.00000     0.04753
  largest force 64.2 meV/Å
point 2
DAV:  13    -0.641529422726E+03    0.47518E-06   -0.18751E-05  4416   0.317E-02
   1 F= -.64152942E+03 E0= -.64152942E+03  d E =-.322685E-60
  in kB      -4.92688    -4.53977   -17.02067     0.00000    -0.00000    -1.30915
  largest force 185.1 meV/Å
point 3
DAV:  13    -0.641540454254E+03   -0.88489E-06   -0.80494E-06  2832   0.238E-02
   1 F= -.64154045E+03 E0= -.64154045E+03  d E =-.490750E-37
  in kB      -2.87544    -3.30276   -13.51401     0.00000    -0.00000     0.06363
  largest force 34.5 meV/Å
point 4
DAV:  11    -0.641544517615E+03   -0.14968E-05   -0.23792E-06  2064   0.211E-02
   1 F= -.64154452E+03 E0= -.64154452E+03  d E =-.153033E-61
  in kB      -4.73709    -4.95741   -13.90359     0.00000    -0.00000    -0.04172
  largest force 19.9 meV/Å
point 5
DAV:   9    -0.641546094902E+03   -0.15971E-05   -0.99018E-06  3216   0.158E-02
   1 F= -.64154609E+03 E0= -.64154609E+03  d E =-.109818E-57
  in kB      -3.96809    -4.28845   -14.03751     0.00000    -0.00000    -0.03817
  largest force 17.6 meV/Å
point 6
DAV:   9    -0.641546051618E+03   -0.74303E-06   -0.54039E-06  2472   0.170E-02
   1 F= -.64154605E+03 E0= -.64154605E+03  d E =-.404270E-56
  in kB      -3.81522    -3.98167   -14.07490     0.00000    -0.00000    -0.09783
  largest force 23.8 meV/Å
point 7
DAV:   9    -0.641546129403E+03   -0.17381E-05   -0.15149E-05  3736   0.212E-02
   1 F= -.64154613E+03 E0= -.64154613E+03  d E =-.100161E-52
  in kB      -4.01630    -4.30693   -14.13967     0.00000    -0.00000    -0.10502
  largest force 4.9 meV/Å
point 8
DAV:   7    -0.641546185134E+03    0.19057E-05   -0.12145E-05  3472   0.256E-02
   1 F= -.64154619E+03 E0= -.64154619E+03  d E =-.337552E-52
  in kB      -4.08470    -4.33349   -14.29152     0.00000    -0.00000    -0.18456
  largest force 16.1 meV/Å
point 9
DAV:   6    -0.641546163916E+03    0.13324E-05   -0.39053E-06  2448   0.178E-02
   1 F= -.64154616E+03 E0= -.64154616E+03  d E =-.130693E-51
  in kB      -4.00540    -4.29644   -14.18999     0.00000    -0.00000    -0.13780
  largest force 5.2 meV/Å
```

The last point's cell, positions and forces are:

```
  volume of cell :      675.72
      direct lattice vectors                 reciprocal lattice vectors
     4.723911365 -7.095864271  0.023320544     0.105755943 -0.070463580  0.017936938
     4.723911365  7.095864271  0.023320544     0.105755943  0.070463580  0.017936938
    -1.708096957  0.000000000 10.070916432    -0.000489784 -0.000000000  0.099212759

 POSITION                                       TOTAL-FORCE (eV/Angst)
 -----------------------------------------------------------------------------------
      3.48371     -4.91372      0.59428        -0.000381      0.000822     -0.000256
      2.63159     -2.20575      5.63026        -0.000005     -0.000132      0.000644
      5.24942      0.70264      4.37148         0.000095     -0.001036      0.000325
     -0.32393     -0.69736      9.38085         0.000516     -0.001116      0.001067
      6.95182      0.78892      8.33348         0.000065     -0.001587     -0.000121
      3.09229     -0.80234      3.27177         0.000435      0.000458      0.001035
      4.70450      2.01571      6.84106        -0.000522      0.000279     -0.000076
      5.54190      5.06451      1.77747        -0.000646      0.001095      0.001131
      2.22791     -0.80164      8.31016         0.000065      0.001587     -0.000121
      5.54659     -0.82700      1.76501         0.000073     -0.000053     -0.000551
      3.33117      0.68092      0.70044         0.001089      0.000066      0.000632
      4.39998      0.68465      9.40417         0.000516      0.001116      0.001067
      2.05301      2.13049      8.37310         0.000170     -0.000648      0.002506
      2.11161     -3.55429      8.00396        -0.001238      0.000000     -0.001158
      4.39554      3.54157      9.47785        -0.001377      0.000000     -0.001482
      5.54528     -3.55429      2.22850        -0.000842      0.000000     -0.000046
      2.94014      2.15049      3.26289        -0.000226     -0.000305      0.000196
      3.48371     -2.19486      0.59428        -0.000381     -0.000822     -0.000256
      4.70450      5.06744      6.84106        -0.000522     -0.000279     -0.000076
      4.27067     -2.23742      9.48439         0.000157     -0.000570     -0.003005
      2.50806      0.68060      5.68663         0.000143      0.000193      0.000402
      8.05508     -0.69363      0.72376         0.001089     -0.000066      0.000632
      4.27067     -4.87116      9.48439         0.000157      0.000570     -0.003005
      5.14548     -2.20522      4.44721         0.000004      0.000409     -0.000114
      2.37466      3.54157      5.56204         0.000362      0.000000     -0.000071
      3.22834      3.54157      0.55383        -0.004531      0.000000     -0.001088
      0.82268      0.81428      1.74169         0.000073      0.000053     -0.000551
      4.69176     -0.82099      6.81741        -0.000442      0.000445     -0.001210
      7.81620      0.78962      3.29509         0.000435     -0.000458      0.001035
     -0.03215      0.80827      6.79409        -0.000442     -0.000445     -0.001210
      7.23197     -0.69332      5.70995         0.000143     -0.000193      0.000402
      0.52551     -0.71536      4.34816         0.000095      0.001036      0.000325
      2.93254     -3.55429      2.96633         0.004676     -0.000000      0.002151
      2.94014      4.93266      3.26289        -0.000226      0.000305      0.000196
      4.75373     -3.55429      7.24487         0.003389     -0.000000      0.002647
      5.21899      3.54157      4.46453         0.001106     -0.000000     -0.000388
      2.63159     -4.90283      5.63026        -0.000005      0.000132      0.000644
      2.05301      4.95266      8.37310         0.000170      0.000648      0.002506
      5.14548     -4.90336      4.44721         0.000004     -0.000409     -0.000114
      5.54190      2.01864      1.77747        -0.000646     -0.001095      0.001131
      0.93263      3.54157      8.85062         0.002064     -0.000000     -0.002692
      1.85177      3.54157      3.76668        -0.000301      0.000000     -0.000538
      6.68908      3.54157      1.28253        -0.002097      0.000000     -0.003147
      5.83898      3.54157      6.33368         0.000082      0.000000      0.001282
      3.01047     -0.52983     10.08552        -0.001179     -0.003115      0.000248
      3.01047     -6.57875     10.08552        -0.001179      0.003115      0.000248
      3.89770     -6.54814      5.04557         0.000007      0.000452     -0.000589
      3.89770     -0.56044      5.04557         0.000007     -0.000452     -0.000589
 -----------------------------------------------------------------------------------
    total drift:                               -0.002758     -0.000145      0.004198
```

The levels, in eV, are:

```
on the mesh  k = 0.5000 0.5000 0.5000  highest filled -2.7678  lowest empty 0.2698
on the mesh  k = 0.0000 0.0000 0.0000  highest filled -2.7847  lowest empty -0.1296
```

The gap is -0.1296 − (-2.7678) = 2.6382 eV.

Step 2:

```
point 1
DAV:  12    -0.640553832175E+03    0.57014E-06   -0.16840E-06  1976   0.148E-02
   1 F= -.64055383E+03 E0= -.64055383E+03  d E =-.402159E-13
  in kB     -28.07334   -15.07272  -106.06546    -0.00000    -0.00000   -25.70551
  largest force 1811.8 meV/Å
point 2
DAV:  12    -0.641309216295E+03    0.14071E-05   -0.23280E-06  2016   0.228E-02
   1 F= -.64130922E+03 E0= -.64130922E+03  d E =-.291951E-31
  in kB      -2.00791    -3.35399    -9.76963     0.00000    -0.00000     2.06533
  largest force 430.0 meV/Å
point 3
DAV:  11    -0.641322224958E+03    0.18583E-05   -0.20314E-05  4096   0.250E-02
   1 F= -.64132222E+03 E0= -.64132222E+03  d E =-.136683E-23
  in kB      -3.63774    -4.02286   -19.80981     0.00000    -0.00000    -0.29529
  largest force 99.0 meV/Å
point 4
DAV:  10    -0.641326952117E+03    0.88551E-06   -0.26975E-06  2208   0.178E-02
   1 F= -.64132695E+03 E0= -.64132695E+03  d E =-.172541E-20
  in kB      -4.05925    -4.16583   -20.07834     0.00000    -0.00000    -0.56259
  largest force 59.1 meV/Å
point 5
DAV:   7    -0.641327534294E+03    0.14416E-05   -0.21343E-05  4768   0.337E-02
   1 F= -.64132753E+03 E0= -.64132753E+03  d E =-.279028E-20
  in kB      -3.94932    -4.20148   -18.35708     0.00000    -0.00000    -0.02391
  largest force 28.5 meV/Å
point 6
DAV:   6    -0.641327419646E+03   -0.49811E-07   -0.12155E-05  3328   0.312E-02
   1 F= -.64132742E+03 E0= -.64132742E+03  d E =-.191473E-19
  in kB      -3.83433    -4.13644   -18.61151     0.00000    -0.00000    -0.09760
  largest force 8.4 meV/Å
```

The last point's cell, positions and forces are:

```
  volume of cell :      698.67
      direct lattice vectors                 reciprocal lattice vectors
     4.711194410 -7.073996784  0.049195540     0.105955944 -0.070681401  0.016687473
     4.711194410  7.073996784  0.049195540     0.105955944  0.070681401  0.016687473
    -1.648144498  0.000000000 10.464778093    -0.000996210 -0.000000000  0.095401746

 POSITION                                       TOTAL-FORCE (eV/Angst)
 -----------------------------------------------------------------------------------
      3.47849     -4.89255      0.63176         0.002106      0.001291     -0.000969
      2.64962     -2.20270      5.84851         0.000916      0.000308      0.002670
      5.26540      0.70893      4.59069        -0.000378     -0.000446     -0.000726
     -0.25843     -0.69987      9.78505         0.000506      0.000504     -0.001302
      6.99874      0.78825      8.78478        -0.001005     -0.001228     -0.001982
      3.11816     -0.79986      3.47986        -0.000199      0.000154     -0.001458
      4.71946      1.99925      7.11087        -0.001475      0.001130     -0.002571
      5.52428      5.05934      1.84569        -0.000223      0.000031     -0.002489
      2.28754     -0.80092      8.73558        -0.001005      0.001228     -0.001982
      5.52440     -0.83582      1.80212         0.000335      0.001033      0.001458
      3.31858      0.68027      0.74195        -0.001113     -0.001513      0.001837
      4.45277      0.68719      9.83424         0.000506     -0.000504     -0.001302
      2.11590      2.11581      8.77612        -0.000069     -0.001858      0.004285
      2.12798     -3.54334      8.23572         0.000509     -0.000000     -0.001859
      4.43982      3.53066      9.93622         0.000809     -0.000000     -0.003105
      5.55587     -3.54334      2.42471        -0.003464     -0.000000     -0.003200
      2.96172      2.13842      3.42569         0.000304     -0.000527      0.000478
      3.47849     -2.19413      0.63176         0.002106     -0.001291     -0.000969
      4.71946      5.06207      7.11087        -0.001475     -0.001130     -0.002571
      4.31438     -2.23043      9.89644        -0.002364     -0.001830     -0.000015
      2.52262      0.68668      5.89620        -0.000355      0.000029     -0.000218
      8.02978     -0.69294      0.79115        -0.001113      0.001513      0.001837
      4.31438     -4.85625      9.89644        -0.002364      0.001830     -0.000015
      5.15684     -2.19809      4.64574        -0.000281     -0.000186      0.000755
      2.39564      3.53066      5.73077         0.001426      0.000000      0.008252
      3.21658      3.53066      0.56054        -0.001795      0.000000      0.006161
      0.81321      0.82315      1.75292         0.000335     -0.001033      0.001458
      4.69264     -0.83112      7.03303         0.000561      0.000797      0.001153
      7.82936      0.78718      3.52906        -0.000199     -0.000154     -0.001458
     -0.01856      0.81844      6.98384         0.000561     -0.000797      0.001153
      7.23381     -0.69936      5.94540        -0.000355     -0.000029     -0.000218
      0.55420     -0.72161      4.54150        -0.000378      0.000446     -0.000726
      2.90427     -3.54334      3.01513         0.000843     -0.000000     -0.000280
      2.96172      4.92290      3.42569         0.000304      0.000527      0.000478
      4.82318     -3.54334      7.65858        -0.001876     -0.000000     -0.002275
      5.22227      3.53066      4.72421         0.001144     -0.000000     -0.002552
      2.64962     -4.88398      5.84851         0.000916     -0.000308      0.002670
      2.11590      4.94551      8.77612        -0.000069      0.001858      0.004285
      5.15684     -4.88859      4.64574        -0.000281      0.000186      0.000755
      5.52428      2.00198      1.84569        -0.000223     -0.000031     -0.002489
      0.99600      3.53066      9.24665         0.000760     -0.000000     -0.005344
      1.87595      3.53066      3.93466         0.000956     -0.000000     -0.003831
      6.66481      3.53066      1.34888         0.000978      0.000000      0.003188
      5.84299      3.53066      6.59232         0.001027      0.000000      0.002188
      3.05963     -0.52553     10.51390         0.001363      0.003380      0.001167
      3.05963     -6.56114     10.51390         0.001363     -0.003380      0.001167
      3.91186     -6.52963      5.25792         0.000713     -0.001624     -0.000743
      3.91186     -0.55704      5.25792         0.000713      0.001624     -0.000743
 -----------------------------------------------------------------------------------
    total drift:                                0.008543     -0.000475     -0.018962
```

The levels, in eV, are:

```
on the mesh  k = 0.5000 0.5000 0.5000  highest filled -3.0338  lowest empty 0.0213
on the mesh  k = 0.0000 0.0000 0.0000  highest filled -3.0402  lowest empty -0.3591
```

The gap is -0.3591 − (-3.0338) = 2.6747 eV.

Step 3:

```
point 1
DAV:  10    -0.640253023832E+03   -0.27820E-06   -0.15846E-06  2200   0.146E-02
   1 F= -.64025302E+03 E0= -.64025302E+03  d E =-.266287-133
  in kB     -26.64767   -14.01552  -106.06256     0.00000     0.00000   -24.75325
  largest force 1808.3 meV/Å
point 2
DAV:  14    -0.641038630704E+03    0.13544E-05   -0.96266E-07  1824   0.127E-02
   1 F= -.64103863E+03 E0= -.64103863E+03  d E =-.492973-119
  in kB      -2.62904    -3.57906   -10.88181    -0.00000     0.00000     2.16155
  largest force 486.0 meV/Å
point 3
DAV:  10    -0.641056548491E+03   -0.30516E-06   -0.25511E-06  2272   0.174E-02
   1 F= -.64105655E+03 E0= -.64105655E+03  d E =-.341543E-72
  in kB      -3.44903    -3.81086   -20.22743     0.00000     0.00000    -0.65454
  largest force 173.5 meV/Å
point 4
DAV:  10    -0.641063963091E+03   -0.17433E-05   -0.15848E-05  3840   0.231E-02
   1 F= -.64106396E+03 E0= -.64106396E+03  d E =-.304454E-48
  in kB      -3.91016    -3.95344   -19.40106     0.00000     0.00000    -0.53382
  largest force 48.0 meV/Å
point 5
DAV:  13    -0.641072650576E+03    0.22748E-06   -0.61489E-06  2576   0.198E-02
   1 F= -.64107265E+03 E0= -.64107265E+03  d E =-.209494E-43
  in kB      -4.33304    -4.58577   -16.97769     0.00000     0.00000     0.24162
  largest force 127.5 meV/Å
point 6
DAV:  11    -0.641073060842E+03   -0.21731E-05   -0.21754E-06  2352   0.281E-02
   1 F= -.64107306E+03 E0= -.64107306E+03  d E =-.298816E-49
  in kB      -4.08186    -4.59341   -15.57663     0.00000     0.00000     0.63071
  largest force 115.8 meV/Å
point 7
DAV:  11    -0.641077748859E+03    0.72575E-06   -0.13007E-06  1880   0.881E-03
   1 F= -.64107775E+03 E0= -.64107775E+03  d E =-.145813E-46
  in kB      -3.79602    -4.17293   -16.07040     0.00000     0.00000     0.07816
  largest force 23.9 meV/Å
point 8
DAV:  11    -0.641077878346E+03    0.11474E-05   -0.74013E-07  1904   0.134E-02
   1 F= -.64107788E+03 E0= -.64107788E+03  d E =-.747863E-50
  in kB      -3.83791    -3.97188   -16.48082     0.00000     0.00000    -0.19418
  largest force 42.2 meV/Å
point 9
DAV:   8    -0.641078448525E+03   -0.14264E-05   -0.64009E-06  2760   0.237E-02
   1 F= -.64107845E+03 E0= -.64107845E+03  d E =-.877534E-49
  in kB      -4.07373    -4.13444   -16.71445     0.00000     0.00000    -0.24828
  largest force 13.7 meV/Å
```

The last point's cell, positions and forces are:

```
  volume of cell :      726.44
      direct lattice vectors                 reciprocal lattice vectors
     4.713491040 -7.069746937  0.085583452     0.105801182 -0.070723889  0.015272516
     4.713491040  7.069746937  0.085583452     0.105801182  0.070723889  0.015272516
    -1.569297067 -0.000000000 10.871390761    -0.001665809  0.000000000  0.091744090

 POSITION                                       TOTAL-FORCE (eV/Angst)
 -----------------------------------------------------------------------------------
      3.52821     -4.89605      0.80853        -0.004755      0.000510     -0.005488
      2.62913     -2.20709      5.93146         0.001435     -0.000307      0.001617
      5.27080      0.71098      4.74933        -0.000295     -0.005018     -0.002899
     -0.13674     -0.69565     10.28493        -0.001326      0.000673     -0.003059
      7.16267      0.86148      9.37910         0.000726      0.000019      0.003271
      3.12937     -0.77648      3.59676        -0.000280     -0.000332      0.004732
      4.71468      1.99208      7.25842        -0.001318     -0.002353     -0.007187
      5.54809      5.05587      1.98203         0.003691      0.002586      0.000240
      2.44918     -0.87415      9.29352         0.000726     -0.000019      0.003271
      5.55940     -0.80093      1.96701        -0.001133      0.000003     -0.006311
      3.35338      0.68562      0.84009         0.007339     -0.002545     -0.001141
      4.57675      0.68298     10.37051        -0.001326     -0.000673     -0.003059
      2.23949      2.11287      9.28947         0.001359      0.000993      0.005997
      2.13067     -3.54121      8.31772        -0.006609      0.000000     -0.006118
      4.61758      3.52854     10.49050         0.002797     -0.000000      0.005168
      5.58549     -3.54121      2.55514         0.007261      0.000000      0.008813
      2.97565      2.13589      3.55527        -0.001745      0.000240      0.003854
      3.52821     -2.18636      0.80853        -0.004755     -0.000510     -0.005488
      4.71468      5.06500      7.25842        -0.001318      0.002353     -0.007187
      4.46521     -2.23569     10.51699        -0.001147     -0.001420      0.003405
      2.51689      0.68017      6.03333         0.001413      0.000182     -0.000759
      8.06687     -0.69829      0.92567         0.007339      0.002545     -0.001141
      4.46521     -4.84673     10.51699        -0.001147      0.001420      0.003405
      5.15441     -2.19444      4.76437        -0.000952     -0.000388      0.000708
      2.35814      3.52854      5.85142        -0.000272      0.000000     -0.006228
      3.31891      3.52854      0.68434         0.000019      0.000000     -0.006950
      0.84591      0.78826      1.88143        -0.001133     -0.000003     -0.006311
      4.65795     -0.88875      7.16322        -0.000013      0.000954     -0.002508
      7.84286      0.76381      3.68234        -0.000280      0.000332      0.004732
     -0.05554      0.87608      7.07764        -0.000013     -0.000954     -0.002508
      7.23038     -0.69284      6.11891         0.001413     -0.000182     -0.000759
      0.55731     -0.72364      4.66375        -0.000295      0.005018     -0.002899
      2.90157     -3.54121      3.16463        -0.000874      0.000000     -0.004107
      2.97565      4.92119      3.55527        -0.001745     -0.000240      0.003854
      4.91664     -3.54121      8.26887         0.002867     -0.000000      0.013403
      5.18515      3.52854      4.86695         0.003106     -0.000000      0.005608
      2.62913     -4.87533      5.93146         0.001435      0.000307      0.001617
      2.23949      4.94421      9.28947         0.001359     -0.000993      0.005997
      5.15441     -4.88798      4.76437        -0.000952      0.000388      0.000708
      5.54809      2.00121      1.98203         0.003691     -0.002586      0.000240
      1.13303      3.52854      9.79163        -0.007273     -0.000000      0.003657
      1.88126      3.52854      4.04485        -0.006419      0.000000     -0.005513
      6.70242      3.52854      1.51295         0.002160     -0.000000      0.006484
      5.82794      3.52854      6.72719         0.006313      0.000000     -0.001279
      4.76072     -0.52835      0.19937        -0.006802      0.001836      0.004889
      4.76072     -6.55406      0.19937        -0.006802     -0.001836      0.004889
      3.90643     -6.52296      5.38593         0.002264     -0.000483     -0.005830
      3.90643     -0.55946      5.38593         0.002264      0.000483     -0.005830
 -----------------------------------------------------------------------------------
    total drift:                               -0.012956     -0.000433     -0.021760
```

The levels, in eV, are:

```
on the mesh  k = 0.5000 0.5000 0.5000  highest filled -3.3514  lowest empty -0.2613
on the mesh  k = 0.0000 0.0000 0.0000  highest filled -3.3603  lowest empty -0.6226
```

The gap is -0.6226 − (-3.3514) = 2.7288 eV.

The table follows the longest of each kind of bond that the unstrained crystal has, which are the contacts within 1.2 times an atom's nearest distance and under 1 Å longer than the sum of the covalent radii, or else under 1.1 times that sum, counting only a cation's distances to anions. Together, the steps are:

| strain (%) | stress (GPa) | energy (meV/atom) | volume (Å³/atom) | space group | gap on the mesh (eV) | longest Bi–F (Å) | longest Sb–F (Å) | longest Ta–F (Å) |
| --- | --- | --- | --- | --- | --- | --- | --- | --- |
| 0.00 | -0.003 | 0.00 | 13.663 | Cm | 2.600 | 2.208 | 2.008 | 2.075 |
| 4.00 | 1.002 | 1.88 | 14.078 | Cm | 2.638 | 2.206 | 2.007 | 2.073 |
| 8.16 | 1.458 | 6.43 | 14.556 | Cm | 2.675 | 2.205 | 2.006 | 2.072 |
| 12.50 | 1.284 | 11.62 | 15.134 | Cm | 2.729 | 2.201 | 2.005 | 2.071 |

In the relaxed steps the other five stresses stay within 0.035 GPa of the unstrained cell's. The first step's rise in stress over its strain is 25.1 GPa, where the elastic tensor, calculated separately, gives 33.4 for a very small one. The work of a step is the mean of stress times volume at its two ends, times its logarithmic strain, summed over the components. Up to step 2 that comes to 6.1 meV per atom, against a rise in energy of 6.4.

The highest stress is 1.46 GPa, at step 2, so the peak lies at a strain between 4.0 and 12.5%. If the curve bends downwards, no step rises by more than the one before it, so the peak is at most 2 × 1.002 − (-0.003) = 2.01 GPa. The strength is then 1.46 to 2.01 GPa. At step 3 the bond that has stretched most in proportion, which need not be the longest, is Bi–F, from 1.97 Å at rest to 1.97.

### The shear on (0 0 1) along [1 1 0]

In Cartesian axes the plane's normal is (0.00, 0.00, 1.00), and the side that it faces slides along (0.55, 0.83, 0.00). Each step adds a strain of 5.3% to the last cell.

Step 1:

```
point 1
DAV:  12    -0.641274266041E+03   -0.65986E-07   -0.40546E-06  2760   0.197E-02
   1 F= -.64127427E+03 E0= -.64127427E+03  d E =-.502269E-25
  in kB       1.87134     8.44917   -27.76663    19.12317   -22.89477   -26.67557
  largest force 844.6 meV/Å
point 2
DAV:  11    -0.641533492755E+03   -0.18536E-05   -0.31930E-06  2872   0.198E-02
   1 F= -.64153349E+03 E0= -.64153349E+03  d E =-.322283E-27
  in kB      -2.35004    -2.79651    -4.60785     1.96965    -6.74605    -5.43410
  largest force 107.6 meV/Å
point 3
DAV:  12    -0.641524626699E+03   -0.23510E-05   -0.14909E-05  5360   0.327E-02
   1 F= -.64152463E+03 E0= -.64152463E+03  d E =-.162524E-15
  in kB      -4.19990    -3.28401    -1.85214    -0.84887    -6.22930    -2.65994
  largest force 148.7 meV/Å
point 4
DAV:  12    -0.641544513035E+03   -0.14311E-05   -0.78360E-06  3872   0.265E-02
   1 F= -.64154451E+03 E0= -.64154451E+03  d E =-.598575-171
  in kB      -3.44569    -4.23724    -3.17817     0.02234    -6.61833    -4.35234
  largest force 40.5 meV/Å
point 5
DAV:  10    -0.641540960814E+03   -0.11841E-06   -0.16437E-06  2896   0.166E-02
   1 F= -.64154096E+03 E0= -.64154096E+03  d E =-.909038-155
  in kB      -5.16568    -4.80098    -4.25172    -0.59158    -6.54148    -4.09954
  largest force 50.0 meV/Å
point 6
DAV:  10    -0.641545994734E+03    0.80538E-06   -0.11750E-06  2824   0.118E-02
   1 F= -.64154599E+03 E0= -.64154599E+03  d E =-.204114-150
  in kB      -4.06230    -4.45878    -4.16189     0.04956    -6.59257    -4.48512
  largest force 12.7 meV/Å
point 7
DAV:   8    -0.641546021592E+03    0.12013E-05   -0.73935E-06  3176   0.185E-02
   1 F= -.64154602E+03 E0= -.64154602E+03  d E =-.882045-147
  in kB      -4.09149    -4.40115    -4.26866    -0.02912    -6.54915    -4.51942
  largest force 11.4 meV/Å
point 8
DAV:   8    -0.641546099246E+03    0.22850E-06   -0.44533E-06  2640   0.223E-02
   1 F= -.64154610E+03 E0= -.64154610E+03  d E =-.535381-142
  in kB      -4.06964    -4.36548    -4.17443    -0.01514    -6.57639    -4.49235
  largest force 10.3 meV/Å
point 9
DAV:   7    -0.641546074959E+03    0.12630E-05   -0.14388E-06  2576   0.154E-02
   1 F= -.64154607E+03 E0= -.64154607E+03  d E =-.225838-138
  in kB      -4.16523    -4.35813    -4.29340    -0.16037    -6.51604    -4.50340
  largest force 28.2 meV/Å
point 10
DAV:   8    -0.641545960691E+03    0.34801E-06   -0.38515E-06  2632   0.213E-02
   1 F= -.64154596E+03 E0= -.64154596E+03  d E =-.121992-135
  in kB      -4.12847    -4.16739    -4.23598     0.03320    -6.60076    -4.47987
  largest force 17.9 meV/Å
```

The last point's cell, positions and forces are:

```
  volume of cell :      662.09
      direct lattice vectors                 reciprocal lattice vectors
     4.734534847 -7.115170436  0.019492967     0.105324896 -0.070408811  0.018720504
     4.773343389  7.140978674  0.001919058     0.104957631  0.069875126  0.012715724
    -1.458853778  0.414190536  9.765564406    -0.000230864  0.000126811  0.102360769

 POSITION                                       TOTAL-FORCE (eV/Angst)
 -----------------------------------------------------------------------------------
      3.49716     -4.91816      0.59729         0.001586      0.000167     -0.001876
      2.78604     -1.98710      5.44131        -0.005723      0.002135     -0.001654
      5.41096      0.89820      4.17943        -0.011822      0.012102      0.004700
     -0.07985     -0.29247      9.11391         0.002703      0.006236     -0.000406
      7.23960      1.18979      8.04767        -0.005287      0.004679     -0.002720
      3.20044     -0.63121      3.10209         0.000829     -0.001768     -0.002764
      4.91008      2.30163      6.65988        -0.004258      0.005090      0.006055
      5.62267      5.13761      1.74214         0.001478      0.000439      0.002953
      2.45906     -0.42060      7.98243         0.000013     -0.001271     -0.003113
      5.59979     -0.76800      1.71125         0.006919     -0.005132      0.000501
      3.37312      0.70914      0.65178         0.004939      0.000058      0.003044
      4.68133      1.09357      9.06061        -0.008647      0.010597      0.005578
      2.29528      2.52965      8.06565        -0.000810     -0.002904     -0.004015
      2.31902     -3.24448      7.80584        -0.000949      0.002938      0.004864
      4.68810      3.99079      9.15458        -0.009133      0.005040      0.004674
      5.63935     -3.45008      2.09797         0.000837      0.001034     -0.001271
      3.06789      2.34279      3.12782        -0.000745     -0.002179     -0.005650
      3.51117     -2.18083      0.55721        -0.003201     -0.002027     -0.006871
      4.90749      5.35037      6.64080        -0.000357      0.000703      0.000579
      4.53923     -1.83481      9.16404         0.002734     -0.002921      0.002618
      2.67281      0.91082      5.48863         0.001775     -0.002990      0.000488
      8.12575     -0.66282      0.72251        -0.007437     -0.006201     -0.004523
      4.53471     -4.47600      9.21002         0.006600     -0.003140      0.006819
      5.29061     -2.00852      4.28193         0.003868     -0.003545     -0.000348
      2.51795      3.76027      5.40241        -0.000958     -0.003829     -0.001192
      3.25923      3.56664      0.53116         0.003251      0.001349     -0.003377
      0.87268      0.86042      1.75392        -0.005436      0.002899      0.002085
      4.86955     -0.55073      6.61671         0.003494     -0.003719      0.001723
      7.97529      0.98021      3.16219        -0.006487      0.004808     -0.000844
      0.14040      1.06186      6.65253        -0.003690      0.002280      0.002359
      7.42227     -0.45521      5.57323        -0.006362      0.001933     -0.004449
      0.64407     -0.51437      4.22916         0.000351      0.004747     -0.001115
      3.02748     -3.45256      2.92074         0.004707      0.003773      0.005537
      3.04721      5.12327      3.09501        -0.000785     -0.001818     -0.001576
      4.95552     -3.23702      6.95686        -0.002337     -0.002767     -0.002508
      5.39251      3.78410      4.28753        -0.003913      0.002548      0.002460
      2.76638     -4.70314      5.48152         0.003993      0.001318      0.002043
      2.28520      5.34751      8.02326         0.002012     -0.002201     -0.009190
      5.27886     -4.71916      4.32375        -0.000518     -0.000613     -0.002265
      5.62762      2.09626      1.75606         0.000293     -0.000549      0.012661
      1.17579      3.94462      8.53571         0.000587     -0.003024      0.003247
      1.97023      3.73290      3.61567        -0.000915      0.000460     -0.000770
      6.77169      3.61333      1.25295         0.005252      0.001060     -0.002259
      6.04439      3.82096      6.14671         0.002420     -0.000803     -0.002615
      3.28202     -0.10954      9.73236         0.006570     -0.015960     -0.004843
      4.73959     -6.58909      0.04938         0.009939      0.004298      0.002355
      4.03649     -6.35843      4.92786         0.005116     -0.000669      0.001418
      4.04673     -0.34821      4.84981         0.007504     -0.012662     -0.006548
 -----------------------------------------------------------------------------------
    total drift:                                0.011076     -0.004977     -0.011615
```

The levels, in eV, are:

```
on the mesh  k = 0.5000 0.5000 0.5000  highest filled -2.5978  lowest empty 0.4345
on the mesh  k = 0.0000 0.0000 0.0000  highest filled -2.6146  lowest empty 0.0227
```

The gap is 0.0227 − (-2.5978) = 2.6205 eV.

Step 2:

```
point 1
DAV:  10    -0.640982079488E+03    0.97293E-06   -0.30245E-06  3144   0.169E-02
   1 F= -.64098208E+03 E0= -.64098208E+03  d E =-.543371-175
  in kB       1.99379     8.79220   -27.50618    19.11769   -30.66090   -33.23933
  largest force 897.8 meV/Å
point 2
DAV:  11    -0.641289282207E+03   -0.14197E-06   -0.31448E-06  2848   0.171E-02
   1 F= -.64128928E+03 E0= -.64128928E+03  d E =-.421644-127
  in kB      -2.44198    -2.05881    -3.45497     2.20042   -12.39270    -8.97771
  largest force 122.9 meV/Å
point 3
DAV:  13    -0.641291685732E+03    0.15892E-05   -0.24777E-06  2536   0.173E-02
   1 F= -.64129169E+03 E0= -.64129169E+03  d E =-.177883E-76
  in kB      -2.85050    -4.00372    -1.37627    -0.60656   -11.14820    -6.49546
  largest force 99.2 meV/Å
point 4
DAV:  11    -0.641299272561E+03   -0.18246E-05   -0.59683E-06  3560   0.224E-02
   1 F= -.64129927E+03 E0= -.64129927E+03  d E =-.532094E-71
  in kB      -3.92619    -4.29822    -3.16202    -0.41904   -11.12072    -7.22553
  largest force 46.6 meV/Å
point 5
DAV:  11    -0.641298674099E+03   -0.64616E-06   -0.15713E-06  2608   0.155E-02
   1 F= -.64129867E+03 E0= -.64129867E+03  d E =-.382811E-61
  in kB      -4.52164    -4.60493    -4.92556     0.14852   -11.16975    -7.97207
  largest force 46.8 meV/Å
point 6
DAV:  11    -0.641301020355E+03   -0.42203E-06   -0.19884E-06  2672   0.181E-02
   1 F= -.64130102E+03 E0= -.64130102E+03  d E =-.521913E-59
  in kB      -4.07064    -4.24847    -4.08585    -0.03344   -11.26515    -7.62615
  largest force 15.0 meV/Å
point 7
DAV:  10    -0.641301364145E+03    0.66990E-06   -0.19312E-06  2504   0.135E-02
   1 F= -.64130136E+03 E0= -.64130136E+03  d E =-.449621E-58
  in kB      -4.09241    -4.32078    -4.27614     0.05617   -11.28702    -7.65014
  largest force 11.4 meV/Å
point 8
DAV:   9    -0.641301170117E+03   -0.50350E-06   -0.41521E-06  2672   0.201E-02
   1 F= -.64130117E+03 E0= -.64130117E+03  d E =-.183468E-57
  in kB      -4.03554    -4.39126    -4.15741    -0.02975   -11.19609    -7.59282
  largest force 14.4 meV/Å
point 9
DAV:   8    -0.641301456049E+03    0.34592E-06   -0.68180E-06  3208   0.210E-02
   1 F= -.64130146E+03 E0= -.64130146E+03  d E =-.192641E-57
  in kB      -4.02936    -4.27863    -4.10889    -0.04404   -11.22796    -7.61287
  largest force 10.8 meV/Å
point 10
DAV:   7    -0.641301367638E+03    0.12516E-05   -0.13672E-06  2776   0.128E-02
   1 F= -.64130137E+03 E0= -.64130137E+03  d E =-.320431E-57
  in kB      -3.88583    -4.16579    -3.81197    -0.20438   -11.14871    -7.53663
  largest force 27.2 meV/Å
point 11
DAV:   8    -0.641301356142E+03    0.18164E-05   -0.49261E-06  2968   0.221E-02
   1 F= -.64130136E+03 E0= -.64130136E+03  d E =-.335448E-56
  in kB      -3.98111    -4.30963    -4.06458    -0.02781   -11.13822    -7.56616
  largest force 13.9 meV/Å
```

The last point's cell, positions and forces are:

```
  volume of cell :      674.68
      direct lattice vectors                 reciprocal lattice vectors
     4.736116804 -7.101917005  0.026433589     0.105168924 -0.070603996  0.018308933
     4.794043870  7.141522517  0.001943972     0.104621038  0.069793211  0.006360737
    -1.165120069  0.841015850  9.935778586    -0.000300266  0.000174183  0.100596411

 POSITION                                       TOTAL-FORCE (eV/Angst)
 -----------------------------------------------------------------------------------
      3.51429     -4.89865      0.63063        -0.002929     -0.001001     -0.002197
      2.95952     -1.76583      5.50100        -0.002902      0.005131      0.002480
      5.57627      1.12373      4.25466        -0.000516     -0.003163     -0.001087
      0.21664      0.12798      9.30462         0.001817     -0.000622     -0.000320
      7.54775      1.59539      8.25908         0.001907     -0.003945      0.004091
      3.34108     -0.41616      3.17175         0.000236     -0.002731      0.000891
      5.11946      2.55330      6.79381         0.002423      0.002202      0.005959
      5.65481      5.16430      1.76854         0.005945      0.002199      0.002131
      2.73772      0.00356      8.13796        -0.000950     -0.001258      0.000813
      5.62160     -0.73462      1.67693        -0.000537      0.002407     -0.000182
      3.38970      0.72290      0.64759        -0.001437     -0.000378     -0.001586
      4.98777      1.52811      9.21138         0.004980     -0.003441      0.004815
      2.57862      2.92706      8.22714         0.003636     -0.001153     -0.001502
      2.52121     -2.90829      7.89409         0.000353     -0.001524      0.001215
      4.99776      4.42760      9.36245        -0.003070      0.002335     -0.002816
      5.75064     -3.33428      2.18694         0.002857      0.002806      0.004084
      3.21900      2.53961      3.19326        -0.005296      0.001244     -0.000397
      3.52958     -2.16919      0.53630         0.003844      0.000290      0.006257
      5.09981      5.60092      6.75252         0.000504      0.000188      0.001230
      4.82208     -1.40888      9.29989        -0.001429     -0.003437      0.002714
      2.83441      1.13624      5.56035        -0.000530      0.002510      0.002810
      8.14060     -0.64870      0.74499         0.008085      0.000013      0.008819
      4.82273     -4.04656      9.41587        -0.003679     -0.005329     -0.012308
      5.43447     -1.79280      4.33637        -0.000119     -0.000029     -0.000031
      2.66047      3.95776      5.45885         0.000448      0.001749     -0.003583
      3.26243      3.57735      0.49871         0.001776     -0.003273      0.001824
      0.89148      0.87293      1.77428        -0.001447      0.002696     -0.005045
      5.03748     -0.29722      6.67227         0.000468      0.002274      0.003307
      8.13135      1.16575      3.29040         0.000868     -0.000710     -0.003100
      0.31187      1.29584      6.75273         0.000352      0.001082      0.000999
      7.59194     -0.23259      5.69734        -0.003586      0.006348     -0.001548
      0.79441     -0.30771      4.33243         0.004851     -0.000629     -0.002323
      3.07906     -3.33250      2.92444        -0.000475     -0.000270      0.000136
      3.15448      5.31571      3.13696         0.001312     -0.006072     -0.004607
      5.20809     -2.90463      7.13182        -0.000792      0.002206     -0.003218
      5.55588      4.00802      4.41168        -0.001871      0.000998     -0.002794
      2.92685     -4.47469      5.60040         0.001291      0.001750     -0.001182
      2.54334      5.74119      8.12851        -0.004440     -0.001376      0.007840
      5.41665     -4.50653      4.42980        -0.003653      0.000140     -0.002143
      5.69526      2.12310      1.80156         0.000876      0.003753      0.000780
      1.45139      4.34278      8.68300         0.001329      0.002279     -0.004925
      2.10019      3.91646      3.67722        -0.001577      0.002034     -0.001058
      6.81811      3.64756      1.27888        -0.000313     -0.001323      0.001504
      6.24106      4.07205      6.25756        -0.002142     -0.001248     -0.001338
      3.58113      0.33104      9.87385        -0.000646     -0.006356     -0.005617
      4.74704     -6.58334      0.08813        -0.003376     -0.003371      0.002615
      4.18928     -6.14335      5.05146        -0.003101      0.001195      0.002224
      4.20419     -0.12110      4.90776         0.000656      0.002809     -0.004629
 -----------------------------------------------------------------------------------
    total drift:                                0.002362      0.003264     -0.004864
```

The levels, in eV, are:

```
on the mesh  k = 0.0000 0.0000 0.5000  highest filled -2.7310  lowest empty 0.0593
on the mesh  k = 0.0000 0.0000 0.0000  highest filled -2.7431  lowest empty -0.1057
```

The gap is -0.1057 − (-2.7310) = 2.6253 eV.

Step 3:

```
point 1
DAV:  12    -0.640592797474E+03    0.75539E-07   -0.38975E-06  2752   0.175E-02
   1 F= -.64059280E+03 E0= -.64059280E+03  d E =-.297248E-55
  in kB       1.81007     8.97768   -26.91566    18.41235   -35.47485   -37.71706
  largest force 936.4 meV/Å
point 2
DAV:  10    -0.640951959854E+03   -0.21467E-05   -0.57342E-06  3528   0.248E-02
   1 F= -.64095196E+03 E0= -.64095196E+03  d E =-.269166E-37
  in kB      -1.95564    -1.62845    -1.82487     2.59852   -16.58564   -11.88056
  largest force 110.4 meV/Å
point 3
DAV:  11    -0.640974198983E+03   -0.41719E-06   -0.36569E-06  2752   0.230E-02
   1 F= -.64097420E+03 E0= -.64097420E+03  d E =-.236461E-57
  in kB      -3.05102    -4.72492    -1.40810    -0.33713   -12.94903    -8.20987
  largest force 58.6 meV/Å
point 4
DAV:  10    -0.640976717836E+03   -0.15984E-05   -0.36511E-06  3168   0.260E-02
   1 F= -.64097672E+03 E0= -.64097672E+03  d E =-.535785E-41
  in kB      -5.82302    -5.37525    -3.39311    -1.66835   -10.37723    -6.00281
  largest force 109.4 meV/Å
point 5
DAV:  10    -0.640980849454E+03   -0.11037E-06   -0.22468E-06  3052   0.193E-02
   1 F= -.64098085E+03 E0= -.64098085E+03  d E =-.940622E-33
  in kB      -5.01216    -5.71795    -5.07555    -0.67191   -10.31901    -7.46174
  largest force 59.8 meV/Å
point 6
DAV:  10    -0.640982633820E+03   -0.16926E-05   -0.19452E-06  2908   0.190E-02
   1 F= -.64098263E+03 E0= -.64098263E+03  d E =-.458033E-33
  in kB      -3.46008    -3.42538    -4.22023     0.59845   -12.05449    -7.95031
  largest force 63.1 meV/Å
point 7
DAV:  11    -0.640984291415E+03   -0.40731E-06   -0.10451E-06  2760   0.145E-02
   1 F= -.64098429E+03 E0= -.64098429E+03  d E =-.116804E-34
  in kB      -3.37892    -4.21414    -3.85704     0.04649   -11.68866    -7.96697
  largest force 54.9 meV/Å
point 8
DAV:  10    -0.640985066882E+03    0.17078E-05   -0.17695E-06  2852   0.169E-02
   1 F= -.64098507E+03 E0= -.64098507E+03  d E =-.452314E-31
  in kB      -4.79703    -4.65796    -4.67200    -0.25640   -11.02172    -7.42449
  largest force 47.2 meV/Å
point 9
DAV:  10    -0.640986746729E+03    0.28593E-06   -0.28135E-06  2744   0.171E-02
   1 F= -.64098675E+03 E0= -.64098675E+03  d E =-.181071E-32
  in kB      -4.28371    -4.60815    -4.43756    -0.02399   -11.00950    -7.54437
  largest force 37.9 meV/Å
point 10
DAV:   9    -0.640986953774E+03   -0.61205E-06   -0.10131E-05  4360   0.206E-02
   1 F= -.64098695E+03 E0= -.64098695E+03  d E =-.552854E-35
  in kB      -3.48805    -4.01075    -3.92483     0.29817   -11.48113    -7.67736
  largest force 36.3 meV/Å
point 11
DAV:   9    -0.640988412575E+03    0.28973E-07   -0.30825E-06  2872   0.127E-02
   1 F= -.64098841E+03 E0= -.64098841E+03  d E =-.137131E-35
  in kB      -3.55151    -3.92129    -3.83343     0.09687   -11.42217    -7.66075
  largest force 35.2 meV/Å
point 12
DAV:  11    -0.640989304745E+03   -0.17309E-05   -0.88269E-06  3632   0.144E-02
   1 F= -.64098930E+03 E0= -.64098930E+03  d E =-.543787E-34
  in kB      -4.16050    -4.26218    -4.14956    -0.29688   -10.84139    -7.44209
  largest force 56.7 meV/Å
point 13
DAV:  11    -0.640989512141E+03   -0.67131E-06   -0.11658E-06  2640   0.119E-02
   1 F= -.64098951E+03 E0= -.64098951E+03  d E =-.289060E-34
  in kB      -3.98311    -4.24132    -4.02621    -0.02250   -11.19808    -7.55022
  largest force 12.4 meV/Å
point 14
DAV:  10    -0.640990122485E+03    0.17350E-06   -0.51051E-06  2880   0.201E-02
   1 F= -.64099012E+03 E0= -.64099012E+03  d E =-.683500E-34
  in kB      -4.17350    -4.36939    -4.13465    -0.10667   -10.99805    -7.46691
  largest force 24.2 meV/Å
point 15
DAV:  11    -0.640991736202E+03   -0.64693E-06   -0.13822E-06  2568   0.947E-03
   1 F= -.64099174E+03 E0= -.64099174E+03  d E =-.222967E-35
  in kB      -4.41241    -4.58605    -4.30857    -0.17304   -10.76987    -7.32950
  largest force 29.2 meV/Å
point 16
DAV:  11    -0.640994519346E+03   -0.28285E-06   -0.11505E-06  2640   0.140E-02
   1 F= -.64099452E+03 E0= -.64099452E+03  d E =-.125775E-41
  in kB      -4.20677    -4.33180    -4.23467    -0.11963   -10.61914    -7.17065
  largest force 23.3 meV/Å
point 17
DAV:  11    -0.640999321301E+03   -0.98627E-06   -0.20635E-06  2952   0.213E-02
   1 F= -.64099932E+03 E0= -.64099932E+03  d E =-.133370E-64
  in kB      -3.60661    -3.67884    -3.96348     0.05847   -10.30123    -6.88747
  largest force 63.5 meV/Å
point 18
DAV:  12    -0.641003761041E+03   -0.38485E-06   -0.28730E-06  2752   0.211E-02
   1 F= -.64100376E+03 E0= -.64100376E+03  d E =-.295656E-30
  in kB      -3.39570    -3.29823    -3.64750     0.11114    -9.71089    -6.40741
  largest force 67.5 meV/Å
```

The last point's cell, positions and forces are:

```
  volume of cell :      693.45
      direct lattice vectors                 reciprocal lattice vectors
     4.767113408 -7.104237685  0.049248790     0.104905806 -0.070245961  0.017424225
     4.751139098  7.095887529  0.002029584     0.105122991  0.070540292  0.000036113
    -0.854082828  1.267552173 10.252316192    -0.000524744  0.000323474  0.097455227

 POSITION                                       TOTAL-FORCE (eV/Angst)
 -----------------------------------------------------------------------------------
      3.48382     -5.01206      0.63316        -0.007625     -0.018640     -0.014379
      3.21120     -1.42831      5.73241         0.002161      0.020317      0.008229
      5.88225      1.39874      4.47905        -0.016811      0.032945      0.035973
      0.37696      0.37583      9.55776        -0.006122      0.013211     -0.004326
      7.72416      1.87706      8.53108         0.010728     -0.008524      0.015595
      3.59622     -0.03826      3.39834         0.001398     -0.000563     -0.013075
      5.34865      2.82805      7.02410        -0.003847     -0.010671      0.007071
      5.44201      4.91531      1.70366        -0.054100      0.020109      0.014418
      2.96390      0.33432      8.31553         0.003012     -0.004916     -0.009807
      5.43994     -0.93629      1.57988         0.003380     -0.003798      0.012532
      3.27473      0.55637      0.55326        -0.009960      0.011321      0.008911
      5.20193      1.80741      9.45965         0.029216      0.006789     -0.000858
      2.80111      3.22804      8.46067         0.000123     -0.003743     -0.004111
      2.77504     -2.57148      8.15318        -0.024636     -0.017193     -0.029858
      5.14446      4.58291      9.63734         0.008294      0.012191      0.005881
      5.96979     -3.25494      2.52044         0.014829      0.016751     -0.023774
      3.55058      2.96308      3.42381         0.002004     -0.004295     -0.005788
      3.37612     -2.31359      0.32274        -0.002535     -0.012049     -0.001338
      5.31718      5.88005      7.02310        -0.022822      0.012639      0.011257
      5.02085     -1.14838      9.53764        -0.002636      0.002322     -0.006974
      3.11495      1.50195      5.78418         0.008677      0.002320      0.004788
      7.99003     -0.82873      0.68152        -0.031563      0.011152      0.023863
      5.06354     -3.79320      9.65169        -0.005806      0.018083     -0.008060
      5.64338     -1.49103      4.54080         0.006095     -0.009084     -0.001053
      2.93687      4.34381      5.67063        -0.009003      0.002926      0.001603
      3.11240      3.41597      0.43269         0.000584     -0.004058     -0.013668
      0.77965      0.69407      1.69931        -0.018039     -0.010464      0.000727
      5.28371     -0.00164      6.89948         0.019987     -0.000630      0.031733
      8.44700      1.48062      3.58803        -0.009358      0.014549     -0.031572
      0.54705      1.60469      7.06498         0.014686      0.003106      0.038309
      7.84158      0.06705      6.00275        -0.042727     -0.027167     -0.024164
      1.06184      0.03918      4.60878         0.004737     -0.000008      0.006176
      3.05130     -3.23405      2.78235        -0.006769     -0.012038      0.019146
      8.00315     -1.39791      3.32414        -0.005622     -0.004269      0.002041
      5.46669     -2.61886      7.37495         0.004621      0.008089      0.003325
      5.79955      4.31529      4.65685         0.006792     -0.004858      0.027065
      3.21067     -4.12760      5.86632         0.007732      0.007784      0.004220
      2.73289      6.04390      8.40151        -0.008204     -0.024844     -0.007094
      5.74697     -4.17669      4.82407         0.011618      0.023244      0.031853
      5.70443      1.88922      1.83590         0.001121      0.005501     -0.019852
      1.65040      4.62339      8.92175         0.020025      0.024875      0.017016
      2.32139      4.24646      3.90901         0.013099      0.010939      0.007571
      6.69475      3.47126      1.21644         0.020887     -0.035850     -0.012275
      6.46137      4.36107      6.50906         0.029710     -0.007217     -0.037668
      3.77940      0.60597     10.07373        -0.031467     -0.005663     -0.025755
      3.80123     -5.45905     10.29048         0.041779     -0.022475     -0.048038
      4.48803     -5.80384      5.36619         0.017516     -0.029838      0.032314
      4.45776      0.21208      5.13737         0.014842      0.001693     -0.028127
 -----------------------------------------------------------------------------------
    total drift:                                0.001480     -0.001717     -0.013757
```

The levels, in eV, are:

```
on the mesh  k = 0.0000 0.0000 0.5000  highest filled -2.9397  lowest empty -0.1458
on the mesh  k = 0.0000 0.0000 0.0000  highest filled -2.9561  lowest empty -0.2813
```

The gap is -0.2813 − (-2.9397) = 2.6584 eV.

The table follows the longest of each kind of bond that the unstrained crystal has, which are the contacts within 1.2 times an atom's nearest distance and under 1 Å longer than the sum of the covalent radii, or else under 1.1 times that sum, counting only a cation's distances to anions. Together, the steps are:

| strain (%) | stress (GPa) | energy (meV/atom) | volume (Å³/atom) | space group | gap on the mesh (eV) | longest Bi–F (Å) | longest Sb–F (Å) | longest Ta–F (Å) |
| --- | --- | --- | --- | --- | --- | --- | --- | --- |
| 0.00 | 0.007 | 0.00 | 13.663 | Cm | 2.600 | 2.208 | 2.008 | 2.075 |
| 5.35 | 0.798 | 1.88 | 13.794 | P1 | 2.620 | 2.209 | 2.009 | 2.075 |
| 10.74 | 1.346 | 6.98 | 14.056 | P1 | 2.625 | 2.213 | 2.009 | 2.075 |
| 16.09 | 1.163 | 13.18 | 14.447 | P1 | 2.658 | 2.215 | 2.012 | 2.073 |

At step 3 the atoms were still moving when the relaxation stopped, with a force of 68 meV/Å, so that row is no relaxed state. In the relaxed steps the other five stresses stay within 0.019 GPa of the unstrained cell's. The first step's rise in stress over its strain is 14.8 GPa, where the elastic tensor, calculated separately, gives 15.5 for a very small one. The work of a step is the mean of stress times volume at its two ends, times its logarithmic strain, summed over the components. Up to step 2 that comes to 6.8 meV per atom, against a rise in energy of 7.0.

The stress was at its highest in the last relaxed step, and the next step did not settle, so that stress, 1.35 GPa at a strain of 10.7%, is only a lower bound on this path's strength.

### All the loads

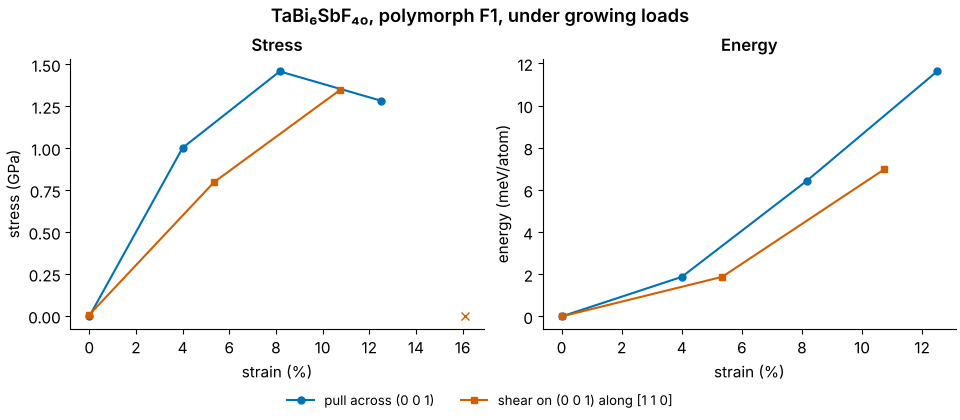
The stress (left) and the energy (right) of polymorph F1 along each load, with the other strains and the atoms relaxed at every step. A curve's peak, which lies near its highest point, is its ideal strength. A curve that ends without a peak gives only a lower bound on its strength. A cross at zero stress marks the strain of a further step, which isn't drawn since its atoms didn't settle.

In the shear on (0 0 1) along [1 1 0], the atoms were still moving when the last step stopped, with a force of 68 meV/Å. These strengths are for a perfect crystal at 0 K, with its symmetry kept, and along these loads alone. The weakest direction may be another, and vibrations and flaws would lower them all. Their ranges come from the steps' size alone, and leave out the k-mesh and the functional's error.

## Vibrations at the zone centre, in DFT: polymorph F1 of TaBi6SbF40

Polymorph F1 of TaBi6SbF40 has several orderings, and each that is calculated stands for those nearest to it. At 300 K, ordering F1-3 (Cm) stands for 36%, ordering F1-1 (P1) stands for 28% and ordering F1-6 (P1) stands for 22% of the polymorph. Orderings that stand for the other 13% weren't taken further.

### Ordering F1-3 (Cm)

#### The relaxed cell

Frequencies are curvatures of the energy at its minimum, and a low one moves a lot with a small error in the structure. So the cell and the atoms were relaxed again with the settings that give the forces: r²SCAN+rVV10 in our DFT code, with projector-augmented waves up to 500 eV and a mesh of 3×3×3 k-points through Γ. All the runs here are without spin polarisation or spin–orbit coupling. Our DFT code's steps follow, between which the energy can also shift slightly as the basis follows the cell. The aim was forces under 0.004 eV/Å and stresses under 0.01 GPa.

| Step | Energy above the lowest (meV/atom) | Largest force component (eV/Å) | Pressure (GPa) |
| --- | --- | --- | --- |
| 1 | 0.141 | 0.1298 | -0.447 |
| 2 | 0.012 | 0.0616 | -0.016 |
| 3 | 0.001 | 0.0304 | 0.016 |
| 4 | 0.000 | 0.0113 | 0.009 |
| 5 | 0.000 | 0.0022 | 0.001 |
| 6 | 0.021 | 0.0021 | 0.003 |

The volume went from 13.664 to 13.643 Å³ per atom. The total energy at rest is -2567.7160 eV per atom, which compares only with runs of the same build and settings. The space group is Cm and the point group m. The gap on this mesh is 2.65 eV. The primitive cell that it returned, averaged over that symmetry, has these vectors, as rows in Å. They fix the Cartesian axes x, y and z of every tensor below:

```
 4.7440  -7.1233   0.0005
 4.7440   7.1233   0.0005
-1.7640   0.0000   9.6888
```

The conventional cell, to whose axes a, b and c the modes' labels refer, is:

```
 9.4880   0.0000   0.0010
 0.0000  14.2467   0.0000
-1.7640   0.0000   9.6888
```

| Atom | Fractional coordinates in the primitive cell |
| --- | --- |
| F1 | 0.46706 0.27474 0.94290 |
| F2 | 0.27518 0.46592 0.44244 |
| F3 | 0.81858 0.41646 0.57079 |
| F4 | 0.41523 0.81932 0.07076 |
| F5 | 0.56089 0.17406 0.18344 |
| F6 | 0.17333 0.55974 0.68344 |
| F7 | 0.73511 0.52213 0.32346 |
| F8 | 0.52377 0.73644 0.82511 |
| F9 | 0.17406 0.56089 0.18344 |
| F10 | 0.93648 0.32089 0.82087 |
| F11 | 0.08520 0.68105 0.93109 |
| F12 | 0.81932 0.41523 0.07076 |
| F13 | 0.98304 0.78592 0.17231 |
| F14 | 0.37899 0.37899 0.20015 |
| F15 | 0.61546 0.61546 0.06856 |
| F16 | 0.12594 0.12594 0.78794 |
| F17 | 0.97884 0.78401 0.67830 |
| F18 | 0.27474 0.46706 0.94290 |
| F19 | 0.52213 0.73511 0.32346 |
| F20 | 0.03456 0.22004 0.06018 |
| F21 | 0.08307 0.67835 0.43568 |
| F22 | 0.68105 0.08520 0.93109 |
| F23 | 0.22004 0.03456 0.06018 |
| F24 | 0.03042 0.22064 0.56035 |
| F25 | 0.89829 0.89829 0.44243 |
| F26 | 0.89726 0.89726 0.94071 |
| F27 | 0.32089 0.93648 0.82087 |
| F28 | 0.93574 0.32125 0.31881 |
| F29 | 0.55974 0.17333 0.68344 |
| F30 | 0.32125 0.93574 0.31881 |
| F31 | 0.67835 0.08307 0.43568 |
| F32 | 0.41646 0.81858 0.57079 |
| F33 | 0.38117 0.38117 0.70055 |
| F34 | 0.78401 0.97884 0.67830 |
| F35 | 0.12113 0.12113 0.29020 |
| F36 | 0.61769 0.61769 0.56707 |
| F37 | 0.46592 0.27518 0.44244 |
| F38 | 0.78592 0.98304 0.17231 |
| F39 | 0.22064 0.03042 0.56035 |
| F40 | 0.73644 0.52377 0.82511 |
| Sb1 | 0.99365 0.99365 0.12317 |
| Ta1 | 0.98677 0.98677 0.62754 |
| Bi1 | 0.51762 0.51762 0.87532 |
| Bi2 | 0.51708 0.51708 0.37420 |
| Bi3 | 0.03772 0.46288 0.00088 |
| Bi4 | 0.46288 0.03772 0.00088 |
| Bi5 | 0.45710 0.03631 0.50120 |
| Bi6 | 0.03631 0.45710 0.50120 |

#### Displaced cells and force constants

Each atom that symmetry doesn't relate to an earlier one was moved by 0.015 Å, in as many directions as its site's symmetry needs, and in both senses unless symmetry turns one into the other. That takes 156 cells, where there would be 288 without symmetry. Our DFT code returned these energies in eV (at zero smearing) and forces along x, y and z in eV/Å, with the shifts in Å:

```
at rest; energy -123250.368814
F1 -0.00092 -0.00098 0.00007
F2 -0.00068 0.00001 -0.00041
F3 0.00042 -0.00009 0.00019
F4 -0.00041 -0.00066 -0.00031
F5 0.00026 0.00014 -0.00004
F6 -0.00015 -0.00010 0.00062
F7 -0.00035 0.00023 -0.00012
F8 -0.00045 -0.00019 0.00103
F9 0.00026 -0.00014 -0.00004
F10 -0.00039 0.00002 -0.00034
F11 -0.00039 -0.00016 -0.00001
F12 -0.00041 0.00066 -0.00031
F13 -0.00008 -0.00034 -0.00036
F14 -0.00049 0.00000 -0.00100
F15 0.00040 0.00000 0.00000
F16 0.00172 0.00000 -0.00042
F17 -0.00071 -0.00107 0.00018
F18 -0.00092 0.00098 0.00007
F19 -0.00035 -0.00023 -0.00012
F20 0.00104 0.00054 0.00012
F21 0.00054 -0.00033 -0.00031
F22 -0.00039 0.00016 -0.00001
F23 0.00104 -0.00054 0.00012
F24 0.00034 0.00103 0.00039
F25 0.00107 0.00000 -0.00158
F26 -0.00035 0.00000 -0.00202
F27 -0.00039 -0.00002 -0.00034
F28 -0.00007 -0.00028 -0.00012
F29 -0.00015 0.00010 0.00062
F30 -0.00007 0.00028 -0.00012
F31 0.00054 0.00033 -0.00031
F32 0.00042 0.00009 0.00019
F33 -0.00089 0.00000 -0.00005
F34 -0.00071 0.00107 0.00018
F35 0.00120 0.00000 0.00117
F36 0.00109 0.00000 -0.00086
F37 -0.00068 -0.00001 -0.00041
F38 -0.00008 0.00034 -0.00036
F39 0.00034 -0.00103 0.00039
F40 -0.00045 0.00019 0.00103
Sb1 -0.00156 0.00000 0.00178
Ta1 -0.00159 0.00000 0.00149
Bi1 0.00214 0.00000 -0.00153
Bi2 0.00114 0.00000 0.00165
Bi3 0.00089 -0.00127 0.00004
Bi4 0.00089 0.00127 0.00004
Bi5 -0.00083 0.00032 0.00008
Bi6 -0.00083 -0.00032 0.00008

F1 moved by 0.00831 -0.01248 0.00000; energy -123250.368480
F1 0.00584 0.05771 -0.01312
F2 -0.00039 -0.00055 -0.00039
F3 0.00062 -0.00015 0.00028
F4 -0.00372 -0.00312 0.00088
F5 -0.00286 -0.00121 0.00480
F6 -0.00012 -0.00053 0.00089
F7 -0.00038 0.00085 -0.00007
F8 -0.00161 -0.00199 0.00108
F9 0.00094 -0.00096 -0.00019
F10 0.00079 -0.00072 -0.00050
F11 -0.00024 -0.00088 -0.00023
F12 0.00542 -0.00306 0.00105
F13 -0.00008 -0.00038 -0.00042
F14 -0.00099 -0.00027 -0.00413
F15 -0.00225 0.00064 -0.00090
F16 0.00634 -0.00156 0.00414
F17 -0.00045 -0.00049 0.00003
F18 0.00149 -0.01397 -0.00135
F19 -0.00064 -0.00061 -0.00029
F20 0.00196 0.00013 -0.00003
F21 0.00049 -0.00040 -0.00025
F22 -0.00378 -0.00809 0.00127
F23 0.00513 0.00157 -0.00202
F24 0.00042 0.00063 0.00074
F25 0.00121 -0.00007 -0.00067
F26 -0.00026 -0.00056 -0.00199
F27 -0.00246 0.00159 -0.00106
F28 0.00019 -0.00037 0.00027
F29 -0.00051 -0.00023 -0.00234
F30 -0.00033 0.00032 0.00027
F31 0.00054 -0.00001 -0.00016
F32 0.00008 -0.00025 -0.00003
F33 -0.00400 -0.00187 0.00490
F34 -0.00004 0.00023 -0.00004
F35 0.00138 -0.00006 0.00122
F36 0.00088 0.00005 -0.00040
F37 0.00013 0.00145 -0.00048
F38 0.00009 -0.00066 -0.00007
F39 -0.00016 0.00004 0.00072
F40 0.00222 0.00387 -0.00058
Sb1 -0.00304 0.00190 0.00181
Ta1 -0.00446 -0.00018 -0.00178
Bi1 0.00723 -0.00663 -0.00072
Bi2 0.00159 -0.00148 0.00233
Bi3 -0.00736 0.00672 0.00290
Bi4 -0.00346 -0.02634 0.00506
Bi5 0.00015 -0.00097 0.00053
Bi6 -0.00154 0.00090 -0.00095

F1 moved by -0.00831 0.01248 0.00000; energy -123250.368469
F1 -0.00680 -0.05940 0.01296
F2 -0.00097 0.00056 -0.00042
F3 0.00022 -0.00004 0.00009
F4 0.00293 0.00182 -0.00152
F5 0.00337 0.00152 -0.00480
F6 -0.00018 0.00033 0.00034
F7 -0.00032 -0.00040 -0.00017
F8 0.00068 0.00152 0.00101
F9 -0.00042 0.00067 0.00012
F10 -0.00158 0.00077 -0.00019
F11 -0.00053 0.00058 0.00021
F12 -0.00610 0.00430 -0.00160
F13 -0.00009 -0.00029 -0.00030
F14 0.00002 0.00026 0.00215
F15 0.00303 -0.00070 0.00094
F16 -0.00302 0.00162 -0.00508
F17 -0.00098 -0.00165 0.00033
F18 -0.00333 0.01638 0.00152
F19 -0.00006 0.00016 0.00005
F20 0.00011 0.00093 0.00029
F21 0.00059 -0.00026 -0.00037
F22 0.00295 0.00809 -0.00128
F23 -0.00313 -0.00267 0.00231
F24 0.00026 0.00143 0.00003
F25 0.00094 0.00007 -0.00250
F26 -0.00044 0.00055 -0.00205
F27 0.00169 -0.00157 0.00033
F28 -0.00033 -0.00020 -0.00051
F29 0.00021 0.00043 0.00355
F30 0.00019 0.00025 -0.00051
F31 0.00053 0.00068 -0.00046
F32 0.00076 0.00044 0.00041
F33 0.00223 0.00184 -0.00509
F34 -0.00138 0.00190 0.00040
F35 0.00102 0.00005 0.00111
F36 0.00129 -0.00005 -0.00131
F37 -0.00148 -0.00147 -0.00033
F38 -0.00026 0.00133 -0.00065
F39 0.00085 -0.00210 0.00005
F40 -0.00304 -0.00350 0.00261
Sb1 -0.00008 -0.00186 0.00174
Ta1 0.00128 0.00019 0.00477
Bi1 -0.00336 0.00634 -0.00218
Bi2 0.00068 0.00149 0.00099
Bi3 0.00917 -0.00929 -0.00283
Bi4 0.00480 0.02887 -0.00487
Bi5 -0.00182 0.00160 -0.00040
Bi6 -0.00013 -0.00154 0.00110

F1 moved by 0.00831 0.01248 0.00000; energy -123250.367358
F1 -0.12718 -0.14687 0.04720
F2 -0.00113 0.00101 -0.00118
F3 0.00051 -0.00065 -0.00068
F4 0.00896 0.00678 -0.00369
F5 0.00288 0.00540 -0.01187
F6 0.00004 0.00120 -0.00006
F7 -0.00103 -0.00117 0.00001
F8 0.00610 0.01082 -0.00059
F9 0.00004 0.00075 0.00124
F10 -0.00270 -0.00003 -0.00038
F11 0.00172 0.00108 0.00064
F12 -0.00281 -0.00053 0.00039
F13 0.00295 0.00018 -0.00057
F14 -0.00171 -0.00083 0.00146
F15 0.01310 0.00866 0.00660
F16 0.00017 -0.00181 0.00001
F17 0.00041 -0.00164 0.00054
F18 -0.01093 0.02461 0.00442
F19 -0.00017 0.00079 0.00061
F20 -0.00268 -0.00256 0.00121
F21 0.00101 0.00004 -0.00042
F22 -0.00013 0.01159 -0.00094
F23 0.01589 -0.01103 -0.00660
F24 -0.00109 0.00064 0.00015
F25 0.00128 -0.00003 -0.00157
F26 0.00221 0.00045 -0.00087
F27 0.01283 0.00835 0.00602
F28 -0.00081 -0.00039 -0.00115
F29 -0.00133 -0.00066 0.00291
F30 0.00055 0.00043 -0.00167
F31 0.00071 0.00084 -0.00149
F32 0.00066 0.00104 0.00100
F33 0.00104 0.00587 -0.01180
F34 -0.00114 0.00180 0.00065
F35 0.00127 -0.00095 -0.00028
F36 0.00165 0.00006 -0.00289
F37 -0.00245 -0.00314 -0.00130
F38 0.00063 0.00236 -0.00082
F39 0.00018 -0.00257 0.00049
F40 0.00662 -0.00116 -0.00170
Sb1 -0.01166 0.00653 0.00469
Ta1 -0.00029 0.00262 -0.00012
Bi1 0.04867 0.03008 -0.02025
Bi2 0.00338 0.00343 0.00219
Bi3 0.01216 -0.00769 -0.00655
Bi4 0.02151 0.04564 -0.00778
Bi5 -0.00015 0.00281 0.00142
Bi6 0.00025 -0.00213 0.00334

F1 moved by -0.00831 -0.01248 0.00000; energy -123250.367394
F1 0.12450 0.14638 -0.04676
F2 -0.00021 -0.00101 0.00035
F3 0.00033 0.00047 0.00106
F4 -0.00975 -0.00806 0.00306
F5 -0.00222 -0.00505 0.01210
F6 -0.00035 -0.00139 0.00128
F7 0.00032 0.00162 -0.00024
F8 -0.00706 -0.01128 0.00268
F9 0.00047 -0.00102 -0.00131
F10 0.00190 0.00008 -0.00031
F11 -0.00251 -0.00139 -0.00065
F12 0.00188 0.00193 -0.00102
F13 -0.00311 -0.00087 -0.00014
F14 0.00069 0.00081 -0.00355
F15 -0.01193 -0.00852 -0.00623
F16 0.00337 0.00177 -0.00072
F17 -0.00182 -0.00047 -0.00019
F18 0.00888 -0.02214 -0.00420
F19 -0.00054 -0.00124 -0.00085
F20 0.00479 0.00364 -0.00097
F21 0.00006 -0.00071 -0.00021
F22 -0.00053 -0.01154 0.00090
F23 -0.01387 0.01010 0.00690
F24 0.00175 0.00141 0.00063
F25 0.00088 0.00003 -0.00156
F26 -0.00289 -0.00046 -0.00317
F27 -0.01403 -0.00853 -0.00711
F28 0.00067 -0.00018 0.00091
F29 0.00106 0.00088 -0.00161
F30 -0.00069 0.00014 0.00142
F31 0.00036 -0.00017 0.00088
F32 0.00020 -0.00085 -0.00064
F33 -0.00296 -0.00592 0.01140
F34 -0.00027 0.00032 -0.00029
F35 0.00114 0.00095 0.00263
F36 0.00053 -0.00006 0.00117
F37 0.00110 0.00313 0.00049
F38 -0.00078 -0.00169 0.00011
F39 0.00051 0.00052 0.00028
F40 -0.00749 0.00135 0.00374
Sb1 0.00843 -0.00650 -0.00113
Ta1 -0.00296 -0.00264 0.00299
Bi1 -0.03760 -0.02413 0.01413
Bi2 -0.00105 -0.00343 0.00118
Bi3 -0.01025 0.00507 0.00655
Bi4 -0.02548 -0.05067 0.01057
Bi5 -0.00155 -0.00218 -0.00133
Bi6 -0.00190 0.00150 -0.00317

F1 moved by -0.00269 0.00000 0.01476; energy -123250.368336
F1 0.04821 0.04847 -0.05625
F2 -0.00128 0.00039 0.00091
F3 0.00023 0.00018 0.00080
F4 -0.00375 -0.00315 0.00039
F5 -0.00423 -0.00924 0.01051
F6 -0.00012 -0.00078 0.00112
F7 0.00020 0.00068 0.00048
F8 -0.00345 -0.00506 0.00144
F9 0.00046 -0.00040 -0.00045
F10 0.00012 0.00011 -0.00106
F11 -0.00110 -0.00028 -0.00069
F12 0.00184 -0.00007 -0.00112
F13 -0.00142 -0.00056 -0.00015
F14 0.00059 0.00266 0.00458
F15 0.00221 0.00097 -0.00309
F16 0.00449 -0.00062 0.00071
F17 -0.00100 -0.00087 0.00014
F18 0.00283 -0.00377 -0.00305
F19 0.00000 -0.00017 0.00006
F20 0.00231 0.00197 -0.00048
F21 0.00044 -0.00045 0.00000
F22 0.00065 -0.00144 -0.00218
F23 -0.00998 0.00404 0.00388
F24 0.00065 0.00071 0.00085
F25 0.00129 -0.00004 -0.00067
F26 -0.00162 0.00006 -0.00319
F27 0.00085 0.00129 -0.00339
F28 0.00025 -0.00023 0.00074
F29 0.00082 0.00269 0.00591
F30 -0.00046 0.00022 0.00105
F31 0.00007 0.00053 0.00116
F32 0.00076 0.00014 0.00030
F33 -0.00504 -0.00838 0.00918
F34 -0.00042 0.00072 0.00002
F35 0.00105 0.00048 0.00217
F36 0.00080 -0.00002 0.00061
F37 -0.00138 -0.00022 0.00136
F38 -0.00023 -0.00037 -0.00026
F39 0.00081 -0.00070 0.00075
F40 -0.00649 -0.00107 0.00158
Sb1 0.00402 -0.00429 0.00052
Ta1 -0.00382 -0.00011 -0.00003
Bi1 -0.01884 -0.01047 0.01906
Bi2 -0.00030 -0.00173 -0.00434
Bi3 -0.00261 -0.00018 0.00450
Bi4 -0.00586 -0.01127 0.01461
Bi5 -0.00153 -0.00092 -0.00595
Bi6 -0.00099 0.00053 -0.00305

F1 moved by 0.00269 0.00000 -0.01476; energy -123250.368328
F1 -0.05048 -0.05080 0.05638
F2 -0.00008 -0.00036 -0.00172
F3 0.00062 -0.00037 -0.00042
F4 0.00297 0.00186 -0.00106
F5 0.00467 0.00920 -0.01015
F6 -0.00018 0.00059 0.00011
F7 -0.00089 -0.00023 -0.00072
F8 0.00254 0.00463 0.00065
F9 0.00006 0.00013 0.00035
F10 -0.00091 -0.00007 0.00038
F11 0.00032 -0.00005 0.00067
F12 -0.00270 0.00141 0.00048
F13 0.00124 -0.00012 -0.00057
F14 -0.00157 -0.00257 -0.00644
F15 -0.00146 -0.00102 0.00315
F16 -0.00105 0.00062 -0.00151
F17 -0.00042 -0.00126 0.00023
F18 -0.00470 0.00567 0.00323
F19 -0.00070 -0.00028 -0.00030
F20 -0.00022 -0.00088 0.00072
F21 0.00064 -0.00022 -0.00062
F22 -0.00136 0.00179 0.00211
F23 0.01186 -0.00506 -0.00359
F24 0.00001 0.00134 -0.00008
F25 0.00086 0.00004 -0.00248
F26 0.00092 -0.00005 -0.00085
F27 -0.00160 -0.00127 0.00265
F28 -0.00038 -0.00034 -0.00098
F29 -0.00112 -0.00257 -0.00481
F30 0.00032 0.00035 -0.00129
F31 0.00101 0.00013 -0.00178
F32 0.00008 0.00005 0.00008
F33 0.00335 0.00868 -0.00969
F34 -0.00100 0.00141 0.00034
F35 0.00134 -0.00048 0.00017
F36 0.00138 0.00002 -0.00234
F37 0.00003 0.00021 -0.00217
F38 0.00006 0.00104 -0.00047
F39 -0.00015 -0.00135 0.00004
F40 0.00576 0.00143 0.00048
Sb1 -0.00712 0.00425 0.00306
Ta1 0.00064 0.00011 0.00294
Bi1 0.02404 0.01142 -0.02227
Bi2 0.00255 0.00173 0.00768
Bi3 0.00440 -0.00234 -0.00443
Bi4 0.00717 0.01320 -0.01444
Bi5 -0.00010 0.00156 0.00608
Bi6 -0.00067 -0.00118 0.00320

F2 moved by 0.00831 -0.01248 0.00000; energy -123250.367367
F1 -0.00134 -0.00200 -0.00067
F2 -0.12868 0.14565 0.04847
F3 0.00992 -0.00824 -0.00334
F4 -0.00032 -0.00015 -0.00115
F5 0.00046 -0.00108 -0.00070
F6 0.00223 -0.00517 -0.01135
F7 0.00588 -0.01041 -0.00171
F8 -0.00108 0.00112 0.00113
F9 -0.00081 0.00051 0.00213
F10 0.00018 -0.00009 -0.00189
F11 -0.00019 -0.00065 -0.00126
F12 -0.00019 -0.00025 0.00051
F13 -0.00039 -0.00086 -0.00006
F14 0.00127 -0.00578 -0.01301
F15 0.00095 -0.00005 -0.00207
F16 0.00179 0.00096 -0.00174
F17 0.00074 -0.00166 -0.00045
F18 -0.00266 0.00413 -0.00082
F19 0.00653 0.00113 -0.00297
F20 0.00099 0.00221 0.00013
F21 0.00072 -0.01199 -0.00141
F22 0.00006 -0.00021 -0.00008
F23 -0.00052 -0.00006 -0.00006
F24 0.01585 0.01065 -0.00677
F25 0.00372 -0.00047 -0.00020
F26 -0.00021 -0.00003 -0.00196
F27 -0.00113 0.00010 -0.00134
F28 0.01256 -0.00868 0.00628
F29 -0.00038 -0.00079 0.00188
F30 -0.00226 0.00028 -0.00009
F31 0.00270 -0.00101 0.00038
F32 -0.00208 0.00127 0.00092
F33 -0.00202 0.00082 0.00232
F34 0.00225 0.00013 -0.00018
F35 0.00007 0.00165 0.00184
F36 0.01405 -0.00823 0.00586
F37 -0.01095 -0.02472 0.00397
F38 0.00116 0.00094 0.00015
F39 -0.00344 0.00172 0.00146
F40 -0.00019 -0.00084 0.00169
Sb1 -0.00005 -0.00291 0.00019
Ta1 -0.01335 -0.00637 0.00454
Bi1 0.00421 -0.00333 -0.00071
Bi2 0.05070 -0.03290 -0.01884
Bi3 0.00148 -0.00379 0.00153
Bi4 0.00181 0.00313 0.00311
Bi5 0.01107 0.00704 -0.00660
Bi6 0.01889 -0.04073 -0.00705

F2 moved by -0.00831 0.01248 0.00000; energy -123250.367378
F1 -0.00048 0.00007 0.00080
F2 0.12625 -0.14660 -0.04880
F3 -0.00905 0.00801 0.00371
F4 -0.00052 -0.00118 0.00052
F5 0.00006 0.00136 0.00060
F6 -0.00240 0.00491 0.01289
F7 -0.00665 0.01095 0.00150
F8 0.00018 -0.00151 0.00094
F9 0.00137 -0.00082 -0.00215
F10 -0.00097 0.00013 0.00121
F11 -0.00059 0.00033 0.00126
F12 -0.00062 0.00157 -0.00114
F13 0.00024 0.00020 -0.00066
F14 -0.00239 0.00584 0.01072
F15 -0.00016 0.00005 0.00206
F16 0.00166 -0.00096 0.00092
F17 -0.00214 -0.00047 0.00082
F18 0.00083 -0.00218 0.00097
F19 -0.00721 -0.00139 0.00271
F20 0.00109 -0.00114 0.00012
F21 0.00048 0.01162 0.00077
F22 -0.00084 0.00053 0.00006
F23 0.00259 -0.00101 0.00032
F24 -0.01527 -0.00877 0.00761
F25 -0.00155 0.00048 -0.00297
F26 -0.00048 0.00003 -0.00207
F27 0.00035 -0.00015 0.00066
F28 -0.01310 0.00825 -0.00691
F29 0.00006 0.00098 -0.00064
F30 0.00211 0.00028 -0.00016
F31 -0.00164 0.00167 -0.00100
F32 0.00283 -0.00116 -0.00056
F33 0.00020 -0.00080 -0.00250
F34 -0.00366 0.00202 0.00054
F35 0.00240 -0.00163 0.00058
F36 -0.01151 0.00811 -0.00722
F37 0.00936 0.02415 -0.00472
F38 -0.00132 -0.00029 -0.00087
F39 0.00415 -0.00378 -0.00069
F40 -0.00071 0.00123 0.00038
Sb1 -0.00312 0.00293 0.00330
Ta1 0.01008 0.00636 -0.00159
Bi1 0.00012 0.00333 -0.00230
Bi2 -0.04143 0.02683 0.01896
Bi3 0.00026 0.00127 -0.00152
Bi4 -0.00002 -0.00060 -0.00302
Bi5 -0.01261 -0.00632 0.00668
Bi6 -0.02622 0.04728 0.00985

F2 moved by 0.00831 0.01248 0.00000; energy -123250.368479
F1 -0.00066 -0.00044 0.00010
F2 0.00595 -0.05710 -0.01346
F3 -0.00268 0.00242 0.00132
F4 -0.00022 -0.00059 -0.00022
F5 0.00029 0.00055 0.00022
F6 -0.00316 0.00119 0.00538
F7 -0.00142 0.00180 -0.00010
F8 -0.00051 -0.00078 0.00109
F9 -0.00009 0.00022 -0.00282
F10 -0.00063 -0.00002 0.00005
F11 -0.00040 0.00016 0.00016
F12 -0.00076 0.00100 -0.00052
F13 0.00064 0.00039 -0.00031
F14 -0.00369 0.00181 0.00404
F15 0.00018 -0.00005 0.00045
F16 0.00195 -0.00001 -0.00025
F17 -0.00035 0.00001 0.00027
F18 -0.00014 -0.00046 0.00000
F19 0.00250 -0.00391 -0.00182
F20 0.00046 -0.00064 0.00058
F21 -0.00282 0.00779 0.00107
F22 -0.00045 0.00025 0.00005
F23 0.00101 -0.00002 0.00059
F24 0.00421 -0.00158 -0.00171
F25 0.00114 0.00047 -0.00149
F26 -0.00031 0.00002 -0.00198
F27 -0.00014 0.00006 0.00003
F28 -0.00210 -0.00172 -0.00088
F29 0.00053 0.00092 0.00045
F30 0.00108 0.00107 -0.00029
F31 0.00074 0.00108 -0.00057
F32 0.00621 0.00389 0.00157
F33 -0.00141 0.00023 -0.00305
F34 -0.00077 0.00112 0.00015
F35 0.00463 0.00098 0.00461
F36 -0.00144 -0.00079 -0.00171
F37 0.00162 0.01588 -0.00181
F38 0.00019 -0.00019 -0.00035
F39 0.00132 -0.00051 0.00021
F40 -0.00076 0.00056 0.00088
Sb1 -0.00349 0.00055 -0.00052
Ta1 -0.00320 -0.00192 0.00151
Bi1 0.00268 0.00145 -0.00096
Bi2 0.00578 0.00782 0.00291
Bi3 0.00188 -0.00002 0.00041
Bi4 0.00028 0.00002 -0.00096
Bi5 -0.00931 -0.00794 0.00304
Bi6 -0.00437 0.02500 0.00463

F2 moved by -0.00831 -0.01248 0.00000; energy -123250.368489
F1 -0.00117 -0.00151 0.00005
F2 -0.00656 0.05694 0.01237
F3 0.00357 -0.00263 -0.00097
F4 -0.00061 -0.00074 -0.00040
F5 0.00023 -0.00027 -0.00031
F6 0.00285 -0.00141 -0.00405
F7 0.00068 -0.00127 -0.00012
F8 -0.00038 0.00040 0.00097
F9 0.00061 -0.00050 0.00271
F10 -0.00015 0.00006 -0.00073
F11 -0.00038 -0.00048 -0.00018
F12 -0.00007 0.00032 -0.00010
F13 -0.00081 -0.00107 -0.00042
F14 0.00272 -0.00178 -0.00614
F15 0.00061 0.00005 -0.00045
F16 0.00149 0.00001 -0.00058
F17 -0.00108 -0.00214 0.00009
F18 -0.00169 0.00241 0.00015
F19 -0.00313 0.00347 0.00155
F20 0.00163 0.00172 -0.00033
F21 0.00384 -0.00814 -0.00169
F22 -0.00033 0.00007 -0.00007
F23 0.00107 -0.00107 -0.00035
F24 -0.00360 0.00364 0.00252
F25 0.00101 -0.00047 -0.00167
F26 -0.00039 -0.00002 -0.00206
F27 -0.00064 -0.00010 -0.00071
F28 0.00197 0.00110 0.00059
F29 -0.00082 -0.00072 0.00080
F30 -0.00123 -0.00050 0.00003
F31 0.00034 -0.00043 -0.00006
F32 -0.00522 -0.00362 -0.00112
F33 -0.00036 -0.00022 0.00297
F34 -0.00065 0.00102 0.00021
F35 -0.00233 -0.00101 -0.00236
F36 0.00359 0.00084 0.00003
F37 -0.00298 -0.01640 0.00102
F38 -0.00036 0.00088 -0.00037
F39 -0.00065 -0.00153 0.00057
F40 -0.00013 -0.00018 0.00119
Sb1 0.00036 -0.00056 0.00409
Ta1 0.00003 0.00188 0.00145
Bi1 0.00160 -0.00145 -0.00209
Bi2 -0.00394 -0.00750 0.00057
Bi3 -0.00010 -0.00251 -0.00035
Bi4 0.00150 0.00252 0.00102
Bi5 0.00768 0.00862 -0.00289
Bi6 0.00237 -0.02572 -0.00440

F2 moved by -0.00269 0.00000 0.01476; energy -123250.368320
F1 -0.00155 -0.00136 0.00138
F2 0.05027 -0.05048 -0.05746
F3 -0.00303 0.00270 0.00100
F4 -0.00060 -0.00091 0.00028
F5 0.00029 0.00079 0.00048
F6 -0.00449 0.00897 0.01103
F7 -0.00328 0.00502 0.00027
F8 0.00009 -0.00060 0.00165
F9 0.00117 -0.00260 0.00499
F10 -0.00077 0.00006 0.00082
F11 -0.00085 -0.00034 0.00149
F12 -0.00008 0.00062 -0.00020
F13 0.00017 -0.00009 -0.00035
F14 -0.00475 0.00868 0.00870
F15 0.00007 0.00002 0.00149
F16 0.00151 -0.00046 0.00045
F17 -0.00131 -0.00110 0.00048
F18 -0.00162 0.00119 0.00184
F19 -0.00645 0.00105 0.00050
F20 0.00148 0.00016 0.00050
F21 0.00157 0.00157 -0.00244
F22 -0.00049 0.00029 0.00029
F23 0.00145 -0.00024 0.00059
F24 -0.01092 -0.00272 0.00417
F25 -0.00025 0.00000 -0.00299
F26 -0.00021 0.00004 -0.00153
F27 -0.00007 -0.00009 0.00050
F28 0.00117 -0.00151 -0.00332
F29 0.00004 0.00035 0.00023
F30 0.00041 0.00020 -0.00088
F31 -0.00021 0.00049 -0.00100
F32 0.00274 0.00087 -0.00064
F33 0.00019 -0.00257 0.00555
F34 -0.00195 0.00147 0.00045
F35 0.00335 0.00040 0.00193
F36 0.00267 -0.00091 -0.00412
F37 0.00318 0.00476 -0.00374
F38 -0.00037 0.00011 -0.00037
F39 0.00166 -0.00232 -0.00023
F40 -0.00012 0.00014 0.00125
Sb1 -0.00357 0.00035 0.00072
Ta1 0.00473 0.00414 0.00027
Bi1 0.00085 0.00167 -0.00766
Bi2 -0.02131 0.01174 0.02364
Bi3 0.00033 0.00008 -0.00598
Bi4 0.00077 0.00035 -0.00304
Bi5 -0.00455 -0.00089 0.00458
Bi6 -0.00735 0.01092 0.01446

F2 moved by 0.00269 0.00000 -0.01476; energy -123250.368328
F1 -0.00029 -0.00060 -0.00124
F2 -0.05213 0.05093 0.05667
F3 0.00393 -0.00293 -0.00066
F4 -0.00022 -0.00041 -0.00090
F5 0.00023 -0.00052 -0.00056
F6 0.00411 -0.00885 -0.00936
F7 0.00256 -0.00453 -0.00048
F8 -0.00097 0.00021 0.00041
F9 -0.00065 0.00240 -0.00521
F10 -0.00002 -0.00002 -0.00149
F11 0.00008 0.00002 -0.00151
F12 -0.00076 0.00071 -0.00042
F13 -0.00033 -0.00058 -0.00037
F14 0.00386 -0.00899 -0.01114
F15 0.00073 -0.00002 -0.00151
F16 0.00192 0.00045 -0.00129
F17 -0.00012 -0.00104 -0.00012
F18 -0.00021 0.00077 -0.00169
F19 0.00590 -0.00147 -0.00073
F20 0.00059 0.00091 -0.00024
F21 -0.00043 -0.00226 0.00176
F22 -0.00029 0.00003 -0.00031
F23 0.00062 -0.00083 -0.00033
F24 0.01138 0.00472 -0.00335
F25 0.00239 0.00000 -0.00019
F26 -0.00049 -0.00004 -0.00251
F27 -0.00071 0.00004 -0.00119
F28 -0.00128 0.00088 0.00302
F29 -0.00035 -0.00016 0.00100
F30 -0.00055 0.00037 0.00065
F31 0.00128 0.00018 0.00038
F32 -0.00192 -0.00070 0.00100
F33 -0.00197 0.00249 -0.00550
F34 0.00052 0.00067 -0.00009
F35 -0.00097 -0.00041 0.00044
F36 -0.00053 0.00095 0.00248
F37 -0.00457 -0.00472 0.00296
F38 0.00021 0.00057 -0.00034
F39 -0.00097 0.00025 0.00100
F40 -0.00076 0.00024 0.00081
Sb1 0.00045 -0.00036 0.00280
Ta1 -0.00787 -0.00409 0.00272
Bi1 0.00341 -0.00167 0.00463
Bi2 0.02457 -0.01274 -0.02048
Bi3 0.00148 -0.00262 0.00602
Bi4 0.00101 0.00219 0.00311
Bi5 0.00289 0.00152 -0.00442
Bi6 0.00522 -0.01096 -0.01420

F3 moved by 0.00831 -0.01248 0.00000; energy -123250.366592
F1 -0.00031 -0.00076 -0.00016
F2 0.00669 -0.00950 -0.00340
F3 -0.22069 0.21336 0.10255
F4 -0.00020 -0.00059 -0.00018
F5 0.00035 0.00033 0.00033
F6 0.00588 -0.00443 0.00155
F7 -0.00152 -0.00327 0.00554
F8 -0.00002 -0.00141 0.00139
F9 0.00046 -0.00016 -0.00075
F10 -0.00114 -0.00012 0.00101
F11 -0.00068 0.00019 0.00021
F12 -0.00059 0.00123 -0.00085
F13 -0.00015 -0.00027 -0.00051
F14 0.00007 -0.00078 -0.00073
F15 0.00045 -0.00036 -0.00037
F16 0.00128 -0.00052 -0.00014
F17 -0.00299 -0.00258 0.00040
F18 -0.00054 0.00015 0.00038
F19 -0.00014 -0.00117 0.00020
F20 0.00101 0.00020 -0.00029
F21 0.00066 0.00108 -0.00075
F22 -0.00038 0.00033 -0.00017
F23 0.00146 -0.00096 0.00000
F24 -0.00413 -0.00717 0.00171
F25 -0.00005 -0.00021 -0.00183
F26 -0.00054 -0.00006 -0.00232
F27 0.00007 0.00000 -0.00019
F28 0.00071 -0.00046 -0.00184
F29 0.00563 0.00025 -0.00055
F30 0.00114 0.00029 0.00021
F31 0.00259 0.00280 0.00097
F32 0.00229 0.00062 0.00007
F33 -0.00015 -0.00129 0.00018
F34 -0.00172 0.00171 0.00034
F35 0.00120 -0.00064 0.00084
F36 0.00198 -0.00691 0.00057
F37 0.00459 -0.00395 0.00249
F38 -0.00055 0.00007 -0.00067
F39 0.00196 -0.00270 0.00015
F40 0.00079 -0.00218 -0.00177
Sb1 -0.00096 0.00150 0.00314
Ta1 0.00656 0.00551 -0.00085
Bi1 -0.00090 0.00526 -0.00080
Bi2 -0.00423 0.01399 -0.00485
Bi3 0.00161 -0.00231 0.00117
Bi4 -0.00030 0.00086 -0.00021
Bi5 -0.01458 -0.00134 -0.00218
Bi6 0.20806 -0.19358 -0.09905

F3 moved by -0.00831 0.01248 0.00000; energy -123250.366679
F1 -0.00152 -0.00120 0.00031
F2 -0.00808 0.00954 0.00260
F3 0.20614 -0.20062 -0.09349
F4 -0.00062 -0.00073 -0.00044
F5 0.00017 -0.00005 -0.00042
F6 -0.00587 0.00410 0.00001
F7 0.00087 0.00364 -0.00578
F8 -0.00086 0.00102 0.00068
F9 0.00006 -0.00012 0.00065
F10 0.00033 0.00017 -0.00175
F11 -0.00011 -0.00051 -0.00023
F12 -0.00024 0.00009 0.00021
F13 -0.00002 -0.00040 -0.00022
F14 -0.00104 0.00077 -0.00128
F15 0.00035 0.00036 0.00037
F16 0.00214 0.00052 -0.00070
F17 0.00148 0.00036 -0.00004
F18 -0.00132 0.00182 -0.00022
F19 -0.00055 0.00072 -0.00044
F20 0.00108 0.00089 0.00052
F21 0.00051 -0.00159 0.00008
F22 -0.00039 -0.00001 0.00016
F23 0.00062 -0.00012 0.00025
F24 0.00463 0.00891 -0.00087
F25 0.00218 0.00020 -0.00132
F26 -0.00015 0.00006 -0.00172
F27 -0.00084 -0.00004 -0.00048
F28 -0.00097 -0.00012 0.00133
F29 -0.00603 -0.00008 0.00184
F30 -0.00127 0.00027 -0.00045
F31 -0.00138 -0.00213 -0.00155
F32 -0.00142 -0.00042 0.00030
F33 -0.00162 0.00128 -0.00027
F34 0.00030 0.00044 0.00002
F35 0.00119 0.00064 0.00149
F36 0.00021 0.00710 -0.00230
F37 -0.00614 0.00403 -0.00342
F38 0.00038 0.00061 -0.00006
F39 -0.00129 0.00065 0.00063
F40 -0.00166 0.00256 0.00388
Sb1 -0.00216 -0.00149 0.00045
Ta1 -0.00958 -0.00542 0.00376
Bi1 0.00517 -0.00522 -0.00230
Bi2 0.00645 -0.01400 0.00824
Bi3 0.00020 -0.00024 -0.00102
Bi4 0.00207 0.00167 0.00028
Bi5 0.01286 0.00208 0.00235
Bi6 -0.19430 0.17990 0.09039

F3 moved by 0.00831 0.01248 0.00000; energy -123250.368542
F1 -0.00124 -0.00127 0.00014
F2 -0.00174 0.00118 -0.00016
F3 0.01686 -0.05504 -0.01754
F4 -0.00036 -0.00062 -0.00029
F5 0.00028 0.00002 0.00001
F6 -0.00156 -0.00279 0.00119
F7 -0.00115 0.00430 -0.00590
F8 -0.00050 0.00010 0.00105
F9 0.00003 -0.00021 -0.00004
F10 -0.00090 0.00030 -0.00311
F11 -0.00063 -0.00049 0.00007
F12 -0.00039 0.00021 -0.00034
F13 0.00020 -0.00010 -0.00046
F14 -0.00100 0.00027 -0.00132
F15 0.00035 0.00012 0.00001
F16 0.00240 0.00062 -0.00044
F17 0.00528 0.00484 0.00108
F18 -0.00142 0.00143 0.00013
F19 -0.00007 0.00068 -0.00030
F20 0.00122 0.00099 0.00008
F21 0.00427 -0.00424 -0.00258
F22 -0.00024 0.00008 -0.00003
F23 0.00101 -0.00045 0.00018
F24 0.00182 0.01173 -0.00044
F25 0.00205 0.00088 -0.00133
F26 -0.00020 0.00014 -0.00183
F27 -0.00033 -0.00004 -0.00032
F28 -0.00335 -0.00012 0.00258
F29 0.00198 -0.00097 -0.00059
F30 0.00063 -0.00004 0.00024
F31 0.00933 0.00227 0.00349
F32 0.00125 0.00026 0.00015
F33 -0.00123 0.00007 -0.00016
F34 -0.00050 0.00214 0.00014
F35 0.00128 0.00029 0.00139
F36 -0.00002 0.00494 -0.00135
F37 -0.00278 -0.00146 -0.00014
F38 0.00005 0.00063 -0.00020
F39 0.00063 -0.00028 0.00045
F40 -0.00119 0.00104 0.00231
Sb1 -0.00234 -0.00126 0.00122
Ta1 -0.01082 -0.01119 0.00360
Bi1 0.00350 -0.00088 -0.00188
Bi2 0.00600 -0.00530 0.00418
Bi3 0.00226 -0.00041 0.00056
Bi4 0.00069 0.00155 -0.00009
Bi5 -0.00490 0.00419 0.00016
Bi6 -0.02449 0.04175 0.01639

F3 moved by -0.00831 -0.01248 0.00000; energy -123250.368542
F1 -0.00060 -0.00069 0.00001
F2 0.00031 -0.00107 -0.00063
F3 -0.01518 0.05331 0.01758
F4 -0.00047 -0.00070 -0.00033
F5 0.00024 0.00026 -0.00010
F6 0.00124 0.00263 0.00008
F7 0.00044 -0.00383 0.00556
F8 -0.00039 -0.00048 0.00101
F9 0.00049 -0.00007 -0.00005
F10 0.00013 -0.00026 0.00246
F11 -0.00015 0.00016 -0.00009
F12 -0.00044 0.00111 -0.00028
F13 -0.00037 -0.00058 -0.00026
F14 0.00002 -0.00026 -0.00068
F15 0.00044 -0.00012 -0.00002
F16 0.00104 -0.00063 -0.00038
F17 -0.00656 -0.00688 -0.00066
F18 -0.00041 0.00052 0.00001
F19 -0.00063 -0.00114 0.00007
F20 0.00086 0.00009 0.00017
F21 -0.00311 0.00353 0.00189
F22 -0.00054 0.00024 0.00002
F23 0.00107 -0.00063 0.00007
F24 -0.00110 -0.00999 0.00121
F25 0.00009 -0.00089 -0.00185
F26 -0.00049 -0.00014 -0.00220
F27 -0.00045 0.00000 -0.00036
F28 0.00322 -0.00043 -0.00289
F29 -0.00231 0.00119 0.00185
F30 -0.00078 0.00062 -0.00049
F31 -0.00852 -0.00170 -0.00428
F32 -0.00041 -0.00007 0.00023
F33 -0.00055 -0.00007 0.00006
F34 -0.00093 0.00000 0.00023
F35 0.00112 -0.00029 0.00095
F36 0.00215 -0.00480 -0.00038
F37 0.00143 0.00144 -0.00068
F38 -0.00021 0.00005 -0.00053
F39 0.00007 -0.00180 0.00031
F40 0.00029 -0.00065 -0.00023
Sb1 -0.00079 0.00126 0.00233
Ta1 0.00764 0.01121 -0.00063
Bi1 0.00079 0.00086 -0.00118
Bi2 -0.00368 0.00527 -0.00086
Bi3 -0.00049 -0.00213 -0.00049
Bi4 0.00109 0.00098 0.00016
Bi5 0.00323 -0.00357 -0.00002
Bi6 0.02211 -0.04082 -0.01570

F3 moved by -0.00269 0.00000 0.01476; energy -123250.368073
F1 -0.00166 -0.00154 0.00059
F2 -0.00383 0.00415 0.00049
F3 0.10213 -0.09152 -0.08184
F4 -0.00031 -0.00061 -0.00005
F5 0.00044 0.00020 0.00062
F6 0.00616 -0.00397 -0.00011
F7 0.00002 -0.00688 0.00589
F8 -0.00034 0.00022 0.00105
F9 0.00010 -0.00018 0.00111
F10 -0.00003 -0.00174 0.00566
F11 -0.00009 -0.00014 0.00074
F12 -0.00090 0.00093 0.00091
F13 -0.00014 -0.00035 0.00005
F14 0.00003 -0.00012 -0.00029
F15 0.00047 0.00021 0.00119
F16 0.00164 -0.00010 -0.00070
F17 0.00117 0.00049 -0.00032
F18 -0.00036 0.00042 0.00022
F19 -0.00050 -0.00062 -0.00018
F20 0.00020 -0.00026 0.00141
F21 -0.00203 0.00122 -0.00164
F22 -0.00055 0.00022 0.00035
F23 0.00091 -0.00034 0.00048
F24 0.00133 -0.00081 -0.00185
F25 0.00073 -0.00022 -0.00289
F26 -0.00023 0.00006 -0.00140
F27 -0.00043 -0.00001 -0.00016
F28 -0.00353 0.00530 0.00343
F29 -0.00442 0.00033 0.00057
F30 -0.00048 0.00019 -0.00021
F31 0.00335 0.00113 -0.00090
F32 -0.00015 -0.00006 -0.00031
F33 -0.00121 0.00019 -0.00039
F34 -0.00065 0.00069 -0.00008
F35 0.00135 0.00051 0.00164
F36 0.00091 0.00060 -0.00283
F37 0.00065 0.00051 -0.00140
F38 0.00013 0.00075 0.00018
F39 0.00020 -0.00126 -0.00014
F40 -0.00195 0.00308 0.00400
Sb1 -0.00157 -0.00100 -0.00097
Ta1 -0.00272 0.00038 0.00482
Bi1 0.00341 -0.00155 -0.00294
Bi2 -0.00076 0.00169 0.00453
Bi3 0.00049 -0.00064 -0.00717
Bi4 0.00102 0.00131 -0.00196
Bi5 0.00270 0.00106 0.00463
Bi6 -0.10072 0.08810 0.06616

F3 moved by 0.00269 0.00000 -0.01476; energy -123250.368069
F1 -0.00019 -0.00042 -0.00044
F2 0.00245 -0.00409 -0.00130
F3 -0.10422 0.09432 0.08190
F4 -0.00051 -0.00071 -0.00057
F5 0.00008 0.00008 -0.00071
F6 -0.00641 0.00376 0.00141
F7 -0.00070 0.00753 -0.00634
F8 -0.00055 -0.00060 0.00101
F9 0.00043 -0.00010 -0.00120
F10 -0.00075 0.00170 -0.00620
F11 -0.00068 -0.00017 -0.00076
F12 0.00006 0.00041 -0.00153
F13 -0.00003 -0.00033 -0.00078
F14 -0.00101 0.00012 -0.00171
F15 0.00033 -0.00021 -0.00119
F16 0.00179 0.00010 -0.00015
F17 -0.00261 -0.00264 0.00067
F18 -0.00146 0.00153 -0.00008
F19 -0.00020 0.00017 -0.00005
F20 0.00187 0.00132 -0.00115
F21 0.00323 -0.00187 0.00101
F22 -0.00023 0.00010 -0.00037
F23 0.00117 -0.00075 -0.00023
F24 -0.00068 0.00287 0.00264
F25 0.00142 0.00022 -0.00027
F26 -0.00047 -0.00007 -0.00265
F27 -0.00035 -0.00004 -0.00052
F28 0.00345 -0.00609 -0.00392
F29 0.00404 -0.00013 0.00067
F30 0.00035 0.00038 -0.00002
F31 -0.00225 -0.00046 0.00031
F32 0.00099 0.00025 0.00068
F33 -0.00057 -0.00018 0.00028
F34 -0.00077 0.00145 0.00044
F35 0.00104 -0.00051 0.00070
F36 0.00127 -0.00063 0.00111
F37 -0.00199 -0.00054 0.00060
F38 -0.00030 -0.00008 -0.00090
F39 0.00047 -0.00079 0.00091
F40 0.00103 -0.00261 -0.00183
Sb1 -0.00155 0.00103 0.00453
Ta1 -0.00045 -0.00038 -0.00183
Bi1 0.00087 0.00155 -0.00010
Bi2 0.00305 -0.00162 -0.00131
Bi3 0.00125 -0.00190 0.00725
Bi4 0.00076 0.00122 0.00203
Bi5 -0.00443 -0.00041 -0.00445
Bi6 0.10193 -0.09179 -0.06561

F4 moved by 0.00831 -0.01248 0.00000; energy -123250.368571
F1 -0.00165 -0.00175 0.00019
F2 -0.00097 0.00026 -0.00035
F3 0.00047 -0.00013 0.00021
F4 0.01130 0.04704 -0.01542
F5 -0.00113 0.00285 0.00053
F6 -0.00013 0.00003 0.00068
F7 -0.00041 -0.00004 -0.00010
F8 -0.00126 -0.00449 -0.00484
F9 0.00245 0.00094 -0.00126
F10 0.00036 0.00037 -0.00001
F11 0.00839 -0.00222 0.00403
F12 0.00040 0.00055 -0.00034
F13 0.00043 -0.00160 -0.00055
F14 -0.00082 -0.00005 -0.00111
F15 -0.00064 -0.00454 -0.00033
F16 0.00187 -0.00028 -0.00007
F17 -0.00070 -0.00141 0.00034
F18 -0.00289 0.00245 0.00037
F19 -0.00108 -0.00104 0.00111
F20 0.00159 -0.00017 0.00006
F21 0.00070 -0.00025 -0.00033
F22 0.00261 0.00378 -0.00190
F23 0.00245 -0.00986 -0.00063
F24 0.00027 0.00092 0.00045
F25 0.00124 -0.00013 -0.00125
F26 0.00071 -0.00111 -0.00196
F27 -0.00378 -0.00029 0.00260
F28 0.00000 -0.00026 -0.00006
F29 -0.00039 0.00018 0.00059
F30 -0.00057 -0.00009 -0.00316
F31 0.00026 0.00068 -0.00023
F32 0.00044 0.00054 0.00014
F33 -0.00140 -0.00026 -0.00039
F34 -0.00032 0.00064 -0.00003
F35 0.00200 -0.00091 0.00104
F36 0.00105 -0.00012 -0.00087
F37 -0.00117 -0.00045 -0.00034
F38 0.00483 -0.00414 0.00077
F39 0.00058 -0.00156 0.00026
F40 -0.00014 -0.00070 0.00088
Sb1 -0.00939 0.00933 0.00394
Ta1 -0.00259 0.00156 0.00081
Bi1 0.00685 0.00510 0.00067
Bi2 0.00240 0.00077 0.00136
Bi3 -0.00349 -0.00520 0.00017
Bi4 -0.01829 -0.03389 0.01370
Bi5 0.00058 -0.00048 0.00071
Bi6 -0.00105 -0.00057 -0.00008

F4 moved by -0.00831 0.01248 0.00000; energy -123250.368565
F1 -0.00025 -0.00030 -0.00001
F2 -0.00039 -0.00024 -0.00046
F3 0.00037 -0.00005 0.00016
F4 -0.01098 -0.04674 0.01438
F5 0.00164 -0.00260 -0.00058
F6 -0.00017 -0.00023 0.00055
F7 -0.00029 0.00049 -0.00014
F8 0.00036 0.00408 0.00679
F9 -0.00195 -0.00123 0.00119
F10 -0.00115 -0.00033 -0.00068
F11 -0.00944 0.00199 -0.00422
F12 -0.00124 0.00078 -0.00028
F13 -0.00060 0.00092 -0.00017
F14 -0.00016 0.00005 -0.00090
F15 0.00141 0.00444 0.00033
F16 0.00157 0.00028 -0.00076
F17 -0.00072 -0.00073 0.00002
F18 0.00107 -0.00049 -0.00022
F19 0.00037 0.00059 -0.00134
F20 0.00051 0.00128 0.00018
F21 0.00037 -0.00042 -0.00029
F22 -0.00331 -0.00341 0.00183
F23 -0.00035 0.00907 0.00088
F24 0.00040 0.00113 0.00033
F25 0.00091 0.00013 -0.00191
F26 -0.00141 0.00111 -0.00209
F27 0.00300 0.00023 -0.00335
F28 -0.00014 -0.00031 -0.00018
F29 0.00009 0.00002 0.00064
F30 0.00044 0.00066 0.00296
F31 0.00082 -0.00001 -0.00039
F32 0.00040 -0.00035 0.00024
F33 -0.00038 0.00026 0.00029
F34 -0.00111 0.00149 0.00039
F35 0.00040 0.00090 0.00132
F36 0.00113 0.00011 -0.00085
F37 -0.00018 0.00043 -0.00047
F38 -0.00486 0.00472 -0.00144
F39 0.00010 -0.00050 0.00052
F40 -0.00075 0.00109 0.00119
Sb1 0.00627 -0.00935 -0.00038
Ta1 -0.00059 -0.00155 0.00215
Bi1 -0.00254 -0.00507 -0.00373
Bi2 -0.00011 -0.00075 0.00196
Bi3 0.00526 0.00268 -0.00012
Bi4 0.01905 0.03480 -0.01299
Bi5 -0.00225 0.00112 -0.00056
Bi6 -0.00061 -0.00007 0.00023

F4 moved by 0.00831 0.01248 0.00000; energy -123250.366606
F1 0.00580 0.00818 -0.00271
F2 -0.00009 -0.00018 -0.00062
F3 0.00063 -0.00016 0.00033
F4 -0.22603 -0.20609 0.10224
F5 0.00619 0.00430 0.00047
F6 -0.00005 -0.00030 0.00104
F7 0.00011 0.00149 0.00028
F8 -0.00162 0.00346 0.00673
F9 0.00600 -0.00022 -0.00131
F10 0.00086 0.00003 0.00002
F11 0.00167 -0.00261 0.00133
F12 0.00139 0.00013 -0.00043
F13 -0.00103 -0.00078 -0.00029
F14 0.00023 0.00129 -0.00078
F15 0.00130 0.00656 0.00127
F16 0.00162 0.00071 -0.00088
F17 -0.00107 -0.00081 -0.00002
F18 0.00438 0.00485 0.00290
F19 0.00089 0.00216 -0.00288
F20 0.00245 0.00229 -0.00013
F21 0.00053 -0.00051 -0.00045
F22 -0.00047 -0.00134 -0.00031
F23 -0.00307 0.00681 0.00139
F24 0.00075 0.00143 0.00029
F25 0.00081 0.00008 -0.00209
F26 -0.00147 0.00028 -0.00207
F27 0.00052 0.00028 -0.00199
F28 0.00038 -0.00033 0.00002
F29 0.00008 0.00014 -0.00010
F30 -0.00088 0.00045 0.00134
F31 0.00027 -0.00002 -0.00013
F32 0.00026 -0.00048 -0.00034
F33 -0.00033 0.00075 0.00026
F34 -0.00081 0.00102 0.00007
F35 0.00067 0.00057 0.00144
F36 0.00111 0.00036 -0.00120
F37 -0.00032 0.00080 -0.00010
F38 -0.00166 0.00077 -0.00041
F39 0.00034 -0.00072 -0.00006
F40 -0.00028 0.00113 0.00134
Sb1 0.00532 -0.00465 -0.00029
Ta1 -0.00070 -0.00152 0.00307
Bi1 -0.00302 -0.01368 -0.00776
Bi2 -0.00180 -0.00521 0.00230
Bi3 -0.01289 0.00048 -0.00216
Bi4 0.21521 0.18750 -0.09963
Bi5 -0.00019 0.00135 0.00130
Bi6 -0.00202 0.00006 -0.00027

F4 moved by -0.00831 -0.01248 0.00000; energy -123250.366724
F1 -0.00767 -0.01016 0.00287
F2 -0.00127 0.00020 -0.00019
F3 0.00021 -0.00003 0.00005
F4 0.20952 0.19261 -0.09425
F5 -0.00535 -0.00388 -0.00021
F6 -0.00025 0.00010 0.00020
F7 -0.00080 -0.00103 -0.00050
F8 0.00079 -0.00377 -0.00466
F9 -0.00558 -0.00003 0.00128
F10 -0.00163 0.00002 -0.00070
F11 -0.00232 0.00229 -0.00131
F12 -0.00220 0.00119 -0.00020
F13 0.00086 0.00009 -0.00043
F14 -0.00120 -0.00128 -0.00121
F15 -0.00049 -0.00671 -0.00127
F16 0.00181 -0.00070 0.00003
F17 -0.00035 -0.00132 0.00037
F18 -0.00640 -0.00299 -0.00287
F19 -0.00158 -0.00261 0.00269
F20 -0.00038 -0.00121 0.00038
F21 0.00055 -0.00016 -0.00017
F22 -0.00021 0.00153 0.00024
F23 0.00499 -0.00762 -0.00109
F24 -0.00008 0.00063 0.00048
F25 0.00134 -0.00008 -0.00109
F26 0.00075 -0.00028 -0.00196
F27 -0.00144 -0.00031 0.00102
F28 -0.00051 -0.00025 -0.00026
F29 -0.00038 0.00006 0.00132
F30 0.00071 0.00011 -0.00163
F31 0.00079 0.00068 -0.00050
F32 0.00059 0.00068 0.00070
F33 -0.00143 -0.00075 -0.00036
F34 -0.00061 0.00111 0.00029
F35 0.00171 -0.00057 0.00090
F36 0.00106 -0.00036 -0.00052
F37 -0.00106 -0.00083 -0.00070
F38 0.00143 -0.00004 -0.00032
F39 0.00035 -0.00135 0.00082
F40 -0.00060 -0.00074 0.00072
Sb1 -0.00831 0.00460 0.00379
Ta1 -0.00247 0.00151 -0.00006
Bi1 0.00724 0.01367 0.00476
Bi2 0.00406 0.00516 0.00098
Bi3 0.01461 -0.00311 0.00225
Bi4 -0.19771 -0.17269 0.09095
Bi5 -0.00144 -0.00069 -0.00106
Bi6 0.00035 -0.00069 0.00042

F4 moved by -0.00269 0.00000 0.01476; energy -123250.368049
F1 -0.00384 -0.00506 0.00088
F2 -0.00139 0.00055 0.00009
F3 0.00051 -0.00014 0.00045
F4 0.10525 0.08924 -0.08415
F5 0.00668 0.00398 -0.00041
F6 0.00005 -0.00015 0.00127
F7 -0.00024 -0.00017 -0.00011
F8 -0.00008 0.00707 0.00708
F9 -0.00393 -0.00041 0.00006
F10 -0.00084 0.00013 -0.00046
F11 0.00256 -0.00106 -0.00044
F12 -0.00096 0.00082 -0.00078
F13 -0.00014 -0.00008 -0.00067
F14 -0.00078 -0.00017 -0.00132
F15 0.00027 -0.00060 -0.00186
F16 0.00212 -0.00052 0.00030
F17 -0.00065 -0.00158 0.00062
F18 0.00034 0.00048 -0.00091
F19 -0.00179 -0.00300 0.00277
F20 0.00104 0.00082 -0.00039
F21 0.00038 -0.00039 0.00003
F22 -0.00243 -0.00118 -0.00140
F23 0.00150 0.00139 -0.00158
F24 0.00015 0.00077 0.00076
F25 0.00132 -0.00007 -0.00061
F26 -0.00056 0.00016 -0.00304
F27 -0.00398 -0.00580 0.00328
F28 -0.00010 -0.00029 0.00006
F29 -0.00034 0.00014 0.00178
F30 0.00022 0.00227 0.00637
F31 0.00085 0.00027 0.00043
F32 -0.00005 -0.00019 0.00141
F33 -0.00036 0.00013 0.00063
F34 -0.00085 0.00125 0.00055
F35 0.00140 0.00005 0.00117
F36 0.00120 -0.00020 0.00030
F37 -0.00010 0.00055 -0.00026
F38 0.00126 -0.00069 -0.00099
F39 -0.00061 -0.00011 0.00183
F40 -0.00057 0.00057 0.00095
Sb1 -0.00229 -0.00075 0.00433
Ta1 -0.00173 0.00097 -0.00186
Bi1 0.00007 -0.00166 0.00139
Bi2 0.00220 0.00138 0.00033
Bi3 0.00447 -0.00210 0.00454
Bi4 -0.10333 -0.08598 0.06656
Bi5 -0.00119 -0.00028 -0.00712
Bi6 -0.00072 -0.00034 -0.00186

F4 moved by 0.00269 0.00000 -0.01476; energy -123250.368055
F1 0.00198 0.00307 -0.00073
F2 0.00003 -0.00053 -0.00090
F3 0.00033 -0.00005 -0.00007
F4 -0.10922 -0.09361 0.08324
F5 -0.00610 -0.00369 0.00040
F6 -0.00035 -0.00005 -0.00004
F7 -0.00046 0.00061 -0.00013
F8 -0.00078 -0.00767 -0.00522
F9 0.00437 0.00012 -0.00014
F10 0.00007 -0.00008 -0.00021
F11 -0.00331 0.00073 0.00045
F12 0.00014 0.00051 0.00016
F13 -0.00003 -0.00060 -0.00006
F14 -0.00020 0.00016 -0.00070
F15 0.00053 0.00063 0.00185
F16 0.00131 0.00053 -0.00113
F17 -0.00077 -0.00055 -0.00026
F18 -0.00216 0.00150 0.00107
F19 0.00106 0.00248 -0.00290
F20 0.00104 0.00026 0.00064
F21 0.00069 -0.00028 -0.00066
F22 0.00177 0.00148 0.00137
F23 0.00054 -0.00247 0.00185
F24 0.00053 0.00129 0.00001
F25 0.00083 0.00007 -0.00256
F26 -0.00014 -0.00016 -0.00100
F27 0.00326 0.00598 -0.00423
F28 -0.00004 -0.00028 -0.00031
F29 0.00004 0.00006 -0.00054
F30 -0.00036 -0.00161 -0.00645
F31 0.00023 0.00039 -0.00106
F32 0.00089 0.00036 -0.00103
F33 -0.00142 -0.00013 -0.00072
F34 -0.00057 0.00089 -0.00019
F35 0.00099 -0.00004 0.00116
F36 0.00097 0.00019 -0.00201
F37 -0.00123 -0.00055 -0.00056
F38 -0.00145 0.00139 0.00026
F39 0.00128 -0.00192 -0.00105
F40 -0.00032 -0.00019 0.00112
Sb1 -0.00083 0.00076 -0.00076
Ta1 -0.00144 -0.00099 0.00483
Bi1 0.00422 0.00159 -0.00454
Bi2 0.00007 -0.00139 0.00301
Bi3 -0.00276 -0.00045 -0.00445
Bi4 0.10820 0.09158 -0.06612
Bi5 -0.00051 0.00093 0.00728
Bi6 -0.00094 -0.00029 0.00201

F5 moved by 0.00831 -0.01248 0.00000; energy -123250.368546
F1 -0.00408 -0.00240 0.00478
F2 0.00005 -0.00086 -0.00081
F3 0.00042 0.00004 0.00024
F4 -0.00334 0.00104 -0.00046
F5 -0.03089 0.02253 -0.02975
F6 -0.00008 -0.00012 0.00053
F7 -0.00062 0.00093 -0.00004
F8 -0.00073 -0.00050 0.00100
F9 0.00062 -0.00059 0.00039
F10 0.00002 -0.00022 -0.00066
F11 0.00026 0.00016 -0.00021
F12 0.00437 0.00006 -0.00203
F13 0.00074 -0.00096 -0.00057
F14 -0.00238 -0.00728 -0.00347
F15 0.00011 -0.00003 0.00002
F16 0.00195 -0.00019 -0.00004
F17 -0.00071 -0.00113 0.00020
F18 -0.00063 0.00042 0.00001
F19 -0.00081 -0.00056 -0.00021
F20 0.00109 -0.00108 0.00034
F21 0.00080 -0.00017 -0.00028
F22 -0.00156 -0.00129 -0.00720
F23 0.01264 -0.00879 0.00363
F24 0.00027 0.00072 0.00050
F25 0.00113 -0.00011 -0.00145
F26 0.00072 -0.00119 -0.00198
F27 -0.00130 0.00108 -0.00076
F28 0.00074 -0.00052 0.00099
F29 -0.00027 0.00033 0.00048
F30 0.00252 0.00115 -0.00329
F31 -0.00019 0.00024 0.00120
F32 0.00033 0.00026 0.00004
F33 -0.00106 -0.00022 0.00006
F34 -0.00046 0.00059 -0.00006
F35 0.00209 -0.00085 0.00118
F36 0.00101 0.00002 -0.00077
F37 -0.00063 -0.00010 -0.00198
F38 0.00168 -0.00550 -0.00064
F39 0.00067 -0.00141 0.00013
F40 -0.00072 0.00042 0.00098
Sb1 -0.00933 0.00959 0.00433
Ta1 -0.00237 0.00113 0.00129
Bi1 0.00427 0.00165 -0.00190
Bi2 0.00328 0.00001 0.00424
Bi3 -0.00221 0.00083 0.00048
Bi4 0.02370 -0.00591 0.03039
Bi5 0.00066 -0.00119 0.00177
Bi6 -0.00177 -0.00005 -0.00059

F5 moved by -0.00831 0.01248 0.00000; energy -123250.368547
F1 0.00227 0.00042 -0.00464
F2 -0.00141 0.00088 0.00000
F3 0.00042 -0.00023 0.00014
F4 0.00251 -0.00236 -0.00011
F5 0.03041 -0.02237 0.02809
F6 -0.00022 -0.00008 0.00071
F7 -0.00008 -0.00046 -0.00019
F8 -0.00016 0.00012 0.00108
F9 -0.00009 0.00031 -0.00047
F10 -0.00081 0.00026 -0.00002
F11 -0.00104 -0.00048 0.00020
F12 -0.00512 0.00128 0.00137
F13 -0.00091 0.00027 -0.00015
F14 0.00147 0.00755 0.00151
F15 0.00067 0.00003 -0.00003
F16 0.00148 0.00019 -0.00079
F17 -0.00071 -0.00101 0.00016
F18 -0.00120 0.00153 0.00013
F19 0.00012 0.00012 -0.00002
F20 0.00101 0.00218 -0.00010
F21 0.00027 -0.00050 -0.00034
F22 0.00078 0.00157 0.00702
F23 -0.01092 0.00794 -0.00356
F24 0.00041 0.00133 0.00028
F25 0.00102 0.00011 -0.00171
F26 -0.00143 0.00120 -0.00208
F27 0.00053 -0.00115 0.00008
F28 -0.00086 -0.00007 -0.00121
F29 -0.00003 -0.00013 0.00076
F30 -0.00270 -0.00060 0.00308
F31 0.00126 0.00042 -0.00180
F32 0.00051 -0.00008 0.00034
F33 -0.00071 0.00022 -0.00016
F34 -0.00096 0.00155 0.00042
F35 0.00031 0.00085 0.00117
F36 0.00116 -0.00002 -0.00095
F37 -0.00073 0.00009 0.00119
F38 -0.00183 0.00603 -0.00010
F39 0.00001 -0.00065 0.00064
F40 -0.00018 -0.00004 0.00109
Sb1 0.00623 -0.00962 -0.00078
Ta1 -0.00081 -0.00114 0.00168
Bi1 0.00004 -0.00164 -0.00119
Bi2 -0.00099 0.00000 -0.00093
Bi3 0.00396 -0.00335 -0.00039
Bi4 -0.02077 0.00833 -0.02852
Bi5 -0.00232 0.00182 -0.00161
Bi6 0.00011 -0.00059 0.00074

F5 moved by 0.00831 0.01248 0.00000; energy -123250.368282
F1 0.00171 0.00424 -0.00983
F2 -0.00117 0.00077 0.00008
F3 0.00053 -0.00027 0.00036
F4 0.00673 0.00232 0.00776
F5 -0.06237 -0.04423 -0.09429
F6 -0.00009 -0.00008 0.00087
F7 0.00230 0.00163 0.00214
F8 0.00004 0.00094 0.00162
F9 0.00130 -0.00015 0.00009
F10 -0.00083 -0.00025 -0.00075
F11 0.00083 -0.00022 0.00009
F12 0.00284 -0.00114 -0.00184
F13 0.00003 0.00018 -0.00044
F14 0.00055 0.00959 0.00183
F15 0.00095 0.00095 -0.00012
F16 0.00149 0.00005 -0.00047
F17 -0.00065 -0.00097 0.00024
F18 -0.00074 0.00213 0.00044
F19 0.00059 0.00097 -0.00026
F20 0.00007 -0.00005 0.00022
F21 0.00078 -0.00027 -0.00028
F22 -0.00154 -0.00109 0.00262
F23 -0.00095 -0.00165 -0.00068
F24 0.00001 0.00074 0.00055
F25 0.00116 0.00007 -0.00163
F26 -0.00053 0.00044 -0.00180
F27 -0.00081 -0.00149 0.00036
F28 0.00012 -0.00046 0.00004
F29 -0.00022 -0.00011 0.00094
F30 0.00210 -0.00036 -0.00321
F31 0.00003 0.00059 -0.00164
F32 0.00048 0.00021 0.00014
F33 -0.00063 0.00045 -0.00029
F34 -0.00097 0.00142 0.00048
F35 0.00038 0.00017 0.00056
F36 0.00123 0.00023 -0.00068
F37 -0.00218 -0.00041 0.00197
F38 -0.00180 0.00434 -0.00035
F39 0.00030 -0.00123 0.00028
F40 -0.00006 0.00036 0.00096
Sb1 0.00112 -0.00196 0.00231
Ta1 -0.00105 -0.00040 0.00108
Bi1 -0.00175 -0.00549 -0.00121
Bi2 -0.00168 -0.00450 -0.00350
Bi3 -0.00144 0.00009 0.00064
Bi4 0.05312 0.03212 0.09507
Bi5 0.00170 0.00201 0.00038
Bi6 -0.00102 -0.00022 -0.00083

F5 moved by -0.00831 -0.01248 0.00000; energy -123250.368279
F1 -0.00353 -0.00613 0.00982
F2 -0.00019 -0.00074 -0.00088
F3 0.00031 0.00008 0.00001
F4 -0.00789 -0.00381 -0.00860
F5 0.06288 0.04326 0.09580
F6 -0.00021 -0.00012 0.00036
F7 -0.00291 -0.00116 -0.00231
F8 -0.00092 -0.00133 0.00044
F9 -0.00078 -0.00013 -0.00017
F10 0.00004 0.00029 0.00006
F11 -0.00161 -0.00009 -0.00011
F12 -0.00366 0.00244 0.00120
F13 -0.00019 -0.00086 -0.00028
F14 -0.00154 -0.00922 -0.00377
F15 -0.00015 -0.00096 0.00011
F16 0.00194 -0.00005 -0.00037
F17 -0.00077 -0.00116 0.00012
F18 -0.00110 -0.00017 -0.00030
F19 -0.00128 -0.00141 0.00003
F20 0.00200 0.00112 0.00003
F21 0.00029 -0.00040 -0.00035
F22 0.00084 0.00140 -0.00266
F23 0.00307 0.00054 0.00096
F24 0.00066 0.00131 0.00022
F25 0.00099 -0.00007 -0.00154
F26 -0.00016 -0.00044 -0.00224
F27 0.00006 0.00144 -0.00102
F28 -0.00026 -0.00011 -0.00028
F29 -0.00008 0.00030 0.00029
F30 -0.00226 0.00095 0.00299
F31 0.00105 0.00007 0.00102
F32 0.00037 -0.00002 0.00023
F33 -0.00115 -0.00045 0.00019
F34 -0.00045 0.00072 -0.00012
F35 0.00202 -0.00017 0.00177
F36 0.00095 -0.00023 -0.00104
F37 0.00080 0.00039 -0.00275
F38 0.00166 -0.00376 -0.00038
F39 0.00037 -0.00082 0.00049
F40 -0.00083 0.00002 0.00111
Sb1 -0.00428 0.00199 0.00128
Ta1 -0.00212 0.00039 0.00189
Bi1 0.00604 0.00551 -0.00185
Bi2 0.00393 0.00451 0.00676
Bi3 0.00326 -0.00263 -0.00057
Bi4 -0.05122 -0.02853 -0.09642
Bi5 -0.00337 -0.00134 -0.00019
Bi6 -0.00064 -0.00042 0.00098

F5 moved by -0.00269 0.00000 0.01476; energy -123250.367043
F1 -0.00708 -0.01129 0.00989
F2 -0.00105 0.00057 0.00003
F3 0.00079 -0.00028 0.00088
F4 -0.00038 -0.00161 -0.00178
F5 -0.09038 -0.03414 -0.25416
F6 -0.00002 -0.00031 0.00160
F7 0.00207 0.00233 0.00132
F8 -0.00013 0.00028 0.00163
F9 0.00053 0.00011 -0.00107
F10 -0.00107 0.00005 -0.00013
F11 -0.00012 -0.00023 0.00001
F12 -0.00393 0.00110 -0.00009
F13 -0.00010 -0.00039 -0.00112
F14 -0.00010 0.00342 -0.00207
F15 0.00008 0.00013 -0.00104
F16 0.00244 0.00005 0.00103
F17 -0.00080 -0.00110 0.00062
F18 -0.00001 0.00005 -0.00019
F19 -0.00016 0.00016 -0.00047
F20 0.00113 0.00101 -0.00074
F21 0.00061 -0.00036 -0.00010
F22 0.00141 0.00260 0.00440
F23 0.00341 -0.00246 -0.00237
F24 -0.00007 0.00035 0.00112
F25 0.00133 -0.00004 -0.00054
F26 -0.00041 0.00035 -0.00298
F27 0.00004 -0.00064 -0.00113
F28 0.00093 -0.00076 0.00071
F29 0.00008 0.00035 0.00291
F30 -0.00647 0.00021 0.00451
F31 -0.00050 -0.00208 0.00550
F32 -0.00019 -0.00037 0.00126
F33 -0.00081 -0.00040 0.00169
F34 -0.00117 0.00168 0.00123
F35 0.00063 0.00015 -0.00008
F36 0.00136 0.00028 0.00028
F37 -0.00101 0.00303 0.00455
F38 0.00019 -0.00012 -0.00178
F39 -0.00074 0.00024 0.00152
F40 -0.00100 0.00029 0.00149
Sb1 -0.00221 0.00060 0.00797
Ta1 -0.00101 -0.00094 -0.00330
Bi1 0.00689 0.00407 -0.00436
Bi2 -0.00197 -0.00790 -0.00155
Bi3 0.00111 -0.00141 0.00208
Bi4 0.09586 0.04234 0.23882
Bi5 0.00406 0.00045 -0.01285
Bi6 -0.00206 0.00057 -0.00318

F5 moved by 0.00269 0.00000 -0.01476; energy -123250.366980
F1 0.00549 0.00977 -0.01009
F2 -0.00030 -0.00055 -0.00086
F3 0.00006 0.00009 -0.00051
F4 -0.00054 0.00019 0.00132
F5 0.09968 0.03720 0.26897
F6 -0.00029 0.00011 -0.00037
F7 -0.00273 -0.00185 -0.00157
F8 -0.00077 -0.00067 0.00044
F9 -0.00002 -0.00039 0.00098
F10 0.00030 0.00000 -0.00053
F11 -0.00067 -0.00009 -0.00002
F12 0.00313 0.00025 -0.00051
F13 -0.00006 -0.00028 0.00040
F14 -0.00090 -0.00349 -0.00001
F15 0.00072 -0.00013 0.00106
F16 0.00099 -0.00005 -0.00186
F17 -0.00062 -0.00103 -0.00026
F18 -0.00184 0.00193 0.00035
F19 -0.00054 -0.00062 0.00023
F20 0.00095 0.00007 0.00100
F21 0.00046 -0.00031 -0.00053
F22 -0.00206 -0.00254 -0.00462
F23 -0.00135 0.00145 0.00273
F24 0.00075 0.00171 -0.00036
F25 0.00082 0.00004 -0.00263
F26 -0.00028 -0.00036 -0.00103
F27 -0.00075 0.00052 0.00066
F28 -0.00106 0.00018 -0.00097
F29 -0.00038 -0.00015 -0.00169
F30 0.00617 0.00036 -0.00473
F31 0.00157 0.00263 -0.00597
F32 0.00103 0.00055 -0.00089
F33 -0.00096 0.00040 -0.00181
F34 -0.00024 0.00044 -0.00087
F35 0.00175 -0.00015 0.00241
F36 0.00082 -0.00028 -0.00201
F37 -0.00036 -0.00293 -0.00520
F38 -0.00038 0.00086 0.00108
F39 0.00141 -0.00229 -0.00075
F40 0.00012 0.00009 0.00058
Sb1 -0.00091 -0.00061 -0.00444
Ta1 -0.00217 0.00095 0.00629
Bi1 -0.00268 -0.00412 0.00127
Bi2 0.00424 0.00786 0.00493
Bi3 0.00070 -0.00117 -0.00207
Bi4 -0.10303 -0.04257 -0.25387
Bi5 -0.00569 0.00020 0.01298
Bi6 0.00039 -0.00120 0.00336

F6 moved by 0.00831 -0.01248 0.00000; energy -123250.368289
F1 -0.00145 -0.00179 0.00057
F2 0.00179 -0.00496 -0.00999
F3 0.00773 -0.00321 0.00824
F4 -0.00030 -0.00047 -0.00013
F5 0.00033 0.00012 0.00022
F6 -0.06262 0.04260 -0.09047
F7 0.00013 -0.00089 0.00046
F8 0.00211 -0.00163 0.00324
F9 0.00018 0.00006 0.00028
F10 0.00175 0.00066 -0.00345
F11 -0.00088 -0.00052 -0.00173
F12 -0.00033 0.00053 -0.00037
F13 -0.00027 -0.00058 -0.00012
F14 -0.00024 -0.00045 -0.00123
F15 0.00052 -0.00024 0.00019
F16 0.00077 -0.00003 -0.00136
F17 -0.00254 -0.00543 0.00029
F18 -0.00253 0.00148 0.00257
F19 0.00003 -0.00039 -0.00019
F20 0.00105 0.00077 0.00002
F21 -0.00094 0.00080 0.00294
F22 -0.00014 0.00010 0.00003
F23 0.00068 -0.00024 0.00029
F24 -0.00209 0.00257 -0.00049
F25 0.00100 -0.00031 -0.00161
F26 -0.00028 -0.00007 -0.00202
F27 -0.00023 0.00015 -0.00020
F28 -0.00034 0.00117 0.00082
F29 0.00085 0.00007 0.00070
F30 -0.00046 0.00053 -0.00048
F31 0.00181 0.00035 -0.00024
F32 0.00373 0.00195 -0.00141
F33 0.00026 -0.00980 0.00287
F34 -0.00034 0.00057 0.00000
F35 0.00102 -0.00002 0.00119
F36 0.00166 -0.00098 -0.00098
F37 -0.00051 -0.00116 -0.00005
F38 -0.00002 0.00023 -0.00028
F39 -0.00059 -0.00039 0.00045
F40 0.00054 -0.00106 0.00090
Sb1 -0.00113 0.00023 0.00138
Ta1 0.00135 0.00261 0.00258
Bi1 -0.00066 0.00485 -0.00699
Bi2 -0.00270 0.00544 0.00197
Bi3 0.00341 -0.00316 0.00044
Bi4 0.00069 0.00114 -0.00091
Bi5 -0.00300 -0.00106 0.00078
Bi6 0.05120 -0.03012 0.09128

F6 moved by -0.00831 0.01248 0.00000; energy -123250.368294
F1 -0.00039 -0.00017 -0.00042
F2 -0.00314 0.00492 0.00903
F3 -0.00721 0.00319 -0.00810
F4 -0.00052 -0.00085 -0.00049
F5 0.00020 0.00016 -0.00031
F6 0.06228 -0.04153 0.09316
F7 -0.00082 0.00134 -0.00070
F8 -0.00291 0.00122 -0.00111
F9 0.00034 -0.00034 -0.00037
F10 -0.00256 -0.00064 0.00279
F11 0.00011 0.00021 0.00173
F12 -0.00049 0.00080 -0.00025
F13 0.00010 -0.00010 -0.00060
F14 -0.00074 0.00045 -0.00078
F15 0.00027 0.00024 -0.00020
F16 0.00266 0.00004 0.00052
F17 0.00115 0.00343 0.00007
F18 0.00067 0.00048 -0.00239
F19 -0.00072 -0.00005 -0.00005
F20 0.00103 0.00031 0.00022
F21 0.00210 -0.00146 -0.00359
F22 -0.00064 0.00022 -0.00005
F23 0.00139 -0.00084 -0.00004
F24 0.00283 -0.00049 0.00130
F25 0.00116 0.00031 -0.00156
F26 -0.00042 0.00007 -0.00202
F27 -0.00055 -0.00020 -0.00049
F28 0.00022 -0.00173 -0.00104
F29 -0.00116 0.00012 0.00053
F30 0.00031 0.00004 0.00023
F31 -0.00074 0.00031 -0.00039
F32 -0.00287 -0.00174 0.00177
F33 -0.00205 0.00941 -0.00290
F34 -0.00107 0.00156 0.00036
F35 0.00137 0.00002 0.00114
F36 0.00051 0.00098 -0.00074
F37 -0.00086 0.00114 -0.00077
F38 -0.00014 0.00044 -0.00044
F39 0.00125 -0.00165 0.00032
F40 -0.00142 0.00144 0.00116
Sb1 -0.00198 -0.00022 0.00219
Ta1 -0.00458 -0.00266 0.00043
Bi1 0.00491 -0.00484 0.00386
Bi2 0.00499 -0.00546 0.00135
Bi3 -0.00164 0.00059 -0.00033
Bi4 0.00109 0.00139 0.00098
Bi5 0.00138 0.00169 -0.00062
Bi6 -0.05272 0.02843 -0.09243

F6 moved by 0.00831 0.01248 0.00000; energy -123250.368523
F1 -0.00015 -0.00006 -0.00034
F2 -0.00382 0.00142 0.00413
F3 -0.00258 -0.00174 -0.00006
F4 -0.00041 -0.00080 -0.00024
F5 0.00033 0.00016 -0.00013
F6 -0.03481 -0.02332 -0.03320
F7 -0.00064 0.00053 -0.00015
F8 -0.00071 -0.00096 0.00112
F9 0.00015 -0.00037 -0.00014
F10 0.00211 -0.00087 -0.00349
F11 -0.00123 0.00008 0.00191
F12 -0.00051 0.00049 -0.00047
F13 0.00007 -0.00002 -0.00049
F14 -0.00066 0.00022 -0.00088
F15 0.00032 -0.00002 0.00010
F16 0.00251 0.00070 -0.00029
F17 0.00183 0.00603 -0.00045
F18 -0.00087 0.00103 -0.00158
F19 -0.00062 -0.00045 -0.00016
F20 0.00132 0.00085 -0.00008
F21 -0.00055 0.00155 -0.00855
F22 -0.00013 0.00000 0.00002
F23 0.00096 -0.00021 0.00024
F24 0.01347 0.00960 0.00488
F25 0.00198 0.00099 -0.00125
F26 -0.00029 0.00011 -0.00202
F27 0.00041 0.00016 0.00077
F28 -0.00097 -0.00134 -0.00053
F29 0.00024 0.00054 0.00104
F30 0.00033 0.00052 -0.00045
F31 0.00125 -0.00001 -0.00051
F32 0.00513 0.00069 -0.00156
F33 -0.00290 0.00729 -0.00257
F34 -0.00020 0.00147 0.00009
F35 0.00137 0.00018 0.00143
F36 0.00080 0.00001 -0.00083
F37 -0.00040 0.00055 -0.00046
F38 -0.00004 0.00037 -0.00034
F39 0.00035 0.00048 0.00062
F40 -0.00091 0.00053 0.00092
Sb1 -0.00217 -0.00090 0.00165
Ta1 -0.01038 -0.01131 0.00389
Bi1 0.00435 0.00005 0.00112
Bi2 0.00328 -0.00161 0.00123
Bi3 0.00254 0.00049 0.00162
Bi4 -0.00011 0.00098 -0.00068
Bi5 -0.00409 -0.00186 0.00062
Bi6 0.02505 0.00781 0.03449

F6 moved by -0.00831 -0.01248 0.00000; energy -123250.368530
F1 -0.00168 -0.00189 0.00049
F2 0.00248 -0.00138 -0.00495
F3 0.00342 0.00155 0.00049
F4 -0.00042 -0.00052 -0.00038
F5 0.00019 0.00012 0.00004
F6 0.03356 0.02316 0.03307
F7 -0.00007 -0.00008 -0.00008
F8 -0.00018 0.00057 0.00094
F9 0.00037 0.00009 0.00006
F10 -0.00293 0.00094 0.00285
F11 0.00043 -0.00039 -0.00190
F12 -0.00032 0.00084 -0.00015
F13 -0.00023 -0.00066 -0.00023
F14 -0.00032 -0.00022 -0.00112
F15 0.00047 0.00002 -0.00011
F16 0.00093 -0.00070 -0.00054
F17 -0.00325 -0.00800 0.00080
F18 -0.00096 0.00092 0.00175
F19 -0.00008 0.00000 -0.00007
F20 0.00076 0.00023 0.00032
F21 0.00163 -0.00217 0.00774
F22 -0.00065 0.00032 -0.00004
F23 0.00112 -0.00087 0.00001
F24 -0.01317 -0.00776 -0.00433
F25 0.00016 -0.00100 -0.00194
F26 -0.00040 -0.00011 -0.00201
F27 -0.00116 -0.00019 -0.00143
F28 0.00084 0.00079 0.00029
F29 -0.00053 -0.00034 0.00020
F30 -0.00047 0.00005 0.00020
F31 -0.00017 0.00069 -0.00012
F32 -0.00421 -0.00052 0.00189
F33 0.00119 -0.00756 0.00252
F34 -0.00123 0.00067 0.00027
F35 0.00102 -0.00018 0.00090
F36 0.00137 -0.00002 -0.00089
F37 -0.00095 -0.00056 -0.00035
F38 -0.00013 0.00031 -0.00038
F39 0.00034 -0.00255 0.00014
F40 0.00003 -0.00015 0.00115
Sb1 -0.00095 0.00091 0.00191
Ta1 0.00723 0.01133 -0.00091
Bi1 -0.00005 -0.00006 -0.00419
Bi2 -0.00098 0.00160 0.00206
Bi3 -0.00076 -0.00301 -0.00154
Bi4 0.00189 0.00155 0.00075
Bi5 0.00240 0.00249 -0.00045
Bi6 -0.02560 -0.00824 -0.03272

F6 moved by -0.00269 0.00000 0.01476; energy -123250.367096
F1 -0.00130 -0.00155 0.00050
F2 -0.00702 0.01033 0.00923
F3 0.00084 0.00060 -0.00155
F4 0.00000 -0.00046 0.00038
F5 0.00039 0.00035 0.00094
F6 -0.09115 0.03033 -0.24795
F7 -0.00003 -0.00026 0.00050
F8 0.00191 -0.00228 0.00241
F9 0.00045 -0.00041 0.00225
F10 -0.00687 0.00004 0.00430
F11 -0.00152 0.00276 0.00663
F12 -0.00106 0.00112 0.00076
F13 -0.00026 -0.00051 0.00070
F14 -0.00039 0.00038 0.00083
F15 0.00063 -0.00030 0.00113
F16 0.00046 -0.00022 -0.00251
F17 -0.00004 0.00026 -0.00124
F18 -0.00128 -0.00226 0.00528
F19 -0.00091 -0.00034 0.00038
F20 0.00001 -0.00070 0.00120
F21 0.00209 -0.00353 0.00515
F22 -0.00033 0.00020 0.00019
F23 0.00064 0.00012 0.00087
F24 0.00366 0.00372 -0.00268
F25 0.00084 -0.00041 -0.00314
F26 -0.00026 0.00001 -0.00149
F27 0.00055 0.00043 0.00044
F28 0.00056 0.00045 -0.00040
F29 0.00007 -0.00017 -0.00050
F30 -0.00071 0.00024 0.00018
F31 0.00086 0.00037 -0.00030
F32 -0.00300 -0.00030 0.00030
F33 -0.00051 -0.00343 -0.00117
F34 -0.00047 0.00075 -0.00053
F35 0.00155 -0.00008 0.00230
F36 0.00072 -0.00015 -0.00191
F37 0.00020 0.00092 -0.00066
F38 -0.00010 0.00027 0.00021
F39 0.00030 -0.00142 -0.00046
F40 -0.00028 -0.00017 0.00068
Sb1 -0.00088 0.00063 -0.00213
Ta1 -0.00241 -0.00125 0.00964
Bi1 -0.00100 0.00821 -0.00469
Bi2 0.00591 -0.00393 -0.00135
Bi3 0.00628 -0.00153 -0.01357
Bi4 -0.00040 0.00036 -0.00317
Bi5 -0.00041 0.00047 0.00216
Bi6 0.09366 -0.03767 0.23190

F6 moved by 0.00269 0.00000 -0.01476; energy -123250.367015
F1 -0.00053 -0.00040 -0.00036
F2 0.00590 -0.01072 -0.01037
F3 -0.00006 -0.00070 0.00209
F4 -0.00082 -0.00086 -0.00101
F5 0.00013 -0.00007 -0.00103
F6 0.09957 -0.03300 0.26346
F7 -0.00068 0.00072 -0.00073
F8 -0.00276 0.00187 -0.00035
F9 0.00006 0.00013 -0.00234
F10 0.00591 0.00000 -0.00495
F11 0.00074 -0.00293 -0.00645
F12 0.00023 0.00021 -0.00139
F13 0.00010 -0.00016 -0.00142
F14 -0.00059 -0.00039 -0.00285
F15 0.00016 0.00029 -0.00114
F16 0.00297 0.00022 0.00167
F17 -0.00140 -0.00247 0.00161
F18 -0.00056 0.00408 -0.00496
F19 0.00023 -0.00010 -0.00062
F20 0.00206 0.00177 -0.00095
F21 -0.00087 0.00315 -0.00600
F22 -0.00046 0.00012 -0.00021
F23 0.00145 -0.00120 -0.00062
F24 -0.00302 -0.00176 0.00358
F25 0.00132 0.00042 0.00000
F26 -0.00043 -0.00001 -0.00256
F27 -0.00132 -0.00046 -0.00113
F28 -0.00063 -0.00095 0.00037
F29 -0.00038 0.00036 0.00173
F30 0.00058 0.00032 -0.00041
F31 0.00020 0.00030 -0.00031
F32 0.00387 0.00047 0.00010
F33 -0.00128 0.00350 0.00101
F34 -0.00095 0.00138 0.00089
F35 0.00084 0.00008 0.00004
F36 0.00146 0.00016 0.00022
F37 -0.00158 -0.00097 -0.00014
F38 -0.00007 0.00040 -0.00093
F39 0.00038 -0.00063 0.00124
F40 -0.00062 0.00056 0.00138
Sb1 -0.00224 -0.00063 0.00571
Ta1 -0.00076 0.00128 -0.00671
Bi1 0.00528 -0.00815 0.00170
Bi2 -0.00370 0.00398 0.00463
Bi3 -0.00445 -0.00101 0.01360
Bi4 0.00217 0.00216 0.00327
Bi5 -0.00122 0.00021 -0.00207
Bi6 -0.10420 0.03945 -0.24632

F7 moved by 0.00831 -0.01248 0.00000; energy -123250.366457
F1 -0.00069 -0.00018 0.00004
F2 0.00881 -0.00855 -0.00437
F3 -0.00106 -0.00369 0.00623
F4 -0.00096 -0.00125 -0.00002
F5 -0.00011 0.00075 -0.00050
F6 0.00055 -0.00106 0.00135
F7 -0.18635 0.24836 0.07279
F8 -0.00021 -0.00034 0.00047
F9 0.00113 -0.00136 0.00054
F10 -0.00040 -0.00040 -0.00077
F11 0.00001 -0.00030 -0.00005
F12 0.00101 -0.00159 -0.00319
F13 0.00208 0.00082 -0.00131
F14 0.00395 -0.00332 -0.00035
F15 -0.00025 -0.00014 0.00147
F16 0.00215 -0.00010 0.00007
F17 -0.00054 -0.00044 0.00045
F18 -0.00049 0.00011 0.00038
F19 0.00021 -0.00288 -0.00142
F20 0.00135 -0.00050 0.00049
F21 0.00718 -0.00611 0.00342
F22 -0.00064 0.00012 -0.00024
F23 0.00189 -0.00042 0.00019
F24 -0.00009 -0.00031 0.00091
F25 0.00169 0.00096 -0.00014
F26 -0.00029 0.00025 -0.00247
F27 -0.00027 -0.00011 -0.00026
F28 0.00097 -0.00783 0.00075
F29 -0.00039 0.00034 0.00016
F30 0.00032 -0.00017 -0.00016
F31 -0.00089 0.00029 -0.00049
F32 0.00064 -0.00085 -0.00018
F33 -0.00059 -0.00007 -0.00068
F34 -0.00163 0.00155 0.00029
F35 0.00252 -0.00017 0.00156
F36 0.00173 -0.00025 -0.00266
F37 0.00229 0.00373 -0.00224
F38 -0.00021 0.00058 -0.00044
F39 0.00170 -0.00193 -0.00001
F40 -0.00061 0.00089 0.00055
Sb1 -0.00538 -0.00126 0.00233
Ta1 -0.00174 -0.00087 -0.00100
Bi1 0.00193 -0.00086 -0.00018
Bi2 0.16980 -0.23332 -0.06553
Bi3 -0.00212 0.00328 0.00069
Bi4 0.00179 0.00064 0.00029
Bi5 -0.00181 -0.00058 0.00227
Bi6 -0.00800 0.01859 -0.00903

F7 moved by -0.00831 0.01248 0.00000; energy -123250.366350
F1 -0.00114 -0.00178 0.00011
F2 -0.01014 0.00854 0.00355
F3 0.00184 0.00356 -0.00583
F4 0.00014 -0.00007 -0.00060
F5 0.00070 -0.00045 0.00048
F6 -0.00085 0.00087 -0.00011
F7 0.20019 -0.26666 -0.08025
F8 -0.00069 -0.00006 0.00161
F9 -0.00061 0.00110 -0.00065
F10 -0.00038 0.00045 0.00008
F11 -0.00079 -0.00001 0.00003
F12 -0.00186 0.00292 0.00253
F13 -0.00226 -0.00149 0.00058
F14 -0.00523 0.00339 -0.00199
F15 0.00106 0.00012 -0.00142
F16 0.00127 0.00010 -0.00092
F17 -0.00088 -0.00170 -0.00009
F18 -0.00133 0.00183 -0.00025
F19 -0.00079 0.00267 0.00116
F20 0.00071 0.00158 -0.00025
F21 -0.00586 0.00533 -0.00392
F22 -0.00014 0.00020 0.00023
F23 0.00019 -0.00068 0.00005
F24 0.00074 0.00234 -0.00012
F25 0.00039 -0.00099 -0.00310
F26 -0.00041 -0.00025 -0.00157
F27 -0.00051 0.00007 -0.00042
F28 -0.00113 0.00708 -0.00100
F29 0.00009 -0.00014 0.00109
F30 -0.00046 0.00075 -0.00008
F31 0.00199 0.00038 -0.00014
F32 0.00021 0.00105 0.00057
F33 -0.00118 0.00007 0.00059
F34 0.00022 0.00057 0.00007
F35 -0.00015 0.00016 0.00077
F36 0.00058 0.00020 0.00125
F37 -0.00374 -0.00393 0.00148
F38 0.00003 0.00009 -0.00028
F39 -0.00105 -0.00010 0.00079
F40 -0.00028 -0.00050 0.00153
Sb1 0.00235 0.00129 0.00123
Ta1 -0.00138 0.00089 0.00406
Bi1 0.00232 0.00088 -0.00297
Bi2 -0.18216 0.25234 0.07608
Bi3 0.00392 -0.00586 -0.00059
Bi4 -0.00006 0.00189 -0.00026
Bi5 0.00012 0.00119 -0.00214
Bi6 0.00637 -0.01916 0.00905

F7 moved by 0.00831 0.01248 0.00000; energy -123250.368402
F1 -0.00184 -0.00219 0.00059
F2 -0.00490 0.00366 0.00120
F3 -0.00011 0.00379 -0.00574
F4 0.00052 0.00026 -0.00041
F5 0.00297 0.00144 0.00354
F6 -0.00066 0.00036 0.00029
F7 0.04719 -0.09711 -0.02497
F8 -0.00049 0.00016 0.00111
F9 -0.00014 0.00016 -0.00034
F10 -0.00045 0.00023 -0.00023
F11 -0.00056 -0.00022 -0.00003
F12 -0.00133 0.00161 0.00103
F13 0.00076 -0.00061 -0.00084
F14 -0.00156 -0.00296 -0.00053
F15 0.00000 0.00029 -0.00266
F16 0.00234 0.00004 0.00015
F17 -0.00074 -0.00159 0.00035
F18 -0.00144 0.00152 0.00013
F19 -0.00406 0.00544 0.00129
F20 0.00117 0.00096 0.00003
F21 -0.00113 -0.00001 -0.00091
F22 -0.00048 0.00055 0.00039
F23 0.00168 -0.00133 -0.00006
F24 0.00139 0.00256 -0.00002
F25 0.00474 0.00097 0.00189
F26 -0.00017 -0.00002 -0.00197
F27 -0.00043 0.00005 -0.00042
F28 -0.00134 0.00488 -0.00050
F29 0.00020 0.00029 0.00046
F30 0.00035 0.00102 0.00008
F31 0.00158 0.00115 -0.00028
F32 0.00069 0.00099 0.00049
F33 -0.00114 -0.00009 0.00016
F34 -0.00044 0.00131 0.00040
F35 0.00132 0.00010 0.00122
F36 -0.00247 -0.00003 0.00210
F37 0.00595 -0.00112 -0.00371
F38 0.00042 0.00052 -0.00055
F39 0.00120 -0.00151 0.00015
F40 -0.00042 -0.00039 0.00108
Sb1 -0.00327 -0.00006 0.00238
Ta1 -0.00519 0.00001 -0.00206
Bi1 0.00386 0.00090 -0.00150
Bi2 -0.04537 0.08834 0.02539
Bi3 0.00235 -0.00254 -0.00016
Bi4 -0.00057 0.00110 -0.00227
Bi5 -0.00524 -0.00412 0.00034
Bi6 0.00527 -0.00870 0.00392

F7 moved by -0.00831 -0.01248 0.00000; energy -123250.368397
F1 0.00002 0.00026 -0.00045
F2 0.00361 -0.00369 -0.00204
F3 0.00096 -0.00400 0.00624
F4 -0.00136 -0.00160 -0.00021
F5 -0.00251 -0.00118 -0.00370
F6 0.00036 -0.00056 0.00094
F7 -0.04637 0.09795 0.02438
F8 -0.00040 -0.00055 0.00095
F9 0.00066 -0.00044 0.00025
F10 -0.00033 -0.00018 -0.00045
F11 -0.00022 -0.00010 0.00001
F12 0.00051 -0.00028 -0.00166
F13 -0.00092 -0.00008 0.00012
F14 0.00059 0.00291 -0.00152
F15 0.00078 -0.00029 0.00263
F16 0.00110 -0.00004 -0.00098
F17 -0.00068 -0.00055 0.00001
F18 -0.00039 0.00044 0.00002
F19 0.00328 -0.00566 -0.00151
F20 0.00091 0.00012 0.00022
F21 0.00219 -0.00064 0.00029
F22 -0.00030 -0.00024 -0.00041
F23 0.00039 0.00027 0.00032
F24 -0.00071 -0.00051 0.00080
F25 -0.00250 -0.00094 -0.00500
F26 -0.00052 0.00002 -0.00206
F27 -0.00035 -0.00009 -0.00026
F28 0.00123 -0.00557 0.00024
F29 -0.00050 -0.00009 0.00078
F30 -0.00049 -0.00045 -0.00032
F31 -0.00051 -0.00048 -0.00033
F32 0.00015 -0.00081 -0.00011
F33 -0.00063 0.00009 -0.00026
F34 -0.00098 0.00083 -0.00004
F35 0.00107 -0.00010 0.00112
F36 0.00463 -0.00001 -0.00374
F37 -0.00739 0.00114 0.00295
F38 -0.00058 0.00015 -0.00017
F39 -0.00052 -0.00055 0.00062
F40 -0.00047 0.00078 0.00099
Sb1 0.00014 0.00007 0.00117
Ta1 0.00202 0.00000 0.00501
Bi1 0.00042 -0.00090 -0.00158
Bi2 0.04623 -0.08864 -0.02181
Bi3 -0.00057 0.00002 0.00022
Bi4 0.00233 0.00141 0.00235
Bi5 0.00358 0.00473 -0.00020
Bi6 -0.00698 0.00812 -0.00379

F7 moved by -0.00269 0.00000 0.01476; energy -123250.368276
F1 -0.00065 -0.00087 0.00063
F2 -0.00291 0.00173 0.00008
F3 0.00066 -0.00697 0.00640
F4 -0.00011 -0.00050 -0.00027
F5 0.00192 0.00110 0.00127
F6 0.00031 -0.00038 0.00125
F7 0.06964 -0.08599 -0.05997
F8 -0.00094 -0.00063 0.00244
F9 -0.00002 0.00004 -0.00047
F10 -0.00025 0.00033 0.00083
F11 -0.00067 -0.00015 0.00033
F12 -0.00187 0.00320 0.00246
F13 -0.00177 -0.00076 0.00017
F14 0.00486 -0.00367 -0.00155
F15 0.00069 -0.00156 0.00575
F16 0.00207 0.00002 0.00040
F17 -0.00010 -0.00087 0.00039
F18 -0.00041 0.00050 0.00029
F19 0.00028 -0.00226 -0.00295
F20 0.00126 0.00087 0.00005
F21 0.00165 -0.00080 -0.00112
F22 -0.00042 0.00031 0.00039
F23 0.00110 -0.00068 0.00017
F24 0.00023 0.00061 0.00045
F25 0.00192 0.00029 -0.00192
F26 -0.00041 -0.00011 -0.00145
F27 -0.00032 -0.00006 0.00016
F28 -0.00017 0.00016 -0.00170
F29 -0.00027 0.00001 0.00120
F30 -0.00039 0.00019 -0.00085
F31 0.00041 0.00009 -0.00058
F32 0.00047 0.00040 0.00015
F33 -0.00116 0.00002 0.00095
F34 -0.00028 0.00112 0.00044
F35 0.00089 -0.00005 0.00039
F36 -0.00273 0.00801 0.00446
F37 -0.00632 -0.00114 0.00032
F38 -0.00037 0.00018 -0.00046
F39 -0.00005 -0.00086 0.00060
F40 -0.00083 0.00050 0.00226
Sb1 0.00002 0.00090 0.00198
Ta1 -0.00363 -0.00041 0.00004
Bi1 0.00212 0.00037 -0.00881
Bi2 -0.06345 0.08493 0.04540
Bi3 0.00199 -0.00266 -0.00147
Bi4 -0.00027 0.00073 -0.00203
Bi5 0.00154 0.00269 -0.00008
Bi6 -0.00328 0.00208 0.00363

F7 moved by 0.00269 0.00000 -0.01476; energy -123250.368275
F1 -0.00120 -0.00110 -0.00047
F2 0.00162 -0.00176 -0.00092
F3 0.00015 0.00658 -0.00580
F4 -0.00072 -0.00083 -0.00035
F5 -0.00141 -0.00082 -0.00135
F6 -0.00061 0.00018 -0.00002
F7 -0.06947 0.08512 0.06061
F8 0.00006 0.00026 -0.00039
F9 0.00055 -0.00032 0.00039
F10 -0.00053 -0.00029 -0.00152
F11 -0.00010 -0.00017 -0.00034
F12 0.00107 -0.00196 -0.00319
F13 0.00164 0.00009 -0.00090
F14 -0.00590 0.00368 -0.00048
F15 0.00010 0.00163 -0.00589
F16 0.00136 -0.00002 -0.00123
F17 -0.00132 -0.00126 -0.00003
F18 -0.00144 0.00147 -0.00013
F19 -0.00094 0.00183 0.00270
F20 0.00081 0.00020 0.00021
F21 -0.00059 0.00015 0.00049
F22 -0.00036 0.00001 -0.00040
F23 0.00098 -0.00039 0.00008
F24 0.00045 0.00144 0.00032
F25 0.00022 -0.00030 -0.00127
F26 -0.00028 0.00011 -0.00258
F27 -0.00046 0.00001 -0.00084
F28 0.00003 -0.00071 0.00147
F29 -0.00003 0.00018 0.00003
F30 0.00025 0.00038 0.00060
F31 0.00066 0.00057 -0.00005
F32 0.00038 -0.00021 0.00022
F33 -0.00062 -0.00002 -0.00105
F34 -0.00114 0.00101 -0.00008
F35 0.00151 0.00005 0.00195
F36 0.00482 -0.00774 -0.00590
F37 0.00484 0.00110 -0.00113
F38 0.00021 0.00050 -0.00026
F39 0.00073 -0.00119 0.00017
F40 -0.00005 -0.00012 -0.00019
Sb1 -0.00317 -0.00091 0.00157
Ta1 0.00045 0.00042 0.00297
Bi1 0.00220 -0.00036 0.00574
Bi2 0.06500 -0.08359 -0.04318
Bi3 -0.00021 0.00013 0.00152
Bi4 0.00205 0.00180 0.00208
Bi5 -0.00320 -0.00203 0.00026
Bi6 0.00162 -0.00279 -0.00342

F8 moved by 0.00831 -0.01248 0.00000; energy -123250.368406
F1 -0.00514 -0.00478 0.00169
F2 -0.00156 0.00114 0.00007
F3 0.00129 -0.00100 0.00006
F4 -0.00091 -0.00473 -0.00637
F5 -0.00026 -0.00033 -0.00036
F6 0.00258 -0.00134 0.00416
F7 -0.00041 -0.00011 -0.00004
F8 0.04577 0.09547 -0.02315
F9 0.00062 -0.00033 -0.00020
F10 0.00001 -0.00069 -0.00014
F11 0.00067 -0.00098 0.00003
F12 -0.00015 -0.00021 -0.00001
F13 0.00019 -0.00066 0.00003
F14 -0.00077 0.00009 -0.00080
F15 -0.00320 0.00015 0.00277
F16 0.00191 -0.00010 -0.00028
F17 -0.00015 -0.00104 -0.00007
F18 0.00571 0.00195 -0.00320
F19 -0.00033 0.00035 -0.00007
F20 0.00199 0.00119 -0.00007
F21 0.00044 -0.00073 0.00008
F22 -0.00209 -0.00023 -0.00062
F23 0.00229 -0.00220 -0.00025
F24 0.00109 0.00188 0.00019
F25 0.00124 0.00001 -0.00155
F26 0.00313 -0.00097 0.00089
F27 -0.00163 -0.00515 -0.00077
F28 -0.00010 -0.00037 -0.00023
F29 -0.00058 -0.00021 0.00033
F30 -0.00014 0.00010 -0.00005
F31 0.00035 0.00040 -0.00033
F32 -0.00048 -0.00086 0.00158
F33 -0.00201 0.00292 0.00040
F34 0.00036 0.00119 -0.00043
F35 0.00133 -0.00001 0.00122
F36 0.00067 -0.00025 -0.00343
F37 -0.00121 -0.00052 -0.00036
F38 -0.00005 0.00091 -0.00007
F39 0.00050 -0.00152 0.00027
F40 -0.00418 -0.00563 0.00255
Sb1 -0.00451 -0.00004 -0.00076
Ta1 -0.00372 0.00005 0.00226
Bi1 -0.04346 -0.08668 0.02117
Bi2 0.00290 -0.00087 0.00174
Bi3 -0.00365 0.00326 0.00031
Bi4 0.00736 0.01002 0.00411
Bi5 0.00064 0.00162 -0.00010
Bi6 -0.00237 -0.00017 -0.00218

F8 moved by -0.00831 0.01248 0.00000; energy -123250.368403
F1 0.00338 0.00287 -0.00157
F2 0.00022 -0.00114 -0.00089
F3 -0.00046 0.00082 0.00031
F4 0.00009 0.00343 0.00588
F5 0.00078 0.00061 0.00027
F6 -0.00295 0.00117 -0.00300
F7 -0.00029 0.00057 -0.00020
F8 -0.04523 -0.09625 0.02488
F9 -0.00010 0.00005 0.00012
F10 -0.00079 0.00073 -0.00054
F11 -0.00145 0.00066 -0.00004
F12 -0.00068 0.00153 -0.00061
F13 -0.00036 -0.00002 -0.00075
F14 -0.00020 -0.00009 -0.00121
F15 0.00398 -0.00010 -0.00270
F16 0.00153 0.00010 -0.00055
F17 -0.00127 -0.00109 0.00043
F18 -0.00763 -0.00004 0.00339
F19 -0.00036 -0.00080 -0.00017
F20 0.00009 -0.00011 0.00031
F21 0.00063 0.00007 -0.00071
F22 0.00130 0.00053 0.00060
F23 -0.00021 0.00112 0.00050
F24 -0.00042 0.00015 0.00059
F25 0.00091 -0.00001 -0.00161
F26 -0.00373 0.00094 -0.00487
F27 0.00088 0.00524 0.00008
F28 -0.00004 -0.00020 -0.00001
F29 0.00028 0.00042 0.00090
F30 0.00000 0.00047 -0.00019
F31 0.00073 0.00027 -0.00030
F32 0.00133 0.00105 -0.00122
F33 0.00025 -0.00287 -0.00054
F34 -0.00177 0.00095 0.00078
F35 0.00106 0.00001 0.00112
F36 0.00150 0.00025 0.00170
F37 -0.00015 0.00051 -0.00045
F38 -0.00012 -0.00023 -0.00065
F39 0.00018 -0.00053 0.00051
F40 0.00321 0.00578 -0.00046
Sb1 0.00140 0.00003 0.00431
Ta1 0.00054 -0.00007 0.00070
Bi1 0.04639 0.08702 -0.02398
Bi2 -0.00063 0.00087 0.00157
Bi3 0.00543 -0.00577 -0.00025
Bi4 -0.00563 -0.00755 -0.00407
Bi5 -0.00231 -0.00099 0.00025
Bi6 0.00070 -0.00044 0.00234

F8 moved by 0.00831 0.01248 0.00000; energy -123250.366476
F1 0.00879 0.00801 -0.00395
F2 -0.00047 -0.00075 -0.00041
F3 -0.00008 0.00049 0.00050
F4 -0.00196 0.00313 0.00586
F5 0.00097 0.00112 0.00067
F6 -0.00064 -0.00070 0.00011
F7 -0.00009 0.00039 -0.00072
F8 -0.18602 -0.24559 0.07283
F9 0.00002 -0.00039 -0.00049
F10 0.00005 0.00047 -0.00038
F11 -0.00183 -0.00010 -0.00018
F12 -0.00021 0.00162 -0.00066
F13 -0.00095 -0.00074 -0.00022
F14 -0.00016 0.00007 -0.00163
F15 0.00139 0.00034 -0.00178
F16 0.00324 0.00031 0.00024
F17 -0.00104 -0.00132 0.00017
F18 0.00206 -0.00288 -0.00175
F19 -0.00050 -0.00093 -0.00062
F20 0.00253 0.00162 -0.00027
F21 0.00026 -0.00031 -0.00053
F22 0.00661 0.00620 0.00377
F23 0.00059 0.00074 0.00066
F24 0.00104 0.00090 0.00044
F25 0.00107 -0.00011 -0.00185
F26 0.00015 -0.00092 -0.00103
F27 0.00062 0.00749 0.00063
F28 0.00005 -0.00020 0.00000
F29 0.00078 0.00137 0.00118
F30 -0.00005 0.00068 -0.00051
F31 0.00097 0.00045 -0.00036
F32 0.00180 0.00236 -0.00283
F33 0.00368 0.00337 0.00065
F34 0.00228 -0.00081 -0.00125
F35 0.00137 0.00007 0.00139
F36 0.00043 0.00005 0.00044
F37 -0.00019 0.00089 -0.00011
F38 0.00016 -0.00038 0.00014
F39 0.00100 -0.00026 0.00053
F40 0.00001 0.00306 -0.00031
Sb1 -0.00175 0.00058 -0.00013
Ta1 -0.00607 0.00212 0.00225
Bi1 0.16998 0.23063 -0.06712
Bi2 0.00087 0.00085 0.00310
Bi3 0.00010 -0.00049 0.00224
Bi4 -0.00686 -0.01872 -0.00974
Bi5 -0.00401 -0.00416 0.00078
Bi6 0.00004 0.00034 0.00027

F8 moved by -0.00831 -0.01248 0.00000; energy -123250.366370
F1 -0.01060 -0.00994 0.00409
F2 -0.00087 0.00078 -0.00040
F3 0.00094 -0.00069 -0.00013
F4 0.00106 -0.00451 -0.00645
F5 -0.00045 -0.00084 -0.00075
F6 0.00040 0.00049 0.00119
F7 -0.00061 0.00007 0.00050
F8 0.19968 0.26382 -0.07784
F9 0.00051 0.00011 0.00041
F10 -0.00083 -0.00044 -0.00031
F11 0.00107 -0.00022 0.00017
F12 -0.00061 -0.00031 0.00005
F13 0.00079 0.00007 -0.00051
F14 -0.00082 -0.00007 -0.00037
F15 -0.00047 -0.00029 0.00207
F16 0.00017 -0.00031 -0.00109
F17 -0.00040 -0.00081 0.00020
F18 -0.00398 0.00501 0.00194
F19 -0.00020 0.00047 0.00040
F20 -0.00047 -0.00056 0.00053
F21 0.00081 -0.00036 -0.00008
F22 -0.00711 -0.00575 -0.00366
F23 0.00146 -0.00179 -0.00040
F24 -0.00036 0.00117 0.00033
F25 0.00107 0.00012 -0.00131
F26 -0.00090 0.00094 -0.00306
F27 -0.00142 -0.00733 -0.00131
F28 -0.00019 -0.00037 -0.00024
F29 -0.00109 -0.00119 0.00003
F30 -0.00009 -0.00011 0.00026
F31 0.00010 0.00021 -0.00027
F32 -0.00098 -0.00218 0.00316
F33 -0.00575 -0.00345 -0.00109
F34 -0.00370 0.00294 0.00161
F35 0.00102 -0.00007 0.00095
F36 0.00177 -0.00003 -0.00209
F37 -0.00114 -0.00090 -0.00072
F38 -0.00033 0.00105 -0.00087
F39 -0.00034 -0.00179 0.00024
F40 -0.00078 -0.00290 0.00236
Sb1 -0.00132 -0.00059 0.00376
Ta1 0.00300 -0.00215 0.00073
Bi1 -0.18034 -0.24947 0.07116
Bi2 0.00138 -0.00087 0.00012
Bi3 0.00164 -0.00201 -0.00219
Bi4 0.00866 0.02115 0.00966
Bi5 0.00237 0.00484 -0.00060
Bi6 -0.00174 -0.00099 -0.00016

F8 moved by -0.00269 0.00000 0.01476; energy -123250.368298
F1 -0.00318 -0.00277 0.00058
F2 -0.00043 -0.00007 0.00016
F3 0.00070 -0.00024 0.00024
F4 -0.00022 0.00628 0.00592
F5 0.00072 0.00043 0.00057
F6 0.00149 -0.00103 0.00188
F7 -0.00082 0.00063 0.00130
F8 0.06920 0.08471 -0.05824
F9 0.00013 -0.00006 0.00049
F10 -0.00072 0.00011 -0.00105
F11 -0.00051 0.00009 -0.00029
F12 -0.00036 0.00037 -0.00036
F13 0.00040 -0.00041 -0.00012
F14 -0.00078 -0.00001 0.00000
F15 -0.00369 -0.00789 0.00503
F16 0.00135 -0.00003 -0.00136
F17 -0.00085 -0.00091 0.00004
F18 -0.00637 0.00213 0.00076
F19 -0.00072 -0.00052 0.00111
F20 0.00065 0.00030 0.00034
F21 0.00053 -0.00047 0.00008
F22 0.00064 0.00056 -0.00088
F23 0.00081 -0.00005 0.00024
F24 0.00042 0.00113 0.00046
F25 0.00105 0.00004 -0.00107
F26 0.00063 -0.00041 -0.00247
F27 -0.00051 -0.00042 -0.00192
F28 0.00000 -0.00026 0.00038
F29 -0.00045 -0.00006 0.00018
F30 0.00004 0.00001 0.00105
F31 0.00023 0.00033 0.00003
F32 -0.00102 -0.00250 0.00306
F33 0.00455 0.00373 -0.00052
F34 -0.00296 0.00186 0.00100
F35 0.00148 -0.00004 0.00181
F36 0.00143 0.00146 0.00470
F37 -0.00024 0.00040 -0.00016
F38 0.00056 0.00020 -0.00008
F39 0.00033 -0.00119 0.00042
F40 0.00025 0.00230 -0.00182
Sb1 -0.00324 0.00039 0.00068
Ta1 0.00060 -0.00134 0.00164
Bi1 -0.06223 -0.08352 0.04176
Bi2 0.00116 -0.00040 -0.00568
Bi3 0.00320 -0.00363 -0.00005
Bi4 -0.00163 -0.00117 0.00367
Bi5 0.00037 0.00170 -0.00151
Bi6 -0.00199 0.00019 -0.00200

F8 moved by 0.00269 0.00000 -0.01476; energy -123250.368262
F1 0.00141 0.00087 -0.00046
F2 -0.00094 0.00010 -0.00097
F3 0.00015 0.00005 0.00014
F4 -0.00065 -0.00741 -0.00633
F5 -0.00019 -0.00015 -0.00067
F6 -0.00181 0.00084 -0.00063
F7 0.00013 -0.00020 -0.00154
F8 -0.06925 -0.08385 0.06118
F9 0.00039 -0.00022 -0.00058
F10 -0.00006 -0.00007 0.00036
F11 -0.00027 -0.00041 0.00027
F12 -0.00047 0.00095 -0.00026
F13 -0.00056 -0.00027 -0.00061
F14 -0.00020 0.00002 -0.00200
F15 0.00439 0.00762 -0.00477
F16 0.00209 0.00003 0.00053
F17 -0.00057 -0.00123 0.00032
F18 0.00442 -0.00015 -0.00061
F19 0.00003 0.00007 -0.00135
F20 0.00143 0.00078 -0.00009
F21 0.00055 -0.00020 -0.00070
F22 -0.00143 -0.00026 0.00086
F23 0.00127 -0.00102 0.00001
F24 0.00026 0.00093 0.00031
F25 0.00110 -0.00004 -0.00209
F26 -0.00133 0.00041 -0.00159
F27 -0.00027 0.00036 0.00124
F28 -0.00014 -0.00032 -0.00062
F29 0.00015 0.00027 0.00106
F30 -0.00018 0.00056 -0.00130
F31 0.00084 0.00034 -0.00065
F32 0.00189 0.00277 -0.00279
F33 -0.00639 -0.00375 0.00039
F34 0.00158 0.00026 -0.00066
F35 0.00091 0.00004 0.00052
F36 0.00074 -0.00152 -0.00655
F37 -0.00113 -0.00043 -0.00065
F38 -0.00073 0.00047 -0.00065
F39 0.00034 -0.00086 0.00036
F40 -0.00110 -0.00194 0.00387
Sb1 0.00012 -0.00039 0.00291
Ta1 -0.00380 0.00135 0.00131
Bi1 0.06582 0.08223 -0.04591
Bi2 0.00116 0.00039 0.00898
Bi3 -0.00142 0.00107 0.00015
Bi4 0.00342 0.00378 -0.00354
Bi5 -0.00203 -0.00106 0.00164
Bi6 0.00033 -0.00082 0.00214

F10 moved by 0.00831 -0.01248 0.00000; energy -123250.368523
F1 -0.00088 -0.00249 0.00030
F2 -0.00040 -0.00030 -0.00060
F3 -0.00030 -0.00023 0.00171
F4 0.00031 -0.00032 -0.00052
F5 0.00064 -0.00013 -0.00038
F6 0.00239 0.00081 -0.00256
F7 -0.00022 -0.00011 -0.00028
F8 0.00017 -0.00076 0.00088
F9 -0.00068 0.00100 -0.00048
F10 -0.03381 0.02371 -0.02890
F11 -0.00291 0.00139 -0.00017
F12 -0.00159 -0.00105 -0.00746
F13 -0.00037 -0.00064 -0.00039
F14 -0.00030 -0.00017 -0.00071
F15 0.00124 -0.00099 -0.00018
F16 -0.00057 -0.00742 -0.00432
F17 -0.00125 -0.00152 0.00020
F18 0.01248 -0.00773 0.00435
F19 -0.00032 -0.00025 -0.00010
F20 -0.00200 -0.00123 0.00476
F21 0.00045 -0.00017 -0.00046
F22 0.00507 -0.00053 -0.00200
F23 0.00133 -0.00116 0.00005
F24 0.00026 0.00089 -0.00097
F25 0.00086 -0.00006 -0.00235
F26 -0.00071 -0.00007 -0.00205
F27 -0.00003 -0.00047 0.00008
F28 -0.00018 -0.00008 -0.00023
F29 0.00058 -0.00010 0.00164
F30 0.00000 0.00026 -0.00018
F31 0.00052 0.00047 -0.00025
F32 0.00068 0.00025 0.00022
F33 -0.00002 -0.00070 0.00008
F34 -0.00110 0.00189 0.00041
F35 0.00104 -0.00028 0.00141
F36 0.00112 -0.00008 -0.00087
F37 -0.00077 -0.00032 -0.00030
F38 -0.00048 0.00060 -0.00037
F39 0.00094 -0.00176 0.00002
F40 0.00110 -0.00675 0.00092
Sb1 0.00076 0.00188 0.00133
Ta1 0.00148 -0.00027 0.00515
Bi1 -0.00537 0.00902 0.00106
Bi2 0.00057 0.00085 0.00154
Bi3 0.02348 -0.00716 0.02944
Bi4 -0.00223 0.00349 0.00053
Bi5 -0.00169 0.00059 -0.00062
Bi6 0.00071 -0.00177 0.00166

F10 moved by -0.00831 0.01248 0.00000; energy -123250.368528
F1 -0.00097 0.00052 -0.00014
F2 -0.00096 0.00032 -0.00021
F3 0.00115 0.00005 -0.00135
F4 -0.00115 -0.00100 -0.00010
F5 -0.00011 0.00041 0.00030
F6 -0.00266 -0.00098 0.00376
F7 -0.00048 0.00056 0.00004
F8 -0.00105 0.00039 0.00118
F9 0.00120 -0.00126 0.00040
F10 0.03403 -0.02356 0.02970
F11 0.00213 -0.00171 0.00011
F12 0.00076 0.00241 0.00701
F13 0.00021 -0.00004 -0.00034
F14 -0.00068 0.00017 -0.00129
F15 -0.00043 0.00098 0.00020
F16 0.00395 0.00716 0.00342
F17 -0.00017 -0.00062 0.00016
F18 -0.01393 0.00946 -0.00401
F19 -0.00038 -0.00020 -0.00013
F20 0.00406 0.00233 -0.00449
F21 0.00063 -0.00049 -0.00017
F22 -0.00595 0.00083 0.00203
F23 0.00074 0.00009 0.00020
F24 0.00042 0.00116 0.00173
F25 0.00129 0.00006 -0.00082
F26 0.00002 0.00006 -0.00199
F27 -0.00076 0.00043 -0.00076
F28 0.00004 -0.00049 -0.00001
F29 -0.00090 0.00031 -0.00043
F30 -0.00014 0.00031 -0.00006
F31 0.00055 0.00020 -0.00037
F32 0.00017 -0.00006 0.00015
F33 -0.00177 0.00070 -0.00019
F34 -0.00031 0.00023 -0.00005
F35 0.00135 0.00028 0.00092
F36 0.00105 0.00008 -0.00085
F37 -0.00059 0.00030 -0.00051
F38 0.00032 0.00007 -0.00035
F39 -0.00026 -0.00029 0.00075
F40 -0.00199 0.00737 0.00115
Sb1 -0.00391 -0.00189 0.00225
Ta1 -0.00467 0.00027 -0.00218
Bi1 0.00965 -0.00899 -0.00412
Bi2 0.00170 -0.00084 0.00177
Bi3 -0.02289 0.00475 -0.03110
Bi4 0.00403 -0.00097 -0.00047
Bi5 0.00003 0.00005 0.00077
Bi6 -0.00237 0.00114 -0.00151

F10 moved by 0.00831 0.01248 0.00000; energy -123250.368243
F1 -0.00207 -0.00179 0.00023
F2 -0.00062 -0.00023 -0.00057
F3 -0.00011 0.00020 -0.00116
F4 0.00085 -0.00067 -0.00025
F5 -0.00013 -0.00016 -0.00047
F6 0.00201 -0.00077 -0.00258
F7 -0.00055 0.00052 0.00019
F8 -0.00022 0.00041 0.00097
F9 -0.00016 -0.00159 0.00058
F10 -0.06822 -0.04554 -0.10186
F11 0.00605 0.00236 0.00739
F12 -0.00169 -0.00051 0.00242
F13 0.00052 0.00088 0.00012
F14 -0.00069 0.00004 -0.00100
F15 0.00026 0.00043 0.00035
F16 0.00317 0.00848 0.00383
F17 0.00056 0.00052 -0.00023
F18 -0.00279 -0.00074 -0.00068
F19 -0.00030 -0.00009 -0.00004
F20 0.00377 0.00612 -0.00936
F21 0.00062 -0.00019 -0.00040
F22 0.00343 -0.00186 -0.00176
F23 0.00108 0.00080 0.00050
F24 -0.00093 0.00076 0.00248
F25 0.00142 0.00024 -0.00019
F26 0.00037 0.00109 -0.00211
F27 0.00075 -0.00008 -0.00018
F28 -0.00013 -0.00047 0.00017
F29 0.00006 -0.00011 0.00081
F30 -0.00002 0.00033 0.00011
F31 0.00067 0.00015 -0.00014
F32 0.00068 0.00021 0.00020
F33 -0.00170 0.00014 -0.00071
F34 0.00131 0.00317 0.00238
F35 0.00147 0.00060 0.00075
F36 0.00119 0.00006 -0.00085
F37 -0.00107 -0.00036 -0.00025
F38 0.00048 0.00052 -0.00049
F39 -0.00033 -0.00010 0.00101
F40 -0.00225 0.00583 0.00097
Sb1 -0.00590 -0.00608 0.00253
Ta1 -0.00498 -0.00498 -0.00503
Bi1 0.00469 -0.00182 -0.00113
Bi2 0.00157 -0.00030 0.00124
Bi3 0.05855 0.03017 0.10213
Bi4 -0.00140 0.00278 0.00054
Bi5 -0.00103 0.00035 -0.00085
Bi6 0.00172 0.00132 0.00039

F10 moved by -0.00831 -0.01248 0.00000; energy -123250.368244
F1 0.00025 -0.00016 -0.00009
F2 -0.00074 0.00025 -0.00024
F3 0.00094 -0.00038 0.00153
F4 -0.00168 -0.00066 -0.00037
F5 0.00066 0.00044 0.00039
F6 -0.00229 0.00055 0.00380
F7 -0.00015 -0.00007 -0.00042
F8 -0.00068 -0.00079 0.00110
F9 0.00066 0.00132 -0.00070
F10 0.06733 0.04681 0.09923
F11 -0.00653 -0.00254 -0.00721
F12 0.00077 0.00185 -0.00301
F13 -0.00069 -0.00155 -0.00084
F14 -0.00029 -0.00004 -0.00101
F15 0.00053 -0.00043 -0.00035
F16 0.00028 -0.00880 -0.00475
F17 -0.00199 -0.00266 0.00059
F18 0.00090 0.00272 0.00078
F19 -0.00040 -0.00036 -0.00020
F20 -0.00171 -0.00511 0.00977
F21 0.00044 -0.00048 -0.00022
F22 -0.00422 0.00221 0.00175
F23 0.00101 -0.00187 -0.00025
F24 0.00163 0.00130 -0.00174
F25 0.00073 -0.00024 -0.00298
F26 -0.00107 -0.00108 -0.00192
F27 -0.00153 0.00004 -0.00050
F28 -0.00001 -0.00009 -0.00041
F29 -0.00036 0.00030 0.00043
F30 -0.00012 0.00024 -0.00036
F31 0.00040 0.00052 -0.00049
F32 0.00017 -0.00002 0.00018
F33 -0.00008 -0.00014 0.00060
F34 -0.00283 -0.00107 -0.00209
F35 0.00093 -0.00060 0.00159
F36 0.00098 -0.00006 -0.00087
F37 -0.00028 0.00034 -0.00057
F38 -0.00065 0.00016 -0.00023
F39 0.00101 -0.00196 -0.00024
F40 0.00132 -0.00525 0.00110
Sb1 0.00277 0.00607 0.00102
Ta1 0.00184 0.00496 0.00805
Bi1 -0.00036 0.00179 -0.00197
Bi2 0.00071 0.00031 0.00207
Bi3 -0.05670 -0.03376 -0.10020
Bi4 0.00313 -0.00024 -0.00047
Bi5 -0.00064 0.00029 0.00100
Bi6 -0.00337 -0.00199 -0.00029

F10 moved by -0.00269 0.00000 0.01476; energy -123250.367038
F1 -0.00090 -0.00053 -0.00074
F2 -0.00176 0.00124 0.00062
F3 -0.00062 -0.00252 0.00578
F4 -0.00012 -0.00070 -0.00030
F5 -0.00038 0.00018 0.00015
F6 -0.00641 -0.00017 0.00524
F7 -0.00062 0.00055 0.00098
F8 -0.00043 -0.00034 0.00039
F9 0.00069 -0.00070 -0.00103
F10 -0.10370 -0.03988 -0.26142
F11 -0.00049 -0.00109 -0.00193
F12 0.00122 0.00392 0.00451
F13 0.00026 0.00010 0.00013
F14 -0.00024 0.00010 -0.00007
F15 0.00036 0.00038 -0.00099
F16 0.00240 0.00385 -0.00065
F17 -0.00009 -0.00016 -0.00026
F18 0.00247 -0.00169 -0.00262
F19 -0.00036 -0.00015 0.00037
F20 -0.00480 -0.00958 0.00937
F21 -0.00008 -0.00076 0.00078
F22 -0.00459 0.00061 0.00033
F23 0.00184 -0.00158 -0.00012
F24 -0.00004 0.00368 0.00492
F25 0.00159 0.00032 0.00022
F26 -0.00081 0.00007 -0.00317
F27 -0.00011 0.00022 -0.00133
F28 0.00010 -0.00010 0.00207
F29 0.00080 -0.00040 0.00141
F30 0.00005 0.00012 0.00082
F31 0.00095 0.00013 0.00035
F32 0.00049 0.00012 0.00039
F33 -0.00125 0.00007 -0.00105
F34 0.00107 0.00382 0.00180
F35 0.00122 -0.00052 0.00308
F36 0.00121 -0.00002 -0.00035
F37 -0.00116 -0.00071 0.00030
F38 -0.00079 0.00048 0.00014
F39 -0.00033 -0.00015 0.00100
F40 0.00009 -0.00043 -0.00044
Sb1 0.00340 0.00437 -0.00073
Ta1 -0.00465 -0.00841 -0.00270
Bi1 0.00088 0.00087 0.00436
Bi2 0.00196 -0.00070 -0.00193
Bi3 0.10830 0.04397 0.24623
Bi4 0.00127 0.00116 0.00202
Bi5 -0.00191 0.00108 -0.00310
Bi6 0.00403 -0.00016 -0.01284

F10 moved by 0.00269 0.00000 -0.01476; energy -123250.367106
F1 -0.00094 -0.00143 0.00088
F2 0.00041 -0.00123 -0.00143
F3 0.00147 0.00245 -0.00557
F4 -0.00070 -0.00062 -0.00033
F5 0.00089 0.00009 -0.00026
F6 0.00627 -0.00003 -0.00404
F7 -0.00008 -0.00009 -0.00121
F8 -0.00045 -0.00005 0.00167
F9 -0.00022 0.00050 0.00074
F10 0.09406 0.03710 0.24682
F11 -0.00020 0.00086 0.00177
F12 -0.00219 -0.00231 -0.00492
F13 -0.00042 -0.00077 -0.00085
F14 -0.00074 -0.00010 -0.00194
F15 0.00043 -0.00037 0.00097
F16 0.00106 -0.00380 -0.00009
F17 -0.00132 -0.00198 0.00063
F18 -0.00427 0.00356 0.00264
F19 -0.00034 -0.00030 -0.00060
F20 0.00667 0.01026 -0.00880
F21 0.00115 0.00010 -0.00140
F22 0.00377 -0.00031 -0.00037
F23 0.00025 0.00048 0.00036
F24 0.00073 -0.00175 -0.00430
F25 0.00056 -0.00032 -0.00336
F26 0.00011 -0.00007 -0.00089
F27 -0.00066 -0.00026 0.00065
F28 -0.00024 -0.00047 -0.00231
F29 -0.00111 0.00060 -0.00017
F30 -0.00018 0.00045 -0.00106
F31 0.00012 0.00054 -0.00097
F32 0.00035 0.00007 -0.00001
F33 -0.00052 -0.00008 0.00095
F34 -0.00253 -0.00172 -0.00145
F35 0.00117 0.00051 -0.00073
F36 0.00097 0.00002 -0.00136
F37 -0.00020 0.00069 -0.00110
F38 0.00062 0.00020 -0.00086
F39 0.00101 -0.00190 -0.00021
F40 -0.00096 0.00073 0.00249
Sb1 -0.00645 -0.00432 0.00433
Ta1 0.00147 0.00846 0.00557
Bi1 0.00340 -0.00086 -0.00739
Bi2 0.00032 0.00070 0.00522
Bi3 -0.09752 -0.04368 -0.23201
Bi4 0.00048 0.00142 -0.00189
Bi5 0.00025 -0.00045 0.00322
Bi6 -0.00573 -0.00049 0.01302

F11 moved by 0.00831 -0.01248 0.00000; energy -123250.368545
F1 -0.00018 -0.00132 -0.00009
F2 -0.00046 -0.00047 -0.00048
F3 0.00014 0.00026 0.00029
F4 0.00859 -0.00284 0.00381
F5 0.00101 0.00052 0.00031
F6 -0.00072 -0.00051 -0.00255
F7 -0.00009 -0.00001 -0.00024
F8 -0.00007 -0.00146 0.00082
F9 -0.00292 -0.00021 0.00255
F10 -0.00150 0.00252 0.00018
F11 0.00919 0.04891 -0.01501
F12 0.00258 0.00418 -0.00204
F13 -0.00139 -0.00470 -0.00555
F14 -0.00038 -0.00025 -0.00079
F15 0.00127 -0.00102 -0.00019
F16 0.00127 -0.00005 -0.00069
F17 -0.00150 -0.00200 0.00131
F18 0.00010 -0.01020 -0.00053
F19 -0.00026 -0.00049 0.00001
F20 0.00034 -0.00019 0.00020
F21 0.00057 0.00008 -0.00037
F22 0.00039 0.00006 -0.00007
F23 -0.00078 0.00070 0.00036
F24 -0.00025 0.00050 0.00052
F25 0.00102 -0.00009 -0.00178
F26 -0.00150 -0.00403 -0.00246
F27 0.00226 0.00123 -0.00184
F28 -0.00028 -0.00021 -0.00013
F29 -0.00006 0.00015 0.00070
F30 -0.00005 0.00039 -0.00006
F31 0.00057 0.00032 -0.00027
F32 0.00057 0.00017 0.00017
F33 0.00005 -0.00084 0.00014
F34 -0.00072 0.00087 0.00022
F35 0.00057 -0.00031 0.00080
F36 0.00121 -0.00011 -0.00066
F37 -0.00069 -0.00007 -0.00036
F38 0.00016 -0.00060 -0.00055
F39 0.00015 -0.00084 0.00043
F40 0.00623 -0.00577 0.00315
Sb1 0.00327 0.00465 0.00352
Ta1 -0.00007 0.00100 0.00120
Bi1 -0.00582 0.00929 0.00085
Bi2 0.00031 0.00116 0.00117
Bi3 -0.01809 -0.03477 0.01301
Bi4 -0.00354 -0.00263 0.00046
Bi5 -0.00106 0.00006 -0.00011
Bi6 0.00055 -0.00106 0.00064

F11 moved by -0.00831 0.01248 0.00000; energy -123250.368544
F1 -0.00168 -0.00067 0.00025
F2 -0.00090 0.00049 -0.00034
F3 0.00070 -0.00045 0.00009
F4 -0.00916 0.00143 -0.00425
F5 -0.00048 -0.00024 -0.00039
F6 0.00041 0.00031 0.00374
F7 -0.00061 0.00046 0.00000
F8 -0.00082 0.00109 0.00124
F9 0.00344 -0.00005 -0.00258
F10 0.00073 -0.00246 -0.00090
F11 -0.01104 -0.05084 0.01547
F12 -0.00349 -0.00291 0.00147
F13 0.00124 0.00406 0.00493
F14 -0.00060 0.00025 -0.00121
F15 -0.00047 0.00102 0.00020
F16 0.00216 0.00006 -0.00015
F17 0.00009 -0.00013 -0.00097
F18 -0.00196 0.01183 0.00069
F19 -0.00045 0.00005 -0.00025
F20 0.00180 0.00136 0.00003
F21 0.00050 -0.00075 -0.00026
F22 -0.00117 0.00026 0.00005
F23 0.00284 -0.00178 -0.00011
F24 0.00092 0.00155 0.00026
F25 0.00113 0.00009 -0.00139
F26 0.00084 0.00415 -0.00158
F27 -0.00301 -0.00125 0.00113
F28 0.00015 -0.00036 -0.00012
F29 -0.00024 0.00005 0.00053
F30 -0.00009 0.00018 -0.00018
F31 0.00050 0.00035 -0.00035
F32 0.00028 0.00002 0.00020
F33 -0.00184 0.00084 -0.00027
F34 -0.00070 0.00127 0.00015
F35 0.00182 0.00031 0.00153
F36 0.00096 0.00011 -0.00107
F37 -0.00067 0.00005 -0.00045
F38 -0.00032 0.00127 -0.00017
F39 0.00053 -0.00122 0.00035
F40 -0.00733 0.00628 -0.00118
Sb1 -0.00643 -0.00467 0.00005
Ta1 -0.00310 -0.00102 0.00177
Bi1 0.01009 -0.00927 -0.00392
Bi2 0.00197 -0.00117 0.00214
Bi3 0.02089 0.03388 -0.01358
Bi4 0.00533 0.00515 -0.00037
Bi5 -0.00060 0.00058 0.00027
Bi6 -0.00220 0.00042 -0.00049

F11 moved by 0.00831 0.01248 0.00000; energy -123250.366670
F1 0.00060 0.00066 -0.00015
F2 -0.00072 0.00035 -0.00082
F3 0.00018 -0.00042 0.00032
F4 0.00155 -0.00314 0.00094
F5 0.00138 0.00013 0.00026
F6 -0.00090 0.00010 0.00227
F7 -0.00039 0.00008 -0.00028
F8 -0.00121 -0.00059 0.00103
F9 0.00114 -0.00005 -0.00095
F10 0.00435 0.00334 -0.00050
F11 -0.21299 -0.19745 0.09459
F12 -0.00067 -0.00076 -0.00038
F13 -0.00073 0.00398 0.00534
F14 -0.00054 0.00055 -0.00132
F15 -0.00055 0.00024 0.00008
F16 0.00261 0.00119 0.00012
F17 0.00115 0.00203 -0.00272
F18 -0.00502 0.00945 0.00121
F19 -0.00078 -0.00006 -0.00033
F20 0.00783 0.00996 -0.00258
F21 0.00038 -0.00084 -0.00081
F22 0.00141 -0.00042 -0.00016
F23 0.00584 0.00348 0.00286
F24 0.00101 0.00207 0.00040
F25 0.00110 0.00028 -0.00154
F26 0.00085 0.00669 -0.00064
F27 0.00638 -0.00016 -0.00190
F28 0.00013 -0.00026 -0.00084
F29 0.00027 0.00004 0.00069
F30 0.00002 0.00011 0.00030
F31 0.00074 0.00025 -0.00020
F32 0.00043 -0.00008 0.00005
F33 -0.00145 0.00051 -0.00001
F34 -0.00070 0.00243 0.00058
F35 0.00199 0.00098 0.00167
F36 0.00091 0.00002 -0.00113
F37 -0.00027 0.00039 -0.00050
F38 0.00019 0.00151 0.00002
F39 0.00070 -0.00101 0.00026
F40 -0.00202 0.00048 0.00099
Sb1 -0.00759 -0.01401 -0.00394
Ta1 -0.00510 -0.00628 0.00237
Bi1 0.00909 -0.00459 -0.00353
Bi2 0.00186 -0.00122 0.00285
Bi3 0.20261 0.17582 -0.09285
Bi4 -0.01279 0.00303 -0.00222
Bi5 -0.00193 0.00062 -0.00019
Bi6 -0.00037 0.00057 0.00129

F11 moved by -0.00831 -0.01248 0.00000; energy -123250.366585
F1 -0.00243 -0.00262 0.00029
F2 -0.00065 -0.00032 0.00002
F3 0.00067 0.00023 0.00006
F4 -0.00252 0.00181 -0.00160
F5 -0.00087 0.00014 -0.00035
F6 0.00063 -0.00028 -0.00099
F7 -0.00031 0.00037 0.00004
F8 0.00032 0.00021 0.00103
F9 -0.00050 -0.00024 0.00114
F10 -0.00543 -0.00343 -0.00048
F11 0.22804 0.20951 -0.10340
F12 -0.00026 0.00222 -0.00019
F13 0.00050 -0.00473 -0.00604
F14 -0.00043 -0.00055 -0.00068
F15 0.00136 -0.00024 -0.00009
F16 0.00081 -0.00121 -0.00097
F17 -0.00258 -0.00416 0.00303
F18 0.00337 -0.00783 -0.00112
F19 0.00009 -0.00039 0.00010
F20 -0.00574 -0.00888 0.00282
F21 0.00069 0.00017 0.00020
F22 -0.00220 0.00075 0.00015
F23 -0.00359 -0.00445 -0.00251
F24 -0.00031 -0.00001 0.00036
F25 0.00104 -0.00028 -0.00163
F26 -0.00156 -0.00650 -0.00339
F27 -0.00703 0.00008 0.00115
F28 -0.00027 -0.00031 0.00061
F29 -0.00057 0.00015 0.00053
F30 -0.00016 0.00046 -0.00054
F31 0.00033 0.00042 -0.00042
F32 0.00041 0.00026 0.00033
F33 -0.00031 -0.00052 -0.00010
F34 -0.00072 -0.00031 -0.00023
F35 0.00039 -0.00098 0.00067
F36 0.00127 -0.00002 -0.00058
F37 -0.00109 -0.00041 -0.00032
F38 -0.00037 -0.00084 -0.00074
F39 -0.00002 -0.00105 0.00051
F40 0.00122 -0.00018 0.00110
Sb1 0.00454 0.01404 0.00745
Ta1 0.00194 0.00633 0.00064
Bi1 -0.00495 0.00465 0.00052
Bi2 0.00041 0.00123 0.00044
Bi3 -0.21674 -0.19073 0.10177
Bi4 0.01463 -0.00041 0.00226
Bi5 0.00028 0.00002 0.00035
Bi6 -0.00133 -0.00123 -0.00123

F11 moved by -0.00269 0.00000 0.01476; energy -123250.368059
F1 -0.00091 -0.00068 -0.00047
F2 -0.00167 0.00086 0.00099
F3 0.00077 -0.00018 0.00095
F4 0.00264 -0.00157 -0.00075
F5 -0.00014 0.00026 -0.00016
F6 0.00022 0.00204 0.00734
F7 -0.00044 0.00030 0.00025
F8 -0.00051 -0.00004 0.00076
F9 -0.00335 -0.00601 0.00362
F10 0.00532 0.00346 -0.00115
F11 0.10938 0.09363 -0.08247
F12 -0.00283 -0.00060 -0.00174
F13 0.00095 0.00701 0.00498
F14 -0.00032 -0.00049 -0.00061
F15 0.00024 0.00011 -0.00108
F16 0.00158 -0.00009 -0.00062
F17 -0.00234 -0.00388 0.00280
F18 -0.00007 0.00267 -0.00211
F19 -0.00015 -0.00059 0.00032
F20 -0.00196 -0.00370 0.00100
F21 0.00002 -0.00065 0.00096
F22 -0.00099 0.00033 -0.00047
F23 0.00222 -0.00111 -0.00081
F24 0.00062 0.00129 0.00076
F25 0.00127 -0.00003 -0.00044
F26 -0.00060 -0.00070 -0.00391
F27 -0.00520 -0.00035 -0.00012
F28 -0.00027 -0.00027 0.00108
F29 -0.00017 0.00011 0.00081
F30 0.00012 0.00023 0.00052
F31 0.00066 0.00029 -0.00006
F32 0.00023 0.00003 0.00054
F33 -0.00052 -0.00003 0.00016
F34 -0.00050 0.00072 0.00017
F35 0.00171 0.00011 0.00174
F36 0.00118 -0.00004 -0.00029
F37 -0.00076 -0.00014 -0.00010
F38 -0.00027 0.00081 -0.00051
F39 -0.00019 -0.00060 0.00084
F40 0.00150 -0.00146 0.00033
Sb1 -0.00336 -0.00109 0.00514
Ta1 -0.00023 0.00211 -0.00067
Bi1 0.00104 -0.00039 0.00111
Bi2 0.00112 0.00091 -0.00087
Bi3 -0.10755 -0.09238 0.06695
Bi4 0.00445 0.00034 0.00452
Bi5 -0.00078 0.00030 -0.00184
Bi6 -0.00116 -0.00084 -0.00737

F11 moved by 0.00269 0.00000 -0.01476; energy -123250.368058
F1 -0.00093 -0.00128 0.00062
F2 0.00033 -0.00087 -0.00181
F3 0.00007 -0.00001 -0.00058
F4 -0.00349 0.00025 0.00010
F5 0.00065 0.00002 0.00006
F6 -0.00052 -0.00234 -0.00628
F7 -0.00026 0.00015 -0.00049
F8 -0.00038 -0.00034 0.00130
F9 0.00381 0.00551 -0.00347
F10 -0.00616 -0.00344 0.00040
F11 -0.10703 -0.09088 0.08278
F12 0.00188 0.00194 0.00113
F13 -0.00112 -0.00749 -0.00552
F14 -0.00066 0.00048 -0.00140
F15 0.00056 -0.00011 0.00107
F16 0.00185 0.00009 -0.00020
F17 0.00095 0.00182 -0.00254
F18 -0.00172 -0.00070 0.00224
F19 -0.00055 0.00013 -0.00055
F20 0.00406 0.00482 -0.00076
F21 0.00106 -0.00001 -0.00159
F22 0.00021 -0.00001 0.00046
F23 -0.00016 0.00002 0.00105
F24 0.00004 0.00075 0.00003
F25 0.00088 0.00003 -0.00272
F26 -0.00010 0.00067 -0.00013
F27 0.00451 0.00032 -0.00058
F28 0.00012 -0.00030 -0.00132
F29 -0.00013 0.00009 0.00043
F30 -0.00026 0.00034 -0.00077
F31 0.00041 0.00038 -0.00056
F32 0.00062 0.00016 -0.00016
F33 -0.00125 0.00003 -0.00025
F34 -0.00092 0.00142 0.00020
F35 0.00068 -0.00011 0.00059
F36 0.00099 0.00004 -0.00143
F37 -0.00060 0.00012 -0.00071
F38 0.00010 -0.00013 -0.00022
F39 0.00087 -0.00145 -0.00006
F40 -0.00235 0.00181 0.00176
Sb1 0.00024 0.00115 -0.00150
Ta1 -0.00294 -0.00211 0.00362
Bi1 0.00324 0.00038 -0.00418
Bi2 0.00115 -0.00089 0.00418
Bi3 0.10620 0.08678 -0.06726
Bi4 -0.00260 0.00220 -0.00447
Bi5 -0.00089 0.00033 0.00199
Bi6 -0.00047 0.00020 0.00752

F13 moved by 0.00831 -0.01248 0.00000; energy -123250.368294
F1 0.00024 -0.00026 -0.00028
F2 -0.00063 -0.00028 -0.00047
F3 0.00030 -0.00006 0.00014
F4 0.00065 -0.00156 -0.00037
F5 0.00080 -0.00066 0.00009
F6 -0.00023 -0.00027 0.00065
F7 0.00049 0.00049 -0.00056
F8 -0.00020 -0.00053 0.00141
F9 -0.00103 -0.00395 -0.00053
F10 -0.00092 -0.00044 -0.00061
F11 -0.00134 -0.00431 -0.00580
F12 -0.00179 0.00037 -0.00068
F13 0.04517 0.11385 -0.02899
F14 -0.00034 -0.00008 -0.00097
F15 0.00392 -0.00100 0.00284
F16 0.00103 0.00013 -0.00065
F17 -0.00068 -0.00058 0.00027
F18 0.00030 -0.00071 -0.00038
F19 0.00016 -0.00041 -0.00032
F20 -0.00327 -0.00269 0.00158
F21 -0.00023 -0.00098 0.00043
F22 0.00005 -0.00091 0.00036
F23 0.01248 0.00134 -0.00565
F24 0.00000 0.00072 0.00037
F25 0.00067 -0.00023 -0.00441
F26 -0.00571 -0.00059 0.00477
F27 0.00003 -0.00030 -0.00054
F28 -0.00050 -0.00054 -0.00053
F29 -0.00016 0.00004 0.00055
F30 0.00308 -0.00133 0.00408
F31 0.00157 -0.00063 -0.00038
F32 0.00026 -0.00039 0.00063
F33 -0.00086 0.00002 -0.00003
F34 -0.00086 0.00097 0.00043
F35 -0.00134 0.00436 0.00103
F36 0.00126 0.00002 -0.00081
F37 0.00015 0.00090 -0.00062
F38 -0.00512 -0.01391 0.00141
F39 -0.00059 0.00020 0.00094
F40 -0.00041 0.00077 0.00129
Sb1 -0.04646 -0.10035 0.02770
Ta1 0.00053 -0.00111 0.00220
Bi1 -0.00075 -0.00024 -0.00392
Bi2 -0.00076 -0.00006 0.00231
Bi3 0.00754 0.00697 0.00350
Bi4 -0.00469 0.00702 0.00071
Bi5 -0.00243 0.00043 -0.00236
Bi6 0.00062 0.00076 0.00015

F13 moved by -0.00831 0.01248 0.00000; energy -123250.368293
F1 -0.00208 -0.00170 0.00042
F2 -0.00073 0.00029 -0.00035
F3 0.00054 -0.00012 0.00023
F4 -0.00147 0.00024 -0.00026
F5 -0.00028 0.00095 -0.00018
F6 -0.00007 0.00007 0.00058
F7 -0.00119 -0.00004 0.00033
F8 -0.00069 0.00015 0.00066
F9 0.00152 0.00354 0.00044
F10 0.00013 0.00048 -0.00007
F11 0.00054 0.00396 0.00565
F12 0.00095 0.00096 0.00006
F13 -0.04684 -0.11404 0.02861
F14 -0.00064 0.00007 -0.00104
F15 -0.00323 0.00104 -0.00291
F16 0.00240 -0.00013 -0.00018
F17 -0.00074 -0.00155 0.00009
F18 -0.00213 0.00266 0.00053
F19 -0.00087 -0.00005 0.00009
F20 0.00528 0.00371 -0.00130
F21 0.00130 0.00031 -0.00105
F22 -0.00083 0.00123 -0.00039
F23 -0.01030 -0.00231 0.00583
F24 0.00067 0.00133 0.00041
F25 0.00148 0.00023 0.00126
F26 0.00505 0.00050 -0.00883
F27 -0.00081 0.00026 -0.00014
F28 0.00036 -0.00004 0.00029
F29 -0.00015 0.00016 0.00068
F30 -0.00314 0.00187 -0.00422
F31 -0.00048 0.00129 -0.00024
F32 0.00057 0.00057 -0.00025
F33 -0.00091 -0.00002 -0.00007
F34 -0.00056 0.00117 -0.00006
F35 0.00364 -0.00446 0.00130
F36 0.00091 -0.00002 -0.00091
F37 -0.00149 -0.00090 -0.00020
F38 0.00510 0.01504 -0.00216
F39 0.00125 -0.00223 -0.00017
F40 -0.00047 -0.00038 0.00078
Sb1 0.04472 0.09968 -0.02436
Ta1 -0.00370 0.00111 0.00076
Bi1 0.00501 0.00025 0.00086
Bi2 0.00305 0.00006 0.00101
Bi3 -0.00569 -0.00943 -0.00338
Bi4 0.00648 -0.00453 -0.00063
Bi5 0.00078 0.00017 0.00250
Bi6 -0.00227 -0.00137 0.00000

F13 moved by 0.00831 0.01248 0.00000; energy -123250.365832
F1 0.00096 0.00032 -0.00052
F2 -0.00032 0.00098 0.00001
F3 0.00076 0.00011 0.00021
F4 -0.00191 -0.00073 -0.00039
F5 0.00065 0.00047 -0.00003
F6 -0.00011 0.00030 0.00038
F7 0.00182 -0.00092 -0.00104
F8 -0.00129 -0.00062 0.00110
F9 0.00156 0.00582 0.00076
F10 0.00046 0.00107 0.00036
F11 -0.00133 0.00445 0.00648
F12 0.00416 0.00515 0.00214
F13 -0.25025 -0.31690 0.09785
F14 0.00095 0.00013 -0.00046
F15 0.00105 -0.00097 0.00110
F16 0.00198 0.00005 -0.00125
F17 -0.00098 -0.00177 -0.00019
F18 -0.00124 0.00229 0.00052
F19 -0.00048 -0.00046 -0.00017
F20 0.01036 0.00984 -0.00404
F21 0.00195 0.00145 -0.00218
F22 -0.00032 0.00120 -0.00050
F23 0.00912 -0.00733 -0.00428
F24 0.00062 0.00171 0.00071
F25 0.00026 -0.00045 -0.00112
F26 0.00020 0.00196 -0.01098
F27 -0.00064 -0.00038 -0.00090
F28 0.00081 0.00100 0.00064
F29 -0.00004 0.00017 0.00069
F30 -0.00082 -0.00029 -0.00094
F31 -0.00014 0.00097 -0.00006
F32 0.00024 0.00018 -0.00008
F33 -0.00073 0.00006 0.00012
F34 -0.00050 0.00110 -0.00039
F35 0.01362 0.00712 0.00720
F36 0.00108 -0.00024 -0.00138
F37 0.00001 -0.00027 -0.00025
F38 -0.00066 0.01192 -0.00189
F39 0.00072 -0.00201 0.00019
F40 -0.00019 -0.00051 0.00156
Sb1 0.22302 0.29274 -0.08632
Ta1 -0.00141 0.00132 0.00364
Bi1 0.00173 0.00071 -0.00330
Bi2 -0.00282 0.00152 0.00212
Bi3 -0.00814 -0.02165 -0.00834
Bi4 -0.00016 0.00308 0.00264
Bi5 0.00026 0.00114 0.00056
Bi6 -0.00389 -0.00485 0.00007

F13 moved by -0.00831 -0.01248 0.00000; energy -123250.365991
F1 -0.00279 -0.00227 0.00067
F2 -0.00103 -0.00097 -0.00081
F3 0.00008 -0.00030 0.00017
F4 0.00107 -0.00059 -0.00023
F5 -0.00014 -0.00019 -0.00005
F6 -0.00019 -0.00049 0.00086
F7 -0.00252 0.00139 0.00081
F8 0.00040 0.00023 0.00097
F9 -0.00104 -0.00631 -0.00085
F10 -0.00124 -0.00104 -0.00106
F11 0.00063 -0.00475 -0.00659
F12 -0.00518 -0.00393 -0.00285
F13 0.23098 0.29304 -0.08938
F14 -0.00192 -0.00014 -0.00155
F15 -0.00020 0.00095 -0.00106
F16 0.00144 -0.00006 0.00040
F17 -0.00044 -0.00036 0.00055
F18 -0.00056 -0.00037 -0.00039
F19 -0.00021 0.00001 -0.00007
F20 -0.00830 -0.00879 0.00428
F21 -0.00088 -0.00213 0.00159
F22 -0.00047 -0.00088 0.00048
F23 -0.00699 0.00609 0.00449
F24 0.00004 0.00032 0.00007
F25 0.00188 0.00043 -0.00213
F26 -0.00104 -0.00204 0.00670
F27 -0.00014 0.00034 0.00022
F28 -0.00095 -0.00157 -0.00087
F29 -0.00026 0.00002 0.00055
F30 0.00062 0.00089 0.00063
F31 0.00121 -0.00030 -0.00056
F32 0.00061 0.00001 0.00045
F33 -0.00105 -0.00007 -0.00023
F34 -0.00092 0.00102 0.00074
F35 -0.01083 -0.00698 -0.00449
F36 0.00110 0.00025 -0.00033
F37 -0.00138 0.00024 -0.00056
F38 0.00035 -0.01089 0.00118
F39 -0.00005 -0.00004 0.00058
F40 -0.00070 0.00091 0.00051
Sb1 -0.20708 -0.26963 0.08062
Ta1 -0.00173 -0.00130 -0.00057
Bi1 0.00250 -0.00070 0.00019
Bi2 0.00504 -0.00151 0.00118
Bi3 0.00992 0.01932 0.00863
Bi4 0.00199 -0.00059 -0.00257
Bi5 -0.00188 -0.00051 -0.00036
Bi6 0.00223 0.00421 0.00005

F13 moved by -0.00269 0.00000 0.01476; energy -123250.368095
F1 -0.00165 -0.00140 0.00039
F2 -0.00043 -0.00025 -0.00040
F3 0.00017 -0.00010 0.00057
F4 -0.00045 -0.00035 -0.00061
F5 -0.00015 0.00029 -0.00088
F6 -0.00005 -0.00035 0.00173
F7 -0.00212 0.00065 0.00041
F8 0.00012 -0.00021 0.00129
F9 0.00003 -0.00068 -0.00157
F10 -0.00004 0.00023 0.00015
F11 0.00033 0.00614 0.00509
F12 0.00000 0.00066 -0.00111
F13 0.08799 0.10171 -0.08111
F14 -0.00075 0.00003 -0.00188
F15 0.00154 -0.00045 -0.00058
F16 0.00247 0.00007 0.00219
F17 -0.00131 -0.00154 0.00143
F18 -0.00121 0.00148 0.00015
F19 -0.00066 -0.00009 -0.00023
F20 -0.00151 -0.00185 -0.00007
F21 -0.00073 -0.00211 0.00138
F22 -0.00031 -0.00017 -0.00010
F23 -0.01012 0.00163 0.00201
F24 0.00047 0.00118 0.00087
F25 0.00158 0.00199 0.00580
F26 -0.00639 -0.01341 0.01023
F27 -0.00054 0.00016 0.00026
F28 -0.00031 -0.00038 -0.00041
F29 -0.00008 0.00013 0.00120
F30 0.00192 -0.00094 0.00156
F31 0.00089 0.00013 -0.00019
F32 0.00035 -0.00012 0.00068
F33 -0.00061 -0.00004 0.00062
F34 -0.00137 0.00167 0.00156
F35 0.00962 0.00590 -0.00027
F36 0.00106 0.00011 -0.00018
F37 -0.00047 0.00018 -0.00033
F38 0.00102 0.00277 -0.00504
F39 0.00026 -0.00080 0.00122
F40 0.00021 0.00009 0.00132
Sb1 -0.08136 -0.09777 0.06445
Ta1 -0.00185 -0.00093 -0.00995
Bi1 0.00023 0.00041 -0.00271
Bi2 0.00278 -0.00099 0.00180
Bi3 -0.00074 -0.00244 0.00381
Bi4 0.00389 -0.00211 -0.00021
Bi5 -0.00209 0.00088 -0.00252
Bi6 0.00035 0.00104 -0.00184

F13 moved by 0.00269 0.00000 -0.01476; energy -123250.368108
F1 -0.00018 -0.00056 -0.00024
F2 -0.00093 0.00026 -0.00042
F3 0.00067 -0.00009 -0.00019
F4 -0.00038 -0.00097 -0.00001
F5 0.00067 -0.00002 0.00079
F6 -0.00025 0.00015 -0.00049
F7 0.00138 -0.00019 -0.00064
F8 -0.00102 -0.00018 0.00078
F9 0.00049 0.00040 0.00147
F10 -0.00074 -0.00018 -0.00083
F11 -0.00109 -0.00664 -0.00530
F12 -0.00082 0.00067 0.00049
F13 -0.08961 -0.10445 0.07958
F14 -0.00024 -0.00003 -0.00013
F15 -0.00073 0.00045 0.00060
F16 0.00098 -0.00007 -0.00301
F17 -0.00011 -0.00060 -0.00107
F18 -0.00062 0.00047 0.00000
F19 -0.00005 -0.00036 -0.00001
F20 0.00353 0.00288 0.00035
F21 0.00178 0.00139 -0.00195
F22 -0.00047 0.00049 0.00009
F23 0.01238 -0.00272 -0.00176
F24 0.00022 0.00088 -0.00010
F25 0.00057 -0.00191 -0.00881
F26 0.00585 0.01388 -0.01474
F27 -0.00023 -0.00020 -0.00094
F28 0.00017 -0.00020 0.00016
F29 -0.00022 0.00007 0.00003
F30 -0.00204 0.00150 -0.00181
F31 0.00019 0.00053 -0.00043
F32 0.00049 0.00031 -0.00030
F33 -0.00116 0.00004 -0.00072
F34 -0.00005 0.00047 -0.00120
F35 -0.00719 -0.00591 0.00258
F36 0.00111 -0.00010 -0.00154
F37 -0.00089 -0.00020 -0.00048
F38 -0.00123 -0.00215 0.00434
F39 0.00043 -0.00126 -0.00045
F40 -0.00110 0.00030 0.00075
Sb1 0.07941 0.09970 -0.05962
Ta1 -0.00137 0.00091 0.01288
Bi1 0.00405 -0.00040 -0.00039
Bi2 -0.00047 0.00097 0.00153
Bi3 0.00251 -0.00013 -0.00377
Bi4 -0.00211 0.00466 0.00025
Bi5 0.00042 -0.00025 0.00269
Bi6 -0.00199 -0.00164 0.00201

F14 moved by 0.00831 -0.01248 0.00000; energy -123250.368337
F1 -0.00095 -0.00093 -0.00154
F2 0.00164 -0.00545 -0.00980
F3 0.00083 -0.00097 0.00066
F4 -0.00115 -0.00098 -0.00047
F5 -0.00170 -0.00740 -0.00312
F6 0.00007 -0.00057 0.00039
F7 0.00627 -0.00194 0.00731
F8 -0.00054 0.00002 0.00087
F9 0.00132 -0.00937 0.00327
F10 -0.00030 -0.00021 -0.00027
F11 -0.00059 -0.00061 0.00046
F12 0.00070 -0.00035 -0.00041
F13 0.00066 -0.00001 -0.00040
F14 -0.06588 0.03203 -0.07384
F15 0.00345 0.00090 -0.00390
F16 0.00198 0.00013 0.00005
F17 -0.00067 -0.00101 0.00031
F18 -0.00257 0.00148 0.00257
F19 -0.00331 0.00146 -0.00076
F20 0.00426 -0.00068 0.00221
F21 0.00094 -0.00152 0.00000
F22 -0.00014 -0.00018 -0.00028
F23 0.00061 0.00125 0.00086
F24 0.00100 0.00126 0.00016
F25 0.00165 0.00015 -0.00113
F26 0.00003 0.00008 -0.00182
F27 -0.00049 0.00001 -0.00013
F28 0.00039 -0.00132 -0.00035
F29 -0.00028 -0.00009 0.00097
F30 -0.00045 0.00045 -0.00035
F31 0.00048 0.00015 -0.00014
F32 0.00006 -0.00007 0.00031
F33 -0.00094 0.00025 0.00010
F34 -0.00059 0.00102 0.00028
F35 0.00758 0.00090 0.00071
F36 0.00047 0.00094 0.00019
F37 -0.00440 -0.00212 0.00397
F38 0.00075 -0.00019 -0.00033
F39 -0.00018 -0.00060 0.00059
F40 -0.00031 0.00000 0.00088
Sb1 -0.00645 -0.00145 -0.00037
Ta1 -0.00258 -0.00068 0.00032
Bi1 0.00435 -0.00177 -0.00058
Bi2 0.05568 -0.01319 0.07536
Bi3 -0.00132 0.00261 -0.00473
Bi4 0.00326 0.00042 0.00247
Bi5 0.00192 0.00210 -0.00088
Bi6 -0.00456 0.00611 0.00035

F14 moved by -0.00831 0.01248 0.00000; energy -123250.368339
F1 -0.00088 -0.00102 0.00167
F2 -0.00301 0.00551 0.00915
F3 0.00002 0.00078 -0.00029
F4 0.00032 -0.00034 -0.00015
F5 0.00216 0.00744 0.00299
F6 -0.00037 0.00038 0.00084
F7 -0.00669 0.00225 -0.00734
F8 -0.00035 -0.00041 0.00120
F9 -0.00079 0.00944 -0.00342
F10 -0.00048 0.00026 -0.00041
F11 -0.00019 0.00030 -0.00048
F12 -0.00154 0.00168 -0.00022
F13 -0.00083 -0.00066 -0.00033
F14 0.06541 -0.03308 0.07143
F15 -0.00262 -0.00087 0.00386
F16 0.00146 -0.00013 -0.00089
F17 -0.00075 -0.00112 0.00005
F18 0.00076 0.00047 -0.00246
F19 0.00261 -0.00188 0.00047
F20 -0.00229 0.00180 -0.00204
F21 0.00014 0.00085 -0.00062
F22 -0.00064 0.00051 0.00026
F23 0.00148 -0.00234 -0.00061
F24 -0.00033 0.00080 0.00061
F25 0.00050 -0.00014 -0.00204
F26 -0.00073 -0.00008 -0.00222
F27 -0.00029 -0.00005 -0.00055
F28 -0.00052 0.00074 0.00011
F29 -0.00002 0.00029 0.00025
F30 0.00032 0.00012 0.00011
F31 0.00059 0.00051 -0.00049
F32 0.00079 0.00026 0.00006
F33 -0.00083 -0.00025 -0.00020
F34 -0.00083 0.00111 0.00008
F35 -0.00530 -0.00094 0.00167
F36 0.00170 -0.00093 -0.00194
F37 0.00300 0.00213 -0.00477
F38 -0.00092 0.00087 -0.00040
F39 0.00086 -0.00146 0.00018
F40 -0.00059 0.00039 0.00118
Sb1 0.00335 0.00145 0.00393
Ta1 -0.00060 0.00068 0.00266
Bi1 -0.00006 0.00179 -0.00252
Bi2 -0.05392 0.01416 -0.07172
Bi3 0.00312 -0.00514 0.00485
Bi4 -0.00150 0.00208 -0.00240
Bi5 -0.00361 -0.00147 0.00106
Bi6 0.00289 -0.00673 -0.00021

F14 moved by -0.00269 0.00000 0.01476; energy -123250.367235
F1 -0.00120 0.00237 0.00525
F2 -0.00659 0.01078 0.00941
F3 0.00038 -0.00033 0.00079
F4 -0.00038 -0.00058 -0.00056
F5 0.00069 0.00298 -0.00104
F6 -0.00026 0.00016 0.00242
F7 0.00028 0.00059 -0.00159
F8 -0.00083 -0.00075 0.00202
F9 0.00069 -0.00298 -0.00104
F10 -0.00013 -0.00010 0.00060
F11 -0.00050 -0.00046 0.00034
F12 -0.00038 0.00058 -0.00056
F13 0.00018 -0.00017 -0.00114
F14 -0.11275 0.00000 -0.23517
F15 -0.00662 0.00000 0.00543
F16 0.00267 0.00000 0.00159
F17 -0.00075 -0.00117 0.00075
F18 -0.00120 -0.00237 0.00525
F19 0.00028 -0.00059 -0.00159
F20 0.00425 -0.00065 0.00093
F21 0.00068 -0.00022 -0.00013
F22 -0.00050 0.00046 0.00034
F23 0.00425 0.00065 0.00093
F24 -0.00075 0.00025 0.00118
F25 0.00161 0.00000 -0.00057
F26 -0.00007 0.00000 -0.00187
F27 -0.00013 0.00010 0.00060
F28 -0.00052 -0.00056 -0.00120
F29 -0.00026 -0.00016 0.00242
F30 -0.00052 0.00056 -0.00120
F31 0.00068 0.00022 -0.00013
F32 0.00038 0.00033 0.00079
F33 -0.00060 0.00000 0.00176
F34 -0.00075 0.00117 0.00075
F35 -0.00185 0.00000 -0.00081
F36 0.00092 0.00000 -0.00090
F37 -0.00659 -0.01078 0.00941
F38 0.00018 0.00017 -0.00114
F39 -0.00075 -0.00025 0.00118
F40 -0.00083 0.00075 0.00202
Sb1 -0.00749 0.00000 0.00587
Ta1 -0.00178 0.00000 -0.00368
Bi1 0.00602 0.00000 -0.01309
Bi2 0.12495 0.00000 0.21505
Bi3 -0.00119 0.00468 -0.00237
Bi4 -0.00119 -0.00468 -0.00237
Bi5 0.00413 0.00405 -0.00247
Bi6 0.00413 -0.00405 -0.00247

F14 moved by 0.00269 0.00000 -0.01476; energy -123250.367308
F1 -0.00063 -0.00446 -0.00528
F2 0.00500 -0.01035 -0.00988
F3 0.00046 0.00014 -0.00042
F4 -0.00045 -0.00074 -0.00006
F5 -0.00015 -0.00263 0.00101
F6 -0.00004 -0.00035 -0.00117
F7 -0.00091 -0.00024 0.00123
F8 -0.00006 0.00037 0.00005
F9 -0.00015 0.00263 0.00101
F10 -0.00065 0.00015 -0.00128
F11 -0.00029 0.00013 -0.00035
F12 -0.00045 0.00074 -0.00006
F13 -0.00034 -0.00050 0.00043
F14 0.10283 0.00000 0.22214
F15 0.00759 0.00000 -0.00547
F16 0.00076 0.00000 -0.00242
F17 -0.00066 -0.00096 -0.00039
F18 -0.00063 0.00446 -0.00528
F19 -0.00091 0.00024 0.00123
F20 -0.00222 0.00175 -0.00067
F21 0.00040 -0.00043 -0.00051
F22 -0.00029 -0.00013 -0.00035
F23 -0.00222 -0.00175 -0.00067
F24 0.00141 0.00180 -0.00040
F25 0.00055 0.00000 -0.00261
F26 -0.00062 0.00000 -0.00216
F27 -0.00065 -0.00015 -0.00128
F28 0.00038 -0.00001 0.00093
F29 -0.00004 0.00035 -0.00117
F30 0.00038 0.00001 0.00093
F31 0.00040 0.00043 -0.00051
F32 0.00046 -0.00014 -0.00042
F33 -0.00118 0.00000 -0.00186
F34 -0.00066 0.00096 -0.00039
F35 0.00428 0.00000 0.00314
F36 0.00123 0.00000 -0.00104
F37 0.00500 0.01035 -0.00988
F38 -0.00034 0.00050 0.00043
F39 0.00141 -0.00180 -0.00040
F40 -0.00006 -0.00037 0.00005
Sb1 0.00431 0.00000 -0.00240
Ta1 -0.00139 0.00000 0.00666
Bi1 -0.00177 0.00000 0.01004
Bi2 -0.11361 0.00000 -0.20054
Bi3 0.00298 -0.00724 0.00237
Bi4 0.00298 0.00724 0.00237
Bi5 -0.00572 -0.00334 0.00265
Bi6 -0.00572 0.00334 0.00265

F15 moved by 0.00831 -0.01248 0.00000; energy -123250.368518
F1 -0.00290 0.00013 -0.00009
F2 -0.00043 -0.00025 -0.00056
F3 0.00060 -0.00037 0.00008
F4 -0.00207 -0.00549 -0.00018
F5 -0.00029 -0.00007 -0.00044
F6 0.00007 -0.00027 0.00104
F7 -0.00100 0.00010 0.00129
F8 -0.00207 0.00123 0.00500
F9 0.00110 -0.00091 0.00004
F10 0.00037 -0.00100 -0.00055
F11 0.00016 -0.00139 -0.00010
F12 0.00114 -0.00567 -0.00062
F13 0.00355 -0.00138 0.00134
F14 0.00252 0.00087 -0.00443
F15 -0.03275 0.02604 -0.04698
F16 0.00212 0.00008 -0.00012
F17 -0.00039 -0.00090 0.00004
F18 0.01080 -0.00792 0.00402
F19 -0.00074 -0.00052 -0.00137
F20 0.00212 0.00078 -0.00019
F21 0.00058 -0.00048 -0.00023
F22 -0.00102 0.00014 -0.00012
F23 0.00221 -0.00175 -0.00023
F24 0.00042 0.00107 0.00043
F25 0.00115 0.00004 -0.00124
F26 0.00211 0.00044 -0.00216
F27 -0.00046 -0.00041 -0.00006
F28 0.00001 -0.00035 -0.00005
F29 -0.00032 0.00006 0.00047
F30 -0.00003 0.00021 -0.00008
F31 0.00045 0.00036 -0.00032
F32 0.00024 -0.00012 0.00037
F33 -0.00156 0.00099 -0.00031
F34 -0.00085 0.00127 0.00022
F35 0.00176 0.00013 0.00145
F36 0.00100 0.00017 -0.00076
F37 -0.00058 0.00025 -0.00056
F38 0.00052 0.00129 0.00001
F39 0.00044 -0.00113 0.00041
F40 -0.00144 -0.00144 -0.00808
Sb1 -0.00776 -0.00157 0.00025
Ta1 -0.00235 -0.00046 0.00107
Bi1 0.02561 -0.01401 0.04686
Bi2 0.00329 -0.00140 0.00271
Bi3 -0.00664 0.00871 0.00293
Bi4 0.00344 0.00385 0.00010
Bi5 -0.00054 0.00051 0.00006
Bi6 -0.00156 0.00040 -0.00038

F15 moved by -0.00831 0.01248 0.00000; energy -123250.368516
F1 0.00112 -0.00204 0.00026
F2 -0.00092 0.00026 -0.00025
F3 0.00024 0.00018 0.00029
F4 0.00129 0.00437 -0.00045
F5 0.00082 0.00036 0.00035
F6 -0.00037 0.00008 0.00019
F7 0.00029 0.00035 -0.00150
F8 0.00124 -0.00160 -0.00296
F9 -0.00056 0.00063 -0.00012
F10 -0.00117 0.00106 -0.00016
F11 -0.00093 0.00108 0.00007
F12 -0.00196 0.00675 0.00000
F13 -0.00362 0.00065 -0.00200
F14 -0.00354 -0.00090 0.00247
F15 0.03289 -0.02545 0.04588
F16 0.00131 -0.00008 -0.00072
F17 -0.00103 -0.00124 0.00032
F18 -0.01298 0.01009 -0.00406
F19 0.00005 0.00008 0.00114
F20 -0.00006 0.00027 0.00045
F21 0.00049 -0.00018 -0.00039
F22 0.00023 0.00018 0.00010
F23 -0.00013 0.00067 0.00048
F24 0.00025 0.00099 0.00034
F25 0.00100 -0.00004 -0.00193
F26 -0.00278 -0.00043 -0.00189
F27 -0.00032 0.00036 -0.00063
F28 -0.00015 -0.00022 -0.00019
F29 0.00002 0.00014 0.00076
F30 -0.00011 0.00035 -0.00016
F31 0.00062 0.00031 -0.00030
F32 0.00060 0.00030 0.00000
F33 -0.00019 -0.00100 0.00021
F34 -0.00057 0.00086 0.00014
F35 0.00064 -0.00013 0.00089
F36 0.00118 -0.00017 -0.00095
F37 -0.00077 -0.00027 -0.00025
F38 -0.00070 -0.00061 -0.00073
F39 0.00024 -0.00093 0.00036
F40 0.00055 0.00176 0.00995
Sb1 0.00463 0.00158 0.00330
Ta1 -0.00081 0.00046 0.00190
Bi1 -0.02055 0.01339 -0.04859
Bi2 -0.00101 0.00138 0.00061
Bi3 0.00843 -0.01128 -0.00286
Bi4 -0.00171 -0.00135 0.00001
Bi5 -0.00111 0.00014 0.00008
Bi6 -0.00010 -0.00104 0.00053

F15 moved by -0.00269 0.00000 0.01476; energy -123250.366822
F1 0.00233 0.00169 -0.00271
F2 -0.00217 0.00158 0.00088
F3 0.00011 0.00014 0.00131
F4 0.00043 0.00003 -0.00198
F5 0.00014 -0.00004 -0.00106
F6 0.00010 -0.00013 0.00176
F7 -0.00126 -0.00228 0.00557
F8 0.00078 -0.00327 0.00678
F9 0.00014 0.00004 -0.00106
F10 -0.00036 0.00044 -0.00130
F11 -0.00047 0.00020 -0.00107
F12 0.00043 -0.00003 -0.00198
F13 0.00274 -0.00108 -0.00066
F14 -0.00846 0.00000 0.00433
F15 -0.06762 0.00000 -0.27934
F16 0.00209 0.00000 0.00015
F17 -0.00133 -0.00160 0.00073
F18 0.00233 -0.00169 -0.00271
F19 -0.00126 0.00228 0.00557
F20 0.00166 0.00099 -0.00074
F21 0.00049 -0.00057 0.00022
F22 -0.00047 -0.00020 -0.00107
F23 0.00166 -0.00099 -0.00074
F24 0.00011 0.00101 0.00085
F25 0.00167 0.00000 0.00023
F26 -0.00171 0.00000 -0.00414
F27 -0.00036 -0.00044 -0.00130
F28 -0.00010 -0.00029 0.00034
F29 0.00010 0.00013 0.00176
F30 -0.00010 0.00029 0.00034
F31 0.00049 0.00057 0.00022
F32 0.00011 -0.00014 0.00131
F33 0.00095 0.00000 0.00001
F34 -0.00133 0.00160 0.00073
F35 0.00137 0.00000 0.00131
F36 0.00137 0.00000 0.00204
F37 -0.00217 -0.00158 0.00088
F38 0.00274 0.00108 -0.00066
F39 0.00011 -0.00101 0.00085
F40 0.00078 0.00327 0.00678
Sb1 -0.00734 0.00000 0.00660
Ta1 -0.00091 0.00000 -0.00251
Bi1 0.06639 0.00000 0.26328
Bi2 0.00776 0.00000 -0.01603
Bi3 -0.00097 -0.00081 0.00678
Bi4 -0.00097 0.00081 0.00678
Bi5 0.00000 0.00095 -0.00366
Bi6 0.00000 -0.00095 -0.00366

F15 moved by 0.00269 0.00000 -0.01476; energy -123250.366739
F1 -0.00423 -0.00372 0.00300
F2 0.00080 -0.00156 -0.00169
F3 0.00074 -0.00034 -0.00094
F4 -0.00128 -0.00145 0.00137
F5 0.00038 0.00031 0.00096
F6 -0.00041 -0.00007 -0.00052
F7 0.00055 0.00261 -0.00564
F8 -0.00152 0.00321 -0.00492
F9 0.00038 -0.00031 0.00096
F10 -0.00042 -0.00041 0.00064
F11 -0.00030 -0.00052 0.00106
F12 -0.00128 0.00145 0.00137
F13 -0.00293 0.00041 -0.00010
F14 0.00726 0.00000 -0.00630
F15 0.07617 0.00000 0.29817
F16 0.00135 0.00000 -0.00097
F17 -0.00009 -0.00053 -0.00037
F18 -0.00423 0.00372 0.00300
F19 0.00055 -0.00261 -0.00564
F20 0.00041 0.00008 0.00099
F21 0.00059 -0.00010 -0.00085
F22 -0.00030 0.00052 0.00106
F23 0.00041 -0.00008 0.00099
F24 0.00057 0.00104 -0.00008
F25 0.00048 0.00000 -0.00340
F26 0.00097 0.00000 0.00012
F27 -0.00042 0.00041 0.00064
F28 -0.00004 -0.00028 -0.00059
F29 -0.00041 0.00007 -0.00052
F30 -0.00004 0.00028 -0.00059
F31 0.00059 0.00010 -0.00085
F32 0.00074 0.00034 -0.00094
F33 -0.00258 0.00000 0.00011
F34 -0.00009 0.00053 -0.00037
F35 0.00101 0.00000 0.00101
F36 0.00080 0.00000 -0.00376
F37 0.00080 0.00156 -0.00169
F38 -0.00293 -0.00041 -0.00010
F39 0.00057 -0.00104 -0.00008
F40 -0.00152 -0.00321 -0.00492
Sb1 0.00438 0.00000 -0.00296
Ta1 -0.00229 0.00000 0.00547
Bi1 -0.07002 0.00000 -0.28550
Bi2 -0.00540 0.00000 0.01923
Bi3 0.00277 -0.00174 -0.00677
Bi4 0.00277 0.00174 -0.00677
Bi5 -0.00166 -0.00033 0.00383
Bi6 -0.00166 0.00033 0.00383

F16 moved by 0.00831 -0.01248 0.00000; energy -123250.368208
F1 0.00323 -0.00300 0.00296
F2 -0.00125 0.00055 -0.00024
F3 0.00047 -0.00030 0.00024
F4 -0.00071 -0.00124 0.00032
F5 0.00038 -0.00013 0.00035
F6 -0.00073 0.00012 -0.00002
F7 0.00023 0.00022 0.00018
F8 0.00026 0.00006 0.00097
F9 0.00016 -0.00010 0.00039
F10 -0.00180 -0.00659 -0.00344
F11 -0.00102 -0.00034 -0.00012
F12 -0.00007 0.00025 -0.00047
F13 -0.00043 0.00002 -0.00006
F14 -0.00023 0.00013 -0.00041
F15 0.00080 0.00008 0.00028
F16 -0.09231 0.03706 -0.09831
F17 -0.00038 0.00625 -0.00409
F18 -0.00193 0.00317 0.00093
F19 0.00013 -0.00036 0.00019
F20 0.00089 0.00057 -0.00073
F21 0.00032 -0.00003 -0.00022
F22 0.00071 -0.00092 0.00004
F23 -0.00104 0.00055 0.00249
F24 -0.00642 -0.00409 0.00867
F25 0.00635 -0.00616 0.01897
F26 0.00115 0.00072 -0.00492
F27 0.00020 -0.00940 0.00343
F28 -0.00021 -0.00053 0.00043
F29 0.00027 -0.00085 -0.00021
F30 0.00018 -0.00021 -0.00040
F31 0.00129 -0.00095 -0.00011
F32 0.00062 -0.00085 0.00009
F33 0.00668 0.00107 -0.00094
F34 0.01124 -0.00364 0.01026
F35 0.00075 0.00041 0.00185
F36 0.00202 0.00006 -0.00081
F37 0.00018 0.00042 -0.00076
F38 -0.00015 0.00005 0.00011
F39 0.00027 -0.00720 -0.01472
F40 0.00058 -0.00046 0.00099
Sb1 0.00224 -0.00248 -0.00011
Ta1 0.07323 -0.01168 0.08349
Bi1 -0.00478 -0.00200 -0.00379
Bi2 -0.00149 -0.00064 0.00044
Bi3 0.00342 -0.00221 0.00162
Bi4 -0.00088 0.00670 -0.00621
Bi5 -0.00484 0.00648 0.00209
Bi6 0.00242 0.00141 -0.00066

F16 moved by -0.00831 0.01248 0.00000; energy -123250.368188
F1 -0.00492 0.00098 -0.00269
F2 -0.00012 -0.00053 -0.00057
F3 0.00038 0.00010 0.00013
F4 -0.00013 -0.00009 -0.00093
F5 0.00015 0.00041 -0.00043
F6 0.00042 -0.00031 0.00124
F7 -0.00092 0.00023 -0.00041
F8 -0.00115 -0.00044 0.00109
F9 0.00036 -0.00017 -0.00047
F10 0.00105 0.00688 0.00280
F11 0.00024 0.00002 0.00010
F12 -0.00076 0.00107 -0.00015
F13 0.00026 -0.00069 -0.00065
F14 -0.00075 -0.00013 -0.00158
F15 0.00000 -0.00008 -0.00028
F16 0.09519 -0.03541 0.09857
F17 -0.00096 -0.00829 0.00452
F18 0.00007 -0.00121 -0.00079
F19 -0.00083 -0.00010 -0.00042
F20 0.00118 0.00051 0.00101
F21 0.00075 -0.00063 -0.00040
F22 -0.00147 0.00123 -0.00005
F23 0.00308 -0.00160 -0.00222
F24 0.00709 0.00602 -0.00787
F25 -0.00428 0.00633 -0.02180
F26 -0.00187 -0.00073 0.00089
F27 -0.00101 0.00901 -0.00402
F28 0.00007 -0.00004 -0.00066
F29 -0.00057 0.00104 0.00142
F30 -0.00032 0.00078 0.00016
F31 -0.00021 0.00161 -0.00052
F32 0.00021 0.00104 0.00028
F33 -0.00830 -0.00101 0.00079
F34 -0.01306 0.00587 -0.01027
F35 0.00164 -0.00041 0.00050
F36 0.00016 -0.00006 -0.00091
F37 -0.00153 -0.00043 -0.00006
F38 -0.00001 0.00061 -0.00082
F39 0.00037 0.00512 0.01525
F40 -0.00146 0.00084 0.00108
Sb1 -0.00532 0.00246 0.00364
Ta1 -0.07564 0.00990 -0.08156
Bi1 0.00899 0.00196 0.00071
Bi2 0.00374 0.00063 0.00285
Bi3 -0.00164 -0.00031 -0.00155
Bi4 0.00265 -0.00411 0.00617
Bi5 0.00318 -0.00584 -0.00191
Bi6 -0.00404 -0.00203 0.00079

F16 moved by -0.00269 0.00000 0.01476; energy -123250.367082
F1 0.00303 -0.00281 0.00139
F2 -0.00176 0.00088 0.00031
F3 0.00060 -0.00040 -0.00004
F4 -0.00052 -0.00111 0.00030
F5 0.00055 -0.00006 0.00132
F6 -0.00085 0.00034 -0.00137
F7 0.00042 0.00025 0.00077
F8 -0.00002 -0.00003 0.00023
F9 0.00055 0.00006 0.00132
F10 0.00011 0.00442 -0.00069
F11 -0.00022 0.00017 -0.00016
F12 -0.00052 0.00111 0.00030
F13 -0.00096 -0.00080 0.00194
F14 0.00027 0.00000 0.00097
F15 0.00080 0.00000 0.00056
F16 -0.13736 0.00000 -0.25736
F17 0.00656 0.01036 -0.00859
F18 0.00303 0.00281 0.00139
F19 0.00042 -0.00025 0.00077
F20 -0.00017 0.00306 0.00547
F21 0.00114 0.00089 0.00005
F22 -0.00022 -0.00017 -0.00016
F23 -0.00017 -0.00306 0.00547
F24 -0.01027 -0.01761 0.01669
F25 0.00002 0.00000 0.03261
F26 -0.00713 0.00000 0.00417
F27 0.00011 -0.00442 -0.00069
F28 -0.00016 -0.00060 0.00203
F29 -0.00085 -0.00034 -0.00137
F30 -0.00016 0.00060 0.00203
F31 0.00114 -0.00089 0.00005
F32 0.00060 0.00040 -0.00004
F33 -0.00303 0.00000 -0.00185
F34 0.00656 -0.01036 -0.00859
F35 0.00084 0.00000 0.00478
F36 0.00215 0.00000 -0.00071
F37 -0.00176 -0.00088 0.00031
F38 -0.00096 0.00080 0.00194
F39 -0.01027 0.01761 0.01669
F40 -0.00002 0.00003 0.00023
Sb1 0.00625 0.00000 -0.01724
Ta1 0.14511 0.00000 0.20761
Bi1 -0.00660 0.00000 0.00214
Bi2 -0.00161 0.00000 -0.00325
Bi3 -0.00160 -0.00966 -0.00462
Bi4 -0.00160 0.00966 -0.00462
Bi5 0.00427 -0.00330 -0.00126
Bi6 0.00427 0.00330 -0.00126

F16 moved by 0.00269 0.00000 -0.01476; energy -123250.367057
F1 -0.00481 0.00085 -0.00126
F2 0.00040 -0.00086 -0.00112
F3 0.00024 0.00021 0.00042
F4 -0.00031 -0.00022 -0.00094
F5 -0.00002 0.00034 -0.00141
F6 0.00054 -0.00054 0.00262
F7 -0.00112 0.00020 -0.00101
F8 -0.00088 -0.00036 0.00183
F9 -0.00002 -0.00034 -0.00141
F10 -0.00090 -0.00442 -0.00007
F11 -0.00056 -0.00050 0.00014
F12 -0.00031 0.00022 -0.00094
F13 0.00079 0.00011 -0.00266
F14 -0.00124 0.00000 -0.00297
F15 -0.00001 0.00000 -0.00057
F16 0.15171 0.00000 0.26802
F17 -0.00792 -0.01263 0.00919
F18 -0.00481 -0.00085 -0.00126
F19 -0.00112 -0.00020 -0.00101
F20 0.00223 -0.00186 -0.00506
F21 -0.00007 -0.00156 -0.00066
F22 -0.00056 0.00050 0.00014
F23 0.00223 0.00186 -0.00506
F24 0.01107 0.02007 -0.01631
F25 0.00230 0.00000 -0.03611
F26 0.00625 0.00000 -0.00814
F27 -0.00090 0.00442 -0.00007
F28 0.00002 0.00004 -0.00227
F29 0.00054 0.00054 0.00262
F30 0.00002 -0.00004 -0.00227
F31 -0.00007 0.00156 -0.00066
F32 0.00024 -0.00021 0.00042
F33 0.00124 0.00000 0.00171
F34 -0.00792 0.01263 0.00919
F35 0.00156 0.00000 -0.00243
F36 0.00002 0.00000 -0.00100
F37 0.00040 0.00086 -0.00112
F38 0.00079 -0.00011 -0.00266
F39 0.01107 -0.02007 -0.01631
F40 -0.00088 0.00036 0.00183
Sb1 -0.00928 0.00000 0.02069
Ta1 -0.15963 0.00000 -0.21573
Bi1 0.01095 0.00000 -0.00508
Bi2 0.00390 0.00000 0.00653
Bi3 0.00334 0.00706 0.00477
Bi4 0.00334 -0.00706 0.00477
Bi5 -0.00594 0.00392 0.00134
Bi6 -0.00594 -0.00392 0.00134

F17 moved by 0.00831 -0.01248 0.00000; energy -123250.368251
F1 -0.00021 -0.00010 -0.00013
F2 -0.00014 -0.00119 -0.00062
F3 -0.00103 -0.00104 -0.00034
F4 -0.00053 -0.00109 0.00014
F5 0.00026 0.00008 -0.00006
F6 -0.00177 -0.00443 -0.00046
F7 -0.00036 0.00073 0.00006
F8 -0.00015 -0.00035 0.00087
F9 0.00016 -0.00039 0.00020
F10 -0.00089 -0.00040 -0.00086
F11 -0.00149 -0.00129 0.00129
F12 -0.00062 0.00063 -0.00028
F13 -0.00004 0.00016 -0.00029
F14 -0.00048 0.00003 -0.00094
F15 0.00051 0.00003 0.00012
F16 -0.00116 0.00519 -0.00660
F17 0.05968 0.13086 -0.03726
F18 -0.00087 0.00055 -0.00005
F19 -0.00013 -0.00050 0.00021
F20 0.00070 0.00018 0.00012
F21 -0.00045 -0.00454 -0.00557
F22 0.00049 -0.00064 -0.00002
F23 0.00024 0.00063 0.00059
F24 -0.01210 -0.01433 0.00614
F25 -0.00053 0.00011 0.00703
F26 -0.00056 -0.00009 -0.00422
F27 0.00271 -0.00151 0.00362
F28 -0.00070 -0.00099 0.00005
F29 0.00021 -0.00040 0.00055
F30 0.00030 0.00011 -0.00015
F31 0.00105 -0.00065 -0.00005
F32 0.00131 -0.00053 0.00006
F33 -0.00103 -0.00005 -0.00025
F34 -0.00619 -0.01449 0.00227
F35 0.00096 0.00018 0.00157
F36 0.00462 -0.00100 0.00184
F37 0.00010 0.00050 -0.00062
F38 -0.00009 0.00014 -0.00023
F39 0.00842 0.00357 -0.00395
F40 0.00026 0.00055 0.00057
Sb1 -0.00040 -0.00117 0.00141
Ta1 -0.05576 -0.11004 0.03416
Bi1 0.00127 -0.00023 -0.00087
Bi2 -0.00085 -0.00048 -0.00042
Bi3 0.00279 0.00052 -0.00025
Bi4 -0.00076 0.00130 -0.00244
Bi5 -0.00533 0.00416 0.00102
Bi6 0.00855 0.01171 0.00302

F17 moved by -0.00831 0.01248 0.00000; energy -123250.368245
F1 -0.00161 -0.00183 0.00027
F2 -0.00123 0.00120 -0.00019
F3 0.00187 0.00086 0.00071
F4 -0.00031 -0.00025 -0.00075
F5 0.00026 0.00020 -0.00002
F6 0.00142 0.00410 0.00167
F7 -0.00033 -0.00028 -0.00029
F8 -0.00074 -0.00005 0.00119
F9 0.00036 0.00010 -0.00029
F10 0.00010 0.00043 0.00017
F11 0.00069 0.00097 -0.00129
F12 -0.00021 0.00069 -0.00034
F13 -0.00013 -0.00083 -0.00043
F14 -0.00049 -0.00003 -0.00107
F15 0.00028 -0.00003 -0.00013
F16 0.00445 -0.00523 0.00571
F17 -0.06295 -0.13210 0.03796
F18 -0.00097 0.00140 0.00019
F19 -0.00057 0.00005 -0.00045
F20 0.00137 0.00089 0.00013
F21 0.00150 0.00382 0.00481
F22 -0.00126 0.00094 0.00001
F23 0.00182 -0.00168 -0.00033
F24 0.01247 0.01619 -0.00525
F25 0.00271 -0.00016 -0.01012
F26 -0.00013 0.00009 0.00018
F27 -0.00340 0.00143 -0.00420
F28 0.00055 0.00041 -0.00029
F29 -0.00051 0.00060 0.00068
F30 -0.00044 0.00046 -0.00010
F31 0.00003 0.00131 -0.00057
F32 -0.00046 0.00072 0.00031
F33 -0.00075 0.00005 0.00014
F34 0.00501 0.01706 -0.00197
F35 0.00143 -0.00018 0.00078
F36 -0.00254 0.00104 -0.00362
F37 -0.00145 -0.00052 -0.00019
F38 -0.00007 0.00053 -0.00049
F39 -0.00762 -0.00554 0.00464
F40 -0.00117 -0.00016 0.00151
Sb1 -0.00271 0.00116 0.00215
Ta1 0.05444 0.10900 -0.03151
Bi1 0.00302 0.00023 -0.00218
Bi2 0.00310 0.00049 0.00371
Bi3 -0.00099 -0.00303 0.00032
Bi4 0.00254 0.00121 0.00249
Bi5 0.00363 -0.00352 -0.00085
Bi6 -0.01004 -0.01216 -0.00282

F17 moved by 0.00831 0.01248 0.00000; energy -123250.365327
F1 -0.00024 -0.00129 0.00020
F2 0.00063 0.00045 -0.00056
F3 0.00547 0.00625 0.00347
F4 -0.00065 -0.00048 -0.00076
F5 0.00032 0.00024 -0.00012
F6 0.00215 0.00701 0.00258
F7 -0.00020 -0.00041 0.00042
F8 -0.00049 -0.00063 0.00108
F9 0.00035 0.00045 -0.00082
F10 0.00084 0.00165 0.00101
F11 0.00177 0.00274 -0.00293
F12 0.00008 0.00102 -0.00045
F13 -0.00036 -0.00103 -0.00116
F14 -0.00033 0.00002 -0.00109
F15 0.00046 -0.00034 -0.00079
F16 0.01710 0.00266 0.01638
F17 -0.28901 -0.37168 0.12364
F18 -0.00073 0.00213 0.00057
F19 -0.00122 -0.00075 -0.00008
F20 0.00119 0.00103 0.00025
F21 0.00016 0.00517 0.00634
F22 -0.00127 0.00094 0.00024
F23 0.00133 -0.00164 -0.00028
F24 0.03463 0.03511 -0.01423
F25 -0.00612 -0.00256 -0.02163
F26 -0.00133 -0.00072 -0.00208
F27 -0.00181 -0.00017 -0.00196
F28 0.00110 0.00147 -0.00036
F29 0.00035 0.00050 0.00111
F30 -0.00046 0.00000 -0.00105
F31 0.00003 0.00194 -0.00082
F32 -0.00126 -0.00009 0.00024
F33 0.00099 -0.00005 0.00107
F34 -0.01249 0.02101 0.00445
F35 0.00136 -0.00014 -0.00027
F36 0.00241 -0.00141 0.00127
F37 0.00144 0.00150 -0.00105
F38 -0.00001 0.00028 -0.00124
F39 0.01054 -0.01281 -0.00475
F40 0.00290 -0.00144 -0.00031
Sb1 -0.00079 0.00170 0.00580
Ta1 0.25416 0.33360 -0.10761
Bi1 -0.00323 0.00259 -0.00128
Bi2 -0.00023 0.00145 -0.00038
Bi3 -0.00346 -0.00719 0.00087
Bi4 0.00280 0.00177 0.00153
Bi5 -0.00131 0.00163 0.00233
Bi6 -0.01756 -0.03148 -0.00677

F17 moved by -0.00831 -0.01248 0.00000; energy -123250.365535
F1 -0.00161 -0.00069 -0.00005
F2 -0.00190 -0.00050 -0.00029
F3 -0.00481 -0.00651 -0.00319
F4 -0.00018 -0.00083 0.00013
F5 0.00020 0.00004 0.00003
F6 -0.00241 -0.00736 -0.00133
F7 -0.00051 0.00087 -0.00065
F8 -0.00038 0.00024 0.00099
F9 0.00017 -0.00072 0.00073
F10 -0.00162 -0.00160 -0.00167
F11 -0.00254 -0.00305 0.00296
F12 -0.00092 0.00031 -0.00017
F13 0.00020 0.00037 0.00042
F14 -0.00065 -0.00002 -0.00092
F15 0.00034 0.00034 0.00079
F16 -0.01339 -0.00272 -0.01678
F17 0.26612 0.34296 -0.11200
F18 -0.00110 -0.00018 -0.00042
F19 0.00052 0.00029 -0.00015
F20 0.00086 0.00001 0.00001
F21 0.00100 -0.00579 -0.00704
F22 0.00048 -0.00062 -0.00027
F23 0.00073 0.00057 0.00052
F24 -0.03319 -0.03232 0.01469
F25 0.00795 0.00228 0.01819
F26 0.00062 0.00068 -0.00209
F27 0.00095 0.00018 0.00119
F28 -0.00123 -0.00203 0.00006
F29 -0.00067 -0.00029 0.00012
F30 0.00032 0.00058 0.00080
F31 0.00101 -0.00126 0.00019
F32 0.00210 0.00029 0.00014
F33 -0.00275 0.00004 -0.00116
F34 0.01068 -0.01851 -0.00394
F35 0.00102 0.00013 0.00259
F36 -0.00015 0.00138 -0.00291
F37 -0.00280 -0.00151 0.00024
F38 -0.00016 0.00038 0.00049
F39 -0.00996 0.01061 0.00557
F40 -0.00379 0.00184 0.00238
Sb1 -0.00227 -0.00166 -0.00206
Ta1 -0.23592 -0.30728 0.09927
Bi1 0.00743 -0.00257 -0.00180
Bi2 0.00243 -0.00142 0.00363
Bi3 0.00522 0.00464 -0.00083
Bi4 -0.00095 0.00075 -0.00138
Bi5 -0.00024 -0.00109 -0.00220
Bi6 0.01571 0.03080 0.00720

F17 moved by -0.00269 0.00000 0.01476; energy -123250.368036
F1 -0.00095 -0.00076 0.00007
F2 -0.00146 0.00056 -0.00013
F3 0.00079 -0.00059 -0.00059
F4 -0.00039 -0.00083 0.00012
F5 0.00032 0.00016 0.00043
F6 -0.00073 -0.00100 -0.00105
F7 0.00002 0.00019 0.00005
F8 -0.00072 0.00004 0.00086
F9 0.00032 -0.00052 0.00111
F10 -0.00086 -0.00043 -0.00099
F11 -0.00213 -0.00287 0.00270
F12 -0.00074 0.00055 0.00002
F13 -0.00029 -0.00058 0.00096
F14 -0.00031 -0.00003 -0.00039
F15 0.00027 0.00016 0.00064
F16 0.00500 0.00731 -0.01005
F17 0.10441 0.12589 -0.08687
F18 -0.00073 0.00044 -0.00011
F19 0.00005 -0.00016 0.00014
F20 0.00161 0.00101 0.00042
F21 0.00103 0.00425 0.00353
F22 0.00000 -0.00005 0.00001
F23 0.00133 -0.00051 0.00076
F24 -0.01008 -0.00810 0.00627
F25 -0.00448 -0.01115 0.01015
F26 0.00016 0.00203 0.00460
F27 0.00154 -0.00094 0.00130
F28 -0.00001 -0.00049 0.00063
F29 -0.00054 0.00006 -0.00021
F30 -0.00010 0.00043 0.00064
F31 0.00082 -0.00023 -0.00025
F32 0.00065 0.00035 -0.00004
F33 -0.00151 0.00009 -0.00104
F34 0.00765 -0.00087 -0.00597
F35 0.00119 0.00007 0.00261
F36 0.00215 -0.00032 -0.00141
F37 -0.00150 -0.00053 -0.00006
F38 -0.00038 0.00086 0.00110
F39 -0.01027 0.00264 0.00314
F40 -0.00294 0.00090 0.00184
Sb1 -0.00273 -0.00076 -0.00622
Ta1 -0.09577 -0.11934 0.07302
Bi1 0.00491 -0.00146 -0.00118
Bi2 0.00036 -0.00002 0.00055
Bi3 0.00279 0.00122 -0.00148
Bi4 -0.00056 0.00159 -0.00205
Bi5 0.00154 -0.00208 -0.00057
Bi6 0.00127 0.00380 0.00299

F17 moved by 0.00269 0.00000 -0.01476; energy -123250.368033
F1 -0.00089 -0.00119 0.00007
F2 0.00009 -0.00053 -0.00067
F3 0.00006 0.00040 0.00096
F4 -0.00044 -0.00050 -0.00074
F5 0.00020 0.00012 -0.00051
F6 0.00042 0.00081 0.00226
F7 -0.00072 0.00026 -0.00028
F8 -0.00018 -0.00042 0.00120
F9 0.00021 0.00023 -0.00118
F10 0.00007 0.00046 0.00029
F11 0.00130 0.00245 -0.00261
F12 -0.00009 0.00077 -0.00064
F13 0.00013 -0.00010 -0.00167
F14 -0.00066 0.00003 -0.00161
F15 0.00051 -0.00016 -0.00064
F16 -0.00156 -0.00736 0.00917
F17 -0.10744 -0.13051 0.08582
F18 -0.00110 0.00150 0.00025
F19 -0.00075 -0.00029 -0.00037
F20 0.00049 0.00008 -0.00017
F21 0.00007 -0.00504 -0.00430
F22 -0.00077 0.00037 -0.00003
F23 0.00076 -0.00057 -0.00051
F24 0.01048 0.00988 -0.00542
F25 0.00682 0.01156 -0.01364
F26 -0.00086 -0.00194 -0.00845
F27 -0.00230 0.00089 -0.00199
F28 -0.00013 -0.00008 -0.00085
F29 0.00023 0.00013 0.00144
F30 -0.00003 0.00014 -0.00087
F31 0.00026 0.00089 -0.00037
F32 0.00019 -0.00016 0.00042
F33 -0.00028 -0.00009 0.00093
F34 -0.00911 0.00288 0.00630
F35 0.00121 -0.00007 -0.00026
F36 0.00004 0.00031 -0.00029
F37 0.00014 0.00051 -0.00075
F38 0.00021 -0.00017 -0.00180
F39 0.01103 -0.00467 -0.00235
F40 0.00199 -0.00050 0.00025
Sb1 -0.00043 0.00076 0.00971
Ta1 0.09420 0.12193 -0.06841
Bi1 -0.00058 0.00144 -0.00187
Bi2 0.00191 0.00002 0.00271
Bi3 -0.00098 -0.00371 0.00155
Bi4 0.00232 0.00094 0.00211
Bi5 -0.00318 0.00271 0.00070
Bi6 -0.00288 -0.00440 -0.00288

F20 moved by 0.00831 -0.01248 0.00000; energy -123250.368425
F1 0.00031 -0.00118 -0.00019
F2 -0.00137 0.00126 0.00004
F3 0.00042 -0.00042 0.00038
F4 -0.00021 -0.00162 -0.00051
F5 0.00146 -0.00072 -0.00017
F6 -0.00041 -0.00005 0.00103
F7 0.00035 -0.00057 -0.00014
F8 -0.00053 -0.00023 0.00100
F9 -0.00195 0.00079 -0.00073
F10 -0.00341 -0.00176 0.00420
F11 -0.00387 -0.00276 0.00128
F12 -0.00339 -0.00573 0.00104
F13 -0.00212 -0.00203 -0.00016
F14 0.00326 -0.00098 0.00255
F15 0.00043 -0.00045 -0.00003
F16 0.00139 -0.00009 -0.00324
F17 -0.00091 -0.00133 0.00007
F18 0.00229 0.00374 -0.00168
F19 -0.00010 0.00031 -0.00016
F20 0.00289 0.06450 -0.01427
F21 0.00021 -0.00067 -0.00051
F22 0.00490 -0.00333 0.00113
F23 0.00367 -0.02358 -0.00161
F24 0.00090 0.00226 0.00037
F25 0.00084 0.00009 -0.00149
F26 -0.00476 0.00159 -0.00364
F27 0.00031 -0.00091 -0.00064
F28 -0.00037 -0.00061 -0.00282
F29 0.00011 -0.00001 0.00099
F30 -0.00002 -0.00019 0.00027
F31 0.00079 0.00021 -0.00023
F32 0.00037 -0.00001 0.00027
F33 -0.00069 0.00001 0.00010
F34 -0.00092 0.00183 0.00033
F35 -0.00358 -0.00301 0.01030
F36 0.00106 -0.00002 -0.00099
F37 -0.00073 -0.00055 0.00007
F38 0.00594 0.00570 -0.00373
F39 0.00037 -0.00131 0.00055
F40 -0.00033 -0.00070 0.00133
Sb1 0.00486 -0.01664 0.00432
Ta1 -0.00072 -0.00165 0.00259
Bi1 0.00107 0.00124 -0.00165
Bi2 -0.00059 -0.00066 -0.00019
Bi3 0.00243 -0.02047 0.00216
Bi4 -0.00839 0.01061 0.00324
Bi5 -0.00147 0.00168 -0.00115
Bi6 0.00023 -0.00160 0.00031

F20 moved by -0.00831 0.01248 0.00000; energy -123250.368422
F1 -0.00214 -0.00076 0.00034
F2 0.00001 -0.00124 -0.00085
F3 0.00043 0.00023 -0.00001
F4 -0.00062 0.00027 -0.00011
F5 -0.00094 0.00100 0.00009
F6 0.00011 -0.00015 0.00019
F7 -0.00104 0.00102 -0.00009
F8 -0.00036 -0.00016 0.00107
F9 0.00249 -0.00112 0.00071
F10 0.00264 0.00179 -0.00501
F11 0.00306 0.00243 -0.00128
F12 0.00261 0.00733 -0.00168
F13 0.00200 0.00142 -0.00058
F14 -0.00414 0.00094 -0.00447
F15 0.00037 0.00046 0.00003
F16 0.00203 0.00009 0.00238
F17 -0.00051 -0.00080 0.00029
F18 -0.00404 -0.00179 0.00178
F19 -0.00059 -0.00076 -0.00007
F20 -0.00137 -0.06342 0.01467
F21 0.00086 0.00000 -0.00012
F22 -0.00582 0.00374 -0.00121
F23 -0.00163 0.02182 0.00184
F24 -0.00023 -0.00021 0.00040
F25 0.00131 -0.00009 -0.00169
F26 0.00415 -0.00148 -0.00038
F27 -0.00109 0.00087 -0.00006
F28 0.00024 0.00004 0.00260
F29 -0.00041 0.00020 0.00024
F30 -0.00012 0.00076 -0.00051
F31 0.00028 0.00045 -0.00040
F32 0.00048 0.00020 0.00010
F33 -0.00108 0.00000 -0.00020
F34 -0.00050 0.00030 0.00003
F35 0.00594 0.00308 -0.00789
F36 0.00111 0.00002 -0.00073
F37 -0.00064 0.00052 -0.00088
F38 -0.00618 -0.00505 0.00305
F39 0.00030 -0.00074 0.00023
F40 -0.00055 0.00110 0.00073
Sb1 -0.00770 0.01690 -0.00088
Ta1 -0.00244 0.00165 0.00038
Bi1 0.00319 -0.00127 -0.00141
Bi2 0.00288 0.00064 0.00349
Bi3 -0.00043 0.01787 -0.00214
Bi4 0.01014 -0.00804 -0.00317
Bi5 -0.00019 -0.00105 0.00132
Bi6 -0.00189 0.00098 -0.00013

F20 moved by 0.00831 0.01248 0.00000; energy -123250.367268
F1 -0.00497 -0.00388 0.00126
F2 -0.00063 -0.00160 -0.00047
F3 0.00057 0.00037 -0.00093
F4 0.00134 0.00086 0.00024
F5 -0.00186 0.00032 0.00002
F6 0.00040 0.00003 -0.00091
F7 -0.00060 0.00090 0.00025
F8 0.00209 0.00022 0.00107
F9 0.01246 0.00817 0.00532
F10 0.00229 0.00562 -0.01163
F11 0.00914 0.00744 -0.00358
F12 -0.00010 0.01095 -0.00160
F13 0.00705 0.01047 -0.00249
F14 -0.00139 -0.00151 -0.00039
F15 0.00263 0.00051 0.00115
F16 -0.00016 -0.00118 0.00069
F17 -0.00067 -0.00046 0.00089
F18 0.01501 -0.00905 -0.00709
F19 0.00090 -0.00063 0.00027
F20 -0.13687 -0.15666 0.05132
F21 0.00076 0.00049 0.00041
F22 -0.00281 -0.00069 0.00070
F23 -0.01057 0.03139 0.00487
F24 -0.00113 -0.00168 -0.00038
F25 0.00143 0.00005 -0.00427
F26 0.02097 0.01349 0.01043
F27 -0.00075 0.00104 0.00090
F28 -0.00111 -0.00090 0.00198
F29 -0.00084 0.00002 -0.00030
F30 0.00005 0.00160 -0.00098
F31 0.00057 -0.00003 -0.00101
F32 0.00086 0.00050 0.00002
F33 -0.00092 -0.00075 -0.00126
F34 -0.00099 -0.00043 0.00026
F35 0.00308 0.00901 -0.01816
F36 0.00131 0.00010 -0.00078
F37 -0.00221 -0.00048 -0.00070
F38 0.01331 -0.00270 -0.00608
F39 -0.00004 -0.00026 -0.00031
F40 0.00025 0.00223 0.00061
Sb1 0.05401 0.04453 -0.01926
Ta1 0.00118 0.00369 0.00298
Bi1 -0.00777 0.00566 0.00066
Bi2 0.00208 0.00230 0.00028
Bi3 0.00926 0.02738 -0.00212
Bi4 0.01330 -0.00693 -0.00701
Bi5 0.00027 -0.00164 0.00336
Bi6 -0.00020 0.00212 0.00178

F20 moved by -0.00831 -0.01248 0.00000; energy -123250.367206
F1 0.00310 0.00191 -0.00110
F2 -0.00073 0.00161 -0.00035
F3 0.00028 -0.00057 0.00129
F4 -0.00215 -0.00220 -0.00087
F5 0.00239 -0.00005 -0.00010
F6 -0.00070 -0.00023 0.00213
F7 -0.00012 -0.00043 -0.00048
F8 -0.00297 -0.00059 0.00099
F9 -0.01152 -0.00828 -0.00503
F10 -0.00318 -0.00561 0.01061
F11 -0.00990 -0.00776 0.00355
F12 -0.00084 -0.00934 0.00099
F13 -0.00718 -0.01110 0.00177
F14 0.00033 0.00152 -0.00169
F15 -0.00183 -0.00050 -0.00114
F16 0.00362 0.00120 -0.00143
F17 -0.00073 -0.00166 -0.00053
F18 -0.01667 0.01080 0.00714
F19 -0.00160 0.00016 -0.00050
F20 0.14445 0.16157 -0.05346
F21 0.00030 -0.00116 -0.00103
F22 0.00210 0.00093 -0.00070
F23 0.01288 -0.03315 -0.00468
F24 0.00180 0.00372 0.00114
F25 0.00073 -0.00005 0.00111
F26 -0.02225 -0.01371 -0.01498
F27 -0.00002 -0.00109 -0.00160
F28 0.00094 0.00030 -0.00228
F29 0.00054 0.00017 0.00152
F30 -0.00019 -0.00102 0.00075
F31 0.00051 0.00069 0.00038
F32 -0.00002 -0.00031 0.00035
F33 -0.00087 0.00075 0.00114
F34 -0.00043 0.00255 0.00009
F35 -0.00053 -0.00890 0.02080
F36 0.00086 -0.00010 -0.00094
F37 0.00087 0.00048 -0.00012
F38 -0.01347 0.00362 0.00540
F39 0.00071 -0.00178 0.00109
F40 -0.00116 -0.00183 0.00144
Sb1 -0.06690 -0.05365 0.02733
Ta1 -0.00442 -0.00369 -0.00008
Bi1 0.01209 -0.00565 -0.00370
Bi2 0.00024 -0.00227 0.00307
Bi3 -0.00341 -0.02437 0.00032
Bi4 -0.01163 0.00954 0.00712
Bi5 -0.00194 0.00226 -0.00320
Bi6 -0.00142 -0.00273 -0.00155

F20 moved by -0.00269 0.00000 0.01476; energy -123250.368231
F1 0.00035 0.00025 -0.00052
F2 -0.00016 0.00033 -0.00003
F3 0.00000 0.00010 0.00154
F4 -0.00101 -0.00087 -0.00093
F5 0.00068 0.00017 -0.00086
F6 -0.00046 -0.00019 0.00182
F7 -0.00018 -0.00003 -0.00021
F8 -0.00136 -0.00038 0.00115
F9 0.00114 0.00096 -0.00282
F10 -0.00469 -0.00882 0.00878
F11 -0.00371 -0.00263 0.00084
F12 0.00041 -0.00109 -0.00193
F13 -0.00331 -0.00510 -0.00072
F14 0.00159 -0.00042 -0.00043
F15 -0.00056 -0.00003 -0.00115
F16 0.00339 0.00208 0.00532
F17 -0.00058 -0.00105 0.00040
F18 -0.01177 0.00480 0.00377
F19 -0.00070 -0.00009 -0.00015
F20 0.05758 0.05599 -0.06854
F21 0.00083 -0.00030 -0.00017
F22 0.00174 -0.00059 -0.00076
F23 0.00522 -0.00586 -0.00413
F24 -0.00023 0.00090 0.00203
F25 0.00099 -0.00001 0.00163
F26 0.00373 0.00262 -0.00629
F27 -0.00018 -0.00032 -0.00068
F28 0.00073 0.00212 0.00462
F29 0.00016 0.00015 0.00149
F30 0.00000 -0.00050 0.00044
F31 0.00038 0.00052 0.00022
F32 0.00030 -0.00006 0.00054
F33 -0.00090 0.00036 0.00089
F34 -0.00058 0.00169 0.00079
F35 -0.00466 -0.01474 0.01871
F36 0.00117 -0.00004 -0.00041
F37 -0.00017 -0.00023 0.00007
F38 -0.01233 -0.00081 0.00136
F39 -0.00016 -0.00073 0.00165
F40 -0.00044 -0.00052 0.00120
Sb1 -0.03058 -0.01878 0.03434
Ta1 -0.00343 -0.00204 -0.00779
Bi1 0.00688 -0.00350 -0.00266
Bi2 -0.00063 -0.00023 0.00097
Bi3 0.00086 -0.00533 0.01107
Bi4 -0.00261 0.00252 0.00451
Bi5 -0.00113 0.00145 -0.00317
Bi6 -0.00162 -0.00173 -0.00577

F20 moved by 0.00269 0.00000 -0.01476; energy -123250.368236
F1 -0.00221 -0.00223 0.00068
F2 -0.00118 -0.00032 -0.00079
F3 0.00084 -0.00028 -0.00117
F4 0.00018 -0.00045 0.00031
F5 -0.00017 0.00011 0.00076
F6 0.00016 -0.00001 -0.00060
F7 -0.00053 0.00048 -0.00003
F8 0.00048 -0.00001 0.00092
F9 -0.00062 -0.00129 0.00282
F10 0.00399 0.00919 -0.00991
F11 0.00289 0.00228 -0.00082
F12 -0.00130 0.00243 0.00136
F13 0.00316 0.00445 -0.00003
F14 -0.00257 0.00042 -0.00161
F15 0.00136 0.00003 0.00116
F16 0.00005 -0.00215 -0.00626
F17 -0.00084 -0.00109 -0.00003
F18 0.01019 -0.00293 -0.00368
F19 0.00000 -0.00036 -0.00009
F20 -0.05428 -0.05364 0.06839
F21 0.00024 -0.00037 -0.00045
F22 -0.00251 0.00090 0.00076
F23 -0.00313 0.00493 0.00436
F24 0.00091 0.00115 -0.00126
F25 0.00115 0.00001 -0.00480
F26 -0.00433 -0.00254 0.00225
F27 -0.00060 0.00028 0.00001
F28 -0.00087 -0.00262 -0.00475
F29 -0.00047 0.00004 -0.00026
F30 -0.00014 0.00107 -0.00069
F31 0.00069 0.00014 -0.00085
F32 0.00054 0.00025 -0.00017
F33 -0.00087 -0.00036 -0.00100
F34 -0.00085 0.00044 -0.00042
F35 0.00691 0.01423 -0.01572
F36 0.00100 0.00004 -0.00131
F37 -0.00117 0.00022 -0.00089
F38 0.01193 0.00151 -0.00209
F39 0.00084 -0.00133 -0.00087
F40 -0.00045 0.00091 0.00088
Sb1 0.02605 0.01725 -0.03053
Ta1 0.00030 0.00207 0.01075
Bi1 -0.00265 0.00355 -0.00042
Bi2 0.00291 0.00023 0.00237
Bi3 0.00113 0.00309 -0.01109
Bi4 0.00442 -0.00002 -0.00447
Bi5 -0.00053 -0.00080 0.00333
Bi6 -0.00007 0.00109 0.00596

F21 moved by 0.00831 -0.01248 0.00000; energy -123250.368553
F1 -0.00093 -0.00103 0.00011
F2 0.00059 -0.01118 -0.00123
F3 0.00417 0.00370 -0.00188
F4 -0.00027 -0.00059 -0.00033
F5 0.00034 0.00018 0.00003
F6 -0.00370 -0.00030 0.00366
F7 0.00604 -0.00545 0.00205
F8 -0.00035 -0.00047 0.00116
F9 -0.00024 -0.00039 -0.00272
F10 -0.00062 0.00009 -0.00037
F11 -0.00038 0.00023 -0.00003
F12 -0.00069 0.00100 -0.00024
F13 -0.00062 -0.00083 0.00031
F14 0.00043 -0.00083 -0.00086
F15 0.00051 -0.00011 0.00019
F16 0.00080 -0.00017 -0.00128
F17 -0.00237 -0.00569 -0.00374
F18 -0.00071 0.00050 0.00001
F19 0.00004 -0.00148 -0.00032
F20 0.00062 0.00014 0.00019
F21 0.01118 0.04982 -0.01605
F22 -0.00035 0.00014 0.00003
F23 0.00082 -0.00034 0.00016
F24 -0.00071 -0.00011 0.00062
F25 -0.00012 -0.00366 -0.00267
F26 -0.00041 -0.00011 -0.00211
F27 -0.00037 0.00009 -0.00028
F28 -0.00128 0.00229 0.00053
F29 0.00060 0.00047 0.00097
F30 0.00213 0.00137 -0.00137
F31 0.00140 0.00021 -0.00037
F32 0.00935 -0.00202 0.00412
F33 -0.00078 -0.00026 0.00016
F34 -0.00023 0.00011 -0.00005
F35 0.00087 -0.00006 0.00105
F36 0.00201 -0.00104 -0.00099
F37 0.00006 -0.00041 -0.00056
F38 -0.00015 0.00011 -0.00034
F39 -0.00143 0.00030 0.00063
F40 -0.00018 -0.00005 0.00091
Sb1 -0.00039 0.00069 0.00158
Ta1 0.00389 0.00543 0.00401
Bi1 0.00133 0.00120 -0.00200
Bi2 -0.00689 0.00929 0.00395
Bi3 0.00221 -0.00203 0.00055
Bi4 0.00065 0.00099 -0.00014
Bi5 -0.00525 -0.00372 0.00039
Bi6 -0.02061 -0.03606 0.01255

F21 moved by -0.00831 0.01248 0.00000; energy -123250.368532
F1 -0.00090 -0.00093 0.00003
F2 -0.00197 0.01088 0.00042
F3 -0.00342 -0.00393 0.00231
F4 -0.00056 -0.00073 -0.00030
F5 0.00018 0.00009 -0.00012
F6 0.00340 0.00014 -0.00237
F7 -0.00694 0.00603 -0.00238
F8 -0.00055 0.00008 0.00090
F9 0.00075 0.00011 0.00260
F10 -0.00016 -0.00005 -0.00032
F11 -0.00040 -0.00055 0.00001
F12 -0.00014 0.00032 -0.00039
F13 0.00045 0.00016 -0.00104
F14 -0.00142 0.00084 -0.00118
F15 0.00028 0.00011 -0.00020
F16 0.00264 0.00017 0.00045
F17 0.00097 0.00360 0.00419
F18 -0.00113 0.00146 0.00013
F19 -0.00073 0.00104 0.00008
F20 0.00146 0.00094 0.00007
F21 -0.01105 -0.05202 0.01580
F22 -0.00043 0.00018 -0.00004
F23 0.00126 -0.00073 0.00009
F24 0.00146 0.00226 0.00012
F25 0.00230 0.00377 -0.00049
F26 -0.00029 0.00012 -0.00192
F27 -0.00041 -0.00013 -0.00040
F28 0.00115 -0.00284 -0.00081
F29 -0.00089 -0.00027 0.00027
F30 -0.00225 -0.00079 0.00111
F31 -0.00032 0.00046 -0.00026
F32 -0.00824 0.00212 -0.00358
F33 -0.00099 0.00026 -0.00026
F34 -0.00119 0.00202 0.00041
F35 0.00152 0.00007 0.00128
F36 0.00017 0.00104 -0.00071
F37 -0.00144 0.00036 -0.00024
F38 -0.00001 0.00057 -0.00037
F39 0.00210 -0.00236 0.00015
F40 -0.00071 0.00043 0.00116
Sb1 -0.00274 -0.00071 0.00198
Ta1 -0.00710 -0.00546 -0.00104
Bi1 0.00296 -0.00121 -0.00106
Bi2 0.00916 -0.00927 -0.00065
Bi3 -0.00042 -0.00050 -0.00048
Bi4 0.00113 0.00155 0.00021
Bi5 0.00360 0.00434 -0.00023
Bi6 0.01984 0.03699 -0.01295

F21 moved by 0.00831 0.01248 0.00000; energy -123250.366698
F1 -0.00048 -0.00058 0.00000
F2 -0.00507 0.00858 0.00093
F3 0.00034 -0.00142 0.00004
F4 -0.00040 -0.00085 -0.00045
F5 0.00069 0.00008 0.00005
F6 0.00086 0.00041 -0.00106
F7 -0.00194 0.00048 -0.00017
F8 -0.00091 -0.00004 0.00083
F9 -0.00047 -0.00003 0.00126
F10 -0.00016 0.00008 -0.00100
F11 -0.00052 -0.00068 -0.00059
F12 -0.00067 0.00031 -0.00014
F13 0.00110 0.00161 -0.00235
F14 -0.00106 0.00053 -0.00095
F15 0.00024 0.00002 -0.00026
F16 0.00317 0.00081 0.00122
F17 -0.00046 0.00391 0.00445
F18 -0.00096 0.00135 -0.00036
F19 -0.00112 -0.00062 -0.00013
F20 0.00137 0.00131 0.00037
F21 -0.20823 -0.19663 0.08708
F22 -0.00019 0.00007 0.00013
F23 0.00154 -0.00059 -0.00003
F24 0.00749 0.01107 -0.00262
F25 0.00234 0.00630 0.00078
F26 -0.00028 0.00042 -0.00210
F27 -0.00029 -0.00023 0.00009
F28 0.00476 0.00314 0.00008
F29 0.00109 0.00010 0.00100
F30 0.00594 0.00018 -0.00154
F31 0.00241 -0.00022 -0.00047
F32 0.00247 -0.00246 0.00146
F33 -0.00091 0.00056 -0.00035
F34 -0.00117 0.00269 0.00073
F35 0.00190 0.00133 0.00137
F36 0.00006 0.00018 -0.00081
F37 0.00095 0.00169 -0.00066
F38 0.00033 0.00170 0.00008
F39 0.00588 0.00292 0.00321
F40 -0.00047 0.00002 0.00086
Sb1 -0.00431 -0.00525 0.00226
Ta1 -0.00802 -0.01513 -0.00597
Bi1 0.00281 -0.00128 -0.00035
Bi2 0.00818 -0.00454 -0.00030
Bi3 0.00147 -0.00026 0.00134
Bi4 -0.00026 0.00170 -0.00033
Bi5 -0.01545 0.00217 -0.00207
Bi6 0.19641 0.17507 -0.08456

F21 moved by -0.00831 -0.01248 0.00000; energy -123250.366601
F1 -0.00136 -0.00137 0.00015
F2 0.00390 -0.00889 -0.00180
F3 0.00041 0.00139 0.00040
F4 -0.00043 -0.00048 -0.00018
F5 -0.00017 0.00020 -0.00015
F6 -0.00102 -0.00061 0.00258
F7 0.00133 -0.00011 -0.00004
F8 0.00003 -0.00035 0.00124
F9 0.00102 -0.00024 -0.00129
F10 -0.00062 -0.00003 0.00033
F11 -0.00026 0.00036 0.00058
F12 -0.00014 0.00101 -0.00048
F13 -0.00127 -0.00228 0.00159
F14 0.00010 -0.00053 -0.00106
F15 0.00055 -0.00002 0.00026
F16 0.00026 -0.00081 -0.00206
F17 -0.00102 -0.00611 -0.00405
F18 -0.00089 0.00061 0.00052
F19 0.00043 0.00017 -0.00011
F20 0.00073 -0.00022 -0.00014
F21 0.22506 0.20861 -0.09589
F22 -0.00059 0.00025 -0.00015
F23 0.00054 -0.00050 0.00028
F24 -0.00679 -0.00900 0.00338
F25 -0.00020 -0.00611 -0.00393
F26 -0.00042 -0.00043 -0.00194
F27 -0.00049 0.00019 -0.00077
F28 -0.00519 -0.00384 -0.00065
F29 -0.00140 0.00009 0.00023
F30 -0.00598 0.00036 0.00124
F31 -0.00136 0.00089 -0.00015
F32 -0.00176 0.00264 -0.00112
F33 -0.00086 -0.00057 0.00026
F34 -0.00025 -0.00056 -0.00037
F35 0.00049 -0.00134 0.00096
F36 0.00213 -0.00019 -0.00092
F37 -0.00230 -0.00171 -0.00016
F38 -0.00051 -0.00103 -0.00081
F39 -0.00501 -0.00486 -0.00233
F40 -0.00043 0.00037 0.00121
Sb1 0.00120 0.00529 0.00134
Ta1 0.00492 0.01517 0.00887
Bi1 0.00147 0.00129 -0.00274
Bi2 -0.00604 0.00459 0.00367
Bi3 0.00027 -0.00229 -0.00135
Bi4 0.00205 0.00083 0.00041
Bi5 0.01384 -0.00143 0.00219
Bi6 -0.21396 -0.18846 0.09294

F21 moved by -0.00269 0.00000 0.01476; energy -123250.368118
F1 -0.00103 -0.00113 0.00038
F2 0.00011 0.00185 -0.00255
F3 -0.00260 -0.00155 -0.00120
F4 -0.00058 -0.00071 0.00003
F5 0.00024 0.00015 0.00016
F6 -0.00410 -0.00701 0.00534
F7 0.00161 -0.00143 -0.00077
F8 -0.00023 -0.00054 0.00146
F9 0.00061 0.00152 0.00587
F10 -0.00060 0.00004 0.00083
F11 -0.00087 -0.00040 0.00127
F12 -0.00010 0.00061 0.00044
F13 -0.00120 -0.00211 0.00130
F14 -0.00012 -0.00003 -0.00077
F15 0.00046 -0.00004 0.00056
F16 0.00189 -0.00004 -0.00015
F17 0.00085 0.00599 0.00437
F18 -0.00186 0.00177 0.00145
F19 -0.00042 -0.00008 -0.00037
F20 0.00151 0.00101 0.00030
F21 0.10201 0.08892 -0.07525
F22 -0.00029 0.00014 0.00023
F23 0.00046 -0.00010 0.00058
F24 -0.00208 -0.00268 0.00103
F25 0.00061 -0.00082 -0.00371
F26 -0.00027 -0.00016 -0.00105
F27 -0.00020 -0.00007 0.00028
F28 0.00590 0.00327 -0.00084
F29 -0.00059 0.00019 0.00048
F30 -0.00424 -0.00002 0.00000
F31 -0.00010 0.00051 -0.00078
F32 0.00321 -0.00071 -0.00043
F33 -0.00074 -0.00051 0.00033
F34 -0.00093 0.00141 0.00015
F35 0.00097 -0.00017 0.00098
F36 0.00088 0.00015 -0.00197
F37 -0.00067 0.00033 -0.00096
F38 0.00002 -0.00003 -0.00028
F39 0.00138 -0.00145 -0.00053
F40 -0.00054 0.00028 0.00141
Sb1 -0.00055 0.00135 0.00022
Ta1 -0.00371 -0.00204 0.00548
Bi1 0.00212 0.00098 -0.00405
Bi2 0.00020 -0.00051 0.00427
Bi3 0.00071 -0.00185 -0.00735
Bi4 0.00092 0.00119 -0.00185
Bi5 0.00290 -0.00056 0.00459
Bi6 -0.10093 -0.08490 0.06107

F21 moved by 0.00269 0.00000 -0.01476; energy -123250.368131
F1 -0.00081 -0.00083 -0.00023
F2 -0.00143 -0.00181 0.00173
F3 0.00332 0.00138 0.00158
F4 -0.00025 -0.00061 -0.00065
F5 0.00029 0.00013 -0.00024
F6 0.00372 0.00657 -0.00384
F7 -0.00227 0.00186 0.00055
F8 -0.00066 0.00016 0.00060
F9 -0.00009 -0.00188 -0.00610
F10 -0.00019 0.00001 -0.00151
F11 0.00009 0.00009 -0.00129
F12 -0.00074 0.00072 -0.00106
F13 0.00105 0.00147 -0.00208
F14 -0.00086 0.00003 -0.00123
F15 0.00033 0.00004 -0.00056
F16 0.00154 0.00004 -0.00070
F17 -0.00226 -0.00794 -0.00385
F18 0.00004 0.00016 -0.00131
F19 -0.00028 -0.00038 0.00014
F20 0.00055 0.00005 -0.00004
F21 -0.09828 -0.08690 0.07507
F22 -0.00049 0.00018 -0.00025
F23 0.00163 -0.00098 -0.00033
F24 0.00279 0.00478 -0.00027
F25 0.00153 0.00079 0.00055
F26 -0.00043 0.00016 -0.00299
F27 -0.00058 0.00003 -0.00096
F28 -0.00611 -0.00387 0.00053
F29 0.00028 0.00000 0.00074
F30 0.00419 0.00060 -0.00025
F31 0.00117 0.00016 0.00016
F32 -0.00240 0.00090 0.00077
F33 -0.00104 0.00050 -0.00044
F34 -0.00049 0.00072 0.00021
F35 0.00143 0.00017 0.00137
F36 0.00130 -0.00015 0.00025
F37 -0.00069 -0.00035 0.00015
F38 -0.00018 0.00071 -0.00043
F39 -0.00072 -0.00063 0.00130
F40 -0.00035 0.00011 0.00065
Sb1 -0.00257 -0.00136 0.00332
Ta1 0.00053 0.00210 -0.00243
Bi1 0.00215 -0.00096 0.00099
Bi2 0.00208 0.00051 -0.00098
Bi3 0.00110 -0.00068 0.00742
Bi4 0.00085 0.00134 0.00192
Bi5 -0.00450 0.00122 -0.00447
Bi6 0.09668 0.08161 -0.06150

F24 moved by 0.00831 -0.01248 0.00000; energy -123250.368419
F1 -0.00100 -0.00149 0.00051
F2 0.00378 0.00229 -0.00277
F3 -0.00313 -0.00743 0.00165
F4 -0.00046 -0.00075 -0.00020
F5 0.00050 0.00004 0.00034
F6 -0.00239 0.00155 -0.00019
F7 -0.00019 -0.00071 0.00020
F8 -0.00026 0.00029 0.00103
F9 -0.00003 -0.00010 0.00037
F10 -0.00076 -0.00031 -0.00291
F11 -0.00074 -0.00053 -0.00014
F12 -0.00046 0.00032 -0.00009
F13 -0.00040 -0.00063 -0.00048
F14 -0.00027 -0.00007 -0.00092
F15 0.00038 -0.00002 -0.00012
F16 -0.00255 -0.00334 0.00876
F17 -0.00367 -0.01011 0.00141
F18 -0.00161 0.00217 0.00049
F19 -0.00028 -0.00027 -0.00019
F20 0.00169 0.00183 0.00002
F21 -0.00311 -0.00321 0.00082
F22 -0.00015 0.00007 0.00010
F23 0.00122 -0.00092 0.00013
F24 0.00530 0.06607 -0.01599
F25 -0.00291 0.00172 -0.00430
F26 -0.00054 0.00012 -0.00151
F27 -0.00028 -0.00043 0.00004
F28 -0.00336 -0.00162 0.00450
F29 0.00100 -0.00065 0.00047
F30 0.00060 -0.00052 -0.00030
F31 0.00622 -0.00330 0.00094
F32 0.00069 -0.00068 -0.00004
F33 0.00210 -0.00078 0.00307
F34 0.00304 0.00844 -0.00203
F35 0.00079 0.00000 -0.00116
F36 0.00109 -0.00058 -0.00093
F37 0.00036 -0.00047 -0.00057
F38 -0.00018 0.00100 -0.00023
F39 0.00284 -0.01973 -0.00116
F40 0.00018 -0.00061 0.00100
Sb1 -0.00105 -0.00158 0.00235
Ta1 0.00815 -0.00553 0.00228
Bi1 0.00065 -0.00050 -0.00338
Bi2 -0.00050 0.00216 0.00177
Bi3 0.00214 -0.00228 0.00017
Bi4 0.00021 0.00245 -0.00119
Bi5 -0.00931 0.00867 0.00302
Bi6 -0.00338 -0.03002 0.00536

F24 moved by -0.00831 0.01248 0.00000; energy -123250.368440
F1 -0.00084 -0.00047 -0.00035
F2 -0.00502 -0.00227 0.00190
F3 0.00404 0.00757 -0.00129
F4 -0.00037 -0.00057 -0.00042
F5 0.00002 0.00023 -0.00044
F6 0.00208 -0.00181 0.00148
F7 -0.00051 0.00117 -0.00044
F8 -0.00062 -0.00067 0.00104
F9 0.00055 -0.00017 -0.00046
F10 -0.00001 0.00035 0.00225
F11 -0.00004 0.00021 0.00012
F12 -0.00037 0.00100 -0.00053
F13 0.00023 -0.00004 -0.00024
F14 -0.00071 0.00007 -0.00109
F15 0.00041 0.00002 0.00011
F16 0.00591 0.00340 -0.00955
F17 0.00241 0.00810 -0.00110
F18 -0.00023 -0.00021 -0.00034
F19 -0.00042 -0.00018 -0.00005
F20 0.00039 -0.00075 0.00022
F21 0.00412 0.00253 -0.00142
F22 -0.00063 0.00025 -0.00012
F23 0.00085 -0.00015 0.00012
F24 -0.00535 -0.06425 0.01699
F25 0.00516 -0.00161 0.00119
F26 -0.00016 -0.00012 -0.00253
F27 -0.00050 0.00039 -0.00073
F28 0.00323 0.00101 -0.00485
F29 -0.00130 0.00085 0.00077
F30 -0.00075 0.00109 0.00005
F31 -0.00530 0.00406 -0.00164
F32 0.00015 0.00086 0.00042
F33 -0.00380 0.00075 -0.00308
F34 -0.00449 -0.00634 0.00242
F35 0.00159 0.00000 0.00348
F36 0.00110 0.00058 -0.00079
F37 -0.00171 0.00047 -0.00025
F38 0.00002 -0.00033 -0.00049
F39 -0.00221 0.01720 0.00193
F40 -0.00106 0.00099 0.00107
Sb1 -0.00206 0.00158 0.00122
Ta1 -0.01110 0.00579 0.00058
Bi1 0.00364 0.00048 0.00030
Bi2 0.00275 -0.00218 0.00155
Bi3 -0.00037 -0.00025 -0.00008
Bi4 0.00157 0.00008 0.00127
Bi5 0.00764 -0.00801 -0.00287
Bi6 0.00207 0.02928 -0.00531

F24 moved by 0.00831 0.01248 0.00000; energy -123250.367236
F1 -0.00217 -0.00146 -0.00025
F2 0.01440 -0.01010 -0.00711
F3 0.00102 0.01141 -0.00068
F4 -0.00002 -0.00025 -0.00057
F5 -0.00038 0.00007 -0.00096
F6 0.01313 0.00878 0.00739
F7 0.00012 0.00215 -0.00046
F8 0.00082 -0.00072 0.00140
F9 0.00085 0.00007 -0.00161
F10 -0.00139 -0.00046 0.00152
F11 0.00002 0.00103 0.00047
F12 -0.00013 0.00116 -0.00156
F13 0.00020 0.00037 -0.00011
F14 -0.00057 -0.00072 -0.00228
F15 0.00060 0.00004 -0.00011
F16 -0.00073 0.00787 -0.02262
F17 0.02366 0.03828 -0.00864
F18 -0.00090 -0.00044 0.00007
F19 0.00181 0.00017 -0.00009
F20 -0.00051 -0.00210 -0.00058
F21 0.01018 0.00798 -0.00308
F22 -0.00046 -0.00011 -0.00068
F23 0.00050 0.00013 -0.00049
F24 -0.13915 -0.16159 0.05264
F25 0.02184 0.01254 0.01464
F26 -0.00007 -0.00016 -0.00473
F27 -0.00056 0.00123 -0.00148
F28 0.00249 0.00467 -0.01147
F29 -0.00221 0.00023 0.00055
F30 -0.00033 0.00118 0.00112
F31 -0.00148 -0.00084 0.00025
F32 0.00206 0.00176 0.00060
F33 -0.00150 -0.00144 0.00056
F34 0.01372 -0.00759 -0.00622
F35 0.00016 -0.00109 0.00263
F36 0.00375 0.00049 0.00083
F37 -0.00454 -0.00272 0.00072
F38 -0.00052 -0.00120 -0.00067
F39 -0.01197 0.02712 0.00568
F40 -0.00025 0.00066 0.00121
Sb1 0.00069 0.00364 0.00392
Ta1 0.02144 0.00392 -0.00675
Bi1 0.00224 0.00271 -0.00253
Bi2 -0.00811 0.00527 0.00327
Bi3 0.00094 0.00008 0.00208
Bi4 0.00221 -0.00038 0.00356
Bi5 0.01033 -0.00720 -0.00613
Bi6 0.02873 0.05557 -0.01326

F24 moved by -0.00831 -0.01248 0.00000; energy -123250.367206
F1 0.00036 -0.00048 0.00038
F2 -0.01572 0.00999 0.00626
F3 -0.00030 -0.01138 0.00106
F4 -0.00081 -0.00108 -0.00005
F5 0.00090 0.00021 0.00088
F6 -0.01306 -0.00887 -0.00578
F7 -0.00084 -0.00169 0.00021
F8 -0.00173 0.00032 0.00067
F9 -0.00033 -0.00035 0.00153
F10 0.00057 0.00048 -0.00228
F11 -0.00083 -0.00136 -0.00047
F12 -0.00069 0.00015 0.00093
F13 -0.00034 -0.00104 -0.00061
F14 -0.00042 0.00072 0.00027
F15 0.00019 -0.00004 0.00011
F16 0.00442 -0.00780 0.02221
F17 -0.02567 -0.04147 0.00917
F18 -0.00094 0.00239 0.00007
F19 -0.00252 -0.00061 -0.00016
F20 0.00260 0.00318 0.00083
F21 -0.00916 -0.00872 0.00246
F22 -0.00032 0.00043 0.00066
F23 0.00156 -0.00119 0.00077
F24 0.14094 0.16247 -0.05223
F25 -0.02032 -0.01283 -0.01843
F26 -0.00063 0.00016 0.00073
F27 -0.00020 -0.00128 0.00083
F28 -0.00278 -0.00534 0.01095
F29 0.00193 -0.00004 0.00068
F30 0.00021 -0.00062 -0.00138
F31 0.00267 0.00141 -0.00087
F32 -0.00120 -0.00158 -0.00024
F33 -0.00035 0.00146 -0.00075
F34 -0.01530 0.01016 0.00668
F35 0.00226 0.00111 -0.00019
F36 -0.00160 -0.00048 -0.00255
F37 0.00316 0.00270 -0.00153
F38 0.00036 0.00187 -0.00004
F39 0.01293 -0.02975 -0.00500
F40 -0.00067 -0.00026 0.00086
Sb1 -0.00388 -0.00367 -0.00049
Ta1 -0.03122 -0.00946 0.01292
Bi1 0.00211 -0.00270 -0.00048
Bi2 0.01053 -0.00532 0.00006
Bi3 0.00090 -0.00258 -0.00195
Bi4 -0.00046 0.00291 -0.00354
Bi5 -0.01217 0.00792 0.00638
Bi6 -0.02413 -0.04808 0.01046

F24 moved by -0.00269 0.00000 0.01476; energy -123250.368228
F1 -0.00059 -0.00116 0.00053
F2 -0.01197 0.00422 0.00328
F3 0.00128 -0.00197 -0.00206
F4 -0.00050 -0.00081 0.00008
F5 0.00056 0.00020 0.00083
F6 0.00139 0.00143 -0.00280
F7 -0.00036 -0.00048 -0.00004
F8 -0.00081 -0.00004 0.00102
F9 -0.00011 -0.00027 0.00122
F10 0.00050 0.00223 0.00456
F11 -0.00027 -0.00036 0.00032
F12 -0.00096 0.00083 0.00120
F13 0.00019 -0.00021 0.00016
F14 -0.00053 0.00038 -0.00003
F15 0.00043 -0.00002 0.00051
F16 -0.00322 -0.01474 0.01744
F17 -0.01202 -0.01799 0.00591
F18 -0.00042 0.00115 0.00043
F19 -0.00127 -0.00038 0.00000
F20 0.00050 0.00031 0.00178
F21 -0.00291 -0.00316 0.00018
F22 -0.00049 0.00032 0.00052
F23 0.00062 -0.00008 0.00140
F24 0.05426 0.05767 -0.06993
F25 0.00448 0.00337 -0.00990
F26 -0.00055 0.00011 0.00005
F27 -0.00015 -0.00075 0.00043
F28 -0.00476 -0.00967 0.00956
F29 0.00027 0.00009 -0.00015
F30 0.00013 0.00004 -0.00047
F31 0.00262 -0.00040 -0.00103
F32 -0.00004 -0.00023 -0.00039
F33 0.00062 -0.00028 0.00032
F34 -0.01216 0.00182 0.00280
F35 0.00220 0.00191 0.00542
F36 -0.00018 0.00004 -0.00229
F37 0.00056 0.00124 -0.00103
F38 0.00032 0.00092 0.00057
F39 0.00530 -0.00664 -0.00376
F40 -0.00056 0.00009 0.00104
Sb1 -0.00285 -0.00204 -0.00551
Ta1 -0.01467 -0.00161 0.02602
Bi1 0.00105 -0.00035 -0.00234
Bi2 0.00633 -0.00380 0.00076
Bi3 0.00055 -0.00204 -0.00620
Bi4 0.00043 0.00209 -0.00334
Bi5 -0.00423 0.00178 0.00435
Bi6 -0.00803 -0.01277 0.01859

F24 moved by 0.00269 0.00000 -0.01476; energy -123250.368221
F1 -0.00123 -0.00079 -0.00039
F2 0.01084 -0.00428 -0.00414
F3 -0.00050 0.00179 0.00249
F4 -0.00033 -0.00052 -0.00070
F5 -0.00004 0.00008 -0.00092
F6 -0.00168 -0.00167 0.00411
F7 -0.00034 0.00093 -0.00019
F8 -0.00008 -0.00035 0.00104
F9 0.00063 -0.00001 -0.00131
F10 -0.00128 -0.00212 -0.00513
F11 -0.00051 0.00004 -0.00034
F12 0.00013 0.00051 -0.00182
F13 -0.00036 -0.00047 -0.00087
F14 -0.00044 -0.00038 -0.00198
F15 0.00036 0.00002 -0.00052
F16 0.00651 0.01420 -0.01768
F17 0.01053 0.01577 -0.00542
F18 -0.00141 0.00080 -0.00029
F19 0.00058 -0.00007 -0.00023
F20 0.00158 0.00076 -0.00153
F21 0.00392 0.00245 -0.00076
F22 -0.00029 0.00001 -0.00054
F23 0.00146 -0.00101 -0.00115
F24 -0.05289 -0.05497 0.07025
F25 -0.00220 -0.00326 0.00672
F26 -0.00015 -0.00011 -0.00408
F27 -0.00063 0.00070 -0.00111
F28 0.00470 0.00945 -0.01026
F29 -0.00057 0.00010 0.00138
F30 -0.00027 0.00053 0.00024
F31 -0.00153 0.00104 0.00042
F32 0.00088 0.00043 0.00077
F33 -0.00239 0.00028 -0.00044
F34 0.01053 0.00031 -0.00244
F35 0.00020 -0.00198 -0.00319
F36 0.00236 -0.00005 0.00058
F37 -0.00193 -0.00128 0.00023
F38 -0.00049 -0.00025 -0.00129
F39 -0.00463 0.00473 0.00452
F40 -0.00034 0.00030 0.00102
Sb1 -0.00024 0.00205 0.00906
Ta1 0.01045 0.00055 -0.02294
Bi1 0.00323 0.00034 -0.00070
Bi2 -0.00409 0.00384 0.00254
Bi3 0.00120 -0.00049 0.00631
Bi4 0.00135 0.00046 0.00342
Bi5 0.00258 -0.00116 -0.00422
Bi6 0.00680 0.01275 -0.01849

F25 moved by 0.00831 -0.01248 0.00000; energy -123250.368488
F1 -0.00068 -0.00097 0.00027
F2 0.00066 -0.00131 -0.00090
F3 -0.00015 0.00006 0.00008
F4 -0.00043 -0.00091 -0.00012
F5 0.00036 0.00006 0.00015
F6 -0.00025 -0.00043 0.00082
F7 0.00034 0.00122 0.00024
F8 -0.00029 -0.00019 0.00102
F9 0.00030 -0.00023 0.00007
F10 -0.00046 0.00005 -0.00034
F11 -0.00054 -0.00032 0.00010
F12 -0.00050 0.00070 -0.00025
F13 -0.00018 -0.00037 -0.00176
F14 0.00008 0.00014 -0.00061
F15 0.00047 0.00004 0.00034
F16 0.00680 -0.00626 -0.00032
F17 -0.00331 -0.00153 0.00613
F18 -0.00083 0.00093 0.00018
F19 0.00317 -0.00118 0.00123
F20 0.00099 0.00075 0.00007
F21 -0.00132 -0.00453 -0.00022
F22 -0.00026 -0.00005 0.00010
F23 0.00120 -0.00071 0.00010
F24 -0.00199 0.00380 -0.00095
F25 -0.03327 0.03057 -0.05298
F26 -0.00049 0.00031 -0.00175
F27 -0.00019 -0.00035 0.00026
F28 -0.00062 -0.00045 -0.00057
F29 0.00079 -0.00089 0.00032
F30 0.00077 -0.00056 -0.00022
F31 0.00243 -0.00535 -0.00091
F32 0.00086 -0.00115 -0.00011
F33 -0.00037 0.00010 0.00008
F34 -0.00673 0.00415 -0.01358
F35 0.00331 0.00088 -0.00169
F36 0.00391 0.00042 -0.00133
F37 0.00068 0.00039 -0.00091
F38 -0.00119 0.00057 0.00136
F39 0.01991 -0.01505 0.00877
F40 -0.00044 0.00031 0.00105
Sb1 0.00068 -0.00252 0.00210
Ta1 0.01873 -0.01132 0.05339
Bi1 0.00116 -0.00030 -0.00206
Bi2 -0.00698 -0.00203 0.00012
Bi3 0.00114 -0.00114 -0.00031
Bi4 0.00024 0.00228 -0.00121
Bi5 -0.00915 0.01060 0.00422
Bi6 0.00165 0.00178 0.00054

F25 moved by -0.00831 0.01248 0.00000; energy -123250.368466
F1 -0.00117 -0.00097 -0.00013
F2 -0.00205 0.00134 0.00010
F3 0.00100 -0.00025 0.00030
F4 -0.00040 -0.00041 -0.00051
F5 0.00016 0.00022 -0.00025
F6 -0.00006 0.00022 0.00042
F7 -0.00103 -0.00078 -0.00047
F8 -0.00061 -0.00020 0.00105
F9 0.00022 -0.00004 -0.00017
F10 -0.00032 -0.00002 -0.00035
F11 -0.00024 0.00000 -0.00013
F12 -0.00033 0.00062 -0.00038
F13 0.00002 -0.00031 0.00100
F14 -0.00107 -0.00015 -0.00141
F15 0.00032 -0.00004 -0.00036
F16 -0.00382 0.00623 -0.00097
F17 0.00192 -0.00047 -0.00577
F18 -0.00102 0.00102 -0.00004
F19 -0.00400 0.00077 -0.00153
F20 0.00109 0.00033 0.00017
F21 0.00236 0.00374 -0.00039
F22 -0.00052 0.00038 -0.00012
F23 0.00088 -0.00036 0.00014
F24 0.00251 -0.00191 0.00171
F25 0.03609 -0.03116 0.05177
F26 -0.00020 -0.00031 -0.00232
F27 -0.00060 0.00032 -0.00094
F28 0.00048 -0.00013 0.00033
F29 -0.00107 0.00108 0.00095
F30 -0.00092 0.00114 -0.00004
F31 -0.00137 0.00622 0.00029
F32 -0.00003 0.00134 0.00049
F33 -0.00142 -0.00009 -0.00017
F34 0.00535 -0.00201 0.01420
F35 -0.00087 -0.00085 0.00398
F36 -0.00178 -0.00043 -0.00036
F37 -0.00202 -0.00038 0.00009
F38 0.00104 0.00009 -0.00210
F39 -0.01869 0.01270 -0.00763
F40 -0.00045 0.00008 0.00101
Sb1 -0.00383 0.00253 0.00154
Ta1 -0.02255 0.01207 -0.05244
Bi1 0.00317 0.00030 -0.00100
Bi2 0.00937 0.00207 0.00320
Bi3 0.00064 -0.00137 0.00043
Bi4 0.00154 0.00022 0.00132
Bi5 0.00750 -0.00998 -0.00407
Bi6 -0.00325 -0.00237 -0.00046

F25 moved by -0.00269 0.00000 0.01476; energy -123250.366015
F1 -0.00015 -0.00153 0.00108
F2 0.00020 -0.00048 -0.00140
F3 0.00045 -0.00001 -0.00106
F4 -0.00055 -0.00111 0.00060
F5 0.00032 0.00004 0.00097
F6 0.00000 0.00001 -0.00090
F7 0.00334 0.00107 0.00009
F8 -0.00069 -0.00035 0.00150
F9 0.00032 -0.00004 0.00097
F10 0.00015 0.00125 0.00145
F11 -0.00052 -0.00003 0.00107
F12 -0.00055 0.00111 0.00060
F13 -0.00194 0.00163 0.00643
F14 0.00014 0.00000 0.00005
F15 0.00098 0.00000 0.00182
F16 0.03665 0.00000 0.04108
F17 -0.00948 -0.01753 0.01163
F18 -0.00015 0.00153 0.00108
F19 0.00334 -0.00107 0.00009
F20 -0.00127 -0.00116 0.00294
F21 0.00167 0.00149 -0.00216
F22 -0.00052 0.00003 0.00107
F23 -0.00127 0.00116 0.00294
F24 0.00973 0.00966 -0.00691
F25 -0.08555 0.00000 -0.39715
F26 -0.00103 0.00000 0.00319
F27 0.00015 -0.00125 0.00145
F28 -0.00022 -0.00033 -0.00132
F29 0.00000 -0.00001 -0.00090
F30 -0.00022 0.00033 -0.00132
F31 0.00167 -0.00149 -0.00216
F32 0.00045 0.00001 -0.00106
F33 0.00056 0.00000 -0.00009
F34 -0.00948 0.01753 0.01163
F35 -0.00646 0.00000 0.00821
F36 0.00060 0.00000 -0.00380
F37 0.00020 0.00048 -0.00140
F38 -0.00194 -0.00163 0.00643
F39 0.00973 -0.00966 -0.00691
F40 -0.00069 0.00035 0.00150
Sb1 0.00976 0.00000 -0.02444
Ta1 0.05899 0.00000 0.33904
Bi1 -0.00108 0.00000 -0.00514
Bi2 -0.01006 0.00000 0.00500
Bi3 0.00103 -0.00351 -0.00657
Bi4 0.00103 0.00351 -0.00657
Bi5 -0.00380 0.00310 0.00866
Bi6 -0.00380 -0.00310 0.00866

F25 moved by 0.00269 0.00000 -0.01476; energy -123250.366186
F1 -0.00166 -0.00043 -0.00093
F2 -0.00154 0.00050 0.00060
F3 0.00039 -0.00017 0.00143
F4 -0.00028 -0.00022 -0.00122
F5 0.00021 0.00025 -0.00104
F6 -0.00031 -0.00021 0.00210
F7 -0.00402 -0.00062 -0.00029
F8 -0.00021 -0.00003 0.00056
F9 0.00021 -0.00025 -0.00104
F10 -0.00092 -0.00119 -0.00214
F11 -0.00026 -0.00030 -0.00109
F12 -0.00028 0.00022 -0.00122
F13 0.00180 -0.00241 -0.00731
F14 -0.00110 0.00000 -0.00202
F15 -0.00019 0.00000 -0.00182
F16 -0.03229 0.00000 -0.04063
F17 0.00784 0.01498 -0.01106
F18 -0.00166 0.00043 -0.00093
F19 -0.00402 0.00062 -0.00029
F20 0.00337 0.00227 -0.00268
F21 -0.00056 -0.00205 0.00153
F22 -0.00026 0.00030 -0.00109
F23 0.00337 -0.00227 -0.00268
F24 -0.00923 -0.00772 0.00748
F25 0.07822 0.00000 0.36831
F26 0.00033 0.00000 -0.00723
F27 -0.00092 0.00119 -0.00214
F28 0.00008 -0.00023 0.00110
F29 -0.00031 0.00021 0.00210
F30 0.00008 0.00023 0.00110
F31 -0.00056 0.00205 0.00153
F32 0.00039 0.00017 0.00143
F33 -0.00231 0.00000 -0.00004
F34 0.00784 -0.01498 -0.01106
F35 0.00910 0.00000 -0.00593
F36 0.00167 0.00000 0.00208
F37 -0.00154 -0.00050 0.00060
F38 0.00180 0.00241 -0.00731
F39 -0.00923 0.00772 0.00748
F40 -0.00021 0.00003 0.00056
Sb1 -0.01302 0.00000 0.02809
Ta1 -0.05305 0.00000 -0.31133
Bi1 0.00531 0.00000 0.00212
Bi2 0.01214 0.00000 -0.00188
Bi3 0.00073 0.00094 0.00660
Bi4 0.00073 -0.00094 0.00660
Bi5 0.00215 -0.00245 -0.00849
Bi6 0.00215 0.00245 -0.00849

F26 moved by 0.00831 -0.01248 0.00000; energy -123250.368389
F1 0.00049 -0.00065 -0.00044
F2 -0.00059 -0.00005 -0.00034
F3 0.00034 -0.00008 0.00018
F4 0.00018 -0.00209 -0.00046
F5 0.00128 -0.00110 -0.00018
F6 -0.00012 -0.00019 0.00066
F7 -0.00040 0.00040 -0.00007
F8 0.00290 -0.00115 0.00252
F9 0.00014 -0.00054 0.00020
F10 -0.00098 -0.00020 -0.00076
F11 -0.00228 -0.00479 0.00009
F12 -0.00106 0.00069 -0.00041
F13 -0.00359 0.00041 0.00710
F14 -0.00011 0.00008 -0.00078
F15 0.00283 0.00043 -0.00030
F16 0.00324 0.00074 -0.00392
F17 -0.00071 -0.00102 -0.00123
F18 0.00032 -0.00034 -0.00036
F19 -0.00006 -0.00013 -0.00019
F20 -0.00181 0.00312 -0.00031
F21 0.00031 -0.00056 -0.00018
F22 0.00150 -0.00587 -0.00038
F23 0.02127 -0.01542 0.00839
F24 0.00042 0.00132 0.00020
F25 0.00093 0.00031 -0.00200
F26 -0.04407 0.03827 -0.05967
F27 0.00055 -0.00095 -0.00038
F28 -0.00027 -0.00032 -0.00031
F29 -0.00006 0.00001 0.00069
F30 0.00017 0.00006 0.00048
F31 0.00078 0.00002 -0.00036
F32 0.00045 -0.00011 0.00031
F33 -0.00039 0.00013 0.00024
F34 -0.00189 0.00163 0.00192
F35 0.00068 0.00141 0.00166
F36 0.00114 0.00006 -0.00064
F37 -0.00060 -0.00001 -0.00028
F38 -0.00136 -0.00291 -0.01545
F39 0.00035 -0.00104 0.00037
F40 0.00012 0.00115 0.00134
Sb1 0.03017 -0.02124 0.05815
Ta1 0.00127 -0.00277 0.00322
Bi1 -0.00516 -0.00197 -0.00303
Bi2 0.00036 -0.00040 0.00129
Bi3 0.00361 0.00128 0.00032
Bi4 -0.00825 0.01329 0.00372
Bi5 -0.00161 0.00118 -0.00072
Bi6 -0.00041 -0.00012 0.00012

F26 moved by -0.00831 0.01248 0.00000; energy -123250.368391
F1 -0.00231 -0.00128 0.00058
F2 -0.00077 0.00007 -0.00047
F3 0.00051 -0.00011 0.00019
F4 -0.00102 0.00075 -0.00016
F5 -0.00074 0.00137 0.00012
F6 -0.00019 0.00000 0.00057
F7 -0.00029 0.00005 -0.00016
F8 -0.00389 0.00081 -0.00051
F9 0.00038 0.00026 -0.00028
F10 0.00019 0.00023 0.00008
F11 0.00145 0.00432 -0.00010
F12 0.00024 0.00063 -0.00021
F13 0.00335 -0.00104 -0.00782
F14 -0.00087 -0.00008 -0.00123
F15 -0.00206 -0.00044 0.00032
F16 0.00022 -0.00072 0.00306
F17 -0.00071 -0.00112 0.00157
F18 -0.00217 0.00230 0.00052
F19 -0.00064 -0.00032 -0.00005
F20 0.00375 -0.00217 0.00052
F21 0.00077 -0.00011 -0.00045
F22 -0.00229 0.00639 0.00037
F23 -0.01860 0.01401 -0.00778
F24 0.00026 0.00073 0.00057
F25 0.00122 -0.00031 -0.00118
F26 0.04400 -0.03891 0.05657
F27 -0.00134 0.00092 -0.00032
F28 0.00013 -0.00025 0.00007
F29 -0.00024 0.00019 0.00054
F30 -0.00031 0.00051 -0.00072
F31 0.00030 0.00065 -0.00027
F32 0.00039 0.00030 0.00006
F33 -0.00139 -0.00013 -0.00034
F34 0.00048 0.00051 -0.00158
F35 0.00168 -0.00141 0.00064
F36 0.00103 -0.00006 -0.00109
F37 -0.00076 -0.00001 -0.00053
F38 0.00121 0.00363 0.01499
F39 0.00033 -0.00101 0.00040
F40 -0.00100 -0.00077 0.00073
Sb1 -0.03422 0.02204 -0.05595
Ta1 -0.00446 0.00278 -0.00023
Bi1 0.00950 0.00198 -0.00003
Bi2 0.00191 0.00039 0.00203
Bi3 -0.00176 -0.00376 -0.00032
Bi4 0.01001 -0.01072 -0.00364
Bi5 -0.00005 -0.00054 0.00089
Bi6 -0.00125 -0.00052 0.00005

F26 moved by -0.00269 0.00000 0.01476; energy -123250.366310
F1 -0.00030 -0.00058 -0.00075
F2 -0.00062 0.00000 0.00007
F3 0.00033 0.00015 0.00077
F4 -0.00041 -0.00050 -0.00129
F5 0.00035 0.00038 -0.00099
F6 -0.00018 -0.00010 0.00113
F7 -0.00075 0.00051 0.00038
F8 0.00237 -0.00098 0.00094
F9 0.00035 -0.00038 -0.00099
F10 -0.00056 -0.00013 -0.00142
F11 0.00044 0.00070 -0.00171
F12 -0.00041 0.00050 -0.00129
F13 -0.00121 -0.01045 0.01325
F14 -0.00026 0.00000 -0.00088
F15 -0.00061 0.00000 -0.00208
F16 -0.00381 0.00000 0.00590
F17 -0.00245 0.00026 0.00618
F18 -0.00030 0.00058 -0.00075
F19 -0.00075 -0.00051 0.00038
F20 0.00808 0.00620 -0.00367
F21 0.00037 -0.00035 0.00061
F22 0.00044 -0.00070 -0.00171
F23 0.00808 -0.00620 -0.00367
F24 -0.00163 -0.00093 0.00212
F25 0.00163 0.00000 0.00384
F26 -0.09425 0.00000 -0.35815
F27 -0.00056 0.00013 -0.00142
F28 0.00025 -0.00005 0.00117
F29 -0.00018 0.00010 0.00113
F30 0.00025 0.00005 0.00117
F31 0.00037 0.00035 0.00061
F32 0.00033 -0.00015 0.00077
F33 -0.00061 0.00000 0.00033
F34 -0.00245 -0.00026 0.00618
F35 0.00519 0.00000 0.00458
F36 0.00153 0.00000 0.00048
F37 -0.00062 0.00000 0.00007
F38 -0.00121 0.01045 0.01325
F39 -0.00163 0.00093 0.00212
F40 0.00237 0.00098 0.00094
Sb1 0.08386 0.00000 0.32562
Ta1 0.00599 0.00000 -0.02070
Bi1 -0.00489 0.00000 0.00250
Bi2 0.00112 0.00000 -0.00124
Bi3 -0.00134 -0.00267 0.00713
Bi4 -0.00134 0.00267 0.00713
Bi5 -0.00021 0.00010 -0.00404
Bi6 -0.00021 -0.00010 -0.00404

F26 moved by 0.00269 0.00000 -0.01476; energy -123250.366471
F1 -0.00154 -0.00137 0.00090
F2 -0.00073 0.00001 -0.00088
F3 0.00051 -0.00034 -0.00040
F4 -0.00043 -0.00083 0.00067
F5 0.00016 -0.00009 0.00090
F6 -0.00012 -0.00010 0.00011
F7 0.00004 -0.00006 -0.00063
F8 -0.00326 0.00060 0.00115
F9 0.00016 0.00009 0.00090
F10 -0.00022 0.00018 0.00075
F11 -0.00120 -0.00095 0.00169
F12 -0.00043 0.00083 0.00067
F13 0.00088 0.00933 -0.01357
F14 -0.00072 0.00000 -0.00114
F15 0.00144 0.00000 0.00207
F16 0.00748 0.00000 -0.00679
F17 0.00106 -0.00251 -0.00604
F18 -0.00154 0.00137 0.00090
F19 0.00004 0.00006 -0.00063
F20 -0.00604 -0.00513 0.00376
F21 0.00070 -0.00033 -0.00124
F22 -0.00120 0.00095 0.00169
F23 -0.00604 0.00513 0.00376
F24 0.00234 0.00300 -0.00136
F25 0.00052 0.00000 -0.00703
F26 0.08385 0.00000 0.33138
F27 -0.00022 -0.00018 0.00075
F28 -0.00039 -0.00052 -0.00142
F29 -0.00012 0.00010 0.00011
F30 -0.00039 0.00052 -0.00142
F31 0.00070 0.00033 -0.00124
F32 0.00051 0.00034 -0.00040
F33 -0.00115 0.00000 -0.00041
F34 0.00106 0.00251 -0.00604
F35 -0.00283 0.00000 -0.00232
F36 0.00063 0.00000 -0.00221
F37 -0.00073 -0.00001 -0.00088
F38 0.00088 -0.00933 -0.01357
F39 0.00234 -0.00300 -0.00136
F40 -0.00326 -0.00060 0.00115
Sb1 -0.07704 0.00000 -0.29939
Ta1 -0.00934 0.00000 0.02388
Bi1 0.00908 0.00000 -0.00568
Bi2 0.00117 0.00000 0.00458
Bi3 0.00313 0.00015 -0.00706
Bi4 0.00313 -0.00015 -0.00706
Bi5 -0.00146 0.00053 0.00420
Bi6 -0.00146 -0.00053 0.00420

F28 moved by 0.00831 -0.01248 0.00000; energy -123250.368533
F1 -0.00101 -0.00130 0.00018
F2 0.01231 -0.00857 0.00373
F3 -0.00079 -0.00161 -0.00674
F4 -0.00014 -0.00050 -0.00027
F5 0.00104 -0.00008 0.00105
F6 -0.00103 0.00096 0.00020
F7 0.00120 -0.00676 -0.00026
F8 -0.00040 -0.00022 0.00106
F9 0.00283 0.00078 -0.00322
F10 -0.00049 0.00024 -0.00042
F11 -0.00047 0.00001 -0.00015
F12 -0.00121 0.00049 0.00134
F13 -0.00064 -0.00068 -0.00052
F14 0.00044 -0.00071 -0.00086
F15 0.00045 -0.00008 -0.00001
F16 0.00158 -0.00024 -0.00023
F17 -0.00123 -0.00170 0.00029
F18 -0.00060 0.00063 -0.00014
F19 0.00027 -0.00082 -0.00027
F20 0.00107 0.00043 -0.00143
F21 -0.00213 0.00126 -0.00046
F22 -0.00039 0.00028 0.00005
F23 0.00175 -0.00145 -0.00037
F24 -0.00277 -0.00014 0.00525
F25 0.00071 -0.00004 -0.00169
F26 -0.00047 0.00001 -0.00207
F27 -0.00031 -0.00004 -0.00040
F28 -0.03241 0.02354 -0.03174
F29 0.00022 -0.00016 0.00029
F30 0.00029 -0.00015 0.00030
F31 0.00532 -0.00034 -0.00205
F32 0.00113 0.00043 0.00000
F33 -0.00070 -0.00017 0.00023
F34 -0.00106 0.00138 0.00022
F35 -0.00062 -0.00754 -0.00190
F36 0.00192 -0.00097 -0.00105
F37 -0.00061 -0.00152 -0.00019
F38 -0.00052 0.00110 -0.00036
F39 0.00061 -0.00156 0.00034
F40 -0.00031 -0.00013 0.00088
Sb1 0.00076 -0.00008 0.00483
Ta1 0.00096 0.00189 0.00085
Bi1 0.00152 0.00086 -0.00165
Bi2 -0.00646 0.00898 0.00420
Bi3 0.00237 -0.00283 0.00167
Bi4 -0.00003 0.00157 -0.00070
Bi5 -0.00392 0.00255 0.00046
Bi6 0.02201 -0.00690 0.03172

F28 moved by -0.00831 0.01248 0.00000; energy -123250.368525
F1 -0.00082 -0.00066 -0.00004
F2 -0.01331 0.00838 -0.00435
F3 0.00164 0.00146 0.00727
F4 -0.00069 -0.00082 -0.00035
F5 -0.00055 0.00038 -0.00116
F6 0.00072 -0.00114 0.00103
F7 -0.00191 0.00748 0.00002
F8 -0.00049 -0.00016 0.00101
F9 -0.00227 -0.00104 0.00310
F10 -0.00029 -0.00020 -0.00026
F11 -0.00031 -0.00033 0.00013
F12 0.00039 0.00084 -0.00198
F13 0.00047 -0.00001 -0.00020
F14 -0.00143 0.00071 -0.00116
F15 0.00034 0.00008 0.00000
F16 0.00185 0.00024 -0.00062
F17 -0.00019 -0.00044 0.00006
F18 -0.00124 0.00133 0.00029
F19 -0.00096 0.00039 0.00003
F20 0.00101 0.00064 0.00166
F21 0.00320 -0.00193 -0.00022
F22 -0.00039 0.00004 -0.00007
F23 0.00033 0.00038 0.00062
F24 0.00343 0.00223 -0.00446
F25 0.00145 0.00004 -0.00147
F26 -0.00022 -0.00001 -0.00197
F27 -0.00047 0.00000 -0.00028
F28 0.03324 -0.02406 0.03301
F29 -0.00051 0.00035 0.00095
F30 -0.00043 0.00073 -0.00054
F31 -0.00433 0.00100 0.00147
F32 -0.00030 -0.00024 0.00037
F33 -0.00108 0.00016 -0.00033
F34 -0.00035 0.00075 0.00014
F35 0.00296 0.00727 0.00417
F36 0.00026 0.00096 -0.00064
F37 -0.00076 0.00149 -0.00061
F38 0.00037 -0.00044 -0.00036
F39 0.00006 -0.00048 0.00043
F40 -0.00058 0.00051 0.00118
Sb1 -0.00390 0.00007 -0.00127
Ta1 -0.00417 -0.00190 0.00215
Bi1 0.00276 -0.00085 -0.00142
Bi2 0.00874 -0.00895 -0.00089
Bi3 -0.00060 0.00031 -0.00161
Bi4 0.00181 0.00096 0.00077
Bi5 0.00229 -0.00192 -0.00032
Bi6 -0.02482 0.00645 -0.03329

F28 moved by 0.00831 0.01248 0.00000; energy -123250.368283
F1 -0.00130 -0.00132 0.00023
F2 -0.00272 -0.00140 -0.00112
F3 -0.00085 -0.00130 0.00283
F4 -0.00017 -0.00057 -0.00029
F5 0.00046 -0.00004 0.00015
F6 -0.00047 -0.00156 0.00148
F7 -0.00216 0.00590 -0.00013
F8 -0.00040 -0.00006 0.00111
F9 0.00251 -0.00077 -0.00315
F10 -0.00047 -0.00016 -0.00010
F11 -0.00032 -0.00005 -0.00009
F12 -0.00091 0.00104 -0.00188
F13 0.00092 0.00086 -0.00039
F14 -0.00135 0.00016 -0.00165
F15 0.00046 0.00005 -0.00001
F16 0.00196 0.00050 -0.00069
F17 0.00035 0.00076 0.00024
F18 -0.00087 0.00074 -0.00008
F19 -0.00016 0.00037 -0.00018
F20 -0.00031 0.00017 0.00232
F21 0.00712 0.00227 0.00737
F22 -0.00028 -0.00001 0.00017
F23 0.00050 0.00033 0.00073
F24 0.00277 0.00613 -0.00983
F25 0.00174 0.00098 -0.00158
F26 -0.00018 0.00028 -0.00161
F27 -0.00034 0.00002 -0.00012
F28 -0.06224 -0.04302 -0.09558
F29 -0.00050 -0.00017 0.00023
F30 0.00091 0.00031 -0.00002
F31 0.00386 -0.00149 -0.00181
F32 0.00162 0.00009 0.00025
F33 -0.00106 0.00003 -0.00005
F34 -0.00037 0.00126 0.00010
F35 0.00199 0.00887 0.00446
F36 0.00096 0.00043 -0.00048
F37 -0.00178 -0.00072 -0.00026
F38 0.00270 0.00211 0.00227
F39 0.00047 0.00014 0.00074
F40 -0.00063 0.00045 0.00129
Sb1 -0.00401 -0.00424 -0.00377
Ta1 -0.00616 -0.00650 0.00257
Bi1 0.00258 -0.00026 -0.00189
Bi2 0.00383 -0.00194 0.00193
Bi3 0.00327 0.00038 0.00052
Bi4 0.00069 0.00135 -0.00089
Bi5 -0.00320 0.00163 0.00061
Bi6 0.05154 0.02804 0.09610

F28 moved by -0.00831 -0.01248 0.00000; energy -123250.368286
F1 -0.00053 -0.00064 -0.00008
F2 0.00131 0.00144 0.00026
F3 0.00162 0.00113 -0.00242
F4 -0.00066 -0.00076 -0.00033
F5 0.00007 0.00032 -0.00024
F6 0.00014 0.00137 -0.00027
F7 0.00142 -0.00523 -0.00010
F8 -0.00049 -0.00033 0.00096
F9 -0.00196 0.00047 0.00304
F10 -0.00031 0.00021 -0.00058
F11 -0.00046 -0.00027 0.00008
F12 0.00008 0.00030 0.00125
F13 -0.00109 -0.00154 -0.00034
F14 0.00037 -0.00015 -0.00036
F15 0.00033 -0.00006 0.00001
F16 0.00147 -0.00050 -0.00014
F17 -0.00177 -0.00289 0.00013
F18 -0.00096 0.00122 0.00023
F19 -0.00055 -0.00081 -0.00006
F20 0.00241 0.00092 -0.00210
F21 -0.00574 -0.00278 -0.00778
F22 -0.00050 0.00033 -0.00018
F23 0.00158 -0.00141 -0.00049
F24 -0.00211 -0.00414 0.01078
F25 0.00041 -0.00097 -0.00158
F26 -0.00052 -0.00028 -0.00243
F27 -0.00044 -0.00006 -0.00055
F28 0.06220 0.04372 0.09392
F29 0.00020 0.00037 0.00101
F30 -0.00105 0.00026 -0.00022
F31 -0.00280 0.00218 0.00120
F32 -0.00077 0.00009 0.00013
F33 -0.00071 -0.00003 -0.00005
F34 -0.00105 0.00087 0.00026
F35 0.00042 -0.00921 -0.00221
F36 0.00121 -0.00043 -0.00123
F37 0.00043 0.00071 -0.00055
F38 -0.00297 -0.00146 -0.00306
F39 0.00021 -0.00219 0.00004
F40 -0.00026 -0.00007 0.00077
Sb1 0.00093 0.00421 0.00737
Ta1 0.00298 0.00649 0.00037
Bi1 0.00170 0.00027 -0.00118
Bi2 -0.00151 0.00191 0.00135
Bi3 -0.00148 -0.00295 -0.00049
Bi4 0.00108 0.00118 0.00096
Bi5 0.00150 -0.00100 -0.00046
Bi6 -0.05338 -0.02977 -0.09465

F28 moved by -0.00269 0.00000 0.01476; energy -123250.366977
F1 -0.00141 -0.00171 0.00079
F2 0.00280 -0.00276 -0.00323
F3 0.00177 0.00304 0.00486
F4 -0.00032 -0.00065 -0.00010
F5 0.00121 -0.00035 0.00079
F6 0.00047 -0.00079 0.00013
F7 0.00015 -0.00031 -0.00160
F8 -0.00045 -0.00008 0.00152
F9 -0.00600 -0.00023 0.00456
F10 -0.00020 0.00025 0.00186
F11 -0.00103 -0.00063 0.00111
F12 -0.00160 -0.00199 0.00574
F13 0.00015 0.00021 -0.00056
F14 -0.00091 0.00009 -0.00206
F15 0.00047 -0.00001 0.00049
F16 0.00193 -0.00053 0.00179
F17 -0.00083 -0.00149 0.00089
F18 -0.00200 0.00221 0.00112
F19 -0.00033 -0.00037 -0.00078
F20 0.00074 0.00341 0.00454
F21 0.00089 -0.00113 -0.00211
F22 0.00002 -0.00005 0.00068
F23 0.00059 0.00021 0.00060
F24 -0.00547 -0.00922 0.01029
F25 0.00054 0.00006 -0.00288
F26 0.00001 0.00042 -0.00071
F27 -0.00026 -0.00020 0.00061
F28 -0.10205 -0.03529 -0.26968
F29 -0.00076 0.00016 0.00091
F30 0.00018 0.00054 -0.00119
F31 -0.00313 0.00081 -0.00010
F32 0.00074 0.00002 0.00022
F33 -0.00063 0.00010 0.00092
F34 -0.00156 0.00152 0.00079
F35 0.00153 0.00388 0.00042
F36 0.00101 0.00041 -0.00189
F37 -0.00062 0.00046 -0.00125
F38 0.00250 0.00282 0.00144
F39 0.00123 -0.00198 0.00015
F40 -0.00072 0.00048 0.00214
Sb1 -0.00433 -0.00813 -0.00188
Ta1 0.00380 0.00478 -0.00192
Bi1 0.00299 -0.00071 -0.00518
Bi2 -0.00009 0.00080 0.00770
Bi3 0.00605 -0.00098 -0.01304
Bi4 -0.00034 0.00212 -0.00324
Bi5 -0.00060 0.00011 0.00206
Bi6 0.10386 0.04065 0.25431

F28 moved by 0.00269 0.00000 -0.01476; energy -123250.367045
F1 -0.00043 -0.00025 -0.00064
F2 -0.00412 0.00270 0.00230
F3 -0.00106 -0.00295 -0.00428
F4 -0.00050 -0.00067 -0.00051
F5 -0.00070 0.00064 -0.00087
F6 -0.00083 0.00066 0.00089
F7 -0.00083 0.00067 0.00135
F8 -0.00044 -0.00031 0.00055
F9 0.00669 -0.00005 -0.00467
F10 -0.00058 -0.00021 -0.00253
F11 0.00026 0.00031 -0.00112
F12 0.00078 0.00345 -0.00655
F13 -0.00031 -0.00088 -0.00016
F14 -0.00006 -0.00009 0.00006
F15 0.00032 0.00001 -0.00049
F16 0.00150 0.00053 -0.00262
F17 -0.00059 -0.00065 -0.00052
F18 0.00017 -0.00026 -0.00097
F19 -0.00036 -0.00009 0.00055
F20 0.00134 -0.00246 -0.00444
F21 0.00028 0.00056 0.00133
F22 -0.00080 0.00037 -0.00069
F23 0.00149 -0.00128 -0.00034
F24 0.00592 0.01085 -0.00918
F25 0.00160 -0.00006 -0.00032
F26 -0.00070 -0.00042 -0.00332
F27 -0.00052 0.00016 -0.00129
F28 0.09304 0.03217 0.25463
F29 0.00045 0.00003 0.00031
F30 -0.00031 0.00003 0.00095
F31 0.00417 -0.00017 -0.00055
F32 0.00012 0.00017 0.00014
F33 -0.00114 -0.00010 -0.00102
F34 0.00012 0.00062 -0.00043
F35 0.00088 -0.00383 0.00199
F36 0.00116 -0.00040 0.00015
F37 -0.00074 -0.00049 0.00043
F38 -0.00271 -0.00218 -0.00216
F39 -0.00054 -0.00009 0.00061
F40 -0.00018 -0.00008 -0.00007
Sb1 0.00121 0.00818 0.00535
Ta1 -0.00689 -0.00471 0.00493
Bi1 0.00129 0.00070 0.00210
Bi2 0.00236 -0.00078 -0.00436
Bi3 -0.00432 -0.00156 0.01315
Bi4 0.00213 0.00040 0.00328
Bi5 -0.00109 0.00057 -0.00186
Bi6 -0.09650 -0.03873 -0.23911

F33 moved by 0.00831 -0.01248 0.00000; energy -123250.368339
F1 -0.00453 -0.00313 0.00428
F2 -0.00226 0.00049 0.00204
F3 0.00153 -0.00113 0.00005
F4 -0.00076 -0.00082 -0.00019
F5 0.00013 -0.00005 0.00031
F6 0.00104 -0.00950 0.00395
F7 -0.00022 0.00005 -0.00026
F8 -0.00339 0.00151 0.00039
F9 0.00048 -0.00062 -0.00030
F10 0.00006 -0.00096 -0.00053
F11 0.00005 -0.00134 0.00030
F12 -0.00002 -0.00020 0.00017
F13 -0.00005 -0.00031 -0.00017
F14 -0.00055 0.00025 -0.00085
F15 -0.00029 0.00100 0.00085
F16 0.00914 0.00101 -0.00024
F17 0.00022 -0.00040 -0.00007
F18 0.00155 -0.00457 -0.00898
F19 -0.00045 -0.00003 -0.00027
F20 0.00168 0.00084 -0.00007
F21 0.00035 -0.00078 0.00016
F22 -0.00045 -0.00002 0.00016
F23 0.00057 -0.00009 0.00033
F24 0.00314 0.00021 0.00196
F25 0.00160 0.00009 -0.00068
F26 0.00015 0.00014 -0.00178
F27 -0.00077 0.00012 -0.00055
F28 0.00004 -0.00050 -0.00004
F29 -0.00226 -0.00747 -0.00250
F30 -0.00016 0.00031 0.00009
F31 0.00081 -0.00003 -0.00061
F32 -0.00030 -0.00023 0.00003
F33 -0.06521 0.03184 -0.07284
F34 0.00008 0.00040 0.00005
F35 0.00131 0.00012 0.00145
F36 0.00396 0.00086 -0.00460
F37 -0.00072 0.00009 -0.00195
F38 0.00008 0.00027 -0.00021
F39 -0.00013 0.00048 0.00092
F40 0.00622 -0.00208 0.00858
Sb1 -0.00234 -0.00067 0.00093
Ta1 -0.00714 -0.00151 -0.00130
Bi1 0.05561 -0.01297 0.07240
Bi2 0.00328 -0.00168 0.00255
Bi3 -0.00287 0.00523 0.00016
Bi4 0.00354 0.00306 -0.00097
Bi5 0.00148 -0.00060 0.00252
Bi6 -0.00324 0.00331 -0.00467

F33 moved by -0.00831 0.01248 0.00000; energy -123250.368348
F1 0.00266 0.00120 -0.00412
F2 0.00093 -0.00048 -0.00288
F3 -0.00070 0.00095 0.00032
F4 -0.00006 -0.00051 -0.00044
F5 0.00039 0.00033 -0.00040
F6 -0.00134 0.00966 -0.00278
F7 -0.00049 0.00040 0.00003
F8 0.00250 -0.00187 0.00162
F9 0.00004 0.00034 0.00021
F10 -0.00084 0.00100 -0.00015
F11 -0.00082 0.00102 -0.00032
F12 -0.00081 0.00152 -0.00079
F13 -0.00011 -0.00036 -0.00056
F14 -0.00043 -0.00025 -0.00116
F15 0.00108 -0.00099 -0.00089
F16 -0.00583 -0.00106 -0.00056
F17 -0.00164 -0.00174 0.00043
F18 -0.00340 0.00658 0.00928
F19 -0.00025 -0.00042 0.00004
F20 0.00039 0.00023 0.00032
F21 0.00073 0.00012 -0.00080
F22 -0.00033 0.00033 -0.00018
F23 0.00152 -0.00099 -0.00009
F24 -0.00256 0.00187 -0.00124
F25 0.00054 -0.00010 -0.00249
F26 -0.00085 -0.00013 -0.00226
F27 -0.00001 -0.00017 -0.00013
F28 -0.00018 -0.00007 -0.00020
F29 0.00190 0.00742 0.00368
F30 0.00003 0.00026 -0.00033
F31 0.00027 0.00070 -0.00002
F32 0.00114 0.00041 0.00035
F33 0.06400 -0.03289 0.07238
F34 -0.00151 0.00174 0.00031
F35 0.00108 -0.00012 0.00089
F36 -0.00175 -0.00083 0.00285
F37 -0.00064 -0.00011 0.00112
F38 -0.00024 0.00041 -0.00051
F39 0.00082 -0.00255 -0.00014
F40 -0.00683 0.00233 -0.00630
Sb1 -0.00078 0.00067 0.00265
Ta1 0.00398 0.00150 0.00427
Bi1 -0.05189 0.01393 -0.07521
Bi2 -0.00100 0.00170 0.00073
Bi3 0.00464 -0.00774 -0.00010
Bi4 -0.00179 -0.00053 0.00107
Bi5 -0.00317 0.00121 -0.00238
Bi6 0.00160 -0.00394 0.00486

F33 moved by -0.00269 0.00000 0.01476; energy -123250.367222
F1 -0.00672 -0.01154 0.00940
F2 -0.00094 -0.00319 0.00478
F3 0.00047 -0.00018 -0.00008
F4 -0.00044 -0.00039 0.00026
F5 0.00013 -0.00012 0.00168
F6 0.00030 -0.00300 -0.00043
F7 -0.00073 0.00078 0.00087
F8 0.00020 -0.00054 -0.00037
F9 0.00013 0.00012 0.00168
F10 -0.00087 -0.00026 -0.00137
F11 -0.00023 -0.00009 0.00015
F12 -0.00044 0.00039 0.00026
F13 0.00006 -0.00026 0.00029
F14 -0.00020 0.00000 0.00081
F15 0.00015 0.00000 -0.00052
F16 -0.00222 0.00000 -0.00252
F17 -0.00016 -0.00050 -0.00060
F18 -0.00672 0.01154 0.00940
F19 -0.00073 -0.00078 0.00087
F20 0.00007 -0.00024 0.00090
F21 0.00044 -0.00062 0.00003
F22 -0.00023 0.00009 0.00015
F23 0.00007 0.00024 0.00090
F24 0.00325 -0.00002 0.00103
F25 0.00113 0.00000 -0.00184
F26 0.00000 0.00000 -0.00164
F27 -0.00087 0.00026 -0.00137
F28 0.00018 -0.00041 0.00085
F29 0.00030 0.00300 -0.00043
F30 0.00018 0.00041 0.00085
F31 0.00044 0.00062 0.00003
F32 0.00047 0.00018 -0.00008
F33 -0.11350 0.00000 -0.23815
F34 -0.00016 0.00050 -0.00060
F35 0.00170 0.00000 0.00257
F36 -0.00571 0.00000 0.00441
F37 -0.00094 0.00319 0.00478
F38 0.00006 0.00026 0.00029
F39 0.00325 0.00002 0.00103
F40 0.00020 0.00054 -0.00037
Sb1 -0.00155 0.00000 -0.00216
Ta1 -0.00688 0.00000 0.00641
Bi1 0.12690 0.00000 0.21750
Bi2 0.00497 0.00000 -0.00981
Bi3 0.00562 -0.00487 -0.00245
Bi4 0.00562 0.00487 -0.00245
Bi5 -0.00302 -0.00551 -0.00246
Bi6 -0.00302 0.00551 -0.00246

F33 moved by 0.00269 0.00000 -0.01476; energy -123250.367267
F1 0.00465 0.00918 -0.00892
F2 -0.00041 0.00334 -0.00578
F3 0.00038 -0.00001 0.00046
F4 -0.00038 -0.00093 -0.00089
F5 0.00039 0.00039 -0.00174
F6 -0.00059 0.00273 0.00173
F7 0.00003 -0.00033 -0.00110
F8 -0.00102 0.00026 0.00231
F9 0.00039 -0.00039 -0.00174
F10 0.00008 0.00030 0.00066
F11 -0.00055 -0.00022 -0.00018
F12 -0.00038 0.00093 -0.00089
F13 -0.00022 -0.00042 -0.00101
F14 -0.00078 0.00000 -0.00281
F15 0.00063 0.00000 0.00029
F16 0.00570 0.00000 0.00170
F17 -0.00125 -0.00162 0.00096
F18 0.00465 -0.00918 -0.00892
F19 0.00003 0.00033 -0.00110
F20 0.00199 0.00131 -0.00065
F21 0.00063 -0.00004 -0.00065
F22 -0.00055 0.00022 -0.00018
F23 0.00199 -0.00131 -0.00065
F24 -0.00260 0.00209 -0.00025
F25 0.00102 0.00000 -0.00129
F26 -0.00070 0.00000 -0.00241
F27 0.00008 -0.00030 0.00066
F28 -0.00032 -0.00016 -0.00109
F29 -0.00059 -0.00273 0.00173
F30 -0.00032 0.00016 -0.00109
F31 0.00063 0.00004 -0.00065
F32 0.00038 0.00001 0.00046
F33 0.10266 0.00000 0.22662
F34 -0.00125 0.00162 0.00096
F35 0.00069 0.00000 -0.00023
F36 0.00806 0.00000 -0.00616
F37 -0.00041 -0.00334 -0.00578
F38 -0.00022 0.00042 -0.00101
F39 -0.00260 -0.00209 -0.00025
F40 -0.00102 -0.00026 0.00231
Sb1 -0.00158 0.00000 0.00572
Ta1 0.00363 0.00000 -0.00356
Bi1 -0.11343 0.00000 -0.20891
Bi2 -0.00273 0.00000 0.01312
Bi3 -0.00377 0.00228 0.00254
Bi4 -0.00377 -0.00228 0.00254
Bi5 0.00136 0.00618 0.00254
Bi6 0.00136 -0.00618 0.00254

F35 moved by 0.00831 -0.01248 0.00000; energy -123250.368227
F1 -0.00004 -0.00057 -0.00026
F2 -0.00151 0.00188 0.00032
F3 0.00073 -0.00054 -0.00010
F4 -0.00003 -0.00184 -0.00016
F5 0.00080 -0.00094 -0.00039
F6 -0.00027 -0.00008 0.00086
F7 0.00043 -0.00031 -0.00011
F8 -0.00034 -0.00022 0.00125
F9 -0.00022 -0.00008 -0.00032
F10 -0.00057 -0.00028 0.00009
F11 -0.00081 -0.00033 0.00011
F12 -0.00052 0.00036 -0.00018
F13 -0.00379 0.00326 -0.00126
F14 0.00601 0.00094 -0.00158
F15 0.00096 0.00013 0.00020
F16 0.00127 0.00041 -0.00070
F17 -0.00078 -0.00078 0.00010
F18 -0.00155 0.00147 0.00028
F19 0.00033 0.00004 -0.00021
F20 -0.00486 -0.00332 0.00804
F21 -0.00023 -0.00069 -0.00044
F22 0.00020 -0.00096 0.00048
F23 0.00399 -0.00874 -0.01496
F24 0.00044 0.00136 -0.00067
F25 0.00315 0.00086 -0.00558
F26 -0.00084 0.00140 0.00017
F27 -0.00010 -0.00060 -0.00071
F28 -0.00177 -0.00752 -0.00349
F29 -0.00003 -0.00012 0.00078
F30 0.00064 -0.00896 0.00350
F31 0.00169 -0.00071 -0.00038
F32 0.00020 -0.00040 0.00067
F33 -0.00077 0.00012 0.00026
F34 -0.00070 0.00109 0.00023
F35 -0.07621 0.04433 -0.08458
F36 0.00138 0.00006 -0.00078
F37 0.00252 -0.00125 0.00176
F38 0.01316 -0.00578 0.01164
F39 -0.00122 -0.00026 0.00233
F40 -0.00024 0.00014 0.00119
Sb1 0.06206 -0.02155 0.08481
Ta1 0.00087 -0.00233 0.00300
Bi1 0.00102 -0.00076 -0.00240
Bi2 -0.00386 -0.00163 -0.00022
Bi3 0.00437 0.00142 -0.00104
Bi4 -0.00393 0.00883 0.00078
Bi5 -0.00286 0.00432 -0.00501
Bi6 0.00184 -0.00086 0.00266

F35 moved by -0.00831 0.01248 0.00000; energy -123250.368213
F1 -0.00179 -0.00138 0.00040
F2 0.00014 -0.00186 -0.00113
F3 0.00012 0.00035 0.00048
F4 -0.00081 0.00052 -0.00046
F5 -0.00028 0.00122 0.00030
F6 -0.00004 -0.00012 0.00037
F7 -0.00112 0.00076 -0.00013
F8 -0.00055 -0.00017 0.00082
F9 0.00073 -0.00020 0.00023
F10 -0.00021 0.00032 -0.00076
F11 0.00003 0.00001 -0.00012
F12 -0.00030 0.00096 -0.00044
F13 0.00369 -0.00390 0.00062
F14 -0.00687 -0.00090 -0.00047
F15 -0.00016 -0.00013 -0.00021
F16 0.00216 -0.00041 -0.00013
F17 -0.00064 -0.00136 0.00026
F18 -0.00029 0.00050 -0.00013
F19 -0.00103 -0.00050 -0.00003
F20 0.00697 0.00431 -0.00779
F21 0.00130 0.00002 -0.00019
F22 -0.00097 0.00128 -0.00050
F23 -0.00193 0.00764 0.01497
F24 0.00024 0.00069 0.00146
F25 -0.00103 -0.00088 0.00243
F26 0.00016 -0.00141 -0.00417
F27 -0.00069 0.00056 0.00003
F28 0.00168 0.00721 0.00330
F29 -0.00027 0.00031 0.00046
F30 -0.00080 0.00919 -0.00366
F31 -0.00060 0.00137 -0.00025
F32 0.00064 0.00058 -0.00029
F33 -0.00100 -0.00012 -0.00035
F34 -0.00072 0.00104 0.00013
F35 0.07806 -0.04319 0.08748
F36 0.00079 -0.00006 -0.00094
F37 -0.00376 0.00119 -0.00250
F38 -0.01379 0.00667 -0.01273
F39 0.00188 -0.00179 -0.00153
F40 -0.00064 0.00025 0.00088
Sb1 -0.06447 0.02038 -0.08151
Ta1 -0.00403 0.00232 -0.00003
Bi1 0.00326 0.00076 -0.00069
Bi2 0.00610 0.00162 0.00353
Bi3 -0.00256 -0.00393 0.00108
Bi4 0.00574 -0.00634 -0.00070
Bi5 0.00119 -0.00366 0.00511
Bi6 -0.00349 0.00025 -0.00251

F35 moved by -0.00269 0.00000 0.01476; energy -123250.366881
F1 -0.00219 -0.00185 0.00087
F2 0.00263 0.00121 0.00054
F3 0.00032 0.00022 0.00061
F4 -0.00035 -0.00029 -0.00033
F5 -0.00028 -0.00003 -0.00127
F6 0.00011 0.00001 0.00172
F7 -0.00019 0.00015 -0.00082
F8 -0.00026 -0.00010 0.00166
F9 -0.00028 0.00003 -0.00127
F10 -0.00057 -0.00041 0.00152
F11 -0.00030 0.00020 0.00049
F12 -0.00035 0.00029 -0.00033
F13 0.00341 0.00159 -0.00259
F14 -0.00344 0.00000 -0.00296
F15 0.00071 0.00000 0.00018
F16 0.00305 0.00000 0.00350
F17 -0.00162 -0.00219 0.00145
F18 -0.00219 0.00185 0.00087
F19 -0.00019 -0.00015 -0.00082
F20 -0.00758 -0.01677 0.01653
F21 0.00055 -0.00025 -0.00047
F22 -0.00030 -0.00020 0.00049
F23 -0.00758 0.01677 0.01653
F24 -0.00025 0.00335 0.00447
F25 -0.00473 0.00000 0.00590
F26 0.00072 0.00000 0.00095
F27 -0.00057 0.00041 0.00152
F28 0.00035 0.00318 -0.00092
F29 0.00011 -0.00001 0.00172
F30 0.00035 -0.00318 -0.00092
F31 0.00055 0.00025 -0.00047
F32 0.00032 -0.00022 0.00061
F33 -0.00042 0.00000 0.00134
F34 -0.00162 0.00219 0.00145
F35 -0.12104 0.00000 -0.28272
F36 0.00128 0.00000 -0.00061
F37 0.00263 -0.00121 0.00054
F38 0.00341 -0.00159 -0.00259
F39 -0.00025 -0.00335 0.00447
F40 -0.00026 0.00010 0.00166
Sb1 0.12922 0.00000 0.25226
Ta1 0.00192 0.00000 -0.01424
Bi1 0.00214 0.00000 -0.00535
Bi2 -0.00463 0.00000 0.00563
Bi3 0.00675 0.00406 -0.00228
Bi4 0.00675 -0.00406 -0.00228
Bi5 -0.00293 0.00657 -0.00314
Bi6 -0.00293 -0.00657 -0.00314

F35 moved by 0.00269 0.00000 -0.01476; energy -123250.366787
F1 0.00037 -0.00009 -0.00072
F2 -0.00393 -0.00117 -0.00136
F3 0.00053 -0.00041 -0.00024
F4 -0.00048 -0.00105 -0.00029
F5 0.00081 0.00031 0.00121
F6 -0.00041 -0.00020 -0.00049
F7 -0.00051 0.00030 0.00057
F8 -0.00064 -0.00029 0.00041
F9 0.00081 -0.00031 0.00121
F10 -0.00021 0.00047 -0.00222
F11 -0.00048 -0.00052 -0.00050
F12 -0.00048 0.00105 -0.00029
F13 -0.00357 -0.00231 0.00205
F14 0.00244 0.00000 0.00095
F15 0.00009 0.00000 -0.00017
F16 0.00038 0.00000 -0.00433
F17 0.00019 0.00005 -0.00109
F18 0.00037 0.00009 -0.00072
F19 -0.00051 -0.00030 0.00057
F20 0.00991 0.01843 -0.01683
F21 0.00051 -0.00042 -0.00017
F22 -0.00048 0.00052 -0.00050
F23 0.00991 -0.01843 -0.01683
F24 0.00091 -0.00120 -0.00357
F25 0.00670 0.00000 -0.00900
F26 -0.00142 0.00000 -0.00488
F27 -0.00021 -0.00047 -0.00222
F28 -0.00050 -0.00380 0.00061
F29 -0.00041 0.00020 -0.00049
F30 -0.00050 0.00380 0.00061
F31 0.00051 0.00042 -0.00017
F32 0.00053 0.00041 -0.00024
F33 -0.00135 0.00000 -0.00144
F34 0.00019 -0.00005 -0.00109
F35 0.13473 0.00000 0.30048
F36 0.00089 0.00000 -0.00112
F37 -0.00393 0.00117 -0.00136
F38 -0.00357 0.00231 0.00205
F39 0.00091 0.00120 -0.00357
F40 -0.00064 0.00029 0.00041
Sb1 -0.14391 0.00000 -0.26375
Ta1 -0.00503 0.00000 0.01716
Bi1 0.00213 0.00000 0.00226
Bi2 0.00692 0.00000 -0.00223
Bi3 -0.00504 -0.00668 0.00231
Bi4 -0.00504 0.00668 0.00231
Bi5 0.00125 -0.00586 0.00335
Bi6 0.00125 0.00586 0.00335

F36 moved by 0.00831 -0.01248 0.00000; energy -123250.368513
F1 -0.00082 -0.00073 -0.00006
F2 0.01103 -0.00867 0.00335
F3 0.00192 -0.00680 -0.00016
F4 -0.00061 -0.00088 -0.00012
F5 0.00011 0.00011 -0.00016
F6 0.00072 -0.00088 0.00070
F7 -0.00166 -0.00129 -0.00924
F8 -0.00083 -0.00042 -0.00010
F9 0.00048 -0.00032 0.00038
F10 -0.00031 -0.00003 -0.00024
F11 -0.00035 -0.00032 0.00009
F12 -0.00024 0.00040 -0.00038
F13 0.00017 -0.00027 -0.00042
F14 -0.00109 0.00093 -0.00120
F15 0.00031 0.00017 0.00014
F16 0.00265 0.00006 0.00035
F17 0.00359 -0.00167 0.00185
F18 -0.00066 0.00072 -0.00006
F19 -0.00198 0.00105 0.00410
F20 0.00108 0.00056 0.00021
F21 0.00112 -0.00159 -0.00046
F22 -0.00049 0.00020 -0.00001
F23 0.00120 -0.00068 0.00016
F24 0.00174 0.00138 -0.00011
F25 0.00394 0.00043 -0.00138
F26 -0.00029 0.00006 -0.00175
F27 -0.00034 -0.00012 -0.00028
F28 0.00068 -0.00130 -0.00038
F29 -0.00072 -0.00011 0.00017
F30 -0.00012 -0.00010 0.00017
F31 -0.00016 0.00037 -0.00043
F32 -0.00126 -0.00508 0.00029
F33 0.00195 0.00083 -0.00339
F34 -0.00010 0.00202 0.00062
F35 0.00149 0.00005 0.00133
F36 -0.03283 0.02717 -0.04828
F37 -0.00226 0.00143 -0.00057
F38 -0.00017 0.00053 -0.00030
F39 0.00161 -0.00246 -0.00006
F40 -0.00115 0.00013 0.00237
Sb1 -0.00217 -0.00028 0.00140
Ta1 -0.00942 -0.00220 -0.00082
Bi1 0.00427 -0.00147 -0.00052
Bi2 0.02564 -0.01425 0.05030
Bi3 0.00016 -0.00054 -0.00054
Bi4 0.00118 0.00151 -0.00007
Bi5 0.00155 0.00287 0.00027
Bi6 -0.00857 0.00961 0.00318

F36 moved by -0.00831 0.01248 0.00000; energy -123250.368500
F1 -0.00101 -0.00123 0.00021
F2 -0.01273 0.00888 -0.00435
F3 -0.00108 0.00638 0.00053
F4 -0.00022 -0.00045 -0.00050
F5 0.00042 0.00017 0.00007
F6 -0.00102 0.00068 0.00054
F7 0.00096 0.00168 0.00882
F8 -0.00006 0.00005 0.00217
F9 0.00005 0.00004 -0.00047
F10 -0.00047 0.00007 -0.00044
F11 -0.00043 0.00000 -0.00011
F12 -0.00059 0.00092 -0.00024
F13 -0.00034 -0.00041 -0.00030
F14 0.00014 -0.00094 -0.00080
F15 0.00049 -0.00017 -0.00015
F16 0.00079 -0.00006 -0.00118
F17 -0.00489 -0.00052 -0.00141
F18 -0.00117 0.00123 0.00020
F19 0.00135 -0.00149 -0.00436
F20 0.00100 0.00052 0.00004
F21 -0.00005 0.00093 -0.00018
F22 -0.00029 0.00012 -0.00001
F23 0.00088 -0.00040 0.00008
F24 -0.00108 0.00066 0.00089
F25 -0.00176 -0.00042 -0.00181
F26 -0.00040 -0.00006 -0.00228
F27 -0.00044 0.00007 -0.00040
F28 -0.00083 0.00074 0.00011
F29 0.00043 0.00031 0.00106
F30 -0.00001 0.00067 -0.00042
F31 0.00123 0.00029 -0.00020
F32 0.00215 0.00547 0.00008
F33 -0.00377 -0.00086 0.00333
F34 -0.00133 0.00012 -0.00026
F35 0.00090 -0.00006 0.00100
F36 0.03435 -0.02656 0.04555
F37 0.00097 -0.00140 -0.00022
F38 0.00000 0.00015 -0.00042
F39 -0.00092 0.00040 0.00083
F40 0.00025 0.00025 -0.00029
Sb1 -0.00094 0.00029 0.00216
Ta1 0.00621 0.00219 0.00378
Bi1 0.00002 0.00145 -0.00254
Bi2 -0.02261 0.01363 -0.04577
Bi3 0.00162 -0.00200 0.00060
Bi4 0.00060 0.00103 0.00013
Bi5 -0.00327 -0.00226 -0.00007
Bi6 0.00691 -0.01028 -0.00303

F36 moved by -0.00269 0.00000 0.01476; energy -123250.366871
F1 -0.00238 -0.00253 0.00134
F2 0.00266 -0.00268 -0.00331
F3 0.00129 -0.00097 -0.00158
F4 -0.00072 -0.00086 0.00077
F5 0.00049 0.00017 0.00109
F6 -0.00028 0.00009 -0.00041
F7 0.00106 0.00339 0.00589
F8 -0.00143 0.00215 0.00649
F9 0.00049 -0.00017 0.00109
F10 -0.00041 0.00002 0.00014
F11 -0.00044 -0.00041 0.00053
F12 -0.00072 0.00086 0.00077
F13 -0.00053 -0.00066 0.00024
F14 0.00166 0.00000 -0.00043
F15 0.00059 0.00000 0.00288
F16 0.00150 0.00000 -0.00052
F17 0.00277 -0.00120 0.00005
F18 -0.00238 0.00253 0.00134
F19 0.00106 -0.00339 0.00589
F20 0.00096 0.00064 0.00054
F21 0.00048 -0.00001 -0.00139
F22 -0.00044 0.00041 0.00053
F23 0.00096 -0.00064 0.00054
F24 0.00134 0.00177 -0.00063
F25 -0.00072 0.00000 -0.00475
F26 0.00004 0.00000 -0.00069
F27 -0.00041 -0.00002 0.00014
F28 -0.00003 0.00015 -0.00111
F29 -0.00028 -0.00009 -0.00041
F30 -0.00003 -0.00015 -0.00111
F31 0.00048 0.00001 -0.00139
F32 0.00129 0.00097 -0.00158
F33 -0.00853 0.00000 0.00514
F34 0.00277 0.00120 0.00005
F35 0.00124 0.00000 0.00140
F36 -0.06755 0.00000 -0.27191
F37 0.00266 0.00268 -0.00331
F38 -0.00053 0.00066 0.00024
F39 0.00134 -0.00177 -0.00063
F40 -0.00143 -0.00215 0.00649
Sb1 -0.00102 0.00000 -0.00129
Ta1 -0.00913 0.00000 0.00785
Bi1 0.00905 0.00000 -0.01908
Bi2 0.06580 0.00000 0.25783
Bi3 0.00165 -0.00182 -0.00375
Bi4 0.00165 0.00182 -0.00375
Bi5 -0.00294 -0.00025 0.00689
Bi6 -0.00294 0.00025 0.00689

F36 moved by 0.00269 0.00000 -0.01476; energy -123250.366820
F1 0.00053 0.00057 -0.00119
F2 -0.00408 0.00278 0.00264
F3 -0.00047 0.00087 0.00197
F4 -0.00011 -0.00046 -0.00140
F5 0.00003 0.00011 -0.00118
F6 -0.00003 -0.00028 0.00163
F7 -0.00162 -0.00326 -0.00634
F8 0.00053 -0.00243 -0.00427
F9 0.00003 -0.00011 -0.00118
F10 -0.00037 0.00002 -0.00083
F11 -0.00034 0.00009 -0.00055
F12 -0.00011 0.00046 -0.00140
F13 0.00037 -0.00001 -0.00096
F14 -0.00251 0.00000 -0.00137
F15 0.00020 0.00000 -0.00289
F16 0.00191 0.00000 -0.00034
F17 -0.00421 -0.00093 0.00027
F18 0.00053 -0.00057 -0.00119
F19 -0.00162 0.00326 -0.00634
F20 0.00112 0.00044 -0.00029
F21 0.00060 -0.00066 0.00078
F22 -0.00034 -0.00009 -0.00055
F23 0.00112 -0.00044 -0.00029
F24 -0.00068 0.00027 0.00141
F25 0.00283 0.00000 0.00158
F26 -0.00073 0.00000 -0.00335
F27 -0.00037 -0.00002 -0.00083
F28 -0.00011 -0.00073 0.00089
F29 -0.00003 0.00028 0.00163
F30 -0.00011 0.00073 0.00089
F31 0.00060 0.00066 0.00078
F32 -0.00047 -0.00087 0.00197
F33 0.00654 0.00000 -0.00520
F34 -0.00421 0.00093 0.00027
F35 0.00115 0.00000 0.00095
F36 0.07746 0.00000 0.28824
F37 -0.00408 -0.00278 0.00264
F38 0.00037 0.00001 -0.00096
F39 -0.00068 -0.00027 0.00141
F40 0.00053 0.00243 -0.00427
Sb1 -0.00212 0.00000 0.00484
Ta1 0.00615 0.00000 -0.00475
Bi1 -0.00467 0.00000 0.01590
Bi2 -0.07145 0.00000 -0.27284
Bi3 0.00013 -0.00070 0.00384
Bi4 0.00013 0.00070 0.00384
Bi5 0.00130 0.00091 -0.00680
Bi6 0.00130 -0.00091 -0.00680

Sb1 moved by 0.00831 -0.01248 0.00000; energy -123250.363917
F1 -0.01297 -0.00612 0.00462
F2 0.00093 -0.00289 -0.00155
F3 0.00015 0.00083 0.00099
F4 -0.00449 0.01115 -0.00079
F5 -0.00797 0.00941 -0.00235
F6 0.00028 0.00012 0.00055
F7 -0.00214 0.00034 -0.00031
F8 -0.00243 0.00042 -0.00060
F9 0.00349 0.00218 0.00072
F10 0.00175 0.00180 -0.00089
F11 0.00610 0.00559 0.00111
F12 0.00259 0.00278 -0.00081
F13 -0.05195 -0.10374 0.02866
F14 -0.00542 -0.00147 -0.00525
F15 -0.00574 -0.00154 -0.00438
F16 0.00551 -0.00248 0.00465
F17 -0.00014 -0.00263 0.00027
F18 -0.00032 0.00148 -0.00032
F19 -0.00412 -0.00154 0.00085
F20 0.01008 -0.01444 0.00112
F21 0.00318 0.00135 -0.00042
F22 -0.00801 0.01304 -0.00329
F23 0.06356 -0.05607 -0.02295
F24 0.00018 -0.00099 0.00135
F25 0.00332 -0.00251 0.00524
F26 0.03232 -0.02199 0.04975
F27 -0.00456 0.00617 0.00529
F28 0.00303 0.00017 0.00573
F29 -0.00075 0.00101 0.00143
F30 -0.00340 0.00400 -0.00930
F31 -0.00368 0.00462 0.00061
F32 0.00052 0.00194 -0.00067
F33 -0.00167 -0.00067 -0.00019
F34 0.00062 -0.00021 -0.00088
F35 0.06415 -0.02035 0.08969
F36 0.00047 -0.00028 -0.00067
F37 -0.00266 -0.00062 -0.00160
F38 0.21093 -0.26537 -0.08453
F39 0.00332 -0.00427 -0.00156
F40 -0.00163 -0.00103 0.00020
Sb1 -0.35658 0.54260 -0.05590
Ta1 -0.01264 0.00885 -0.00590
Bi1 0.01882 0.00719 0.00462
Bi2 0.01308 0.00512 0.00559
Bi3 -0.02532 -0.02489 0.00477
Bi4 0.06994 -0.08814 -0.01669
Bi5 0.00757 -0.00800 0.00945
Bi6 -0.00729 0.00010 -0.00544

Sb1 moved by -0.00831 0.01248 0.00000; energy -123250.363852
F1 0.01116 0.00422 -0.00448
F2 -0.00224 0.00289 0.00073
F3 0.00068 -0.00101 -0.00062
F4 0.00361 -0.01257 0.00024
F5 0.00856 -0.00915 0.00243
F6 -0.00057 -0.00032 0.00069
F7 0.00142 0.00012 0.00007
F8 0.00156 -0.00078 0.00268
F9 -0.00289 -0.00242 -0.00074
F10 -0.00254 -0.00172 0.00013
F11 -0.00676 -0.00583 -0.00110
F12 -0.00348 -0.00143 0.00019
F13 0.05042 0.10374 -0.02917
F14 0.00438 0.00143 0.00318
F15 0.00665 0.00161 0.00448
F16 -0.00205 0.00245 -0.00547
F17 -0.00127 0.00049 0.00007
F18 -0.00141 0.00041 0.00043
F19 0.00346 0.00111 -0.00111
F20 -0.00816 0.01531 -0.00077
F21 -0.00209 -0.00201 -0.00021
F22 0.00727 -0.01292 0.00341
F23 -0.05166 0.04589 0.01864
F24 0.00050 0.00306 -0.00058
F25 -0.00119 0.00254 -0.00842
F26 -0.03206 0.02128 -0.05248
F27 0.00373 -0.00623 -0.00611
F28 -0.00328 -0.00078 -0.00609
F29 0.00045 -0.00081 -0.00019
F30 0.00320 -0.00334 0.00882
F31 0.00476 -0.00397 -0.00128
F32 0.00034 -0.00174 0.00102
F33 -0.00011 0.00067 0.00007
F34 -0.00205 0.00236 0.00122
F35 -0.06238 0.02158 -0.08708
F36 0.00170 0.00029 -0.00106
F37 0.00127 0.00056 0.00078
F38 -0.23035 0.28955 0.09315
F39 -0.00260 0.00215 0.00231
F40 0.00072 0.00142 0.00186
Sb1 0.36386 -0.55746 0.05293
Ta1 0.00942 -0.00884 0.00893
Bi1 -0.01456 -0.00722 -0.00778
Bi2 -0.01081 -0.00511 -0.00220
Bi3 0.02683 0.02204 -0.00458
Bi4 -0.06793 0.09057 0.01647
Bi5 -0.00921 0.00869 -0.00908
Bi6 0.00566 -0.00076 0.00564

Sb1 moved by -0.00269 0.00000 0.01476; energy -123250.363129
F1 0.00359 0.00168 -0.00143
F2 -0.00406 -0.00005 -0.00168
F3 0.00115 -0.00107 -0.00243
F4 -0.00016 -0.00475 0.00241
F5 0.00385 -0.00219 0.00698
F6 -0.00060 0.00018 -0.00352
F7 0.00160 0.00003 0.00016
F8 -0.00389 -0.00013 -0.00042
F9 0.00385 0.00219 0.00698
F10 0.00017 0.00144 -0.00374
F11 -0.00369 -0.00334 0.00301
F12 -0.00016 0.00475 0.00241
F13 -0.07895 -0.09409 0.06146
F14 -0.00272 0.00000 0.00382
F15 -0.00031 0.00000 0.00571
F16 -0.00289 0.00000 -0.02154
F17 0.00216 0.00154 -0.00706
F18 0.00359 -0.00168 -0.00143
F19 0.00160 -0.00003 0.00016
F20 -0.02721 -0.01969 0.03227
F21 0.00104 0.00050 -0.00195
F22 -0.00369 0.00334 0.00301
F23 -0.02721 0.01969 0.03227
F24 0.00229 0.00174 -0.00629
F25 0.00089 0.00000 -0.03021
F26 0.08570 0.00000 0.30095
F27 0.00017 -0.00144 -0.00374
F28 -0.00231 -0.00491 -0.00364
F29 -0.00060 -0.00018 -0.00352
F30 -0.00231 0.00491 -0.00364
F31 0.00104 -0.00050 -0.00195
F32 0.00115 0.00107 -0.00243
F33 -0.00218 0.00000 -0.00425
F34 0.00216 -0.00154 -0.00706
F35 0.13439 0.00000 0.26519
F36 0.00063 0.00000 -0.00410
F37 -0.00406 0.00005 -0.00168
F38 -0.07895 0.09409 0.06146
F39 0.00229 -0.00174 -0.00629
F40 -0.00389 0.00013 -0.00042
Sb1 0.01628 0.00000 -0.76781
Ta1 -0.00398 0.00000 0.07640
Bi1 0.00941 0.00000 0.00283
Bi2 0.00522 0.00000 0.00093
Bi3 -0.01748 -0.02695 -0.00491
Bi4 -0.01748 0.02695 -0.00491
Bi5 0.00227 -0.00597 0.01681
Bi6 0.00227 0.00597 0.01681

Sb1 moved by 0.00269 0.00000 -0.01476; energy -123250.363015
F1 -0.00536 -0.00356 0.00151
F2 0.00267 0.00009 0.00089
F3 -0.00031 0.00088 0.00281
F4 -0.00071 0.00337 -0.00304
F5 -0.00325 0.00248 -0.00696
F6 0.00029 -0.00037 0.00474
F7 -0.00226 0.00043 -0.00037
F8 0.00303 -0.00025 0.00245
F9 -0.00325 -0.00248 -0.00696
F10 -0.00100 -0.00143 0.00290
F11 0.00295 0.00310 -0.00309
F12 -0.00071 -0.00337 -0.00304
F13 0.07742 0.09122 -0.06340
F14 0.00174 0.00000 -0.00579
F15 0.00111 0.00000 -0.00573
F16 0.00621 0.00000 0.02088
F17 -0.00355 -0.00362 0.00743
F18 -0.00536 0.00356 0.00151
F19 -0.00226 -0.00043 -0.00037
F20 0.03093 0.02249 -0.03232
F21 0.00006 -0.00112 0.00133
F22 0.00295 -0.00310 -0.00309
F23 0.03093 -0.02249 -0.03232
F24 -0.00172 0.00019 0.00707
F25 0.00135 0.00000 0.02656
F26 -0.09628 0.00000 -0.32790
F27 -0.00100 0.00143 0.00290
F28 0.00212 0.00425 0.00339
F29 0.00029 0.00037 0.00474
F30 0.00212 -0.00425 0.00339
F31 0.00006 0.00112 0.00133
F32 -0.00031 -0.00088 0.00281
F33 0.00038 0.00000 0.00410
F34 -0.00355 0.00362 0.00743
F35 -0.12020 0.00000 -0.24745
F36 0.00157 0.00000 0.00240
F37 0.00267 -0.00009 0.00089
F38 0.07742 -0.09122 -0.06340
F39 -0.00172 -0.00019 0.00707
F40 0.00303 0.00025 0.00245
Sb1 -0.02185 0.00000 0.78174
Ta1 0.00093 0.00000 -0.07327
Bi1 -0.00520 0.00000 -0.00571
Bi2 -0.00301 0.00000 0.00222
Bi3 0.01914 0.02439 0.00529
Bi4 0.01914 -0.02439 0.00529
Bi5 -0.00384 0.00654 -0.01667
Bi6 -0.00384 -0.00654 -0.01667

Ta1 moved by 0.00831 -0.01248 0.00000; energy -123250.364112
F1 -0.00354 -0.00100 -0.00157
F2 -0.00111 0.00112 -0.00043
F3 0.00412 0.00249 -0.00010
F4 -0.00049 0.00151 -0.00125
F5 -0.00042 0.00134 0.00096
F6 0.00348 0.00297 0.00190
F7 -0.00160 -0.00135 -0.00115
F8 -0.00539 -0.00201 0.00249
F9 0.00070 0.00018 -0.00043
F10 0.00332 0.00019 0.00570
F11 0.00259 0.00182 -0.00049
F12 -0.00045 0.00158 0.00043
F13 0.00091 -0.00221 0.00046
F14 -0.00148 -0.00068 -0.00130
F15 -0.00038 -0.00046 0.00024
F16 0.07543 -0.00973 0.09918
F17 -0.06489 -0.11535 0.03743
F18 0.00017 -0.00185 -0.00109
F19 -0.00291 0.00049 -0.00207
F20 0.00134 -0.00148 0.00088
F21 0.00740 0.00601 0.00150
F22 -0.00536 0.00548 0.00159
F23 0.00443 -0.00389 -0.00206
F24 0.01722 0.00022 -0.00248
F25 0.02192 -0.01164 0.03504
F26 0.00251 -0.00276 0.00281
F27 -0.00452 0.00454 -0.01008
F28 0.00238 0.00155 -0.00070
F29 -0.00956 0.01098 -0.00253
F30 -0.00456 0.00685 0.00602
F31 -0.00723 0.01452 -0.00459
F32 -0.00449 0.01413 -0.00097
F33 -0.00648 -0.00153 -0.00406
F34 0.24145 -0.30038 -0.10379
F35 0.00367 -0.00234 0.00358
F36 -0.00666 -0.00215 -0.00653
F37 -0.01355 -0.00558 0.00429
F38 0.00120 -0.00021 -0.00105
F39 0.02254 -0.01592 -0.00586
F40 -0.00215 -0.00003 0.00083
Sb1 -0.01262 0.00886 -0.00159
Ta1 -0.34413 0.51739 -0.05175
Bi1 0.01738 0.00656 0.00207
Bi2 0.02039 0.00759 0.00946
Bi3 -0.00670 -0.00109 -0.00457
Bi4 0.01150 -0.01084 0.00997
Bi5 0.07513 -0.09767 -0.01785
Bi6 -0.03051 -0.02624 0.00352

Ta1 moved by -0.00831 0.01248 0.00000; energy -123250.363991
F1 0.00166 -0.00099 0.00170
F2 -0.00018 -0.00114 -0.00040
F3 -0.00333 -0.00266 0.00047
F4 -0.00032 -0.00282 0.00060
F5 0.00094 -0.00106 -0.00104
F6 -0.00372 -0.00315 -0.00062
F7 0.00087 0.00181 0.00090
F8 0.00456 0.00166 -0.00046
F9 -0.00017 -0.00047 0.00035
F10 -0.00422 -0.00019 -0.00650
F11 -0.00336 -0.00214 0.00047
F12 -0.00040 -0.00024 -0.00105
F13 -0.00107 0.00152 -0.00119
F14 0.00049 0.00068 -0.00072
F15 0.00116 0.00046 -0.00026
F16 -0.07342 0.01186 -0.09946
F17 0.06163 0.11456 -0.03660
F18 -0.00196 0.00377 0.00122
F19 0.00220 -0.00090 0.00185
F20 0.00075 0.00257 -0.00061
F21 -0.00620 -0.00662 -0.00209
F22 0.00460 -0.00519 -0.00169
F23 -0.00230 0.00274 0.00229
F24 -0.01719 0.00146 0.00358
F25 -0.01939 0.01177 -0.03549
F26 -0.00322 0.00279 -0.00687
F27 0.00368 -0.00448 0.00913
F28 -0.00252 -0.00209 0.00041
F29 0.00931 -0.01081 0.00397
F30 0.00435 -0.00628 -0.00641
F31 0.00831 -0.01405 0.00414
F32 0.00529 -0.01406 0.00144
F33 0.00464 0.00149 0.00389
F34 -0.26496 0.32963 0.11560
F35 -0.00124 0.00231 -0.00123
F36 0.00896 0.00224 0.00493
F37 0.01220 0.00561 -0.00509
F38 -0.00137 0.00091 0.00031
F39 -0.01496 0.00759 0.00342
F40 0.00122 0.00044 0.00124
Sb1 0.00944 -0.00882 0.00519
Ta1 0.35912 -0.54072 0.04272
Bi1 -0.01305 -0.00658 -0.00505
Bi2 -0.01801 -0.00762 -0.00625
Bi3 0.00850 -0.00145 0.00468
Bi4 -0.00972 0.01341 -0.00966
Bi5 -0.07621 0.09783 0.01748
Bi6 0.02861 0.02542 -0.00325

Ta1 moved by -0.00269 0.00000 0.01476; energy -123250.363371
F1 -0.00496 -0.00043 -0.00172
F2 0.00424 -0.00290 -0.00191
F3 0.00042 0.00439 0.00371
F4 0.00039 0.00045 -0.00347
F5 -0.00023 -0.00013 -0.00502
F6 0.00391 0.00194 0.00971
F7 -0.00508 -0.00001 -0.00210
F8 0.00201 0.00005 0.00126
F9 -0.00023 0.00013 -0.00502
F10 -0.00290 -0.00534 -0.00437
F11 0.00046 0.00108 -0.00224
F12 0.00039 -0.00045 -0.00347
F13 0.00205 0.00072 -0.01131
F14 -0.00226 0.00000 -0.00647
F15 -0.00007 0.00000 -0.00418
F16 0.12983 0.00000 0.21206
F17 -0.09472 -0.11512 0.07049
F18 -0.00496 0.00043 -0.00172
F19 -0.00508 0.00001 -0.00210
F20 0.00272 0.00051 -0.00846
F21 -0.00362 -0.00487 0.00322
F22 0.00046 -0.00108 -0.00224
F23 0.00272 -0.00051 -0.00846
F24 -0.01314 -0.00678 0.02463
F25 0.08368 0.00000 0.31694
F26 0.00183 0.00000 -0.02558
F27 -0.00290 0.00534 -0.00437
F28 0.00063 0.00150 -0.00445
F29 0.00391 -0.00194 0.00971
F30 0.00063 -0.00150 -0.00445
F31 -0.00362 0.00487 0.00322
F32 0.00042 -0.00439 0.00371
F33 -0.00403 0.00000 0.00532
F34 -0.09472 0.11512 0.07049
F35 0.00305 0.00000 -0.01470
F36 -0.00047 0.00000 0.00652
F37 0.00424 0.00290 -0.00191
F38 0.00205 -0.00072 -0.01131
F39 -0.01314 0.00678 0.02463
F40 0.00201 -0.00005 0.00126
Sb1 -0.01102 0.00000 0.07525
Ta1 0.02766 0.00000 -0.73188
Bi1 0.00774 0.00000 -0.00155
Bi2 0.01354 0.00000 0.00754
Bi3 0.00414 0.00701 0.02006
Bi4 0.00414 -0.00701 0.02006
Bi5 -0.02106 0.02706 -0.00767
Bi6 -0.02106 -0.02706 -0.00767

Ta1 moved by 0.00269 0.00000 -0.01476; energy -123250.363243
F1 0.00312 -0.00155 0.00191
F2 -0.00558 0.00287 0.00105
F3 0.00038 -0.00456 -0.00336
F4 -0.00123 -0.00178 0.00287
F5 0.00076 0.00040 0.00496
F6 -0.00415 -0.00215 -0.00840
F7 0.00445 0.00045 0.00183
F8 -0.00288 -0.00044 0.00083
F9 0.00076 -0.00040 0.00496
F10 0.00208 0.00532 0.00369
F11 -0.00122 -0.00136 0.00224
F12 -0.00123 0.00178 0.00287
F13 -0.00223 -0.00134 0.01065
F14 0.00126 0.00000 0.00444
F15 0.00089 0.00000 0.00423
F16 -0.11525 0.00000 -0.20043
F17 0.09158 0.11031 -0.07162
F18 0.00312 0.00155 0.00191
F19 0.00445 -0.00045 0.00183
F20 -0.00078 0.00043 0.00876
F21 0.00475 0.00431 -0.00394
F22 -0.00122 0.00136 0.00224
F23 -0.00078 -0.00043 0.00876
F24 0.01432 0.00937 -0.02391
F25 -0.09109 0.00000 -0.34486
F26 -0.00244 0.00000 0.02102
F27 0.00208 -0.00532 0.00369
F28 -0.00082 -0.00211 0.00408
F29 -0.00415 0.00215 -0.00840
F30 -0.00082 0.00211 0.00408
F31 0.00475 -0.00431 -0.00394
F32 0.00038 0.00456 -0.00336
F33 0.00227 0.00000 -0.00541
F34 0.09158 -0.11031 -0.07162
F35 -0.00074 0.00000 0.01728
F36 0.00264 0.00000 -0.00830
F37 -0.00558 -0.00287 0.00105
F38 -0.00223 0.00134 0.01065
F39 0.01432 -0.00937 -0.02391
F40 -0.00288 0.00044 0.00083
Sb1 0.00820 0.00000 -0.07181
Ta1 -0.03039 0.00000 0.75028
Bi1 -0.00359 0.00000 -0.00169
Bi2 -0.01137 0.00000 -0.00405
Bi3 -0.00228 -0.00954 -0.02013
Bi4 -0.00228 0.00954 -0.02013
Bi5 0.01951 -0.02671 0.00813
Bi6 0.01951 0.02671 0.00813

Bi1 moved by 0.00831 -0.01248 0.00000; energy -123250.364864
F1 0.00788 -0.00516 -0.00119
F2 0.00199 -0.00284 -0.00204
F3 -0.00370 0.00444 0.00150
F4 0.00575 0.00541 0.00102
F5 0.00226 0.00170 -0.00041
F6 -0.00409 0.00392 -0.00867
F7 0.00039 -0.00004 -0.00030
F8 -0.04951 -0.09040 0.02585
F9 -0.00351 0.00544 0.00547
F10 -0.00831 0.00879 -0.00329
F11 -0.00434 0.01182 -0.00106
F12 -0.00709 0.01342 -0.00415
F13 -0.00207 0.00000 -0.00215
F14 0.00170 -0.00176 0.00159
F15 0.02312 -0.01341 0.04211
F16 -0.00515 -0.00196 -0.00658
F17 -0.00561 -0.00397 0.00208
F18 0.03528 -0.02541 -0.01251
F19 0.00044 -0.00174 0.00033
F20 -0.00964 -0.00462 0.00383
F21 0.00052 0.00139 -0.00113
F22 0.00267 0.00211 -0.00041
F23 0.00068 0.00026 -0.00021
F24 -0.00204 -0.00003 -0.00036
F25 0.00007 -0.00030 -0.00355
F26 -0.00772 -0.00200 -0.00734
F27 0.00248 0.00203 0.00019
F28 -0.00061 0.00063 0.00085
F29 0.00328 0.00084 0.00643
F30 0.00028 0.00050 -0.00018
F31 0.00041 0.00108 0.00048
F32 0.00286 0.00169 0.00003
F33 0.05304 -0.01399 0.07710
F34 -0.00203 0.00114 0.00026
F35 0.00007 -0.00075 0.00097
F36 0.00322 -0.00148 0.00341
F37 -0.00080 -0.00191 0.00026
F38 -0.00135 -0.00098 -0.00133
F39 0.00127 -0.00314 -0.00034
F40 0.18704 -0.24618 -0.07614
Sb1 0.01512 0.00722 0.00900
Ta1 0.01365 0.00658 0.00739
Bi1 -0.28357 0.44878 -0.04872
Bi2 -0.00745 0.00613 -0.00213
Bi3 0.06439 -0.08504 -0.01344
Bi4 -0.02270 -0.02035 0.00403
Bi5 -0.00670 0.00063 -0.00509
Bi6 0.00810 -0.00846 0.00855

Bi1 moved by -0.00831 0.01248 0.00000; energy -123250.364908
F1 -0.00960 0.00322 0.00128
F2 -0.00341 0.00294 0.00125
F3 0.00454 -0.00460 -0.00105
F4 -0.00671 -0.00680 -0.00167
F5 -0.00174 -0.00145 0.00039
F6 0.00385 -0.00419 0.01015
F7 -0.00108 0.00045 0.00009
F8 0.05013 0.08981 -0.02408
F9 0.00406 -0.00571 -0.00548
F10 0.00749 -0.00871 0.00247
F11 0.00359 -0.01205 0.00097
F12 0.00624 -0.01188 0.00337
F13 0.00188 -0.00071 0.00140
F14 -0.00272 0.00179 -0.00360
F15 -0.02303 0.01398 -0.04304
F16 0.00862 0.00201 0.00581
F17 0.00413 0.00180 -0.00169
F18 -0.04409 0.03340 0.01584
F19 -0.00114 0.00131 -0.00054
F20 0.01173 0.00569 -0.00361
F21 0.00054 -0.00207 0.00053
F22 -0.00339 -0.00181 0.00039
F23 0.00129 -0.00125 0.00050
F24 0.00273 0.00213 0.00115
F25 0.00209 0.00030 0.00042
F26 0.00694 0.00194 0.00320
F27 -0.00335 -0.00210 -0.00092
F28 0.00047 -0.00120 -0.00110
F29 -0.00349 -0.00063 -0.00511
F30 -0.00043 0.00008 -0.00007
F31 0.00068 -0.00042 -0.00109
F32 -0.00202 -0.00150 0.00034
F33 -0.05446 0.01291 -0.07777
F34 0.00064 0.00098 0.00010
F35 0.00231 0.00076 0.00137
F36 -0.00103 0.00144 -0.00508
F37 -0.00057 0.00187 -0.00108
F38 0.00123 0.00163 0.00061
F39 -0.00064 0.00110 0.00112
F40 -0.17307 0.22740 0.07095
Sb1 -0.01826 -0.00720 -0.00531
Ta1 -0.01677 -0.00656 -0.00453
Bi1 0.27889 -0.43553 0.05143
Bi2 0.00978 -0.00615 0.00534
Bi3 -0.06293 0.08262 0.01389
Bi4 0.02480 0.02321 -0.00410
Bi5 0.00503 0.00005 0.00521
Bi6 -0.00976 0.00772 -0.00864

Bi1 moved by -0.00269 0.00000 0.01476; energy -123250.364115
F1 -0.02398 -0.01629 0.02067
F2 0.00017 -0.00003 -0.00618
F3 0.00104 -0.00120 -0.00136
F4 -0.00398 -0.00465 0.00243
F5 0.00053 0.00120 -0.00361
F6 -0.00249 0.00410 -0.00245
F7 0.00068 -0.00076 -0.00721
F8 -0.06220 -0.07715 0.04571
F9 0.00053 -0.00120 -0.00361
F10 0.00305 -0.00234 0.00635
F11 0.00010 -0.00436 0.00293
F12 -0.00398 0.00465 0.00243
F13 -0.00324 -0.00023 -0.00172
F14 0.00055 0.00000 -0.01321
F15 0.08172 0.00000 0.28575
F16 -0.00007 0.00000 0.00443
F17 0.00110 -0.00082 0.00034
F18 -0.02398 0.01629 0.02067
F19 0.00068 0.00076 -0.00721
F20 0.00462 0.00282 -0.00117
F21 0.00120 0.00049 -0.00271
F22 0.00010 0.00436 0.00293
F23 0.00462 -0.00282 -0.00117
F24 -0.00196 0.00135 -0.00067
F25 0.00044 0.00000 -0.00477
F26 -0.00063 0.00000 0.00332
F27 0.00305 0.00234 0.00635
F28 -0.00045 -0.00054 -0.00398
F29 -0.00249 -0.00410 -0.00245
F30 -0.00045 0.00054 -0.00398
F31 0.00120 -0.00049 -0.00271
F32 0.00104 0.00120 -0.00136
F33 0.10804 0.00000 0.20597
F34 0.00110 0.00082 0.00034
F35 0.00005 0.00000 -0.00282
F36 0.00214 0.00000 -0.01915
F37 0.00017 0.00003 -0.00618
F38 -0.00324 0.00023 -0.00172
F39 -0.00196 -0.00135 -0.00067
F40 -0.06220 0.07715 0.04571
Sb1 0.00410 0.00000 0.00562
Ta1 -0.00015 0.00000 0.00090
Bi1 0.00478 0.00000 -0.63575
Bi2 -0.00272 0.00000 0.05528
Bi3 -0.01515 0.02201 -0.00526
Bi4 -0.01515 -0.02201 -0.00526
Bi5 0.00186 0.00521 0.01510
Bi6 0.00186 -0.00521 0.01510

Bi1 moved by 0.00269 0.00000 -0.01476; energy -123250.364222
F1 0.02079 0.01297 -0.02031
F2 -0.00141 -0.00008 0.00536
F3 -0.00021 0.00105 0.00172
F4 0.00310 0.00324 -0.00297
F5 0.00003 -0.00090 0.00367
F6 0.00224 -0.00438 0.00366
F7 -0.00139 0.00126 0.00696
F8 0.06230 0.07847 -0.04261
F9 0.00003 0.00090 0.00367
F10 -0.00390 0.00238 -0.00712
F11 -0.00084 0.00407 -0.00293
F12 0.00310 -0.00324 -0.00297
F13 0.00304 -0.00045 0.00104
F14 -0.00146 0.00000 0.01097
F15 -0.07298 0.00000 -0.26637
F16 0.00347 0.00000 -0.00534
F17 -0.00253 -0.00130 -0.00001
F18 0.02079 -0.01297 -0.02031
F19 -0.00139 -0.00126 0.00696
F20 -0.00260 -0.00181 0.00149
F21 -0.00013 -0.00116 0.00208
F22 -0.00084 -0.00407 -0.00293
F23 -0.00260 0.00181 0.00149
F24 0.00267 0.00072 0.00142
F25 0.00167 0.00000 0.00154
F26 -0.00005 0.00000 -0.00730
F27 -0.00390 -0.00238 -0.00712
F28 0.00032 -0.00003 0.00375
F29 0.00224 0.00438 0.00366
F30 0.00032 0.00003 0.00375
F31 -0.00013 0.00116 0.00208
F32 -0.00021 -0.00105 0.00172
F33 -0.11942 0.00000 -0.21810
F34 -0.00253 0.00130 -0.00001
F35 0.00236 0.00000 0.00521
F36 -0.00007 0.00000 0.01794
F37 -0.00141 0.00008 0.00536
F38 0.00304 0.00045 0.00104
F39 0.00267 -0.00072 0.00142
F40 0.06230 -0.07847 -0.04261
Sb1 -0.00712 0.00000 -0.00230
Ta1 -0.00296 0.00000 0.00232
Bi1 0.00186 0.00000 0.62294
Bi2 0.00486 0.00000 -0.05207
Bi3 0.01706 -0.02458 0.00499
Bi4 0.01706 0.02458 0.00499
Bi5 -0.00362 -0.00464 -0.01490
Bi6 -0.00362 0.00464 -0.01490

Bi2 moved by 0.00831 -0.01248 0.00000; energy -123250.364795
F1 -0.00105 -0.00286 0.00071
F2 0.03786 -0.02941 -0.01442
F3 -0.00638 0.01304 -0.00360
F4 0.00206 0.00092 -0.00043
F5 0.00335 0.00076 0.00548
F6 -0.00388 0.00542 0.00602
F7 0.18794 -0.24901 -0.07849
F8 0.00031 -0.00171 0.00152
F9 -0.00342 0.00372 -0.00901
F10 -0.00087 0.00093 0.00062
F11 -0.00040 0.00155 -0.00077
F12 -0.00458 0.00504 0.00074
F13 -0.00412 -0.00182 0.00067
F14 0.05447 -0.01421 0.07582
F15 0.00255 -0.00141 0.00412
F16 -0.00091 -0.00063 -0.00246
F17 -0.00309 -0.00183 -0.00068
F18 0.00185 -0.00202 -0.00168
F19 -0.05026 -0.09206 0.02559
F20 -0.00059 -0.00002 -0.00097
F21 -0.00345 0.01168 -0.00117
F22 -0.00048 0.00083 0.00073
F23 0.00183 -0.00288 -0.00092
F24 -0.01074 -0.00310 0.00453
F25 -0.00714 -0.00208 -0.00939
F26 -0.00112 -0.00040 -0.00217
F27 -0.00006 0.00023 -0.00041
F28 -0.00784 0.00860 -0.00296
F29 0.00188 0.00162 0.00038
F30 0.00271 0.00229 0.00034
F31 0.00365 0.00220 -0.00071
F32 0.00665 0.00631 0.00164
F33 0.00123 -0.00167 0.00250
F34 -0.00162 -0.00012 -0.00045
F35 -0.00377 -0.00160 -0.00297
F36 0.02488 -0.01366 0.04174
F37 0.00818 -0.00503 -0.00141
F38 -0.00189 0.00021 -0.00060
F39 0.00041 0.00001 0.00013
F40 0.00030 -0.00002 0.00084
Sb1 0.01042 0.00511 0.00623
Ta1 0.01761 0.00762 0.01208
Bi1 -0.00644 0.00613 -0.00528
Bi2 -0.28930 0.45529 -0.04490
Bi3 0.00939 -0.00968 0.00851
Bi4 -0.00487 0.00148 -0.00487
Bi5 -0.02405 -0.02086 0.00383
Bi6 0.06277 -0.08291 -0.01407

Bi2 moved by -0.00831 0.01248 0.00000; energy -123250.364856
F1 -0.00080 0.00087 -0.00057
F2 -0.04639 0.03557 0.01692
F3 0.00720 -0.01302 0.00381
F4 -0.00290 -0.00224 -0.00019
F5 -0.00273 -0.00046 -0.00547
F6 0.00361 -0.00561 -0.00472
F7 -0.17381 0.23013 0.07086
F8 -0.00121 0.00135 0.00057
F9 0.00401 -0.00408 0.00917
F10 0.00008 -0.00089 -0.00131
F11 -0.00039 -0.00188 0.00078
F12 0.00374 -0.00369 -0.00129
F13 0.00390 0.00111 -0.00136
F14 -0.05513 0.01313 -0.07845
F15 -0.00174 0.00136 -0.00407
F16 0.00432 0.00064 0.00160
F17 0.00165 -0.00034 0.00102
F18 -0.00374 0.00406 0.00184
F19 0.05114 0.09145 -0.02615
F20 0.00269 0.00114 0.00123
F21 0.00455 -0.01225 0.00048
F22 -0.00028 -0.00052 -0.00074
F23 0.00019 0.00182 0.00117
F24 0.01141 0.00514 -0.00377
F25 0.00920 0.00202 0.00610
F26 0.00043 0.00039 -0.00185
F27 -0.00074 -0.00027 -0.00028
F28 0.00766 -0.00913 0.00258
F29 -0.00218 -0.00146 0.00092
F30 -0.00293 -0.00176 -0.00064
F31 -0.00251 -0.00156 0.00009
F32 -0.00594 -0.00619 -0.00130
F33 -0.00305 0.00170 -0.00261
F34 0.00026 0.00223 0.00080
F35 0.00619 0.00164 0.00536
F36 -0.02337 0.01422 -0.04427
F37 -0.00941 0.00505 0.00053
F38 0.00175 0.00045 -0.00011
F39 0.00016 -0.00199 0.00067
F40 -0.00118 0.00036 0.00125
Sb1 -0.01348 -0.00512 -0.00276
Ta1 -0.02080 -0.00758 -0.00895
Bi1 0.01078 -0.00615 0.00212
Bi2 0.28276 -0.44202 0.05399
Bi3 -0.00760 0.00706 -0.00868
Bi4 0.00663 0.00109 0.00490
Bi5 0.02273 0.02184 -0.00381
Bi6 -0.06473 0.08234 0.01460

Bi2 moved by -0.00269 0.00000 0.01476; energy -123250.364238
F1 -0.00025 -0.00120 -0.00557
F2 -0.02531 0.01699 0.02159
F3 -0.00309 0.00421 0.00286
F4 0.00016 0.00034 -0.00175
F5 -0.00187 -0.00385 -0.00312
F6 0.00005 -0.00118 -0.00314
F7 -0.06265 0.07893 0.04495
F8 0.00070 0.00083 -0.00610
F9 -0.00187 0.00385 -0.00312
F10 -0.00083 -0.00026 -0.00414
F11 0.00027 0.00067 -0.00241
F12 0.00016 -0.00034 -0.00175
F13 0.00184 -0.00022 -0.00019
F14 0.10769 0.00000 0.19985
F15 0.00151 0.00000 -0.01836
F16 0.00045 0.00000 -0.00500
F17 -0.00381 -0.00111 -0.00130
F18 -0.00025 0.00120 -0.00557
F19 -0.06265 -0.07893 0.04495
F20 -0.00169 0.00052 -0.00077
F21 0.00098 -0.00448 0.00257
F22 0.00027 -0.00067 -0.00241
F23 -0.00169 -0.00052 -0.00077
F24 0.00360 0.00270 -0.00082
F25 0.00100 0.00000 0.00391
F26 -0.00077 0.00000 -0.00501
F27 -0.00083 0.00026 -0.00414
F28 0.00321 -0.00273 0.00669
F29 0.00005 0.00118 -0.00314
F30 0.00321 0.00273 0.00669
F31 0.00098 0.00448 0.00257
F32 -0.00309 -0.00421 0.00286
F33 0.00007 0.00000 -0.01217
F34 -0.00381 0.00111 -0.00130
F35 -0.00053 0.00000 0.00581
F36 0.08263 0.00000 0.27539
F37 -0.02531 -0.01699 0.02159
F38 0.00184 0.00022 -0.00019
F39 0.00360 -0.00270 -0.00082
F40 0.00070 -0.00083 -0.00610
Sb1 0.00151 0.00000 0.00104
Ta1 0.00620 0.00000 0.00627
Bi1 -0.00178 0.00000 0.05207
Bi2 0.00643 0.00000 -0.62217
Bi3 0.00354 -0.00640 0.01482
Bi4 0.00354 0.00640 0.01482
Bi5 -0.01706 -0.02244 -0.00499
Bi6 -0.01706 0.02244 -0.00499

Bi2 moved by 0.00269 0.00000 -0.01476; energy -123250.364243
F1 -0.00147 -0.00063 0.00571
F2 0.02252 -0.01555 -0.02218
F3 0.00388 -0.00431 -0.00241
F4 -0.00101 -0.00170 0.00111
F5 0.00243 0.00421 0.00302
F6 -0.00032 0.00097 0.00452
F7 0.06295 -0.08023 -0.04414
F8 -0.00160 -0.00127 0.00815
F9 0.00243 -0.00421 0.00302
F10 0.00006 0.00031 0.00347
F11 -0.00105 -0.00099 0.00239
F12 -0.00101 0.00170 0.00111
F13 -0.00203 -0.00045 -0.00057
F14 -0.11814 0.00000 -0.21343
F15 -0.00082 0.00000 0.01888
F16 0.00303 0.00000 0.00424
F17 0.00234 -0.00105 0.00169
F18 -0.00147 0.00063 0.00571
F19 0.06295 0.08023 -0.04414
F20 0.00379 0.00057 0.00099
F21 0.00012 0.00384 -0.00317
F22 -0.00105 0.00099 0.00239
F23 0.00379 -0.00057 0.00099
F24 -0.00299 -0.00072 0.00166
F25 0.00119 0.00000 -0.00698
F26 0.00004 0.00000 0.00094
F27 0.00006 -0.00031 0.00347
F28 -0.00341 0.00215 -0.00702
F29 -0.00032 -0.00097 0.00452
F30 -0.00341 -0.00215 -0.00702
F31 0.00012 -0.00384 -0.00317
F32 0.00388 0.00431 -0.00241
F33 -0.00177 0.00000 0.01183
F34 0.00234 0.00105 0.00169
F35 0.00291 0.00000 -0.00353
F36 -0.07249 0.00000 -0.25854
F37 0.02252 0.01555 -0.02218
F38 -0.00203 0.00045 -0.00057
F39 -0.00299 0.00072 0.00166
F40 -0.00160 0.00127 0.00815
Sb1 -0.00459 0.00000 0.00272
Ta1 -0.00928 0.00000 -0.00360
Bi1 0.00593 0.00000 -0.05525
Bi2 -0.00182 0.00000 0.61608
Bi3 -0.00185 0.00394 -0.01469
Bi4 -0.00185 -0.00394 -0.01469
Bi5 0.01554 0.02313 0.00479
Bi6 0.01554 -0.02313 0.00479

Bi3 moved by 0.00831 -0.01248 0.00000; energy -123250.365269
F1 -0.00065 0.01271 -0.00276
F2 0.00112 -0.00179 -0.00156
F3 0.00158 -0.00080 -0.00036
F4 -0.00790 -0.00671 0.00107
F5 -0.00504 0.00075 -0.00079
F6 0.00206 -0.00222 0.00426
F7 -0.00359 0.00463 0.00106
F8 -0.00705 0.00295 0.00312
F9 0.05483 -0.02834 0.10265
F10 0.02096 -0.00761 0.02501
F11 -0.01750 -0.03342 0.01279
F12 0.19489 -0.17528 -0.09365
F13 0.00786 0.00875 0.00115
F14 -0.00396 0.00307 -0.00794
F15 -0.00762 0.00963 -0.00285
F16 0.00691 0.00079 0.00624
F17 0.00118 0.00071 -0.00050
F18 0.02712 -0.05003 -0.01086
F19 -0.00120 0.00032 -0.00139
F20 -0.00042 -0.02051 0.00352
F21 0.00130 -0.00145 0.00022
F22 -0.01103 0.00046 -0.00075
F23 0.00351 0.00097 -0.00035
F24 0.00074 -0.00058 0.00093
F25 0.00156 0.00027 0.00047
F26 0.00351 0.00331 -0.00140
F27 -0.00025 0.00005 -0.00020
F28 0.00178 -0.00159 0.00288
F29 -0.00105 0.00045 -0.00102
F30 -0.00032 0.00015 -0.00013
F31 -0.00004 0.00028 -0.00046
F32 -0.00035 -0.00058 0.00016
F33 -0.00496 0.00627 0.00485
F34 -0.00019 -0.00036 -0.00027
F35 0.00420 0.00235 0.00052
F36 0.00050 0.00082 -0.00005
F37 -0.00005 0.00207 -0.00115
F38 0.00227 0.00082 -0.00110
F39 0.00033 -0.00029 0.00081
F40 -0.00938 0.01910 -0.00400
Sb1 -0.02945 -0.02464 0.00802
Ta1 -0.00933 0.00014 -0.00511
Bi1 0.06881 -0.08197 -0.01838
Bi2 0.00892 -0.00878 0.00906
Bi3 -0.31036 0.36152 -0.02910
Bi4 0.02330 -0.00138 -0.00012
Bi5 0.00142 -0.00084 0.00181
Bi6 -0.00895 0.00582 -0.00434

Bi3 moved by -0.00831 0.01248 0.00000; energy -123250.365182
F1 -0.00115 -0.01465 0.00293
F2 -0.00242 0.00173 0.00074
F3 -0.00075 0.00065 0.00071
F4 0.00700 0.00527 -0.00169
F5 0.00559 -0.00047 0.00071
F6 -0.00232 0.00198 -0.00302
F7 0.00290 -0.00420 -0.00135
F8 0.00618 -0.00331 -0.00105
F9 -0.05441 0.02903 -0.10098
F10 -0.02079 0.00737 -0.02435
F11 0.01596 0.03155 -0.01225
F12 -0.21173 0.18908 0.10198
F13 -0.00817 -0.00951 -0.00190
F14 0.00294 -0.00303 0.00575
F15 0.00846 -0.00970 0.00297
F16 -0.00340 -0.00080 -0.00700
F17 -0.00259 -0.00283 0.00086
F18 -0.02301 0.04417 0.00817
F19 0.00050 -0.00080 0.00114
F20 0.00184 0.02122 -0.00304
F21 -0.00024 0.00080 -0.00083
F22 0.01038 -0.00010 0.00075
F23 -0.00134 -0.00212 0.00058
F24 -0.00007 0.00259 -0.00017
F25 0.00058 -0.00028 -0.00364
F26 -0.00429 -0.00334 -0.00268
F27 -0.00049 -0.00010 -0.00047
F28 -0.00194 0.00105 -0.00316
F29 0.00076 -0.00024 0.00228
F30 0.00020 0.00042 -0.00010
F31 0.00111 0.00039 -0.00017
F32 0.00120 0.00077 0.00022
F33 0.00316 -0.00629 -0.00501
F34 -0.00125 0.00246 0.00061
F35 -0.00181 -0.00239 0.00187
F36 0.00168 -0.00083 -0.00164
F37 -0.00128 -0.00206 0.00032
F38 -0.00250 -0.00012 0.00039
F39 0.00037 -0.00178 -0.00004
F40 0.00862 -0.01912 0.00631
Sb1 0.02663 0.02491 -0.00457
Ta1 0.00613 -0.00004 0.00808
Bi1 -0.06427 0.08187 0.01496
Bi2 -0.00668 0.00888 -0.00557
Bi3 0.32235 -0.36704 0.01931
Bi4 -0.02181 0.00394 0.00019
Bi5 -0.00312 0.00146 -0.00168
Bi6 0.00727 -0.00645 0.00454

Bi3 moved by 0.00831 0.01248 0.00000; energy -123250.365308
F1 0.00171 -0.00174 -0.00048
F2 -0.00084 0.00200 0.00038
F3 0.00133 0.00108 0.00066
F4 -0.01115 -0.00089 -0.00092
F5 0.00011 0.00002 -0.00005
F6 0.00185 0.00144 0.00380
F7 0.00133 -0.00120 -0.00037
F8 0.00090 -0.00080 0.00058
F9 0.01959 0.00849 0.02295
F10 0.05950 0.03093 0.10448
F11 0.21462 0.19125 -0.10300
F12 -0.01555 0.03217 0.01210
F13 -0.01058 -0.02006 -0.00425
F14 0.00309 0.00000 0.00349
F15 0.00351 -0.00294 -0.00007
F16 -0.00266 -0.00364 -0.00959
F17 -0.00505 -0.00700 0.00256
F18 -0.00620 0.02944 0.00556
F19 -0.00001 0.00079 -0.00025
F20 0.00773 0.02177 -0.00090
F21 0.00169 0.00034 -0.00070
F22 -0.00780 0.00600 0.00141
F23 0.00177 -0.01651 -0.00278
F24 0.00118 0.00175 -0.00029
F25 0.00019 -0.00088 -0.00354
F26 -0.01069 -0.01122 -0.00638
F27 -0.00591 -0.00067 -0.00101
F28 0.00191 0.00161 0.00340
F29 -0.00046 0.00028 0.00059
F30 -0.00093 -0.00006 -0.00171
F31 -0.00028 0.00099 -0.00038
F32 -0.00018 0.00011 0.00011
F33 0.00208 -0.00202 0.00008
F34 -0.00101 0.00011 -0.00095
F35 -0.00318 -0.00790 0.00822
F36 0.00124 -0.00015 -0.00087
F37 -0.00100 -0.00106 0.00024
F38 -0.00911 -0.00314 0.00254
F39 0.00100 -0.00310 -0.00043
F40 0.00740 -0.00949 0.00314
Sb1 0.06917 0.08791 -0.01715
Ta1 0.00917 0.01209 0.01214
Bi1 -0.02466 0.02386 0.00430
Bi2 -0.00392 -0.00061 -0.00213
Bi3 -0.30730 -0.35866 -0.03169
Bi4 0.02338 0.00408 0.00019
Bi5 0.00174 0.00160 0.00174
Bi6 -0.00874 -0.00637 -0.00476

Bi3 moved by -0.00831 -0.01248 0.00000; energy -123250.365379
F1 -0.00367 -0.00031 0.00066
F2 -0.00051 -0.00203 -0.00119
F3 -0.00049 -0.00125 -0.00030
F4 0.01019 -0.00038 0.00028
F5 0.00037 0.00026 -0.00003
F6 -0.00213 -0.00160 -0.00253
F7 -0.00204 0.00167 0.00013
F8 -0.00171 0.00045 0.00147
F9 -0.01997 -0.00902 -0.02442
F10 -0.06037 -0.02992 -0.10732
F11 -0.19921 -0.17896 0.09392
F12 0.01550 -0.03234 -0.01327
F13 0.01028 0.01904 0.00334
F14 -0.00414 -0.00002 -0.00556
F15 -0.00263 0.00291 0.00013
F16 0.00612 0.00368 0.00894
F17 0.00362 0.00484 -0.00216
F18 0.00521 -0.02786 -0.00572
F19 -0.00066 -0.00126 0.00003
F20 -0.01004 -0.02657 0.00322
F21 -0.00060 -0.00097 0.00010
F22 0.00709 -0.00579 -0.00142
F23 0.00021 0.01552 0.00303
F24 -0.00056 0.00022 0.00108
F25 0.00196 0.00087 0.00038
F26 0.00999 0.01118 0.00229
F27 0.00510 0.00063 0.00033
F28 -0.00209 -0.00222 -0.00366
F29 0.00014 -0.00009 0.00062
F30 0.00078 0.00065 0.00144
F31 0.00135 -0.00033 -0.00025
F32 0.00103 0.00009 0.00026
F33 -0.00387 0.00199 -0.00025
F34 -0.00040 0.00199 0.00133
F35 0.00556 0.00790 -0.00591
F36 0.00094 0.00015 -0.00083
F37 -0.00038 0.00103 -0.00106
F38 0.00898 0.00380 -0.00328
F39 -0.00035 0.00107 0.00122
F40 -0.00808 0.00974 -0.00101
Sb1 -0.07263 -0.08819 0.02110
Ta1 -0.01232 -0.01198 -0.00938
Bi1 0.02860 -0.02354 -0.00726
Bi2 0.00620 0.00070 0.00542
Bi3 0.29714 0.35106 0.04292
Bi4 -0.02128 -0.00154 -0.00016
Bi5 -0.00336 -0.00099 -0.00155
Bi6 0.00710 0.00575 0.00488

Bi3 moved by -0.00269 0.00000 0.01476; energy -123250.363879
F1 -0.00469 -0.00867 0.00449
F2 0.00070 -0.00064 -0.00603
F3 0.00154 -0.00052 -0.00673
F4 0.00068 -0.00104 0.00374
F5 0.00207 0.00017 0.00237
F6 0.00088 0.00071 -0.01359
F7 0.00031 -0.00077 -0.00169
F8 0.00265 0.00056 0.00104
F9 0.10406 -0.03761 0.25399
F10 0.09862 0.03674 0.23167
F11 -0.10379 -0.08842 0.06753
F12 -0.10510 0.09071 0.06644
F13 -0.00420 -0.00574 0.00303
F14 -0.00261 0.00381 -0.00336
F15 0.00384 -0.00278 0.00778
F16 -0.00249 -0.00410 -0.00545
F17 0.00018 0.00026 -0.00153
F18 -0.00731 0.01173 0.01447
F19 -0.00208 0.00104 -0.00226
F20 0.00033 -0.00238 0.01124
F21 0.00187 0.00021 -0.00744
F22 0.00093 0.00073 0.00407
F23 -0.00288 0.00785 0.00454
F24 0.00208 0.00234 -0.00551
F25 -0.00031 -0.00043 -0.00845
F26 0.00422 0.00325 0.00630
F27 0.00136 0.00008 0.00182
F28 0.00125 -0.00105 -0.01409
F29 -0.00142 -0.00013 -0.00262
F30 -0.00137 0.00047 -0.00338
F31 0.00029 0.00035 -0.00225
F32 0.00030 0.00013 -0.00186
F33 -0.00152 -0.00138 -0.00359
F34 -0.00163 -0.00088 -0.00182
F35 0.00115 0.00196 -0.00214
F36 0.00057 0.00017 -0.00490
F37 0.00113 0.00223 -0.00313
F38 0.00388 -0.00031 -0.00038
F39 0.00228 -0.00363 -0.00255
F40 -0.00519 0.00675 0.00419
Sb1 -0.01897 -0.02273 -0.00334
Ta1 0.00249 0.00653 0.02180
Bi1 -0.01293 0.01995 -0.00627
Bi2 0.00403 -0.00647 0.01639
Bi3 0.04568 -0.00997 -0.66053
Bi4 -0.00633 0.00104 -0.01608
Bi5 0.00126 0.00041 0.01332
Bi6 -0.00582 -0.00055 0.05074

Bi3 moved by 0.00269 0.00000 -0.01476; energy -123250.363888
F1 0.00279 0.00665 -0.00435
F2 -0.00216 0.00079 0.00524
F3 -0.00067 0.00029 0.00715
F4 -0.00152 -0.00029 -0.00434
F5 -0.00153 0.00013 -0.00237
F6 -0.00126 -0.00089 0.01516
F7 -0.00098 0.00117 0.00147
F8 -0.00349 -0.00091 0.00097
F9 -0.09432 0.03437 -0.23861
F10 -0.10873 -0.03972 -0.24685
F11 0.10653 0.09149 -0.06730
F12 0.10079 -0.08601 -0.06728
F13 0.00398 0.00499 -0.00366
F14 0.00162 -0.00374 0.00139
F15 -0.00299 0.00277 -0.00770
F16 0.00593 0.00416 0.00457
F17 -0.00162 -0.00242 0.00187
F18 0.00631 -0.01086 -0.01446
F19 0.00136 -0.00150 0.00205
F20 0.00111 0.00262 -0.01082
F21 -0.00082 -0.00091 0.00677
F22 -0.00170 -0.00042 -0.00411
F23 0.00500 -0.00897 -0.00428
F24 -0.00131 -0.00016 0.00627
F25 0.00246 0.00043 0.00528
F26 -0.00496 -0.00326 -0.01038
F27 -0.00216 -0.00011 -0.00259
F28 -0.00131 0.00049 0.01353
F29 0.00113 0.00031 0.00383
F30 0.00121 0.00009 0.00316
F31 0.00081 0.00031 0.00163
F32 0.00051 0.00005 0.00222
F33 -0.00029 0.00137 0.00334
F34 0.00024 0.00300 0.00216
F35 0.00128 -0.00196 0.00461
F36 0.00161 -0.00017 0.00317
F37 -0.00247 -0.00224 0.00232
F38 -0.00408 0.00101 -0.00028
F39 -0.00163 0.00159 0.00332
F40 0.00437 -0.00648 -0.00221
Sb1 0.01602 0.02284 0.00656
Ta1 -0.00575 -0.00662 -0.01873
Bi1 0.01700 -0.01982 0.00356
Bi2 -0.00167 0.00639 -0.01317
Bi3 -0.04401 0.00854 0.65955
Bi4 0.00813 0.00148 0.01614
Bi5 -0.00292 0.00026 -0.01316
Bi6 0.00416 -0.00014 -0.05061

Bi5 moved by 0.00831 -0.01248 0.00000; energy -123250.365070
F1 -0.00097 -0.00294 0.00071
F2 0.00213 0.00076 -0.00094
F3 -0.01017 0.00030 -0.00035
F4 0.00044 -0.00185 0.00016
F5 0.00216 -0.00112 0.00296
F6 -0.00023 -0.00004 0.00072
F7 0.00099 0.00083 -0.00055
F8 0.00110 0.00115 0.00082
F9 -0.00003 -0.00030 -0.00004
F10 -0.00115 0.00035 -0.00175
F11 -0.00109 -0.00073 -0.00010
F12 -0.00102 0.00066 -0.00038
F13 -0.00107 0.00022 -0.00171
F14 0.00251 0.00196 -0.00085
F15 0.00058 0.00012 -0.00003
F16 -0.00202 0.00634 0.00479
F17 -0.00710 0.00150 0.00235
F18 -0.00119 0.00191 0.00065
F19 0.00708 0.00905 0.00193
F20 0.00169 0.00276 -0.00086
F21 -0.00729 -0.00659 0.00110
F22 0.00067 -0.00038 -0.00044
F23 0.00270 -0.00220 -0.00119
F24 0.00109 0.01549 -0.00263
F25 -0.00802 0.00979 -0.00730
F26 -0.00102 0.00093 -0.00161
F27 0.00178 -0.00189 0.00294
F28 -0.00548 0.00042 -0.00077
F29 0.02211 -0.00952 0.02722
F30 0.05464 -0.02769 0.09895
F31 0.21014 -0.19039 -0.09408
F32 -0.01959 -0.03844 0.01527
F33 0.00243 -0.00021 0.00424
F34 -0.01888 0.03144 0.00145
F35 -0.00189 0.00327 -0.00575
F36 0.00401 0.00289 -0.00100
F37 -0.00469 -0.02590 0.00439
F38 -0.00349 0.00464 0.00083
F39 0.02569 -0.04747 -0.00793
F40 -0.00016 -0.00087 0.00086
Sb1 0.00600 -0.00896 0.01008
Ta1 0.07540 -0.09684 -0.01848
Bi1 -0.00261 0.00098 -0.00503
Bi2 -0.02485 -0.02312 0.00710
Bi3 0.00321 -0.00238 0.00159
Bi4 -0.00706 0.00729 -0.00442
Bi5 -0.31935 0.38818 -0.03287
Bi6 0.02188 -0.00341 -0.00006

Bi5 moved by -0.00831 0.01248 0.00000; energy -123250.365135
F1 -0.00085 0.00103 -0.00055
F2 -0.00361 -0.00065 0.00016
F3 0.01088 -0.00054 0.00071
F4 -0.00127 0.00050 -0.00080
F5 -0.00162 0.00136 -0.00301
F6 -0.00012 -0.00015 0.00050
F7 -0.00161 -0.00042 0.00030
F8 -0.00199 -0.00155 0.00124
F9 0.00054 0.00002 -0.00006
F10 0.00036 -0.00033 0.00104
F11 0.00030 0.00041 0.00007
F12 0.00020 0.00065 -0.00024
F13 0.00091 -0.00086 0.00101
F14 -0.00350 -0.00192 -0.00123
F15 0.00023 -0.00012 0.00004
F16 0.00543 -0.00636 -0.00571
F17 0.00573 -0.00361 -0.00202
F18 -0.00067 0.00006 -0.00051
F19 -0.00758 -0.00937 -0.00209
F20 0.00035 -0.00171 0.00113
F21 0.00844 0.00605 -0.00172
F22 -0.00143 0.00066 0.00045
F23 -0.00068 0.00121 0.00146
F24 -0.00052 -0.01355 0.00341
F25 0.01019 -0.00976 0.00407
F26 0.00033 -0.00093 -0.00244
F27 -0.00260 0.00189 -0.00364
F28 0.00531 -0.00100 0.00053
F29 -0.02326 0.01004 -0.02722
F30 -0.05462 0.02724 -0.10084
F31 -0.19288 0.17803 0.08501
F32 0.02092 0.04006 -0.01535
F33 -0.00427 0.00023 -0.00440
F34 0.01729 -0.02890 -0.00124
F35 0.00430 -0.00329 0.00825
F36 -0.00174 -0.00286 -0.00065
F37 0.00404 0.02615 -0.00545
F38 0.00333 -0.00396 -0.00151
F39 -0.03125 0.05348 0.01177
F40 -0.00071 0.00127 0.00122
Sb1 -0.00908 0.00886 -0.00670
Ta1 -0.07870 0.09683 0.02183
Bi1 0.00690 -0.00107 0.00195
Bi2 0.02679 0.02282 -0.00368
Bi3 -0.00139 -0.00012 -0.00148
Bi4 0.00886 -0.00477 0.00444
Bi5 0.30753 -0.38382 0.04176
Bi6 -0.02321 0.00276 0.00019

Bi5 moved by 0.00831 0.01248 0.00000; energy -123250.365208
F1 0.00086 0.00086 -0.00107
F2 -0.00019 -0.01425 -0.00342
F3 -0.00687 0.00597 0.00149
F4 0.00077 -0.00003 -0.00081
F5 0.00242 0.00210 0.00321
F6 -0.00552 -0.00085 -0.00003
F7 -0.00701 -0.00271 0.00200
F8 -0.00370 -0.00464 0.00225
F9 -0.00058 -0.00048 -0.00162
F10 -0.00068 0.00012 -0.00035
F11 -0.00103 -0.00018 -0.00011
F12 -0.00120 0.00130 -0.00037
F13 0.00035 0.00091 -0.00052
F14 -0.00447 -0.00625 0.00415
F15 -0.00022 -0.00079 0.00091
F16 0.00466 -0.00152 -0.00004
F17 0.00066 -0.00101 -0.00026
F18 -0.00027 -0.00115 -0.00063
F19 -0.00868 -0.01811 -0.00497
F20 0.00084 -0.00053 0.00087
F21 -0.01060 -0.00084 -0.00101
F22 0.00042 0.00126 0.00039
F23 0.00102 0.00149 0.00087
F24 0.00236 -0.00033 0.00006
F25 0.00427 -0.00258 -0.00035
F26 -0.00004 -0.00013 -0.00180
F27 0.00150 0.00118 0.00259
F28 -0.00011 -0.00049 -0.00019
F29 0.05439 0.02712 0.09965
F30 0.02164 0.00856 0.02725
F31 -0.01636 0.03514 0.01167
F32 0.19069 0.18222 -0.09254
F33 -0.00436 -0.00296 -0.00695
F34 0.00995 -0.01175 -0.00017
F35 0.00496 -0.00014 0.00596
F36 -0.00710 -0.00960 -0.00398
F37 0.02581 0.04704 -0.01035
F38 0.00172 -0.00097 -0.00051
F39 -0.00482 0.03013 0.00627
F40 -0.00136 -0.00034 -0.00023
Sb1 -0.00720 -0.00104 -0.00281
Ta1 -0.03235 0.02658 0.00711
Bi1 0.00995 0.00878 0.00569
Bi2 0.06748 0.08107 -0.01493
Bi3 0.00339 0.00006 0.00173
Bi4 -0.00720 -0.00490 -0.00405
Bi5 -0.29893 -0.37662 -0.03041
Bi6 0.02077 0.00328 0.00034

Bi5 moved by -0.00831 -0.01248 0.00000; energy -123250.365168
F1 -0.00263 -0.00273 0.00120
F2 -0.00114 0.01425 0.00263
F3 0.00765 -0.00605 -0.00112
F4 -0.00161 -0.00133 0.00017
F5 -0.00186 -0.00178 -0.00328
F6 0.00525 0.00065 0.00126
F7 0.00634 0.00313 -0.00223
F8 0.00282 0.00427 -0.00024
F9 0.00111 0.00019 0.00156
F10 -0.00008 -0.00008 -0.00032
F11 0.00024 -0.00015 0.00009
F12 0.00038 0.00003 -0.00025
F13 -0.00054 -0.00156 -0.00022
F14 0.00346 0.00627 -0.00621
F15 0.00102 0.00080 -0.00089
F16 -0.00123 0.00155 -0.00076
F17 -0.00213 -0.00115 0.00063
F18 -0.00153 0.00307 0.00076
F19 0.00810 0.01804 0.00497
F20 0.00125 0.00162 -0.00062
F21 0.01182 0.00013 0.00041
F22 -0.00120 -0.00096 -0.00039
F23 0.00105 -0.00252 -0.00063
F24 -0.00159 0.00243 0.00070
F25 -0.00219 0.00261 -0.00286
F26 -0.00067 0.00013 -0.00225
F27 -0.00229 -0.00126 -0.00331
F28 0.00002 -0.00008 -0.00005
F29 -0.05481 -0.02791 -0.09681
F30 -0.02085 -0.00767 -0.02615
F31 0.01676 -0.03302 -0.01182
F32 -0.20557 -0.19533 0.10194
F33 0.00254 0.00292 0.00667
F34 -0.01155 0.01405 0.00052
F35 -0.00250 0.00017 -0.00356
F36 0.00931 0.00966 0.00238
F37 -0.02130 -0.03963 0.00678
F38 -0.00188 0.00163 -0.00021
F39 0.00470 -0.03187 -0.00523
F40 0.00047 0.00075 0.00227
Sb1 0.00406 0.00094 0.00638
Ta1 0.02954 -0.02693 -0.00426
Bi1 -0.00569 -0.00888 -0.00858
Bi2 -0.06489 -0.08094 0.01788
Bi3 -0.00165 -0.00257 -0.00168
Bi4 0.00896 0.00742 0.00416
Bi5 0.30728 0.38163 0.02079
Bi6 -0.02273 -0.00395 -0.00018

Bi5 moved by -0.00269 0.00000 0.01476; energy -123250.363882
F1 0.00039 -0.00047 -0.00555
F2 -0.00452 0.00791 0.00408
F3 0.00136 0.00026 0.00426
F4 0.00088 -0.00024 -0.00719
F5 0.00132 -0.00081 -0.01349
F6 0.00183 -0.00009 0.00305
F7 0.00275 -0.00057 -0.00019
F8 0.00030 0.00084 -0.00062
F9 -0.00094 0.00009 -0.00332
F10 -0.00167 -0.00018 -0.00353
F11 -0.00057 -0.00011 -0.00197
F12 -0.00065 0.00068 -0.00231
F13 -0.00173 0.00108 -0.00305
F14 -0.00097 0.00144 -0.00462
F15 0.00005 -0.00015 -0.00397
F16 0.00301 -0.00239 -0.00235
F17 0.00293 -0.00072 -0.00019
F18 0.00101 -0.00136 -0.00267
F19 -0.00475 -0.00636 0.00300
F20 0.00277 0.00301 -0.00275
F21 0.00200 -0.00068 0.00380
F22 0.00092 -0.00033 -0.00718
F23 0.00249 -0.00150 -0.00536
F24 -0.00304 -0.00653 0.00469
F25 0.00613 -0.00331 0.00846
F26 -0.00097 0.00036 -0.00636
F27 0.00070 0.00082 -0.01413
F28 0.00162 -0.00029 0.00206
F29 0.10340 0.03297 0.24719
F30 0.09661 -0.03241 0.23910
F31 -0.09519 0.08303 0.06149
F32 -0.09963 -0.09113 0.06648
F33 -0.00293 -0.00379 -0.00251
F34 -0.00318 0.00421 0.00234
F35 -0.00110 0.00398 -0.00213
F36 0.00489 0.00283 0.00710
F37 -0.00680 -0.00991 0.01379
F38 0.00025 -0.00009 -0.00245
F39 -0.00966 0.01283 0.01857
F40 -0.00216 -0.00101 -0.00113
Sb1 0.00139 -0.00710 0.01855
Ta1 -0.02160 0.02366 -0.00660
Bi1 0.00474 0.00657 0.01339
Bi2 -0.01481 -0.02016 -0.00298
Bi3 0.00312 -0.00137 0.01330
Bi4 -0.00474 0.00153 0.05059
Bi5 0.04260 0.00557 -0.66085
Bi6 -0.00785 -0.00063 -0.01588

Bi5 moved by 0.00269 0.00000 -0.01476; energy -123250.363874
F1 -0.00233 -0.00162 0.00572
F2 0.00309 -0.00782 -0.00489
F3 -0.00052 -0.00045 -0.00386
F4 -0.00168 -0.00105 0.00662
F5 -0.00088 0.00108 0.01372
F6 -0.00211 -0.00012 -0.00174
F7 -0.00340 0.00098 -0.00010
F8 -0.00117 -0.00118 0.00270
F9 0.00148 -0.00036 0.00322
F10 0.00087 0.00024 0.00286
F11 -0.00018 -0.00020 0.00196
F12 -0.00021 0.00066 0.00168
F13 0.00158 -0.00176 0.00231
F14 -0.00005 -0.00144 0.00246
F15 0.00074 0.00016 0.00396
F16 0.00049 0.00238 0.00166
F17 -0.00438 -0.00145 0.00060
F18 -0.00283 0.00331 0.00282
F19 0.00412 0.00602 -0.00333
F20 -0.00071 -0.00195 0.00300
F21 -0.00093 0.00001 -0.00445
F22 -0.00172 0.00068 0.00711
F23 -0.00032 0.00030 0.00558
F24 0.00374 0.00859 -0.00389
F25 -0.00400 0.00332 -0.01163
F26 0.00028 -0.00036 0.00233
F27 -0.00141 -0.00087 0.01313
F28 -0.00178 -0.00029 -0.00239
F29 -0.09451 -0.03020 -0.23104
F30 -0.10605 0.03571 -0.25474
F31 0.09924 -0.08531 -0.06166
F32 0.09724 0.08796 -0.06635
F33 0.00114 0.00372 0.00244
F34 0.00167 -0.00191 -0.00189
F35 0.00350 -0.00404 0.00444
F36 -0.00265 -0.00282 -0.00873
F37 0.00628 0.01094 -0.01476
F38 -0.00043 0.00080 0.00171
F39 0.00947 -0.01371 -0.01771
F40 0.00126 0.00140 0.00321
Sb1 -0.00459 0.00720 -0.01492
Ta1 0.01864 -0.02386 0.00914
Bi1 -0.00037 -0.00649 -0.01654
Bi2 0.01689 0.02004 0.00664
Bi3 -0.00134 -0.00119 -0.01323
Bi4 0.00653 0.00104 -0.05053
Bi5 -0.04389 -0.00606 0.66134
Bi6 0.00621 0.00000 0.01602
```

The force constants are Φ(iα, jβ) = −ΔF(jβ)/Δu(iα), with the forces at rest taken off. In the first cell the force on F1 changes by -0.04510 eV/Å along its shift, so its spring that way is 0.04510/0.015 = 3.007 eV/Å² from this one sense. The two senses are averaged, and symmetry supplies the other atoms.

An exact Φ is symmetric, and each row sums to zero over the atoms, since moving the whole crystal costs nothing. The raw one is asymmetric by 0.0017 eV/Å² in root mean square and 0.057 at most, and its sums miss zero by up to 0.012. Both faults were taken out. That repair, weighted by the masses and applied to a mode's eigenvector, measures the mode's noise, which is taken as no less than the root-mean-square asymmetry divided by the mode's mean mass, weighted by the squared displacements. For the lowest mode its size is 5.35e-05 eV/Å²/amu, which is worth 521.47 × √5.35e-05 = 3.8 cm⁻¹. A mode whose frequency is under its own noise can't be told from zero.

Each site's own block of Φ gives the springs that hold it when all other atoms stand still, and the frequencies at which it would rattle alone:

| Site | Atoms | Principal springs (eV/Å²) | Lone frequencies (cm⁻¹) |
| --- | --- | --- | --- |
| F1 | 2 | 2.33 2.56 13.96 | 182 191 447 |
| F2 | 2 | 2.29 2.52 14.09 | 181 190 449 |
| F3 | 2 | 1.91 2.24 22.84 | 165 179 572 |
| F4 | 2 | 1.85 2.29 22.91 | 163 181 573 |
| F5 | 2 | 2.16 2.36 22.82 | 176 184 572 |
| F6 | 2 | 2.25 2.37 22.49 | 180 184 567 |
| F7 | 2 | 1.52 2.17 22.85 | 148 176 572 |
| F8 | 2 | 1.55 2.17 22.66 | 149 176 570 |
| F10 | 2 | 2.30 2.37 22.89 | 181 184 572 |
| F11 | 2 | 2.00 2.27 23.22 | 169 180 576 |
| F13 | 2 | 2.48 3.03 27.70 | 188 208 630 |
| F14 | 1 | 2.61 2.62 22.36 | 193 194 566 |
| F15 | 1 | 2.06 2.25 22.28 | 172 179 565 |
| F16 | 1 | 2.90 3.00 28.23 | 204 207 636 |
| F17 | 2 | 2.31 2.73 32.51 | 182 198 682 |
| F20 | 2 | 2.80 3.23 15.46 | 200 215 470 |
| F21 | 2 | 1.90 2.30 22.58 | 165 181 568 |
| F24 | 2 | 2.64 3.38 15.54 | 195 220 472 |
| F25 | 1 | 2.47 2.55 28.70 | 188 191 641 |
| F26 | 1 | 3.03 3.09 26.90 | 208 210 620 |
| F28 | 2 | 2.23 2.34 22.99 | 179 183 574 |
| F33 | 1 | 2.59 2.59 22.51 | 193 193 568 |
| F35 | 1 | 3.40 3.50 27.52 | 221 224 628 |
| F36 | 1 | 2.15 2.25 21.80 | 175 179 559 |
| Sb1 | 1 | 40.14 44.06 56.87 | 299 314 356 |
| Ta1 | 1 | 39.52 42.38 54.02 | 244 252 285 |
| Bi1 | 1 | 30.97 35.42 46.60 | 201 215 246 |
| Bi2 | 1 | 31.36 35.94 46.08 | 202 216 245 |
| Bi3 | 2 | 28.72 35.84 46.83 | 193 216 247 |
| Bi5 | 2 | 30.61 35.62 46.97 | 200 215 247 |

#### The modes

Dividing Φ by the square roots of the two masses gives the dynamical matrix, whose eigenvalues are the squared frequencies. Three are the crystal's rigid translations, which leaves 141 optical modes. The matrix was first split by the point group's representations, so that each mode has a label however close two frequencies lie. By symmetry the optical modes are 76A′ + 65A″, allowed in both Raman and infrared spectra.

For the highest mode the eigenvalue is 2.0369 eV/Å²/amu, and 521.47 × √2.0369 = 744.2 cm⁻¹. These are transverse frequencies, without the field of a long polar wave. The number of atoms that take part is the inverse of the sum of the squares of their shares of the kinetic energy.

| Mode | cm⁻¹ | THz | Symmetry | Allowed in | Atoms taking part | Kinetic energy and motion |
| --- | --- | --- | --- | --- | --- | --- |
| 1 | 39.5 | 1.18 | A″ | Raman and infrared | 13.2 | Bi 61%, F 25% |
| 2 | 39.7 | 1.19 | A′ | Raman and infrared | 12.7 | Bi 66%, F 26% |
| 3 | 48.3 | 1.45 | A″ | Raman and infrared | 11.1 | Bi 63%, F 32% |
| 4 | 50.2 | 1.51 | A′ | Raman and infrared | 10.3 | Bi 55%, F 26% |
| 5 | 52.3 | 1.57 | A″ | Raman and infrared | 8.3 | Bi 67%, F 19%; turns Bi₃TaF₂₀ groups |
| 6 | 55.7 | 1.67 | A′ | Raman and infrared | 8.6 | Bi 71%, F 26% |
| 7 | 56.3 | 1.69 | A′ | Raman and infrared | 11.6 | Bi 53%, F 23% |
| 8 | 57.5 | 1.72 | A″ | Raman and infrared | 7.8 | Bi 67%, F 20%; turns Bi₃SbF₂₀ groups |
| 9 | 59.1 | 1.77 | A′ | Raman and infrared | 5.8 | Bi 50%, F 30%, Ta 20%; turns Bi₃TaF₂₀ groups |
| 10 | 60.2 | 1.81 | A′ | Raman and infrared | 5.8 | Bi 67%, F 26%; bends Bi₃SbF₂₀ groups |
| 11 | 61.5 | 1.84 | A″ | Raman and infrared | 6.9 | Bi 76%, F 24% |
| 12 | 65.7 | 1.97 | A′ | Raman and infrared | 6.5 | Bi 39%, Ta 32%, F 29%; bends Bi₃TaF₂₀ groups |
| 13 | 70.5 | 2.11 | A′ | Raman and infrared | 5.7 | F 41%, Sb 37%, Bi 22%; bends Bi₃SbF₂₀ groups |
| 14 | 73.7 | 2.21 | A″ | Raman and infrared | 25.4 | F 85%, Bi 15% |
| 15 | 78.3 | 2.35 | A″ | Raman and infrared | 25.7 | F 92% |
| 16 | 86.7 | 2.60 | A″ | Raman and infrared | 36.6 | F 97% |
| 17 | 87.9 | 2.64 | A″ | Raman and infrared | 31.5 | F 95%; bends Bi₃SbF₂₀ groups |
| 18 | 88.4 | 2.65 | A′ | Raman and infrared | 23.4 | F 98% |
| 19 | 90.2 | 2.70 | A″ | Raman and infrared | 28.7 | F 99% |
| 20 | 93.7 | 2.81 | A″ | Raman and infrared | 19.1 | F 87%; bends Bi₃TaF₂₀ groups |
| 21 | 94.7 | 2.84 | A′ | Raman and infrared | 25.2 | F 98% |
| 22 | 100.1 | 3.00 | A′ | Raman and infrared | 35.0 | F 89% |
| 23 | 100.2 | 3.00 | A″ | Raman and infrared | 21.7 | F 85%; bends Bi₃SbF₂₀ groups |
| 24 | 101.5 | 3.04 | A″ | Raman and infrared | 26.9 | F 88%; bends Bi₃TaF₂₀ groups |
| 25 | 102.1 | 3.06 | A′ | Raman and infrared | 33.2 | F 69%, Bi 26% |
| 26 | 106.1 | 3.18 | A′ | Raman and infrared | 36.5 | F 91% |
| 27 | 111.6 | 3.35 | A′ | Raman and infrared | 19.0 | F 70%, Bi 19% |
| 28 | 112.8 | 3.38 | A″ | Raman and infrared | 29.7 | F 81%, Bi 15% |
| 29 | 113.7 | 3.41 | A′ | Raman and infrared | 20.4 | F 57%, Bi 40% |
| 30 | 118.5 | 3.55 | A′ | Raman and infrared | 20.9 | F 69%, Bi 24%; bends Bi₃SbF₂₀ groups |
| 31 | 121.4 | 3.64 | A″ | Raman and infrared | 21.7 | F 54%, Bi 38% |
| 32 | 122.8 | 3.68 | A″ | Raman and infrared | 24.2 | F 77%, Bi 20% |
| 33 | 123.5 | 3.70 | A′ | Raman and infrared | 14.1 | F 76%, Bi 18%; bends Bi₃SbF₂₀ groups |
| 34 | 125.5 | 3.76 | A′ | Raman and infrared | 16.4 | F 71%, Bi 22%; bends Bi₃TaF₂₀ groups |
| 35 | 125.5 | 3.76 | A″ | Raman and infrared | 25.0 | F 79% |
| 36 | 130.1 | 3.90 | A″ | Raman and infrared | 27.4 | F 81% |
| 37 | 131.2 | 3.93 | A′ | Raman and infrared | 25.7 | F 82% |
| 38 | 133.4 | 4.00 | A″ | Raman and infrared | 24.9 | F 62%, Bi 27% |
| 39 | 135.9 | 4.07 | A″ | Raman and infrared | 23.6 | F 86%; bends Bi₃TaF₂₀ groups |
| 40 | 137.3 | 4.12 | A″ | Raman and infrared | 22.6 | F 92%; bends Bi₃TaF₂₀ groups |
| 41 | 138.7 | 4.16 | A′ | Raman and infrared | 16.1 | F 88% |
| 42 | 138.9 | 4.16 | A″ | Raman and infrared | 15.9 | F 95% |
| 43 | 144.5 | 4.33 | A′ | Raman and infrared | 12.5 | F 88%; bends Bi₃TaF₂₀ groups |
| 44 | 144.8 | 4.34 | A″ | Raman and infrared | 23.1 | F 94%; bends Bi₃SbF₂₀ groups |
| 45 | 149.0 | 4.47 | A″ | Raman and infrared | 30.6 | F 89% |
| 46 | 149.8 | 4.49 | A′ | Raman and infrared | 30.1 | F 80%, Bi 16% |
| 47 | 150.0 | 4.50 | A″ | Raman and infrared | 23.0 | F 93% |
| 48 | 150.2 | 4.50 | A′ | Raman and infrared | 18.6 | F 91%; bends Bi₃SbF₂₀ groups |
| 49 | 155.4 | 4.66 | A″ | Raman and infrared | 25.0 | F 93%; bends Bi₃TaF₂₀ groups |
| 50 | 158.2 | 4.74 | A″ | Raman and infrared | 20.2 | F 93%; bends Bi₃SbF₂₀ groups |
| 51 | 161.9 | 4.85 | A′ | Raman and infrared | 22.0 | F 92%; bends Bi₃TaF₂₀ groups |
| 52 | 163.3 | 4.90 | A″ | Raman and infrared | 20.7 | F 88% |
| 53 | 165.4 | 4.96 | A′ | Raman and infrared | 21.0 | F 89% |
| 54 | 167.2 | 5.01 | A′ | Raman and infrared | 29.9 | F 86% |
| 55 | 167.5 | 5.02 | A′ | Raman and infrared | 26.2 | F 93% |
| 56 | 167.8 | 5.03 | A″ | Raman and infrared | 23.2 | F 95%; bends Bi₃TaF₂₀ groups |
| 57 | 169.5 | 5.08 | A″ | Raman and infrared | 20.5 | F 97%; bends Bi₃SbF₂₀ groups |
| 58 | 171.5 | 5.14 | A′ | Raman and infrared | 23.9 | F 95% |
| 59 | 175.2 | 5.25 | A″ | Raman and infrared | 30.2 | F 92% |
| 60 | 177.0 | 5.31 | A′ | Raman and infrared | 27.2 | F 88% |
| 61 | 178.1 | 5.34 | A″ | Raman and infrared | 27.6 | F 89% |
| 62 | 181.4 | 5.44 | A′ | Raman and infrared | 22.9 | F 93%; bends Bi₃SbF₂₀ groups |
| 63 | 183.7 | 5.51 | A′ | Raman and infrared | 19.4 | F 94% |
| 64 | 184.2 | 5.52 | A″ | Raman and infrared | 25.9 | F 88% |
| 65 | 184.8 | 5.54 | A′ | Raman and infrared | 20.0 | F 88% |
| 66 | 189.4 | 5.68 | A′ | Raman and infrared | 21.4 | F 88% |
| 67 | 190.0 | 5.70 | A″ | Raman and infrared | 20.5 | F 95% |
| 68 | 193.3 | 5.80 | A′ | Raman and infrared | 25.0 | F 80%, Bi 16% |
| 69 | 195.1 | 5.85 | A″ | Raman and infrared | 26.1 | F 87% |
| 70 | 197.1 | 5.91 | A″ | Raman and infrared | 24.2 | F 91% |
| 71 | 197.7 | 5.93 | A′ | Raman and infrared | 21.7 | F 95% |
| 72 | 204.1 | 6.12 | A″ | Raman and infrared | 18.7 | F 98% |
| 73 | 206.1 | 6.18 | A″ | Raman and infrared | 22.7 | F 94%; bends Bi₃SbF₂₀ groups |
| 74 | 206.1 | 6.18 | A′ | Raman and infrared | 21.4 | F 94% |
| 75 | 207.0 | 6.21 | A′ | Raman and infrared | 25.8 | F 92% |
| 76 | 215.9 | 6.47 | A′ | Raman and infrared | 27.5 | F 92%; bends Bi₃SbF₂₀ groups |
| 77 | 217.1 | 6.51 | A′ | Raman and infrared | 19.5 | F 95%; bends Bi₃TaF₂₀ groups |
| 78 | 220.7 | 6.62 | A″ | Raman and infrared | 23.2 | F 95% |
| 79 | 221.5 | 6.64 | A′ | Raman and infrared | 22.2 | F 92%; bends Bi₃SbF₂₀ groups |
| 80 | 221.9 | 6.65 | A″ | Raman and infrared | 21.6 | F 98% |
| 81 | 225.7 | 6.77 | A″ | Raman and infrared | 22.2 | F 94%; bends Bi₃TaF₂₀ groups |
| 82 | 231.0 | 6.92 | A′ | Raman and infrared | 14.4 | F 95% |
| 83 | 232.5 | 6.97 | A″ | Raman and infrared | 10.9 | F 94% |
| 84 | 233.3 | 6.99 | A′ | Raman and infrared | 19.3 | F 97% |
| 85 | 235.2 | 7.05 | A″ | Raman and infrared | 15.8 | F 97%; bends Bi₃SbF₂₀ groups |
| 86 | 236.8 | 7.10 | A″ | Raman and infrared | 12.1 | F 96%; bends Bi₃TaF₂₀ groups |
| 87 | 237.4 | 7.12 | A′ | Raman and infrared | 26.5 | F 90%; bends Bi₃TaF₂₀ groups |
| 88 | 240.4 | 7.21 | A″ | Raman and infrared | 27.2 | F 98%; bends Bi₃SbF₂₀ groups |
| 89 | 240.7 | 7.22 | A′ | Raman and infrared | 23.7 | F 92%; bends Bi₃TaF₂₀ groups |
| 90 | 243.4 | 7.30 | A′ | Raman and infrared | 14.2 | F 94%; bends Bi₃TaF₂₀ groups |
| 91 | 247.1 | 7.41 | A′ | Raman and infrared | 21.0 | F 97%; bends Bi₃TaF₂₀ groups |
| 92 | 247.6 | 7.42 | A″ | Raman and infrared | 19.4 | F 97%; bends Bi₃TaF₂₀ groups |
| 93 | 253.9 | 7.61 | A′ | Raman and infrared | 8.5 | F 97%; bends Bi₃SbF₂₀ groups |
| 94 | 257.5 | 7.72 | A′ | Raman and infrared | 8.6 | F 95%; bends Bi₃TaF₂₀ groups |
| 95 | 266.7 | 7.99 | A″ | Raman and infrared | 8.5 | F 80%, Sb 17%; bends Bi₃SbF₂₀ groups |
| 96 | 267.8 | 8.03 | A′ | Raman and infrared | 8.7 | F 87%; bends Bi₃SbF₂₀ groups |
| 97 | 269.8 | 8.09 | A′ | Raman and infrared | 12.3 | F 98%; bends Bi₃SbF₂₀ groups |
| 98 | 273.8 | 8.21 | A″ | Raman and infrared | 9.9 | F 99%; bends Bi₃SbF₂₀ groups |
| 99 | 275.8 | 8.27 | A′ | Raman and infrared | 7.6 | F 72%, Sb 23% |
| 100 | 284.3 | 8.52 | A″ | Raman and infrared | 11.8 | F 100%; bends Bi₃TaF₂₀ groups |
| 101 | 288.5 | 8.65 | A′ | Raman and infrared | 11.1 | F 99%; bends Bi₃TaF₂₀ groups |
| 102 | 407.6 | 12.22 | A″ | Raman and infrared | 4.3 | F 99%; stretches Bi–F out of phase |
| 103 | 408.2 | 12.24 | A″ | Raman and infrared | 4.4 | F 99%; stretches Bi–F out of phase |
| 104 | 461.2 | 13.83 | A″ | Raman and infrared | 7.7 | F 99% |
| 105 | 462.6 | 13.87 | A′ | Raman and infrared | 7.4 | F 99%; stretches Bi–F |
| 106 | 467.6 | 14.02 | A″ | Raman and infrared | 7.7 | F 98% |
| 107 | 468.8 | 14.05 | A′ | Raman and infrared | 6.6 | F 98%; stretches Bi–F |
| 108 | 497.1 | 14.90 | A′ | Raman and infrared | 5.5 | F 97%; stretches Ta–F symmetrically |
| 109 | 507.6 | 15.22 | A′ | Raman and infrared | 4.4 | F 97%; stretches Sb–F symmetrically |
| 110 | 565.7 | 16.96 | A′ | Raman and infrared | 3.7 | F 99%; stretches Bi–F |
| 111 | 572.3 | 17.16 | A′ | Raman and infrared | 4.5 | F 99%; stretches Bi–F |
| 112 | 573.1 | 17.18 | A″ | Raman and infrared | 8.7 | F 99%; stretches Bi–F |
| 113 | 574.1 | 17.21 | A′ | Raman and infrared | 10.5 | F 98%; stretches Bi–F |
| 114 | 578.0 | 17.33 | A′ | Raman and infrared | 8.9 | F 99%; stretches Bi–F |
| 115 | 579.0 | 17.36 | A″ | Raman and infrared | 8.4 | F 99%; stretches Bi–F |
| 116 | 587.4 | 17.61 | A′ | Raman and infrared | 6.6 | F 95%; stretches Bi–F |
| 117 | 589.2 | 17.66 | A′ | Raman and infrared | 5.7 | F 93%; stretches Bi–F |
| 118 | 590.4 | 17.70 | A′ | Raman and infrared | 8.5 | F 94%; stretches Bi–F |
| 119 | 591.7 | 17.74 | A″ | Raman and infrared | 8.6 | F 94%; stretches Bi–F |
| 120 | 593.3 | 17.79 | A′ | Raman and infrared | 9.6 | F 93%; stretches Bi–F |
| 121 | 594.4 | 17.82 | A″ | Raman and infrared | 7.2 | F 93%; stretches Bi–F |
| 122 | 594.8 | 17.83 | A′ | Raman and infrared | 7.7 | F 93%; stretches Bi–F out of phase |
| 123 | 596.1 | 17.87 | A″ | Raman and infrared | 6.0 | F 91%; stretches Bi–F out of phase |
| 124 | 599.6 | 17.98 | A′ | Raman and infrared | 4.7 | F 91%; stretches Bi–F out of phase |
| 125 | 600.8 | 18.01 | A″ | Raman and infrared | 8.9 | F 92%; stretches Bi–F out of phase |
| 126 | 603.3 | 18.09 | A″ | Raman and infrared | 10.6 | F 90%; stretches Bi–F out of phase |
| 127 | 605.9 | 18.17 | A′ | Raman and infrared | 4.4 | F 86%; stretches Bi–F out of phase |
| 128 | 606.6 | 18.19 | A″ | Raman and infrared | 7.3 | F 89%; stretches Bi–F out of phase |
| 129 | 611.8 | 18.34 | A′ | Raman and infrared | 9.1 | F 86%; stretches Bi–F out of phase |
| 130 | 613.4 | 18.39 | A′ | Raman and infrared | 11.5 | F 86%; stretches Bi–F out of phase |
| 131 | 617.0 | 18.50 | A″ | Raman and infrared | 10.6 | F 85%; stretches Bi–F out of phase |
| 132 | 620.7 | 18.61 | A″ | Raman and infrared | 14.7 | F 86%; stretches Bi–F out of phase |
| 133 | 626.2 | 18.77 | A′ | Raman and infrared | 16.5 | F 85%; stretches Bi–F out of phase |
| 134 | 634.8 | 19.03 | A′ | Raman and infrared | 3.3 | F 95%; stretches Sb–F |
| 135 | 654.6 | 19.62 | A′ | Raman and infrared | 3.7 | F 85%; stretches Ta–F out of phase |
| 136 | 673.0 | 20.17 | A′ | Raman and infrared | 3.9 | F 95%; stretches Ta–F out of phase |
| 137 | 676.1 | 20.27 | A′ | Raman and infrared | 3.3 | F 89%; stretches Sb–F |
| 138 | 676.6 | 20.28 | A″ | Raman and infrared | 2.7 | F 84%, Sb 16%; stretches Sb–F out of phase |
| 139 | 704.2 | 21.11 | A′ | Raman and infrared | 3.2 | F 78%, Sb 22%; stretches Sb–F out of phase |
| 140 | 704.9 | 21.13 | A″ | Raman and infrared | 2.5 | F 90%; stretches Ta–F out of phase |
| 141 | 744.2 | 22.31 | A′ | Raman and infrared | 3.5 | F 97%; stretches Ta–F symmetrically |

The eigenvectors of the lowest and highest modes follow, weighted by mass and of unit length, with one partner of any degenerate set:

| Atom | 40 cm⁻¹ (A″) | 40 cm⁻¹ (A′) | 48 cm⁻¹ (A″) | 705 cm⁻¹ (A″) | 744 cm⁻¹ (A′) |
| --- | --- | --- | --- | --- | --- |
| F1 | 0.017 0.078 0.016 | 0.088 0.003 0.011 | 0.051 -0.014 0.035 | -0.001 -0.002 0.001 | -0.001 0.000 0.000 |
| F2 | 0.010 -0.070 0.018 | -0.087 0.002 -0.009 | -0.060 0.003 -0.039 | 0.004 -0.005 -0.002 | 0.004 -0.001 -0.001 |
| F3 | -0.007 -0.081 -0.014 | -0.106 -0.004 -0.008 | -0.031 0.061 -0.071 | -0.009 -0.011 -0.005 | -0.002 0.010 0.006 |
| F4 | 0.003 0.091 -0.016 | 0.110 -0.008 0.008 | 0.016 0.046 0.079 | 0.003 -0.001 0.000 | 0.000 0.000 -0.001 |
| F5 | -0.016 0.069 0.020 | 0.072 0.007 0.028 | 0.080 -0.006 0.077 | 0.002 -0.002 0.001 | -0.001 -0.001 -0.003 |
| F6 | -0.026 -0.066 0.022 | -0.070 0.009 -0.031 | -0.086 -0.001 -0.082 | -0.006 -0.010 -0.008 | 0.003 0.005 0.006 |
| F7 | 0.003 -0.067 -0.027 | -0.065 0.012 0.034 | 0.043 0.101 -0.012 | -0.006 0.008 0.001 | 0.001 0.000 0.001 |
| F8 | -0.002 0.092 -0.031 | 0.073 0.010 -0.022 | -0.047 0.072 0.021 | 0.015 0.015 -0.006 | 0.008 0.006 -0.003 |
| F9 | 0.016 0.069 -0.020 | 0.072 -0.007 0.028 | -0.080 -0.006 -0.077 | -0.002 -0.002 -0.001 | -0.001 0.001 -0.003 |
| F10 | -0.029 0.056 0.015 | 0.071 -0.006 0.029 | -0.076 -0.003 -0.079 | -0.015 -0.007 -0.025 | 0.001 0.001 0.003 |
| F11 | -0.003 0.075 -0.034 | 0.104 -0.013 0.006 | -0.018 -0.058 -0.074 | -0.026 -0.025 0.015 | 0.006 0.007 -0.006 |
| F12 | -0.003 0.091 0.016 | 0.110 0.008 0.008 | -0.016 0.046 -0.079 | -0.003 -0.001 0.000 | 0.000 0.000 -0.001 |
| F13 | 0.002 0.062 -0.039 | 0.056 0.004 -0.034 | 0.049 -0.086 -0.003 | 0.020 0.027 -0.009 | -0.002 -0.001 0.000 |
| F14 | 0.000 0.014 0.000 | -0.010 0.000 -0.022 | 0.000 0.005 0.000 | 0.000 0.000 0.000 | 0.002 0.000 0.001 |
| F15 | 0.000 0.119 0.000 | 0.082 0.000 -0.012 | 0.000 0.050 0.000 | 0.000 0.001 0.000 | 0.000 0.000 -0.002 |
| F16 | 0.000 0.006 0.000 | -0.011 0.000 -0.036 | 0.000 -0.002 0.000 | 0.000 0.005 0.000 | 0.164 0.000 0.243 |
| F17 | -0.003 -0.082 0.039 | -0.060 -0.004 0.017 | 0.038 -0.094 -0.012 | 0.390 0.503 -0.181 | -0.360 -0.455 0.165 |
| F18 | -0.017 0.078 -0.016 | 0.088 -0.003 0.011 | -0.051 -0.014 -0.035 | 0.001 -0.002 -0.001 | -0.001 0.000 0.000 |
| F19 | -0.003 -0.067 0.027 | -0.065 -0.012 0.034 | -0.043 0.101 0.012 | 0.006 0.008 -0.001 | 0.001 0.000 0.001 |
| F20 | 0.003 0.082 0.031 | 0.077 -0.002 0.014 | -0.052 -0.001 -0.032 | 0.002 0.004 -0.002 | 0.001 0.001 -0.002 |
| F21 | -0.004 -0.078 0.038 | -0.096 0.010 -0.012 | -0.037 -0.055 -0.080 | -0.014 -0.022 -0.003 | -0.002 0.002 0.004 |
| F22 | 0.003 0.075 0.034 | 0.104 0.013 0.006 | 0.018 -0.058 0.074 | 0.026 -0.025 -0.015 | 0.006 -0.007 -0.006 |
| F23 | -0.003 0.082 -0.031 | 0.077 0.002 0.014 | 0.052 -0.001 0.032 | -0.002 0.004 0.002 | 0.001 -0.001 -0.002 |
| F24 | -0.008 -0.085 -0.029 | -0.079 0.006 -0.018 | -0.054 -0.004 -0.035 | -0.045 -0.043 0.020 | 0.108 0.118 -0.049 |
| F25 | 0.000 -0.104 0.000 | -0.062 0.000 0.008 | 0.000 -0.069 0.000 | 0.000 0.005 0.000 | -0.082 0.000 -0.295 |
| F26 | 0.000 0.109 0.000 | 0.085 0.000 -0.021 | 0.000 -0.076 0.000 | 0.000 0.005 0.000 | -0.011 0.000 -0.029 |
| F27 | 0.029 0.056 -0.015 | 0.071 0.006 0.029 | 0.076 -0.003 0.079 | 0.015 -0.007 0.025 | 0.001 -0.001 0.003 |
| F28 | 0.023 -0.045 -0.014 | -0.064 0.007 -0.032 | -0.094 0.011 -0.079 | -0.010 -0.004 -0.017 | 0.001 0.002 0.002 |
| F29 | 0.026 -0.066 -0.022 | -0.070 -0.009 -0.031 | 0.086 -0.001 0.082 | 0.006 -0.010 0.008 | 0.003 -0.005 0.006 |
| F30 | -0.023 -0.045 0.014 | -0.064 -0.007 -0.032 | 0.094 0.011 0.079 | 0.010 -0.004 0.017 | 0.001 -0.002 0.002 |
| F31 | 0.004 -0.078 -0.038 | -0.096 -0.010 -0.012 | 0.037 -0.055 0.080 | 0.014 -0.022 0.003 | -0.002 -0.002 0.004 |
| F32 | 0.007 -0.081 0.014 | -0.106 0.004 -0.008 | 0.031 0.061 0.071 | 0.009 -0.011 0.005 | -0.002 -0.010 0.006 |
| F33 | 0.000 -0.007 0.000 | 0.023 0.000 0.029 | 0.000 -0.004 0.000 | 0.000 0.000 0.000 | 0.007 0.000 0.013 |
| F34 | 0.003 -0.082 -0.039 | -0.060 0.004 0.017 | -0.038 -0.094 0.012 | -0.390 0.503 0.181 | -0.360 0.455 0.165 |
| F35 | 0.000 0.001 0.000 | 0.016 0.000 0.017 | 0.000 0.008 0.000 | 0.000 0.001 0.000 | -0.020 0.000 -0.036 |
| F36 | 0.000 -0.099 0.000 | -0.078 0.000 0.023 | 0.000 0.079 0.000 | 0.000 0.005 0.000 | 0.004 0.000 0.008 |
| F37 | -0.010 -0.070 -0.018 | -0.087 -0.002 -0.009 | 0.060 0.003 0.039 | -0.004 -0.005 0.002 | 0.004 0.001 -0.001 |
| F38 | -0.002 0.062 0.039 | 0.056 -0.004 -0.034 | -0.049 -0.086 0.003 | -0.020 0.027 0.009 | -0.002 0.001 0.000 |
| F39 | 0.008 -0.085 0.029 | -0.079 -0.006 -0.018 | 0.054 -0.004 0.035 | 0.045 -0.043 -0.020 | 0.108 -0.118 -0.049 |
| F40 | 0.002 0.092 0.031 | 0.073 -0.010 -0.022 | 0.047 0.072 -0.021 | -0.015 0.015 0.006 | 0.008 -0.006 -0.003 |
| Sb1 | 0.000 0.204 0.000 | 0.179 0.000 -0.037 | 0.000 -0.120 0.000 | 0.000 -0.025 0.000 | 0.013 0.000 0.027 |
| Ta1 | 0.000 -0.314 0.000 | -0.220 0.000 0.023 | 0.000 -0.192 0.000 | 0.000 -0.317 0.000 | 0.162 0.000 -0.068 |
| Bi1 | 0.000 0.346 0.000 | 0.306 0.000 -0.040 | 0.000 0.104 0.000 | 0.000 -0.010 0.000 | -0.007 0.000 -0.002 |
| Bi2 | 0.000 -0.271 0.000 | -0.291 0.000 0.080 | 0.000 0.222 0.000 | 0.000 -0.005 0.000 | -0.004 0.000 -0.002 |
| Bi3 | -0.026 0.327 -0.012 | 0.344 -0.020 0.049 | -0.213 -0.030 -0.283 | 0.014 0.010 0.004 | -0.002 -0.003 0.002 |
| Bi4 | 0.026 0.327 0.012 | 0.344 0.020 0.049 | 0.213 -0.030 0.283 | -0.014 0.010 -0.004 | -0.002 0.003 0.002 |
| Bi5 | 0.021 -0.312 -0.023 | -0.332 -0.034 -0.057 | 0.291 0.011 0.272 | -0.018 0.023 -0.007 | -0.012 0.021 0.000 |
| Bi6 | -0.021 -0.312 0.023 | -0.332 0.034 -0.057 | -0.291 0.011 -0.272 | 0.018 0.023 0.007 | -0.012 -0.021 0.000 |

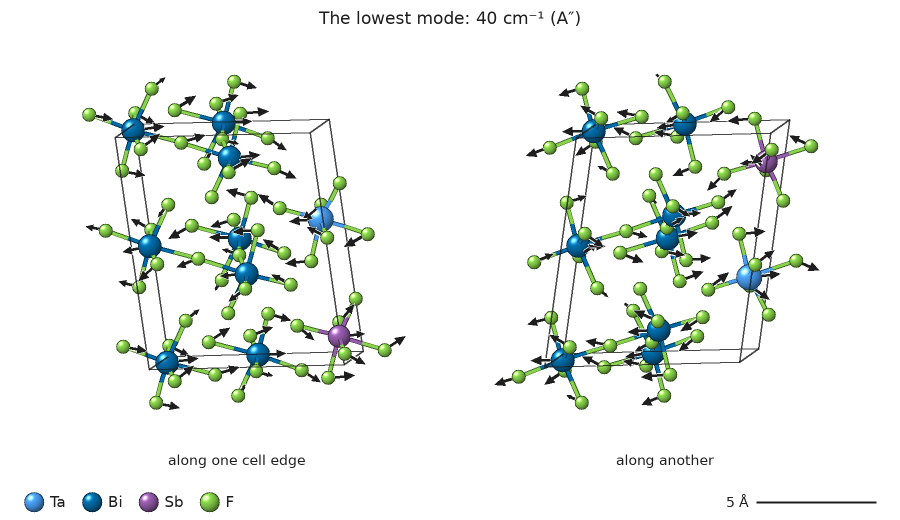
The lowest mode of ordering F1-3 (Cm), at 40 cm⁻¹ (A″). Its kinetic energy and motion: Bi 61%, F 25%. The arrows give the atoms' displacements, much enlarged and seen along two edges of the cell. Those under 15% of the largest are left out.

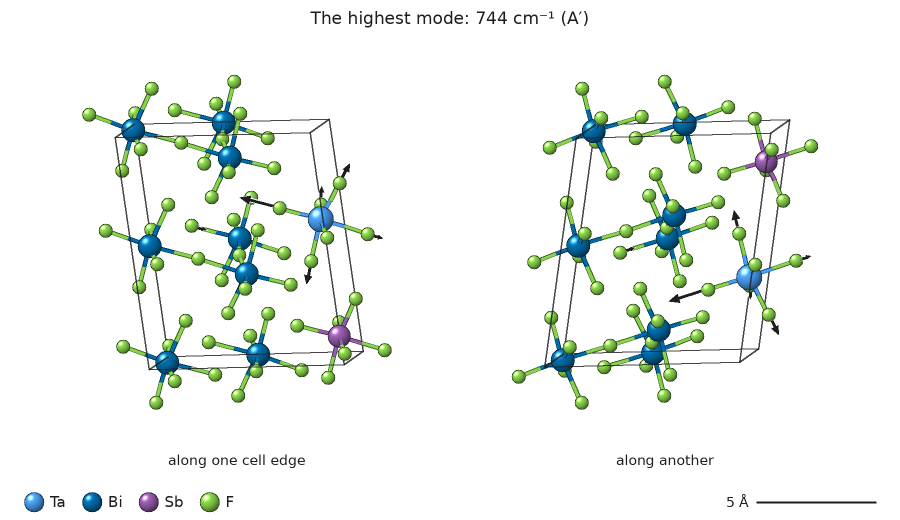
The highest mode of ordering F1-3 (Cm), at 744 cm⁻¹ (A′). Its kinetic energy and motion: F 97%; stretches Ta–F symmetrically. The arrows give the atoms' displacements, much enlarged and seen along two edges of the cell. Those under 15% of the largest are left out.

#### Convergence and error bars

To test the settings, a mode was frozen in, by 0.03 Å for the atom that moves most, in both senses. The table has its normal coordinate Q in Å √amu, and the returned forces projected on it, in eV/(Å √amu). The frequency is 521.47 times the root of (F₋ − F₊)/2Q.

| Mode | k-mesh | Cutoff (eV) | Q | F₊ | F₋ | cm⁻¹ |
| --- | --- | --- | --- | --- | --- | --- |
| 88 cm⁻¹ (A″) | 3×3×3 | 500 | 0.51857 | -0.014814 | 0.014814 | 88.14 |
| 88 cm⁻¹ (A″) | 5×5×4 | 500 | 0.51857 | -0.014814 | 0.014814 | 88.14 |
| 88 cm⁻¹ (A″) | 3×3×3 | 650 | 0.51857 | -0.014884 | 0.014884 | 88.35 |
| 744 cm⁻¹ (A′) | 3×3×3 | 500 | 0.21670 | -0.410464 | 0.474653 | 745.23 |
| 744 cm⁻¹ (A′) | 5×5×4 | 500 | 0.21670 | -0.410462 | 0.474656 | 745.23 |
| 744 cm⁻¹ (A′) | 3×3×3 | 650 | 0.21670 | -0.411554 | 0.473137 | 745.05 |

So the mode at 88 cm⁻¹ (A″) moves by 0.00 for the finer mesh, 0.21 for the higher cutoff, 0.23 for freezing the mode in place of single atoms and 0.31 for the noise in the force constants, which add in quadrature to ±0.5 cm⁻¹.

So the mode at 744 cm⁻¹ (A′) moves by 0.00 for the finer mesh, 0.18 for the higher cutoff, 0.99 for freezing the mode in place of single atoms and 0.10 for the noise in the force constants, which add in quadrature to ±1.1 cm⁻¹.

The error bars are numerical, and rounded up. They leave out the functional's own error, which is usually the larger, and all effects of temperature.

#### Against the learned potential

The search for structures calculated the same modes in its learned interatomic potential, which is neither PET-MAD nor PET-OMat, and returned the frequencies in the last column.

| Place | DFT (cm⁻¹) | Potential (cm⁻¹) |
| --- | --- | --- |
| 1 | 40 | 34 |
| 2 | 40 | 35 |
| 3 | 48 | 41 |
| 4 | 50 | 47 |
| 5 | 52 | 50 |
| 6 | 56 | 51 |
| 7 | 56 | 51 |
| 8 | 57 | 55 |
| 9 | 59 | 56 |
| 10 | 60 | 57 |
| 11 | 61 | 58 |
| 12 | 66 | 61 |
| 13 | 70 | 65 |
| 14 | 74 | 66 |
| 15 | 78 | 68 |
| 16 | 87 | 74 |
| 17 | 88 | 75 |
| 18 | 88 | 78 |
| 19 | 90 | 83 |
| 20 | 94 | 84 |
| 21 | 95 | 86 |
| 22 | 100 | 91 |
| 23 | 100 | 92 |
| 24 | 101 | 96 |
| 25 | 102 | 99 |
| 26 | 106 | 101 |
| 27 | 112 | 105 |
| 28 | 113 | 112 |
| 29 | 114 | 112 |
| 30 | 119 | 117 |
| 31 | 121 | 121 |
| 32 | 123 | 122 |
| 33 | 123 | 122 |
| 34 | 126 | 124 |
| 35 | 126 | 127 |
| 36 | 130 | 128 |
| 37 | 131 | 129 |
| 38 | 133 | 130 |
| 39 | 136 | 132 |
| 40 | 137 | 136 |
| 41 | 139 | 138 |
| 42 | 139 | 140 |
| 43 | 145 | 145 |
| 44 | 145 | 145 |
| 45 | 149 | 146 |
| 46 | 150 | 151 |
| 47 | 150 | 152 |
| 48 | 150 | 154 |
| 49 | 155 | 159 |
| 50 | 158 | 160 |
| 51 | 162 | 162 |
| 52 | 163 | 167 |
| 53 | 165 | 167 |
| 54 | 167 | 170 |
| 55 | 167 | 172 |
| 56 | 168 | 172 |
| 57 | 169 | 173 |
| 58 | 171 | 181 |
| 59 | 175 | 181 |
| 60 | 177 | 183 |
| 61 | 178 | 185 |
| 62 | 181 | 186 |
| 63 | 184 | 187 |
| 64 | 184 | 188 |
| 65 | 185 | 193 |
| 66 | 189 | 193 |
| 67 | 190 | 195 |
| 68 | 193 | 200 |
| 69 | 195 | 202 |
| 70 | 197 | 203 |
| 71 | 198 | 204 |
| 72 | 204 | 207 |
| 73 | 206 | 212 |
| 74 | 206 | 214 |
| 75 | 207 | 215 |
| 76 | 216 | 219 |
| 77 | 217 | 220 |
| 78 | 221 | 229 |
| 79 | 221 | 232 |
| 80 | 222 | 232 |
| 81 | 226 | 233 |
| 82 | 231 | 235 |
| 83 | 233 | 237 |
| 84 | 233 | 238 |
| 85 | 235 | 240 |
| 86 | 237 | 245 |
| 87 | 237 | 245 |
| 88 | 240 | 249 |
| 89 | 241 | 249 |
| 90 | 243 | 251 |
| 91 | 247 | 255 |
| 92 | 248 | 259 |
| 93 | 254 | 262 |
| 94 | 257 | 267 |
| 95 | 267 | 278 |
| 96 | 268 | 279 |
| 97 | 270 | 283 |
| 98 | 274 | 285 |
| 99 | 276 | 290 |
| 100 | 284 | 292 |
| 101 | 288 | 296 |
| 102 | 408 | 418 |
| 103 | 408 | 420 |
| 104 | 461 | 478 |
| 105 | 463 | 478 |
| 106 | 468 | 485 |
| 107 | 469 | 486 |
| 108 | 497 | 514 |
| 109 | 508 | 528 |
| 110 | 566 | 601 |
| 111 | 572 | 607 |
| 112 | 573 | 607 |
| 113 | 574 | 608 |
| 114 | 578 | 613 |
| 115 | 579 | 614 |
| 116 | 587 | 622 |
| 117 | 589 | 624 |
| 118 | 590 | 624 |
| 119 | 592 | 625 |
| 120 | 593 | 625 |
| 121 | 594 | 628 |
| 122 | 595 | 629 |
| 123 | 596 | 629 |
| 124 | 600 | 631 |
| 125 | 601 | 632 |
| 126 | 603 | 636 |
| 127 | 606 | 638 |
| 128 | 607 | 642 |
| 129 | 612 | 648 |
| 130 | 613 | 651 |
| 131 | 617 | 652 |
| 132 | 621 | 656 |
| 133 | 626 | 661 |
| 134 | 635 | 662 |
| 135 | 655 | 678 |
| 136 | 673 | 689 |
| 137 | 676 | 703 |
| 138 | 677 | 705 |
| 139 | 704 | 715 |
| 140 | 705 | 734 |
| 141 | 744 | 759 |

Paired in order of frequency, the learned potential's 141 optical modes differ from DFT's by 17 cm⁻¹ in root mean square, and by 37 at most. Above 100 cm⁻¹ the potential is 3.3% higher at the median. Its lowest is 34 cm⁻¹ and its highest 759. Each method is on its own relaxed cell.

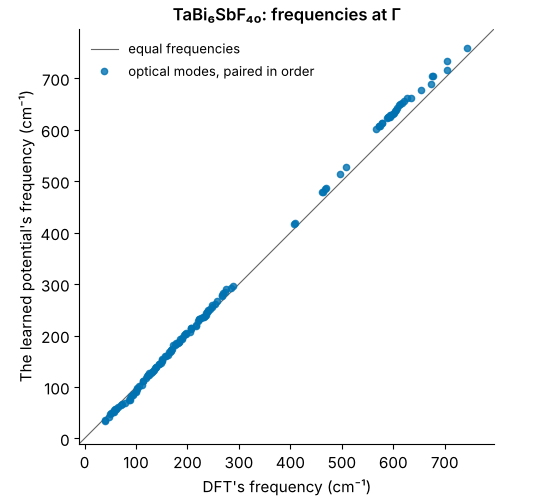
The optical frequencies at Γ of ordering F1-3 (Cm), in the learned potential against DFT, paired in order of frequency and not by symmetry. An imaginary frequency is drawn as negative.

### Ordering F1-1 (P1)

#### The relaxed cell

Frequencies are curvatures of the energy at its minimum, and a low one moves a lot with a small error in the structure. So the cell and the atoms were relaxed again with the settings that give the forces: r²SCAN+rVV10 in our DFT code, with projector-augmented waves up to 500 eV and a mesh of 3×3×3 k-points through Γ. All the runs here are without spin polarisation or spin–orbit coupling. Our DFT code's steps follow, between which the energy can also shift slightly as the basis follows the cell. The aim was forces under 0.004 eV/Å and stresses under 0.01 GPa.

| Step | Energy above the lowest (meV/atom) | Largest force component (eV/Å) | Pressure (GPa) |
| --- | --- | --- | --- |
| 1 | 0.115 | 0.1315 | -0.442 |
| 2 | 0.047 | 0.0794 | 0.283 |
| 3 | 0.000 | 0.0090 | 0.005 |
| 4 | 0.000 | 0.0043 | -0.001 |
| 5 | 0.000 | 0.0004 | 0.000 |

The volume went from 13.669 to 13.644 Å³ per atom. The total energy at rest is -2567.7164 eV per atom, which compares only with runs of the same build and settings. The space group is P1 and the point group 1. The gap on this mesh is 2.61 eV. The primitive cell that it returned, averaged over that symmetry, has these vectors, as rows in Å. They fix the Cartesian axes x, y and z of every tensor below:

```
 8.5603   0.0010  -0.0003
-3.2926   7.9029  -0.0003
-0.9726  -1.4546   9.6801
```

| Atom | Fractional coordinates in the primitive cell |
| --- | --- |
| F1 | 0.96697 0.28206 0.94026 |
| F2 | 0.77712 0.46887 0.44323 |
| F3 | 0.32129 0.41744 0.57147 |
| F4 | 0.91469 0.82176 0.07131 |
| F5 | 0.07038 0.18378 0.17934 |
| F6 | 0.67722 0.56671 0.68317 |
| F7 | 0.23591 0.52223 0.32214 |
| F8 | 0.01770 0.71763 0.83107 |
| F9 | 0.68107 0.55018 0.17122 |
| F10 | 0.45859 0.32746 0.82746 |
| F11 | 0.58218 0.66470 0.93764 |
| F12 | 0.33980 0.42391 0.06162 |
| F13 | 0.48200 0.77117 0.17836 |
| F14 | 0.87937 0.37425 0.20246 |
| F15 | 0.10543 0.60434 0.06116 |
| F16 | 0.62695 0.12107 0.80127 |
| F17 | 0.48092 0.76725 0.67816 |
| F18 | 0.78054 0.46947 0.94211 |
| F19 | 0.02293 0.73517 0.32043 |
| F20 | 0.53426 0.22985 0.05796 |
| F21 | 0.58711 0.68295 0.43000 |
| F22 | 0.18316 0.09010 0.93021 |
| F23 | 0.72868 0.03691 0.05916 |
| F24 | 0.53578 0.22735 0.55977 |
| F25 | 0.38520 0.88622 0.43444 |
| F26 | 0.38945 0.88743 0.93368 |
| F27 | 0.82619 0.93696 0.81962 |
| F28 | 0.43968 0.32801 0.31874 |
| F29 | 0.06313 0.17600 0.68430 |
| F30 | 0.82960 0.94348 0.31807 |
| F31 | 0.18480 0.08720 0.43293 |
| F32 | 0.91800 0.81985 0.56855 |
| F33 | 0.87974 0.38367 0.71096 |
| F34 | 0.26846 0.98102 0.68021 |
| F35 | 0.62283 0.12597 0.30084 |
| F36 | 0.11912 0.61996 0.56617 |
| F37 | 0.97070 0.27833 0.44506 |
| F38 | 0.26590 0.98156 0.17523 |
| F39 | 0.72641 0.03357 0.55836 |
| F40 | 0.21298 0.51933 0.82808 |
| Sb1 | 0.00604 0.50896 0.87897 |
| Ta1 | 0.54352 0.46079 0.00041 |
| Bi1 | 0.01836 0.51846 0.37393 |
| Bi2 | 0.96476 0.03969 0.00075 |
| Bi3 | 0.48560 0.98847 0.12676 |
| Bi4 | 0.48558 0.98556 0.62765 |
| Bi5 | 0.96544 0.03998 0.50144 |
| Bi6 | 0.53970 0.46522 0.50129 |

#### Displaced cells and force constants

Each atom that symmetry doesn't relate to an earlier one was moved by 0.015 Å, in as many directions as its site's symmetry needs, and in both senses unless symmetry turns one into the other. That takes 288 cells, where there would be 288 without symmetry. Our DFT code returned these energies in eV (at zero smearing) and forces along x, y and z in eV/Å, with the shifts in Å:

```
at rest; energy -123250.385881
F1 -0.00012 0.00011 -0.00003
F2 0.00004 -0.00007 -0.00005
F3 -0.00001 0.00005 0.00008
F4 -0.00004 -0.00002 0.00006
F5 -0.00001 0.00003 0.00001
F6 0.00011 -0.00005 0.00008
F7 0.00003 0.00001 0.00004
F8 0.00001 -0.00015 0.00000
F9 -0.00004 0.00011 0.00000
F10 -0.00003 -0.00004 -0.00007
F11 0.00005 -0.00014 0.00013
F12 0.00042 0.00003 -0.00013
F13 0.00000 -0.00007 -0.00005
F14 0.00007 0.00004 0.00001
F15 -0.00006 -0.00011 -0.00016
F16 0.00002 -0.00004 0.00011
F17 -0.00004 -0.00006 0.00001
F18 -0.00004 -0.00005 -0.00004
F19 0.00007 0.00000 0.00001
F20 0.00009 -0.00009 0.00003
F21 -0.00003 -0.00003 -0.00002
F22 0.00000 -0.00002 -0.00004
F23 -0.00033 -0.00006 0.00003
F24 0.00005 -0.00008 -0.00001
F25 0.00005 0.00005 0.00007
F26 0.00008 0.00010 0.00002
F27 -0.00003 0.00001 0.00000
F28 0.00007 -0.00008 0.00001
F29 -0.00005 0.00008 0.00005
F30 -0.00011 0.00004 0.00003
F31 0.00000 -0.00006 -0.00006
F32 0.00011 -0.00003 0.00013
F33 0.00002 0.00004 0.00001
F34 -0.00005 -0.00008 0.00000
F35 -0.00003 -0.00001 -0.00001
F36 0.00001 0.00002 -0.00006
F37 -0.00001 -0.00004 0.00000
F38 -0.00006 0.00004 -0.00007
F39 0.00001 0.00002 -0.00001
F40 0.00003 0.00001 0.00008
Sb1 0.00002 0.00014 -0.00016
Ta1 -0.00031 0.00019 -0.00011
Bi1 0.00000 -0.00003 -0.00009
Bi2 0.00018 0.00002 0.00011
Bi3 -0.00011 0.00005 0.00009
Bi4 0.00001 0.00016 -0.00002
Bi5 -0.00002 0.00004 -0.00003
Bi6 -0.00014 0.00011 -0.00003

F1 moved by 0.01500 0.00000 0.00000; energy -123250.385495
F1 -0.05131 0.03785 -0.01363
F2 0.00054 -0.00017 0.00005
F3 0.00024 0.00020 0.00015
F4 0.00013 -0.00438 0.00135
F5 -0.00010 -0.00376 0.00499
F6 0.00055 -0.00028 0.00044
F7 -0.00052 0.00034 0.00014
F8 0.00034 -0.00306 0.00022
F9 0.00094 0.00013 -0.00029
F10 0.00131 0.00052 -0.00001
F11 0.00083 -0.00058 0.00004
F12 0.00681 0.00238 -0.00032
F13 0.00001 -0.00024 -0.00007
F14 -0.00009 -0.00043 -0.00291
F15 -0.00394 -0.00284 -0.00191
F16 0.00316 0.00272 0.00388
F17 -0.00036 0.00049 -0.00005
F18 0.01910 -0.01025 -0.00165
F19 0.00017 -0.00043 -0.00016
F20 0.00090 0.00099 -0.00027
F21 0.00002 -0.00014 0.00008
F22 0.00430 -0.00664 0.00132
F23 -0.00102 0.00414 -0.00170
F24 0.00050 -0.00040 0.00047
F25 0.00006 0.00002 -0.00008
F26 0.00044 -0.00013 -0.00002
F27 -0.00194 -0.00135 -0.00077
F28 0.00029 0.00009 0.00038
F29 0.00010 -0.00043 -0.00289
F30 -0.00026 -0.00015 0.00049
F31 0.00028 -0.00025 0.00011
F32 0.00022 -0.00051 -0.00008
F33 -0.00004 -0.00573 0.00915
F34 0.00105 0.00005 -0.00006
F35 0.00009 0.00016 0.00017
F36 -0.00019 -0.00015 0.00036
F37 -0.00079 0.00136 -0.00007
F38 0.00080 -0.00038 0.00027
F39 -0.00145 0.00015 0.00044
F40 -0.00120 0.00832 -0.00349
Sb1 0.01872 -0.00459 0.00275
Ta1 -0.01509 -0.00274 0.00326
Bi1 0.00167 -0.00035 0.00042
Bi2 0.01697 -0.00820 0.00233
Bi3 -0.00173 -0.00006 -0.00014
Bi4 -0.00050 -0.00172 -0.00186
Bi5 0.00162 0.00017 0.00034
Bi6 -0.00173 0.00031 -0.00122

F1 moved by -0.01500 0.00000 0.00000; energy -123250.385497
F1 0.05137 -0.03714 0.01347
F2 -0.00044 0.00004 -0.00016
F3 -0.00028 -0.00010 0.00002
F4 -0.00020 0.00436 -0.00124
F5 0.00006 0.00382 -0.00483
F6 -0.00033 0.00017 -0.00028
F7 0.00058 -0.00032 -0.00007
F8 -0.00029 0.00268 -0.00021
F9 -0.00101 0.00010 0.00030
F10 -0.00138 -0.00060 -0.00014
F11 -0.00074 0.00032 0.00022
F12 -0.00588 -0.00228 0.00010
F13 0.00000 0.00009 -0.00004
F14 0.00023 0.00052 0.00294
F15 0.00387 0.00250 0.00157
F16 -0.00321 -0.00287 -0.00377
F17 0.00028 -0.00062 0.00007
F18 -0.01968 0.01056 0.00159
F19 -0.00003 0.00043 0.00018
F20 -0.00070 -0.00118 0.00034
F21 -0.00008 0.00009 -0.00011
F22 -0.00406 0.00639 -0.00139
F23 0.00031 -0.00432 0.00181
F24 -0.00040 0.00025 -0.00049
F25 0.00004 0.00007 0.00022
F26 -0.00029 0.00031 0.00006
F27 0.00183 0.00137 0.00071
F28 -0.00016 -0.00026 -0.00037
F29 -0.00020 0.00060 0.00298
F30 0.00005 0.00022 -0.00043
F31 -0.00028 0.00013 -0.00022
F32 0.00001 0.00044 0.00034
F33 0.00016 0.00580 -0.00920
F34 -0.00117 -0.00022 0.00005
F35 -0.00014 -0.00018 -0.00019
F36 0.00020 0.00019 -0.00048
F37 0.00076 -0.00144 0.00007
F38 -0.00092 0.00046 -0.00041
F39 0.00147 -0.00011 -0.00045
F40 0.00127 -0.00824 0.00361
Sb1 -0.01863 0.00453 -0.00295
Ta1 0.01452 0.00311 -0.00350
Bi1 -0.00167 0.00028 -0.00059
Bi2 -0.01676 0.00808 -0.00205
Bi3 0.00151 0.00019 0.00031
Bi4 0.00051 0.00203 0.00182
Bi5 -0.00165 -0.00010 -0.00041
Bi6 0.00145 -0.00010 0.00116

F1 moved by -0.00577 0.01385 0.00000; energy -123250.384295
F1 0.05444 -0.20789 0.05296
F2 -0.00101 0.00004 -0.00078
F3 0.00034 -0.00012 -0.00061
F4 -0.00099 0.01203 -0.00351
F5 -0.00325 0.00556 -0.01084
F6 -0.00093 0.00077 -0.00074
F7 0.00092 -0.00128 0.00013
F8 -0.00507 0.01218 -0.00212
F9 -0.00105 0.00030 0.00156
F10 -0.00156 -0.00205 -0.00041
F11 -0.00035 0.00226 0.00044
F12 -0.00233 -0.00282 0.00146
F13 0.00109 0.00233 -0.00008
F14 0.00015 -0.00152 0.00214
F15 0.00099 0.02546 0.01313
F16 0.00090 -0.00158 0.00092
F17 0.00098 0.00075 0.00044
F18 -0.03171 0.00832 0.00439
F19 -0.00061 0.00070 0.00077
F20 0.00017 -0.00460 0.00113
F21 -0.00010 0.00057 -0.00022
F22 -0.00836 0.00610 -0.00133
F23 0.01647 0.00751 -0.00717
F24 -0.00040 -0.00172 -0.00028
F25 0.00010 0.00028 0.00015
F26 0.00100 0.00227 0.00122
F27 -0.00045 0.01344 0.00435
F28 -0.00021 -0.00073 -0.00096
F29 -0.00021 -0.00097 0.00258
F30 0.00000 0.00053 -0.00152
F31 -0.00031 0.00032 -0.00104
F32 -0.00047 0.00066 0.00086
F33 -0.00637 0.00662 -0.01978
F34 -0.00073 0.00012 0.00041
F35 0.00053 -0.00046 -0.00130
F36 0.00027 0.00045 -0.00189
F37 0.00145 -0.00302 -0.00069
F38 -0.00136 0.00174 -0.00055
F39 0.00128 -0.00081 -0.00004
F40 0.01027 0.00989 -0.00614
Sb1 -0.01052 0.08428 -0.02474
Ta1 0.01561 0.00664 -0.00750
Bi1 -0.00149 0.00353 0.00006
Bi2 -0.01626 0.01517 -0.00020
Bi3 -0.01027 -0.00527 0.00252
Bi4 -0.00123 0.00229 -0.00156
Bi5 -0.00154 0.00180 0.00110
Bi6 0.00205 -0.00001 0.00325

F1 moved by 0.00577 -0.01385 0.00000; energy -123250.384323
F1 -0.05444 0.20113 -0.05073
F2 0.00113 -0.00017 0.00066
F3 -0.00038 0.00022 0.00078
F4 0.00090 -0.01210 0.00365
F5 0.00328 -0.00537 0.01120
F6 0.00115 -0.00088 0.00089
F7 -0.00088 0.00130 -0.00005
F8 0.00510 -0.01255 0.00211
F9 0.00098 -0.00008 -0.00156
F10 0.00149 0.00198 0.00027
F11 0.00045 -0.00256 -0.00017
F12 0.00304 0.00285 -0.00171
F13 -0.00108 -0.00249 -0.00002
F14 -0.00001 0.00156 -0.00221
F15 -0.00097 -0.02508 -0.01295
F16 -0.00081 0.00156 -0.00063
F17 -0.00108 -0.00086 -0.00042
F18 0.03097 -0.00822 -0.00441
F19 0.00074 -0.00071 -0.00074
F20 0.00003 0.00445 -0.00107
F21 0.00004 -0.00063 0.00019
F22 0.00866 -0.00622 0.00124
F23 -0.01739 -0.00765 0.00734
F24 0.00050 0.00154 0.00027
F25 0.00000 -0.00018 -0.00001
F26 -0.00085 -0.00209 -0.00120
F27 0.00030 -0.01386 -0.00469
F28 0.00035 0.00057 0.00098
F29 0.00011 0.00118 -0.00241
F30 -0.00022 -0.00046 0.00159
F31 0.00030 -0.00043 0.00095
F32 0.00070 -0.00071 -0.00061
F33 0.00640 -0.00673 0.01950
F34 0.00065 -0.00028 -0.00042
F35 -0.00058 0.00045 0.00130
F36 -0.00026 -0.00041 0.00177
F37 -0.00148 0.00295 0.00070
F38 0.00127 -0.00166 0.00042
F39 -0.00127 0.00085 0.00003
F40 -0.00999 -0.01001 0.00626
Sb1 0.00820 -0.07068 0.02001
Ta1 -0.01607 -0.00620 0.00722
Bi1 0.00152 -0.00356 -0.00020
Bi2 0.01895 -0.02147 0.00229
Bi3 0.01004 0.00535 -0.00237
Bi4 0.00126 -0.00202 0.00147
Bi5 0.00150 -0.00177 -0.00122
Bi6 -0.00234 0.00024 -0.00330

F1 moved by -0.00148 -0.00222 0.01476; energy -123250.385296
F1 -0.01375 0.07563 -0.06918
F2 -0.00064 -0.00033 0.00129
F3 -0.00028 0.00001 0.00065
F4 0.00014 -0.00409 0.00089
F5 0.00522 -0.00862 0.00936
F6 0.00077 -0.00042 0.00067
F7 -0.00011 0.00062 0.00077
F8 0.00218 -0.00557 -0.00038
F9 -0.00002 0.00006 -0.00079
F10 0.00017 0.00025 -0.00104
F11 -0.00012 -0.00055 -0.00041
F12 0.00239 0.00136 -0.00108
F13 -0.00036 -0.00096 0.00009
F14 -0.00139 0.00225 0.00561
F15 -0.00011 0.00464 -0.00443
F16 0.00173 0.00160 0.00085
F17 -0.00035 -0.00025 -0.00001
F18 0.00650 0.00039 -0.00418
F19 0.00016 0.00025 0.00031
F20 -0.00024 0.00160 -0.00056
F21 0.00003 -0.00021 0.00035
F22 0.00191 -0.00025 -0.00176
F23 -0.00967 -0.00714 0.00386
F24 0.00051 0.00016 0.00050
F25 0.00012 0.00009 0.00052
F26 -0.00046 -0.00073 -0.00116
F27 -0.00042 0.00102 -0.00274
F28 0.00019 0.00021 0.00089
F29 -0.00166 0.00215 0.00493
F30 -0.00020 -0.00026 0.00120
F31 -0.00040 -0.00030 0.00127
F32 0.00025 0.00023 0.00028
F33 0.00853 -0.01252 0.01649
F34 0.00027 -0.00007 -0.00009
F35 -0.00032 0.00018 0.00094
F36 -0.00015 -0.00020 0.00141
F37 -0.00015 -0.00080 0.00169
F38 0.00057 -0.00034 0.00009
F39 -0.00001 0.00057 0.00039
F40 -0.00565 -0.01106 0.00201
Sb1 -0.00029 -0.03122 0.03153
Ta1 -0.00390 -0.00228 0.00500
Bi1 0.00078 -0.00182 -0.00649
Bi2 0.00398 -0.00297 0.01138
Bi3 0.00540 0.00199 -0.00104
Bi4 -0.00078 -0.00147 -0.00083
Bi5 0.00065 -0.00125 -0.00573
Bi6 -0.00109 0.00052 -0.00333

F1 moved by 0.00148 0.00222 -0.01476; energy -123250.385295
F1 0.01389 -0.07700 0.06942
F2 0.00072 0.00020 -0.00140
F3 0.00025 0.00010 -0.00048
F4 -0.00022 0.00408 -0.00080
F5 -0.00500 0.00846 -0.00889
F6 -0.00056 0.00032 -0.00050
F7 0.00016 -0.00060 -0.00069
F8 -0.00215 0.00523 0.00040
F9 -0.00006 0.00017 0.00077
F10 -0.00023 -0.00032 0.00090
F11 0.00024 0.00027 0.00067
F12 -0.00156 -0.00130 0.00082
F13 0.00036 0.00079 -0.00020
F14 0.00145 -0.00212 -0.00544
F15 0.00000 -0.00498 0.00411
F16 -0.00168 -0.00168 -0.00060
F17 0.00027 0.00013 0.00003
F18 -0.00645 -0.00056 0.00414
F19 -0.00002 -0.00023 -0.00030
F20 0.00042 -0.00175 0.00062
F21 -0.00009 0.00015 -0.00039
F22 -0.00185 0.00024 0.00163
F23 0.00880 0.00687 -0.00373
F24 -0.00041 -0.00033 -0.00051
F25 -0.00002 0.00000 -0.00038
F26 0.00060 0.00091 0.00120
F27 0.00032 -0.00099 0.00265
F28 -0.00005 -0.00037 -0.00088
F29 0.00163 -0.00201 -0.00494
F30 -0.00001 0.00033 -0.00113
F31 0.00041 0.00018 -0.00138
F32 -0.00002 -0.00031 -0.00002
F33 -0.00884 0.01299 -0.01708
F34 -0.00037 -0.00010 0.00009
F35 0.00027 -0.00019 -0.00096
F36 0.00017 0.00025 -0.00153
F37 0.00012 0.00072 -0.00169
F38 -0.00069 0.00042 -0.00024
F39 0.00001 -0.00054 -0.00039
F40 0.00586 0.01126 -0.00183
Sb1 -0.00015 0.03339 -0.03205
Ta1 0.00323 0.00266 -0.00520
Bi1 -0.00079 0.00172 0.00634
Bi2 -0.00348 0.00267 -0.01107
Bi3 -0.00554 -0.00187 0.00122
Bi4 0.00081 0.00179 0.00075
Bi5 -0.00067 0.00135 0.00563
Bi6 0.00083 -0.00031 0.00327

F2 moved by 0.01500 0.00000 0.00000; energy -123250.384449
F1 0.00036 -0.00083 -0.00083
F2 -0.19103 -0.02477 0.04892
F3 0.01127 0.00368 -0.00332
F4 -0.00036 0.00039 -0.00078
F5 0.00115 -0.00051 -0.00065
F6 0.00626 -0.00108 -0.01175
F7 0.01272 -0.00068 -0.00166
F8 -0.00153 0.00018 -0.00015
F9 -0.00228 -0.00065 0.00137
F10 0.00025 0.00016 -0.00221
F11 0.00033 0.00017 -0.00101
F12 0.00102 -0.00024 0.00047
F13 0.00045 -0.00069 0.00036
F14 0.00594 -0.00218 -0.01215
F15 0.00023 0.00036 -0.00242
F16 -0.00070 0.00034 -0.00123
F17 0.00224 -0.00064 -0.00043
F18 -0.00304 0.00026 -0.00086
F19 0.00287 0.00665 -0.00276
F20 -0.00135 0.00097 -0.00005
F21 0.00969 -0.00636 -0.00113
F22 0.00057 0.00010 -0.00018
F23 -0.00158 -0.00119 -0.00031
F24 0.00025 0.01990 -0.00751
F25 0.00195 0.00187 0.00135
F26 0.00025 0.00021 0.00007
F27 -0.00052 -0.00052 -0.00100
F28 0.01431 0.00602 0.00667
F29 0.00058 -0.00070 0.00134
F30 -0.00133 -0.00177 0.00009
F31 0.00233 0.00089 0.00059
F32 -0.00217 -0.00133 0.00091
F33 -0.00156 -0.00046 0.00169
F34 0.00181 0.00198 0.00000
F35 -0.00180 0.00005 0.00067
F36 0.01456 0.00668 0.00608
F37 0.01449 -0.02180 0.00437
F38 0.00046 0.00141 0.00031
F39 -0.00488 -0.00171 0.00117
F40 0.00072 -0.00033 0.00058
Sb1 0.00424 -0.00013 0.00190
Ta1 0.00268 -0.00044 0.00258
Bi1 0.05353 0.02217 -0.02014
Bi2 -0.00088 0.00188 0.00343
Bi3 0.00248 -0.00053 -0.00152
Bi4 -0.00102 -0.01199 0.00240
Bi5 0.00072 0.01342 -0.00677
Bi6 0.04521 -0.00815 -0.00653

F2 moved by -0.01500 0.00000 0.00000; energy -123250.384446
F1 -0.00061 0.00108 0.00075
F2 0.19146 0.02310 -0.04851
F3 -0.01125 -0.00357 0.00347
F4 0.00028 -0.00044 0.00090
F5 -0.00117 0.00058 0.00067
F6 -0.00592 0.00105 0.01222
F7 -0.01277 0.00069 0.00176
F8 0.00154 -0.00050 0.00014
F9 0.00226 0.00088 -0.00126
F10 -0.00032 -0.00022 0.00210
F11 -0.00022 -0.00045 0.00129
F12 -0.00016 0.00030 -0.00074
F13 -0.00044 0.00057 -0.00047
F14 -0.00593 0.00215 0.01187
F15 -0.00035 -0.00057 0.00209
F16 0.00076 -0.00042 0.00146
F17 -0.00233 0.00054 0.00046
F18 0.00298 -0.00036 0.00078
F19 -0.00289 -0.00653 0.00276
F20 0.00155 -0.00116 0.00013
F21 -0.00991 0.00656 0.00107
F22 -0.00056 -0.00015 0.00010
F23 0.00090 0.00107 0.00039
F24 -0.00006 -0.02024 0.00756
F25 -0.00185 -0.00177 -0.00122
F26 -0.00009 -0.00002 -0.00002
F27 0.00046 0.00053 0.00101
F28 -0.01453 -0.00645 -0.00707
F29 -0.00068 0.00085 -0.00122
F30 0.00111 0.00182 -0.00003
F31 -0.00233 -0.00102 -0.00069
F32 0.00240 0.00113 -0.00067
F33 0.00156 0.00052 -0.00175
F34 -0.00192 -0.00213 0.00000
F35 0.00177 0.00001 -0.00061
F36 -0.01422 -0.00639 -0.00585
F37 -0.01421 0.02125 -0.00431
F38 -0.00056 -0.00133 -0.00046
F39 0.00491 0.00177 -0.00118
F40 -0.00068 0.00033 -0.00041
Sb1 -0.00417 0.00044 -0.00213
Ta1 -0.00336 0.00080 -0.00293
Bi1 -0.04465 -0.01985 0.01675
Bi2 0.00126 -0.00184 -0.00319
Bi3 -0.00274 0.00061 0.00164
Bi4 0.00102 0.01222 -0.00246
Bi5 -0.00076 -0.01319 0.00665
Bi6 -0.05470 0.00783 0.00912

F2 moved by -0.00577 0.01385 0.00000; energy -123250.385541
F1 -0.00041 0.00055 0.00002
F2 0.05180 -0.02737 -0.01375
F3 -0.00387 -0.00133 0.00128
F4 0.00001 0.00018 0.00017
F5 -0.00033 0.00029 0.00026
F6 -0.00298 -0.00172 0.00510
F7 -0.00207 0.00002 0.00006
F8 0.00050 -0.00058 0.00010
F9 -0.00033 0.00003 -0.00319
F10 -0.00001 -0.00049 -0.00001
F11 -0.00011 -0.00021 0.00044
F12 0.00005 -0.00002 -0.00022
F13 -0.00031 0.00099 -0.00012
F14 -0.00348 -0.00135 0.00545
F15 -0.00011 -0.00036 0.00026
F16 0.00012 0.00014 0.00025
F17 -0.00080 0.00055 0.00034
F18 0.00121 -0.00027 -0.00007
F19 0.00459 0.00011 -0.00165
F20 0.00073 -0.00130 0.00045
F21 -0.00875 0.00188 0.00132
F22 -0.00009 -0.00001 0.00005
F23 -0.00088 0.00021 0.00049
F24 0.00447 0.00198 -0.00222
F25 -0.00040 0.00031 0.00001
F26 0.00006 0.00010 -0.00010
F27 0.00003 0.00026 0.00041
F28 -0.00003 -0.00274 -0.00087
F29 -0.00036 0.00113 -0.00010
F30 -0.00009 0.00143 -0.00015
F31 -0.00051 0.00049 -0.00029
F32 0.00025 0.00718 0.00156
F33 -0.00022 -0.00018 -0.00251
F34 -0.00009 -0.00015 -0.00006
F35 0.00115 0.00350 0.00341
F36 -0.00089 -0.00266 -0.00091
F37 -0.01145 0.01038 -0.00142
F38 0.00049 -0.00007 -0.00009
F39 0.00025 0.00110 -0.00016
F40 -0.00039 -0.00007 -0.00005
Sb1 -0.00090 0.00148 0.00031
Ta1 -0.00071 0.00199 0.00073
Bi1 -0.00349 0.00809 0.00097
Bi2 0.00093 -0.00121 -0.00101
Bi3 -0.00147 -0.00101 -0.00166
Bi4 0.00085 -0.00164 -0.00009
Bi5 0.00207 -0.01148 0.00285
Bi6 -0.02413 0.01190 0.00439

F2 moved by 0.00577 -0.01385 0.00000; energy -123250.385543
F1 0.00016 -0.00032 -0.00008
F2 -0.05101 0.02779 0.01333
F3 0.00388 0.00146 -0.00113
F4 -0.00009 -0.00022 -0.00005
F5 0.00032 -0.00023 -0.00024
F6 0.00321 0.00159 -0.00484
F7 0.00204 0.00000 0.00004
F8 -0.00049 0.00028 -0.00011
F9 0.00026 0.00019 0.00317
F10 -0.00006 0.00042 -0.00012
F11 0.00022 -0.00007 -0.00017
F12 0.00079 0.00007 -0.00003
F13 0.00032 -0.00114 0.00000
F14 0.00360 0.00144 -0.00553
F15 -0.00001 0.00014 -0.00058
F16 -0.00008 -0.00022 -0.00003
F17 0.00071 -0.00067 -0.00032
F18 -0.00128 0.00017 0.00000
F19 -0.00443 -0.00004 0.00163
F20 -0.00055 0.00113 -0.00038
F21 0.00840 -0.00180 -0.00135
F22 0.00010 -0.00004 -0.00012
F23 0.00024 -0.00031 -0.00043
F24 -0.00443 -0.00219 0.00224
F25 0.00050 -0.00022 0.00013
F26 0.00009 0.00010 0.00015
F27 -0.00009 -0.00025 -0.00040
F28 0.00022 0.00255 0.00083
F29 0.00026 -0.00096 0.00022
F30 -0.00012 -0.00136 0.00020
F31 0.00053 -0.00061 0.00018
F32 -0.00001 -0.00707 -0.00123
F33 0.00026 0.00026 0.00255
F34 -0.00001 -0.00002 0.00006
F35 -0.00123 -0.00362 -0.00352
F36 0.00085 0.00271 0.00082
F37 0.01182 -0.01073 0.00144
F38 -0.00061 0.00016 -0.00005
F39 -0.00026 -0.00107 0.00016
F40 0.00044 0.00008 0.00022
Sb1 0.00094 -0.00120 -0.00061
Ta1 0.00008 -0.00161 -0.00097
Bi1 0.00302 -0.00834 -0.00097
Bi2 -0.00056 0.00124 0.00123
Bi3 0.00126 0.00108 0.00185
Bi4 -0.00079 0.00194 0.00004
Bi5 -0.00212 0.01160 -0.00291
Bi6 0.02361 -0.01204 -0.00433

F2 moved by -0.00148 -0.00222 0.01476; energy -123250.385395
F1 -0.00005 -0.00053 0.00133
F2 0.06999 0.01360 -0.05677
F3 -0.00390 -0.00130 0.00080
F4 0.00006 -0.00034 0.00065
F5 -0.00056 0.00042 0.00053
F6 -0.01026 0.00166 0.01057
F7 -0.00570 0.00021 0.00048
F8 0.00070 0.00000 0.00079
F9 0.00327 -0.00045 0.00691
F10 -0.00037 0.00048 0.00279
F11 0.00003 -0.00105 0.00142
F12 0.00056 0.00016 -0.00007
F13 -0.00013 0.00024 -0.00014
F14 -0.00938 0.00168 0.00954
F15 -0.00021 -0.00037 0.00164
F16 0.00032 -0.00031 0.00109
F17 -0.00080 0.00029 0.00012
F18 -0.00039 -0.00041 0.00164
F19 -0.00446 -0.00436 0.00060
F20 0.00070 -0.00009 0.00050
F21 -0.00081 0.00176 -0.00214
F22 -0.00014 -0.00004 0.00029
F23 -0.00032 0.00048 0.00055
F24 -0.00294 -0.01285 0.00408
F25 -0.00062 -0.00093 -0.00115
F26 0.00006 0.00015 0.00045
F27 0.00022 0.00025 0.00088
F28 0.00201 0.00027 -0.00313
F29 -0.00016 0.00043 -0.00033
F30 0.00021 0.00037 -0.00077
F31 -0.00055 -0.00052 -0.00074
F32 0.00075 0.00224 -0.00072
F33 0.00241 -0.00039 0.00501
F34 -0.00085 -0.00093 0.00013
F35 0.00077 0.00199 0.00069
F36 0.00161 0.00078 -0.00309
F37 -0.00181 0.00570 -0.00325
F38 -0.00020 -0.00036 -0.00007
F39 0.00194 0.00040 -0.00066
F40 0.00035 0.00025 0.00044
Sb1 -0.00243 0.00007 -0.00726
Ta1 -0.00258 0.00006 -0.00925
Bi1 -0.02221 -0.01205 0.02184
Bi2 0.00083 -0.00061 -0.00309
Bi3 -0.00120 -0.00112 -0.00069
Bi4 -0.00009 0.00692 -0.00119
Bi5 -0.00103 -0.00354 0.00453
Bi6 -0.01275 0.00175 0.01418

F2 moved by 0.00148 0.00222 -0.01476; energy -123250.385395
F1 -0.00019 0.00075 -0.00140
F2 -0.07057 -0.01390 0.05670
F3 0.00393 0.00143 -0.00067
F4 -0.00014 0.00030 -0.00053
F5 0.00056 -0.00036 -0.00050
F6 0.01017 -0.00164 -0.00997
F7 0.00570 -0.00018 -0.00038
F8 -0.00069 -0.00030 -0.00081
F9 -0.00341 0.00073 -0.00706
F10 0.00030 -0.00056 -0.00294
F11 0.00007 0.00078 -0.00115
F12 0.00027 -0.00011 -0.00018
F13 0.00014 -0.00038 0.00004
F14 0.00982 -0.00173 -0.00995
F15 0.00009 0.00016 -0.00197
F16 -0.00028 0.00022 -0.00087
F17 0.00071 -0.00041 -0.00011
F18 0.00032 0.00031 -0.00171
F19 0.00466 0.00452 -0.00058
F20 -0.00051 -0.00010 -0.00042
F21 0.00080 -0.00178 0.00205
F22 0.00016 -0.00001 -0.00036
F23 -0.00035 -0.00060 -0.00048
F24 0.00297 0.01246 -0.00406
F25 0.00073 0.00101 0.00128
F26 0.00009 0.00004 -0.00040
F27 -0.00028 -0.00024 -0.00088
F28 -0.00181 -0.00045 0.00308
F29 0.00006 -0.00026 0.00043
F30 -0.00043 -0.00030 0.00084
F31 0.00055 0.00041 0.00063
F32 -0.00052 -0.00235 0.00096
F33 -0.00232 0.00042 -0.00486
F34 0.00073 0.00075 -0.00014
F35 -0.00082 -0.00201 -0.00068
F36 -0.00165 -0.00074 0.00305
F37 0.00172 -0.00579 0.00328
F38 0.00008 0.00046 -0.00007
F39 -0.00191 -0.00036 0.00064
F40 -0.00029 -0.00024 -0.00028
Sb1 0.00244 0.00019 0.00698
Ta1 0.00199 0.00035 0.00901
Bi1 0.02361 0.01224 -0.02216
Bi2 -0.00047 0.00065 0.00331
Bi3 0.00100 0.00121 0.00083
Bi4 0.00010 -0.00657 0.00116
Bi5 0.00101 0.00363 -0.00458
Bi6 0.01176 -0.00158 -0.01413

F3 moved by 0.01500 0.00000 0.00000; energy -123250.383694
F1 0.00014 0.00061 -0.00020
F2 0.01128 0.00042 -0.00282
F3 -0.29478 -0.07337 0.10198
F4 0.00000 0.00019 0.00020
F5 -0.00010 0.00022 0.00039
F6 0.00637 0.00261 0.00055
F7 0.00234 -0.00279 0.00554
F8 0.00136 -0.00056 0.00043
F9 0.00011 0.00023 -0.00081
F10 -0.00055 -0.00071 0.00072
F11 -0.00034 -0.00011 0.00026
F12 -0.00016 0.00014 -0.00047
F13 -0.00014 -0.00004 -0.00021
F14 0.00100 0.00007 0.00034
F15 0.00037 -0.00029 -0.00030
F16 0.00014 -0.00079 0.00018
F17 -0.00063 -0.00153 -0.00005
F18 0.00080 -0.00020 0.00018
F19 0.00092 -0.00040 0.00033
F20 0.00038 -0.00042 -0.00032
F21 -0.00133 0.00068 -0.00022
F22 -0.00012 0.00011 -0.00018
F23 0.00021 0.00007 -0.00004
F24 0.00498 -0.00859 0.00119
F25 -0.00032 -0.00092 0.00009
F26 0.00001 -0.00006 -0.00024
F27 0.00018 0.00041 0.00013
F28 0.00062 0.00045 -0.00158
F29 0.00308 0.00494 -0.00117
F30 0.00054 0.00101 0.00038
F31 -0.00098 0.00298 0.00122
F32 0.00066 0.00176 -0.00003
F33 0.00153 -0.00010 0.00026
F34 -0.00083 -0.00050 -0.00001
F35 0.00042 -0.00035 -0.00030
F36 0.00582 -0.00286 0.00130
F37 0.00640 0.00229 0.00292
F38 -0.00017 -0.00042 -0.00029
F39 0.00224 0.00037 -0.00025
F40 0.00258 -0.00016 -0.00207
Sb1 -0.00597 0.00073 0.00024
Ta1 0.00119 0.00034 0.00131
Bi1 -0.01413 0.00329 -0.00635
Bi2 -0.00016 -0.00122 -0.00021
Bi3 -0.00080 0.00141 0.00126
Bi4 0.00012 0.00850 -0.00197
Bi5 -0.00617 -0.01247 -0.00215
Bi6 0.27176 0.07509 -0.09919

F3 moved by -0.01500 0.00000 0.00000; energy -123250.383788
F1 -0.00038 -0.00038 0.00014
F2 -0.01124 -0.00057 0.00273
F3 0.27603 0.06728 -0.09321
F4 -0.00008 -0.00023 -0.00008
F5 0.00009 -0.00015 -0.00036
F6 -0.00588 -0.00253 -0.00006
F7 -0.00219 0.00280 -0.00546
F8 -0.00133 0.00026 -0.00043
F9 -0.00020 -0.00001 0.00077
F10 0.00045 0.00062 -0.00094
F11 0.00043 -0.00017 0.00001
F12 0.00101 -0.00008 0.00020
F13 0.00015 -0.00011 0.00010
F14 -0.00086 0.00001 -0.00033
F15 -0.00049 0.00007 -0.00002
F16 -0.00010 0.00068 0.00004
F17 0.00056 0.00129 0.00005
F18 -0.00089 0.00009 -0.00025
F19 -0.00078 0.00041 -0.00032
F20 -0.00020 0.00025 0.00038
F21 0.00121 -0.00057 0.00012
F22 0.00013 -0.00016 0.00010
F23 -0.00087 -0.00018 0.00010
F24 -0.00472 0.00811 -0.00116
F25 0.00042 0.00100 0.00006
F26 0.00014 0.00025 0.00028
F27 -0.00024 -0.00039 -0.00012
F28 -0.00054 -0.00073 0.00132
F29 -0.00320 -0.00487 0.00134
F30 -0.00074 -0.00093 -0.00031
F31 0.00105 -0.00298 -0.00129
F32 -0.00042 -0.00181 0.00028
F33 -0.00148 0.00018 -0.00022
F34 0.00072 0.00034 0.00000
F35 -0.00047 0.00033 0.00027
F36 -0.00597 0.00304 -0.00142
F37 -0.00663 -0.00249 -0.00303
F38 0.00005 0.00050 0.00015
F39 -0.00223 -0.00034 0.00024
F40 -0.00252 0.00018 0.00228
Sb1 0.00597 -0.00043 -0.00058
Ta1 -0.00177 0.00007 -0.00142
Bi1 0.01409 -0.00339 0.00625
Bi2 0.00052 0.00124 0.00043
Bi3 0.00058 -0.00130 -0.00106
Bi4 -0.00006 -0.00805 0.00186
Bi5 0.00601 0.01255 0.00211
Bi6 -0.25326 -0.06860 0.09043

F3 moved by -0.00577 0.01385 0.00000; energy -123250.385618
F1 -0.00008 -0.00019 -0.00001
F2 -0.00100 -0.00026 0.00008
F3 0.04576 -0.01911 -0.01588
F4 -0.00004 0.00002 0.00009
F5 0.00009 -0.00001 0.00007
F6 0.00161 -0.00256 0.00065
F7 -0.00371 0.00146 -0.00543
F8 -0.00022 -0.00007 0.00000
F9 -0.00038 -0.00014 -0.00048
F10 -0.00071 -0.00029 -0.00320
F11 0.00020 -0.00071 0.00031
F12 0.00073 -0.00010 -0.00014
F13 -0.00005 0.00028 -0.00016
F14 -0.00041 -0.00024 -0.00029
F15 -0.00020 -0.00009 -0.00027
F16 -0.00015 0.00118 0.00027
F17 -0.00124 0.00866 0.00213
F18 -0.00047 -0.00016 -0.00002
F19 -0.00048 0.00071 -0.00015
F20 -0.00011 0.00012 0.00004
F21 0.00442 0.00048 -0.00177
F22 0.00015 0.00006 -0.00007
F23 -0.00036 -0.00004 0.00007
F24 -0.00826 0.00691 -0.00067
F25 -0.00029 0.00136 -0.00006
F26 0.00004 0.00025 0.00020
F27 0.00005 0.00006 0.00006
F28 -0.00181 -0.00266 0.00279
F29 0.00210 0.00138 -0.00116
F30 0.00059 0.00042 0.00038
F31 0.00311 0.00851 0.00395
F32 0.00044 0.00070 0.00009
F33 -0.00022 -0.00020 -0.00013
F34 -0.00088 0.00094 -0.00020
F35 -0.00018 0.00022 0.00023
F36 -0.00430 0.00171 -0.00047
F37 0.00014 -0.00245 0.00029
F38 -0.00023 0.00028 0.00007
F39 0.00007 0.00081 -0.00014
F40 -0.00076 -0.00015 0.00084
Sb1 0.00120 0.00071 -0.00021
Ta1 -0.00006 0.00202 0.00153
Bi1 0.00663 0.00107 0.00206
Bi2 -0.00019 -0.00004 -0.00001
Bi3 0.00044 -0.00123 -0.00044
Bi4 0.00337 -0.01155 0.00229
Bi5 -0.00584 -0.00151 0.00014
Bi6 -0.03863 0.00352 0.01273

F3 moved by 0.00577 -0.01385 0.00000; energy -123250.385620
F1 -0.00016 0.00042 -0.00005
F2 0.00097 0.00012 -0.00017
F3 -0.04391 0.01926 0.01559
F4 -0.00004 -0.00007 0.00004
F5 -0.00011 0.00008 -0.00004
F6 -0.00143 0.00245 -0.00045
F7 0.00374 -0.00144 0.00540
F8 0.00022 -0.00023 -0.00001
F9 0.00030 0.00036 0.00048
F10 0.00065 0.00022 0.00309
F11 -0.00009 0.00044 -0.00004
F12 0.00012 0.00015 -0.00011
F13 0.00006 -0.00043 0.00005
F14 0.00054 0.00032 0.00031
F15 0.00008 -0.00012 -0.00005
F16 0.00020 -0.00125 -0.00003
F17 0.00116 -0.00854 -0.00201
F18 0.00039 0.00007 -0.00005
F19 0.00061 -0.00071 0.00017
F20 0.00030 -0.00030 0.00003
F21 -0.00440 -0.00050 0.00169
F22 -0.00015 -0.00011 -0.00001
F23 -0.00029 -0.00007 0.00000
F24 0.00864 -0.00722 0.00065
F25 0.00039 -0.00127 0.00019
F26 0.00012 -0.00006 -0.00014
F27 -0.00011 -0.00005 -0.00005
F28 0.00193 0.00251 -0.00284
F29 -0.00223 -0.00122 0.00129
F30 -0.00081 -0.00035 -0.00033
F31 -0.00318 -0.00890 -0.00424
F32 -0.00022 -0.00078 0.00017
F33 0.00025 0.00028 0.00016
F34 0.00076 -0.00110 0.00020
F35 0.00012 -0.00024 -0.00026
F36 0.00416 -0.00160 0.00035
F37 -0.00015 0.00238 -0.00030
F38 0.00012 -0.00018 -0.00021
F39 -0.00002 -0.00078 0.00012
F40 0.00081 0.00016 -0.00066
Sb1 -0.00114 -0.00044 -0.00010
Ta1 -0.00056 -0.00164 -0.00177
Bi1 -0.00659 -0.00112 -0.00222
Bi2 0.00055 0.00007 0.00023
Bi3 -0.00065 0.00132 0.00061
Bi4 -0.00335 0.01188 -0.00233
Bi5 0.00581 0.00157 -0.00022
Bi6 0.03647 -0.00327 -0.01215

F3 moved by -0.00148 -0.00222 0.01476; energy -123250.385146
F1 -0.00010 -0.00063 0.00046
F2 -0.00497 -0.00022 0.00076
F3 0.13238 0.03712 -0.08072
F4 -0.00001 0.00007 0.00030
F5 0.00006 0.00024 0.00063
F6 0.00673 0.00319 -0.00055
F7 0.00603 -0.00340 0.00572
F8 -0.00027 0.00016 0.00007
F9 0.00064 0.00014 0.00245
F10 0.00197 -0.00021 0.00690
F11 0.00022 -0.00020 0.00077
F12 -0.00038 -0.00036 0.00095
F13 0.00002 -0.00018 0.00029
F14 0.00047 0.00044 0.00063
F15 -0.00017 0.00004 0.00092
F16 0.00023 0.00027 0.00037
F17 -0.00036 0.00235 -0.00069
F18 0.00027 0.00003 0.00028
F19 0.00030 -0.00033 -0.00009
F20 0.00020 -0.00103 0.00130
F21 -0.00223 -0.00108 -0.00145
F22 -0.00016 -0.00015 0.00032
F23 -0.00055 -0.00005 0.00035
F24 0.00194 -0.00057 -0.00208
F25 0.00003 -0.00020 -0.00105
F26 0.00009 0.00020 0.00062
F27 -0.00004 -0.00003 0.00023
F28 -0.00654 0.00013 0.00373
F29 -0.00267 -0.00331 0.00010
F30 -0.00024 -0.00035 -0.00012
F31 0.00088 0.00292 -0.00056
F32 -0.00006 -0.00062 -0.00034
F33 -0.00027 -0.00005 -0.00016
F34 0.00004 -0.00028 -0.00026
F35 -0.00036 0.00039 0.00029
F36 -0.00053 0.00015 -0.00190
F37 0.00029 0.00139 -0.00103
F38 -0.00022 0.00041 0.00035
F39 0.00033 -0.00013 -0.00057
F40 -0.00251 0.00017 0.00213
Sb1 0.00193 0.00020 -0.00191
Ta1 -0.00151 0.00004 -0.01047
Bi1 -0.00250 -0.00076 0.00290
Bi2 0.00023 0.00011 -0.00186
Bi3 0.00066 -0.00064 -0.00233
Bi4 -0.00098 -0.00024 0.00255
Bi5 0.00129 0.00352 0.00463
Bi6 -0.12970 -0.03858 0.06711

F3 moved by 0.00148 0.00222 -0.01476; energy -123250.385142
F1 -0.00014 0.00085 -0.00052
F2 0.00501 0.00009 -0.00086
F3 -0.13666 -0.03795 0.08070
F4 -0.00007 -0.00012 -0.00018
F5 -0.00007 -0.00018 -0.00060
F6 -0.00647 -0.00326 0.00078
F7 -0.00613 0.00354 -0.00585
F8 0.00028 -0.00046 -0.00008
F9 -0.00071 0.00008 -0.00246
F10 -0.00197 0.00009 -0.00691
F11 -0.00011 -0.00006 -0.00051
F12 0.00122 0.00042 -0.00121
F13 -0.00001 0.00004 -0.00040
F14 -0.00034 -0.00036 -0.00061
F15 0.00004 -0.00025 -0.00124
F16 -0.00018 -0.00036 -0.00015
F17 0.00028 -0.00252 0.00069
F18 -0.00033 -0.00013 -0.00036
F19 -0.00016 0.00034 0.00012
F20 0.00000 0.00084 -0.00123
F21 0.00222 0.00113 0.00140
F22 0.00016 0.00010 -0.00040
F23 -0.00010 -0.00006 -0.00029
F24 -0.00188 0.00039 0.00207
F25 0.00007 0.00029 0.00119
F26 0.00007 -0.00001 -0.00058
F27 -0.00002 0.00004 -0.00022
F28 0.00689 -0.00036 -0.00397
F29 0.00252 0.00341 0.00002
F30 0.00003 0.00043 0.00019
F31 -0.00087 -0.00301 0.00048
F32 0.00029 0.00055 0.00059
F33 0.00030 0.00012 0.00018
F34 -0.00015 0.00011 0.00025
F35 0.00031 -0.00041 -0.00031
F36 0.00057 -0.00011 0.00177
F37 -0.00029 -0.00148 0.00104
F38 0.00010 -0.00033 -0.00049
F39 -0.00032 0.00017 0.00056
F40 0.00251 -0.00015 -0.00189
Sb1 -0.00188 0.00008 0.00162
Ta1 0.00086 0.00032 0.01022
Bi1 0.00245 0.00074 -0.00315
Bi2 0.00014 -0.00008 0.00209
Bi3 -0.00089 0.00075 0.00251
Bi4 0.00101 0.00056 -0.00258
Bi5 -0.00138 -0.00348 -0.00466
Bi6 0.13367 0.03968 -0.06679

F4 moved by 0.01500 0.00000 0.00000; energy -123250.385625
F1 0.00006 -0.00089 0.00004
F2 -0.00028 -0.00015 0.00000
F3 0.00003 0.00007 0.00012
F4 -0.03425 0.03411 -0.01425
F5 -0.00270 0.00065 0.00061
F6 0.00003 0.00003 0.00014
F7 0.00019 -0.00016 0.00007
F8 0.00302 -0.00378 -0.00551
F9 0.00021 0.00213 -0.00088
F10 0.00004 0.00072 0.00055
F11 0.00517 0.00718 0.00254
F12 0.00123 0.00054 -0.00030
F13 0.00131 -0.00044 -0.00025
F14 -0.00010 -0.00026 -0.00012
F15 0.00248 -0.00311 -0.00054
F16 0.00030 -0.00009 0.00035
F17 0.00024 -0.00011 0.00015
F18 -0.00186 -0.00089 0.00017
F19 0.00037 -0.00107 0.00131
F20 0.00070 0.00097 -0.00032
F21 -0.00001 0.00015 -0.00003
F22 -0.00132 0.00415 -0.00164
F23 0.00949 -0.00581 -0.00055
F24 0.00010 -0.00016 0.00004
F25 0.00021 0.00009 0.00025
F26 0.00144 0.00029 -0.00012
F27 -0.00188 -0.00297 0.00291
F28 0.00008 0.00000 0.00008
F29 -0.00025 -0.00006 0.00003
F30 -0.00010 -0.00067 -0.00329
F31 -0.00045 -0.00012 0.00004
F32 -0.00022 0.00023 0.00007
F33 -0.00007 -0.00067 -0.00039
F34 0.00031 -0.00001 -0.00013
F35 0.00117 0.00029 0.00011
F36 0.00007 -0.00007 -0.00003
F37 0.00009 -0.00071 0.00008
F38 0.00859 0.00234 0.00204
F39 0.00055 -0.00006 -0.00009
F40 0.00090 -0.00033 -0.00012
Sb1 -0.00118 0.00673 0.00154
Ta1 0.00068 -0.00654 0.00069
Bi1 0.00010 0.00130 -0.00041
Bi2 0.01782 -0.03191 0.01262
Bi3 -0.01234 -0.00153 0.00252
Bi4 -0.00146 0.00013 -0.00051
Bi5 0.00141 0.00077 0.00060
Bi6 -0.00004 -0.00022 -0.00023

F4 moved by -0.01500 0.00000 0.00000; energy -123250.385629
F1 -0.00026 0.00101 -0.00007
F2 0.00036 0.00001 -0.00011
F3 -0.00006 0.00003 0.00005
F4 0.03351 -0.03229 0.01383
F5 0.00270 -0.00060 -0.00054
F6 0.00018 -0.00013 0.00002
F7 -0.00013 0.00017 0.00000
F8 -0.00299 0.00344 0.00539
F9 -0.00029 -0.00192 0.00089
F10 -0.00011 -0.00081 -0.00070
F11 -0.00525 -0.00764 -0.00242
F12 -0.00040 -0.00050 0.00005
F13 -0.00130 0.00028 0.00015
F14 0.00024 0.00034 0.00014
F15 -0.00252 0.00281 0.00022
F16 -0.00026 0.00000 -0.00014
F17 -0.00032 -0.00001 -0.00013
F18 0.00179 0.00081 -0.00025
F19 -0.00024 0.00107 -0.00128
F20 -0.00052 -0.00113 0.00037
F21 -0.00005 -0.00021 0.00000
F22 0.00133 -0.00411 0.00152
F23 -0.01040 0.00592 0.00060
F24 0.00000 0.00000 -0.00006
F25 -0.00011 0.00000 -0.00010
F26 -0.00129 -0.00010 0.00015
F27 0.00183 0.00297 -0.00296
F28 0.00006 -0.00016 -0.00007
F29 0.00015 0.00023 0.00008
F30 -0.00010 0.00076 0.00339
F31 0.00045 0.00001 -0.00015
F32 0.00045 -0.00030 0.00019
F33 0.00011 0.00074 0.00042
F34 -0.00041 -0.00016 0.00012
F35 -0.00121 -0.00029 -0.00011
F36 -0.00006 0.00011 -0.00009
F37 -0.00011 0.00063 -0.00009
F38 -0.00849 -0.00215 -0.00208
F39 -0.00053 0.00009 0.00009
F40 -0.00084 0.00033 0.00029
Sb1 0.00121 -0.00641 -0.00185
Ta1 -0.00132 0.00693 -0.00095
Bi1 -0.00011 -0.00135 0.00024
Bi2 -0.01673 0.03007 -0.01170
Bi3 0.01214 0.00163 -0.00234
Bi4 0.00148 0.00019 0.00046
Bi5 -0.00145 -0.00069 -0.00066
Bi6 -0.00023 0.00043 0.00017

F4 moved by -0.00577 0.01385 0.00000; energy -123250.383649
F1 -0.00422 0.01086 -0.00273
F2 0.00055 0.00032 -0.00028
F3 0.00016 0.00017 0.00020
F4 0.04430 -0.30741 0.10508
F5 0.00003 0.00562 -0.00012
F6 0.00030 -0.00009 0.00047
F7 -0.00084 0.00110 0.00049
F8 -0.00408 0.00185 0.00586
F9 0.00366 0.00567 -0.00023
F10 0.00055 0.00156 0.00146
F11 0.00306 0.00141 0.00103
F12 0.00275 0.00137 -0.00074
F13 -0.00009 -0.00097 -0.00002
F14 -0.00056 0.00136 0.00032
F15 -0.00443 0.00420 0.00109
F16 -0.00050 0.00023 -0.00025
F17 -0.00046 -0.00032 -0.00024
F18 -0.00057 0.00595 0.00249
F19 -0.00133 0.00248 -0.00291
F20 -0.00056 0.00230 -0.00023
F21 0.00012 -0.00012 -0.00015
F22 0.00122 -0.00114 -0.00016
F23 -0.01023 0.00171 0.00117
F24 -0.00007 0.00052 -0.00010
F25 -0.00008 -0.00009 -0.00020
F26 -0.00071 -0.00056 0.00008
F27 0.00045 0.00076 -0.00133
F28 0.00034 0.00024 0.00013
F29 0.00006 0.00025 -0.00069
F30 -0.00076 -0.00048 0.00181
F31 0.00014 -0.00043 0.00006
F32 0.00048 -0.00046 -0.00040
F33 -0.00035 0.00127 0.00052
F34 0.00002 -0.00020 -0.00016
F35 -0.00075 -0.00017 0.00009
F36 -0.00030 0.00023 -0.00046
F37 -0.00041 0.00060 0.00022
F38 -0.00128 -0.00108 -0.00018
F39 -0.00026 0.00017 -0.00042
F40 -0.00077 0.00090 0.00045
Sb1 0.00833 -0.01281 -0.00573
Ta1 -0.00967 -0.01163 -0.00326
Bi1 0.00269 -0.00519 0.00062
Bi2 -0.03356 0.28644 -0.10289
Bi3 0.00773 0.00326 -0.00203
Bi4 0.00151 0.00000 0.00121
Bi5 -0.00059 0.00104 0.00133
Bi6 -0.00110 -0.00062 -0.00031

F4 moved by 0.00577 -0.01385 0.00000; energy -123250.383744
F1 0.00397 -0.01064 0.00267
F2 -0.00046 -0.00046 0.00017
F3 -0.00019 -0.00006 -0.00003
F4 -0.04314 0.28746 -0.09610
F5 0.00002 -0.00524 0.00045
F6 -0.00009 -0.00001 -0.00030
F7 0.00089 -0.00107 -0.00040
F8 0.00408 -0.00207 -0.00590
F9 -0.00382 -0.00555 0.00029
F10 -0.00062 -0.00162 -0.00160
F11 -0.00292 -0.00155 -0.00076
F12 -0.00188 -0.00131 0.00047
F13 0.00010 0.00080 -0.00008
F14 0.00068 -0.00127 -0.00030
F15 0.00447 -0.00451 -0.00143
F16 0.00054 -0.00031 0.00046
F17 0.00037 0.00020 0.00026
F18 0.00049 -0.00624 -0.00267
F19 0.00148 -0.00246 0.00298
F20 0.00074 -0.00247 0.00030
F21 -0.00018 0.00007 0.00011
F22 -0.00104 0.00111 0.00002
F23 0.00918 -0.00178 -0.00105
F24 0.00016 -0.00068 0.00008
F25 0.00018 0.00018 0.00033
F26 0.00085 0.00074 -0.00003
F27 -0.00060 -0.00086 0.00106
F28 -0.00020 -0.00041 -0.00012
F29 -0.00015 -0.00008 0.00079
F30 0.00054 0.00052 -0.00180
F31 -0.00014 0.00030 -0.00018
F32 -0.00025 0.00040 0.00065
F33 0.00038 -0.00117 -0.00049
F34 -0.00013 0.00003 0.00015
F35 0.00069 0.00015 -0.00010
F36 0.00031 -0.00019 0.00035
F37 0.00039 -0.00071 -0.00021
F38 0.00105 0.00114 0.00002
F39 0.00029 -0.00013 0.00039
F40 0.00082 -0.00088 -0.00029
Sb1 -0.00831 0.01301 0.00549
Ta1 0.00909 0.01188 0.00306
Bi1 -0.00265 0.00509 -0.00082
Bi2 0.03281 -0.26644 0.09422
Bi3 -0.00781 -0.00308 0.00215
Bi4 -0.00147 0.00032 -0.00123
Bi5 0.00056 -0.00091 -0.00130
Bi6 0.00082 0.00082 0.00025

F4 moved by -0.00148 -0.00222 0.01476; energy -123250.385106
F1 0.00179 -0.00476 0.00088
F2 -0.00081 -0.00035 0.00045
F3 0.00009 0.00012 0.00033
F4 -0.01506 0.14138 -0.08533
F5 0.00048 0.00660 -0.00071
F6 0.00026 0.00010 0.00076
F7 0.00044 -0.00015 0.00003
F8 -0.00556 0.00478 0.00541
F9 -0.00236 -0.00387 -0.00094
F10 -0.00029 -0.00077 -0.00092
F11 0.00190 0.00208 -0.00035
F12 -0.00004 -0.00032 -0.00046
F13 -0.00020 -0.00001 -0.00031
F14 0.00005 -0.00034 -0.00035
F15 0.00029 -0.00064 -0.00198
F16 0.00057 -0.00019 0.00054
F17 0.00041 -0.00008 0.00048
F18 0.00104 0.00063 -0.00093
F19 0.00169 -0.00284 0.00306
F20 -0.00019 0.00032 -0.00060
F21 -0.00008 -0.00021 0.00034
F22 -0.00014 -0.00233 -0.00150
F23 -0.00139 0.00156 -0.00219
F24 0.00013 -0.00027 0.00030
F25 0.00014 0.00010 0.00061
F26 -0.00010 0.00002 -0.00102
F27 0.00278 -0.00676 0.00393
F28 0.00006 -0.00011 0.00016
F29 -0.00018 -0.00008 0.00125
F30 -0.00176 0.00157 0.00727
F31 0.00027 0.00016 0.00069
F32 0.00008 -0.00061 0.00139
F33 0.00020 0.00053 0.00063
F34 -0.00015 -0.00010 0.00037
F35 0.00017 0.00026 0.00015
F36 0.00024 0.00003 0.00104
F37 -0.00017 0.00081 0.00013
F38 0.00215 0.00067 -0.00076
F39 -0.00129 -0.00031 0.00138
F40 -0.00051 0.00010 -0.00001
Sb1 0.00011 -0.00206 0.00299
Ta1 0.00251 0.00250 0.00562
Bi1 -0.00056 0.00163 -0.00133
Bi2 0.01388 -0.13794 0.06859
Bi3 -0.00029 -0.00109 0.00269
Bi4 -0.00082 0.00065 -0.00256
Bi5 0.00013 -0.00051 -0.00735
Bi6 -0.00003 0.00015 -0.00196

F4 moved by 0.00148 0.00222 -0.01476; energy -123250.385102
F1 -0.00202 0.00495 -0.00093
F2 0.00089 0.00021 -0.00056
F3 -0.00012 -0.00001 -0.00016
F4 0.01575 -0.14589 0.08517
F5 -0.00047 -0.00646 0.00082
F6 -0.00005 -0.00021 -0.00060
F7 -0.00038 0.00016 0.00004
F8 0.00575 -0.00520 -0.00561
F9 0.00225 0.00403 0.00093
F10 0.00022 0.00071 0.00079
F11 -0.00178 -0.00231 0.00064
F12 0.00089 0.00038 0.00020
F13 0.00021 -0.00015 0.00020
F14 0.00009 0.00041 0.00035
F15 -0.00043 0.00045 0.00165
F16 -0.00053 0.00011 -0.00032
F17 -0.00050 -0.00004 -0.00046
F18 -0.00112 -0.00070 0.00087
F19 -0.00150 0.00278 -0.00293
F20 0.00038 -0.00050 0.00066
F21 0.00002 0.00015 -0.00038
F22 0.00023 0.00236 0.00142
F23 0.00072 -0.00172 0.00228
F24 -0.00003 0.00011 -0.00033
F25 -0.00004 -0.00001 -0.00048
F26 0.00025 0.00016 0.00107
F27 -0.00300 0.00696 -0.00421
F28 0.00008 -0.00006 -0.00016
F29 0.00009 0.00025 -0.00114
F30 0.00145 -0.00144 -0.00702
F31 -0.00026 -0.00027 -0.00080
F32 0.00015 0.00053 -0.00113
F33 -0.00016 -0.00045 -0.00059
F34 0.00005 -0.00006 -0.00037
F35 -0.00023 -0.00028 -0.00018
F36 -0.00023 0.00002 -0.00115
F37 0.00014 -0.00087 -0.00015
F38 -0.00232 -0.00059 0.00060
F39 0.00127 0.00034 -0.00139
F40 0.00057 -0.00009 0.00018
Sb1 0.00000 0.00230 -0.00338
Ta1 -0.00316 -0.00220 -0.00583
Bi1 0.00057 -0.00170 0.00119
Bi2 -0.01430 0.14242 -0.06803
Bi3 0.00008 0.00119 -0.00250
Bi4 0.00087 -0.00033 0.00251
Bi5 -0.00020 0.00057 0.00731
Bi6 -0.00024 0.00007 0.00191

F5 moved by 0.01500 0.00000 0.00000; energy -123250.385577
F1 -0.00018 -0.00345 0.00460
F2 0.00120 0.00006 -0.00049
F3 -0.00011 0.00012 0.00015
F4 -0.00274 -0.00115 0.00013
F5 -0.04059 -0.01597 -0.03481
F6 0.00017 -0.00001 0.00001
F7 -0.00080 0.00026 0.00018
F8 0.00007 -0.00055 -0.00002
F9 0.00053 0.00021 0.00060
F10 0.00027 0.00020 -0.00018
F11 0.00005 0.00069 -0.00008
F12 0.00390 0.00327 -0.00193
F13 0.00090 0.00002 -0.00021
F14 0.00605 -0.00608 -0.00292
F15 -0.00022 -0.00042 -0.00020
F16 0.00026 0.00004 0.00040
F17 0.00000 -0.00006 0.00003
F18 0.00102 -0.00007 -0.00022
F19 0.00005 -0.00055 -0.00010
F20 0.00129 -0.00060 0.00016
F21 -0.00001 0.00027 0.00001
F22 0.00093 -0.00222 -0.00815
F23 0.01328 0.00564 0.00371
F24 0.00025 -0.00030 0.00010
F25 0.00014 0.00004 0.00007
F26 0.00137 0.00023 -0.00025
F27 -0.00148 -0.00025 -0.00041
F28 0.00077 0.00051 0.00121
F29 -0.00029 0.00011 -0.00008
F30 0.00047 0.00234 -0.00289
F31 -0.00032 -0.00073 0.00134
F32 -0.00006 -0.00003 -0.00001
F33 0.00016 -0.00026 0.00026
F34 0.00030 -0.00015 -0.00015
F35 0.00107 0.00036 0.00015
F36 -0.00007 -0.00003 0.00005
F37 -0.00002 0.00006 -0.00127
F38 0.00748 -0.00302 -0.00016
F39 0.00041 0.00008 -0.00020
F40 -0.00037 -0.00019 0.00011
Sb1 -0.00030 0.00312 -0.00059
Ta1 -0.00472 -0.00215 0.00052
Bi1 0.00147 0.00160 0.00244
Bi2 0.02006 0.02017 0.03568
Bi3 -0.01188 -0.00120 0.00271
Bi4 -0.00101 0.00012 -0.00014
Bi5 0.00200 0.00047 0.00156
Bi6 -0.00090 -0.00050 -0.00071

F5 moved by -0.01500 0.00000 0.00000; energy -123250.385581
F1 -0.00002 0.00369 -0.00469
F2 -0.00111 -0.00020 0.00038
F3 0.00008 -0.00002 0.00002
F4 0.00266 0.00109 0.00005
F5 0.04001 0.01519 0.03348
F6 0.00005 -0.00010 0.00016
F7 0.00084 -0.00024 -0.00010
F8 -0.00006 0.00024 0.00002
F9 -0.00059 0.00003 -0.00060
F10 -0.00034 -0.00028 0.00003
F11 0.00006 -0.00095 0.00034
F12 -0.00303 -0.00316 0.00163
F13 -0.00089 -0.00019 0.00011
F14 -0.00616 0.00637 0.00299
F15 0.00009 0.00021 -0.00013
F16 -0.00022 -0.00012 -0.00018
F17 -0.00009 -0.00006 -0.00001
F18 -0.00108 -0.00002 0.00015
F19 0.00008 0.00057 0.00012
F20 -0.00111 0.00044 -0.00010
F21 -0.00005 -0.00032 -0.00004
F22 -0.00088 0.00215 0.00790
F23 -0.01430 -0.00594 -0.00383
F24 -0.00016 0.00014 -0.00012
F25 -0.00004 0.00006 0.00007
F26 -0.00123 -0.00004 0.00027
F27 0.00144 0.00025 0.00042
F28 -0.00061 -0.00066 -0.00118
F29 0.00019 0.00007 0.00020
F30 -0.00068 -0.00231 0.00298
F31 0.00033 0.00060 -0.00143
F32 0.00029 -0.00005 0.00027
F33 -0.00012 0.00034 -0.00022
F34 -0.00041 -0.00002 0.00015
F35 -0.00112 -0.00037 -0.00015
F36 0.00008 0.00007 -0.00017
F37 -0.00001 -0.00015 0.00128
F38 -0.00742 0.00298 0.00002
F39 -0.00039 -0.00004 0.00019
F40 0.00042 0.00020 0.00006
Sb1 0.00035 -0.00282 0.00026
Ta1 0.00407 0.00251 -0.00073
Bi1 -0.00146 -0.00163 -0.00260
Bi2 -0.01886 -0.01927 -0.03387
Bi3 0.01169 0.00128 -0.00253
Bi4 0.00105 0.00020 0.00009
Bi5 -0.00203 -0.00039 -0.00161
Bi6 0.00062 0.00072 0.00065

F5 moved by -0.00577 0.01385 0.00000; energy -123250.385300
F1 -0.00362 0.00552 -0.00966
F2 -0.00091 -0.00007 0.00044
F3 0.00019 0.00005 0.00028
F4 0.00155 0.00591 0.00699
F5 0.00169 -0.08345 -0.10039
F6 0.00009 0.00001 0.00032
F7 0.00042 0.00345 0.00269
F8 -0.00065 0.00105 0.00045
F9 0.00024 0.00095 0.00001
F10 -0.00020 -0.00047 -0.00026
F11 0.00045 0.00093 0.00015
F12 0.00413 0.00198 -0.00181
F13 -0.00037 0.00043 -0.00014
F14 -0.00828 0.00636 0.00330
F15 -0.00054 0.00110 -0.00028
F16 -0.00015 -0.00019 0.00011
F17 -0.00013 0.00005 0.00010
F18 -0.00072 0.00076 0.00020
F19 -0.00041 0.00143 -0.00014
F20 0.00001 -0.00113 0.00012
F21 0.00004 0.00025 0.00000
F22 0.00050 -0.00174 0.00278
F23 -0.00030 -0.00253 -0.00059
F24 0.00012 -0.00062 0.00017
F25 0.00005 0.00014 0.00006
F26 -0.00034 0.00024 0.00042
F27 0.00093 -0.00114 0.00068
F28 0.00037 0.00000 0.00025
F29 0.00009 -0.00007 0.00037
F30 0.00137 0.00128 -0.00288
F31 -0.00046 -0.00032 -0.00124
F32 0.00005 0.00009 0.00006
F33 -0.00032 0.00061 -0.00046
F34 -0.00041 -0.00008 0.00031
F35 -0.00063 -0.00062 -0.00069
F36 -0.00009 0.00028 0.00010
F37 -0.00037 -0.00159 0.00205
F38 -0.00623 0.00190 -0.00015
F39 0.00017 -0.00008 -0.00015
F40 0.00024 0.00061 -0.00009
Sb1 0.00264 -0.00695 0.00084
Ta1 -0.00329 -0.00156 0.00083
Bi1 0.00216 -0.00484 -0.00529
Bi2 0.00768 0.06774 0.10074
Bi3 0.00289 0.00108 0.00052
Bi4 0.00059 0.00038 -0.00046
Bi5 0.00000 0.00295 0.00036
Bi6 -0.00035 -0.00002 -0.00102

F5 moved by 0.00577 -0.01385 0.00000; energy -123250.385304
F1 0.00332 -0.00524 0.00943
F2 0.00099 -0.00007 -0.00054
F3 -0.00022 0.00005 -0.00011
F4 -0.00168 -0.00629 -0.00705
F5 -0.00054 0.08299 0.10246
F6 0.00012 -0.00011 -0.00016
F7 -0.00032 -0.00334 -0.00254
F8 0.00067 -0.00136 -0.00046
F9 -0.00032 -0.00073 -0.00002
F10 0.00013 0.00039 0.00012
F11 -0.00035 -0.00120 0.00012
F12 -0.00326 -0.00192 0.00154
F13 0.00038 -0.00058 0.00003
F14 0.00808 -0.00609 -0.00321
F15 0.00042 -0.00131 -0.00004
F16 0.00019 0.00011 0.00010
F17 0.00005 -0.00016 -0.00008
F18 0.00065 -0.00086 -0.00028
F19 0.00054 -0.00142 0.00016
F20 0.00017 0.00094 -0.00005
F21 -0.00010 -0.00031 -0.00004
F22 -0.00042 0.00176 -0.00288
F23 -0.00032 0.00245 0.00070
F24 -0.00002 0.00046 -0.00019
F25 0.00006 -0.00005 0.00008
F26 0.00050 -0.00005 -0.00038
F27 -0.00098 0.00117 -0.00065
F28 -0.00024 -0.00016 -0.00024
F29 -0.00018 0.00024 -0.00027
F30 -0.00161 -0.00121 0.00295
F31 0.00048 0.00021 0.00113
F32 0.00017 -0.00015 0.00020
F33 0.00035 -0.00053 0.00048
F34 0.00030 -0.00009 -0.00032
F35 0.00058 0.00061 0.00067
F36 0.00011 -0.00023 -0.00022
F37 0.00034 0.00148 -0.00203
F38 0.00629 -0.00187 0.00001
F39 -0.00016 0.00012 0.00014
F40 -0.00018 -0.00060 0.00026
Sb1 -0.00261 0.00723 -0.00113
Ta1 0.00269 0.00199 -0.00105
Bi1 -0.00220 0.00476 0.00508
Bi2 -0.00830 -0.06723 -0.10244
Bi3 -0.00315 -0.00101 -0.00032
Bi4 -0.00055 -0.00007 0.00042
Bi5 -0.00007 -0.00286 -0.00037
Bi6 0.00009 0.00024 0.00097

F5 moved by -0.00148 -0.00222 0.01476; energy -123250.384213
F1 0.00517 -0.00972 0.00874
F2 -0.00064 -0.00009 0.00038
F3 0.00034 0.00025 0.00072
F4 0.00071 -0.00094 -0.00172
F5 -0.02597 -0.10191 -0.24199
F6 0.00031 -0.00004 0.00100
F7 -0.00033 0.00348 0.00174
F8 -0.00017 0.00035 0.00049
F9 -0.00028 0.00035 -0.00137
F10 -0.00040 -0.00068 -0.00008
F11 0.00025 0.00008 0.00010
F12 -0.00124 -0.00203 -0.00013
F13 0.00013 -0.00013 -0.00067
F14 -0.00299 0.00244 -0.00091
F15 -0.00037 -0.00046 -0.00137
F16 0.00009 0.00023 0.00103
F17 -0.00011 0.00001 0.00049
F18 0.00098 -0.00003 -0.00025
F19 -0.00015 0.00040 -0.00028
F20 -0.00033 0.00038 -0.00085
F21 0.00000 0.00005 0.00021
F22 -0.00175 0.00353 0.00536
F23 0.00316 0.00105 -0.00257
F24 0.00039 -0.00089 0.00069
F25 0.00012 0.00013 0.00057
F26 -0.00024 0.00026 -0.00096
F27 0.00083 0.00009 -0.00083
F28 0.00104 0.00047 0.00091
F29 -0.00011 0.00033 0.00222
F30 -0.00328 -0.00482 0.00439
F31 0.00134 -0.00221 0.00535
F32 0.00014 -0.00072 0.00114
F33 0.00045 -0.00024 0.00190
F34 -0.00051 -0.00010 0.00110
F35 -0.00029 -0.00027 -0.00095
F36 -0.00007 0.00042 0.00094
F37 -0.00229 0.00093 0.00422
F38 0.00066 0.00020 -0.00157
F39 -0.00151 -0.00017 0.00097
F40 -0.00045 -0.00056 0.00061
Sb1 -0.00088 0.00668 -0.00251
Ta1 0.00027 0.00077 0.00255
Bi1 0.00471 -0.00656 -0.00339
Bi2 0.02256 0.10615 0.22780
Bi3 -0.00137 -0.00054 0.00582
Bi4 0.00104 0.00040 -0.00351
Bi5 0.00237 0.00410 -0.01232
Bi6 -0.00145 -0.00034 -0.00320

F5 moved by 0.00148 0.00222 -0.01476; energy -123250.384155
F1 -0.00563 0.01033 -0.00912
F2 0.00074 -0.00004 -0.00050
F3 -0.00037 -0.00015 -0.00056
F4 -0.00076 0.00078 0.00198
F5 0.02874 0.11090 0.25539
F6 -0.00009 -0.00007 -0.00084
F7 0.00039 -0.00341 -0.00166
F8 0.00019 -0.00066 -0.00049
F9 0.00021 -0.00012 0.00137
F10 0.00034 0.00063 -0.00003
F11 -0.00014 -0.00036 0.00017
F12 0.00205 0.00209 -0.00010
F13 -0.00012 -0.00002 0.00056
F14 0.00317 -0.00241 0.00085
F15 0.00025 0.00026 0.00107
F16 -0.00005 -0.00031 -0.00081
F17 0.00003 -0.00013 -0.00047
F18 -0.00109 -0.00007 0.00019
F19 0.00028 -0.00040 0.00030
F20 0.00051 -0.00056 0.00093
F21 -0.00007 -0.00011 -0.00025
F22 0.00208 -0.00363 -0.00568
F23 -0.00390 -0.00114 0.00275
F24 -0.00029 0.00074 -0.00071
F25 -0.00001 -0.00004 -0.00044
F26 0.00040 -0.00007 0.00102
F27 -0.00080 -0.00007 0.00103
F28 -0.00089 -0.00063 -0.00091
F29 0.00001 -0.00016 -0.00212
F30 0.00299 0.00477 -0.00430
F31 -0.00125 0.00203 -0.00531
F32 0.00008 0.00064 -0.00089
F33 -0.00042 0.00033 -0.00188
F34 0.00041 -0.00007 -0.00111
F35 0.00023 0.00025 0.00093
F36 0.00008 -0.00037 -0.00107
F37 0.00217 -0.00097 -0.00409
F38 -0.00087 -0.00008 0.00145
F39 0.00151 0.00020 -0.00098
F40 0.00052 0.00058 -0.00044
Sb1 0.00092 -0.00648 0.00217
Ta1 -0.00082 -0.00037 -0.00286
Bi1 -0.00467 0.00647 0.00328
Bi2 -0.02508 -0.11513 -0.24108
Bi3 0.00118 0.00065 -0.00567
Bi4 -0.00101 -0.00008 0.00348
Bi5 -0.00240 -0.00398 0.01224
Bi6 0.00117 0.00056 0.00317

F6 moved by 0.01500 0.00000 0.00000; energy -123250.385339
F1 0.00032 -0.00084 0.00056
F2 0.00617 -0.00090 -0.01003
F3 0.00596 0.00416 0.00793
F4 -0.00012 0.00016 0.00024
F5 0.00005 0.00004 0.00022
F6 -0.07258 -0.02827 -0.09387
F7 0.00116 -0.00018 0.00059
F8 0.00287 0.00119 0.00251
F9 -0.00054 0.00015 -0.00013
F10 0.00013 0.00157 -0.00361
F11 0.00000 -0.00041 -0.00112
F12 0.00038 0.00000 -0.00011
F13 0.00013 -0.00040 0.00020
F14 0.00057 -0.00003 -0.00030
F15 0.00029 -0.00010 0.00024
F16 -0.00036 -0.00088 -0.00057
F17 0.00401 -0.00514 0.00004
F18 -0.00087 -0.00094 0.00213
F19 0.00043 0.00027 -0.00008
F20 -0.00007 -0.00003 -0.00011
F21 -0.00174 -0.00024 0.00251
F22 0.00022 0.00012 -0.00002
F23 -0.00084 -0.00019 0.00019
F24 -0.00219 -0.00109 -0.00069
F25 0.00034 -0.00030 0.00049
F26 0.00016 0.00010 -0.00001
F27 -0.00006 0.00030 0.00021
F28 -0.00129 0.00047 0.00087
F29 0.00051 0.00094 0.00021
F30 -0.00054 -0.00010 -0.00037
F31 0.00068 0.00098 0.00003
F32 0.00056 0.00400 -0.00151
F33 0.00825 -0.00442 0.00331
F34 0.00058 -0.00025 -0.00006
F35 -0.00011 -0.00019 -0.00001
F36 0.00110 0.00002 -0.00009
F37 0.00107 -0.00062 0.00039
F38 0.00009 0.00000 0.00000
F39 -0.00127 -0.00049 0.00016
F40 0.00166 0.00020 0.00001
Sb1 -0.00511 0.00033 -0.00563
Ta1 0.00282 0.00161 0.00087
Bi1 -0.00676 -0.00033 0.00038
Bi2 0.00014 -0.00018 -0.00080
Bi3 -0.00009 0.00063 -0.00024
Bi4 -0.00006 0.00352 0.00016
Bi5 -0.00009 -0.00269 0.00045
Bi6 0.05403 0.02844 0.09443

F6 moved by -0.01500 0.00000 0.00000; energy -123250.385340
F1 -0.00056 0.00105 -0.00061
F2 -0.00601 0.00074 0.00976
F3 -0.00629 -0.00424 -0.00798
F4 0.00003 -0.00020 -0.00012
F5 -0.00006 0.00003 -0.00020
F6 0.07184 0.02876 0.09560
F7 -0.00111 0.00020 -0.00052
F8 -0.00279 -0.00142 -0.00245
F9 0.00046 0.00007 0.00011
F10 -0.00019 -0.00166 0.00347
F11 0.00010 0.00015 0.00139
F12 0.00047 0.00006 -0.00015
F13 -0.00012 0.00025 -0.00031
F14 -0.00044 0.00011 0.00031
F15 -0.00041 -0.00011 -0.00057
F16 0.00041 0.00080 0.00079
F17 -0.00423 0.00517 -0.00002
F18 0.00078 0.00083 -0.00217
F19 -0.00029 -0.00026 0.00010
F20 0.00026 -0.00014 0.00018
F21 0.00171 0.00026 -0.00257
F22 -0.00021 -0.00017 -0.00005
F23 0.00019 0.00007 -0.00013
F24 0.00229 0.00099 0.00071
F25 -0.00023 0.00040 -0.00036
F26 -0.00001 0.00009 0.00006
F27 -0.00001 -0.00029 -0.00021
F28 0.00143 -0.00061 -0.00083
F29 -0.00061 -0.00077 -0.00009
F30 0.00032 0.00017 0.00042
F31 -0.00067 -0.00110 -0.00015
F32 -0.00035 -0.00405 0.00175
F33 -0.00789 0.00427 -0.00319
F34 -0.00068 0.00009 0.00005
F35 0.00005 0.00017 -0.00001
F36 -0.00110 0.00002 -0.00003
F37 -0.00110 0.00053 -0.00039
F38 -0.00021 0.00008 -0.00014
F39 0.00127 0.00052 -0.00017
F40 -0.00159 -0.00018 0.00016
Sb1 0.00515 -0.00010 0.00528
Ta1 -0.00342 -0.00126 -0.00104
Bi1 0.00678 0.00026 -0.00054
Bi2 0.00023 0.00022 0.00102
Bi3 -0.00013 -0.00052 0.00042
Bi4 0.00009 -0.00326 -0.00018
Bi5 0.00008 0.00281 -0.00051
Bi6 -0.05335 -0.02875 -0.09592

F6 moved by -0.00577 0.01385 0.00000; energy -123250.385586
F1 -0.00050 0.00121 -0.00051
F2 -0.00328 -0.00180 0.00488
F3 0.00000 -0.00308 0.00009
F4 0.00006 -0.00011 0.00014
F5 0.00001 0.00011 -0.00003
F6 0.00133 -0.04205 -0.03262
F7 -0.00035 -0.00006 0.00003
F8 0.00040 -0.00093 0.00000
F9 -0.00012 -0.00014 -0.00063
F10 0.00206 0.00162 -0.00445
F11 -0.00030 -0.00128 0.00180
F12 0.00060 -0.00007 -0.00028
F13 -0.00018 0.00020 -0.00019
F14 -0.00022 0.00005 0.00018
F15 -0.00012 -0.00022 -0.00021
F16 -0.00003 0.00117 0.00029
F17 -0.00583 0.00587 -0.00019
F18 -0.00006 0.00000 -0.00147
F19 0.00009 -0.00038 -0.00003
F20 0.00003 0.00017 -0.00014
F21 -0.00192 -0.00018 -0.00720
F22 0.00029 0.00012 0.00000
F23 -0.00063 0.00006 0.00016
F24 -0.00014 0.01505 0.00384
F25 -0.00030 0.00127 -0.00021
F26 0.00003 0.00018 0.00003
F27 0.00025 0.00090 0.00115
F28 0.00044 -0.00139 -0.00041
F29 -0.00021 0.00063 0.00044
F30 -0.00010 0.00048 -0.00028
F31 0.00067 0.00036 -0.00025
F32 0.00243 0.00442 -0.00174
F33 -0.00697 0.00254 -0.00290
F34 -0.00030 0.00079 -0.00015
F35 -0.00004 0.00024 0.00029
F36 -0.00019 -0.00025 -0.00009
F37 -0.00032 0.00056 -0.00006
F38 -0.00008 0.00009 -0.00004
F39 -0.00108 0.00093 0.00016
F40 -0.00056 -0.00027 -0.00009
Sb1 0.00122 0.00210 0.00288
Ta1 -0.00074 0.00323 0.00247
Bi1 0.00269 0.00092 -0.00059
Bi2 -0.00010 -0.00093 -0.00065
Bi3 0.00025 -0.00089 -0.00011
Bi4 0.00330 -0.01130 0.00267
Bi5 -0.00002 -0.00383 0.00049
Bi6 0.00842 0.02393 0.03349

F6 moved by 0.00577 -0.01385 0.00000; energy -123250.385592
F1 0.00026 -0.00099 0.00045
F2 0.00336 0.00170 -0.00500
F3 -0.00003 0.00318 0.00013
F4 -0.00014 0.00006 -0.00002
F5 -0.00003 -0.00004 0.00007
F6 -0.00159 0.04110 0.03133
F7 0.00041 0.00007 0.00005
F8 -0.00038 0.00062 -0.00001
F9 0.00005 0.00037 0.00063
F10 -0.00218 -0.00172 0.00435
F11 0.00040 0.00100 -0.00152
F12 0.00024 0.00012 0.00002
F13 0.00019 -0.00036 0.00008
F14 0.00035 0.00003 -0.00017
F15 0.00000 0.00000 -0.00012
F16 0.00008 -0.00124 -0.00006
F17 0.00556 -0.00585 0.00021
F18 -0.00001 -0.00010 0.00141
F19 0.00004 0.00038 0.00005
F20 0.00016 -0.00035 0.00020
F21 0.00183 0.00015 0.00701
F22 -0.00028 -0.00017 -0.00008
F23 -0.00002 -0.00017 -0.00009
F24 0.00021 -0.01563 -0.00405
F25 0.00040 -0.00119 0.00032
F26 0.00012 0.00001 0.00002
F27 -0.00031 -0.00086 -0.00112
F28 -0.00032 0.00124 0.00043
F29 0.00011 -0.00045 -0.00033
F30 -0.00012 -0.00041 0.00034
F31 -0.00066 -0.00046 0.00013
F32 -0.00215 -0.00444 0.00195
F33 0.00730 -0.00258 0.00301
F34 0.00017 -0.00095 0.00015
F35 -0.00001 -0.00026 -0.00032
F36 0.00021 0.00029 -0.00004
F37 0.00030 -0.00063 0.00005
F38 -0.00004 0.00000 -0.00010
F39 0.00113 -0.00090 -0.00018
F40 0.00063 0.00028 0.00025
Sb1 -0.00116 -0.00182 -0.00319
Ta1 0.00012 -0.00284 -0.00270
Bi1 -0.00266 -0.00096 0.00039
Bi2 0.00047 0.00097 0.00088
Bi3 -0.00047 0.00100 0.00028
Bi4 -0.00329 0.01163 -0.00272
Bi5 -0.00002 0.00388 -0.00053
Bi6 -0.00821 -0.02266 -0.03189

F6 moved by -0.00148 -0.00222 0.01476; energy -123250.384136
F1 0.00022 -0.00063 0.00046
F2 -0.01196 0.00071 0.00971
F3 -0.00076 0.00058 -0.00164
F4 0.00001 0.00040 0.00077
F5 -0.00009 0.00025 0.00093
F6 -0.07833 -0.05885 -0.25121
F7 0.00057 0.00003 0.00062
F8 0.00342 0.00060 0.00173
F9 0.00106 0.00057 0.00401
F10 -0.00341 -0.00471 0.00649
F11 -0.00239 -0.00140 0.00617
F12 -0.00119 -0.00042 0.00106
F13 0.00012 -0.00044 0.00100
F14 -0.00020 0.00038 0.00177
F15 0.00047 -0.00007 0.00116
F16 -0.00013 -0.00040 -0.00089
F17 -0.00021 0.00066 -0.00155
F18 0.00233 -0.00189 0.00431
F19 -0.00016 -0.00052 0.00047
F20 0.00077 -0.00234 0.00137
F21 0.00327 -0.00025 0.00469
F22 0.00006 0.00004 0.00015
F23 -0.00121 -0.00005 0.00076
F24 -0.00030 0.00400 -0.00252
F25 0.00029 -0.00020 -0.00094
F26 0.00012 0.00014 0.00051
F27 0.00015 0.00120 0.00093
F28 -0.00018 0.00085 -0.00029
F29 0.00029 0.00018 -0.00098
F30 -0.00039 -0.00050 0.00028
F31 0.00009 0.00021 -0.00004
F32 -0.00162 -0.00340 0.00039
F33 0.00342 -0.00178 -0.00083
F34 -0.00024 -0.00003 -0.00065
F35 0.00023 0.00016 0.00094
F36 -0.00013 -0.00039 -0.00100
F37 -0.00030 0.00124 -0.00025
F38 0.00002 -0.00005 0.00042
F39 0.00054 -0.00017 -0.00087
F40 0.00064 -0.00008 -0.00018
Sb1 -0.00843 0.00236 -0.00377
Ta1 0.00200 0.00463 -0.01617
Bi1 0.00597 0.00165 -0.00299
Bi2 0.00028 -0.00152 -0.00324
Bi3 -0.00035 0.00127 -0.00350
Bi4 0.00005 -0.00122 0.00586
Bi5 -0.00003 0.00032 0.00201
Bi6 0.08554 0.05892 0.23451

F6 moved by 0.00148 0.00222 -0.01476; energy -123250.384071
F1 -0.00046 0.00087 -0.00054
F2 0.01252 -0.00089 -0.01015
F3 0.00061 -0.00049 0.00197
F4 -0.00009 -0.00045 -0.00065
F5 0.00008 -0.00018 -0.00091
F6 0.08557 0.06472 0.26573
F7 -0.00052 -0.00002 -0.00054
F8 -0.00336 -0.00088 -0.00173
F9 -0.00114 -0.00035 -0.00402
F10 0.00325 0.00447 -0.00659
F11 0.00238 0.00116 -0.00571
F12 0.00203 0.00047 -0.00132
F13 -0.00012 0.00029 -0.00111
F14 0.00033 -0.00031 -0.00177
F15 -0.00059 -0.00014 -0.00149
F16 0.00018 0.00031 0.00110
F17 0.00019 -0.00085 0.00159
F18 -0.00230 0.00172 -0.00424
F19 0.00030 0.00054 -0.00045
F20 -0.00058 0.00215 -0.00130
F21 -0.00348 0.00046 -0.00494
F22 -0.00005 -0.00009 -0.00023
F23 0.00057 -0.00006 -0.00070
F24 0.00044 -0.00422 0.00262
F25 -0.00019 0.00030 0.00110
F26 0.00003 0.00005 -0.00048
F27 -0.00022 -0.00118 -0.00094
F28 0.00030 -0.00092 0.00051
F29 -0.00039 -0.00002 0.00109
F30 0.00018 0.00057 -0.00020
F31 -0.00009 -0.00033 -0.00006
F32 0.00188 0.00335 -0.00011
F33 -0.00344 0.00188 0.00079
F34 0.00014 -0.00014 0.00064
F35 -0.00029 -0.00018 -0.00096
F36 0.00015 0.00044 0.00091
F37 0.00029 -0.00135 0.00026
F38 -0.00014 0.00014 -0.00056
F39 -0.00052 0.00021 0.00087
F40 -0.00059 0.00008 0.00034
Sb1 0.00843 -0.00206 0.00355
Ta1 -0.00259 -0.00420 0.01594
Bi1 -0.00605 -0.00174 0.00279
Bi2 0.00009 0.00154 0.00349
Bi3 0.00014 -0.00118 0.00369
Bi4 -0.00003 0.00155 -0.00594
Bi5 -0.00003 -0.00019 -0.00212
Bi6 -0.09293 -0.06478 -0.24922

F7 moved by 0.01500 0.00000 0.00000; energy -123250.383575
F1 -0.00067 0.00086 -0.00011
F2 0.01281 0.00302 -0.00411
F3 0.00221 -0.00305 0.00604
F4 0.00012 -0.00088 0.00036
F5 -0.00082 0.00013 -0.00039
F6 0.00124 0.00000 0.00076
F7 -0.30373 -0.01612 0.07329
F8 0.00026 -0.00009 -0.00050
F9 0.00181 0.00026 0.00121
F10 0.00021 -0.00010 0.00015
F11 0.00029 0.00003 0.00008
F12 0.00375 0.00024 -0.00287
F13 0.00029 0.00282 -0.00118
F14 0.00551 0.00218 0.00080
F15 -0.00051 -0.00058 0.00115
F16 0.00016 0.00003 0.00027
F17 -0.00058 0.00045 0.00047
F18 0.00121 -0.00014 0.00005
F19 0.00258 -0.00117 -0.00137
F20 0.00107 -0.00031 0.00033
F21 0.00823 0.00230 0.00353
F22 -0.00002 -0.00021 -0.00030
F23 0.00001 0.00075 0.00014
F24 0.00088 -0.00124 0.00052
F25 -0.00053 0.00070 0.00095
F26 -0.00014 0.00024 -0.00058
F27 0.00009 0.00003 0.00007
F28 0.00765 -0.00374 0.00104
F29 -0.00040 0.00007 -0.00041
F30 0.00049 0.00010 -0.00002
F31 -0.00081 -0.00125 -0.00019
F32 0.00100 -0.00044 -0.00025
F33 0.00025 0.00027 -0.00056
F34 -0.00085 -0.00063 0.00004
F35 0.00083 0.00100 0.00045
F36 0.00066 0.00028 -0.00177
F37 -0.00158 0.00491 -0.00195
F38 -0.00042 0.00001 -0.00013
F39 0.00184 0.00074 -0.00048
F40 -0.00058 0.00024 -0.00036
Sb1 0.00054 -0.00053 0.00091
Ta1 -0.00701 -0.00024 0.00020
Bi1 0.28169 0.00924 -0.06721
Bi2 0.00128 0.00048 0.00039
Bi3 -0.00090 -0.00387 0.00078
Bi4 0.00070 0.00007 -0.00158
Bi5 0.00033 -0.00126 0.00222
Bi6 -0.02055 0.00447 -0.00992

F7 moved by -0.01500 0.00000 0.00000; energy -123250.383458
F1 0.00044 -0.00063 0.00005
F2 -0.01268 -0.00315 0.00399
F3 -0.00232 0.00314 -0.00585
F4 -0.00020 0.00085 -0.00024
F5 0.00082 0.00001 0.00049
F6 -0.00103 -0.00011 -0.00059
F7 0.32708 0.01766 -0.08044
F8 -0.00024 -0.00023 0.00051
F9 -0.00190 -0.00003 -0.00124
F10 -0.00029 0.00003 -0.00030
F11 -0.00018 -0.00029 0.00018
F12 -0.00292 -0.00021 0.00257
F13 -0.00030 -0.00297 0.00107
F14 -0.00561 -0.00233 -0.00112
F15 0.00042 0.00037 -0.00141
F16 -0.00011 -0.00012 -0.00005
F17 0.00049 -0.00057 -0.00046
F18 -0.00126 0.00006 -0.00013
F19 -0.00257 0.00141 0.00137
F20 -0.00089 0.00012 -0.00027
F21 -0.00806 -0.00221 -0.00345
F22 0.00002 0.00016 0.00023
F23 -0.00064 -0.00087 -0.00008
F24 -0.00078 0.00104 -0.00053
F25 0.00062 -0.00067 -0.00088
F26 0.00029 -0.00005 0.00063
F27 -0.00015 -0.00001 -0.00007
F28 -0.00729 0.00341 -0.00105
F29 0.00030 0.00011 0.00053
F30 -0.00071 -0.00002 0.00007
F31 0.00082 0.00115 0.00008
F32 -0.00078 0.00038 0.00052
F33 -0.00021 -0.00019 0.00060
F34 0.00075 0.00047 -0.00006
F35 -0.00089 -0.00103 -0.00047
F36 -0.00053 -0.00016 0.00194
F37 0.00166 -0.00517 0.00200
F38 0.00029 0.00007 -0.00001
F39 -0.00186 -0.00071 0.00047
F40 0.00063 -0.00023 0.00054
Sb1 -0.00054 0.00079 -0.00131
Ta1 0.00644 0.00063 -0.00038
Bi1 -0.30522 -0.01077 0.07429
Bi2 -0.00095 -0.00049 -0.00021
Bi3 0.00072 0.00405 -0.00060
Bi4 -0.00066 0.00029 0.00160
Bi5 -0.00037 0.00129 -0.00230
Bi6 0.02022 -0.00419 0.00972

F7 moved by -0.00577 0.01385 0.00000; energy -123250.385458
F1 0.00039 -0.00133 0.00043
F2 -0.00545 -0.00149 0.00157
F3 -0.00346 0.00162 -0.00561
F4 -0.00025 0.00133 -0.00006
F5 0.00053 0.00347 0.00392
F6 -0.00050 -0.00021 -0.00020
F7 0.10595 -0.01680 -0.02596
F8 -0.00030 -0.00005 0.00004
F9 -0.00068 -0.00017 -0.00058
F10 -0.00019 -0.00005 -0.00025
F11 0.00006 -0.00032 0.00015
F12 -0.00102 -0.00026 0.00107
F13 0.00104 0.00077 -0.00076
F14 0.00207 -0.00239 0.00051
F15 -0.00055 -0.00038 -0.00279
F16 0.00005 -0.00003 0.00012
F17 0.00047 -0.00040 0.00027
F18 -0.00085 -0.00022 0.00003
F19 -0.00656 0.00014 0.00155
F20 -0.00016 0.00018 -0.00003
F21 -0.00119 -0.00116 -0.00061
F22 -0.00051 0.00010 0.00043
F23 0.00093 0.00007 -0.00022
F24 -0.00068 0.00201 -0.00049
F25 0.00116 0.00409 0.00348
F26 0.00018 0.00022 0.00008
F27 -0.00010 0.00004 -0.00009
F28 -0.00538 0.00187 -0.00049
F29 -0.00001 0.00050 -0.00008
F30 -0.00047 0.00080 0.00019
F31 -0.00008 0.00124 -0.00008
F32 -0.00046 0.00068 0.00043
F33 -0.00007 -0.00027 0.00015
F34 -0.00024 0.00028 0.00038
F35 -0.00007 0.00013 -0.00002
F36 -0.00196 -0.00280 0.00278
F37 0.00464 0.00481 -0.00340
F38 0.00003 0.00059 -0.00028
F39 0.00115 0.00045 -0.00027
F40 0.00043 -0.00032 0.00009
Sb1 0.00032 0.00219 0.00025
Ta1 0.00209 0.00099 -0.00018
Bi1 -0.09852 0.01071 0.02377
Bi2 -0.00066 -0.00145 -0.00208
Bi3 -0.00106 -0.00153 0.00081
Bi4 -0.00165 -0.00203 -0.00251
Bi5 0.00106 -0.00615 0.00031
Bi6 0.01043 0.00059 0.00420

F7 moved by 0.00577 -0.01385 0.00000; energy -123250.385453
F1 -0.00064 0.00158 -0.00049
F2 0.00562 0.00139 -0.00171
F3 0.00345 -0.00151 0.00589
F4 0.00017 -0.00139 0.00018
F5 -0.00057 -0.00348 -0.00398
F6 0.00072 0.00011 0.00036
F7 -0.10527 0.01821 0.02566
F8 0.00031 -0.00026 -0.00005
F9 0.00061 0.00039 0.00058
F10 0.00013 -0.00002 0.00012
F11 0.00004 0.00004 0.00012
F12 0.00187 0.00031 -0.00134
F13 -0.00101 -0.00091 0.00064
F14 -0.00189 0.00245 -0.00054
F15 0.00042 0.00016 0.00246
F16 0.00000 -0.00006 0.00009
F17 -0.00055 0.00028 -0.00025
F18 0.00079 0.00012 -0.00010
F19 0.00646 -0.00008 -0.00151
F20 0.00036 -0.00036 0.00010
F21 0.00112 0.00111 0.00057
F22 0.00053 -0.00015 -0.00052
F23 -0.00161 -0.00018 0.00029
F24 0.00078 -0.00216 0.00047
F25 -0.00104 -0.00388 -0.00326
F26 -0.00002 -0.00003 -0.00003
F27 0.00003 -0.00003 0.00009
F28 0.00569 -0.00211 0.00048
F29 -0.00009 -0.00033 0.00019
F30 0.00025 -0.00072 -0.00013
F31 0.00008 -0.00136 -0.00003
F32 0.00068 -0.00075 -0.00017
F33 0.00011 0.00035 -0.00013
F34 0.00014 -0.00045 -0.00038
F35 0.00002 -0.00015 0.00000
F36 0.00200 0.00281 -0.00283
F37 -0.00475 -0.00494 0.00344
F38 -0.00014 -0.00051 0.00014
F39 -0.00113 -0.00042 0.00026
F40 -0.00038 0.00033 0.00007
Sb1 -0.00028 -0.00191 -0.00057
Ta1 -0.00273 -0.00060 -0.00006
Bi1 0.09791 -0.01210 -0.02365
Bi2 0.00104 0.00145 0.00231
Bi3 0.00084 0.00163 -0.00064
Bi4 0.00168 0.00237 0.00246
Bi5 -0.00107 0.00622 -0.00038
Bi6 -0.01077 -0.00039 -0.00428

F7 moved by -0.00148 -0.00222 0.01476; energy -123250.385346
F1 -0.00001 0.00036 0.00067
F2 -0.00276 -0.00101 0.00048
F3 0.00565 -0.00328 0.00596
F4 0.00000 0.00038 0.00011
F5 0.00017 0.00231 0.00160
F6 0.00058 0.00018 0.00068
F7 0.11004 0.00947 -0.05992
F8 0.00014 -0.00079 0.00153
F9 -0.00013 0.00003 -0.00033
F10 -0.00002 0.00030 0.00115
F11 0.00002 -0.00047 0.00050
F12 -0.00249 0.00001 0.00220
F13 -0.00089 -0.00229 0.00068
F14 0.00595 0.00258 -0.00074
F15 0.00178 -0.00079 0.00594
F16 0.00016 0.00019 0.00078
F17 0.00021 0.00054 0.00034
F18 0.00026 0.00012 0.00049
F19 0.00223 -0.00057 -0.00292
F20 0.00002 0.00011 0.00003
F21 0.00081 0.00057 -0.00085
F22 -0.00021 0.00002 0.00043
F23 -0.00008 -0.00007 0.00010
F24 0.00035 -0.00062 0.00007
F25 0.00028 0.00155 -0.00032
F26 0.00013 -0.00004 0.00070
F27 0.00004 0.00006 0.00053
F28 -0.00043 0.00008 -0.00172
F29 -0.00004 -0.00009 0.00062
F30 -0.00023 -0.00029 -0.00075
F31 0.00016 -0.00029 -0.00035
F32 -0.00011 0.00021 0.00007
F33 -0.00004 -0.00005 0.00125
F34 0.00019 0.00036 0.00027
F35 -0.00014 -0.00033 -0.00085
F36 -0.00870 0.00145 0.00487
F37 -0.00225 -0.00565 0.00084
F38 -0.00012 -0.00032 -0.00018
F39 -0.00051 -0.00025 0.00022
F40 -0.00049 -0.00014 0.00151
Sb1 -0.00066 0.00014 -0.00829
Ta1 0.00213 0.00041 -0.00256
Bi1 -0.10597 -0.00627 0.04484
Bi2 -0.00012 -0.00136 -0.00217
Bi3 0.00005 0.00235 0.00026
Bi4 -0.00077 -0.00163 -0.00136
Bi5 -0.00072 0.00344 -0.00010
Bi6 -0.00356 -0.00055 0.00366

F7 moved by 0.00148 0.00222 -0.01476; energy -123250.385342
F1 -0.00023 -0.00015 -0.00073
F2 0.00293 0.00090 -0.00062
F3 -0.00555 0.00326 -0.00558
F4 -0.00009 -0.00044 0.00002
F5 -0.00019 -0.00225 -0.00156
F6 -0.00036 -0.00029 -0.00052
F7 -0.10833 -0.00947 0.06083
F8 -0.00014 0.00049 -0.00155
F9 0.00006 0.00019 0.00034
F10 -0.00005 -0.00038 -0.00129
F11 0.00008 0.00020 -0.00024
F12 0.00340 0.00003 -0.00254
F13 0.00093 0.00219 -0.00080
F14 -0.00586 -0.00255 0.00073
F15 -0.00197 0.00062 -0.00641
F16 -0.00012 -0.00028 -0.00056
F17 -0.00029 -0.00066 -0.00032
F18 -0.00034 -0.00022 -0.00056
F19 -0.00209 0.00062 0.00292
F20 0.00018 -0.00030 0.00004
F21 -0.00089 -0.00062 0.00080
F22 0.00022 -0.00007 -0.00051
F23 -0.00057 -0.00004 -0.00003
F24 -0.00025 0.00045 -0.00009
F25 -0.00018 -0.00147 0.00043
F26 0.00003 0.00023 -0.00065
F27 -0.00010 -0.00005 -0.00052
F28 0.00055 -0.00024 0.00174
F29 -0.00005 0.00026 -0.00051
F30 0.00001 0.00035 0.00081
F31 -0.00015 0.00017 0.00023
F32 0.00034 -0.00028 0.00018
F33 0.00007 0.00012 -0.00123
F34 -0.00029 -0.00052 -0.00028
F35 0.00009 0.00032 0.00084
F36 0.00844 -0.00132 -0.00473
F37 0.00218 0.00544 -0.00083
F38 0.00000 0.00041 0.00005
F39 0.00052 0.00028 -0.00024
F40 0.00055 0.00015 -0.00135
Sb1 0.00072 0.00017 0.00800
Ta1 -0.00277 -0.00002 0.00232
Bi1 0.10442 0.00636 -0.04608
Bi2 0.00049 0.00140 0.00238
Bi3 -0.00027 -0.00228 -0.00010
Bi4 0.00079 0.00194 0.00135
Bi5 0.00066 -0.00335 0.00006
Bi6 0.00335 0.00074 -0.00366

F8 moved by 0.01500 0.00000 0.00000; energy -123250.385367
F1 0.00018 -0.00522 0.00138
F2 -0.00148 -0.00017 0.00048
F3 0.00132 0.00037 -0.00002
F4 0.00295 -0.00318 -0.00579
F5 0.00006 -0.00065 -0.00026
F6 0.00290 0.00153 0.00401
F7 0.00027 -0.00022 0.00017
F8 -0.06834 0.10118 -0.02761
F9 0.00046 0.00029 -0.00023
F10 0.00087 0.00012 0.00025
F11 0.00120 0.00027 0.00007
F12 0.00240 0.00014 -0.00018
F13 0.00042 -0.00005 0.00032
F14 -0.00021 -0.00018 0.00025
F15 -0.00251 -0.00507 0.00680
F16 0.00020 0.00003 0.00017
F17 0.00039 0.00026 -0.00019
F18 0.00477 0.01086 -0.00589
F19 -0.00038 0.00032 0.00007
F20 0.00016 0.00143 -0.00036
F21 0.00026 -0.00039 0.00042
F22 -0.00051 -0.00129 -0.00038
F23 0.00179 0.00000 -0.00045
F24 -0.00023 0.00098 -0.00018
F25 0.00013 0.00019 0.00013
F26 0.00272 0.00240 0.00274
F27 0.00269 -0.00345 -0.00049
F28 0.00013 -0.00015 -0.00010
F29 -0.00008 -0.00041 -0.00032
F30 -0.00002 -0.00012 0.00006
F31 -0.00010 -0.00015 -0.00009
F32 0.00024 -0.00108 0.00098
F33 -0.00507 0.00055 -0.00005
F34 0.00021 0.00074 -0.00046
F35 -0.00002 0.00003 -0.00001
F36 -0.00007 -0.00035 -0.00213
F37 0.00008 -0.00064 0.00003
F38 -0.00053 0.00039 0.00017
F39 0.00028 -0.00010 -0.00005
F40 0.00926 -0.01266 0.00159
Sb1 0.05708 -0.09244 0.02483
Ta1 -0.00912 -0.00202 0.00110
Bi1 0.00177 0.00089 -0.00028
Bi2 -0.00285 0.01021 0.00362
Bi3 -0.00153 -0.00255 -0.00224
Bi4 -0.00102 -0.00137 0.00055
Bi5 -0.00008 0.00189 -0.00008
Bi6 -0.00119 -0.00109 -0.00239

F8 moved by -0.01500 0.00000 0.00000; energy -123250.385361
F1 -0.00045 0.00554 -0.00147
F2 0.00159 0.00004 -0.00059
F3 -0.00136 -0.00027 0.00018
F4 -0.00306 0.00316 0.00604
F5 -0.00008 0.00072 0.00029
F6 -0.00276 -0.00168 -0.00394
F7 -0.00023 0.00024 -0.00010
F8 0.06961 -0.10058 0.02728
F9 -0.00053 -0.00006 0.00022
F10 -0.00094 -0.00019 -0.00039
F11 -0.00109 -0.00056 0.00020
F12 -0.00156 -0.00008 -0.00007
F13 -0.00042 -0.00010 -0.00043
F14 0.00035 0.00026 -0.00024
F15 0.00230 0.00488 -0.00710
F16 -0.00015 -0.00011 0.00005
F17 -0.00048 -0.00037 0.00021
F18 -0.00482 -0.01111 0.00589
F19 0.00052 -0.00031 -0.00005
F20 0.00003 -0.00161 0.00043
F21 -0.00032 0.00034 -0.00046
F22 0.00052 0.00125 0.00031
F23 -0.00244 -0.00010 0.00051
F24 0.00034 -0.00117 0.00017
F25 -0.00003 -0.00010 0.00001
F26 -0.00249 -0.00216 -0.00264
F27 -0.00285 0.00358 0.00049
F28 0.00001 -0.00002 0.00011
F29 -0.00003 0.00059 0.00042
F30 -0.00019 0.00020 0.00000
F31 0.00010 0.00004 -0.00002
F32 -0.00002 0.00102 -0.00073
F33 0.00507 -0.00034 0.00009
F34 -0.00031 -0.00089 0.00045
F35 -0.00003 -0.00005 -0.00002
F36 0.00008 0.00038 0.00199
F37 -0.00011 0.00056 -0.00003
F38 0.00040 -0.00030 -0.00031
F39 -0.00027 0.00014 0.00004
F40 -0.00890 0.01229 -0.00140
Sb1 -0.05835 0.09202 -0.02494
Ta1 0.00846 0.00243 -0.00134
Bi1 -0.00178 -0.00096 0.00011
Bi2 0.00324 -0.01028 -0.00344
Bi3 0.00133 0.00266 0.00240
Bi4 0.00105 0.00168 -0.00060
Bi5 0.00005 -0.00183 0.00002
Bi6 0.00088 0.00131 0.00234

F8 moved by -0.00577 0.01385 0.00000; energy -123250.383051
F1 -0.00290 0.01346 -0.00422
F2 0.00095 -0.00032 -0.00013
F3 -0.00091 -0.00015 0.00036
F4 -0.00454 0.00172 0.00681
F5 -0.00040 0.00135 0.00073
F6 0.00025 -0.00093 -0.00064
F7 -0.00001 0.00023 -0.00058
F8 0.11553 -0.35533 0.08651
F9 0.00011 -0.00031 -0.00094
F10 0.00018 0.00062 0.00007
F11 -0.00039 -0.00176 0.00021
F12 -0.00003 0.00079 -0.00073
F13 -0.00011 -0.00103 0.00001
F14 0.00020 0.00034 -0.00080
F15 -0.00166 0.00174 -0.00924
F16 0.00070 0.00126 0.00062
F17 0.00004 -0.00033 -0.00006
F18 0.00973 0.00297 -0.00439
F19 0.00052 -0.00057 -0.00050
F20 0.00014 0.00199 -0.00052
F21 -0.00021 -0.00018 -0.00025
F22 -0.00121 0.00646 0.00243
F23 -0.00171 0.00046 0.00054
F24 0.00064 0.00046 0.00014
F25 0.00024 -0.00010 -0.00045
F26 0.00117 0.00002 0.00100
F27 -0.00494 0.00495 0.00084
F28 0.00005 0.00006 0.00009
F29 -0.00061 0.00155 0.00075
F30 -0.00039 0.00030 -0.00020
F31 0.00004 0.00034 -0.00005
F32 -0.00063 0.00218 -0.00199
F33 0.00082 0.01391 0.00599
F34 0.00213 0.00100 -0.00095
F35 0.00002 0.00017 0.00021
F36 -0.00029 -0.00059 0.00077
F37 -0.00046 0.00069 0.00033
F38 0.00070 -0.00013 0.00048
F39 -0.00069 0.00082 0.00039
F40 -0.00960 0.00601 -0.00118
Sb1 -0.10859 0.32034 -0.07639
Ta1 -0.00321 0.00044 0.00262
Bi1 -0.00079 0.00054 0.00177
Bi2 0.01241 -0.01969 -0.00878
Bi3 -0.00090 0.00025 -0.00173
Bi4 -0.00332 -0.00227 0.00050
Bi5 0.00199 -0.00509 0.00024
Bi6 -0.00020 0.00139 0.00027

F8 moved by 0.00577 -0.01385 0.00000; energy -123250.382905
F1 0.00264 -0.01320 0.00416
F2 -0.00086 0.00019 0.00002
F3 0.00088 0.00026 -0.00019
F4 0.00444 -0.00185 -0.00660
F5 0.00038 -0.00128 -0.00068
F6 0.00002 0.00085 0.00087
F7 0.00005 -0.00021 0.00067
F8 -0.12409 0.38385 -0.09544
F9 -0.00018 0.00053 0.00094
F10 -0.00024 -0.00068 -0.00020
F11 0.00051 0.00149 0.00006
F12 0.00088 -0.00074 0.00048
F13 0.00011 0.00088 -0.00013
F14 -0.00007 -0.00026 0.00081
F15 0.00155 -0.00179 0.00916
F16 -0.00066 -0.00134 -0.00041
F17 -0.00013 0.00020 0.00008
F18 -0.00995 -0.00302 0.00436
F19 -0.00038 0.00057 0.00052
F20 0.00006 -0.00217 0.00059
F21 0.00015 0.00012 0.00022
F22 0.00123 -0.00630 -0.00242
F23 0.00100 -0.00058 -0.00046
F24 -0.00054 -0.00061 -0.00016
F25 -0.00013 0.00019 0.00059
F26 -0.00106 0.00013 -0.00100
F27 0.00468 -0.00481 -0.00084
F28 0.00009 -0.00023 -0.00009
F29 0.00052 -0.00138 -0.00065
F30 0.00017 -0.00023 0.00026
F31 -0.00003 -0.00045 -0.00006
F32 0.00085 -0.00226 0.00221
F33 -0.00089 -0.01422 -0.00632
F34 -0.00222 -0.00117 0.00094
F35 -0.00008 -0.00019 -0.00023
F36 0.00030 0.00065 -0.00084
F37 0.00043 -0.00074 -0.00034
F38 -0.00081 0.00021 -0.00063
F39 0.00069 -0.00079 -0.00040
F40 0.01004 -0.00608 0.00133
Sb1 0.11717 -0.34881 0.08510
Ta1 0.00251 -0.00008 -0.00285
Bi1 0.00079 -0.00063 -0.00199
Bi2 -0.01187 0.01961 0.00877
Bi3 0.00072 -0.00011 0.00194
Bi4 0.00338 0.00262 -0.00054
Bi5 -0.00204 0.00517 -0.00026
Bi6 -0.00009 -0.00121 -0.00037

F8 moved by -0.00148 -0.00222 0.01476; energy -123250.385185
F1 0.00048 -0.00329 -0.00030
F2 0.00000 0.00005 0.00067
F3 0.00034 0.00021 0.00021
F4 -0.00525 0.00428 0.00561
F5 0.00003 0.00041 0.00050
F6 0.00207 0.00084 0.00170
F7 -0.00050 -0.00015 0.00158
F8 -0.03553 0.12945 -0.07834
F9 -0.00040 0.00007 0.00065
F10 -0.00056 -0.00054 -0.00130
F11 -0.00031 0.00025 -0.00021
F12 0.00027 -0.00029 -0.00005
F13 0.00033 0.00038 0.00022
F14 -0.00014 -0.00028 0.00126
F15 0.00830 -0.01299 0.01247
F16 -0.00016 -0.00021 -0.00075
F17 -0.00029 -0.00022 -0.00010
F18 -0.00790 -0.00854 0.00169
F19 0.00004 -0.00040 0.00136
F20 0.00000 -0.00096 0.00036
F21 0.00011 -0.00017 0.00043
F22 0.00022 0.00026 -0.00084
F23 -0.00095 -0.00001 0.00011
F24 0.00001 0.00016 0.00007
F25 -0.00005 0.00008 0.00072
F26 0.00097 0.00072 -0.00059
F27 0.00031 -0.00051 -0.00156
F28 0.00009 0.00000 0.00058
F29 -0.00009 -0.00018 -0.00025
F30 0.00017 -0.00005 0.00115
F31 -0.00014 -0.00027 0.00031
F32 0.00093 -0.00217 0.00202
F33 -0.00025 0.01042 -0.00144
F34 -0.00135 -0.00119 0.00051
F35 0.00015 0.00019 0.00066
F36 -0.00085 0.00087 0.00482
F37 -0.00011 0.00039 0.00038
F38 0.00039 0.00053 0.00023
F39 0.00041 0.00008 -0.00002
F40 -0.00148 0.00248 -0.00467
Sb1 0.03632 -0.11957 0.05992
Ta1 0.00487 0.00121 -0.00018
Bi1 0.00067 0.00001 -0.00829
Bi2 0.00032 -0.00202 0.00397
Bi3 -0.00146 -0.00130 -0.00105
Bi4 0.00162 0.00083 0.00014
Bi5 -0.00048 0.00179 -0.00191
Bi6 -0.00129 -0.00059 -0.00249

F8 moved by 0.00148 0.00222 -0.01476; energy -123250.385182
F1 -0.00073 0.00359 0.00021
F2 0.00007 -0.00019 -0.00077
F3 -0.00037 -0.00011 -0.00004
F4 0.00500 -0.00424 -0.00530
F5 -0.00004 -0.00034 -0.00048
F6 -0.00187 -0.00096 -0.00153
F7 0.00057 0.00017 -0.00151
F8 0.03473 -0.12759 0.07917
F9 0.00032 0.00016 -0.00067
F10 0.00048 0.00047 0.00115
F11 0.00042 -0.00052 0.00047
F12 0.00057 0.00034 -0.00022
F13 -0.00032 -0.00053 -0.00033
F14 0.00027 0.00035 -0.00126
F15 -0.00811 0.01239 -0.01235
F16 0.00021 0.00013 0.00097
F17 0.00021 0.00010 0.00012
F18 0.00772 0.00830 -0.00178
F19 0.00009 0.00042 -0.00134
F20 0.00019 0.00078 -0.00029
F21 -0.00017 0.00011 -0.00046
F22 -0.00021 -0.00032 0.00076
F23 0.00029 -0.00010 -0.00005
F24 0.00009 -0.00032 -0.00009
F25 0.00015 0.00002 -0.00059
F26 -0.00083 -0.00054 0.00062
F27 -0.00037 0.00051 0.00157
F28 0.00005 -0.00017 -0.00057
F29 -0.00001 0.00037 0.00038
F30 -0.00039 0.00012 -0.00110
F31 0.00014 0.00016 -0.00042
F32 -0.00074 0.00216 -0.00183
F33 0.00026 -0.01037 0.00150
F34 0.00128 0.00105 -0.00053
F35 -0.00021 -0.00021 -0.00068
F36 0.00090 -0.00085 -0.00506
F37 0.00008 -0.00050 -0.00037
F38 -0.00051 -0.00044 -0.00038
F39 -0.00041 -0.00004 0.00002
F40 0.00151 -0.00240 0.00482
Sb1 -0.03540 0.11797 -0.06152
Ta1 -0.00549 -0.00083 -0.00002
Bi1 -0.00064 -0.00004 0.00813
Bi2 0.00001 0.00208 -0.00370
Bi3 0.00125 0.00140 0.00126
Bi4 -0.00162 -0.00053 -0.00020
Bi5 0.00046 -0.00174 0.00183
Bi6 0.00102 0.00081 0.00242

F9 moved by 0.01500 0.00000 0.00000; energy -123250.385064
F1 0.00085 -0.00058 -0.00002
F2 -0.00226 -0.00134 0.00294
F3 0.00014 -0.00025 0.00074
F4 0.00020 0.00413 -0.00163
F5 0.00056 0.00057 -0.00009
F6 -0.00040 -0.00036 0.00111
F7 0.00190 0.00008 0.00014
F8 0.00050 0.00021 -0.00027
F9 -0.10918 -0.03570 -0.14123
F10 0.00175 0.01593 0.02543
F11 -0.00001 -0.00783 0.00586
F12 0.01291 0.00590 0.00962
F13 0.00222 -0.00328 -0.00038
F14 0.01122 -0.00640 0.00402
F15 0.00116 -0.00006 -0.00097
F16 -0.00062 0.00026 0.00040
F17 0.00001 -0.00021 0.00032
F18 0.00525 -0.00200 -0.01547
F19 0.00430 0.00170 0.00357
F20 -0.00483 0.00257 -0.00226
F21 -0.00006 -0.00046 -0.00076
F22 0.00131 0.00123 -0.00037
F23 -0.00189 -0.00060 0.00010
F24 -0.00041 -0.00018 0.00061
F25 0.00020 0.00025 0.00048
F26 0.00032 -0.00012 0.00002
F27 -0.00039 0.00001 -0.00055
F28 0.00057 0.00135 -0.00230
F29 0.00021 0.00026 0.00069
F30 -0.00019 0.00031 0.00041
F31 0.00033 0.00023 0.00022
F32 -0.00003 0.00034 0.00051
F33 0.00067 -0.00011 -0.00052
F34 -0.00007 0.00055 0.00055
F35 -0.00047 -0.00075 -0.00074
F36 0.00042 0.00003 0.00062
F37 0.00057 -0.00163 0.00093
F38 0.00058 0.00009 -0.00024
F39 -0.00088 -0.00014 0.00039
F40 0.00196 -0.00023 0.00029
Sb1 -0.00768 -0.00018 0.00231
Ta1 0.08220 0.02423 0.11865
Bi1 -0.00786 0.00184 -0.00886
Bi2 -0.00027 -0.00248 0.00194
Bi3 0.00014 0.00202 0.00159
Bi4 0.00139 -0.00106 -0.00235
Bi5 -0.00018 -0.00044 -0.00238
Bi6 0.00388 0.00226 -0.00305

F9 moved by -0.01500 0.00000 0.00000; energy -123250.385071
F1 -0.00110 0.00080 -0.00005
F2 0.00229 0.00119 -0.00301
F3 -0.00016 0.00036 -0.00057
F4 -0.00030 -0.00417 0.00175
F5 -0.00056 -0.00050 0.00013
F6 0.00061 0.00025 -0.00094
F7 -0.00181 -0.00007 -0.00006
F8 -0.00048 -0.00051 0.00026
F9 0.10782 0.03708 0.14485
F10 -0.00209 -0.01601 -0.02556
F11 0.00017 0.00752 -0.00558
F12 -0.01239 -0.00606 -0.01028
F13 -0.00226 0.00317 0.00027
F14 -0.01060 0.00612 -0.00387
F15 -0.00127 -0.00015 0.00062
F16 0.00066 -0.00033 -0.00017
F17 -0.00009 0.00009 -0.00030
F18 -0.00532 0.00187 0.01515
F19 -0.00405 -0.00162 -0.00343
F20 0.00500 -0.00249 0.00238
F21 -0.00001 0.00041 0.00075
F22 -0.00129 -0.00128 0.00029
F23 0.00121 0.00048 -0.00003
F24 0.00050 0.00002 -0.00063
F25 -0.00010 -0.00015 -0.00033
F26 -0.00016 0.00031 0.00003
F27 0.00032 0.00000 0.00054
F28 -0.00044 -0.00155 0.00231
F29 -0.00030 -0.00009 -0.00057
F30 -0.00003 -0.00024 -0.00035
F31 -0.00032 -0.00034 -0.00033
F32 0.00025 -0.00040 -0.00025
F33 -0.00064 0.00019 0.00054
F34 -0.00003 -0.00071 -0.00055
F35 0.00041 0.00073 0.00071
F36 -0.00040 0.00002 -0.00074
F37 -0.00059 0.00151 -0.00091
F38 -0.00069 0.00000 0.00009
F39 0.00088 0.00018 -0.00040
F40 -0.00189 0.00024 -0.00013
Sb1 0.00773 0.00045 -0.00259
Ta1 -0.08133 -0.02477 -0.12213
Bi1 0.00778 -0.00187 0.00854
Bi2 0.00066 0.00254 -0.00171
Bi3 -0.00034 -0.00199 -0.00136
Bi4 -0.00135 0.00136 0.00228
Bi5 0.00015 0.00053 0.00231
Bi6 -0.00413 -0.00203 0.00301

F9 moved by -0.00577 0.01385 0.00000; energy -123250.385547
F1 -0.00048 0.00058 -0.00006
F2 0.00021 0.00004 -0.00186
F3 0.00004 -0.00003 -0.00015
F4 0.00176 0.00482 -0.00188
F5 -0.00014 0.00071 0.00042
F6 0.00033 -0.00018 0.00010
F7 -0.00055 -0.00025 -0.00010
F8 -0.00002 -0.00065 0.00002
F9 0.00743 -0.04525 -0.02426
F10 -0.00197 0.00274 -0.00723
F11 -0.00412 -0.00577 -0.01115
F12 0.00121 -0.00259 -0.00251
F13 -0.00340 0.00403 -0.00031
F14 -0.00885 0.00341 -0.00313
F15 -0.00034 -0.00038 -0.00026
F16 -0.00006 0.00023 0.00057
F17 -0.00020 0.00016 0.00003
F18 -0.00488 -0.00247 0.00722
F19 0.00106 -0.00089 0.00034
F20 0.00118 0.02353 0.00841
F21 -0.00065 -0.00083 0.00158
F22 0.00070 0.00040 -0.00021
F23 -0.00167 0.00069 0.00019
F24 0.00008 0.00019 -0.00024
F25 0.00002 0.00013 0.00009
F26 -0.00019 0.00136 -0.00009
F27 -0.00020 0.00030 -0.00038
F28 0.00183 0.00076 -0.00265
F29 -0.00007 0.00014 -0.00002
F30 0.00017 0.00077 0.00110
F31 0.00028 0.00008 -0.00003
F32 0.00024 -0.00007 0.00028
F33 -0.00030 0.00008 0.00036
F34 0.00001 -0.00007 0.00008
F35 -0.00017 0.00108 -0.00006
F36 -0.00001 -0.00009 0.00012
F37 -0.00041 0.00121 -0.00049
F38 0.00000 0.00088 -0.00032
F39 -0.00045 0.00011 0.00019
F40 -0.00034 -0.00003 0.00010
Sb1 0.00292 0.00118 -0.00071
Ta1 0.00570 0.02163 0.03046
Bi1 0.00155 0.00253 0.00284
Bi2 0.00067 -0.00363 0.00080
Bi3 0.00309 -0.01124 0.00335
Bi4 0.00026 -0.00050 -0.00058
Bi5 -0.00026 -0.00129 -0.00114
Bi6 -0.00110 0.00249 0.00114

F9 moved by 0.00577 -0.01385 0.00000; energy -123250.385544
F1 0.00024 -0.00033 -0.00001
F2 -0.00013 -0.00018 0.00179
F3 -0.00007 0.00013 0.00033
F4 -0.00178 -0.00477 0.00194
F5 0.00013 -0.00063 -0.00039
F6 -0.00012 0.00007 0.00009
F7 0.00062 0.00027 0.00018
F8 0.00003 0.00033 -0.00002
F9 -0.00889 0.04497 0.02189
F10 0.00175 -0.00244 0.00760
F11 0.00418 0.00543 0.01116
F12 -0.00019 0.00267 0.00222
F13 0.00330 -0.00410 0.00019
F14 0.00942 -0.00353 0.00324
F15 0.00022 0.00016 -0.00008
F16 0.00009 -0.00030 -0.00035
F17 0.00012 -0.00028 -0.00001
F18 0.00470 0.00243 -0.00729
F19 -0.00093 0.00088 -0.00032
F20 -0.00110 -0.02437 -0.00870
F21 0.00058 0.00076 -0.00158
F22 -0.00067 -0.00043 0.00013
F23 0.00104 -0.00079 -0.00013
F24 0.00002 -0.00036 0.00024
F25 0.00008 -0.00003 0.00006
F26 0.00034 -0.00119 0.00010
F27 0.00014 -0.00028 0.00037
F28 -0.00173 -0.00094 0.00268
F29 -0.00002 0.00004 0.00014
F30 -0.00037 -0.00067 -0.00101
F31 -0.00027 -0.00019 -0.00008
F32 -0.00001 0.00000 -0.00002
F33 0.00034 0.00000 -0.00032
F34 -0.00012 -0.00008 -0.00008
F35 0.00012 -0.00109 0.00005
F36 0.00002 0.00013 -0.00023
F37 0.00038 -0.00130 0.00050
F38 -0.00014 -0.00079 0.00018
F39 0.00044 -0.00008 -0.00019
F40 0.00041 0.00004 0.00007
Sb1 -0.00283 -0.00088 0.00039
Ta1 -0.00498 -0.02051 -0.02824
Bi1 -0.00155 -0.00261 -0.00305
Bi2 -0.00032 0.00360 -0.00053
Bi3 -0.00330 0.01134 -0.00317
Bi4 -0.00019 0.00077 0.00049
Bi5 0.00020 0.00136 0.00102
Bi6 0.00084 -0.00222 -0.00128

F9 moved by -0.00148 -0.00222 0.01476; energy -123250.383728
F1 -0.00051 0.00169 -0.00060
F2 0.00174 -0.00278 0.00654
F3 -0.00083 -0.00073 0.00227
F4 -0.00124 -0.00213 -0.00046
F5 0.00051 0.00009 -0.00131
F6 0.00004 -0.00070 0.00382
F7 0.00102 -0.00008 -0.00020
F8 -0.00029 -0.00122 0.00052
F9 -0.11966 -0.06679 -0.31123
F10 -0.00822 0.01866 0.03801
F11 0.00566 -0.01450 0.01054
F12 0.01540 0.00380 -0.01241
F13 -0.00049 0.00058 -0.00162
F14 0.00547 -0.00265 -0.00040
F15 -0.00032 -0.00069 -0.00226
F16 -0.00062 0.00123 0.00175
F17 -0.00017 0.00006 0.00114
F18 -0.02138 0.00100 0.01582
F19 0.00442 0.00112 0.00216
F20 -0.00248 0.01202 -0.00639
F21 -0.00290 -0.00033 0.00600
F22 0.00122 0.00105 -0.00046
F23 -0.00024 -0.00019 -0.00092
F24 0.00009 -0.00219 0.00239
F25 0.00008 0.00038 0.00103
F26 0.00017 0.00011 -0.00116
F27 -0.00015 -0.00021 0.00006
F28 -0.00416 -0.00556 0.00558
F29 0.00010 0.00052 0.00162
F30 0.00009 0.00121 0.00117
F31 0.00025 0.00016 0.00048
F32 0.00019 0.00081 0.00116
F33 -0.00055 0.00036 0.00241
F34 -0.00012 0.00073 0.00113
F35 -0.00039 -0.00059 -0.00144
F36 0.00069 0.00018 0.00153
F37 0.00061 -0.00156 0.00094
F38 -0.00009 0.00032 -0.00094
F39 -0.00153 0.00004 0.00115
F40 0.00148 -0.00022 0.00054
Sb1 0.00709 0.00242 -0.00193
Ta1 0.12610 0.05171 0.26210
Bi1 -0.01318 0.00294 -0.00680
Bi2 -0.00104 -0.00134 0.00378
Bi3 0.00076 -0.00234 0.00761
Bi4 0.00193 -0.00193 -0.00683
Bi5 -0.00043 -0.00232 -0.00553
Bi6 0.00582 0.00789 -0.02037

F9 moved by 0.00148 0.00222 -0.01476; energy -123250.383652
F1 0.00027 -0.00147 0.00055
F2 -0.00152 0.00255 -0.00645
F3 0.00079 0.00083 -0.00210
F4 0.00115 0.00202 0.00062
F5 -0.00053 -0.00004 0.00133
F6 0.00018 0.00060 -0.00364
F7 -0.00098 0.00009 0.00026
F8 0.00030 0.00093 -0.00051
F9 0.12988 0.07378 0.32883
F10 0.00842 -0.01897 -0.03889
F11 -0.00570 0.01453 -0.01048
F12 -0.01470 -0.00374 0.01255
F13 0.00056 -0.00079 0.00151
F14 -0.00539 0.00274 0.00031
F15 0.00018 0.00049 0.00197
F16 0.00068 -0.00132 -0.00152
F17 0.00008 -0.00017 -0.00111
F18 0.02169 -0.00118 -0.01626
F19 -0.00424 -0.00109 -0.00215
F20 0.00269 -0.01197 0.00661
F21 0.00274 0.00031 -0.00590
F22 -0.00123 -0.00112 0.00039
F23 -0.00041 0.00008 0.00098
F24 0.00002 0.00199 -0.00241
F25 0.00002 -0.00029 -0.00090
F26 -0.00001 0.00009 0.00122
F27 0.00010 0.00022 -0.00002
F28 0.00419 0.00524 -0.00552
F29 -0.00020 -0.00035 -0.00151
F30 -0.00031 -0.00113 -0.00113
F31 -0.00026 -0.00028 -0.00060
F32 0.00004 -0.00087 -0.00091
F33 0.00059 -0.00028 -0.00238
F34 0.00002 -0.00091 -0.00114
F35 0.00034 0.00057 0.00139
F36 -0.00067 -0.00014 -0.00166
F37 -0.00063 0.00147 -0.00095
F38 -0.00003 -0.00023 0.00080
F39 0.00155 -0.00001 -0.00116
F40 -0.00144 0.00023 -0.00036
Sb1 -0.00700 -0.00216 0.00150
Ta1 -0.13731 -0.05814 -0.27941
Bi1 0.01307 -0.00299 0.00674
Bi2 0.00141 0.00149 -0.00362
Bi3 -0.00099 0.00240 -0.00739
Bi4 -0.00192 0.00227 0.00678
Bi5 0.00040 0.00238 0.00551
Bi6 -0.00602 -0.00759 0.02020

F10 moved by 0.01500 0.00000 0.00000; energy -123250.385565
F1 0.00123 -0.00099 0.00015
F2 0.00033 0.00009 -0.00035
F3 -0.00051 -0.00088 0.00187
F4 0.00003 0.00063 -0.00009
F5 0.00030 -0.00002 -0.00034
F6 0.00027 0.00234 -0.00295
F7 0.00027 -0.00006 0.00007
F8 0.00091 0.00046 -0.00035
F9 0.00167 -0.00112 -0.00868
F10 -0.04213 -0.00496 -0.01613
F11 -0.00306 -0.00110 -0.00214
F12 -0.00365 -0.00575 -0.01089
F13 0.00016 -0.00043 -0.00009
F14 0.00028 0.00009 0.00043
F15 0.00154 0.00026 0.00002
F16 0.00648 -0.00742 -0.00290
F17 -0.00004 -0.00073 -0.00013
F18 0.02081 0.00914 0.00800
F19 0.00000 0.00006 0.00007
F20 -0.00094 -0.00528 0.00748
F21 -0.00013 0.00001 -0.00029
F22 0.00327 0.00291 -0.00168
F23 0.00017 -0.00020 0.00002
F24 0.00014 0.00003 -0.00218
F25 -0.00004 -0.00002 0.00024
F26 -0.00002 -0.00018 -0.00002
F27 0.00060 0.00012 0.00041
F28 -0.00014 0.00010 0.00002
F29 0.00051 0.00060 0.00109
F30 -0.00006 0.00002 -0.00007
F31 -0.00009 0.00004 0.00009
F32 0.00013 0.00029 0.00014
F33 0.00122 0.00026 -0.00024
F34 -0.00120 0.00049 0.00032
F35 0.00009 -0.00023 0.00021
F36 0.00009 0.00002 -0.00007
F37 0.00025 -0.00042 0.00018
F38 -0.00041 -0.00007 -0.00009
F39 0.00133 0.00012 -0.00050
F40 0.00416 -0.00086 -0.00033
Sb1 -0.01247 -0.00124 0.00309
Ta1 0.01930 0.01002 0.02350
Bi1 -0.00057 -0.00009 -0.00051
Bi2 -0.00313 -0.00075 0.00070
Bi3 -0.00024 0.00268 -0.00033
Bi4 0.00176 0.00268 0.00296
Bi5 -0.00117 -0.00067 -0.00105
Bi6 0.00260 0.00009 0.00132

F10 moved by -0.01500 0.00000 0.00000; energy -123250.385568
F1 -0.00146 0.00120 -0.00020
F2 -0.00024 -0.00021 0.00023
F3 0.00049 0.00101 -0.00174
F4 -0.00012 -0.00070 0.00022
F5 -0.00031 0.00009 0.00038
F6 -0.00005 -0.00239 0.00308
F7 -0.00022 0.00008 0.00000
F8 -0.00090 -0.00075 0.00034
F9 -0.00217 0.00131 0.00820
F10 0.04178 0.00638 0.01852
F11 0.00321 0.00067 0.00242
F12 0.00454 0.00587 0.01087
F13 -0.00014 0.00027 -0.00003
F14 -0.00017 -0.00001 -0.00043
F15 -0.00165 -0.00046 -0.00031
F16 -0.00618 0.00704 0.00305
F17 -0.00004 0.00060 0.00015
F18 -0.02032 -0.00891 -0.00773
F19 0.00012 -0.00005 -0.00006
F20 0.00103 0.00520 -0.00745
F21 0.00008 -0.00006 0.00023
F22 -0.00332 -0.00303 0.00166
F23 -0.00084 0.00008 0.00005
F24 -0.00005 -0.00019 0.00212
F25 0.00014 0.00011 -0.00011
F26 0.00018 0.00037 0.00008
F27 -0.00067 -0.00012 -0.00040
F28 0.00028 -0.00026 -0.00003
F29 -0.00063 -0.00045 -0.00102
F30 -0.00016 0.00004 0.00012
F31 0.00009 -0.00016 -0.00021
F32 0.00010 -0.00036 0.00011
F33 -0.00119 -0.00018 0.00026
F34 0.00111 -0.00065 -0.00032
F35 -0.00015 0.00022 -0.00024
F36 -0.00008 0.00002 -0.00006
F37 -0.00028 0.00035 -0.00019
F38 0.00030 0.00016 -0.00005
F39 -0.00132 -0.00009 0.00048
F40 -0.00418 0.00091 0.00050
Sb1 0.01249 0.00151 -0.00340
Ta1 -0.01990 -0.01109 -0.02632
Bi1 0.00063 0.00001 0.00039
Bi2 0.00354 0.00082 -0.00051
Bi3 0.00002 -0.00263 0.00052
Bi4 -0.00172 -0.00235 -0.00297
Bi5 0.00114 0.00077 0.00105
Bi6 -0.00291 0.00009 -0.00130

F10 moved by -0.00577 0.01385 0.00000; energy -123250.385099
F1 -0.00012 -0.00125 -0.00005
F2 0.00011 -0.00051 0.00050
F3 -0.00044 -0.00009 -0.00090
F4 0.00064 0.00159 -0.00022
F5 0.00010 -0.00027 -0.00048
F6 0.00156 0.00134 -0.00258
F7 -0.00013 -0.00001 0.00033
F8 -0.00020 0.00032 -0.00022
F9 0.01390 0.00944 0.02366
F10 0.01008 -0.10855 -0.14031
F11 0.00071 0.01543 0.01131
F12 -0.00658 -0.00290 0.00533
F13 -0.00097 0.00150 0.00034
F14 0.00054 -0.00043 0.00028
F15 -0.00039 -0.00002 -0.00028
F16 -0.00955 0.00792 0.00377
F17 -0.00067 0.00169 0.00009
F18 0.00275 -0.00358 -0.00234
F19 0.00067 0.00020 0.00058
F20 -0.00322 0.00322 -0.01585
F21 -0.00035 0.00000 0.00056
F22 0.00331 0.00152 -0.00157
F23 -0.00115 0.00057 0.00006
F24 -0.00035 -0.00256 0.00325
F25 -0.00010 0.00041 0.00075
F26 -0.00031 0.00104 -0.00073
F27 0.00022 0.00072 -0.00013
F28 0.00001 -0.00064 0.00096
F29 0.00023 0.00013 0.00042
F30 -0.00003 0.00032 0.00067
F31 0.00039 -0.00005 0.00031
F32 0.00025 0.00035 0.00040
F33 -0.00055 -0.00068 -0.00074
F34 -0.00013 0.00403 0.00313
F35 -0.00029 0.00047 -0.00025
F36 0.00012 0.00022 0.00035
F37 0.00015 -0.00086 0.00040
F38 0.00002 0.00048 -0.00022
F39 -0.00163 -0.00003 0.00088
F40 -0.00280 0.00030 -0.00018
Sb1 0.00213 0.00144 0.00157
Ta1 -0.01116 0.07729 0.11941
Bi1 -0.00152 0.00081 -0.00238
Bi2 -0.00186 -0.00158 0.00195
Bi3 0.00223 -0.00651 0.00176
Bi4 0.00456 -0.00652 -0.00850
Bi5 -0.00038 -0.00029 -0.00234
Bi6 0.00011 0.00466 -0.00279

F10 moved by 0.00577 -0.01385 0.00000; energy -123250.385092
F1 -0.00012 0.00151 -0.00001
F2 -0.00002 0.00038 -0.00062
F3 0.00040 0.00021 0.00104
F4 -0.00072 -0.00166 0.00035
F5 -0.00011 0.00035 0.00052
F6 -0.00130 -0.00142 0.00273
F7 0.00018 0.00002 -0.00026
F8 0.00021 -0.00064 0.00022
F9 -0.01411 -0.00896 -0.02372
F10 -0.01172 0.10942 0.13693
F11 -0.00054 -0.01526 -0.01061
F12 0.00749 0.00294 -0.00560
F13 0.00098 -0.00166 -0.00045
F14 -0.00041 0.00051 -0.00027
F15 0.00026 -0.00020 -0.00005
F16 0.01006 -0.00830 -0.00366
F17 0.00060 -0.00184 -0.00008
F18 -0.00304 0.00342 0.00222
F19 -0.00054 -0.00020 -0.00056
F20 0.00343 -0.00338 0.01616
F21 0.00030 -0.00007 -0.00060
F22 -0.00332 -0.00156 0.00150
F23 0.00050 -0.00068 0.00001
F24 0.00044 0.00246 -0.00330
F25 0.00021 -0.00032 -0.00062
F26 0.00047 -0.00086 0.00079
F27 -0.00028 -0.00071 0.00014
F28 0.00013 0.00048 -0.00096
F29 -0.00033 0.00004 -0.00031
F30 -0.00018 -0.00025 -0.00061
F31 -0.00040 -0.00006 -0.00043
F32 -0.00003 -0.00042 -0.00015
F33 0.00059 0.00077 0.00079
F34 0.00000 -0.00433 -0.00324
F35 0.00024 -0.00048 0.00024
F36 -0.00011 -0.00018 -0.00048
F37 -0.00018 0.00079 -0.00040
F38 -0.00014 -0.00040 0.00008
F39 0.00167 0.00007 -0.00091
F40 0.00283 -0.00028 0.00035
Sb1 -0.00202 -0.00115 -0.00193
Ta1 0.01186 -0.07813 -0.11676
Bi1 0.00154 -0.00087 0.00224
Bi2 0.00220 0.00158 -0.00174
Bi3 -0.00244 0.00660 -0.00160
Bi4 -0.00459 0.00691 0.00860
Bi5 0.00034 0.00036 0.00230
Bi6 -0.00039 -0.00447 0.00273

F10 moved by -0.00148 -0.00222 0.01476; energy -123250.383560
F1 -0.00027 0.00018 -0.00107
F2 -0.00212 -0.00085 0.00243
F3 0.00091 -0.00274 0.00640
F4 0.00046 0.00150 -0.00039
F5 -0.00017 -0.00016 0.00007
F6 -0.00357 -0.00670 0.00623
F7 0.00023 -0.00008 0.00121
F8 0.00021 -0.00005 -0.00106
F9 0.02271 0.00132 0.03932
F10 -0.01313 -0.14275 -0.34000
F11 -0.00196 0.01503 -0.01191
F12 -0.01553 -0.00097 0.00977
F13 -0.00085 0.00138 0.00046
F14 0.00154 -0.00009 0.00174
F15 -0.00007 -0.00007 -0.00141
F16 -0.00426 0.00393 -0.00041
F17 -0.00044 0.00076 -0.00023
F18 0.01015 0.00155 -0.00607
F19 0.00092 0.00021 0.00125
F20 0.00999 -0.02183 0.01847
F21 -0.00043 -0.00117 0.00221
F22 -0.00115 -0.00159 -0.00070
F23 0.00121 0.00034 -0.00058
F24 -0.00339 0.00086 0.00712
F25 -0.00006 0.00072 0.00185
F26 -0.00030 -0.00019 -0.00195
F27 -0.00021 0.00048 -0.00140
F28 -0.00054 -0.00031 0.00386
F29 0.00096 0.00076 0.00122
F30 0.00028 0.00033 0.00166
F31 0.00073 0.00036 0.00102
F32 0.00021 0.00026 0.00068
F33 -0.00057 -0.00066 -0.00177
F34 -0.00064 0.00409 0.00195
F35 0.00046 -0.00019 0.00227
F36 0.00031 0.00016 0.00094
F37 0.00063 -0.00145 0.00121
F38 -0.00076 -0.00044 0.00039
F39 -0.00164 0.00002 0.00096
F40 0.00085 -0.00033 -0.00158
Sb1 -0.00203 0.00054 0.00811
Ta1 -0.00541 0.14537 0.28667
Bi1 -0.00270 0.00111 -0.00730
Bi2 -0.00057 -0.00173 0.00399
Bi3 -0.00054 0.00691 -0.00211
Bi4 0.00761 -0.01117 -0.00668
Bi5 -0.00206 -0.00130 -0.00568
Bi6 0.00488 0.00873 -0.02122

F10 moved by 0.00148 0.00222 -0.01476; energy -123250.383644
F1 0.00003 0.00006 0.00101
F2 0.00224 0.00071 -0.00254
F3 -0.00102 0.00293 -0.00639
F4 -0.00053 -0.00154 0.00050
F5 0.00017 0.00022 -0.00006
F6 0.00390 0.00678 -0.00612
F7 -0.00018 0.00010 -0.00114
F8 -0.00019 -0.00026 0.00106
F9 -0.02237 -0.00122 -0.03850
F10 0.01106 0.13059 0.32114
F11 0.00201 -0.01521 0.01178
F12 0.01604 0.00102 -0.00984
F13 0.00085 -0.00151 -0.00058
F14 -0.00140 0.00015 -0.00174
F15 -0.00007 -0.00015 0.00105
F16 0.00426 -0.00396 0.00073
F17 0.00035 -0.00087 0.00026
F18 -0.01042 -0.00175 0.00586
F19 -0.00078 -0.00020 -0.00123
F20 -0.00955 0.02128 -0.01799
F21 0.00036 0.00113 -0.00225
F22 0.00123 0.00157 0.00059
F23 -0.00185 -0.00044 0.00063
F24 0.00364 -0.00113 -0.00737
F25 0.00017 -0.00063 -0.00171
F26 0.00044 0.00039 0.00197
F27 0.00016 -0.00046 0.00142
F28 0.00067 0.00014 -0.00387
F29 -0.00106 -0.00058 -0.00109
F30 -0.00049 -0.00025 -0.00160
F31 -0.00074 -0.00048 -0.00113
F32 0.00001 -0.00032 -0.00042
F33 0.00062 0.00075 0.00183
F34 0.00053 -0.00430 -0.00194
F35 -0.00052 0.00018 -0.00230
F36 -0.00030 -0.00011 -0.00106
F37 -0.00065 0.00135 -0.00121
F38 0.00062 0.00053 -0.00054
F39 0.00165 0.00002 -0.00096
F40 -0.00074 0.00032 0.00174
Sb1 0.00213 -0.00023 -0.00846
Ta1 0.00659 -0.13260 -0.26876
Bi1 0.00266 -0.00117 0.00713
Bi2 0.00083 0.00171 -0.00369
Bi3 0.00036 -0.00684 0.00239
Bi4 -0.00764 0.01159 0.00651
Bi5 0.00204 0.00138 0.00559
Bi6 -0.00520 -0.00862 0.02128

F11 moved by 0.01500 0.00000 0.00000; energy -123250.385532
F1 0.00067 -0.00001 -0.00015
F2 0.00032 -0.00013 -0.00006
F3 -0.00040 0.00005 0.00021
F4 0.00526 0.00546 0.00335
F5 -0.00001 0.00046 0.00028
F6 0.00005 -0.00046 -0.00243
F7 0.00026 0.00012 0.00005
F8 0.00115 -0.00016 -0.00026
F9 -0.00018 -0.00446 0.00505
F10 -0.00317 -0.00061 -0.00243
F11 -0.04643 0.06197 -0.02300
F12 -0.00733 0.01195 -0.00340
F13 0.00312 -0.00311 -0.00521
F14 0.00032 0.00001 0.00033
F15 0.00124 0.00026 -0.00015
F16 -0.00012 -0.00047 -0.00009
F17 0.00027 -0.00117 0.00108
F18 0.01281 -0.00688 -0.00083
F19 0.00030 0.00001 0.00018
F20 0.00317 -0.00231 0.00029
F21 -0.00028 0.00025 -0.00007
F22 0.00041 0.00033 -0.00009
F23 -0.00225 -0.00102 0.00028
F24 0.00014 -0.00060 -0.00001
F25 0.00015 -0.00006 0.00012
F26 0.00253 -0.00263 -0.00058
F27 0.00029 0.00184 -0.00085
F28 -0.00009 -0.00017 0.00018
F29 -0.00001 0.00015 0.00008
F30 -0.00022 0.00007 0.00005
F31 0.00004 -0.00005 -0.00003
F32 0.00011 0.00011 0.00011
F33 0.00111 0.00018 -0.00026
F34 0.00014 -0.00029 0.00001
F35 -0.00009 -0.00062 -0.00029
F36 0.00015 0.00009 0.00012
F37 0.00004 -0.00021 0.00008
F38 0.00084 -0.00020 -0.00023
F39 -0.00036 -0.00011 0.00005
F40 0.00563 0.00132 0.00071
Sb1 -0.01160 -0.00158 0.00263
Ta1 0.03206 -0.06321 0.02409
Bi1 -0.00112 -0.00009 -0.00089
Bi2 0.00149 -0.00342 0.00024
Bi3 -0.00170 0.00715 0.00210
Bi4 -0.00010 0.00209 -0.00038
Bi5 0.00012 -0.00012 -0.00014
Bi6 0.00114 0.00034 0.00013

F11 moved by -0.01500 0.00000 0.00000; energy -123250.385524
F1 -0.00090 0.00021 0.00009
F2 -0.00023 0.00000 -0.00005
F3 0.00037 0.00005 -0.00005
F4 -0.00515 -0.00537 -0.00307
F5 0.00000 -0.00039 -0.00024
F6 0.00016 0.00034 0.00256
F7 -0.00021 -0.00010 0.00003
F8 -0.00114 -0.00014 0.00026
F9 0.00000 0.00461 -0.00511
F10 0.00310 0.00065 0.00242
F11 0.04783 -0.06456 0.02386
F12 0.00820 -0.01205 0.00324
F13 -0.00314 0.00299 0.00522
F14 -0.00020 0.00007 -0.00032
F15 -0.00137 -0.00047 -0.00016
F16 0.00016 0.00040 0.00031
F17 -0.00036 0.00106 -0.00108
F18 -0.01259 0.00653 0.00077
F19 -0.00017 -0.00001 -0.00016
F20 -0.00314 0.00269 -0.00038
F21 0.00022 -0.00031 0.00003
F22 -0.00039 -0.00037 0.00001
F23 0.00157 0.00091 -0.00021
F24 -0.00004 0.00044 -0.00001
F25 -0.00004 0.00016 0.00001
F26 -0.00248 0.00294 0.00066
F27 -0.00034 -0.00178 0.00084
F28 0.00023 0.00000 -0.00018
F29 -0.00008 0.00002 0.00002
F30 0.00000 0.00000 0.00001
F31 -0.00004 -0.00006 -0.00009
F32 0.00011 -0.00018 0.00015
F33 -0.00109 -0.00011 0.00028
F34 -0.00025 0.00013 -0.00001
F35 0.00003 0.00062 0.00025
F36 -0.00014 -0.00005 -0.00025
F37 -0.00007 0.00012 -0.00009
F38 -0.00095 0.00030 0.00009
F39 0.00038 0.00015 -0.00006
F40 -0.00572 -0.00137 -0.00059
Sb1 0.01164 0.00186 -0.00294
Ta1 -0.03399 0.06569 -0.02511
Bi1 0.00114 0.00003 0.00073
Bi2 -0.00113 0.00343 -0.00004
Bi3 0.00154 -0.00731 -0.00195
Bi4 0.00015 -0.00181 0.00033
Bi5 -0.00016 0.00020 0.00009
Bi6 -0.00142 -0.00011 -0.00017

F11 moved by -0.00577 0.01385 0.00000; energy -123250.382810
F1 -0.00084 0.00242 -0.00008
F2 0.00021 0.00001 -0.00087
F3 0.00016 -0.00051 -0.00011
F4 0.00477 0.00215 0.00221
F5 0.00075 0.00125 0.00041
F6 -0.00013 -0.00113 -0.00031
F7 0.00009 -0.00015 -0.00028
F8 -0.00006 -0.00162 0.00028
F9 -0.00704 -0.00652 -0.01745
F10 0.00033 0.01507 0.01699
F11 0.07499 -0.40711 0.13180
F12 0.02225 0.00096 -0.00625
F13 -0.00504 0.00233 0.00684
F14 -0.00080 0.00016 -0.00083
F15 -0.00091 -0.00106 0.00004
F16 -0.00075 0.00178 0.00092
F17 -0.00156 0.00301 -0.00274
F18 -0.01788 0.00083 0.00347
F19 -0.00032 -0.00042 -0.00039
F20 -0.01306 0.04045 -0.01076
F21 0.00027 -0.00054 -0.00084
F22 0.00237 0.00184 0.00003
F23 -0.00251 0.00601 0.00284
F24 -0.00032 0.00039 0.00023
F25 -0.00029 0.00037 -0.00065
F26 -0.00466 0.00569 0.00230
F27 0.00345 0.00500 -0.00038
F28 0.00024 -0.00009 -0.00162
F29 0.00021 0.00045 0.00003
F30 0.00009 0.00006 0.00043
F31 0.00026 0.00010 -0.00004
F32 0.00030 -0.00005 -0.00013
F33 -0.00095 -0.00016 0.00051
F34 -0.00078 0.00088 0.00033
F35 -0.00073 0.00162 -0.00050
F36 -0.00015 -0.00019 -0.00052
F37 -0.00023 0.00079 -0.00031
F38 -0.00055 0.00149 0.00007
F39 0.00052 0.00055 -0.00035
F40 -0.00205 -0.00153 0.00037
Sb1 0.00933 0.00445 -0.00397
Ta1 -0.06368 0.36595 -0.12092
Bi1 0.00178 0.00018 0.00254
Bi2 -0.01061 -0.01450 -0.00340
Bi3 0.01215 -0.02514 -0.00413
Bi4 0.00305 -0.00683 0.00089
Bi5 -0.00101 -0.00108 0.00025
Bi6 -0.00079 0.00247 0.00401

F11 moved by 0.00577 -0.01385 0.00000; energy -123250.382668
F1 0.00059 -0.00214 0.00000
F2 -0.00015 -0.00014 0.00078
F3 -0.00018 0.00062 0.00029
F4 -0.00490 -0.00234 -0.00211
F5 -0.00076 -0.00119 -0.00038
F6 0.00034 0.00105 0.00060
F7 -0.00003 0.00017 0.00036
F8 0.00006 0.00131 -0.00028
F9 0.00706 0.00710 0.01767
F10 -0.00045 -0.01542 -0.01759
F11 -0.07824 0.43702 -0.14424
F12 -0.02192 -0.00069 0.00602
F13 0.00506 -0.00257 -0.00689
F14 0.00094 -0.00007 0.00085
F15 0.00078 0.00085 -0.00039
F16 0.00080 -0.00186 -0.00072
F17 0.00148 -0.00314 0.00272
F18 0.01799 -0.00090 -0.00359
F19 0.00046 0.00043 0.00041
F20 0.01354 -0.04138 0.01099
F21 -0.00033 0.00047 0.00082
F22 -0.00237 -0.00189 -0.00011
F23 0.00194 -0.00595 -0.00271
F24 0.00041 -0.00051 -0.00025
F25 0.00039 -0.00028 0.00079
F26 0.00465 -0.00543 -0.00226
F27 -0.00344 -0.00494 0.00034
F28 -0.00011 -0.00007 0.00165
F29 -0.00031 -0.00028 0.00008
F30 -0.00030 0.00001 -0.00036
F31 -0.00026 -0.00021 -0.00007
F32 -0.00008 -0.00003 0.00039
F33 0.00099 0.00025 -0.00047
F34 0.00067 -0.00105 -0.00035
F35 0.00069 -0.00165 0.00052
F36 0.00016 0.00023 0.00040
F37 0.00021 -0.00087 0.00031
F38 0.00040 -0.00142 -0.00020
F39 -0.00050 -0.00052 0.00033
F40 0.00219 0.00155 -0.00020
Sb1 -0.00927 -0.00423 0.00371
Ta1 0.06652 -0.39557 0.13354
Bi1 -0.00178 -0.00025 -0.00275
Bi2 0.01087 0.01461 0.00363
Bi3 -0.01232 0.02541 0.00412
Bi4 -0.00303 0.00715 -0.00089
Bi5 0.00096 0.00117 -0.00032
Bi6 0.00051 -0.00231 -0.00422

F11 moved by -0.00148 -0.00222 0.01476; energy -123250.384883
F1 -0.00022 0.00006 -0.00051
F2 -0.00114 -0.00021 0.00122
F3 0.00014 0.00038 0.00078
F4 0.00078 0.00070 -0.00076
F5 -0.00033 -0.00031 -0.00016
F6 -0.00104 0.00142 0.00646
F7 -0.00007 0.00001 0.00045
F8 -0.00023 0.00014 -0.00034
F9 0.00684 -0.00776 0.01177
F10 -0.00186 0.00838 -0.01292
F11 -0.02840 0.19744 -0.10857
F12 -0.00792 -0.00781 0.00295
F13 -0.00470 0.00398 0.00450
F14 0.00073 0.00003 0.00062
F15 -0.00017 -0.00006 -0.00115
F16 0.00015 -0.00068 -0.00042
F17 0.00140 -0.00286 0.00244
F18 0.00226 0.00267 -0.00345
F19 0.00036 0.00007 0.00044
F20 0.00605 -0.02074 0.00723
F21 -0.00005 -0.00039 0.00116
F22 -0.00104 -0.00077 -0.00051
F23 0.00190 -0.00029 -0.00120
F24 -0.00005 0.00062 0.00010
F25 0.00029 -0.00007 0.00127
F26 0.00082 -0.00134 -0.00210
F27 -0.00217 -0.00346 -0.00046
F28 -0.00010 -0.00007 0.00145
F29 -0.00012 0.00000 0.00025
F30 0.00003 0.00009 0.00052
F31 -0.00001 -0.00005 0.00019
F32 0.00003 -0.00023 0.00048
F33 0.00023 0.00026 -0.00003
F34 0.00037 -0.00034 -0.00005
F35 0.00041 -0.00005 0.00104
F36 0.00011 0.00013 0.00050
F37 0.00012 -0.00035 0.00037
F38 -0.00056 -0.00036 -0.00008
F39 -0.00073 -0.00034 0.00051
F40 0.00211 0.00075 -0.00044
Sb1 -0.00086 -0.00136 0.00284
Ta1 0.02729 -0.18045 0.08993
Bi1 -0.00079 0.00009 -0.00289
Bi2 0.00382 0.00488 0.00480
Bi3 -0.00287 0.00612 0.00238
Bi4 -0.00119 0.00318 -0.00142
Bi5 0.00021 0.00041 -0.00183
Bi6 0.00007 -0.00136 -0.00737

F11 moved by 0.00148 0.00222 -0.01476; energy -123250.384878
F1 -0.00002 0.00018 0.00045
F2 0.00127 0.00008 -0.00134
F3 -0.00018 -0.00028 -0.00062
F4 -0.00088 -0.00078 0.00087
F5 0.00032 0.00037 0.00018
F6 0.00133 -0.00158 -0.00650
F7 0.00012 0.00000 -0.00038
F8 0.00025 -0.00045 0.00035
F9 -0.00671 0.00769 -0.01152
F10 0.00175 -0.00842 0.01275
F11 0.02718 -0.19202 0.10966
F12 0.00874 0.00773 -0.00323
F13 0.00458 -0.00408 -0.00445
F14 -0.00059 0.00004 -0.00062
F15 0.00005 -0.00015 0.00083
F16 -0.00010 0.00061 0.00065
F17 -0.00154 0.00283 -0.00251
F18 -0.00244 -0.00272 0.00341
F19 -0.00022 -0.00006 -0.00042
F20 -0.00592 0.02070 -0.00714
F21 -0.00002 0.00034 -0.00121
F22 0.00105 0.00072 0.00044
F23 -0.00256 0.00017 0.00127
F24 0.00015 -0.00080 -0.00012
F25 -0.00019 0.00017 -0.00115
F26 -0.00065 0.00152 0.00216
F27 0.00215 0.00354 0.00048
F28 0.00023 -0.00010 -0.00145
F29 0.00002 0.00017 -0.00013
F30 -0.00025 -0.00001 -0.00047
F31 0.00001 -0.00007 -0.00030
F32 0.00019 0.00016 -0.00023
F33 -0.00019 -0.00018 0.00007
F34 -0.00048 0.00017 0.00005
F35 -0.00047 0.00003 -0.00108
F36 -0.00010 -0.00009 -0.00063
F37 -0.00015 0.00026 -0.00038
F38 0.00044 0.00045 -0.00006
F39 0.00076 0.00038 -0.00053
F40 -0.00204 -0.00074 0.00062
Sb1 0.00093 0.00165 -0.00321
Ta1 -0.02651 0.17521 -0.09110
Bi1 0.00078 -0.00015 0.00274
Bi2 -0.00346 -0.00481 -0.00464
Bi3 0.00261 -0.00600 -0.00215
Bi4 0.00123 -0.00291 0.00137
Bi5 -0.00025 -0.00033 0.00180
Bi6 -0.00033 0.00161 0.00738

F12 moved by 0.01500 0.00000 0.00000; energy -123250.382548
F1 0.00618 -0.00021 0.00254
F2 0.00062 -0.00023 0.00013
F3 -0.00060 0.00014 -0.00078
F4 0.00078 0.00283 0.00010
F5 0.00345 0.00544 -0.00047
F6 0.00006 0.00012 -0.00154
F7 0.00336 -0.00016 -0.00263
F8 0.00200 0.00021 0.00009
F9 0.01271 0.00621 0.01770
F10 -0.00428 -0.00949 -0.01805
F11 -0.00793 0.02074 -0.00602
F12 -0.45005 -0.09349 0.14535
F13 -0.00073 -0.00284 0.00008
F14 0.00201 0.00005 0.00079
F15 0.00724 -0.00182 0.00235
F16 0.00046 -0.00080 -0.00073
F17 -0.00022 -0.00004 -0.00032
F18 0.03769 0.00290 -0.00952
F19 0.00125 -0.00030 0.00034
F20 0.00923 -0.01939 0.00430
F21 -0.00060 -0.00008 -0.00023
F22 0.00026 0.00536 0.00202
F23 0.00204 0.00039 0.00000
F24 0.00007 0.00007 -0.00086
F25 -0.00007 -0.00017 -0.00042
F26 -0.00046 -0.00092 0.00036
F27 0.00080 0.00114 0.00037
F28 -0.00084 -0.00068 -0.00063
F29 -0.00010 0.00027 0.00046
F30 0.00011 0.00041 0.00000
F31 -0.00010 0.00011 -0.00030
F32 0.00015 0.00027 0.00015
F33 0.00231 0.00005 -0.00054
F34 -0.00033 -0.00062 -0.00038
F35 0.00010 -0.00099 0.00021
F36 0.00042 -0.00018 -0.00074
F37 0.00027 0.00061 -0.00032
F38 -0.00118 -0.00041 0.00006
F39 0.00090 0.00014 -0.00032
F40 0.00568 -0.00362 0.00691
Sb1 -0.02944 0.00116 -0.00378
Ta1 0.41184 0.09163 -0.13687
Bi1 -0.00752 0.00008 0.00085
Bi2 -0.00920 -0.01534 -0.00326
Bi3 0.00049 0.01049 -0.00362
Bi4 -0.00046 0.00193 0.00261
Bi5 -0.00065 -0.00130 0.00020
Bi6 0.00218 0.00038 0.00432

F12 moved by -0.01500 0.00000 0.00000; energy -123250.382688
F1 -0.00653 0.00031 -0.00267
F2 -0.00057 0.00009 -0.00024
F3 0.00058 -0.00003 0.00093
F4 -0.00086 -0.00286 0.00003
F5 -0.00348 -0.00546 0.00055
F6 0.00015 -0.00023 0.00168
F7 -0.00330 0.00018 0.00274
F8 -0.00197 -0.00047 -0.00011
F9 -0.01259 -0.00584 -0.01726
F10 0.00391 0.00918 0.01766
F11 0.00762 -0.02062 0.00625
F12 0.42046 0.08512 -0.13266
F13 0.00077 0.00256 -0.00020
F14 -0.00187 0.00002 -0.00076
F15 -0.00749 0.00173 -0.00267
F16 -0.00042 0.00070 0.00093
F17 0.00014 -0.00007 0.00033
F18 -0.03705 -0.00298 0.00929
F19 -0.00111 0.00031 -0.00031
F20 -0.00897 0.01896 -0.00418
F21 0.00054 0.00001 0.00018
F22 -0.00013 -0.00530 -0.00207
F23 -0.00273 -0.00051 0.00008
F24 0.00002 -0.00021 0.00082
F25 0.00018 0.00027 0.00055
F26 0.00061 0.00111 -0.00029
F27 -0.00085 -0.00112 -0.00036
F28 0.00095 0.00051 0.00052
F29 0.00000 -0.00010 -0.00036
F30 -0.00033 -0.00034 0.00006
F31 0.00011 -0.00022 0.00019
F32 0.00007 -0.00034 0.00010
F33 -0.00226 0.00003 0.00052
F34 0.00022 0.00045 0.00037
F35 -0.00016 0.00096 -0.00024
F36 -0.00041 0.00022 0.00061
F37 -0.00030 -0.00070 0.00032
F38 0.00106 0.00051 -0.00020
F39 -0.00089 -0.00011 0.00030
F40 -0.00554 0.00367 -0.00684
Sb1 0.02931 -0.00098 0.00366
Ta1 -0.38200 -0.08289 0.12362
Bi1 0.00752 -0.00013 -0.00107
Bi2 0.00945 0.01544 0.00349
Bi3 -0.00066 -0.01036 0.00375
Bi4 0.00049 -0.00161 -0.00262
Bi5 0.00060 0.00138 -0.00025
Bi6 -0.00240 -0.00014 -0.00422

F12 moved by -0.00577 0.01385 0.00000; energy -123250.385480
F1 -0.00042 -0.00171 0.00013
F2 -0.00043 -0.00016 -0.00005
F3 0.00031 -0.00006 0.00005
F4 0.00012 0.00041 0.00000
F5 0.00161 0.00111 -0.00094
F6 0.00010 -0.00023 0.00027
F7 -0.00105 -0.00013 0.00106
F8 -0.00066 0.00052 -0.00020
F9 0.00057 -0.00256 -0.00275
F10 -0.00380 -0.00154 0.00458
F11 0.01419 -0.00263 -0.00292
F12 0.08660 -0.02192 -0.02581
F13 -0.00125 0.00789 0.00170
F14 -0.00028 -0.00025 -0.00020
F15 -0.00356 0.00087 -0.00087
F16 -0.00009 0.00019 0.00044
F17 -0.00003 0.00019 0.00002
F18 -0.00366 0.00114 0.00036
F19 -0.00020 0.00009 0.00002
F20 -0.01267 0.00980 -0.00072
F21 0.00011 -0.00035 0.00009
F22 0.00288 0.00671 0.00288
F23 -0.00033 0.00053 -0.00017
F24 -0.00010 0.00013 0.00002
F25 0.00005 0.00019 0.00030
F26 -0.00010 0.00122 -0.00018
F27 0.00039 0.00016 0.00027
F28 -0.00021 -0.00025 -0.00220
F29 0.00002 0.00001 0.00008
F30 -0.00005 0.00008 0.00008
F31 0.00012 -0.00001 -0.00007
F32 0.00011 -0.00002 0.00017
F33 -0.00069 -0.00031 -0.00025
F34 -0.00014 0.00013 0.00016
F35 -0.00019 0.00109 0.00004
F36 -0.00013 0.00006 0.00001
F37 0.00001 -0.00039 0.00006
F38 -0.00059 0.00093 -0.00031
F39 -0.00015 0.00001 0.00009
F40 -0.00450 0.00146 -0.00484
Sb1 0.00758 0.00182 0.00150
Ta1 -0.08028 0.00592 0.02603
Bi1 0.00178 0.00055 -0.00045
Bi2 -0.00335 -0.00005 0.00050
Bi3 0.00253 -0.01106 0.00295
Bi4 0.00036 -0.00088 -0.00085
Bi5 -0.00021 0.00014 -0.00020
Bi6 -0.00042 0.00124 0.00007

F12 moved by 0.00577 -0.01385 0.00000; energy -123250.385492
F1 0.00016 0.00196 -0.00020
F2 0.00052 0.00003 -0.00006
F3 -0.00034 0.00016 0.00012
F4 -0.00021 -0.00048 0.00012
F5 -0.00166 -0.00107 0.00098
F6 0.00012 0.00012 -0.00010
F7 0.00109 0.00014 -0.00097
F8 0.00066 -0.00084 0.00020
F9 -0.00074 0.00274 0.00260
F10 0.00377 0.00159 -0.00465
F11 -0.01393 0.00238 0.00309
F12 -0.08322 0.02148 0.02496
F13 0.00126 -0.00782 -0.00172
F14 0.00040 0.00032 0.00021
F15 0.00328 -0.00105 0.00051
F16 0.00013 -0.00027 -0.00022
F17 -0.00005 -0.00030 0.00000
F18 0.00308 -0.00129 -0.00030
F19 0.00032 -0.00009 0.00000
F20 0.01326 -0.01015 0.00077
F21 -0.00017 0.00029 -0.00013
F22 -0.00293 -0.00699 -0.00311
F23 -0.00029 -0.00064 0.00022
F24 0.00020 -0.00029 -0.00003
F25 0.00005 -0.00010 -0.00015
F26 0.00025 -0.00103 0.00022
F27 -0.00046 -0.00015 -0.00027
F28 0.00036 0.00010 0.00224
F29 -0.00011 0.00016 0.00003
F30 -0.00017 -0.00001 -0.00001
F31 -0.00012 -0.00011 -0.00004
F32 0.00012 -0.00005 0.00008
F33 0.00070 0.00039 0.00030
F34 0.00004 -0.00029 -0.00016
F35 0.00014 -0.00109 -0.00003
F36 0.00013 -0.00002 -0.00013
F37 -0.00003 0.00030 -0.00006
F38 0.00046 -0.00084 0.00017
F39 0.00016 0.00003 -0.00010
F40 0.00450 -0.00144 0.00488
Sb1 -0.00728 -0.00149 -0.00180
Ta1 0.07720 -0.00497 -0.02550
Bi1 -0.00173 -0.00062 0.00027
Bi2 0.00372 0.00010 -0.00025
Bi3 -0.00274 0.01114 -0.00277
Bi4 -0.00033 0.00118 0.00079
Bi5 0.00017 -0.00005 0.00013
Bi6 0.00014 -0.00102 -0.00014

F12 moved by -0.00148 -0.00222 0.01476; energy -123250.384892
F1 -0.00130 0.00207 -0.00121
F2 0.00064 0.00012 0.00005
F3 -0.00031 -0.00010 0.00126
F4 -0.00037 -0.00127 -0.00039
F5 -0.00260 -0.00357 -0.00032
F6 0.00014 -0.00020 0.00149
F7 -0.00306 0.00023 0.00248
F8 -0.00026 -0.00098 0.00000
F9 0.00759 0.00114 -0.01362
F10 -0.00931 0.00305 0.01088
F11 -0.00416 -0.01092 0.00318
F12 0.19043 0.04721 -0.10759
F13 -0.00027 0.00298 -0.00047
F14 -0.00061 -0.00009 -0.00049
F15 -0.00190 -0.00009 -0.00237
F16 -0.00023 0.00054 0.00067
F17 0.00003 -0.00017 0.00040
F18 -0.01853 -0.00208 0.00551
F19 -0.00037 0.00027 -0.00003
F20 0.00182 0.00431 -0.00416
F21 0.00021 0.00023 0.00064
F22 0.00045 0.00108 -0.00085
F23 -0.00040 -0.00023 -0.00044
F24 0.00031 -0.00111 0.00122
F25 0.00011 0.00017 0.00065
F26 0.00017 0.00007 -0.00098
F27 -0.00022 -0.00043 -0.00016
F28 0.00175 -0.00055 0.00612
F29 -0.00004 0.00022 0.00052
F30 -0.00016 -0.00007 0.00021
F31 -0.00014 -0.00020 0.00029
F32 0.00012 -0.00003 0.00035
F33 -0.00031 0.00043 0.00108
F34 -0.00008 0.00022 0.00038
F35 0.00011 0.00041 0.00012
F36 -0.00019 0.00021 0.00101
F37 -0.00004 -0.00084 0.00049
F38 0.00021 -0.00002 -0.00035
F39 -0.00032 0.00001 0.00035
F40 0.00537 -0.00226 0.00377
Sb1 0.00722 -0.00013 0.00244
Ta1 -0.17619 -0.04260 0.09326
Bi1 0.00329 0.00004 -0.00142
Bi2 0.00316 0.00527 0.00466
Bi3 -0.00103 -0.00180 0.00306
Bi4 0.00039 -0.00054 -0.00269
Bi5 0.00020 0.00040 -0.00176
Bi6 -0.00142 -0.00031 -0.00724

F12 moved by 0.00148 0.00222 -0.01476; energy -123250.384899
F1 0.00106 -0.00182 0.00114
F2 -0.00052 -0.00025 -0.00016
F3 0.00026 0.00020 -0.00108
F4 0.00029 0.00121 0.00051
F5 0.00253 0.00356 0.00034
F6 0.00008 0.00010 -0.00131
F7 0.00302 -0.00020 -0.00231
F8 0.00027 0.00067 0.00000
F9 -0.00771 -0.00088 0.01366
F10 0.00958 -0.00318 -0.01125
F11 0.00439 0.01072 -0.00290
F12 -0.19518 -0.04805 0.10640
F13 0.00028 -0.00315 0.00033
F14 0.00073 0.00016 0.00049
F15 0.00178 -0.00013 0.00202
F16 0.00028 -0.00062 -0.00044
F17 -0.00011 0.00005 -0.00038
F18 0.01832 0.00198 -0.00558
F19 0.00049 -0.00025 0.00004
F20 -0.00173 -0.00439 0.00420
F21 -0.00027 -0.00027 -0.00067
F22 -0.00041 -0.00110 0.00078
F23 -0.00026 0.00012 0.00050
F24 -0.00020 0.00092 -0.00122
F25 0.00000 -0.00007 -0.00051
F26 -0.00001 0.00012 0.00102
F27 0.00017 0.00044 0.00017
F28 -0.00155 0.00033 -0.00593
F29 -0.00006 -0.00004 -0.00040
F30 -0.00006 0.00014 -0.00015
F31 0.00014 0.00008 -0.00040
F32 0.00011 -0.00004 -0.00009
F33 0.00036 -0.00035 -0.00103
F34 -0.00003 -0.00038 -0.00039
F35 -0.00016 -0.00042 -0.00014
F36 0.00019 -0.00017 -0.00111
F37 0.00002 0.00074 -0.00049
F38 -0.00032 0.00011 0.00020
F39 0.00033 0.00003 -0.00036
F40 -0.00541 0.00235 -0.00374
Sb1 -0.00720 0.00043 -0.00279
Ta1 0.18114 0.04377 -0.09249
Bi1 -0.00325 -0.00009 0.00125
Bi2 -0.00282 -0.00524 -0.00436
Bi3 0.00082 0.00187 -0.00282
Bi4 -0.00037 0.00087 0.00262
Bi5 -0.00024 -0.00032 0.00168
Bi6 0.00113 0.00051 0.00711

F13 moved by 0.01500 0.00000 0.00000; energy -123250.385465
F1 -0.00012 0.00129 -0.00022
F2 0.00049 -0.00023 -0.00017
F3 -0.00016 -0.00006 0.00006
F4 0.00126 0.00042 0.00005
F5 0.00089 0.00001 0.00023
F6 0.00023 -0.00020 0.00020
F7 0.00033 0.00124 -0.00067
F8 0.00043 -0.00010 0.00038
F9 0.00224 -0.00262 -0.00072
F10 0.00011 -0.00103 -0.00107
F11 0.00319 -0.00432 -0.00496
F12 -0.00034 -0.00164 -0.00073
F13 -0.05564 0.09217 -0.02529
F14 0.00020 0.00007 0.00001
F15 0.00232 0.00201 0.00243
F16 -0.00021 -0.00025 0.00032
F17 -0.00051 0.00025 0.00010
F18 0.00188 0.00008 -0.00036
F19 0.00052 0.00033 -0.00023
F20 0.00091 -0.00621 0.00184
F21 0.00023 -0.00139 0.00142
F22 0.00088 -0.00028 0.00028
F23 0.00282 0.00650 -0.00352
F24 0.00019 -0.00079 0.00002
F25 0.00007 -0.00043 -0.00258
F26 -0.00208 -0.00287 0.00281
F27 0.00032 0.00017 -0.00021
F28 0.00010 -0.00061 -0.00032
F29 0.00000 0.00001 -0.00003
F30 0.00275 0.00170 0.00389
F31 0.00129 0.00021 -0.00015
F32 0.00040 -0.00036 0.00054
F33 0.00010 0.00015 0.00010
F34 0.00020 -0.00032 0.00010
F35 -0.00308 0.00073 0.00057
F36 0.00008 0.00018 -0.00002
F37 -0.00034 0.00105 -0.00021
F38 0.00253 -0.00592 0.00145
F39 -0.00152 -0.00008 0.00051
F40 -0.00037 0.00035 0.00039
Sb1 -0.00156 -0.00224 -0.00262
Ta1 -0.00372 0.01116 0.00361
Bi1 -0.00106 -0.00154 0.00074
Bi2 -0.00633 -0.00137 0.00046
Bi3 0.04958 -0.08727 0.02424
Bi4 0.00176 0.00118 -0.00005
Bi5 -0.00100 -0.00114 -0.00243
Bi6 -0.00039 0.00209 -0.00020

F13 moved by -0.01500 0.00000 0.00000; energy -123250.385471
F1 -0.00012 -0.00106 0.00016
F2 -0.00040 0.00009 0.00006
F3 0.00013 0.00017 0.00010
F4 -0.00134 -0.00046 0.00007
F5 -0.00091 0.00007 -0.00020
F6 -0.00002 0.00010 -0.00003
F7 -0.00026 -0.00123 0.00075
F8 -0.00041 -0.00021 -0.00038
F9 -0.00224 0.00277 0.00071
F10 -0.00018 0.00095 0.00093
F11 -0.00306 0.00401 0.00510
F12 0.00116 0.00169 0.00047
F13 0.05458 -0.09351 0.02556
F14 -0.00007 0.00000 0.00000
F15 -0.00251 -0.00227 -0.00280
F16 0.00025 0.00016 -0.00010
F17 0.00042 -0.00037 -0.00007
F18 -0.00196 -0.00017 0.00029
F19 -0.00038 -0.00033 0.00025
F20 -0.00073 0.00594 -0.00174
F21 -0.00029 0.00133 -0.00145
F22 -0.00087 0.00023 -0.00036
F23 -0.00345 -0.00651 0.00353
F24 -0.00009 0.00062 -0.00005
F25 0.00003 0.00053 0.00274
F26 0.00228 0.00304 -0.00283
F27 -0.00038 -0.00016 0.00021
F28 0.00005 0.00044 0.00033
F29 -0.00010 0.00016 0.00014
F30 -0.00290 -0.00158 -0.00375
F31 -0.00127 -0.00032 0.00004
F32 -0.00018 0.00028 -0.00028
F33 -0.00006 -0.00007 -0.00006
F34 -0.00031 0.00015 -0.00010
F35 0.00306 -0.00078 -0.00055
F36 -0.00007 -0.00013 -0.00010
F37 0.00031 -0.00111 0.00020
F38 -0.00279 0.00620 -0.00162
F39 0.00151 0.00011 -0.00052
F40 0.00044 -0.00034 -0.00022
Sb1 0.00158 0.00252 0.00232
Ta1 0.00308 -0.01068 -0.00381
Bi1 0.00105 0.00149 -0.00091
Bi2 0.00672 0.00139 -0.00022
Bi3 -0.04877 0.08845 -0.02436
Bi4 -0.00172 -0.00086 0.00001
Bi5 0.00099 0.00121 0.00236
Bi6 0.00011 -0.00186 0.00015

F13 moved by -0.00577 0.01385 0.00000; energy -123250.383423
F1 -0.00028 0.00203 -0.00045
F2 -0.00071 0.00082 0.00035
F3 0.00007 0.00047 0.00005
F4 -0.00088 -0.00123 -0.00006
F5 -0.00026 0.00059 -0.00003
F6 -0.00023 0.00017 -0.00031
F7 0.00258 0.00149 -0.00123
F8 -0.00013 -0.00113 0.00015
F9 -0.00380 0.00393 0.00104
F10 -0.00041 0.00179 0.00185
F11 -0.00396 0.00280 0.00570
F12 -0.00180 0.00734 0.00368
F13 0.11090 -0.31319 0.08055
F14 0.00071 0.00126 0.00047
F15 0.00106 -0.00011 0.00093
F16 0.00014 0.00030 -0.00054
F17 0.00043 -0.00053 -0.00058
F18 -0.00177 0.00027 0.00065
F19 0.00021 -0.00030 -0.00007
F20 -0.00173 0.01306 -0.00415
F21 -0.00105 0.00256 -0.00301
F22 -0.00067 0.00064 -0.00045
F23 0.00489 0.00033 -0.00190
F24 -0.00043 0.00070 0.00034
F25 -0.00040 -0.00053 0.00130
F26 0.00032 0.00083 -0.00203
F27 0.00009 -0.00029 -0.00043
F28 -0.00050 0.00140 0.00066
F29 -0.00006 0.00023 0.00012
F30 0.00007 -0.00075 -0.00059
F31 -0.00081 -0.00020 0.00022
F32 -0.00006 -0.00021 -0.00013
F33 0.00005 0.00023 0.00024
F34 -0.00005 0.00021 -0.00066
F35 -0.00023 0.00609 0.00100
F36 0.00020 -0.00016 -0.00066
F37 0.00053 0.00063 0.00003
F38 -0.00236 0.00183 -0.00142
F39 0.00086 -0.00024 -0.00008
F40 0.00067 -0.00020 0.00055
Sb1 -0.00040 0.00017 -0.00217
Ta1 0.01147 -0.01760 -0.00923
Bi1 -0.00340 -0.00233 0.00074
Bi2 -0.00077 -0.00005 0.00231
Bi3 -0.10939 0.29046 -0.07540
Bi4 -0.00083 0.00041 0.00167
Bi5 0.00000 0.00115 0.00045
Bi6 0.00199 -0.00504 0.00051

F13 moved by 0.00577 -0.01385 0.00000; energy -123250.383543
F1 0.00003 -0.00177 0.00038
F2 0.00080 -0.00094 -0.00045
F3 -0.00011 -0.00036 0.00012
F4 0.00078 0.00116 0.00018
F5 0.00024 -0.00052 0.00006
F6 0.00045 -0.00027 0.00048
F7 -0.00253 -0.00146 0.00131
F8 0.00015 0.00081 -0.00014
F9 0.00387 -0.00380 -0.00105
F10 0.00035 -0.00186 -0.00200
F11 0.00408 -0.00296 -0.00554
F12 0.00262 -0.00757 -0.00408
F13 -0.10317 0.29067 -0.07332
F14 -0.00057 -0.00117 -0.00046
F15 -0.00114 -0.00006 -0.00120
F16 -0.00009 -0.00038 0.00075
F17 -0.00052 0.00042 0.00059
F18 0.00172 -0.00035 -0.00073
F19 -0.00007 0.00032 0.00009
F20 0.00194 -0.01326 0.00422
F21 0.00100 -0.00260 0.00302
F22 0.00067 -0.00069 0.00036
F23 -0.00535 -0.00047 0.00191
F24 0.00053 -0.00089 -0.00034
F25 0.00051 0.00059 -0.00123
F26 -0.00019 -0.00079 0.00177
F27 -0.00016 0.00030 0.00042
F28 0.00063 -0.00155 -0.00063
F29 -0.00004 -0.00006 0.00000
F30 -0.00033 0.00078 0.00059
F31 0.00080 0.00008 -0.00033
F32 0.00028 0.00014 0.00038
F33 -0.00001 -0.00015 -0.00020
F34 -0.00005 -0.00037 0.00064
F35 0.00028 -0.00580 -0.00069
F36 -0.00019 0.00021 0.00054
F37 -0.00055 -0.00073 -0.00002
F38 0.00198 -0.00172 0.00129
F39 -0.00085 0.00027 0.00006
F40 -0.00061 0.00022 -0.00037
Sb1 0.00041 0.00007 0.00179
Ta1 -0.01219 0.01800 0.00917
Bi1 0.00334 0.00220 -0.00090
Bi2 0.00119 0.00010 -0.00207
Bi3 0.10138 -0.26784 0.06828
Bi4 0.00085 -0.00005 -0.00164
Bi5 -0.00002 -0.00102 -0.00046
Bi6 -0.00224 0.00522 -0.00059

F13 moved by -0.00148 -0.00222 0.01476; energy -123250.385339
F1 -0.00011 -0.00041 0.00020
F2 0.00051 -0.00008 -0.00014
F3 -0.00016 -0.00018 0.00039
F4 -0.00031 0.00004 -0.00019
F5 -0.00027 -0.00021 -0.00067
F6 0.00040 -0.00010 0.00120
F7 -0.00155 -0.00165 0.00081
F8 0.00033 0.00022 0.00026
F9 -0.00011 -0.00047 -0.00172
F10 -0.00003 0.00024 0.00036
F11 -0.00486 0.00519 0.00469
F12 0.00102 0.00098 -0.00075
F13 -0.03298 0.10408 -0.06124
F14 -0.00015 -0.00023 -0.00082
F15 0.00078 0.00049 -0.00055
F16 -0.00012 -0.00031 0.00116
F17 0.00000 -0.00054 0.00130
F18 -0.00037 0.00004 0.00002
F19 -0.00020 -0.00015 -0.00009
F20 0.00002 -0.00256 0.00049
F21 0.00125 -0.00272 0.00289
F22 0.00029 -0.00014 -0.00006
F23 -0.00462 -0.00428 0.00084
F24 -0.00004 0.00054 0.00020
F25 -0.00115 0.00117 0.00596
F26 0.00450 -0.00775 0.00523
F27 -0.00020 -0.00004 0.00056
F28 0.00004 -0.00044 -0.00045
F29 -0.00004 0.00015 0.00055
F30 0.00169 0.00092 0.00133
F31 0.00029 0.00009 -0.00001
F32 0.00022 -0.00013 0.00051
F33 0.00021 0.00023 0.00065
F34 -0.00065 -0.00028 0.00146
F35 -0.00009 0.00664 -0.00055
F36 -0.00011 0.00004 0.00050
F37 -0.00008 0.00006 0.00007
F38 -0.00134 0.00162 -0.00291
F39 0.00020 0.00017 0.00056
F40 0.00048 0.00046 0.00039
Sb1 -0.00133 -0.00105 -0.00131
Ta1 0.00021 -0.00356 0.00421
Bi1 0.00174 0.00091 0.00016
Bi2 0.00359 0.00067 -0.00012
Bi3 0.03439 -0.09878 0.04558
Bi4 0.00029 -0.00002 -0.00749
Bi5 -0.00109 -0.00060 -0.00208
Bi6 -0.00063 0.00178 -0.00144

F13 moved by 0.00148 0.00222 -0.01476; energy -123250.385344
F1 -0.00013 0.00064 -0.00026
F2 -0.00041 -0.00006 0.00002
F3 0.00013 0.00028 -0.00023
F4 0.00023 -0.00009 0.00032
F5 0.00026 0.00028 0.00070
F6 -0.00018 0.00000 -0.00103
F7 0.00158 0.00163 -0.00072
F8 -0.00032 -0.00053 -0.00026
F9 0.00003 0.00070 0.00171
F10 -0.00004 -0.00031 -0.00049
F11 0.00513 -0.00558 -0.00460
F12 -0.00019 -0.00091 0.00050
F13 0.03365 -0.10570 0.06025
F14 0.00028 0.00030 0.00083
F15 -0.00090 -0.00069 0.00025
F16 0.00017 0.00023 -0.00094
F17 -0.00008 0.00041 -0.00127
F18 0.00030 -0.00014 -0.00009
F19 0.00034 0.00015 0.00011
F20 0.00018 0.00230 -0.00039
F21 -0.00126 0.00260 -0.00282
F22 -0.00029 0.00009 -0.00001
F23 0.00407 0.00426 -0.00079
F24 0.00014 -0.00068 -0.00023
F25 0.00120 -0.00104 -0.00569
F26 -0.00454 0.00817 -0.00548
F27 0.00014 0.00005 -0.00055
F28 0.00010 0.00027 0.00045
F29 -0.00006 0.00002 -0.00044
F30 -0.00190 -0.00084 -0.00128
F31 -0.00029 -0.00021 -0.00011
F32 0.00001 0.00006 -0.00026
F33 -0.00018 -0.00015 -0.00062
F34 0.00053 0.00012 -0.00146
F35 0.00007 -0.00660 0.00056
F36 0.00012 0.00000 -0.00063
F37 0.00005 -0.00016 -0.00007
F38 0.00118 -0.00155 0.00279
F39 -0.00017 -0.00013 -0.00058
F40 -0.00042 -0.00045 -0.00022
Sb1 0.00136 0.00133 0.00097
Ta1 -0.00077 0.00390 -0.00450
Bi1 -0.00172 -0.00096 -0.00032
Bi2 -0.00324 -0.00063 0.00032
Bi3 -0.03534 0.10027 -0.04434
Bi4 -0.00029 0.00031 0.00745
Bi5 0.00106 0.00068 0.00204
Bi6 0.00035 -0.00157 0.00141

F14 moved by 0.01500 0.00000 0.00000; energy -123250.385393
F1 -0.00028 0.00013 -0.00149
F2 0.00596 -0.00142 -0.00933
F3 0.00092 -0.00008 0.00057
F4 -0.00021 -0.00076 -0.00009
F5 0.00621 -0.00639 -0.00348
F6 0.00061 -0.00015 -0.00015
F7 0.00572 0.00456 0.00737
F8 -0.00028 -0.00013 -0.00023
F9 0.01073 -0.00512 0.00575
F10 0.00019 0.00057 0.00153
F11 0.00031 -0.00096 0.00070
F12 0.00235 0.00047 -0.00055
F13 0.00014 0.00068 -0.00014
F14 -0.06499 -0.03662 -0.07086
F15 0.00061 0.00285 -0.00429
F16 -0.00002 0.00011 0.00038
F17 -0.00004 -0.00005 0.00019
F18 -0.00112 -0.00096 0.00180
F19 -0.00280 -0.00135 -0.00047
F20 0.00267 0.00136 0.00194
F21 0.00115 -0.00032 0.00027
F22 0.00052 -0.00001 -0.00037
F23 -0.00226 0.00054 0.00080
F24 0.00017 0.00066 -0.00023
F25 0.00023 0.00051 0.00030
F26 0.00019 0.00033 0.00004
F27 -0.00011 -0.00005 0.00025
F28 0.00120 -0.00028 -0.00020
F29 0.00006 -0.00017 0.00042
F30 -0.00045 -0.00021 -0.00019
F31 0.00016 -0.00022 0.00011
F32 0.00005 -0.00042 0.00025
F33 -0.00028 0.00010 0.00009
F34 0.00010 0.00001 0.00014
F35 0.00299 0.00583 -0.00076
F36 -0.00118 0.00001 0.00084
F37 -0.00017 -0.00451 0.00483
F38 0.00082 0.00035 -0.00003
F39 -0.00071 -0.00019 0.00020
F40 0.00027 0.00000 -0.00013
Sb1 0.00290 0.00113 0.00105
Ta1 -0.00575 -0.00021 -0.00720
Bi1 0.04024 0.04013 0.07144
Bi2 0.00245 0.00170 0.00252
Bi3 -0.00174 -0.00461 -0.00178
Bi4 0.00012 -0.00084 -0.00086
Bi5 -0.00009 0.00347 -0.00104
Bi6 -0.00752 0.00051 0.00011

F14 moved by -0.01500 0.00000 0.00000; energy -123250.385384
F1 0.00004 0.00009 0.00142
F2 -0.00592 0.00130 0.00939
F3 -0.00095 0.00018 -0.00040
F4 0.00013 0.00071 0.00021
F5 -0.00600 0.00624 0.00345
F6 -0.00040 0.00005 0.00032
F7 -0.00540 -0.00437 -0.00709
F8 0.00029 -0.00018 0.00023
F9 -0.01110 0.00557 -0.00586
F10 -0.00026 -0.00065 -0.00169
F11 -0.00021 0.00070 -0.00044
F12 -0.00152 -0.00042 0.00029
F13 -0.00014 -0.00083 0.00004
F14 0.06639 0.03647 0.07059
F15 -0.00074 -0.00301 0.00393
F16 0.00006 -0.00020 -0.00017
F17 -0.00004 -0.00007 -0.00017
F18 0.00107 0.00087 -0.00189
F19 0.00292 0.00137 0.00044
F20 -0.00257 -0.00158 -0.00195
F21 -0.00120 0.00027 -0.00030
F22 -0.00051 -0.00004 0.00029
F23 0.00163 -0.00064 -0.00074
F24 -0.00007 -0.00083 0.00021
F25 -0.00013 -0.00042 -0.00017
F26 -0.00004 -0.00014 0.00001
F27 0.00005 0.00007 -0.00025
F28 -0.00106 0.00012 0.00021
F29 -0.00016 0.00034 -0.00031
F30 0.00025 0.00028 0.00025
F31 -0.00015 0.00010 -0.00023
F32 0.00018 0.00035 0.00000
F33 0.00032 -0.00002 -0.00006
F34 -0.00020 -0.00017 -0.00015
F35 -0.00308 -0.00597 0.00079
F36 0.00118 0.00004 -0.00100
F37 0.00010 0.00441 -0.00482
F38 -0.00094 -0.00026 -0.00011
F39 0.00073 0.00022 -0.00021
F40 -0.00021 0.00000 0.00030
Sb1 -0.00287 -0.00083 -0.00139
Ta1 0.00513 0.00062 0.00703
Bi1 -0.04134 -0.04012 -0.07136
Bi2 -0.00207 -0.00170 -0.00230
Bi3 0.00155 0.00472 0.00196
Bi4 -0.00010 0.00115 0.00082
Bi5 0.00004 -0.00341 0.00101
Bi6 0.00722 -0.00029 -0.00017

F14 moved by -0.00577 0.01385 0.00000; energy -123250.385358
F1 -0.00050 -0.00161 0.00226
F2 -0.00424 -0.00179 0.00462
F3 -0.00034 -0.00017 0.00023
F4 -0.00025 0.00145 -0.00008
F5 -0.00793 0.00620 0.00358
F6 -0.00015 -0.00003 0.00048
F7 -0.00002 -0.00327 -0.00039
F8 -0.00009 0.00005 -0.00019
F9 -0.01015 0.00328 -0.00522
F10 -0.00008 -0.00072 -0.00086
F11 -0.00008 0.00029 -0.00008
F12 -0.00031 -0.00042 -0.00012
F13 -0.00002 0.00086 -0.00008
F14 -0.00874 -0.07903 -0.07764
F15 0.00237 0.00181 -0.00445
F16 0.00020 -0.00001 0.00043
F17 -0.00003 0.00011 0.00018
F18 -0.00015 -0.00025 -0.00116
F19 0.00186 0.00641 0.00687
F20 0.00132 -0.00136 0.00073
F21 -0.00022 0.00006 0.00017
F22 -0.00053 0.00007 0.00047
F23 0.00034 0.00380 0.00254
F24 0.00015 -0.00088 0.00021
F25 0.00041 0.00041 0.00033
F26 0.00028 0.00031 0.00007
F27 -0.00017 0.00021 0.00010
F28 0.00000 -0.00054 -0.00025
F29 -0.00032 0.00053 -0.00017
F30 -0.00073 0.00101 -0.00027
F31 -0.00072 0.00088 0.00022
F32 -0.00037 0.00080 0.00062
F33 0.00020 -0.00022 0.00018
F34 -0.00005 -0.00010 0.00019
F35 0.00422 0.00461 -0.00077
F36 0.00041 -0.00110 0.00087
F37 -0.00345 0.00458 -0.00979
F38 0.00056 0.00049 -0.00020
F39 0.00063 0.00042 -0.00024
F40 0.00013 -0.00026 -0.00013
Sb1 -0.00008 0.00343 0.00095
Ta1 0.00106 0.00368 0.00411
Bi1 0.02189 0.05884 0.07969
Bi2 0.00216 -0.00418 -0.00464
Bi3 -0.00394 -0.00340 -0.00150
Bi4 -0.00092 -0.00006 -0.00093
Bi5 0.00319 -0.00654 0.00022
Bi6 0.00307 0.00143 -0.00118

F14 moved by 0.00577 -0.01385 0.00000; energy -123250.385353
F1 0.00026 0.00186 -0.00235
F2 0.00432 0.00161 -0.00471
F3 0.00031 0.00028 -0.00007
F4 0.00017 -0.00151 0.00020
F5 0.00825 -0.00632 -0.00363
F6 0.00037 -0.00008 -0.00033
F7 0.00010 0.00327 0.00041
F8 0.00010 -0.00036 0.00019
F9 0.00980 -0.00296 0.00514
F10 0.00001 0.00065 0.00072
F11 0.00018 -0.00056 0.00034
F12 0.00115 0.00047 -0.00013
F13 0.00003 -0.00102 -0.00003
F14 0.00819 0.07990 0.07687
F15 -0.00245 -0.00201 0.00410
F16 -0.00016 -0.00007 -0.00021
F17 -0.00006 -0.00023 -0.00017
F18 0.00007 0.00016 0.00108
F19 -0.00169 -0.00610 -0.00666
F20 -0.00114 0.00120 -0.00065
F21 0.00016 -0.00012 -0.00021
F22 0.00055 -0.00011 -0.00056
F23 -0.00102 -0.00404 -0.00257
F24 -0.00006 0.00073 -0.00023
F25 -0.00031 -0.00032 -0.00019
F26 -0.00013 -0.00012 -0.00002
F27 0.00011 -0.00020 -0.00010
F28 0.00014 0.00038 0.00025
F29 0.00023 -0.00036 0.00028
F30 0.00052 -0.00094 0.00034
F31 0.00073 -0.00099 -0.00032
F32 0.00059 -0.00087 -0.00036
F33 -0.00017 0.00030 -0.00015
F34 -0.00005 -0.00007 -0.00020
F35 -0.00437 -0.00468 0.00079
F36 -0.00039 0.00113 -0.00104
F37 0.00344 -0.00471 0.00995
F38 -0.00067 -0.00040 0.00006
F39 -0.00063 -0.00038 0.00023
F40 -0.00007 0.00027 0.00030
Sb1 0.00015 -0.00316 -0.00129
Ta1 -0.00171 -0.00329 -0.00435
Bi1 -0.02117 -0.05971 -0.07907
Bi2 -0.00178 0.00423 0.00491
Bi3 0.00373 0.00352 0.00168
Bi4 0.00095 0.00037 0.00089
Bi5 -0.00321 0.00659 -0.00029
Bi6 -0.00336 -0.00124 0.00115

F14 moved by -0.00148 -0.00222 0.01476; energy -123250.384361
F1 -0.00285 0.00148 0.00515
F2 -0.01227 0.00138 0.00956
F3 0.00022 -0.00007 0.00060
F4 -0.00011 0.00014 -0.00021
F5 -0.00262 0.00232 -0.00081
F6 -0.00024 0.00002 0.00181
F7 0.00014 0.00076 -0.00162
F8 0.00030 -0.00094 0.00124
F9 0.00375 -0.00133 -0.00029
F10 0.00035 0.00045 0.00166
F11 0.00035 -0.00083 0.00062
F12 0.00099 0.00013 -0.00046
F13 -0.00001 0.00016 -0.00078
F14 -0.06003 -0.09660 -0.22797
F15 -0.00405 -0.00628 0.00591
F16 0.00030 0.00033 0.00145
F17 -0.00004 0.00012 0.00063
F18 0.00208 -0.00194 0.00443
F19 0.00074 0.00016 -0.00153
F20 0.00277 0.00168 0.00082
F21 -0.00011 0.00019 0.00014
F22 -0.00029 0.00008 0.00036
F23 0.00043 0.00369 0.00119
F24 0.00014 -0.00149 0.00074
F25 0.00023 0.00032 0.00036
F26 0.00016 0.00020 0.00019
F27 -0.00001 0.00026 0.00094
F28 0.00006 -0.00067 -0.00110
F29 0.00013 -0.00026 0.00182
F30 -0.00062 -0.00019 -0.00111
F31 0.00026 -0.00007 0.00006
F32 -0.00010 0.00010 0.00066
F33 0.00023 0.00033 0.00222
F34 0.00011 -0.00003 0.00060
F35 -0.00190 -0.00272 -0.00164
F36 -0.00009 -0.00006 -0.00051
F37 0.00638 -0.01142 0.01072
F38 0.00012 0.00012 -0.00078
F39 -0.00134 -0.00046 0.00075
F40 -0.00080 -0.00005 0.00138
Sb1 0.00194 0.00333 -0.01290
Ta1 -0.00681 0.00135 -0.00377
Bi1 0.06619 0.10715 0.20674
Bi2 0.00398 -0.00517 -0.00265
Bi3 -0.00329 -0.00447 0.00391
Bi4 0.00006 0.00024 -0.00377
Bi5 -0.00063 0.00658 -0.00233
Bi6 0.00570 0.00203 -0.00246

F14 moved by 0.00148 0.00222 -0.01476; energy -123250.384404
F1 0.00273 -0.00131 -0.00539
F2 0.01190 -0.00147 -0.00934
F3 -0.00024 0.00018 -0.00044
F4 0.00003 -0.00018 0.00034
F5 0.00256 -0.00221 0.00091
F6 0.00044 -0.00013 -0.00163
F7 0.00003 -0.00075 0.00157
F8 -0.00029 0.00064 -0.00124
F9 -0.00372 0.00152 0.00038
F10 -0.00043 -0.00052 -0.00178
F11 -0.00024 0.00055 -0.00034
F12 -0.00015 -0.00008 0.00021
F13 0.00002 -0.00030 0.00068
F14 0.05547 0.08912 0.21770
F15 0.00403 0.00624 -0.00628
F16 -0.00026 -0.00042 -0.00123
F17 -0.00004 -0.00024 -0.00060
F18 -0.00224 0.00192 -0.00466
F19 -0.00065 -0.00005 0.00144
F20 -0.00262 -0.00188 -0.00074
F21 0.00004 -0.00024 -0.00019
F22 0.00029 -0.00013 -0.00042
F23 -0.00109 -0.00385 -0.00111
F24 -0.00005 0.00132 -0.00076
F25 -0.00013 -0.00022 -0.00023
F26 -0.00001 -0.00001 -0.00013
F27 -0.00006 -0.00025 -0.00093
F28 0.00007 0.00049 0.00108
F29 -0.00022 0.00042 -0.00169
F30 0.00040 0.00026 0.00114
F31 -0.00025 -0.00005 -0.00017
F32 0.00032 -0.00017 -0.00041
F33 -0.00020 -0.00025 -0.00220
F34 -0.00021 -0.00013 -0.00061
F35 0.00186 0.00272 0.00161
F36 0.00009 0.00010 0.00017
F37 -0.00617 0.01091 -0.01034
F38 -0.00023 -0.00002 0.00064
F39 0.00134 0.00049 -0.00076
F40 0.00086 0.00006 -0.00121
Sb1 -0.00192 -0.00309 0.01261
Ta1 0.00620 -0.00098 0.00342
Bi1 -0.06145 -0.09955 -0.19652
Bi2 -0.00364 0.00522 0.00280
Bi3 0.00305 0.00452 -0.00382
Bi4 -0.00003 0.00007 0.00373
Bi5 0.00058 -0.00641 0.00230
Bi6 -0.00588 -0.00180 0.00243

F15 moved by 0.01500 0.00000 0.00000; energy -123250.385448
F1 -0.00403 -0.00036 -0.00054
F2 0.00033 0.00000 -0.00017
F3 0.00042 0.00008 0.00002
F4 0.00242 -0.00375 0.00010
F5 -0.00016 -0.00055 -0.00041
F6 0.00046 0.00003 0.00067
F7 -0.00044 -0.00072 0.00180
F8 -0.00236 -0.00287 0.00767
F9 0.00118 0.00032 -0.00010
F10 0.00155 0.00027 0.00013
F11 0.00135 -0.00050 0.00009
F12 0.00785 -0.00065 -0.00136
F13 0.00246 0.00215 0.00140
F14 0.00074 0.00290 -0.00358
F15 -0.05787 -0.01801 -0.06239
F16 0.00018 0.00030 0.00031
F17 0.00004 0.00024 -0.00008
F18 0.02223 0.00791 0.00781
F19 -0.00001 -0.00032 -0.00140
F20 0.00053 0.00138 -0.00048
F21 0.00016 -0.00013 0.00012
F22 -0.00035 -0.00051 -0.00014
F23 0.00146 0.00026 -0.00040
F24 0.00009 0.00003 0.00011
F25 0.00004 0.00013 0.00031
F26 0.00100 0.00234 -0.00026
F27 0.00025 -0.00031 0.00022
F28 0.00020 -0.00006 0.00005
F29 -0.00013 -0.00010 -0.00013
F30 -0.00001 0.00001 0.00009
F31 -0.00006 -0.00013 -0.00006
F32 0.00018 -0.00036 0.00028
F33 -0.00145 0.00047 0.00068
F34 -0.00023 -0.00003 0.00004
F35 0.00016 0.00050 0.00028
F36 -0.00025 0.00006 0.00004
F37 -0.00021 0.00014 -0.00016
F38 -0.00056 0.00102 0.00021
F39 0.00013 0.00007 0.00005
F40 0.00174 -0.00282 -0.01564
Sb1 0.03957 0.01615 0.06215
Ta1 -0.01754 -0.00143 0.00384
Bi1 0.00331 0.00081 0.00081
Bi2 -0.00048 0.00350 0.00060
Bi3 -0.00246 -0.00710 -0.00143
Bi4 -0.00011 -0.00078 -0.00038
Bi5 0.00001 0.00054 -0.00004
Bi6 -0.00145 -0.00004 -0.00078

F15 moved by -0.01500 0.00000 0.00000; energy -123250.385454
F1 0.00377 0.00077 0.00052
F2 -0.00024 -0.00013 0.00006
F3 -0.00045 0.00002 0.00014
F4 -0.00258 0.00381 0.00001
F5 0.00015 0.00062 0.00043
F6 -0.00024 -0.00013 -0.00050
F7 0.00049 0.00072 -0.00170
F8 0.00245 0.00260 -0.00769
F9 -0.00125 -0.00009 0.00010
F10 -0.00164 -0.00035 -0.00029
F11 -0.00126 0.00024 0.00017
F12 -0.00688 0.00062 0.00109
F13 -0.00237 -0.00224 -0.00146
F14 -0.00061 -0.00288 0.00363
F15 0.05683 0.01767 0.06135
F16 -0.00014 -0.00039 -0.00010
F17 -0.00012 -0.00036 0.00010
F18 -0.02289 -0.00830 -0.00825
F19 0.00014 0.00033 0.00144
F20 -0.00033 -0.00158 0.00056
F21 -0.00022 0.00007 -0.00015
F22 0.00035 0.00046 0.00006
F23 -0.00209 -0.00036 0.00046
F24 0.00001 -0.00019 -0.00013
F25 0.00007 -0.00004 -0.00016
F26 -0.00084 -0.00212 0.00029
F27 -0.00031 0.00033 -0.00022
F28 -0.00006 -0.00010 -0.00004
F29 0.00003 0.00027 0.00024
F30 -0.00020 0.00006 -0.00002
F31 0.00006 0.00002 -0.00005
F32 0.00005 0.00029 -0.00002
F33 0.00151 -0.00036 -0.00062
F34 0.00012 -0.00014 -0.00004
F35 -0.00021 -0.00051 -0.00030
F36 0.00026 -0.00001 -0.00016
F37 0.00018 -0.00024 0.00016
F38 0.00043 -0.00093 -0.00036
F39 -0.00011 -0.00003 -0.00006
F40 -0.00165 0.00280 0.01555
Sb1 -0.03832 -0.01561 -0.06130
Ta1 0.01697 0.00183 -0.00407
Bi1 -0.00329 -0.00086 -0.00100
Bi2 0.00085 -0.00355 -0.00032
Bi3 0.00222 0.00714 0.00160
Bi4 0.00014 0.00110 0.00032
Bi5 -0.00005 -0.00046 -0.00003
Bi6 0.00117 0.00026 0.00072

F15 moved by -0.00577 0.01385 0.00000; energy -123250.385467
F1 -0.00111 0.02425 0.00791
F2 0.00036 -0.00016 -0.00022
F3 -0.00035 -0.00001 0.00022
F4 -0.00380 0.00470 -0.00026
F5 -0.00024 0.00135 -0.00002
F6 -0.00003 -0.00019 -0.00012
F7 -0.00023 -0.00017 -0.00140
F8 -0.00369 0.00076 -0.01548
F9 -0.00046 -0.00022 -0.00056
F10 -0.00032 0.00008 -0.00005
F11 -0.00011 -0.00081 0.00010
F12 -0.00399 0.00053 0.00023
F13 0.00106 -0.00013 0.00027
F14 0.00248 0.00195 -0.00373
F15 0.00562 -0.05763 -0.05525
F16 0.00032 0.00024 0.00034
F17 0.00006 -0.00019 0.00005
F18 0.00003 -0.00397 -0.00040
F19 -0.00040 -0.00070 0.00172
F20 -0.00015 0.00133 -0.00033
F21 -0.00009 -0.00011 -0.00002
F22 -0.00088 0.00127 -0.00017
F23 0.00077 0.00094 -0.00048
F24 0.00006 0.00003 0.00004
F25 0.00013 0.00005 0.00028
F26 0.00174 0.00179 -0.00027
F27 -0.00049 0.00149 -0.00018
F28 0.00000 0.00000 0.00008
F29 -0.00012 0.00043 0.00063
F30 -0.00012 0.00018 0.00012
F31 -0.00016 0.00009 0.00006
F32 -0.00003 0.00036 0.00008
F33 0.00092 -0.00116 0.00054
F34 0.00020 0.00009 -0.00009
F35 0.00037 0.00035 0.00030
F36 0.00014 -0.00020 0.00003
F37 -0.00008 0.00032 -0.00015
F38 0.00094 0.00321 0.00136
F39 0.00007 0.00009 0.00011
F40 -0.00114 -0.00342 0.00778
Sb1 -0.00002 0.03888 0.05452
Ta1 0.00408 0.00125 0.00023
Bi1 -0.00065 0.00323 0.00110
Bi2 0.00499 -0.01423 0.00365
Bi3 -0.00565 -0.00468 -0.00148
Bi4 -0.00077 -0.00027 -0.00035
Bi5 0.00031 -0.00125 -0.00077
Bi6 0.00031 0.00032 0.00000

F15 moved by 0.00577 -0.01385 0.00000; energy -123250.385473
F1 0.00082 -0.02468 -0.00832
F2 -0.00028 0.00003 0.00012
F3 0.00032 0.00011 -0.00005
F4 0.00359 -0.00464 0.00038
F5 0.00023 -0.00127 0.00006
F6 0.00024 0.00009 0.00029
F7 0.00029 0.00018 0.00150
F8 0.00364 -0.00105 0.01520
F9 0.00039 0.00044 0.00054
F10 0.00026 -0.00014 -0.00010
F11 0.00022 0.00053 0.00016
F12 0.00495 -0.00050 -0.00051
F13 -0.00104 -0.00003 -0.00038
F14 -0.00240 -0.00190 0.00378
F15 -0.00557 0.05654 0.05388
F16 -0.00027 -0.00032 -0.00013
F17 -0.00015 0.00007 -0.00003
F18 0.00007 0.00392 0.00037
F19 0.00053 0.00070 -0.00168
F20 0.00034 -0.00149 0.00039
F21 0.00003 0.00005 -0.00001
F22 0.00090 -0.00132 0.00009
F23 -0.00145 -0.00105 0.00055
F24 0.00004 -0.00019 -0.00006
F25 -0.00002 0.00004 -0.00014
F26 -0.00156 -0.00158 0.00030
F27 0.00042 -0.00150 0.00016
F28 0.00014 -0.00017 -0.00006
F29 0.00002 -0.00026 -0.00052
F30 -0.00009 -0.00011 -0.00005
F31 0.00016 -0.00020 -0.00017
F32 0.00025 -0.00043 0.00018
F33 -0.00087 0.00127 -0.00048
F34 -0.00030 -0.00026 0.00008
F35 -0.00043 -0.00036 -0.00032
F36 -0.00013 0.00024 -0.00015
F37 0.00005 -0.00040 0.00015
F38 -0.00104 -0.00302 -0.00145
F39 -0.00006 -0.00006 -0.00012
F40 0.00120 0.00352 -0.00762
Sb1 -0.00001 -0.03740 -0.05335
Ta1 -0.00480 -0.00089 -0.00039
Bi1 0.00066 -0.00327 -0.00128
Bi2 -0.00464 0.01429 -0.00343
Bi3 0.00539 0.00473 0.00166
Bi4 0.00080 0.00058 0.00030
Bi5 -0.00035 0.00133 0.00070
Bi6 -0.00058 -0.00010 -0.00007

F15 moved by -0.00148 -0.00222 0.01476; energy -123250.383523
F1 -0.00104 0.00949 -0.00363
F2 -0.00229 -0.00055 0.00151
F3 -0.00017 -0.00012 0.00111
F4 -0.00020 0.00100 -0.00157
F5 0.00002 -0.00023 -0.00117
F6 0.00047 0.00008 0.00141
F7 0.00144 -0.00217 0.00604
F8 0.00768 -0.00663 0.01309
F9 -0.00095 -0.00030 -0.00217
F10 -0.00008 -0.00015 -0.00132
F11 -0.00013 0.00027 -0.00081
F12 0.00240 0.00035 -0.00189
F13 0.00202 0.00179 -0.00016
F14 -0.00455 -0.00709 0.00597
F15 -0.04983 -0.06779 -0.33125
F16 0.00018 0.00017 0.00029
F17 -0.00001 -0.00054 0.00055
F18 0.00818 0.00249 -0.00410
F19 -0.00257 0.00052 0.00610
F20 -0.00004 0.00099 -0.00093
F21 0.00015 -0.00024 0.00061
F22 0.00014 -0.00007 -0.00100
F23 0.00043 0.00024 -0.00086
F24 0.00009 -0.00006 0.00049
F25 0.00029 0.00040 0.00140
F26 -0.00047 -0.00073 -0.00203
F27 0.00026 -0.00008 -0.00091
F28 0.00011 -0.00014 0.00051
F29 -0.00008 0.00048 0.00140
F30 -0.00016 0.00005 0.00053
F31 -0.00025 0.00005 0.00054
F32 0.00000 -0.00020 0.00113
F33 0.00227 0.00337 0.00365
F34 -0.00049 -0.00023 0.00052
F35 0.00006 0.00016 0.00031
F36 0.00011 0.00019 0.00304
F37 0.00045 -0.00238 0.00158
F38 0.00076 0.00260 -0.00024
F39 0.00000 0.00005 0.00049
F40 -0.00857 0.00461 0.01426
Sb1 0.04634 0.06193 0.29866
Ta1 -0.00325 -0.00095 0.00879
Bi1 0.00435 0.00639 -0.02003
Bi2 0.00005 -0.00265 0.00742
Bi3 -0.00371 -0.00556 0.00428
Bi4 -0.00006 0.00007 -0.00303
Bi5 0.00030 0.00054 -0.00430
Bi6 0.00024 0.00064 -0.00433

F15 moved by 0.00148 0.00222 -0.01476; energy -123250.383425
F1 0.00082 -0.00923 0.00372
F2 0.00235 0.00040 -0.00161
F3 0.00015 0.00022 -0.00094
F4 0.00016 -0.00110 0.00169
F5 -0.00003 0.00029 0.00119
F6 -0.00025 -0.00018 -0.00123
F7 -0.00130 0.00210 -0.00578
F8 -0.00795 0.00670 -0.01347
F9 0.00087 0.00052 0.00214
F10 0.00002 0.00009 0.00120
F11 0.00024 -0.00054 0.00108
F12 -0.00162 -0.00029 0.00164
F13 -0.00201 -0.00195 0.00003
F14 0.00454 0.00694 -0.00589
F15 0.05551 0.07556 0.35342
F16 -0.00013 -0.00026 -0.00006
F17 -0.00008 0.00042 -0.00053
F18 -0.00824 -0.00257 0.00418
F19 0.00259 -0.00046 -0.00590
F20 0.00023 -0.00117 0.00099
F21 -0.00021 0.00019 -0.00065
F22 -0.00012 0.00003 0.00093
F23 -0.00108 -0.00036 0.00091
F24 0.00001 -0.00011 -0.00051
F25 -0.00019 -0.00031 -0.00126
F26 0.00060 0.00088 0.00207
F27 -0.00033 0.00010 0.00092
F28 0.00003 -0.00003 -0.00052
F29 -0.00002 -0.00031 -0.00127
F30 -0.00006 0.00003 -0.00048
F31 0.00026 -0.00016 -0.00066
F32 0.00022 0.00013 -0.00087
F33 -0.00222 -0.00327 -0.00354
F34 0.00038 0.00007 -0.00052
F35 -0.00012 -0.00018 -0.00034
F36 -0.00010 -0.00014 -0.00314
F37 -0.00047 0.00226 -0.00157
F38 -0.00088 -0.00252 0.00007
F39 0.00001 -0.00002 -0.00050
F40 0.00910 -0.00472 -0.01452
Sb1 -0.05222 -0.06978 -0.32134
Ta1 0.00262 0.00133 -0.00901
Bi1 -0.00426 -0.00632 0.01964
Bi2 0.00032 0.00266 -0.00719
Bi3 0.00355 0.00573 -0.00398
Bi4 0.00008 0.00024 0.00294
Bi5 -0.00032 -0.00046 0.00423
Bi6 -0.00052 -0.00041 0.00427

F16 moved by 0.01500 0.00000 0.00000; energy -123250.385364
F1 0.00312 0.00241 0.00241
F2 -0.00069 -0.00026 0.00015
F3 0.00011 -0.00008 0.00028
F4 0.00024 -0.00048 0.00058
F5 0.00023 -0.00005 0.00010
F6 -0.00028 -0.00028 -0.00015
F7 0.00016 0.00009 0.00021
F8 0.00018 0.00065 -0.00005
F9 -0.00068 -0.00024 -0.00078
F10 0.00618 -0.00789 -0.00493
F11 -0.00009 -0.00103 0.00011
F12 0.00086 0.00009 -0.00033
F13 -0.00023 -0.00005 -0.00022
F14 0.00003 0.00021 0.00031
F15 0.00010 0.00028 0.00007
F16 -0.06910 -0.03625 -0.07641
F17 -0.00307 -0.00149 -0.00045
F18 -0.00154 0.00066 0.00065
F19 0.00005 0.00000 0.00019
F20 0.00000 -0.00035 -0.00117
F21 -0.00011 -0.00041 0.00012
F22 0.00150 0.00035 -0.00015
F23 -0.00169 -0.00118 0.00271
F24 0.00001 -0.00442 0.00430
F25 -0.00105 0.00001 0.00112
F26 0.00109 0.00313 -0.00397
F27 0.00907 -0.00490 0.00353
F28 0.00017 -0.00030 0.00039
F29 0.00110 -0.00012 -0.00023
F30 0.00041 -0.00004 -0.00020
F31 0.00095 -0.00019 0.00043
F32 0.00128 -0.00034 0.00041
F33 0.00262 0.00587 -0.00054
F34 0.00505 0.00387 0.00691
F35 -0.00026 0.00009 0.00018
F36 0.00019 0.00048 0.00022
F37 0.00012 0.00070 -0.00025
F38 0.00020 0.00005 -0.00021
F39 0.00575 -0.00126 -0.00983
F40 0.00096 0.00044 0.00008
Sb1 -0.00167 -0.00494 -0.00220
Ta1 0.00223 0.00275 0.00412
Bi1 0.00014 -0.00101 -0.00095
Bi2 -0.00445 0.00029 -0.00486
Bi3 0.00265 0.00103 0.00104
Bi4 0.04549 0.04025 0.07811
Bi5 -0.00739 0.00048 0.00024
Bi6 -0.00007 0.00343 -0.00114

F16 moved by -0.01500 0.00000 0.00000; energy -123250.385369
F1 -0.00325 -0.00210 -0.00238
F2 0.00077 0.00012 -0.00025
F3 -0.00014 0.00020 -0.00011
F4 -0.00032 0.00042 -0.00045
F5 -0.00025 0.00011 -0.00007
F6 0.00049 0.00017 0.00031
F7 -0.00011 -0.00007 -0.00013
F8 -0.00017 -0.00096 0.00004
F9 0.00060 0.00046 0.00077
F10 -0.00648 0.00808 0.00486
F11 0.00019 0.00076 0.00015
F12 -0.00002 -0.00004 0.00007
F13 0.00024 -0.00010 0.00011
F14 0.00011 -0.00014 -0.00030
F15 -0.00022 -0.00049 -0.00039
F16 0.06805 0.03644 0.07731
F17 0.00301 0.00135 0.00053
F18 0.00145 -0.00076 -0.00073
F19 0.00008 0.00000 -0.00017
F20 0.00019 0.00017 0.00124
F21 0.00004 0.00035 -0.00015
F22 -0.00148 -0.00039 0.00008
F23 0.00101 0.00105 -0.00262
F24 0.00013 0.00429 -0.00433
F25 0.00117 0.00008 -0.00094
F26 -0.00094 -0.00300 0.00405
F27 -0.00883 0.00468 -0.00345
F28 -0.00003 0.00013 -0.00037
F29 -0.00120 0.00029 0.00033
F30 -0.00063 0.00011 0.00026
F31 -0.00096 0.00008 -0.00054
F32 -0.00106 0.00027 -0.00016
F33 -0.00257 -0.00568 0.00053
F34 -0.00542 -0.00418 -0.00712
F35 0.00021 -0.00010 -0.00020
F36 -0.00018 -0.00044 -0.00034
F37 -0.00015 -0.00078 0.00024
F38 -0.00031 0.00004 0.00007
F39 -0.00569 0.00128 0.00966
F40 -0.00090 -0.00042 0.00008
Sb1 0.00170 0.00520 0.00189
Ta1 -0.00286 -0.00234 -0.00435
Bi1 -0.00013 0.00095 0.00077
Bi2 0.00481 -0.00027 0.00503
Bi3 -0.00285 -0.00096 -0.00084
Bi4 -0.04441 -0.04021 -0.07883
Bi5 0.00738 -0.00040 -0.00029
Bi6 -0.00019 -0.00320 0.00106

F16 moved by -0.00577 0.01385 0.00000; energy -123250.385397
F1 0.00124 -0.00125 0.00077
F2 0.00068 0.00034 -0.00029
F3 -0.00074 0.00104 0.00037
F4 -0.00019 0.00040 -0.00024
F5 -0.00003 -0.00006 0.00023
F6 -0.00052 0.00092 -0.00011
F7 0.00004 0.00002 0.00021
F8 0.00001 0.00087 0.00006
F9 0.00048 0.00063 0.00158
F10 -0.00934 0.00849 0.00571
F11 -0.00029 0.00187 -0.00026
F12 -0.00045 -0.00006 0.00042
F13 -0.00010 0.00018 -0.00023
F14 0.00023 0.00006 0.00027
F15 0.00020 0.00016 0.00005
F16 -0.00686 -0.07296 -0.06934
F17 0.00192 0.00674 0.00744
F18 0.00045 0.00284 0.00179
F19 0.00010 0.00016 0.00015
F20 -0.00043 -0.00141 0.00210
F21 -0.00051 0.00078 0.00045
F22 -0.00067 -0.00048 -0.00019
F23 -0.00036 -0.00015 -0.00164
F24 -0.00339 0.00495 -0.00917
F25 0.00048 -0.00097 0.00108
F26 0.00252 0.00204 -0.00382
F27 -0.00777 0.00279 -0.00317
F28 -0.00021 0.00034 -0.00023
F29 -0.00013 -0.00032 -0.00016
F30 -0.00036 0.00003 0.00037
F31 -0.00033 -0.00026 0.00006
F32 -0.00009 0.00002 0.00030
F33 0.00439 0.00519 -0.00053
F34 -0.00033 -0.00332 -0.00057
F35 0.00013 -0.00019 0.00009
F36 0.00036 0.00036 0.00019
F37 0.00007 -0.00074 0.00018
F38 0.00009 -0.00014 -0.00025
F39 -0.00383 -0.00184 0.00453
F40 0.00075 0.00045 0.00006
Sb1 -0.00383 -0.00323 -0.00251
Ta1 0.00137 -0.00502 -0.00740
Bi1 -0.00098 -0.00034 -0.00088
Bi2 0.00084 0.00261 0.00255
Bi3 -0.00034 0.00273 0.00113
Bi4 0.01944 0.05105 0.06961
Bi5 0.00304 0.00131 -0.00098
Bi6 0.00312 -0.00657 0.00014

F16 moved by 0.00577 -0.01385 0.00000; energy -123250.385405
F1 -0.00147 0.00146 -0.00084
F2 -0.00059 -0.00047 0.00018
F3 0.00071 -0.00094 -0.00021
F4 0.00011 -0.00045 0.00036
F5 0.00001 0.00012 -0.00020
F6 0.00073 -0.00102 0.00027
F7 0.00001 0.00000 -0.00013
F8 0.00001 -0.00116 -0.00007
F9 -0.00055 -0.00040 -0.00157
F10 0.00887 -0.00830 -0.00572
F11 0.00040 -0.00213 0.00052
F12 0.00128 0.00011 -0.00067
F13 0.00010 -0.00032 0.00011
F14 -0.00009 0.00002 -0.00026
F15 -0.00032 -0.00037 -0.00037
F16 0.00747 0.07175 0.06969
F17 -0.00206 -0.00717 -0.00763
F18 -0.00051 -0.00285 -0.00180
F19 0.00003 -0.00016 -0.00013
F20 0.00061 0.00120 -0.00201
F21 0.00046 -0.00084 -0.00049
F22 0.00068 0.00043 0.00011
F23 -0.00029 0.00004 0.00171
F24 0.00346 -0.00507 0.00899
F25 -0.00039 0.00107 -0.00091
F26 -0.00241 -0.00186 0.00389
F27 0.00798 -0.00289 0.00324
F28 0.00034 -0.00051 0.00024
F29 0.00004 0.00049 0.00027
F30 0.00015 0.00004 -0.00030
F31 0.00033 0.00014 -0.00016
F32 0.00032 -0.00009 -0.00004
F33 -0.00426 -0.00503 0.00051
F34 0.00020 0.00317 0.00062
F35 -0.00019 0.00017 -0.00011
F36 -0.00035 -0.00031 -0.00032
F37 -0.00010 0.00064 -0.00018
F38 -0.00021 0.00023 0.00011
F39 0.00384 0.00193 -0.00455
F40 -0.00069 -0.00044 0.00010
Sb1 0.00386 0.00348 0.00219
Ta1 -0.00200 0.00539 0.00710
Bi1 0.00099 0.00028 0.00070
Bi2 -0.00044 -0.00258 -0.00232
Bi3 0.00011 -0.00263 -0.00093
Bi4 -0.01982 -0.04970 -0.06973
Bi5 -0.00306 -0.00121 0.00090
Bi6 -0.00340 0.00680 -0.00019

F16 moved by -0.00148 -0.00222 0.01476; energy -123250.384373
F1 0.00293 0.00238 0.00091
F2 -0.00126 -0.00050 0.00073
F3 0.00014 0.00011 0.00030
F4 0.00018 -0.00030 0.00043
F5 0.00025 0.00019 0.00094
F6 -0.00039 -0.00026 -0.00091
F7 0.00016 0.00007 0.00068
F8 0.00004 0.00012 -0.00078
F9 0.00026 0.00069 0.00161
F10 -0.00249 0.00260 -0.00070
F11 -0.00006 0.00048 -0.00024
F12 -0.00032 0.00004 0.00029
F13 0.00026 -0.00073 0.00098
F14 0.00032 0.00046 0.00135
F15 0.00007 0.00012 0.00001
F16 -0.06090 -0.08469 -0.22182
F17 0.00069 0.00034 -0.00138
F18 0.00067 0.00300 0.00055
F19 0.00006 0.00015 0.00064
F20 -0.00280 0.00154 0.00476
F21 -0.00024 0.00012 0.00056
F22 0.00013 -0.00003 -0.00031
F23 0.00256 -0.00227 0.00577
F24 0.00561 -0.01025 0.00890
F25 0.00000 -0.00008 0.00017
F26 -0.00406 -0.00592 0.00558
F27 0.00277 -0.00133 -0.00105
F28 0.00022 -0.00031 0.00176
F29 -0.00005 -0.00043 -0.00099
F30 -0.00043 0.00004 0.00181
F31 0.00019 -0.00021 0.00053
F32 0.00006 0.00016 0.00029
F33 -0.00161 -0.00250 -0.00198
F34 -0.00021 0.00064 -0.00134
F35 0.00013 0.00025 0.00181
F36 0.00019 0.00030 0.00033
F37 0.00007 -0.00143 0.00079
F38 -0.00077 0.00005 0.00092
F39 -0.01228 0.00129 0.01011
F40 0.00032 0.00015 -0.00072
Sb1 -0.00314 -0.00496 0.00397
Ta1 0.00332 -0.00550 -0.00326
Bi1 0.00006 0.00002 -0.00401
Bi2 -0.00622 0.00155 -0.00240
Bi3 0.00223 0.00322 -0.01177
Bi4 0.06772 0.09369 0.20135
Bi5 0.00601 0.00202 -0.00254
Bi6 -0.00049 0.00598 -0.00267

F16 moved by 0.00148 0.00222 -0.01476; energy -123250.384324
F1 -0.00313 -0.00212 -0.00099
F2 0.00136 0.00037 -0.00084
F3 -0.00019 0.00000 -0.00013
F4 -0.00026 0.00025 -0.00032
F5 -0.00026 -0.00012 -0.00091
F6 0.00062 0.00016 0.00110
F7 -0.00010 -0.00006 -0.00061
F8 -0.00002 -0.00044 0.00077
F9 -0.00034 -0.00047 -0.00164
F10 0.00249 -0.00275 0.00046
F11 0.00017 -0.00075 0.00050
F12 0.00117 0.00002 -0.00056
F13 -0.00025 0.00057 -0.00109
F14 -0.00019 -0.00039 -0.00134
F15 -0.00019 -0.00034 -0.00035
F16 0.06617 0.09189 0.23295
F17 -0.00072 -0.00057 0.00153
F18 -0.00073 -0.00305 -0.00064
F19 0.00008 -0.00014 -0.00062
F20 0.00288 -0.00165 -0.00454
F21 0.00018 -0.00017 -0.00060
F22 -0.00012 -0.00002 0.00023
F23 -0.00310 0.00207 -0.00550
F24 -0.00572 0.01049 -0.00924
F25 0.00011 0.00019 0.00018
F26 0.00411 0.00596 -0.00551
F27 -0.00291 0.00137 0.00098
F28 -0.00009 0.00015 -0.00177
F29 -0.00004 0.00062 0.00113
F30 0.00022 0.00003 -0.00178
F31 -0.00019 0.00010 -0.00064
F32 0.00018 -0.00024 -0.00003
F33 0.00163 0.00255 0.00202
F34 -0.00003 -0.00080 0.00145
F35 -0.00018 -0.00026 -0.00184
F36 -0.00019 -0.00026 -0.00045
F37 -0.00010 0.00137 -0.00079
F38 0.00064 0.00004 -0.00106
F39 0.01278 -0.00131 -0.01049
F40 -0.00028 -0.00014 0.00089
Sb1 0.00322 0.00528 -0.00417
Ta1 -0.00392 0.00588 0.00315
Bi1 -0.00006 -0.00008 0.00384
Bi2 0.00656 -0.00151 0.00270
Bi3 -0.00242 -0.00309 0.01194
Bi4 -0.07302 -0.10073 -0.21248
Bi5 -0.00615 -0.00196 0.00246
Bi6 0.00023 -0.00585 0.00260

F17 moved by 0.01500 0.00000 0.00000; energy -123250.385454
F1 -0.00045 0.00110 -0.00023
F2 0.00233 0.00006 -0.00057
F3 -0.00062 -0.00149 -0.00054
F4 0.00024 -0.00036 0.00051
F5 0.00004 -0.00005 -0.00006
F6 0.00430 -0.00457 -0.00037
F7 -0.00050 0.00034 0.00029
F8 0.00044 0.00012 -0.00017
F9 0.00001 -0.00004 -0.00015
F10 -0.00003 -0.00073 -0.00057
F11 0.00037 -0.00165 0.00144
F12 0.00024 -0.00004 -0.00009
F13 -0.00046 0.00025 -0.00001
F14 0.00007 0.00006 0.00001
F15 0.00002 0.00004 -0.00010
F16 -0.00300 0.00083 0.00068
F17 -0.05703 0.09041 -0.02451
F18 0.00029 -0.00016 -0.00009
F19 0.00048 -0.00004 0.00038
F20 0.00030 -0.00104 0.00017
F21 0.00286 -0.00265 -0.00597
F22 0.00133 0.00028 -0.00014
F23 -0.00189 -0.00014 0.00056
F24 0.00082 -0.00566 0.00159
F25 -0.00180 -0.00283 0.00287
F26 0.00011 -0.00041 -0.00261
F27 0.00268 0.00171 0.00371
F28 0.00017 -0.00074 -0.00032
F29 0.00080 0.00003 0.00022
F30 0.00026 0.00023 -0.00013
F31 0.00087 -0.00031 0.00023
F32 0.00134 0.00039 0.00012
F33 0.00017 0.00006 0.00005
F34 0.00242 -0.00588 0.00143
F35 -0.00024 -0.00018 0.00020
F36 0.00337 0.00264 0.00337
F37 -0.00005 0.00121 -0.00030
F38 0.00022 -0.00019 0.00001
F39 0.00292 0.00643 -0.00349
F40 0.00028 0.00081 -0.00035
Sb1 -0.00092 -0.00110 0.00036
Ta1 -0.00053 0.00282 -0.00038
Bi1 -0.00137 -0.00240 -0.00249
Bi2 -0.00077 -0.00120 -0.00222
Bi3 0.00159 0.00106 0.00009
Bi4 0.04833 -0.08581 0.02291
Bi5 -0.00620 -0.00134 0.00035
Bi6 -0.00390 0.01018 0.00430

F17 moved by -0.01500 0.00000 0.00000; energy -123250.385461
F1 0.00020 -0.00086 0.00017
F2 -0.00225 -0.00020 0.00046
F3 0.00058 0.00161 0.00070
F4 -0.00032 0.00030 -0.00038
F5 -0.00005 0.00011 0.00009
F6 -0.00394 0.00433 0.00055
F7 0.00056 -0.00032 -0.00021
F8 -0.00042 -0.00043 0.00017
F9 -0.00009 0.00027 0.00014
F10 -0.00003 0.00065 0.00043
F11 -0.00026 0.00138 -0.00116
F12 0.00060 0.00009 -0.00017
F13 0.00047 -0.00040 -0.00010
F14 0.00007 0.00002 0.00001
F15 -0.00014 -0.00026 -0.00023
F16 0.00308 -0.00095 -0.00042
F17 0.05589 -0.09160 0.02491
F18 -0.00036 0.00006 0.00002
F19 -0.00034 0.00005 -0.00037
F20 -0.00011 0.00085 -0.00010
F21 -0.00291 0.00257 0.00581
F22 -0.00131 -0.00032 0.00007
F23 0.00121 0.00003 -0.00050
F24 -0.00072 0.00541 -0.00158
F25 0.00195 0.00291 -0.00281
F26 0.00005 0.00061 0.00267
F27 -0.00269 -0.00165 -0.00363
F28 -0.00003 0.00057 0.00033
F29 -0.00090 0.00014 -0.00012
F30 -0.00047 -0.00016 0.00019
F31 -0.00087 0.00020 -0.00034
F32 -0.00112 -0.00045 0.00013
F33 -0.00014 0.00001 -0.00002
F34 -0.00268 0.00591 -0.00145
F35 0.00018 0.00016 -0.00022
F36 -0.00347 -0.00266 -0.00357
F37 0.00003 -0.00130 0.00029
F38 -0.00033 0.00028 -0.00015
F39 -0.00289 -0.00631 0.00343
F40 -0.00022 -0.00081 0.00052
Sb1 0.00096 0.00138 -0.00066
Ta1 -0.00010 -0.00242 0.00016
Bi1 0.00135 0.00234 0.00232
Bi2 0.00117 0.00123 0.00244
Bi3 -0.00180 -0.00096 0.00010
Bi4 -0.04730 0.08717 -0.02324
Bi5 0.00619 0.00140 -0.00040
Bi6 0.00362 -0.00990 -0.00433

F17 moved by -0.00577 0.01385 0.00000; energy -123250.383444
F1 0.00053 0.00075 0.00007
F2 -0.00136 0.00027 0.00047
F3 -0.00111 0.00856 0.00363
F4 -0.00020 -0.00018 -0.00018
F5 -0.00002 0.00017 0.00013
F6 -0.00611 0.00547 0.00108
F7 0.00070 -0.00026 0.00054
F8 0.00014 -0.00039 -0.00008
F9 -0.00020 0.00033 0.00018
F10 -0.00066 0.00175 0.00107
F11 -0.00110 0.00310 -0.00272
F12 0.00050 0.00030 -0.00021
F13 0.00047 -0.00055 -0.00055
F14 0.00008 0.00020 0.00020
F15 0.00019 -0.00017 -0.00061
F16 -0.00006 0.00617 0.00133
F17 0.10958 -0.31068 0.07806
F18 -0.00053 0.00076 0.00023
F19 -0.00012 -0.00095 0.00010
F20 -0.00055 0.00114 0.00015
F21 -0.00386 0.00088 0.00599
F22 -0.00084 -0.00018 0.00027
F23 0.00048 -0.00032 0.00001
F24 -0.00198 0.01269 -0.00399
F25 0.00012 0.00072 -0.00216
F26 -0.00037 -0.00041 0.00145
F27 0.00022 -0.00076 -0.00052
F28 -0.00032 0.00102 0.00074
F29 -0.00022 0.00066 -0.00004
F30 0.00000 -0.00028 -0.00043
F31 -0.00070 0.00063 -0.00045
F32 -0.00069 -0.00123 -0.00004
F33 0.00063 0.00127 0.00038
F34 -0.00226 0.00183 -0.00136
F35 0.00007 0.00029 -0.00064
F36 0.00090 -0.00022 0.00087
F37 -0.00006 0.00198 -0.00050
F38 -0.00006 0.00032 -0.00062
F39 0.00536 0.00049 -0.00205
F40 0.00226 0.00115 -0.00084
Sb1 -0.00327 -0.00250 0.00042
Ta1 0.00194 -0.00639 0.00045
Bi1 -0.00041 0.00045 -0.00180
Bi2 0.00018 0.00127 0.00038
Bi3 -0.00087 0.00026 0.00154
Bi4 -0.10709 0.28797 -0.07248
Bi5 -0.00134 -0.00020 0.00233
Bi6 0.01190 -0.01711 -0.00981

F17 moved by 0.00577 -0.01385 0.00000; energy -123250.383563
F1 -0.00075 -0.00054 -0.00013
F2 0.00149 -0.00040 -0.00059
F3 0.00104 -0.00874 -0.00358
F4 0.00011 0.00013 0.00029
F5 0.00001 -0.00010 -0.00009
F6 0.00657 -0.00572 -0.00090
F7 -0.00065 0.00028 -0.00045
F8 -0.00011 0.00010 0.00007
F9 0.00012 -0.00011 -0.00018
F10 0.00058 -0.00180 -0.00118
F11 0.00121 -0.00336 0.00303
F12 0.00033 -0.00025 -0.00005
F13 -0.00046 0.00041 0.00042
F14 0.00006 -0.00013 -0.00019
F15 -0.00031 -0.00003 0.00029
F16 0.00022 -0.00596 -0.00077
F17 -0.10214 0.28829 -0.07097
F18 0.00046 -0.00085 -0.00030
F19 0.00025 0.00095 -0.00007
F20 0.00074 -0.00134 -0.00007
F21 0.00378 -0.00086 -0.00606
F22 0.00083 0.00013 -0.00034
F23 -0.00114 0.00020 0.00005
F24 0.00209 -0.01289 0.00398
F25 -0.00004 -0.00077 0.00199
F26 0.00053 0.00056 -0.00146
F27 -0.00034 0.00073 0.00046
F28 0.00046 -0.00118 -0.00074
F29 0.00012 -0.00049 0.00015
F30 -0.00022 0.00035 0.00048
F31 0.00068 -0.00075 0.00033
F32 0.00090 0.00115 0.00030
F33 -0.00058 -0.00118 -0.00034
F34 0.00190 -0.00196 0.00137
F35 -0.00013 -0.00030 0.00062
F36 -0.00082 0.00030 -0.00093
F37 0.00002 -0.00203 0.00049
F38 -0.00005 -0.00023 0.00047
F39 -0.00514 -0.00048 0.00198
F40 -0.00220 -0.00113 0.00101
Sb1 0.00325 0.00272 -0.00073
Ta1 -0.00254 0.00673 -0.00073
Bi1 0.00038 -0.00054 0.00157
Bi2 0.00021 -0.00119 -0.00011
Bi3 0.00065 -0.00012 -0.00127
Bi4 0.09943 -0.26519 0.06533
Bi5 0.00135 0.00030 -0.00236
Bi6 -0.01226 0.01735 0.00990

F17 moved by -0.00148 -0.00222 0.01476; energy -123250.385354
F1 -0.00024 0.00028 0.00002
F2 -0.00053 0.00003 0.00004
F3 0.00020 0.00111 -0.00075
F4 0.00007 -0.00016 0.00048
F5 0.00001 0.00013 0.00051
F6 0.00048 -0.00043 -0.00161
F7 0.00046 0.00046 0.00037
F8 -0.00029 -0.00031 -0.00012
F9 0.00029 0.00025 0.00117
F10 -0.00007 -0.00018 -0.00043
F11 0.00127 -0.00291 0.00264
F12 0.00012 -0.00013 0.00021
F13 0.00009 -0.00064 0.00123
F14 0.00024 0.00027 0.00065
F15 -0.00021 -0.00012 0.00043
F16 0.00006 0.00670 -0.00046
F17 -0.03195 0.10173 -0.05945
F18 0.00019 -0.00004 -0.00006
F19 0.00038 0.00037 0.00028
F20 0.00015 0.00026 0.00041
F21 -0.00526 0.00387 0.00580
F22 0.00033 0.00016 -0.00001
F23 -0.00001 0.00016 0.00058
F24 0.00026 -0.00298 0.00053
F25 0.00437 -0.00725 0.00510
F26 -0.00121 0.00135 0.00606
F27 0.00180 0.00096 0.00138
F28 0.00009 0.00046 0.00063
F29 -0.00031 -0.00012 -0.00067
F30 -0.00025 -0.00004 0.00061
F31 0.00028 -0.00018 -0.00009
F32 -0.00015 0.00000 -0.00014
F33 -0.00021 -0.00018 -0.00078
F34 -0.00148 0.00159 -0.00281
F35 -0.00014 -0.00023 0.00101
F36 0.00140 0.00085 -0.00028
F37 -0.00006 -0.00059 0.00024
F38 -0.00076 -0.00011 0.00135
F39 -0.00422 -0.00417 0.00081
F40 -0.00135 -0.00118 0.00059
Sb1 0.00181 0.00099 0.00002
Ta1 -0.00108 0.00255 -0.00247
Bi1 -0.00134 -0.00143 -0.00150
Bi2 -0.00100 -0.00079 -0.00200
Bi3 0.00016 -0.00022 -0.00741
Bi4 0.03357 -0.09737 0.04444
Bi5 0.00337 0.00071 -0.00020
Bi6 0.00057 -0.00342 0.00361

F17 moved by 0.00148 0.00222 -0.01476; energy -123250.385357
F1 -0.00001 -0.00006 -0.00008
F2 0.00062 -0.00016 -0.00015
F3 -0.00023 -0.00098 0.00093
F4 -0.00016 0.00011 -0.00036
F5 -0.00002 -0.00006 -0.00048
F6 -0.00028 0.00034 0.00176
F7 -0.00041 -0.00045 -0.00029
F8 0.00030 0.00001 0.00011
F9 -0.00036 -0.00003 -0.00118
F10 0.00001 0.00010 0.00028
F11 -0.00112 0.00258 -0.00229
F12 0.00072 0.00018 -0.00047
F13 -0.00008 0.00048 -0.00133
F14 -0.00011 -0.00019 -0.00063
F15 0.00008 -0.00010 -0.00076
F16 0.00001 -0.00673 0.00070
F17 0.03246 -0.10327 0.05862
F18 -0.00025 -0.00005 -0.00002
F19 -0.00025 -0.00037 -0.00025
F20 0.00004 -0.00042 -0.00035
F21 0.00538 -0.00401 -0.00605
F22 -0.00032 -0.00021 -0.00007
F23 -0.00062 -0.00027 -0.00053
F24 -0.00016 0.00273 -0.00052
F25 -0.00444 0.00756 -0.00522
F26 0.00131 -0.00113 -0.00588
F27 -0.00185 -0.00094 -0.00139
F28 0.00005 -0.00063 -0.00061
F29 0.00022 0.00029 0.00078
F30 0.00004 0.00011 -0.00055
F31 -0.00028 0.00006 -0.00002
F32 0.00038 -0.00007 0.00040
F33 0.00024 0.00025 0.00080
F34 0.00135 -0.00178 0.00282
F35 0.00009 0.00022 -0.00103
F36 -0.00138 -0.00080 0.00018
F37 0.00004 0.00051 -0.00025
F38 0.00062 0.00020 -0.00148
F39 0.00432 0.00430 -0.00083
F40 0.00138 0.00116 -0.00041
Sb1 -0.00174 -0.00069 -0.00032
Ta1 0.00045 -0.00215 0.00226
Bi1 0.00134 0.00137 0.00130
Bi2 0.00137 0.00081 0.00224
Bi3 -0.00040 0.00029 0.00758
Bi4 -0.03423 0.09897 -0.04342
Bi5 -0.00342 -0.00062 0.00012
Bi6 -0.00079 0.00359 -0.00372

F18 moved by 0.01500 0.00000 0.00000; energy -123250.384122
F1 0.01945 -0.02600 0.00463
F2 -0.00296 0.00002 -0.00070
F3 0.00083 -0.00006 0.00045
F4 -0.00186 -0.00143 0.00077
F5 0.00104 -0.00029 0.00113
F6 -0.00069 -0.00042 0.00233
F7 0.00125 -0.00037 0.00041
F8 0.00470 0.01257 -0.00558
F9 0.00534 -0.00283 -0.02155
F10 0.02023 0.01143 0.01391
F11 0.01259 -0.01400 0.00164
F12 0.03720 0.01176 -0.01311
F13 0.00192 -0.00115 -0.00036
F14 -0.00104 -0.00055 0.00196
F15 0.02272 0.00944 0.01209
F16 -0.00146 -0.00011 0.00069
F17 0.00028 -0.00045 0.00021
F18 -0.23548 -0.03384 0.05710
F19 -0.00101 0.00012 0.00015
F20 0.00038 0.02162 -0.00824
F21 0.00023 -0.00037 -0.00077
F22 0.00239 0.00122 0.00080
F23 -0.00430 -0.00133 0.00120
F24 -0.00116 0.00090 -0.00014
F25 0.00022 0.00016 0.00001
F26 0.00136 0.00168 0.00138
F27 -0.00073 -0.00145 0.00033
F28 0.00032 0.00007 -0.00205
F29 0.00087 -0.00050 -0.00080
F30 -0.00048 -0.00030 -0.00077
F31 0.00056 0.00012 -0.00028
F32 -0.00015 0.00020 -0.00050
F33 0.00787 -0.00313 -0.01853
F34 0.00045 0.00086 0.00026
F35 -0.00070 0.00025 -0.00129
F36 0.00033 0.00033 -0.00183
F37 0.00045 -0.00062 -0.00076
F38 0.00145 0.00190 -0.00007
F39 -0.00115 -0.00086 -0.00023
F40 0.01262 -0.00030 -0.00168
Sb1 0.08996 0.02691 -0.02954
Ta1 0.00199 -0.01334 0.00872
Bi1 0.00278 0.00022 0.00071
Bi2 -0.00145 0.01204 -0.00742
Bi3 -0.00039 -0.01081 0.00191
Bi4 0.00205 -0.00058 -0.00131
Bi5 -0.00088 0.00156 0.00306
Bi6 0.00198 -0.00024 0.00162

F18 moved by -0.01500 0.00000 0.00000; energy -123250.384151
F1 -0.01933 0.02574 -0.00466
F2 0.00307 -0.00016 0.00060
F3 -0.00085 0.00017 -0.00029
F4 0.00180 0.00124 -0.00067
F5 -0.00107 0.00033 -0.00109
F6 0.00096 0.00032 -0.00209
F7 -0.00122 0.00038 -0.00032
F8 -0.00489 -0.01275 0.00554
F9 -0.00522 0.00315 0.02205
F10 -0.02090 -0.01197 -0.01465
F11 -0.01282 0.01427 -0.00145
F12 -0.03754 -0.01207 0.01325
F13 -0.00192 0.00103 0.00027
F14 0.00114 0.00060 -0.00203
F15 -0.02239 -0.00932 -0.01196
F16 0.00154 0.00010 -0.00039
F17 -0.00037 0.00035 -0.00019
F18 0.22996 0.03139 -0.05468
F19 0.00114 -0.00012 -0.00013
F20 -0.00007 -0.02209 0.00841
F21 -0.00029 0.00031 0.00075
F22 -0.00240 -0.00131 -0.00089
F23 0.00369 0.00124 -0.00115
F24 0.00127 -0.00107 0.00013
F25 -0.00011 -0.00007 0.00013
F26 -0.00122 -0.00148 -0.00136
F27 0.00066 0.00144 -0.00034
F28 -0.00018 -0.00024 0.00208
F29 -0.00098 0.00068 0.00090
F30 0.00027 0.00037 0.00084
F31 -0.00056 -0.00024 0.00017
F32 0.00038 -0.00029 0.00076
F33 -0.00803 0.00313 0.01829
F34 -0.00054 -0.00104 -0.00027
F35 0.00066 -0.00025 0.00129
F36 -0.00032 -0.00029 0.00173
F37 -0.00049 0.00056 0.00075
F38 -0.00159 -0.00181 -0.00007
F39 0.00115 0.00090 0.00023
F40 -0.01267 0.00030 0.00184
Sb1 -0.07625 -0.02348 0.02451
Ta1 -0.00932 0.01349 -0.00719
Bi1 -0.00273 -0.00024 -0.00085
Bi2 0.00186 -0.01183 0.00763
Bi3 0.00014 0.01086 -0.00175
Bi4 -0.00207 0.00087 0.00121
Bi5 0.00087 -0.00148 -0.00313
Bi6 -0.00232 0.00043 -0.00178

F18 moved by -0.00577 0.01385 0.00000; energy -123250.385440
F1 -0.01689 0.01415 -0.00169
F2 0.00149 -0.00020 -0.00013
F3 -0.00047 -0.00007 -0.00002
F4 -0.00012 0.00634 0.00123
F5 -0.00043 0.00095 -0.00027
F6 -0.00040 -0.00020 -0.00260
F7 -0.00054 -0.00006 0.00001
F8 0.00835 0.00224 -0.00370
F9 -0.00384 -0.00197 0.00877
F10 0.00045 -0.00456 -0.00317
F11 -0.01121 0.00364 0.00120
F12 -0.01127 -0.00220 0.00367
F13 -0.00062 0.00070 0.00022
F14 -0.00035 -0.00029 -0.00272
F15 -0.00132 -0.00454 -0.00178
F16 0.00124 0.00307 0.00322
F17 -0.00027 0.00086 0.00004
F18 0.05957 -0.03883 -0.01663
F19 0.00043 -0.00032 0.00008
F20 0.00509 0.00108 -0.00202
F21 -0.00023 0.00019 0.00007
F22 -0.00073 0.00055 -0.00030
F23 -0.00003 0.00095 -0.00026
F24 0.00068 -0.00129 0.00044
F25 0.00004 0.00005 -0.00001
F26 -0.00013 0.00037 -0.00008
F27 -0.00019 0.00137 -0.00021
F28 0.00001 -0.00026 0.00061
F29 -0.00036 0.00040 0.00044
F30 -0.00006 0.00026 0.00038
F31 -0.00012 -0.00005 0.00004
F32 0.00013 0.00026 0.00018
F33 -0.00512 -0.00262 0.00870
F34 0.00047 -0.00006 -0.00002
F35 0.00009 0.00020 0.00017
F36 -0.00009 -0.00020 0.00034
F37 -0.00029 0.00028 0.00010
F38 -0.00006 0.00004 -0.00010
F39 -0.00045 0.00026 0.00044
F40 -0.00241 -0.00074 0.00010
Sb1 -0.01384 0.01697 0.00384
Ta1 -0.00799 0.01685 0.00026
Bi1 -0.00049 0.00136 0.00029
Bi2 0.00336 -0.01230 0.00349
Bi3 0.00017 -0.00189 0.00023
Bi4 -0.00142 -0.00092 -0.00186
Bi5 0.00073 -0.00124 -0.00118
Bi6 -0.00066 0.00152 0.00016

F18 moved by 0.00577 -0.01385 0.00000; energy -123250.385441
F1 0.01724 -0.01429 0.00164
F2 -0.00140 0.00007 0.00002
F3 0.00044 0.00018 0.00019
F4 0.00004 -0.00623 -0.00104
F5 0.00042 -0.00088 0.00031
F6 0.00061 0.00009 0.00274
F7 0.00059 0.00008 0.00006
F8 -0.00823 -0.00246 0.00362
F9 0.00379 0.00212 -0.00872
F10 -0.00040 0.00449 0.00304
F11 0.01094 -0.00381 -0.00091
F12 0.01205 0.00228 -0.00391
F13 0.00062 -0.00085 -0.00032
F14 0.00049 0.00038 0.00277
F15 0.00108 0.00433 0.00147
F16 -0.00122 -0.00325 -0.00310
F17 0.00018 -0.00098 -0.00003
F18 -0.05912 0.03898 0.01634
F19 -0.00029 0.00033 -0.00006
F20 -0.00495 -0.00126 0.00211
F21 0.00017 -0.00025 -0.00010
F22 0.00076 -0.00060 0.00022
F23 -0.00065 -0.00106 0.00033
F24 -0.00058 0.00114 -0.00046
F25 0.00006 0.00004 0.00015
F26 0.00027 -0.00018 0.00013
F27 0.00013 -0.00137 0.00021
F28 0.00013 0.00010 -0.00060
F29 0.00026 -0.00023 -0.00034
F30 -0.00015 -0.00019 -0.00031
F31 0.00012 -0.00007 -0.00015
F32 0.00010 -0.00033 0.00008
F33 0.00511 0.00276 -0.00875
F34 -0.00058 -0.00011 0.00001
F35 -0.00015 -0.00021 -0.00019
F36 0.00010 0.00024 -0.00046
F37 0.00026 -0.00036 -0.00010
F38 -0.00006 0.00004 -0.00004
F39 0.00047 -0.00022 -0.00045
F40 0.00239 0.00075 0.00008
Sb1 0.01334 -0.01669 -0.00399
Ta1 0.00730 -0.01665 -0.00045
Bi1 0.00049 -0.00143 -0.00046
Bi2 -0.00302 0.01239 -0.00328
Bi3 -0.00035 0.00198 -0.00006
Bi4 0.00146 0.00122 0.00183
Bi5 -0.00077 0.00132 0.00112
Bi6 0.00038 -0.00130 -0.00022

F18 moved by -0.00148 -0.00222 0.01476; energy -123250.385185
F1 -0.00213 0.00603 -0.00421
F2 -0.00051 -0.00044 0.00160
F3 0.00013 0.00019 0.00040
F4 0.00047 0.00200 -0.00069
F5 -0.00029 0.00012 -0.00033
F6 0.00241 -0.00060 0.00449
F7 0.00001 0.00018 0.00053
F8 -0.00783 -0.00951 0.00157
F9 -0.01562 0.00244 0.01715
F10 0.00441 -0.00038 -0.00693
F11 -0.00096 0.00498 -0.00331
F12 -0.01299 -0.00505 0.00552
F13 -0.00053 0.00057 0.00006
F14 0.00216 -0.00028 0.00485
F15 0.00438 0.00198 -0.00473
F16 0.00075 0.00166 0.00052
F17 -0.00011 0.00012 -0.00001
F18 0.08195 0.01652 -0.08357
F19 0.00053 0.00017 0.00073
F20 -0.00324 -0.01326 0.00431
F21 -0.00002 -0.00036 0.00120
F22 -0.00053 -0.00065 -0.00079
F23 0.00122 0.00020 -0.00057
F24 0.00057 0.00008 0.00045
F25 0.00007 0.00014 0.00059
F26 -0.00037 -0.00067 -0.00123
F27 0.00014 0.00016 -0.00089
F28 -0.00010 -0.00024 0.00146
F29 -0.00057 0.00057 0.00066
F30 0.00008 0.00018 0.00084
F31 -0.00019 -0.00008 0.00033
F32 0.00018 -0.00029 0.00066
F33 -0.01519 0.00282 0.01646
F34 -0.00023 -0.00033 0.00003
F35 0.00029 -0.00017 0.00096
F36 -0.00019 -0.00020 0.00147
F37 -0.00004 -0.00083 0.00138
F38 -0.00066 -0.00062 0.00005
F39 0.00007 0.00052 0.00045
F40 -0.00574 0.00003 -0.00046
Sb1 -0.03221 -0.01448 0.03670
Ta1 0.00444 0.00511 0.01527
Bi1 -0.00143 0.00001 -0.00686
Bi2 -0.00018 -0.00240 0.00483
Bi3 -0.00061 0.00570 -0.00088
Bi4 -0.00096 -0.00112 -0.00077
Bi5 0.00072 -0.00060 -0.00326
Bi6 -0.00162 0.00015 -0.00602

F18 moved by 0.00148 0.00222 -0.01476; energy -123250.385185
F1 0.00180 -0.00577 0.00418
F2 0.00060 0.00030 -0.00171
F3 -0.00016 -0.00009 -0.00023
F4 -0.00055 -0.00207 0.00080
F5 0.00028 -0.00005 0.00036
F6 -0.00226 0.00054 -0.00444
F7 0.00005 -0.00016 -0.00046
F8 0.00796 0.00945 -0.00157
F9 0.01499 -0.00209 -0.01654
F10 -0.00433 0.00033 0.00679
F11 0.00115 -0.00523 0.00352
F12 0.01377 0.00506 -0.00568
F13 0.00053 -0.00073 -0.00017
F14 -0.00196 0.00031 -0.00471
F15 -0.00457 -0.00220 0.00443
F16 -0.00070 -0.00176 -0.00029
F17 0.00003 -0.00024 0.00003
F18 -0.08348 -0.01697 0.08349
F19 -0.00039 -0.00016 -0.00071
F20 0.00334 0.01290 -0.00422
F21 -0.00004 0.00031 -0.00123
F22 0.00054 0.00061 0.00071
F23 -0.00185 -0.00031 0.00062
F24 -0.00047 -0.00025 -0.00046
F25 0.00003 -0.00005 -0.00045
F26 0.00052 0.00085 0.00127
F27 -0.00020 -0.00015 0.00090
F28 0.00024 0.00007 -0.00145
F29 0.00048 -0.00040 -0.00055
F30 -0.00029 -0.00010 -0.00078
F31 0.00019 -0.00003 -0.00044
F32 0.00005 0.00022 -0.00040
F33 0.01576 -0.00291 -0.01710
F34 0.00013 0.00017 -0.00003
F35 -0.00034 0.00015 -0.00098
F36 0.00020 0.00025 -0.00160
F37 0.00002 0.00073 -0.00138
F38 0.00053 0.00069 -0.00019
F39 -0.00006 -0.00049 -0.00046
F40 0.00578 -0.00001 0.00066
Sb1 0.03425 0.01506 -0.03722
Ta1 -0.00560 -0.00469 -0.01541
Bi1 0.00140 -0.00009 0.00672
Bi2 0.00055 0.00241 -0.00459
Bi3 0.00039 -0.00556 0.00107
Bi4 0.00100 0.00144 0.00069
Bi5 -0.00077 0.00070 0.00321
Bi6 0.00137 0.00009 0.00594

F19 moved by 0.01500 0.00000 0.00000; energy -123250.385463
F1 -0.00002 -0.00057 -0.00004
F2 0.00292 0.00597 -0.00346
F3 0.00084 -0.00018 0.00037
F4 0.00027 -0.00141 0.00150
F5 -0.00002 -0.00049 -0.00028
F6 0.00047 0.00013 -0.00009
F7 0.00268 -0.00607 0.00160
F8 -0.00044 0.00015 -0.00003
F9 0.00409 0.00289 0.00519
F10 -0.00010 0.00059 0.00088
F11 0.00028 -0.00046 0.00040
F12 0.00160 0.00023 -0.00042
F13 0.00046 0.00027 -0.00023
F14 -0.00281 0.00078 0.00052
F15 -0.00014 -0.00065 -0.00288
F16 0.00001 -0.00001 0.00010
F17 0.00036 -0.00009 0.00037
F18 -0.00111 -0.00011 0.00032
F19 -0.05569 0.09175 -0.02713
F20 -0.00011 0.00068 -0.00008
F21 0.00122 0.00039 -0.00006
F22 -0.00013 -0.00016 -0.00007
F23 0.00016 -0.00021 -0.00007
F24 0.00000 0.00117 -0.00029
F25 0.00337 0.00266 0.00352
F26 0.00013 0.00023 0.00007
F27 0.00011 -0.00015 0.00014
F28 0.00095 -0.00013 0.00021
F29 0.00005 -0.00054 -0.00024
F30 0.00332 -0.00386 -0.00039
F31 -0.00056 -0.00151 -0.00063
F32 0.00299 -0.00270 -0.00574
F33 -0.00023 -0.00015 0.00007
F34 -0.00056 0.00024 0.00024
F35 0.00011 0.00004 0.00003
F36 -0.00201 -0.00272 0.00254
F37 0.00077 -0.00542 0.00158
F38 0.00023 0.00132 -0.00076
F39 0.00220 0.00014 -0.00048
F40 0.00022 -0.00023 0.00009
Sb1 0.00176 0.00105 0.00043
Ta1 -0.00245 -0.00197 -0.00420
Bi1 0.04712 -0.08767 0.02475
Bi2 -0.00004 0.00201 -0.00004
Bi3 -0.00114 -0.00141 0.00068
Bi4 -0.00128 -0.00219 -0.00243
Bi5 -0.00359 0.00973 0.00401
Bi6 -0.00637 -0.00130 0.00040

F19 moved by -0.01500 0.00000 0.00000; energy -123250.385455
F1 -0.00022 0.00080 -0.00002
F2 -0.00285 -0.00620 0.00340
F3 -0.00087 0.00029 -0.00020
F4 -0.00034 0.00137 -0.00139
F5 0.00001 0.00056 0.00031
F6 -0.00025 -0.00023 0.00026
F7 -0.00247 0.00589 -0.00150
F8 0.00046 -0.00046 0.00002
F9 -0.00426 -0.00274 -0.00530
F10 0.00003 -0.00067 -0.00102
F11 -0.00018 0.00019 -0.00013
F12 -0.00076 -0.00018 0.00016
F13 -0.00045 -0.00041 0.00012
F14 0.00291 -0.00068 -0.00055
F15 0.00001 0.00043 0.00254
F16 0.00004 -0.00008 0.00012
F17 -0.00045 -0.00003 -0.00034
F18 0.00105 0.00001 -0.00039
F19 0.05692 -0.09072 0.02681
F20 0.00030 -0.00087 0.00015
F21 -0.00128 -0.00045 0.00003
F22 0.00014 0.00011 0.00000
F23 -0.00082 0.00010 0.00014
F24 0.00009 -0.00133 0.00026
F25 -0.00316 -0.00250 -0.00330
F26 0.00002 -0.00004 -0.00002
F27 -0.00018 0.00017 -0.00013
F28 -0.00081 -0.00004 -0.00020
F29 -0.00015 0.00072 0.00035
F30 -0.00365 0.00405 0.00044
F31 0.00057 0.00138 0.00052
F32 -0.00278 0.00265 0.00612
F33 0.00027 0.00023 -0.00005
F34 0.00045 -0.00041 -0.00025
F35 -0.00017 -0.00005 -0.00006
F36 0.00198 0.00278 -0.00259
F37 -0.00080 0.00541 -0.00162
F38 -0.00036 -0.00121 0.00062
F39 -0.00218 -0.00010 0.00046
F40 -0.00016 0.00024 0.00008
Sb1 -0.00173 -0.00078 -0.00076
Ta1 0.00182 0.00238 0.00400
Bi1 -0.04817 0.08666 -0.02465
Bi2 0.00042 -0.00199 0.00026
Bi3 0.00093 0.00150 -0.00050
Bi4 0.00133 0.00252 0.00237
Bi5 0.00357 -0.00972 -0.00409
Bi6 0.00607 0.00153 -0.00047

F19 moved by -0.00577 0.01385 0.00000; energy -123250.383556
F1 -0.00056 0.00093 0.00023
F2 0.00492 0.00022 -0.00188
F3 -0.00071 0.00070 -0.00029
F4 -0.00115 0.00256 -0.00294
F5 -0.00052 0.00144 0.00063
F6 0.00022 -0.00040 -0.00036
F7 -0.00202 0.00191 -0.00130
F8 0.00047 -0.00072 -0.00041
F9 -0.00008 -0.00119 -0.00083
F10 0.00004 -0.00005 -0.00019
F11 -0.00002 -0.00044 0.00003
F12 -0.00030 -0.00008 0.00019
F13 0.00013 -0.00040 -0.00012
F14 -0.00014 0.00534 0.00048
F15 -0.00034 -0.00071 0.00121
F16 0.00003 0.00011 0.00027
F17 -0.00024 -0.00101 0.00007
F18 0.00049 -0.00030 -0.00005
F19 0.10234 -0.28916 0.07782
F20 0.00060 0.00075 0.00000
F21 -0.00083 -0.00121 -0.00015
F22 0.00007 0.00041 -0.00005
F23 -0.00111 0.00087 0.00046
F24 0.00000 0.00189 -0.00049
F25 0.00092 -0.00019 0.00103
F26 0.00030 -0.00006 -0.00055
F27 -0.00038 0.00025 -0.00045
F28 -0.00016 0.00051 -0.00008
F29 -0.00044 0.00114 0.00071
F30 -0.00573 0.00523 0.00094
F31 -0.00101 0.00795 0.00339
F32 -0.00369 0.00083 0.00619
F33 0.00015 0.00032 -0.00050
F34 0.00057 -0.00038 0.00044
F35 0.00059 0.00111 0.00043
F36 0.00018 0.00054 -0.00151
F37 -0.00206 0.01257 -0.00402
F38 0.00248 0.00154 -0.00128
F39 -0.00130 0.00035 0.00048
F40 0.00002 0.00027 -0.00043
Sb1 -0.00083 0.00057 0.00077
Ta1 0.00007 0.00168 0.00051
Bi1 -0.09977 0.26767 -0.07101
Bi2 0.00227 -0.00512 0.00063
Bi3 -0.00347 -0.00218 0.00078
Bi4 -0.00032 0.00069 -0.00164
Bi5 0.01152 -0.01664 -0.00946
Bi6 -0.00130 -0.00005 0.00224

F19 moved by 0.00577 -0.01385 0.00000; energy -123250.383439
F1 0.00032 -0.00067 -0.00031
F2 -0.00503 -0.00033 0.00182
F3 0.00069 -0.00059 0.00047
F4 0.00106 -0.00262 0.00302
F5 0.00051 -0.00138 -0.00062
F6 0.00000 0.00030 0.00053
F7 0.00233 -0.00192 0.00136
F8 -0.00046 0.00041 0.00042
F9 0.00007 0.00147 0.00091
F10 -0.00011 -0.00001 0.00007
F11 0.00013 0.00016 0.00024
F12 0.00116 0.00014 -0.00046
F13 -0.00013 0.00024 0.00002
F14 0.00017 -0.00556 -0.00079
F15 0.00021 0.00053 -0.00147
F16 0.00001 -0.00019 -0.00006
F17 0.00016 0.00090 -0.00005
F18 -0.00056 0.00021 -0.00002
F19 -0.10969 0.31141 -0.08532
F20 -0.00042 -0.00091 0.00006
F21 0.00079 0.00116 0.00012
F22 -0.00005 -0.00046 -0.00003
F23 0.00045 -0.00099 -0.00041
F24 0.00010 -0.00208 0.00048
F25 -0.00088 0.00025 -0.00096
F26 -0.00015 0.00025 0.00060
F27 0.00032 -0.00024 0.00045
F28 0.00031 -0.00068 0.00009
F29 0.00034 -0.00098 -0.00059
F30 0.00530 -0.00503 -0.00089
F31 0.00105 -0.00781 -0.00339
F32 0.00393 -0.00099 -0.00591
F33 -0.00012 -0.00025 0.00053
F34 -0.00067 0.00022 -0.00046
F35 -0.00065 -0.00113 -0.00046
F36 -0.00014 -0.00035 0.00167
F37 0.00202 -0.01262 0.00401
F38 -0.00259 -0.00146 0.00113
F39 0.00128 -0.00033 -0.00048
F40 0.00003 -0.00025 0.00061
Sb1 0.00087 -0.00033 -0.00118
Ta1 -0.00073 -0.00136 -0.00082
Bi1 0.10736 -0.29016 0.07841
Bi2 -0.00193 0.00520 -0.00038
Bi3 0.00333 0.00235 -0.00061
Bi4 0.00038 -0.00035 0.00165
Bi5 -0.01147 0.01671 0.00926
Bi6 0.00098 0.00024 -0.00232

F19 moved by -0.00148 -0.00222 0.01476; energy -123250.385321
F1 -0.00024 0.00082 0.00033
F2 -0.00398 -0.00401 0.00069
F3 0.00028 -0.00005 0.00001
F4 0.00133 -0.00279 0.00298
F5 -0.00003 -0.00031 -0.00036
F6 -0.00006 -0.00011 0.00062
F7 -0.00137 0.00174 -0.00290
F8 0.00006 -0.00063 0.00135
F9 0.00274 0.00165 0.00208
F10 0.00002 0.00050 0.00114
F11 0.00020 -0.00039 0.00050
F12 0.00066 0.00015 -0.00012
F13 -0.00032 -0.00027 -0.00016
F14 0.00009 0.00604 -0.00067
F15 -0.00137 0.00129 0.00602
F16 0.00020 0.00015 0.00076
F17 0.00029 0.00034 0.00028
F18 0.00018 0.00013 0.00066
F19 -0.03477 0.11002 -0.06280
F20 0.00005 -0.00006 0.00015
F21 -0.00030 0.00003 -0.00030
F22 -0.00012 -0.00027 0.00031
F23 0.00013 -0.00008 -0.00004
F24 0.00001 -0.00065 0.00022
F25 0.00139 0.00087 -0.00028
F26 -0.00007 0.00010 0.00067
F27 0.00029 -0.00005 0.00118
F28 -0.00018 -0.00031 -0.00074
F29 -0.00003 0.00058 0.00066
F30 0.00017 -0.00032 -0.00156
F31 0.00024 0.00093 -0.00084
F32 -0.00532 0.00398 0.00624
F33 -0.00005 -0.00005 0.00121
F34 0.00039 0.00036 0.00031
F35 -0.00025 -0.00024 -0.00082
F36 0.00449 -0.00736 0.00469
F37 0.00023 -0.00301 0.00055
F38 -0.00172 -0.00172 0.00073
F39 -0.00060 0.00008 0.00009
F40 -0.00063 -0.00013 0.00167
Sb1 0.00024 -0.00055 -0.00815
Ta1 -0.00208 -0.00107 -0.00357
Bi1 0.03579 -0.10441 0.04636
Bi2 -0.00038 0.00177 -0.00146
Bi3 0.00185 0.00112 0.00025
Bi4 -0.00135 -0.00122 -0.00137
Bi5 0.00064 -0.00328 0.00350
Bi6 0.00314 0.00073 -0.00010

F19 moved by 0.00148 0.00222 -0.01476; energy -123250.385317
F1 0.00000 -0.00061 -0.00039
F2 0.00397 0.00379 -0.00078
F3 -0.00031 0.00016 0.00015
F4 -0.00147 0.00281 -0.00297
F5 0.00002 0.00038 0.00040
F6 0.00027 0.00000 -0.00046
F7 0.00147 -0.00171 0.00296
F8 -0.00005 0.00033 -0.00135
F9 -0.00283 -0.00144 -0.00206
F10 -0.00009 -0.00057 -0.00128
F11 -0.00009 0.00012 -0.00024
F12 0.00018 -0.00010 -0.00014
F13 0.00033 0.00011 0.00006
F14 0.00002 -0.00603 0.00065
F15 0.00132 -0.00154 -0.00650
F16 -0.00016 -0.00024 -0.00054
F17 -0.00038 -0.00046 -0.00026
F18 -0.00026 -0.00023 -0.00073
F19 0.03420 -0.10834 0.06368
F20 0.00014 -0.00011 -0.00008
F21 0.00024 -0.00008 0.00025
F22 0.00014 0.00023 -0.00038
F23 -0.00079 -0.00003 0.00011
F24 0.00009 0.00048 -0.00024
F25 -0.00130 -0.00078 0.00039
F26 0.00023 0.00009 -0.00062
F27 -0.00036 0.00006 -0.00119
F28 0.00031 0.00015 0.00074
F29 -0.00006 -0.00041 -0.00055
F30 -0.00038 0.00037 0.00163
F31 -0.00023 -0.00106 0.00072
F32 0.00537 -0.00397 -0.00576
F33 0.00009 0.00012 -0.00117
F34 -0.00050 -0.00053 -0.00032
F35 0.00020 0.00023 0.00081
F36 -0.00429 0.00719 -0.00453
F37 -0.00027 0.00300 -0.00057
F38 0.00163 0.00185 -0.00089
F39 0.00061 -0.00005 -0.00011
F40 0.00069 0.00013 -0.00151
Sb1 -0.00018 0.00085 0.00786
Ta1 0.00146 0.00146 0.00332
Bi1 -0.03498 0.10277 -0.04759
Bi2 0.00075 -0.00173 0.00166
Bi3 -0.00208 -0.00104 -0.00009
Bi4 0.00138 0.00154 0.00135
Bi5 -0.00074 0.00341 -0.00350
Bi6 -0.00340 -0.00052 0.00006

F20 moved by 0.01500 0.00000 0.00000; energy -123250.385499
F1 0.00067 0.00053 -0.00023
F2 -0.00141 0.00002 0.00043
F3 0.00028 -0.00005 0.00020
F4 0.00057 -0.00048 -0.00023
F5 0.00120 0.00045 -0.00023
F6 -0.00006 -0.00019 0.00073
F7 0.00101 0.00014 0.00008
F8 0.00007 -0.00008 -0.00008
F9 -0.00494 -0.00078 -0.00326
F10 -0.00098 -0.00406 0.00913
F11 0.00317 -0.01324 0.00457
F12 0.00938 -0.01005 0.00103
F13 0.00080 -0.00167 -0.00031
F14 0.00273 0.00249 0.00343
F15 0.00036 -0.00019 -0.00027
F16 -0.00007 -0.00065 -0.00289
F17 0.00016 -0.00067 -0.00001
F18 0.00018 0.00552 -0.00254
F19 -0.00014 0.00048 0.00002
F20 -0.05102 0.03953 -0.01556
F21 0.00004 -0.00050 -0.00011
F22 0.00609 0.00253 0.00117
F23 0.01378 -0.00672 -0.00146
F24 -0.00066 0.00128 -0.00009
F25 -0.00009 -0.00011 0.00055
F26 -0.00193 -0.00184 -0.00103
F27 0.00092 -0.00004 -0.00019
F28 0.00013 -0.00060 -0.00275
F29 0.00014 0.00021 0.00044
F30 0.00024 -0.00013 0.00032
F31 0.00019 0.00007 0.00002
F32 0.00014 -0.00012 0.00022
F33 0.00021 0.00020 0.00010
F34 -0.00050 0.00014 0.00005
F35 -0.00041 -0.00384 0.00511
F36 0.00001 0.00001 -0.00016
F37 0.00040 -0.00049 0.00046
F38 -0.00181 0.00464 -0.00182
F39 0.00051 -0.00011 0.00005
F40 0.00111 -0.00026 0.00032
Sb1 -0.00258 -0.00043 0.00023
Ta1 0.02102 -0.00839 0.00228
Bi1 -0.00040 -0.00163 -0.00201
Bi2 -0.01093 -0.00164 0.00326
Bi3 0.01086 0.00015 0.00165
Bi4 0.00139 0.00019 0.00042
Bi5 -0.00133 0.00025 -0.00109
Bi6 0.00139 0.00019 0.00005

F20 moved by -0.01500 0.00000 0.00000; energy -123250.385497
F1 -0.00092 -0.00029 0.00016
F2 0.00149 -0.00016 -0.00053
F3 -0.00030 0.00016 -0.00003
F4 -0.00064 0.00041 0.00036
F5 -0.00120 -0.00038 0.00026
F6 0.00027 0.00008 -0.00057
F7 -0.00095 -0.00012 0.00001
F8 -0.00006 -0.00023 0.00008
F9 0.00490 0.00085 0.00322
F10 0.00100 0.00397 -0.00930
F11 -0.00314 0.01294 -0.00430
F12 -0.00881 0.01046 -0.00132
F13 -0.00084 0.00161 0.00018
F14 -0.00251 -0.00236 -0.00332
F15 -0.00049 -0.00002 -0.00006
F16 0.00011 0.00055 0.00307
F17 -0.00025 0.00055 0.00003
F18 -0.00028 -0.00556 0.00245
F19 0.00027 -0.00046 0.00000
F20 0.05111 -0.04064 0.01597
F21 -0.00010 0.00045 0.00008
F22 -0.00623 -0.00265 -0.00132
F23 -0.01403 0.00635 0.00150
F24 0.00076 -0.00144 0.00007
F25 0.00019 0.00020 -0.00040
F26 0.00205 0.00206 0.00102
F27 -0.00098 0.00004 0.00018
F28 0.00001 0.00044 0.00277
F29 -0.00024 -0.00005 -0.00034
F30 -0.00045 0.00020 -0.00025
F31 -0.00019 -0.00019 -0.00013
F32 0.00008 0.00005 0.00004
F33 -0.00018 -0.00013 -0.00007
F34 0.00040 -0.00030 -0.00005
F35 0.00033 0.00384 -0.00503
F36 0.00000 0.00003 0.00003
F37 -0.00043 0.00039 -0.00046
F38 0.00164 -0.00464 0.00173
F39 -0.00050 0.00014 -0.00006
F40 -0.00105 0.00028 -0.00016
Sb1 0.00266 0.00069 -0.00053
Ta1 -0.02137 0.00909 -0.00260
Bi1 0.00043 0.00156 0.00182
Bi2 0.01123 0.00167 -0.00302
Bi3 -0.01118 0.00056 -0.00167
Bi4 -0.00135 0.00013 -0.00048
Bi5 0.00130 -0.00017 0.00103
Bi6 -0.00167 0.00004 -0.00009

F20 moved by -0.00577 0.01385 0.00000; energy -123250.384276
F1 0.00057 -0.00417 0.00110
F2 0.00159 -0.00091 -0.00026
F3 -0.00043 0.00017 -0.00087
F4 0.00071 0.00295 0.00108
F5 -0.00094 -0.00135 0.00032
F6 0.00022 0.00028 -0.00224
F7 -0.00056 0.00014 0.00023
F8 0.00138 0.00248 -0.00025
F9 0.00431 0.02572 0.01680
F10 -0.00448 0.00266 -0.02437
F11 -0.00353 0.04551 -0.01545
F12 -0.02112 0.00661 0.00216
F13 -0.00595 0.01146 -0.00118
F14 0.00039 -0.00164 0.00036
F15 0.00113 0.00191 0.00133
F16 -0.00018 -0.00119 0.00255
F17 -0.00099 0.00107 0.00037
F18 0.02015 0.00736 -0.00791
F19 0.00087 0.00094 0.00027
F20 0.05774 -0.20804 0.05128
F21 -0.00051 0.00073 0.00033
F22 0.00003 -0.00234 0.00077
F23 -0.02404 0.00473 0.00442
F24 0.00146 -0.00307 -0.00083
F25 0.00024 0.00057 -0.00200
F26 -0.00076 0.01501 0.00606
F27 -0.00048 0.00101 0.00119
F28 0.00014 -0.00130 0.00200
F29 -0.00023 -0.00043 -0.00084
F30 -0.00099 0.00073 -0.00068
F31 0.00049 -0.00021 -0.00083
F32 0.00009 0.00053 -0.00006
F33 0.00073 -0.00051 -0.00154
F34 0.00042 -0.00112 0.00020
F35 -0.00377 0.00471 -0.01113
F36 0.00003 0.00022 -0.00009
F37 -0.00049 -0.00140 -0.00027
F38 0.00482 0.00512 -0.00261
F39 -0.00087 0.00031 -0.00082
F40 -0.00165 0.00141 -0.00031
Sb1 -0.01091 -0.00387 0.00227
Ta1 -0.02406 0.02685 0.00008
Bi1 -0.00153 0.00173 -0.00141
Bi2 0.00966 0.00272 -0.00724
Bi3 0.00189 0.05132 -0.01859
Bi4 -0.00085 0.00278 0.00104
Bi5 0.00169 -0.00028 0.00310
Bi6 -0.00150 0.00218 0.00243

F20 moved by 0.00577 -0.01385 0.00000; energy -123250.384287
F1 -0.00082 0.00436 -0.00115
F2 -0.00150 0.00077 0.00014
F3 0.00041 -0.00007 0.00101
F4 -0.00076 -0.00296 -0.00095
F5 0.00094 0.00143 -0.00028
F6 -0.00001 -0.00039 0.00238
F7 0.00059 -0.00013 -0.00015
F8 -0.00137 -0.00278 0.00024
F9 -0.00414 -0.02475 -0.01617
F10 0.00443 -0.00300 0.02375
F11 0.00352 -0.04446 0.01530
F12 0.02129 -0.00647 -0.00232
F13 0.00590 -0.01146 0.00107
F14 -0.00032 0.00166 -0.00044
F15 -0.00127 -0.00212 -0.00165
F16 0.00023 0.00115 -0.00226
F17 0.00091 -0.00115 -0.00037
F18 -0.02002 -0.00752 0.00778
F19 -0.00072 -0.00095 -0.00025
F20 -0.05569 0.20700 -0.05158
F21 0.00044 -0.00081 -0.00036
F22 0.00013 0.00234 -0.00083
F23 0.02383 -0.00491 -0.00440
F24 -0.00137 0.00290 0.00080
F25 -0.00014 -0.00047 0.00213
F26 0.00082 -0.01516 -0.00636
F27 0.00045 -0.00097 -0.00119
F28 0.00001 0.00108 -0.00210
F29 0.00014 0.00060 0.00095
F30 0.00078 -0.00065 0.00076
F31 -0.00048 0.00010 0.00072
F32 0.00013 -0.00060 0.00031
F33 -0.00070 0.00057 0.00156
F34 -0.00051 0.00096 -0.00020
F35 0.00375 -0.00455 0.01137
F36 -0.00002 -0.00018 -0.00003
F37 0.00046 0.00135 0.00025
F38 -0.00511 -0.00492 0.00249
F39 0.00085 -0.00028 0.00082
F40 0.00167 -0.00141 0.00047
Sb1 0.01104 0.00424 -0.00258
Ta1 0.02042 -0.01785 -0.00291
Bi1 0.00155 -0.00173 0.00130
Bi2 -0.00945 -0.00280 0.00750
Bi3 -0.00076 -0.06080 0.02206
Bi4 0.00087 -0.00254 -0.00114
Bi5 -0.00174 0.00034 -0.00316
Bi6 0.00123 -0.00191 -0.00236

F20 moved by -0.00148 -0.00222 0.01476; energy -123250.385291
F1 -0.00066 0.00178 -0.00064
F2 -0.00005 0.00046 0.00041
F3 -0.00034 -0.00008 0.00142
F4 -0.00060 -0.00085 -0.00078
F5 0.00008 0.00034 -0.00085
F6 -0.00003 -0.00032 0.00163
F7 0.00026 0.00002 0.00003
F8 -0.00061 -0.00133 0.00022
F9 -0.00219 0.00427 -0.00763
F10 0.00802 -0.01360 0.01883
F11 0.00046 -0.01671 0.00734
F12 0.00655 0.00151 -0.00427
F13 0.00257 -0.00535 0.00021
F14 0.00151 0.00145 0.00059
F15 -0.00083 -0.00101 -0.00149
F16 -0.00108 0.00192 0.00493
F17 0.00021 0.00003 0.00038
F18 -0.01143 -0.00768 0.00421
F19 -0.00014 -0.00031 0.00006
F20 -0.01627 0.07515 -0.07036
F21 0.00006 0.00020 0.00029
F22 0.00176 0.00138 -0.00085
F23 0.00521 0.00048 -0.00318
F24 -0.00011 -0.00071 0.00170
F25 -0.00008 -0.00025 0.00163
F26 0.00042 0.00239 -0.00354
F27 0.00013 -0.00026 -0.00038
F28 -0.00151 0.00207 0.00513
F29 0.00002 0.00032 0.00087
F30 0.00047 -0.00026 0.00057
F31 -0.00032 -0.00010 0.00053
F32 0.00014 -0.00019 0.00048
F33 -0.00043 0.00022 0.00109
F34 -0.00003 0.00052 0.00060
F35 0.00500 -0.00884 0.00964
F36 0.00009 0.00007 0.00038
F37 0.00044 0.00013 0.00045
F38 -0.00243 -0.00593 0.00036
F39 -0.00068 -0.00033 0.00135
F40 0.00068 -0.00038 0.00018
Sb1 0.00672 0.00223 -0.00128
Ta1 0.00458 -0.00090 0.01684
Bi1 -0.00068 -0.00132 -0.00080
Bi2 -0.00170 -0.00130 0.00494
Bi3 -0.00341 -0.02660 0.02478
Bi4 0.00047 -0.00151 -0.00642
Bi5 -0.00075 0.00047 -0.00316
Bi6 0.00042 -0.00124 -0.00647

F20 moved by 0.00148 0.00222 -0.01476; energy -123250.385288
F1 0.00042 -0.00156 0.00058
F2 0.00015 -0.00059 -0.00053
F3 0.00031 0.00019 -0.00126
F4 0.00051 0.00080 0.00090
F5 -0.00009 -0.00027 0.00087
F6 0.00024 0.00022 -0.00147
F7 -0.00021 0.00000 0.00004
F8 0.00063 0.00104 -0.00023
F9 0.00215 -0.00424 0.00760
F10 -0.00843 0.01402 -0.01965
F11 -0.00032 0.01641 -0.00716
F12 -0.00566 -0.00157 0.00407
F13 -0.00259 0.00526 -0.00034
F14 -0.00136 -0.00137 -0.00060
F15 0.00071 0.00080 0.00117
F16 0.00119 -0.00205 -0.00484
F17 -0.00029 -0.00016 -0.00035
F18 0.01146 0.00771 -0.00430
F19 0.00027 0.00031 -0.00004
F20 0.01654 -0.07495 0.07076
F21 -0.00012 -0.00025 -0.00033
F22 -0.00172 -0.00142 0.00079
F23 -0.00584 -0.00055 0.00320
F24 0.00021 0.00054 -0.00172
F25 0.00018 0.00033 -0.00148
F26 -0.00029 -0.00219 0.00349
F27 -0.00019 0.00027 0.00040
F28 0.00158 -0.00219 -0.00499
F29 -0.00012 -0.00015 -0.00076
F30 -0.00068 0.00033 -0.00051
F31 0.00032 -0.00002 -0.00064
F32 0.00008 0.00012 -0.00022
F33 0.00047 -0.00014 -0.00106
F34 -0.00008 -0.00069 -0.00060
F35 -0.00482 0.00856 -0.00921
F36 -0.00008 -0.00003 -0.00051
F37 -0.00046 -0.00021 -0.00046
F38 0.00218 0.00589 -0.00049
F39 0.00071 0.00036 -0.00136
F40 -0.00062 0.00039 -0.00001
Sb1 -0.00670 -0.00194 0.00095
Ta1 -0.00555 0.00217 -0.01711
Bi1 0.00069 0.00125 0.00067
Bi2 0.00206 0.00133 -0.00470
Bi3 0.00349 0.02539 -0.02446
Bi4 -0.00042 0.00186 0.00633
Bi5 0.00069 -0.00038 0.00309
Bi6 -0.00071 0.00143 0.00644

F21 moved by 0.01500 0.00000 0.00000; energy -123250.385622
F1 -0.00007 0.00006 0.00003
F2 0.00997 -0.00538 -0.00067
F3 -0.00129 0.00426 -0.00164
F4 -0.00002 0.00015 0.00004
F5 0.00001 0.00012 0.00006
F6 -0.00163 -0.00279 0.00295
F7 0.00806 0.00210 0.00200
F8 0.00030 -0.00022 0.00016
F9 -0.00006 -0.00057 -0.00299
F10 -0.00014 -0.00043 -0.00054
F11 -0.00020 0.00009 0.00012
F12 -0.00015 -0.00006 0.00004
F13 0.00027 -0.00107 0.00109
F14 0.00124 0.00032 0.00009
F15 0.00013 -0.00008 0.00004
F16 -0.00005 -0.00060 -0.00020
F17 0.00284 -0.00298 -0.00549
F18 0.00022 -0.00016 -0.00002
F19 0.00132 -0.00035 -0.00019
F20 0.00016 -0.00057 0.00006
F21 -0.03447 0.03336 -0.01608
F22 0.00005 -0.00001 -0.00001
F23 -0.00070 -0.00014 0.00007
F24 0.00024 -0.00104 0.00010
F25 0.00313 -0.00316 -0.00031
F26 0.00015 0.00000 0.00001
F27 -0.00011 0.00009 0.00007
F28 -0.00285 0.00027 0.00049
F29 0.00005 0.00088 0.00042
F30 0.00022 0.00247 -0.00115
F31 0.00057 0.00054 -0.00010
F32 0.00694 0.00624 0.00425
F33 0.00029 -0.00004 0.00028
F34 0.00082 -0.00032 -0.00016
F35 -0.00018 -0.00030 -0.00016
F36 0.00137 0.00023 -0.00016
F37 0.00071 0.00024 -0.00012
F38 0.00013 -0.00012 -0.00006
F39 -0.00231 -0.00080 0.00028
F40 0.00039 0.00010 -0.00001
Sb1 -0.00136 0.00020 -0.00076
Ta1 0.00128 0.00119 0.00152
Bi1 -0.01212 -0.00141 0.00227
Bi2 0.00029 -0.00034 -0.00004
Bi3 -0.00001 0.00135 -0.00007
Bi4 -0.00154 0.00672 0.00214
Bi5 0.00077 -0.00593 0.00010
Bi6 0.01721 -0.03204 0.01221

F21 moved by -0.01500 0.00000 0.00000; energy -123250.385619
F1 -0.00017 0.00017 -0.00009
F2 -0.00963 0.00504 0.00057
F3 0.00125 -0.00424 0.00186
F4 -0.00006 -0.00020 0.00008
F5 -0.00002 -0.00005 -0.00004
F6 0.00182 0.00270 -0.00273
F7 -0.00822 -0.00218 -0.00201
F8 -0.00029 -0.00008 -0.00017
F9 -0.00001 0.00078 0.00295
F10 0.00007 0.00036 0.00040
F11 0.00030 -0.00036 0.00014
F12 0.00099 0.00011 -0.00030
F13 -0.00026 0.00093 -0.00122
F14 -0.00111 -0.00025 -0.00009
F15 -0.00026 -0.00013 -0.00037
F16 0.00010 0.00051 0.00041
F17 -0.00294 0.00288 0.00562
F18 -0.00030 0.00006 -0.00006
F19 -0.00119 0.00036 0.00021
F20 0.00002 0.00039 0.00001
F21 0.03508 -0.03517 0.01651
F22 -0.00004 -0.00004 -0.00007
F23 0.00004 0.00003 -0.00001
F24 -0.00018 0.00099 -0.00015
F25 -0.00314 0.00337 0.00045
F26 0.00000 0.00019 0.00003
F27 0.00005 -0.00008 -0.00007
F28 0.00298 -0.00040 -0.00052
F29 -0.00014 -0.00070 -0.00030
F30 -0.00044 -0.00237 0.00120
F31 -0.00056 -0.00065 -0.00001
F32 -0.00649 -0.00614 -0.00382
F33 -0.00026 0.00012 -0.00025
F34 -0.00092 0.00016 0.00015
F35 0.00012 0.00029 0.00014
F36 -0.00135 -0.00018 0.00004
F37 -0.00072 -0.00037 0.00013
F38 -0.00025 0.00022 -0.00008
F39 0.00231 0.00082 -0.00029
F40 -0.00033 -0.00009 0.00018
Sb1 0.00141 0.00008 0.00046
Ta1 -0.00189 -0.00080 -0.00174
Bi1 0.01211 0.00135 -0.00245
Bi2 0.00007 0.00038 0.00027
Bi3 -0.00019 -0.00127 0.00024
Bi4 0.00157 -0.00645 -0.00220
Bi5 -0.00079 0.00601 -0.00014
Bi6 -0.01825 0.03398 -0.01290

F21 moved by -0.00577 0.01385 0.00000; energy -123250.383796
F1 -0.00025 0.00069 -0.00014
F2 -0.00951 0.00128 0.00112
F3 0.00097 -0.00086 -0.00008
F4 0.00012 -0.00011 -0.00009
F5 0.00026 0.00039 0.00016
F6 0.00057 0.00079 -0.00128
F7 -0.00096 -0.00107 0.00000
F8 -0.00044 -0.00041 -0.00027
F9 -0.00043 -0.00057 0.00069
F10 0.00003 0.00017 -0.00094
F11 0.00041 -0.00063 -0.00023
F12 0.00060 -0.00028 -0.00001
F13 -0.00136 0.00236 -0.00284
F14 -0.00065 -0.00009 0.00014
F15 -0.00023 -0.00024 -0.00047
F16 -0.00030 0.00083 0.00042
F17 -0.00355 0.00089 0.00558
F18 -0.00045 0.00009 -0.00037
F19 -0.00003 -0.00088 0.00002
F20 -0.00037 0.00069 0.00028
F21 0.04429 -0.27940 0.09507
F22 0.00017 0.00011 0.00009
F23 0.00022 0.00035 -0.00019
F24 -0.00382 0.01064 -0.00279
F25 -0.00504 0.00441 0.00141
F26 -0.00022 0.00034 -0.00037
F27 0.00017 -0.00002 0.00035
F28 -0.00004 0.00689 0.00043
F29 0.00061 0.00104 0.00038
F30 0.00320 0.00477 -0.00117
F31 0.00141 0.00113 -0.00019
F32 0.00318 0.00013 0.00135
F33 -0.00050 0.00038 -0.00032
F34 -0.00072 0.00056 0.00029
F35 -0.00066 0.00131 0.00026
F36 -0.00075 -0.00071 -0.00006
F37 -0.00054 0.00220 -0.00025
F38 -0.00088 0.00107 0.00032
F39 -0.00030 0.00696 0.00307
F40 0.00006 -0.00009 -0.00009
Sb1 0.00159 -0.00013 0.00115
Ta1 -0.00071 0.00145 0.00128
Bi1 0.00759 0.00318 -0.00210
Bi2 -0.00082 -0.00077 -0.00013
Bi3 0.00257 -0.00529 0.00069
Bi4 0.00858 -0.01159 -0.00636
Bi5 -0.00917 -0.01028 -0.00223
Bi6 -0.03402 0.25839 -0.09162

F21 moved by 0.00577 -0.01385 0.00000; energy -123250.383704
F1 0.00001 -0.00047 0.00008
F2 0.00996 -0.00144 -0.00129
F3 -0.00116 0.00095 0.00031
F4 -0.00020 0.00007 0.00021
F5 -0.00027 -0.00033 -0.00013
F6 -0.00028 -0.00079 0.00170
F7 0.00113 0.00111 0.00009
F8 0.00046 0.00011 0.00027
F9 0.00036 0.00083 -0.00062
F10 -0.00011 -0.00023 0.00083
F11 -0.00030 0.00035 0.00051
F12 0.00025 0.00033 -0.00024
F13 0.00136 -0.00252 0.00268
F14 0.00079 0.00018 -0.00013
F15 0.00011 0.00003 0.00015
F16 0.00035 -0.00092 -0.00021
F17 0.00350 -0.00110 -0.00556
F18 0.00037 -0.00018 0.00031
F19 0.00016 0.00089 0.00000
F20 0.00056 -0.00086 -0.00022
F21 -0.04581 0.29885 -0.10379
F22 -0.00016 -0.00016 -0.00017
F23 -0.00087 -0.00047 0.00025
F24 0.00392 -0.01076 0.00276
F25 0.00496 -0.00423 -0.00127
F26 0.00037 -0.00015 0.00041
F27 -0.00024 0.00003 -0.00035
F28 0.00013 -0.00738 -0.00075
F29 -0.00070 -0.00088 -0.00027
F30 -0.00333 -0.00463 0.00118
F31 -0.00142 -0.00126 0.00008
F32 -0.00303 -0.00031 -0.00114
F33 0.00054 -0.00030 0.00035
F34 0.00062 -0.00073 -0.00030
F35 0.00062 -0.00133 -0.00029
F36 0.00077 0.00076 -0.00007
F37 0.00052 -0.00228 0.00024
F38 0.00076 -0.00099 -0.00046
F39 0.00034 -0.00670 -0.00296
F40 0.00000 0.00010 0.00026
Sb1 -0.00156 0.00041 -0.00148
Ta1 0.00008 -0.00112 -0.00163
Bi1 -0.00770 -0.00332 0.00199
Bi2 0.00119 0.00081 0.00036
Bi3 -0.00282 0.00543 -0.00049
Bi4 -0.00852 0.01196 0.00624
Bi5 0.00908 0.01047 0.00215
Bi6 0.03516 -0.27774 0.10037

F21 moved by -0.00148 -0.00222 0.01476; energy -123250.385126
F1 -0.00001 -0.00015 0.00033
F2 -0.00105 0.00154 -0.00221
F3 -0.00019 -0.00244 -0.00133
F4 -0.00009 -0.00018 0.00043
F5 -0.00003 -0.00001 0.00022
F6 0.00289 -0.00636 0.00408
F7 0.00234 0.00065 -0.00062
F8 0.00047 -0.00017 0.00049
F9 -0.00068 0.00169 0.00639
F10 -0.00029 0.00051 0.00243
F11 -0.00001 -0.00100 0.00124
F12 0.00028 0.00012 0.00046
F13 0.00157 -0.00290 0.00275
F14 0.00028 0.00034 0.00022
F15 0.00007 -0.00004 0.00050
F16 0.00022 0.00047 0.00078
F17 -0.00583 0.00431 0.00606
F18 -0.00075 -0.00028 0.00112
F19 -0.00016 0.00004 -0.00026
F20 0.00007 0.00019 0.00035
F21 -0.01810 0.14214 -0.08289
F22 0.00009 0.00002 0.00022
F23 -0.00117 -0.00034 0.00056
F24 0.00185 -0.00487 0.00083
F25 0.00043 -0.00043 -0.00184
F26 0.00028 0.00003 0.00123
F27 0.00014 0.00016 0.00065
F28 0.00047 0.00734 -0.00071
F29 -0.00036 -0.00021 -0.00010
F30 -0.00215 -0.00350 0.00001
F31 -0.00045 -0.00045 -0.00053
F32 0.00244 0.00187 -0.00041
F33 0.00055 -0.00012 0.00041
F34 -0.00047 -0.00001 -0.00008
F35 -0.00004 -0.00037 -0.00031
F36 -0.00022 -0.00009 -0.00113
F37 -0.00028 0.00015 -0.00057
F38 0.00034 -0.00010 -0.00003
F39 0.00123 0.00084 -0.00104
F40 -0.00004 -0.00002 0.00047
Sb1 -0.00100 0.00061 -0.00281
Ta1 -0.00017 -0.00083 -0.01016
Bi1 0.00002 -0.00113 0.00255
Bi2 0.00029 0.00011 -0.00194
Bi3 -0.00073 0.00199 -0.00145
Bi4 0.00029 -0.00235 0.00295
Bi5 0.00267 0.00264 0.00461
Bi6 0.01491 -0.13932 0.06806

F21 moved by 0.00148 0.00222 -0.01476; energy -123250.385128
F1 -0.00023 0.00037 -0.00039
F2 0.00115 -0.00164 0.00209
F3 0.00008 0.00246 0.00150
F4 0.00000 0.00014 -0.00030
F5 0.00001 0.00008 -0.00019
F6 -0.00253 0.00608 -0.00366
F7 -0.00225 -0.00062 0.00072
F8 -0.00045 -0.00014 -0.00050
F9 0.00067 -0.00150 -0.00652
F10 0.00022 -0.00059 -0.00257
F11 0.00012 0.00073 -0.00098
F12 0.00056 -0.00007 -0.00072
F13 -0.00161 0.00282 -0.00296
F14 -0.00014 -0.00026 -0.00020
F15 -0.00019 -0.00018 -0.00082
F16 -0.00018 -0.00055 -0.00057
F17 0.00557 -0.00433 -0.00583
F18 0.00069 0.00018 -0.00119
F19 0.00030 -0.00003 0.00029
F20 0.00012 -0.00038 -0.00027
F21 0.01728 -0.13780 0.08298
F22 -0.00009 -0.00007 -0.00029
F23 0.00053 0.00024 -0.00050
F24 -0.00177 0.00475 -0.00086
F25 -0.00031 0.00050 0.00198
F26 -0.00013 0.00016 -0.00119
F27 -0.00020 -0.00015 -0.00065
F28 -0.00035 -0.00757 0.00065
F29 0.00026 0.00037 0.00020
F30 0.00197 0.00364 0.00005
F31 0.00045 0.00033 0.00042
F32 -0.00224 -0.00196 0.00063
F33 -0.00051 0.00019 -0.00038
F34 0.00037 -0.00015 0.00007
F35 -0.00001 0.00036 0.00030
F36 0.00023 0.00014 0.00100
F37 0.00025 -0.00024 0.00057
F38 -0.00047 0.00020 -0.00011
F39 -0.00121 -0.00083 0.00102
F40 0.00009 0.00003 -0.00030
Sb1 0.00102 -0.00032 0.00249
Ta1 -0.00043 0.00125 0.00995
Bi1 -0.00001 0.00107 -0.00273
Bi2 0.00007 -0.00008 0.00216
Bi3 0.00052 -0.00189 0.00161
Bi4 -0.00033 0.00270 -0.00292
Bi5 -0.00268 -0.00249 -0.00469
Bi6 -0.01434 0.13514 -0.06841

F22 moved by 0.01500 0.00000 0.00000; energy -123250.383795
F1 0.00398 -0.00722 0.00115
F2 0.00061 0.00007 -0.00013
F3 -0.00014 0.00016 -0.00007
F4 -0.00134 0.00057 -0.00013
F5 0.00094 0.00097 -0.00157
F6 0.00032 0.00034 0.00022
F7 0.00001 -0.00057 -0.00027
F8 -0.00051 -0.00165 -0.00007
F9 0.00126 0.00140 0.00156
F10 0.00329 0.00498 -0.00023
F11 0.00045 0.00259 -0.00047
F12 0.00056 0.00321 0.00081
F13 0.00088 -0.00044 0.00028
F14 0.00059 -0.00033 -0.00029
F15 -0.00041 -0.00121 -0.00023
F16 0.00151 -0.00015 0.00036
F17 0.00127 -0.00042 0.00042
F18 0.00236 0.00015 -0.00031
F19 -0.00007 0.00001 -0.00013
F20 0.00635 0.00248 0.00286
F21 0.00002 0.00017 0.00011
F22 -0.27512 -0.07055 0.09415
F23 0.01097 0.00035 -0.00274
F24 0.00021 0.00057 -0.00025
F25 0.00036 -0.00015 -0.00031
F26 0.00571 -0.00261 0.00129
F27 0.00589 0.00242 -0.00007
F28 -0.00007 0.00009 0.00040
F29 -0.00027 -0.00076 0.00195
F30 0.00003 0.00020 -0.00068
F31 -0.00057 0.00012 -0.00056
F32 -0.00031 -0.00007 0.00032
F33 0.00020 -0.00069 0.00030
F34 0.00275 -0.00045 -0.00296
F35 0.00091 0.00005 0.00033
F36 -0.00007 -0.00016 -0.00033
F37 0.00025 -0.00024 -0.00039
F38 0.00233 -0.00300 0.00580
F39 0.00084 -0.00012 0.00027
F40 -0.00087 -0.00056 0.00018
Sb1 -0.00015 0.00837 -0.00220
Ta1 -0.00730 -0.01336 -0.00326
Bi1 -0.00089 0.00133 0.00115
Bi2 0.25269 0.07124 -0.09148
Bi3 -0.01438 0.00339 -0.00628
Bi4 -0.00590 0.00066 0.00071
Bi5 0.00117 -0.00003 0.00107
Bi6 -0.00042 -0.00110 -0.00029

F22 moved by -0.01500 0.00000 0.00000; energy -123250.383703
F1 -0.00437 0.00773 -0.00126
F2 -0.00052 -0.00020 0.00003
F3 0.00011 -0.00006 0.00024
F4 0.00130 -0.00078 0.00031
F5 -0.00088 -0.00077 0.00188
F6 -0.00011 -0.00045 -0.00006
F7 0.00005 0.00059 0.00035
F8 0.00052 0.00143 0.00007
F9 -0.00134 -0.00118 -0.00157
F10 -0.00330 -0.00495 0.00003
F11 -0.00035 -0.00288 0.00074
F12 0.00017 -0.00325 -0.00108
F13 -0.00087 0.00028 -0.00038
F14 -0.00046 0.00041 0.00031
F15 0.00029 0.00101 -0.00010
F16 -0.00147 0.00007 -0.00015
F17 -0.00137 0.00030 -0.00040
F18 -0.00244 -0.00024 0.00023
F19 0.00020 0.00000 0.00015
F20 -0.00597 -0.00255 -0.00268
F21 -0.00008 -0.00023 -0.00015
F22 0.29363 0.07696 -0.10284
F23 -0.01157 -0.00045 0.00279
F24 -0.00011 -0.00073 0.00023
F25 -0.00026 0.00024 0.00044
F26 -0.00542 0.00268 -0.00124
F27 -0.00623 -0.00260 -0.00026
F28 0.00021 -0.00026 -0.00039
F29 0.00021 0.00095 -0.00178
F30 -0.00024 -0.00013 0.00075
F31 0.00056 -0.00024 0.00046
F32 0.00055 0.00001 -0.00006
F33 -0.00016 0.00079 -0.00027
F34 -0.00286 0.00028 0.00290
F35 -0.00097 -0.00006 -0.00035
F36 0.00008 0.00020 0.00021
F37 -0.00027 0.00014 0.00041
F38 -0.00255 0.00309 -0.00594
F39 -0.00081 0.00017 -0.00029
F40 0.00093 0.00056 -0.00002
Sb1 0.00016 -0.00823 0.00195
Ta1 0.00682 0.01375 0.00301
Bi1 0.00090 -0.00140 -0.00135
Bi2 -0.27090 -0.07774 0.10043
Bi3 0.01421 -0.00324 0.00638
Bi4 0.00598 -0.00035 -0.00073
Bi5 -0.00125 0.00008 -0.00121
Bi6 0.00015 0.00132 0.00024

F22 moved by -0.00577 0.01385 0.00000; energy -123250.385650
F1 -0.00787 0.00671 -0.00078
F2 -0.00005 -0.00005 -0.00002
F3 0.00016 0.00015 0.00005
F4 0.00424 0.00017 -0.00158
F5 -0.00237 -0.00290 0.00347
F6 0.00015 -0.00001 0.00013
F7 -0.00013 0.00028 0.00019
F8 -0.00097 0.00625 0.00104
F9 0.00062 0.00052 0.00066
F10 0.00145 0.00074 -0.00083
F11 0.00022 0.00082 0.00000
F12 0.00532 0.00781 0.00243
F13 -0.00057 0.00064 -0.00023
F14 -0.00012 0.00028 0.00024
F15 -0.00038 0.00143 -0.00005
F16 -0.00020 -0.00032 -0.00001
F17 -0.00027 0.00004 0.00005
F18 0.00020 0.00094 -0.00025
F19 -0.00001 0.00039 -0.00012
F20 0.00011 -0.00241 0.00032
F21 -0.00003 0.00004 0.00000
F22 0.04029 -0.01649 -0.01291
F23 -0.00116 -0.00028 0.00008
F24 0.00010 -0.00046 0.00004
F25 -0.00006 0.00008 0.00006
F26 -0.00373 0.00151 -0.00029
F27 0.00168 -0.00255 0.00055
F28 0.00019 -0.00013 0.00005
F29 -0.00074 -0.00020 -0.00343
F30 -0.00018 -0.00021 -0.00001
F31 0.00040 -0.00028 -0.00012
F32 0.00024 -0.00048 0.00022
F33 -0.00030 0.00120 -0.00019
F34 -0.00119 -0.00022 0.00130
F35 -0.00054 -0.00031 -0.00039
F36 -0.00001 0.00020 0.00006
F37 -0.00031 0.00042 -0.00011
F38 -0.00416 0.00175 -0.00603
F39 -0.00068 -0.00016 0.00007
F40 -0.00071 0.00119 -0.00011
Sb1 0.00339 -0.01180 0.00207
Ta1 -0.00689 -0.00129 0.00039
Bi1 0.00062 -0.00146 -0.00055
Bi2 -0.03342 0.00485 0.01208
Bi3 0.00667 0.00113 0.00229
Bi4 0.00130 0.00081 -0.00034
Bi5 0.00009 0.00174 0.00062
Bi6 -0.00049 0.00005 -0.00016

F22 moved by 0.00577 -0.01385 0.00000; energy -123250.385648
F1 0.00737 -0.00635 0.00072
F2 0.00014 -0.00008 -0.00009
F3 -0.00019 -0.00004 0.00011
F4 -0.00440 -0.00025 0.00174
F5 0.00237 0.00295 -0.00338
F6 0.00006 -0.00010 0.00003
F7 0.00019 -0.00027 -0.00012
F8 0.00098 -0.00671 -0.00110
F9 -0.00069 -0.00028 -0.00067
F10 -0.00150 -0.00081 0.00068
F11 -0.00011 -0.00108 0.00026
F12 -0.00438 -0.00751 -0.00255
F13 0.00058 -0.00078 0.00012
F14 0.00025 -0.00020 -0.00022
F15 0.00025 -0.00163 -0.00026
F16 0.00025 0.00022 0.00022
F17 0.00019 -0.00016 -0.00003
F18 -0.00029 -0.00103 0.00018
F19 0.00014 -0.00038 0.00015
F20 0.00007 0.00222 -0.00025
F21 -0.00003 -0.00010 -0.00003
F22 -0.04227 0.01626 0.01332
F23 0.00062 0.00017 -0.00004
F24 0.00000 0.00030 -0.00007
F25 0.00017 0.00001 0.00007
F26 0.00401 -0.00137 0.00034
F27 -0.00171 0.00256 -0.00058
F28 -0.00005 -0.00003 -0.00004
F29 0.00063 0.00036 0.00350
F30 -0.00003 0.00029 0.00006
F31 -0.00040 0.00016 0.00001
F32 -0.00002 0.00041 0.00004
F33 0.00033 -0.00113 0.00020
F34 0.00109 0.00006 -0.00132
F35 0.00048 0.00029 0.00037
F36 0.00002 -0.00015 -0.00020
F37 0.00028 -0.00051 0.00010
F38 0.00406 -0.00166 0.00601
F39 0.00069 0.00020 -0.00008
F40 0.00078 -0.00118 0.00027
Sb1 -0.00334 0.01206 -0.00237
Ta1 0.00626 0.00168 -0.00060
Bi1 -0.00062 0.00141 0.00038
Bi2 0.03576 -0.00476 -0.01254
Bi3 -0.00693 -0.00105 -0.00212
Bi4 -0.00129 -0.00048 0.00029
Bi5 -0.00012 -0.00165 -0.00068
Bi6 0.00022 0.00016 0.00011

F22 moved by -0.00148 -0.00222 0.01476; energy -123250.385101
F1 0.00177 -0.00054 -0.00180
F2 -0.00018 -0.00006 0.00027
F3 -0.00016 -0.00007 0.00045
F4 -0.00210 -0.00096 -0.00136
F5 -0.00779 0.00013 0.00457
F6 0.00008 -0.00007 0.00025
F7 -0.00020 0.00046 0.00057
F8 -0.00010 0.00151 -0.00062
F9 -0.00067 -0.00048 -0.00087
F10 -0.00242 -0.00325 -0.00109
F11 -0.00009 -0.00068 -0.00021
F12 0.00161 0.00229 -0.00070
F13 0.00027 -0.00043 -0.00012
F14 -0.00032 0.00047 0.00044
F15 -0.00005 -0.00035 -0.00117
F16 -0.00029 -0.00018 -0.00023
F17 -0.00031 0.00026 0.00001
F18 0.00037 -0.00017 -0.00062
F19 0.00006 -0.00009 0.00039
F20 0.00032 0.00124 -0.00096
F21 -0.00001 0.00008 0.00024
F22 0.13800 0.04128 -0.08569
F23 -0.00536 -0.00018 0.00085
F24 0.00011 -0.00098 0.00050
F25 -0.00004 0.00025 0.00125
F26 -0.00049 0.00028 -0.00179
F27 0.00631 0.00319 -0.00051
F28 0.00014 0.00013 0.00069
F29 0.00199 -0.00081 0.00725
F30 -0.00018 -0.00014 0.00120
F31 -0.00052 -0.00031 0.00119
F32 0.00022 0.00031 0.00087
F33 0.00017 0.00018 0.00001
F34 -0.00321 0.00031 0.00290
F35 0.00039 0.00036 0.00067
F36 0.00003 0.00014 0.00047
F37 0.00022 -0.00142 0.00139
F38 0.00654 -0.00391 0.00643
F39 0.00087 0.00019 0.00013
F40 0.00025 -0.00020 -0.00020
Sb1 -0.00104 -0.00007 0.00240
Ta1 0.00107 0.00387 0.00563
Bi1 0.00088 -0.00058 -0.00272
Bi2 -0.13454 -0.04062 0.06720
Bi3 -0.00267 -0.00076 0.00305
Bi4 0.00178 0.00022 -0.00134
Bi5 -0.00069 0.00000 -0.00729
Bi6 -0.00012 0.00023 -0.00199

F22 moved by 0.00148 0.00222 -0.01476; energy -123250.385104
F1 -0.00199 0.00079 0.00172
F2 0.00026 -0.00008 -0.00038
F3 0.00013 0.00017 -0.00028
F4 0.00197 0.00082 0.00149
F5 0.00753 0.00002 -0.00425
F6 0.00014 -0.00003 -0.00008
F7 0.00026 -0.00043 -0.00049
F8 0.00011 -0.00179 0.00063
F9 0.00059 0.00070 0.00085
F10 0.00240 0.00323 0.00095
F11 0.00019 0.00040 0.00048
F12 -0.00080 -0.00228 0.00042
F13 -0.00026 0.00028 0.00000
F14 0.00044 -0.00039 -0.00043
F15 -0.00007 0.00014 0.00084
F16 0.00034 0.00010 0.00045
F17 0.00024 -0.00039 0.00002
F18 -0.00044 0.00007 0.00054
F19 0.00007 0.00009 -0.00037
F20 -0.00015 -0.00142 0.00101
F21 -0.00005 -0.00014 -0.00027
F22 -0.13362 -0.04031 0.08585
F23 0.00475 0.00006 -0.00079
F24 -0.00001 0.00082 -0.00052
F25 0.00014 -0.00016 -0.00112
F26 0.00061 -0.00008 0.00184
F27 -0.00642 -0.00322 0.00044
F28 0.00000 -0.00029 -0.00069
F29 -0.00218 0.00104 -0.00734
F30 -0.00003 0.00021 -0.00114
F31 0.00054 0.00019 -0.00130
F32 0.00000 -0.00039 -0.00061
F33 -0.00013 -0.00010 0.00003
F34 0.00319 -0.00050 -0.00301
F35 -0.00044 -0.00038 -0.00070
F36 -0.00001 -0.00009 -0.00060
F37 -0.00026 0.00136 -0.00140
F38 -0.00649 0.00386 -0.00635
F39 -0.00088 -0.00016 -0.00013
F40 -0.00020 0.00021 0.00037
Sb1 0.00108 0.00036 -0.00271
Ta1 -0.00162 -0.00343 -0.00589
Bi1 -0.00087 0.00050 0.00255
Bi2 0.13057 0.03970 -0.06730
Bi3 0.00251 0.00081 -0.00279
Bi4 -0.00174 0.00010 0.00126
Bi5 0.00066 0.00011 0.00722
Bi6 -0.00015 -0.00002 0.00193

F23 moved by 0.01500 0.00000 0.00000; energy -123250.384432
F1 -0.00083 0.01824 -0.00679
F2 -0.00118 -0.00118 -0.00034
F3 0.00052 0.00024 -0.00006
F4 0.00998 -0.00653 -0.00095
F5 0.01395 0.00593 0.00605
F6 -0.00041 -0.00060 -0.00096
F7 0.00034 0.00152 0.00055
F8 0.00212 -0.00075 -0.00051
F9 -0.00158 -0.00199 -0.00039
F10 0.00047 -0.00072 0.00142
F11 -0.00186 -0.00326 0.00172
F12 0.00281 0.00100 0.00018
F13 0.00321 0.00670 -0.00311
F14 -0.00189 -0.00007 0.00052
F15 0.00171 0.00183 0.00108
F16 -0.00130 -0.00063 0.00280
F17 -0.00159 0.00017 0.00020
F18 -0.00404 -0.00139 0.00092
F19 0.00056 -0.00065 0.00043
F20 0.01384 -0.02000 0.00399
F21 -0.00040 0.00041 -0.00085
F22 0.01125 0.00370 -0.00347
F23 -0.19310 -0.02165 0.04758
F24 0.00070 -0.00117 -0.00075
F25 0.00042 0.00051 -0.00198
F26 0.01438 0.00600 0.00662
F27 0.00569 -0.00109 -0.01212
F28 0.00128 -0.00066 -0.00062
F29 0.00041 0.00049 -0.00161
F30 -0.00134 -0.00053 0.00225
F31 0.00089 -0.00036 0.00067
F32 0.00063 -0.00012 -0.00109
F33 -0.00068 0.00056 -0.00152
F34 0.00095 -0.00050 0.00077
F35 0.00602 -0.00171 -0.01180
F36 0.00021 0.00015 0.00010
F37 -0.00139 0.00087 -0.00006
F38 0.01328 -0.00057 -0.00162
F39 -0.00357 0.00030 -0.00085
F40 0.00221 0.00231 -0.00020
Sb1 -0.00040 -0.01164 0.00284
Ta1 -0.00006 0.01523 -0.00689
Bi1 0.00268 -0.00037 -0.00175
Bi2 0.06048 -0.00699 -0.01127
Bi3 0.03943 0.01777 -0.01421
Bi4 0.00390 0.00018 0.00027
Bi5 0.00236 -0.00088 0.00171
Bi6 -0.00116 0.00196 0.00310

F23 moved by -0.01500 0.00000 0.00000; energy -123250.384447
F1 0.00050 -0.01789 0.00668
F2 0.00130 0.00106 0.00022
F3 -0.00055 -0.00013 0.00023
F4 -0.00991 0.00622 0.00110
F5 -0.01362 -0.00560 -0.00564
F6 0.00062 0.00049 0.00112
F7 -0.00031 -0.00150 -0.00047
F8 -0.00211 0.00042 0.00050
F9 0.00151 0.00223 0.00039
F10 -0.00054 0.00065 -0.00158
F11 0.00195 0.00314 -0.00147
F12 -0.00195 -0.00094 -0.00045
F13 -0.00305 -0.00699 0.00303
F14 0.00199 0.00007 -0.00061
F15 -0.00183 -0.00206 -0.00140
F16 0.00139 0.00057 -0.00250
F17 0.00151 -0.00028 -0.00018
F18 0.00396 0.00127 -0.00100
F19 -0.00042 0.00064 -0.00041
F20 -0.01397 0.02028 -0.00399
F21 0.00034 -0.00046 0.00082
F22 -0.01129 -0.00376 0.00341
F23 0.19145 0.02303 -0.04765
F24 -0.00059 0.00098 0.00075
F25 -0.00032 -0.00042 0.00212
F26 -0.01455 -0.00606 -0.00697
F27 -0.00590 0.00102 0.01181
F28 -0.00114 0.00050 0.00065
F29 -0.00050 -0.00032 0.00172
F30 0.00108 0.00059 -0.00226
F31 -0.00090 0.00023 -0.00077
F32 -0.00040 0.00006 0.00133
F33 0.00071 -0.00049 0.00155
F34 -0.00104 0.00034 -0.00079
F35 -0.00596 0.00179 0.01208
F36 -0.00020 -0.00011 -0.00022
F37 0.00136 -0.00095 0.00005
F38 -0.01331 0.00068 0.00146
F39 0.00358 -0.00027 0.00084
F40 -0.00215 -0.00232 0.00036
Sb1 0.00046 0.01203 -0.00314
Ta1 -0.00057 -0.01506 0.00675
Bi1 -0.00264 0.00033 0.00163
Bi2 -0.05050 0.00758 0.00872
Bi3 -0.04822 -0.01986 0.01737
Bi4 -0.00390 0.00010 -0.00037
Bi5 -0.00237 0.00099 -0.00171
Bi6 0.00087 -0.00175 -0.00317

F23 moved by -0.00577 0.01385 0.00000; energy -123250.385544
F1 0.00407 0.00240 -0.00226
F2 -0.00053 0.00018 0.00043
F3 -0.00011 0.00005 0.00016
F4 -0.00912 0.00184 0.00137
F5 0.00001 -0.00243 -0.00068
F6 0.00019 0.00022 0.00049
F7 0.00066 -0.00014 -0.00003
F8 -0.00076 0.00061 0.00032
F9 0.00006 0.00146 0.00005
F10 -0.00036 0.00080 -0.00022
F11 -0.00011 0.00665 0.00003
F12 -0.00009 0.00041 -0.00025
F13 0.00479 0.00016 -0.00182
F14 0.00137 0.00427 0.00405
F15 -0.00046 0.00026 -0.00016
F16 -0.00049 -0.00034 -0.00314
F17 0.00048 -0.00044 0.00009
F18 0.00032 0.00097 -0.00021
F19 -0.00027 0.00113 -0.00005
F20 -0.01148 0.01008 -0.00128
F21 0.00004 0.00019 0.00008
F22 -0.00397 -0.00154 0.00121
F23 0.05257 -0.02691 -0.01279
F24 -0.00027 0.00043 0.00003
F25 -0.00003 -0.00016 0.00054
F26 -0.00064 -0.00259 -0.00097
F27 -0.00326 -0.00178 0.00518
F28 -0.00028 0.00017 0.00024
F29 -0.00017 -0.00016 0.00053
F30 -0.00062 -0.00004 -0.00291
F31 -0.00048 -0.00014 -0.00025
F32 -0.00018 0.00013 0.00033
F33 0.00008 0.00025 0.00010
F34 -0.00054 -0.00013 -0.00018
F35 -0.00340 -0.00156 0.00520
F36 -0.00003 0.00002 -0.00024
F37 0.00067 -0.00140 0.00046
F38 -0.00230 0.00005 -0.00007
F39 0.00167 -0.00015 -0.00008
F40 -0.00008 0.00003 0.00003
Sb1 0.00080 -0.00223 -0.00019
Ta1 0.00216 -0.01311 0.00283
Bi1 -0.00140 -0.00115 -0.00190
Bi2 -0.02507 0.01284 0.00530
Bi3 -0.00272 0.00889 0.00088
Bi4 -0.00096 0.00144 0.00053
Bi5 -0.00047 0.00167 0.00026
Bi6 0.00060 -0.00111 -0.00107

F23 moved by 0.00577 -0.01385 0.00000; energy -123250.385543
F1 -0.00425 -0.00212 0.00215
F2 0.00061 -0.00032 -0.00053
F3 0.00008 0.00006 0.00000
F4 0.00936 -0.00203 -0.00125
F5 -0.00008 0.00252 0.00076
F6 0.00003 -0.00033 -0.00033
F7 -0.00059 0.00015 0.00010
F8 0.00078 -0.00092 -0.00032
F9 -0.00014 -0.00123 -0.00005
F10 0.00029 -0.00087 0.00006
F11 0.00021 -0.00702 0.00019
F12 0.00092 -0.00035 0.00000
F13 -0.00481 -0.00038 0.00175
F14 -0.00121 -0.00408 -0.00394
F15 0.00034 -0.00047 -0.00016
F16 0.00053 0.00025 0.00333
F17 -0.00056 0.00032 -0.00006
F18 -0.00038 -0.00107 0.00013
F19 0.00040 -0.00111 0.00008
F20 0.01129 -0.01002 0.00134
F21 -0.00010 -0.00024 -0.00012
F22 0.00394 0.00147 -0.00126
F23 -0.05398 0.02618 0.01311
F24 0.00037 -0.00060 -0.00005
F25 0.00013 0.00026 -0.00040
F26 0.00085 0.00276 0.00098
F27 0.00318 0.00182 -0.00528
F28 0.00041 -0.00034 -0.00023
F29 0.00007 0.00033 -0.00042
F30 0.00041 0.00011 0.00299
F31 0.00048 0.00003 0.00014
F32 0.00041 -0.00021 -0.00007
F33 -0.00004 -0.00018 -0.00007
F34 0.00044 -0.00003 0.00017
F35 0.00336 0.00152 -0.00513
F36 0.00004 0.00002 0.00012
F37 -0.00069 0.00130 -0.00046
F38 0.00227 0.00004 -0.00009
F39 -0.00166 0.00019 0.00006
F40 0.00014 -0.00002 0.00014
Sb1 -0.00079 0.00253 -0.00011
Ta1 -0.00274 0.01345 -0.00305
Bi1 0.00139 0.00111 0.00172
Bi2 0.02572 -0.01245 -0.00521
Bi3 0.00294 -0.00861 -0.00087
Bi4 0.00098 -0.00112 -0.00060
Bi5 0.00044 -0.00159 -0.00030
Bi6 -0.00087 0.00133 0.00102

F23 moved by -0.00148 -0.00222 0.01476; energy -123250.385392
F1 -0.00237 -0.01149 0.00373
F2 0.00000 0.00042 0.00045
F3 -0.00016 0.00003 0.00041
F4 -0.00075 0.00161 -0.00211
F5 0.00145 0.00037 -0.00293
F6 0.00034 0.00019 0.00096
F7 -0.00002 -0.00044 0.00001
F8 -0.00068 0.00015 0.00012
F9 0.00026 0.00043 -0.00087
F10 -0.00008 -0.00004 -0.00089
F11 0.00062 0.00236 -0.00086
F12 0.00008 -0.00042 -0.00067
F13 -0.00477 -0.00477 0.00067
F14 0.00093 0.00242 0.00094
F15 -0.00071 -0.00120 -0.00140
F16 0.00290 -0.00056 0.00592
F17 0.00064 0.00016 0.00061
F18 0.00170 0.00018 -0.00061
F19 -0.00006 0.00035 -0.00007
F20 -0.00174 0.00563 -0.00313
F21 0.00006 -0.00035 0.00060
F22 -0.00392 -0.00146 0.00072
F23 0.06898 0.01353 -0.05738
F24 0.00005 -0.00081 0.00131
F25 -0.00012 -0.00020 0.00155
F26 0.00207 0.00103 -0.00322
F27 -0.01023 0.00161 0.01016
F28 -0.00049 0.00032 0.00052
F29 -0.00032 -0.00020 0.00126
F30 0.00263 -0.00073 0.00553
F31 0.00023 0.00019 0.00010
F32 0.00001 -0.00054 0.00160
F33 0.00032 -0.00033 0.00106
F34 0.00019 0.00018 0.00016
F35 -0.00960 0.00141 0.00968
F36 0.00001 0.00011 0.00030
F37 0.00050 0.00013 0.00039
F38 -0.00585 0.00022 0.00025
F39 -0.00063 -0.00043 0.00175
F40 -0.00091 -0.00101 0.00033
Sb1 -0.00041 0.00710 -0.00140
Ta1 -0.00127 -0.00412 0.00494
Bi1 -0.00116 -0.00125 -0.00085
Bi2 -0.01428 0.00160 0.01514
Bi3 -0.02048 -0.01095 0.02049
Bi4 -0.00224 -0.00010 -0.00601
Bi5 -0.00137 0.00021 -0.00611
Bi6 0.00053 -0.00046 -0.00316

F23 moved by 0.00148 0.00222 -0.01476; energy -123250.385390
F1 0.00219 0.01193 -0.00384
F2 0.00011 -0.00055 -0.00056
F3 0.00012 0.00007 -0.00024
F4 0.00061 -0.00170 0.00228
F5 -0.00153 -0.00029 0.00303
F6 -0.00012 -0.00030 -0.00080
F7 0.00007 0.00046 0.00006
F8 0.00070 -0.00046 -0.00011
F9 -0.00033 -0.00021 0.00086
F10 0.00001 -0.00003 0.00076
F11 -0.00052 -0.00260 0.00113
F12 0.00077 0.00046 0.00041
F13 0.00471 0.00447 -0.00078
F14 -0.00079 -0.00234 -0.00096
F15 0.00058 0.00100 0.00108
F16 -0.00294 0.00054 -0.00586
F17 -0.00073 -0.00028 -0.00058
F18 -0.00179 -0.00027 0.00055
F19 0.00020 -0.00034 0.00009
F20 0.00199 -0.00580 0.00316
F21 -0.00012 0.00029 -0.00064
F22 0.00387 0.00139 -0.00076
F23 -0.06915 -0.01349 0.05747
F24 0.00004 0.00066 -0.00133
F25 0.00022 0.00028 -0.00140
F26 -0.00185 -0.00083 0.00319
F27 0.01049 -0.00173 -0.01060
F28 0.00062 -0.00048 -0.00051
F29 0.00023 0.00037 -0.00115
F30 -0.00278 0.00075 -0.00533
F31 -0.00022 -0.00030 -0.00021
F32 0.00022 0.00046 -0.00134
F33 -0.00029 0.00042 -0.00102
F34 -0.00031 -0.00035 -0.00016
F35 0.00924 -0.00132 -0.00929
F36 0.00000 -0.00007 -0.00042
F37 -0.00053 -0.00020 -0.00041
F38 0.00578 -0.00013 -0.00040
F39 0.00064 0.00047 -0.00176
F40 0.00097 0.00103 -0.00016
Sb1 0.00048 -0.00686 0.00107
Ta1 0.00063 0.00450 -0.00518
Bi1 0.00116 0.00119 0.00072
Bi2 0.01541 -0.00152 -0.01500
Bi3 0.01902 0.01083 -0.02018
Bi4 0.00229 0.00044 0.00592
Bi5 0.00132 -0.00016 0.00608
Bi6 -0.00079 0.00067 0.00310

F24 moved by 0.01500 0.00000 0.00000; energy -123250.385545
F1 0.00033 -0.00019 0.00044
F2 0.00021 0.00485 -0.00233
F3 0.00472 -0.00698 0.00144
F4 0.00001 -0.00013 0.00013
F5 0.00020 0.00020 0.00040
F6 -0.00211 -0.00120 -0.00066
F7 0.00086 -0.00043 0.00036
F8 -0.00028 0.00037 0.00001
F9 -0.00049 -0.00004 -0.00004
F10 0.00006 -0.00043 -0.00368
F11 0.00015 -0.00049 -0.00001
F12 0.00045 -0.00012 0.00011
F13 0.00014 -0.00054 -0.00020
F14 0.00018 0.00020 0.00014
F15 -0.00002 -0.00008 -0.00012
F16 -0.00005 -0.00377 0.00534
F17 0.00071 -0.00190 0.00001
F18 -0.00125 0.00013 0.00040
F19 0.00002 -0.00007 -0.00005
F20 -0.00062 0.00115 -0.00002
F21 0.00018 -0.00415 0.00123
F22 0.00017 0.00010 0.00005
F23 0.00032 -0.00013 0.00009
F24 -0.04493 0.03531 -0.01203
F25 -0.00208 -0.00171 -0.00094
F26 -0.00012 -0.00006 0.00047
F27 0.00035 -0.00019 0.00025
F28 -0.00032 -0.00343 0.00483
F29 0.00124 0.00063 -0.00012
F30 0.00097 0.00016 -0.00012
F31 0.00644 0.00276 0.00130
F32 0.00083 -0.00030 -0.00011
F33 0.00287 0.00248 0.00353
F34 -0.00170 0.00419 -0.00166
F35 -0.00011 -0.00052 -0.00298
F36 0.00042 -0.00029 -0.00009
F37 0.00089 0.00062 -0.00020
F38 -0.00062 0.00033 0.00001
F39 0.01441 -0.00681 -0.00149
F40 0.00110 0.00020 0.00008
Sb1 -0.00065 -0.00181 -0.00241
Ta1 0.00147 0.00039 0.00109
Bi1 -0.00190 0.00000 -0.00011
Bi2 -0.00128 0.00020 -0.00092
Bi3 0.00147 -0.00029 0.00055
Bi4 0.00900 0.00059 0.00100
Bi5 -0.01155 -0.00249 0.00292
Bi6 0.01980 -0.01625 0.00408

F24 moved by -0.01500 0.00000 0.00000; energy -123250.385545
F1 -0.00057 0.00041 -0.00050
F2 -0.00010 -0.00492 0.00218
F3 -0.00499 0.00730 -0.00128
F4 -0.00009 0.00008 -0.00001
F5 -0.00021 -0.00013 -0.00037
F6 0.00237 0.00105 0.00087
F7 -0.00081 0.00046 -0.00029
F8 0.00029 -0.00067 -0.00001
F9 0.00042 0.00027 0.00003
F10 -0.00013 0.00035 0.00355
F11 -0.00004 0.00022 0.00028
F12 0.00039 0.00017 -0.00037
F13 -0.00014 0.00039 0.00009
F14 -0.00005 -0.00013 -0.00013
F15 -0.00010 -0.00013 -0.00021
F16 0.00007 0.00369 -0.00503
F17 -0.00083 0.00186 -0.00001
F18 0.00118 -0.00023 -0.00047
F19 0.00011 0.00008 0.00007
F20 0.00080 -0.00133 0.00008
F21 -0.00025 0.00405 -0.00125
F22 -0.00015 -0.00014 -0.00013
F23 -0.00097 0.00002 -0.00003
F24 0.04479 -0.03631 0.01232
F25 0.00215 0.00184 0.00103
F26 0.00027 0.00025 -0.00043
F27 -0.00041 0.00021 -0.00024
F28 0.00049 0.00325 -0.00491
F29 -0.00133 -0.00046 0.00024
F30 -0.00119 -0.00009 0.00017
F31 -0.00660 -0.00295 -0.00149
F32 -0.00060 0.00022 0.00037
F33 -0.00275 -0.00235 -0.00341
F34 0.00154 -0.00441 0.00169
F35 0.00005 0.00050 0.00294
F36 -0.00041 0.00034 -0.00003
F37 -0.00093 -0.00069 0.00019
F38 0.00050 -0.00024 -0.00015
F39 -0.01401 0.00658 0.00146
F40 -0.00104 -0.00019 0.00009
Sb1 0.00071 0.00209 0.00209
Ta1 -0.00209 0.00000 -0.00130
Bi1 0.00193 -0.00009 -0.00005
Bi2 0.00164 -0.00016 0.00115
Bi3 -0.00167 0.00039 -0.00038
Bi4 -0.00898 0.00026 -0.00122
Bi5 0.01146 0.00257 -0.00297
Bi6 -0.01985 0.01680 -0.00423

F24 moved by -0.00577 0.01385 0.00000; energy -123250.384460
F1 -0.00059 -0.00151 -0.00028
F2 0.01862 0.00785 -0.00776
F3 -0.00974 0.00668 -0.00107
F4 -0.00013 0.00059 -0.00006
F5 -0.00029 -0.00065 -0.00102
F6 0.00006 0.01553 0.00658
F7 -0.00136 0.00182 -0.00045
F8 0.00111 0.00059 0.00046
F9 0.00004 0.00041 -0.00194
F10 0.00004 -0.00239 0.00183
F11 -0.00047 0.00024 0.00085
F12 0.00054 0.00035 -0.00113
F13 -0.00070 0.00064 0.00059
F14 0.00071 -0.00055 -0.00138
F15 0.00002 0.00003 -0.00013
F16 -0.00395 0.00480 -0.01137
F17 -0.00547 0.01138 -0.00159
F18 0.00134 -0.00095 -0.00008
F19 0.00123 0.00250 -0.00001
F20 0.00163 -0.00303 -0.00078
F21 -0.00104 0.01184 -0.00354
F22 0.00054 -0.00020 -0.00088
F23 -0.00158 0.00007 -0.00076
F24 0.05116 -0.18390 0.04699
F25 0.00037 0.01523 0.00655
F26 0.00040 0.00058 -0.00204
F27 -0.00096 0.00086 -0.00061
F28 -0.00303 0.00478 -0.01221
F29 -0.00122 -0.00172 0.00018
F30 -0.00105 0.00028 0.00125
F31 -0.00024 -0.00269 0.00073
F32 0.00013 0.00244 0.00082
F33 0.00068 -0.00186 0.00064
F34 0.00488 0.00528 -0.00279
F35 0.00000 -0.00143 0.00232
F36 0.00097 0.00251 0.00112
F37 0.00025 -0.00524 0.00118
F38 0.00081 -0.00118 -0.00005
F39 -0.02507 0.00492 0.00432
F40 -0.00067 0.00002 0.00052
Sb1 -0.00142 0.00308 -0.00167
Ta1 -0.00194 0.00295 0.00190
Bi1 -0.01077 -0.00549 0.00260
Bi2 0.00232 -0.00023 0.00332
Bi3 -0.00187 0.00371 0.00101
Bi4 0.00080 0.05061 -0.01733
Bi5 0.01186 0.00604 -0.00678
Bi6 -0.02706 0.04449 -0.00807

F24 moved by 0.00577 -0.01385 0.00000; energy -123250.384463
F1 0.00035 0.00176 0.00020
F2 -0.01832 -0.00800 0.00758
F3 0.00941 -0.00652 0.00126
F4 0.00005 -0.00063 0.00019
F5 0.00027 0.00072 0.00104
F6 0.00025 -0.01522 -0.00603
F7 0.00139 -0.00181 0.00052
F8 -0.00109 -0.00091 -0.00047
F9 -0.00013 -0.00019 0.00190
F10 -0.00009 0.00225 -0.00209
F11 0.00057 -0.00054 -0.00057
F12 0.00031 -0.00030 0.00085
F13 0.00071 -0.00077 -0.00070
F14 -0.00058 0.00061 0.00138
F15 -0.00015 -0.00024 -0.00020
F16 0.00404 -0.00474 0.01187
F17 0.00535 -0.01139 0.00159
F18 -0.00141 0.00085 0.00000
F19 -0.00111 -0.00249 0.00003
F20 -0.00143 0.00284 0.00084
F21 0.00100 -0.01194 0.00352
F22 -0.00053 0.00015 0.00080
F23 0.00090 -0.00019 0.00084
F24 -0.04961 0.18440 -0.04756
F25 -0.00037 -0.01551 -0.00678
F26 -0.00025 -0.00039 0.00209
F27 0.00090 -0.00085 0.00063
F28 0.00315 -0.00510 0.01192
F29 0.00113 0.00190 -0.00006
F30 0.00085 -0.00020 -0.00120
F31 0.00037 0.00261 -0.00083
F32 0.00011 -0.00250 -0.00057
F33 -0.00070 0.00188 -0.00070
F34 -0.00515 -0.00535 0.00281
F35 -0.00005 0.00146 -0.00226
F36 -0.00097 -0.00246 -0.00124
F37 -0.00029 0.00513 -0.00118
F38 -0.00091 0.00128 -0.00009
F39 0.02563 -0.00499 -0.00440
F40 0.00071 -0.00002 -0.00036
Sb1 0.00147 -0.00275 0.00144
Ta1 0.00132 -0.00250 -0.00201
Bi1 0.01084 0.00549 -0.00276
Bi2 -0.00195 0.00025 -0.00311
Bi3 0.00163 -0.00365 -0.00090
Bi4 0.00046 -0.05959 0.02049
Bi5 -0.01204 -0.00602 0.00679
Bi6 0.02382 -0.03578 0.00544

F24 moved by -0.00148 -0.00222 0.01476; energy -123250.385394
F1 0.00036 0.00033 0.00047
F2 -0.01026 -0.00751 0.00402
F3 0.00189 -0.00011 -0.00192
F4 0.00001 -0.00018 0.00038
F5 0.00011 0.00035 0.00086
F6 -0.00019 0.00156 -0.00282
F7 0.00063 -0.00051 0.00016
F8 -0.00030 -0.00027 0.00000
F9 0.00063 0.00009 0.00277
F10 -0.00222 0.00303 0.00770
F11 0.00012 0.00012 0.00019
F12 -0.00043 -0.00032 0.00108
F13 0.00013 0.00026 0.00015
F14 -0.00027 0.00024 0.00096
F15 0.00004 -0.00002 0.00035
F16 0.00503 -0.00823 0.00964
F17 0.00225 -0.00515 0.00039
F18 -0.00019 0.00049 0.00040
F19 -0.00038 -0.00101 0.00013
F20 -0.00011 -0.00072 0.00174
F21 0.00023 -0.00421 0.00079
F22 -0.00035 -0.00006 0.00056
F23 -0.00096 -0.00033 0.00136
F24 -0.01286 0.06929 -0.05691
F25 0.00012 0.00206 -0.00322
F26 -0.00010 -0.00017 0.00154
F27 0.00053 -0.00035 0.00052
F28 0.00510 -0.00850 0.00992
F29 0.00012 0.00052 -0.00075
F30 0.00026 0.00008 -0.00034
F31 0.00197 0.00145 -0.00089
F32 -0.00012 -0.00071 -0.00056
F33 0.00160 0.00164 0.00076
F34 -0.00255 -0.00616 0.00062
F35 -0.00151 0.00222 0.00540
F36 -0.00063 -0.00099 -0.00117
F37 -0.00037 0.00188 -0.00064
F38 -0.00013 0.00070 0.00057
F39 0.00604 0.00058 -0.00326
F40 0.00040 0.00009 0.00004
Sb1 -0.00087 -0.00175 -0.00127
Ta1 0.00035 -0.00201 -0.00924
Bi1 0.00608 0.00229 -0.00131
Bi2 -0.00062 0.00041 -0.00305
Bi3 0.00059 -0.00211 -0.00606
Bi4 -0.00212 -0.02615 0.02179
Bi5 -0.00301 -0.00233 0.00456
Bi6 0.00585 -0.00976 0.01358

F24 moved by 0.00148 0.00222 -0.01476; energy -123250.385394
F1 -0.00060 -0.00009 -0.00053
F2 0.01053 0.00753 -0.00417
F3 -0.00193 0.00015 0.00213
F4 -0.00010 0.00013 -0.00026
F5 -0.00012 -0.00028 -0.00083
F6 0.00044 -0.00172 0.00304
F7 -0.00058 0.00053 -0.00007
F8 0.00031 -0.00004 -0.00001
F9 -0.00070 0.00014 -0.00278
F10 0.00206 -0.00306 -0.00767
F11 -0.00002 -0.00038 0.00007
F12 0.00127 0.00037 -0.00134
F13 -0.00012 -0.00042 -0.00025
F14 0.00041 -0.00017 -0.00094
F15 -0.00016 -0.00019 -0.00068
F16 -0.00477 0.00792 -0.00903
F17 -0.00236 0.00508 -0.00039
F18 0.00013 -0.00059 -0.00049
F19 0.00052 0.00102 -0.00011
F20 0.00030 0.00054 -0.00167
F21 -0.00029 0.00409 -0.00079
F22 0.00035 0.00001 -0.00064
F23 0.00032 0.00021 -0.00129
F24 0.01285 -0.06879 0.05689
F25 -0.00003 -0.00191 0.00328
F26 0.00024 0.00036 -0.00149
F27 -0.00059 0.00036 -0.00052
F28 -0.00518 0.00857 -0.01034
F29 -0.00022 -0.00035 0.00085
F30 -0.00047 -0.00001 0.00041
F31 -0.00193 -0.00155 0.00080
F32 0.00034 0.00065 0.00082
F33 -0.00157 -0.00156 -0.00076
F34 0.00233 0.00588 -0.00062
F35 0.00153 -0.00228 -0.00557
F36 0.00065 0.00103 0.00106
F37 0.00035 -0.00199 0.00065
F38 0.00001 -0.00061 -0.00070
F39 -0.00604 -0.00048 0.00321
F40 -0.00035 -0.00009 0.00012
Sb1 0.00091 0.00203 0.00100
Ta1 -0.00098 0.00236 0.00903
Bi1 -0.00612 -0.00235 0.00112
Bi2 0.00098 -0.00038 0.00327
Bi3 -0.00080 0.00223 0.00620
Bi4 0.00245 0.02511 -0.02170
Bi5 0.00298 0.00240 -0.00462
Bi6 -0.00636 0.01065 -0.01374

F25 moved by 0.01500 0.00000 0.00000; energy -123250.385576
F1 -0.00011 0.00017 0.00005
F2 0.00194 0.00023 -0.00050
F3 -0.00039 -0.00047 -0.00005
F4 0.00012 -0.00009 0.00016
F5 0.00009 0.00007 0.00009
F6 0.00039 -0.00032 0.00032
F7 -0.00054 0.00097 0.00036
F8 0.00009 0.00008 -0.00006
F9 0.00011 0.00014 0.00004
F10 -0.00012 -0.00024 -0.00023
F11 0.00015 -0.00046 0.00034
F12 0.00030 -0.00003 -0.00009
F13 0.00003 -0.00056 -0.00133
F14 0.00025 0.00051 0.00028
F15 -0.00008 -0.00003 0.00009
F16 -0.00110 -0.00004 -0.00006
F17 -0.00193 -0.00078 0.00421
F18 0.00013 0.00001 0.00001
F19 0.00327 0.00231 0.00202
F20 -0.00005 0.00006 -0.00009
F21 0.00316 -0.00419 0.00006
F22 0.00032 -0.00002 -0.00010
F23 0.00004 0.00001 -0.00009
F24 -0.00206 -0.00060 -0.00023
F25 -0.04054 -0.01301 -0.04664
F26 -0.00012 0.00012 0.00016
F27 0.00024 0.00010 0.00043
F28 -0.00009 -0.00063 -0.00041
F29 0.00126 0.00018 -0.00015
F30 0.00101 0.00030 0.00008
F31 0.00633 -0.00238 -0.00039
F32 0.00146 -0.00028 -0.00001
F33 0.00013 0.00032 0.00016
F34 0.00032 -0.00176 -0.00856
F35 0.00076 0.00266 -0.00315
F36 0.00141 0.00313 -0.00052
F37 0.00042 0.00113 -0.00042
F38 -0.00038 -0.00052 0.00117
F39 0.01459 0.00506 0.00409
F40 -0.00017 0.00004 0.00013
Sb1 -0.00009 -0.00053 -0.00051
Ta1 -0.00031 0.00066 -0.00024
Bi1 -0.00250 -0.00689 -0.00202
Bi2 -0.00085 -0.00018 -0.00045
Bi3 0.00226 0.00102 0.00107
Bi4 0.02438 0.01220 0.04764
Bi5 -0.01271 -0.00086 0.00306
Bi6 -0.00089 0.00349 0.00028

F25 moved by -0.01500 0.00000 0.00000; energy -123250.385571
F1 -0.00013 0.00005 -0.00011
F2 -0.00186 -0.00037 0.00040
F3 0.00036 0.00058 0.00022
F4 -0.00020 0.00005 -0.00004
F5 -0.00010 0.00000 -0.00007
F6 -0.00018 0.00020 -0.00015
F7 0.00060 -0.00095 -0.00027
F8 -0.00007 -0.00038 0.00005
F9 -0.00019 0.00009 -0.00006
F10 0.00005 0.00017 0.00009
F11 -0.00004 0.00020 -0.00008
F12 0.00055 0.00008 -0.00016
F13 -0.00002 0.00040 0.00120
F14 -0.00012 -0.00043 -0.00027
F15 -0.00005 -0.00018 -0.00042
F16 0.00112 -0.00006 0.00027
F17 0.00182 0.00060 -0.00416
F18 -0.00020 -0.00011 -0.00008
F19 -0.00325 -0.00236 -0.00207
F20 0.00023 -0.00024 0.00016
F21 -0.00311 0.00402 -0.00009
F22 -0.00031 -0.00003 0.00002
F23 -0.00070 -0.00013 0.00015
F24 0.00217 0.00036 0.00018
F25 0.04150 0.01329 0.04774
F26 0.00028 0.00007 -0.00011
F27 -0.00030 -0.00009 -0.00042
F28 0.00023 0.00046 0.00042
F29 -0.00134 0.00000 0.00028
F30 -0.00124 -0.00024 -0.00003
F31 -0.00649 0.00237 0.00028
F32 -0.00123 0.00020 0.00027
F33 -0.00010 -0.00024 -0.00013
F34 -0.00047 0.00163 0.00873
F35 -0.00081 -0.00263 0.00309
F36 -0.00141 -0.00313 0.00041
F37 -0.00045 -0.00119 0.00041
F38 0.00027 0.00062 -0.00133
F39 -0.01420 -0.00484 -0.00392
F40 0.00024 -0.00003 0.00004
Sb1 0.00013 0.00080 0.00020
Ta1 -0.00029 -0.00029 0.00003
Bi1 0.00252 0.00685 0.00186
Bi2 0.00121 0.00022 0.00068
Bi3 -0.00249 -0.00091 -0.00090
Bi4 -0.02528 -0.01216 -0.04888
Bi5 0.01263 0.00095 -0.00311
Bi6 0.00061 -0.00321 -0.00038

F25 moved by -0.00577 0.01385 0.00000; energy -123250.385581
F1 -0.00015 0.00031 0.00001
F2 0.00100 0.00078 -0.00048
F3 -0.00076 0.00120 -0.00004
F4 -0.00006 -0.00011 0.00006
F5 -0.00005 0.00011 0.00008
F6 -0.00033 0.00115 -0.00010
F7 0.00088 0.00383 0.00200
F8 0.00011 -0.00032 0.00005
F9 0.00009 0.00026 0.00033
F10 -0.00006 0.00038 0.00067
F11 -0.00008 0.00028 -0.00003
F12 0.00027 0.00010 -0.00004
F13 -0.00044 -0.00063 0.00130
F14 0.00043 0.00040 0.00028
F15 0.00002 -0.00009 0.00009
F16 0.00041 -0.00110 -0.00012
F17 -0.00194 -0.00017 -0.00877
F18 0.00001 -0.00002 0.00005
F19 0.00119 -0.00012 0.00036
F20 0.00000 0.00031 -0.00014
F21 -0.00418 0.00456 -0.00032
F22 -0.00029 -0.00007 0.00015
F23 -0.00004 -0.00011 -0.00011
F24 -0.00077 0.01499 0.00407
F25 0.00364 -0.04172 -0.04501
F26 0.00017 -0.00008 0.00015
F27 -0.00014 -0.00011 -0.00011
F28 -0.00012 0.00104 0.00004
F29 -0.00042 0.00023 0.00032
F30 -0.00058 -0.00031 -0.00039
F31 -0.00558 0.00147 0.00006
F32 -0.00022 -0.00060 0.00001
F33 0.00024 0.00025 0.00018
F34 0.00018 -0.00219 0.00401
F35 0.00216 0.00184 -0.00325
F36 0.00235 0.00253 -0.00051
F37 -0.00049 0.00184 -0.00045
F38 -0.00047 -0.00014 -0.00118
F39 0.00016 -0.00220 -0.00023
F40 0.00023 0.00017 0.00002
Sb1 -0.00057 -0.00021 -0.00051
Ta1 -0.00012 -0.00111 -0.00103
Bi1 -0.00538 -0.00505 -0.00204
Bi2 0.00053 0.00015 0.00003
Bi3 -0.00020 0.00258 0.00127
Bi4 0.00179 0.02684 0.04606
Bi5 0.00353 0.00069 0.00017
Bi6 0.00393 -0.01178 0.00303

F25 moved by 0.00577 -0.01385 0.00000; energy -123250.385576
F1 -0.00009 -0.00008 -0.00007
F2 -0.00089 -0.00091 0.00037
F3 0.00072 -0.00109 0.00021
F4 -0.00002 0.00007 0.00006
F5 0.00004 -0.00005 -0.00005
F6 0.00054 -0.00124 0.00029
F7 -0.00082 -0.00393 -0.00199
F8 -0.00010 0.00002 -0.00005
F9 -0.00016 -0.00003 -0.00034
F10 -0.00001 -0.00046 -0.00081
F11 0.00019 -0.00054 0.00029
F12 0.00057 -0.00005 -0.00022
F13 0.00046 0.00048 -0.00143
F14 -0.00030 -0.00033 -0.00027
F15 -0.00014 -0.00012 -0.00042
F16 -0.00038 0.00099 0.00033
F17 0.00191 0.00001 0.00898
F18 -0.00008 -0.00007 -0.00013
F19 -0.00106 0.00014 -0.00033
F20 0.00019 -0.00050 0.00021
F21 0.00426 -0.00472 0.00029
F22 0.00031 0.00002 -0.00023
F23 -0.00062 0.00000 0.00017
F24 0.00089 -0.01475 -0.00390
F25 -0.00365 0.04266 0.04617
F26 -0.00002 0.00027 -0.00011
F27 0.00008 0.00013 0.00012
F28 0.00026 -0.00121 -0.00005
F29 0.00032 -0.00007 -0.00020
F30 0.00036 0.00038 0.00045
F31 0.00541 -0.00153 -0.00017
F32 0.00044 0.00053 0.00025
F33 -0.00020 -0.00017 -0.00014
F34 -0.00033 0.00197 -0.00398
F35 -0.00217 -0.00183 0.00319
F36 -0.00237 -0.00251 0.00041
F37 0.00046 -0.00193 0.00045
F38 0.00033 0.00023 0.00103
F39 -0.00022 0.00221 0.00020
F40 -0.00017 -0.00016 0.00014
Sb1 0.00060 0.00048 0.00020
Ta1 -0.00049 0.00150 0.00081
Bi1 0.00540 0.00502 0.00188
Bi2 -0.00018 -0.00012 0.00020
Bi3 0.00000 -0.00250 -0.00110
Bi4 -0.00168 -0.02749 -0.04737
Bi5 -0.00351 -0.00059 -0.00027
Bi6 -0.00419 0.01196 -0.00308

F25 moved by -0.00148 -0.00222 0.01476; energy -123250.383872
F1 -0.00026 0.00010 0.00039
F2 0.00086 0.00022 -0.00094
F3 0.00017 -0.00018 -0.00102
F4 0.00011 -0.00021 0.00058
F5 -0.00002 0.00001 0.00050
F6 0.00056 -0.00032 -0.00093
F7 0.00089 0.00320 0.00000
F8 0.00003 -0.00069 0.00058
F9 0.00032 0.00027 0.00098
F10 0.00015 0.00074 0.00176
F11 0.00012 -0.00089 0.00123
F12 -0.00002 0.00006 0.00039
F13 -0.00249 0.00033 0.00546
F14 0.00021 0.00028 0.00030
F15 0.00016 0.00020 0.00116
F16 0.00111 0.00155 0.00038
F17 0.00345 -0.00113 0.00615
F18 -0.00012 -0.00017 0.00044
F19 0.00272 0.00212 0.00002
F20 0.00060 -0.00218 0.00138
F21 -0.00026 0.00119 -0.00175
F22 -0.00037 -0.00018 0.00106
F23 -0.00244 -0.00039 0.00129
F24 -0.00047 0.00436 -0.00303
F25 -0.04263 -0.06232 -0.28873
F26 0.00019 0.00028 0.00296
F27 0.00011 0.00020 0.00113
F28 0.00012 -0.00029 -0.00106
F29 -0.00041 0.00035 -0.00094
F30 -0.00030 0.00002 -0.00100
F31 0.00123 0.00022 -0.00182
F32 -0.00015 0.00006 -0.00093
F33 0.00005 0.00007 0.00026
F34 -0.00211 0.00258 0.00593
F35 -0.00393 -0.00591 0.00480
F36 -0.00110 -0.00164 -0.00207
F37 -0.00005 0.00076 -0.00085
F38 0.00127 -0.00190 0.00503
F39 0.00433 0.00129 -0.00299
F40 -0.00050 -0.00017 0.00066
Sb1 0.00030 0.00057 -0.00323
Ta1 -0.00058 0.00113 -0.00523
Bi1 -0.00420 -0.00639 0.00446
Bi2 0.00114 0.00034 -0.00372
Bi3 0.00360 0.00575 -0.01734
Bi4 0.04094 0.05992 0.27448
Bi5 -0.00176 -0.00123 0.00678
Bi6 -0.00068 -0.00191 0.00698

F25 moved by 0.00148 0.00222 -0.01476; energy -123250.383953
F1 0.00002 0.00013 -0.00045
F2 -0.00076 -0.00034 0.00083
F3 -0.00021 0.00028 0.00117
F4 -0.00019 0.00016 -0.00045
F5 0.00000 0.00006 -0.00046
F6 -0.00034 0.00020 0.00108
F7 -0.00083 -0.00318 0.00012
F8 -0.00002 0.00038 -0.00059
F9 -0.00039 -0.00004 -0.00097
F10 -0.00022 -0.00080 -0.00189
F11 0.00000 0.00061 -0.00096
F12 0.00085 -0.00001 -0.00064
F13 0.00260 -0.00053 -0.00572
F14 -0.00007 -0.00019 -0.00027
F15 -0.00028 -0.00041 -0.00147
F16 -0.00115 -0.00175 -0.00038
F17 -0.00335 0.00072 -0.00593
F18 0.00005 0.00007 -0.00051
F19 -0.00258 -0.00210 0.00004
F20 -0.00041 0.00201 -0.00131
F21 0.00015 -0.00118 0.00170
F22 0.00037 0.00013 -0.00114
F23 0.00181 0.00029 -0.00123
F24 0.00053 -0.00442 0.00287
F25 0.03839 0.05607 0.27076
F26 -0.00003 -0.00009 -0.00291
F27 -0.00018 -0.00019 -0.00113
F28 0.00002 0.00014 0.00107
F29 0.00031 -0.00018 0.00103
F30 0.00009 0.00006 0.00106
F31 -0.00114 -0.00036 0.00170
F32 0.00037 -0.00014 0.00117
F33 -0.00002 0.00000 -0.00025
F34 0.00167 -0.00269 -0.00573
F35 0.00399 0.00606 -0.00486
F36 0.00113 0.00172 0.00193
F37 0.00002 -0.00083 0.00085
F38 -0.00147 0.00205 -0.00532
F39 -0.00422 -0.00125 0.00284
F40 0.00055 0.00018 -0.00050
Sb1 -0.00025 -0.00028 0.00294
Ta1 -0.00006 -0.00073 0.00497
Bi1 0.00411 0.00619 -0.00475
Bi2 -0.00076 -0.00031 0.00392
Bi3 -0.00387 -0.00573 0.01763
Bi4 -0.03647 -0.05309 -0.25613
Bi5 0.00169 0.00130 -0.00678
Bi6 0.00042 0.00210 -0.00697

F26 moved by 0.01500 0.00000 0.00000; energy -123250.385602
F1 0.00024 0.00128 -0.00036
F2 0.00021 -0.00001 -0.00005
F3 -0.00008 -0.00002 0.00008
F4 0.00132 -0.00031 -0.00002
F5 0.00130 0.00012 -0.00015
F6 0.00019 -0.00007 0.00013
F7 -0.00019 0.00003 0.00007
F8 0.00257 0.00212 0.00149
F9 0.00020 -0.00008 0.00008
F10 -0.00013 -0.00050 -0.00052
F11 0.00260 -0.00419 0.00054
F12 -0.00011 -0.00039 -0.00015
F13 -0.00219 -0.00074 0.00424
F14 0.00018 0.00031 0.00015
F15 0.00086 0.00205 -0.00028
F16 0.00104 0.00308 -0.00350
F17 -0.00001 -0.00054 -0.00134
F18 0.00124 0.00027 -0.00031
F19 0.00012 0.00027 -0.00009
F20 -0.00189 -0.00181 -0.00007
F21 0.00004 -0.00032 0.00015
F22 0.00550 -0.00185 -0.00032
F23 0.01432 0.00526 0.00436
F24 -0.00015 0.00019 -0.00016
F25 -0.00015 0.00007 0.00017
F26 -0.03723 -0.01340 -0.04259
F27 0.00108 0.00027 0.00004
F28 0.00001 -0.00023 -0.00016
F29 0.00006 0.00012 0.00013
F30 0.00017 0.00010 0.00045
F31 0.00033 -0.00004 -0.00016
F32 0.00027 -0.00009 0.00021
F33 0.00020 0.00058 0.00031
F34 -0.00033 -0.00069 0.00145
F35 -0.00124 -0.00001 -0.00019
F36 -0.00002 0.00008 0.00007
F37 0.00001 0.00000 0.00007
F38 0.00075 -0.00181 -0.00903
F39 0.00039 0.00008 -0.00017
F40 -0.00041 0.00102 0.00048
Sb1 -0.00184 -0.00575 -0.00171
Ta1 -0.00117 0.00471 -0.00019
Bi1 -0.00003 -0.00073 -0.00018
Bi2 -0.01253 -0.00079 0.00292
Bi3 0.02311 0.01109 0.04341
Bi4 0.00249 0.00101 0.00117
Bi5 -0.00109 -0.00015 -0.00050
Bi6 -0.00013 0.00045 0.00000

F26 moved by -0.01500 0.00000 0.00000; energy -123250.385595
F1 -0.00049 -0.00103 0.00030
F2 -0.00013 -0.00012 -0.00006
F3 0.00005 0.00012 0.00009
F4 -0.00140 0.00025 0.00015
F5 -0.00130 -0.00005 0.00021
F6 0.00002 -0.00004 0.00003
F7 0.00025 -0.00001 0.00001
F8 -0.00264 -0.00247 -0.00155
F9 -0.00028 0.00030 -0.00009
F10 0.00007 0.00043 0.00039
F11 -0.00241 0.00381 -0.00026
F12 0.00095 0.00044 -0.00010
F13 0.00217 0.00052 -0.00432
F14 -0.00005 -0.00023 -0.00013
F15 -0.00099 -0.00229 -0.00003
F16 -0.00099 -0.00311 0.00367
F17 -0.00007 0.00041 0.00135
F18 -0.00133 -0.00037 0.00024
F19 0.00001 -0.00026 0.00011
F20 0.00209 0.00155 0.00011
F21 -0.00011 0.00026 -0.00019
F22 -0.00562 0.00189 0.00025
F23 -0.01460 -0.00518 -0.00410
F24 0.00025 -0.00035 0.00014
F25 0.00025 0.00002 -0.00003
F26 0.03820 0.01383 0.04382
F27 -0.00115 -0.00027 -0.00005
F28 0.00013 0.00007 0.00017
F29 -0.00016 0.00005 -0.00003
F30 -0.00038 -0.00003 -0.00039
F31 -0.00033 -0.00007 0.00004
F32 -0.00004 0.00002 0.00005
F33 -0.00017 -0.00050 -0.00029
F34 0.00023 0.00054 -0.00148
F35 0.00117 -0.00003 0.00016
F36 0.00003 -0.00003 -0.00020
F37 -0.00003 -0.00008 -0.00007
F38 -0.00093 0.00193 0.00909
F39 -0.00039 -0.00005 0.00016
F40 0.00047 -0.00101 -0.00031
Sb1 0.00190 0.00604 0.00141
Ta1 0.00054 -0.00425 -0.00009
Bi1 0.00003 0.00065 0.00001
Bi2 0.01286 0.00083 -0.00269
Bi3 -0.02424 -0.01136 -0.04470
Bi4 -0.00248 -0.00068 -0.00122
Bi5 0.00105 0.00023 0.00044
Bi6 -0.00013 -0.00025 -0.00005

F26 moved by -0.00577 0.01385 0.00000; energy -123250.385582
F1 -0.00046 0.00176 -0.00038
F2 0.00009 -0.00004 0.00001
F3 -0.00013 0.00017 0.00018
F4 -0.00038 -0.00049 -0.00004
F5 -0.00038 0.00020 0.00029
F6 0.00008 0.00004 0.00012
F7 0.00024 0.00018 -0.00006
F8 0.00111 -0.00020 0.00034
F9 -0.00033 0.00138 0.00014
F10 -0.00025 0.00098 -0.00007
F11 -0.00342 0.00585 -0.00094
F12 -0.00032 0.00092 -0.00012
F13 -0.00186 -0.00018 -0.00939
F14 0.00024 0.00024 0.00012
F15 0.00163 0.00159 -0.00027
F16 0.00249 0.00190 -0.00335
F17 -0.00052 -0.00055 0.00153
F18 0.00093 0.00072 -0.00037
F19 0.00017 -0.00020 0.00005
F20 -0.00093 0.01510 0.00429
F21 -0.00015 0.00029 -0.00012
F22 -0.00464 0.00114 0.00006
F23 -0.00036 -0.00243 -0.00023
F24 -0.00002 0.00023 -0.00015
F25 0.00015 -0.00013 0.00018
F26 0.00193 -0.04234 -0.05050
F27 -0.00051 -0.00034 -0.00039
F28 0.00004 0.00020 0.00044
F29 -0.00009 0.00015 0.00008
F30 -0.00023 -0.00008 -0.00012
F31 -0.00028 -0.00010 0.00012
F32 0.00008 -0.00012 0.00012
F33 0.00044 0.00043 0.00029
F34 -0.00052 -0.00024 -0.00134
F35 0.00045 -0.00116 -0.00023
F36 0.00007 0.00003 0.00010
F37 -0.00004 0.00015 0.00001
F38 0.00005 -0.00209 0.00403
F39 0.00026 -0.00006 -0.00016
F40 0.00125 0.00332 0.00167
Sb1 -0.00481 -0.00408 -0.00163
Ta1 0.00418 -0.01391 0.00314
Bi1 -0.00062 -0.00035 -0.00023
Bi2 0.00375 0.00064 0.00028
Bi3 0.00106 0.02937 0.05216
Bi4 0.00000 0.00290 0.00084
Bi5 0.00033 0.00017 -0.00002
Bi6 0.00012 -0.00091 -0.00050

F26 moved by 0.00577 -0.01385 0.00000; energy -123250.385576
F1 0.00022 -0.00154 0.00032
F2 0.00000 -0.00009 -0.00012
F3 0.00010 -0.00007 -0.00002
F4 0.00030 0.00044 0.00017
F5 0.00037 -0.00013 -0.00025
F6 0.00013 -0.00015 0.00004
F7 -0.00019 -0.00016 0.00014
F8 -0.00110 -0.00009 -0.00034
F9 0.00025 -0.00114 -0.00013
F10 0.00018 -0.00106 -0.00008
F11 0.00365 -0.00620 0.00121
F12 0.00115 -0.00086 -0.00013
F13 0.00192 -0.00001 0.00948
F14 -0.00010 -0.00016 -0.00010
F15 -0.00177 -0.00182 -0.00004
F16 -0.00239 -0.00197 0.00353
F17 0.00044 0.00044 -0.00153
F18 -0.00099 -0.00081 0.00029
F19 -0.00004 0.00021 -0.00003
F20 0.00114 -0.01487 -0.00402
F21 0.00008 -0.00035 0.00008
F22 0.00451 -0.00114 -0.00013
F23 -0.00036 0.00230 0.00027
F24 0.00012 -0.00040 0.00013
F25 -0.00005 0.00022 -0.00005
F26 -0.00195 0.04342 0.05143
F27 0.00044 0.00034 0.00040
F28 0.00009 -0.00037 -0.00043
F29 0.00000 0.00001 0.00002
F30 0.00002 0.00015 0.00018
F31 0.00028 -0.00001 -0.00024
F32 0.00014 0.00005 0.00014
F33 -0.00041 -0.00036 -0.00027
F34 0.00040 0.00008 0.00132
F35 -0.00051 0.00112 0.00020
F36 -0.00006 0.00001 -0.00023
F37 0.00002 -0.00024 -0.00001
F38 -0.00022 0.00212 -0.00413
F39 -0.00025 0.00010 0.00014
F40 -0.00120 -0.00341 -0.00156
Sb1 0.00486 0.00438 0.00133
Ta1 -0.00478 0.01425 -0.00336
Bi1 0.00062 0.00028 0.00006
Bi2 -0.00334 -0.00059 -0.00010
Bi3 -0.00111 -0.03029 -0.05314
Bi4 0.00005 -0.00260 -0.00090
Bi5 -0.00038 -0.00009 -0.00003
Bi6 -0.00039 0.00113 0.00045

F26 moved by -0.00148 -0.00222 0.01476; energy -123250.383810
F1 -0.00016 0.00095 -0.00092
F2 0.00006 -0.00020 0.00035
F3 -0.00024 0.00012 0.00066
F4 -0.00034 0.00010 -0.00097
F5 -0.00042 0.00032 -0.00098
F6 0.00006 -0.00007 0.00056
F7 -0.00058 -0.00022 0.00064
F8 0.00207 0.00167 -0.00029
F9 -0.00003 -0.00017 -0.00126
F10 -0.00003 -0.00095 -0.00208
F11 -0.00042 0.00176 -0.00163
F12 0.00095 -0.00013 -0.00111
F13 0.00353 -0.00098 0.00638
F14 0.00004 0.00001 0.00013
F15 -0.00074 -0.00113 -0.00227
F16 -0.00441 -0.00651 0.00550
F17 -0.00251 0.00054 0.00568
F18 0.00096 0.00023 -0.00099
F19 0.00008 -0.00061 0.00058
F20 -0.00045 0.00404 -0.00338
F21 -0.00003 -0.00046 0.00112
F22 0.00113 0.00026 -0.00168
F23 0.00409 0.00123 -0.00295
F24 0.00054 -0.00219 0.00130
F25 0.00020 0.00027 0.00302
F26 -0.03877 -0.06638 -0.29747
F27 -0.00026 -0.00003 -0.00106
F28 0.00017 0.00015 0.00116
F29 -0.00005 0.00005 0.00052
F30 0.00009 0.00021 0.00121
F31 -0.00030 -0.00021 0.00103
F32 0.00028 -0.00019 0.00067
F33 0.00013 0.00017 0.00017
F34 0.00152 -0.00223 0.00571
F35 0.00092 0.00148 -0.00002
F36 0.00021 0.00034 0.00116
F37 -0.00013 -0.00009 0.00041
F38 -0.00255 0.00290 0.00563
F39 -0.00214 -0.00033 0.00131
F40 0.00108 0.00272 -0.00013
Sb1 -0.00330 -0.00459 0.00451
Ta1 -0.00060 -0.00205 0.00835
Bi1 0.00041 0.00054 -0.00296
Bi2 -0.00121 -0.00131 0.00708
Bi3 0.03675 0.06389 0.28291
Bi4 0.00361 0.00564 -0.01792
Bi5 0.00085 0.00035 -0.00384
Bi6 -0.00015 0.00115 -0.00386

F26 moved by 0.00148 0.00222 -0.01476; energy -123250.383895
F1 -0.00008 -0.00070 0.00086
F2 0.00004 0.00006 -0.00046
F3 0.00021 -0.00001 -0.00049
F4 0.00025 -0.00015 0.00108
F5 0.00039 -0.00025 0.00099
F6 0.00015 -0.00003 -0.00039
F7 0.00062 0.00023 -0.00056
F8 -0.00204 -0.00196 0.00032
F9 -0.00004 0.00038 0.00122
F10 -0.00004 0.00088 0.00195
F11 0.00048 -0.00195 0.00188
F12 -0.00010 0.00018 0.00084
F13 -0.00333 0.00052 -0.00627
F14 0.00010 0.00006 -0.00013
F15 0.00064 0.00095 0.00193
F16 0.00459 0.00661 -0.00532
F17 0.00253 -0.00072 -0.00582
F18 -0.00102 -0.00032 0.00092
F19 0.00005 0.00061 -0.00056
F20 0.00060 -0.00410 0.00330
F21 -0.00003 0.00039 -0.00115
F22 -0.00104 -0.00033 0.00159
F23 -0.00464 -0.00134 0.00287
F24 -0.00044 0.00204 -0.00132
F25 -0.00010 -0.00017 -0.00288
F26 0.03491 0.05983 0.27886
F27 0.00021 0.00004 0.00107
F28 -0.00003 -0.00032 -0.00115
F29 -0.00005 0.00012 -0.00040
F30 -0.00031 -0.00014 -0.00114
F31 0.00030 0.00009 -0.00114
F32 -0.00006 0.00012 -0.00041
F33 -0.00009 -0.00008 -0.00013
F34 -0.00172 0.00214 -0.00588
F35 -0.00105 -0.00161 -0.00022
F36 -0.00020 -0.00030 -0.00128
F37 0.00010 0.00001 -0.00041
F38 0.00207 -0.00276 -0.00558
F39 0.00217 0.00037 -0.00133
F40 -0.00101 -0.00269 0.00033
Sb1 0.00326 0.00475 -0.00490
Ta1 -0.00002 0.00239 -0.00850
Bi1 -0.00040 -0.00059 0.00281
Bi2 0.00156 0.00133 -0.00680
Bi3 -0.03287 -0.05691 -0.26378
Bi4 -0.00363 -0.00539 0.01798
Bi5 -0.00087 -0.00028 0.00376
Bi6 -0.00013 -0.00092 0.00378

F27 moved by 0.01500 0.00000 0.00000; energy -123250.385340
F1 -0.00201 -0.00110 -0.00079
F2 -0.00044 -0.00020 0.00013
F3 0.00019 0.00023 0.00012
F4 -0.00191 -0.00027 0.00279
F5 -0.00147 0.00045 0.00075
F6 0.00008 0.00024 0.00031
F7 0.00015 -0.00001 0.00012
F8 0.00282 -0.00426 0.00002
F9 -0.00038 -0.00021 -0.00021
F10 0.00060 0.00050 -0.00011
F11 0.00037 0.00372 -0.00144
F12 0.00124 0.00083 -0.00012
F13 0.00036 0.00021 -0.00015
F14 -0.00002 -0.00015 -0.00001
F15 0.00022 -0.00048 0.00011
F16 0.00882 -0.00473 0.00314
F17 0.00261 0.00133 0.00232
F18 -0.00072 -0.00051 0.00000
F19 0.00021 -0.00031 0.00030
F20 0.00105 -0.00020 0.00028
F21 -0.00011 0.00016 0.00017
F22 0.00622 0.00443 0.00779
F23 0.00543 -0.00111 -0.00999
F24 0.00043 -0.00093 0.00047
F25 0.00032 0.00004 0.00024
F26 0.00119 0.00004 -0.00011
F27 -0.07192 -0.02947 -0.09672
F28 0.00012 -0.00006 0.00026
F29 0.00065 0.00236 -0.00317
F30 -0.00031 0.00008 0.00035
F31 0.00014 -0.00008 -0.00012
F32 0.00007 -0.00064 -0.00127
F33 -0.00028 -0.00075 -0.00061
F34 0.00148 0.00002 -0.00016
F35 0.00049 -0.00005 -0.00029
F36 0.00009 0.00005 -0.00002
F37 -0.00020 0.00013 -0.00013
F38 0.00118 -0.00017 0.00051
F39 -0.00121 -0.00094 0.00222
F40 0.00052 -0.00020 -0.00001
Sb1 -0.00024 0.00358 0.00032
Ta1 -0.00095 -0.00331 0.00097
Bi1 0.00000 0.00049 -0.00054
Bi2 0.05462 0.03005 0.09750
Bi3 -0.00692 -0.00019 0.00061
Bi4 -0.00529 0.00036 -0.00514
Bi5 0.00276 0.00124 0.00029
Bi6 -0.00018 -0.00014 -0.00102

F27 moved by -0.01500 0.00000 0.00000; energy -123250.385336
F1 0.00176 0.00128 0.00070
F2 0.00053 0.00007 -0.00024
F3 -0.00022 -0.00012 0.00005
F4 0.00179 0.00014 -0.00264
F5 0.00145 -0.00041 -0.00074
F6 0.00013 -0.00035 -0.00015
F7 -0.00010 0.00003 -0.00004
F8 -0.00272 0.00385 -0.00002
F9 0.00032 0.00044 0.00021
F10 -0.00067 -0.00057 -0.00003
F11 -0.00026 -0.00401 0.00172
F12 -0.00040 -0.00078 -0.00014
F13 -0.00035 -0.00036 0.00005
F14 0.00015 0.00022 0.00002
F15 -0.00034 0.00027 -0.00043
F16 -0.00909 0.00487 -0.00299
F17 -0.00276 -0.00151 -0.00236
F18 0.00066 0.00041 -0.00007
F19 -0.00008 0.00033 -0.00028
F20 -0.00085 0.00002 -0.00020
F21 0.00005 -0.00022 -0.00021
F22 -0.00590 -0.00429 -0.00767
F23 -0.00615 0.00103 0.01022
F24 -0.00033 0.00078 -0.00049
F25 -0.00022 0.00005 -0.00010
F26 -0.00104 0.00014 0.00016
F27 0.07293 0.02871 0.09509
F28 0.00001 -0.00010 -0.00025
F29 -0.00075 -0.00216 0.00326
F30 0.00010 -0.00001 -0.00029
F31 -0.00014 -0.00004 0.00001
F32 0.00015 0.00056 0.00152
F33 0.00032 0.00082 0.00064
F34 -0.00160 -0.00019 0.00015
F35 -0.00054 0.00004 0.00028
F36 -0.00008 -0.00001 -0.00011
F37 0.00018 -0.00021 0.00013
F38 -0.00130 0.00025 -0.00064
F39 0.00124 0.00099 -0.00226
F40 -0.00046 0.00020 0.00018
Sb1 0.00027 -0.00325 -0.00066
Ta1 0.00030 0.00366 -0.00121
Bi1 0.00000 -0.00056 0.00037
Bi2 -0.05519 -0.02947 -0.09580
Bi3 0.00669 0.00029 -0.00045
Bi4 0.00533 -0.00001 0.00514
Bi5 -0.00282 -0.00113 -0.00039
Bi6 -0.00010 0.00035 0.00097

F27 moved by -0.00577 0.01385 0.00000; energy -123250.385603
F1 -0.00065 0.01390 0.00313
F2 -0.00025 0.00004 0.00006
F3 0.00027 0.00019 0.00011
F4 -0.00206 -0.00030 -0.00766
F5 0.00033 -0.00138 -0.00041
F6 0.00039 0.00081 0.00128
F7 0.00000 0.00006 0.00007
F8 -0.00423 0.00488 -0.00028
F9 0.00010 0.00053 -0.00008
F10 -0.00017 0.00052 0.00051
F11 0.00158 0.00402 -0.00151
F12 0.00114 0.00031 -0.00035
F13 0.00002 -0.00042 -0.00008
F14 0.00004 0.00029 0.00027
F15 -0.00046 0.00142 -0.00017
F16 -0.00798 0.00286 -0.00266
F17 0.00047 -0.00071 0.00014
F18 -0.00112 0.00095 0.00009
F19 -0.00014 0.00032 -0.00015
F20 -0.00031 0.00092 -0.00016
F21 0.00008 -0.00009 0.00006
F22 -0.00001 -0.00329 -0.00004
F23 -0.00353 -0.00187 0.00506
F24 -0.00028 0.00102 -0.00043
F25 0.00003 -0.00004 0.00018
F26 -0.00010 -0.00012 0.00003
F27 0.00128 -0.03959 -0.03290
F28 0.00009 -0.00001 -0.00007
F29 0.00223 0.00183 -0.00327
F30 0.00002 -0.00018 -0.00009
F31 0.00009 -0.00023 -0.00021
F32 -0.00043 -0.00060 0.00174
F33 -0.00019 0.00126 0.00002
F34 -0.00059 -0.00031 -0.00011
F35 -0.00031 -0.00002 0.00012
F36 -0.00004 0.00011 -0.00008
F37 -0.00012 0.00037 -0.00021
F38 -0.00046 -0.00003 -0.00011
F39 0.00002 0.00007 -0.00145
F40 -0.00012 0.00106 -0.00015
Sb1 0.00375 -0.01172 0.00244
Ta1 -0.00080 -0.00474 0.00050
Bi1 0.00042 -0.00103 -0.00020
Bi2 0.00922 0.02471 0.03396
Bi3 0.00252 0.00083 -0.00027
Bi4 0.00098 0.00209 0.00250
Bi5 -0.00038 0.00225 0.00155
Bi6 -0.00043 -0.00085 -0.00075

F27 moved by 0.00577 -0.01385 0.00000; energy -123250.385599
F1 0.00041 -0.01327 -0.00303
F2 0.00034 -0.00018 -0.00017
F3 -0.00031 -0.00009 0.00006
F4 0.00201 0.00021 0.00796
F5 -0.00033 0.00144 0.00044
F6 -0.00017 -0.00094 -0.00113
F7 0.00006 -0.00004 0.00001
F8 0.00439 -0.00529 0.00028
F9 -0.00017 -0.00030 0.00008
F10 0.00010 -0.00060 -0.00066
F11 -0.00152 -0.00434 0.00181
F12 -0.00031 -0.00026 0.00009
F13 -0.00002 0.00026 -0.00003
F14 0.00009 -0.00021 -0.00026
F15 0.00034 -0.00161 -0.00014
F16 0.00775 -0.00283 0.00282
F17 -0.00056 0.00059 -0.00012
F18 0.00102 -0.00104 -0.00016
F19 0.00027 -0.00030 0.00016
F20 0.00050 -0.00111 0.00023
F21 -0.00014 0.00004 -0.00010
F22 0.00002 0.00324 -0.00010
F23 0.00287 0.00172 -0.00498
F24 0.00038 -0.00119 0.00041
F25 0.00007 0.00013 -0.00004
F26 0.00025 0.00031 0.00002
F27 -0.00076 0.04046 0.03437
F28 0.00004 -0.00015 0.00007
F29 -0.00228 -0.00164 0.00335
F30 -0.00023 0.00025 0.00015
F31 -0.00008 0.00011 0.00010
F32 0.00066 0.00053 -0.00150
F33 0.00022 -0.00119 0.00001
F34 0.00047 0.00014 0.00011
F35 0.00026 0.00000 -0.00014
F36 0.00005 -0.00007 -0.00005
F37 0.00010 -0.00046 0.00021
F38 0.00034 0.00012 -0.00004
F39 -0.00001 -0.00003 0.00142
F40 0.00019 -0.00105 0.00031
Sb1 -0.00369 0.01196 -0.00274
Ta1 0.00019 0.00517 -0.00074
Bi1 -0.00041 0.00097 0.00002
Bi2 -0.00932 -0.02577 -0.03539
Bi3 -0.00275 -0.00075 0.00047
Bi4 -0.00097 -0.00177 -0.00256
Bi5 0.00035 -0.00217 -0.00161
Bi6 0.00015 0.00107 0.00069

F27 moved by -0.00148 -0.00222 0.01476; energy -123250.384079
F1 -0.00048 0.00266 -0.00255
F2 -0.00083 -0.00004 0.00069
F3 0.00003 0.00011 0.00033
F4 0.00355 -0.00015 0.00534
F5 -0.00023 0.00067 -0.00103
F6 0.00028 0.00105 0.00101
F7 0.00008 -0.00006 0.00054
F8 -0.00025 0.00041 -0.00148
F9 -0.00054 -0.00053 -0.00008
F10 0.00028 -0.00019 -0.00153
F11 -0.00109 -0.00214 -0.00003
F12 0.00054 0.00029 -0.00017
F13 -0.00026 -0.00061 0.00042
F14 0.00033 0.00024 0.00096
F15 0.00018 -0.00038 -0.00112
F16 0.00331 -0.00173 -0.00088
F17 0.00303 0.00079 0.00151
F18 0.00058 -0.00022 -0.00095
F19 0.00021 -0.00042 0.00113
F20 -0.00019 0.00097 -0.00021
F21 0.00003 0.00035 0.00066
F22 -0.00081 0.00045 -0.00173
F23 -0.01277 0.00110 0.01032
F24 0.00029 -0.00069 0.00044
F25 0.00043 0.00011 0.00121
F26 -0.00003 -0.00027 -0.00109
F27 -0.08657 -0.06721 -0.26520
F28 -0.00002 0.00014 0.00097
F29 -0.00367 -0.00520 0.00485
F30 0.00022 0.00006 0.00231
F31 -0.00069 -0.00030 0.00100
F32 -0.00247 0.00046 0.00589
F33 -0.00016 -0.00045 -0.00115
F34 0.00037 -0.00011 -0.00033
F35 -0.00032 0.00029 0.00174
F36 0.00005 0.00011 0.00048
F37 0.00044 -0.00157 0.00105
F38 0.00050 0.00005 0.00051
F39 0.00210 -0.00178 0.00452
F40 -0.00003 0.00003 -0.00065
Sb1 0.00010 -0.00063 0.00581
Ta1 -0.00005 0.00064 0.00283
Bi1 -0.00016 0.00104 -0.00374
Bi2 0.09375 0.06646 0.24957
Bi3 0.00608 0.00179 -0.00267
Bi4 -0.00796 0.00189 -0.00327
Bi5 0.00277 0.00391 -0.01294
Bi6 -0.00005 -0.00132 -0.00331

F27 moved by 0.00148 0.00222 -0.01476; energy -123250.384141
F1 0.00020 -0.00238 0.00239
F2 0.00091 -0.00009 -0.00079
F3 -0.00006 0.00000 -0.00016
F4 -0.00348 -0.00016 -0.00499
F5 0.00023 -0.00071 0.00086
F6 -0.00006 -0.00117 -0.00083
F7 -0.00003 0.00008 -0.00046
F8 0.00022 -0.00066 0.00146
F9 0.00045 0.00074 0.00005
F10 -0.00035 0.00012 0.00138
F11 0.00118 0.00190 0.00026
F12 0.00031 -0.00023 -0.00010
F13 0.00026 0.00044 -0.00053
F14 -0.00020 -0.00016 -0.00095
F15 -0.00030 0.00016 0.00077
F16 -0.00320 0.00162 0.00117
F17 -0.00316 -0.00092 -0.00148
F18 -0.00064 0.00013 0.00086
F19 -0.00007 0.00042 -0.00110
F20 0.00036 -0.00112 0.00026
F21 -0.00010 -0.00041 -0.00069
F22 0.00095 -0.00048 0.00150
F23 0.01162 -0.00116 -0.00991
F24 -0.00019 0.00051 -0.00045
F25 -0.00033 -0.00002 -0.00106
F26 0.00018 0.00045 0.00110
F27 0.07942 0.06117 0.25090
F28 0.00016 -0.00030 -0.00096
F29 0.00366 0.00552 -0.00477
F30 -0.00043 0.00001 -0.00223
F31 0.00070 0.00018 -0.00111
F32 0.00280 -0.00060 -0.00580
F33 0.00019 0.00054 0.00119
F34 -0.00047 -0.00005 0.00033
F35 0.00027 -0.00030 -0.00174
F36 -0.00004 -0.00007 -0.00059
F37 -0.00047 0.00149 -0.00105
F38 -0.00061 0.00004 -0.00066
F39 -0.00218 0.00189 -0.00468
F40 0.00007 -0.00001 0.00081
Sb1 -0.00005 0.00090 -0.00608
Ta1 -0.00056 -0.00032 -0.00297
Bi1 0.00017 -0.00110 0.00355
Bi2 -0.08624 -0.06024 -0.23487
Bi3 -0.00620 -0.00166 0.00287
Bi4 0.00803 -0.00159 0.00315
Bi5 -0.00284 -0.00385 0.01290
Bi6 -0.00023 0.00154 0.00323

F28 moved by 0.01500 0.00000 0.00000; energy -123250.385591
F1 0.00010 -0.00010 0.00008
F2 0.01466 0.00590 0.00432
F3 0.00055 -0.00172 -0.00687
F4 -0.00003 0.00027 0.00009
F5 0.00067 0.00064 0.00115
F6 -0.00126 -0.00020 -0.00033
F7 0.00740 -0.00282 -0.00014
F8 0.00007 -0.00015 0.00002
F9 0.00047 0.00227 -0.00390
F10 -0.00024 -0.00019 -0.00073
F11 -0.00010 -0.00001 -0.00003
F12 -0.00047 -0.00065 0.00135
F13 0.00003 -0.00068 -0.00017
F14 0.00119 0.00043 0.00017
F15 0.00007 -0.00013 -0.00011
F16 0.00012 -0.00030 0.00024
F17 0.00006 -0.00044 -0.00002
F18 0.00021 -0.00001 -0.00018
F19 0.00095 0.00012 -0.00013
F20 0.00015 0.00000 -0.00152
F21 -0.00295 -0.00134 -0.00012
F22 -0.00014 0.00005 0.00003
F23 0.00088 0.00008 -0.00039
F24 -0.00037 -0.00359 0.00465
F25 -0.00010 -0.00023 0.00006
F26 0.00001 0.00004 0.00011
F27 0.00002 0.00006 -0.00008
F28 -0.03869 -0.01279 -0.02974
F29 0.00036 0.00028 -0.00025
F30 0.00047 0.00009 0.00043
F31 0.00319 0.00370 -0.00186
F32 0.00022 0.00073 -0.00006
F33 0.00027 0.00009 0.00031
F34 -0.00040 -0.00019 -0.00005
F35 0.00552 -0.00604 -0.00263
F36 0.00130 0.00018 -0.00031
F37 0.00126 -0.00075 0.00017
F38 -0.00082 0.00021 -0.00001
F39 0.00063 -0.00005 -0.00006
F40 0.00037 -0.00005 -0.00006
Sb1 -0.00103 0.00011 -0.00036
Ta1 0.00259 0.00084 0.00243
Bi1 -0.01186 -0.00134 0.00263
Bi2 -0.00057 -0.00068 -0.00057
Bi3 0.00110 0.00191 0.00283
Bi4 -0.00014 0.00284 -0.00040
Bi5 -0.00352 -0.00143 0.00047
Bi6 0.01769 0.01509 0.02953

F28 moved by -0.01500 0.00000 0.00000; energy -123250.385586
F1 -0.00034 0.00033 -0.00015
F2 -0.01418 -0.00585 -0.00423
F3 -0.00061 0.00184 0.00720
F4 -0.00005 -0.00032 0.00003
F5 -0.00071 -0.00059 -0.00114
F6 0.00145 0.00010 0.00048
F7 -0.00754 0.00295 0.00022
F8 -0.00005 -0.00016 -0.00003
F9 -0.00054 -0.00200 0.00385
F10 0.00017 0.00011 0.00058
F11 0.00021 -0.00026 0.00029
F12 0.00132 0.00071 -0.00162
F13 -0.00002 0.00052 0.00006
F14 -0.00107 -0.00036 -0.00016
F15 -0.00019 -0.00008 -0.00021
F16 -0.00008 0.00022 -0.00003
F17 -0.00014 0.00032 0.00003
F18 -0.00029 -0.00009 0.00011
F19 -0.00082 -0.00010 0.00015
F20 0.00004 -0.00018 0.00157
F21 0.00289 0.00127 0.00003
F22 0.00014 -0.00010 -0.00011
F23 -0.00154 -0.00019 0.00045
F24 0.00043 0.00343 -0.00466
F25 0.00021 0.00032 0.00008
F26 0.00014 0.00015 -0.00006
F27 -0.00009 -0.00004 0.00008
F28 0.03931 0.01345 0.03120
F29 -0.00046 -0.00011 0.00037
F30 -0.00069 -0.00002 -0.00037
F31 -0.00322 -0.00389 0.00180
F32 0.00000 -0.00080 0.00032
F33 -0.00023 -0.00002 -0.00028
F34 0.00030 0.00003 0.00005
F35 -0.00537 0.00582 0.00256
F36 -0.00128 -0.00013 0.00022
F37 -0.00128 0.00064 -0.00017
F38 0.00072 -0.00013 -0.00013
F39 -0.00063 0.00008 0.00005
F40 -0.00031 0.00006 0.00022
Sb1 0.00107 0.00017 0.00005
Ta1 -0.00321 -0.00045 -0.00266
Bi1 0.01184 0.00129 -0.00280
Bi2 0.00094 0.00071 0.00080
Bi3 -0.00132 -0.00183 -0.00266
Bi4 0.00017 -0.00256 0.00038
Bi5 0.00351 0.00153 -0.00054
Bi6 -0.01869 -0.01572 -0.03125

F28 moved by -0.00577 0.01385 0.00000; energy -123250.385343
F1 -0.00004 -0.00039 0.00013
F2 0.00022 -0.00259 -0.00084
F3 0.00028 -0.00165 0.00273
F4 0.00003 0.00022 0.00008
F5 0.00027 0.00010 0.00019
F6 0.00112 -0.00110 0.00094
F7 -0.00624 0.00177 0.00002
F8 -0.00008 -0.00003 0.00008
F9 0.00112 0.00070 -0.00323
F10 0.00021 -0.00046 -0.00008
F11 0.00003 -0.00023 0.00020
F12 0.00021 -0.00012 -0.00123
F13 -0.00049 0.00142 -0.00020
F14 -0.00056 -0.00065 -0.00070
F15 -0.00009 -0.00001 -0.00022
F16 -0.00021 0.00040 -0.00012
F17 -0.00068 0.00094 0.00060
F18 0.00001 -0.00018 -0.00013
F19 -0.00032 0.00054 -0.00006
F20 -0.00041 -0.00151 0.00235
F21 0.00143 0.00792 0.00824
F22 0.00022 -0.00003 0.00015
F23 -0.00132 -0.00007 0.00051
F24 -0.00286 0.00491 -0.00949
F25 -0.00039 0.00107 -0.00004
F26 -0.00004 0.00034 0.00023
F27 -0.00003 0.00006 0.00025
F28 0.00247 -0.07638 -0.09401
F29 -0.00002 -0.00038 -0.00031
F30 0.00045 0.00088 0.00014
F31 0.00352 0.00186 -0.00169
F32 0.00082 0.00099 0.00023
F33 -0.00012 -0.00010 0.00005
F34 0.00005 0.00034 -0.00008
F35 -0.00754 0.00612 0.00284
F36 -0.00041 0.00017 0.00033
F37 0.00002 -0.00142 0.00016
F38 0.00021 0.00301 0.00219
F39 -0.00092 0.00079 0.00039
F40 -0.00030 -0.00002 0.00034
Sb1 0.00052 0.00041 -0.00051
Ta1 -0.00021 0.00377 0.00058
Bi1 0.00301 0.00114 0.00022
Bi2 -0.00004 -0.00008 -0.00082
Bi3 0.00240 -0.00504 -0.00526
Bi4 0.00238 -0.00609 0.00032
Bi5 -0.00255 -0.00107 0.00050
Bi6 0.00477 0.05980 0.09403

F28 moved by 0.00577 -0.01385 0.00000; energy -123250.385341
F1 -0.00020 0.00062 -0.00019
F2 -0.00020 0.00242 0.00069
F3 -0.00036 0.00170 -0.00254
F4 -0.00011 -0.00027 0.00004
F5 -0.00028 -0.00003 -0.00016
F6 -0.00093 0.00098 -0.00080
F7 0.00612 -0.00169 0.00006
F8 0.00009 -0.00028 -0.00008
F9 -0.00117 -0.00048 0.00322
F10 -0.00028 0.00040 -0.00005
F11 0.00007 -0.00005 0.00007
F12 0.00062 0.00016 0.00097
F13 0.00050 -0.00159 0.00009
F14 0.00068 0.00072 0.00071
F15 -0.00003 -0.00021 -0.00011
F16 0.00026 -0.00048 0.00034
F17 0.00059 -0.00106 -0.00058
F18 -0.00008 0.00009 0.00006
F19 0.00044 -0.00053 0.00009
F20 0.00060 0.00135 -0.00232
F21 -0.00144 -0.00762 -0.00805
F22 -0.00021 -0.00001 -0.00023
F23 0.00068 -0.00003 -0.00046
F24 0.00300 -0.00511 0.00962
F25 0.00049 -0.00097 0.00018
F26 0.00019 -0.00015 -0.00019
F27 -0.00003 -0.00005 -0.00025
F28 -0.00330 0.07687 0.09242
F29 -0.00007 0.00055 0.00043
F30 -0.00066 -0.00081 -0.00009
F31 -0.00355 -0.00197 0.00160
F32 -0.00059 -0.00107 0.00003
F33 0.00016 0.00018 -0.00002
F34 -0.00016 -0.00051 0.00007
F35 0.00781 -0.00633 -0.00292
F36 0.00042 -0.00013 -0.00044
F37 -0.00005 0.00135 -0.00016
F38 -0.00036 -0.00301 -0.00239
F39 0.00094 -0.00075 -0.00040
F40 0.00036 0.00003 -0.00018
Sb1 -0.00049 -0.00013 0.00020
Ta1 -0.00037 -0.00340 -0.00086
Bi1 -0.00296 -0.00117 -0.00043
Bi2 0.00040 0.00011 0.00105
Bi3 -0.00260 0.00516 0.00549
Bi4 -0.00234 0.00640 -0.00038
Bi5 0.00249 0.00111 -0.00056
Bi6 -0.00421 -0.06024 -0.09264

F28 moved by -0.00148 -0.00222 0.01476; energy -123250.384099
F1 0.00020 -0.00065 0.00071
F2 0.00449 0.00129 -0.00281
F3 -0.00173 0.00303 0.00496
F4 0.00002 0.00005 0.00025
F5 0.00101 0.00067 0.00095
F6 0.00095 0.00003 -0.00044
F7 0.00089 0.00009 -0.00158
F8 -0.00010 -0.00012 0.00055
F9 -0.00252 -0.00405 0.00587
F10 -0.00001 0.00109 0.00407
F11 0.00026 -0.00181 0.00137
F12 0.00000 -0.00240 0.00529
F13 -0.00024 0.00034 -0.00041
F14 -0.00022 -0.00027 -0.00106
F15 -0.00003 -0.00002 0.00038
F16 0.00042 -0.00017 0.00192
F17 -0.00028 0.00051 0.00060
F18 -0.00211 -0.00023 0.00122
F19 0.00019 -0.00011 -0.00067
F20 -0.00250 0.00115 0.00477
F21 0.00069 -0.00017 -0.00190
F22 0.00038 0.00018 0.00068
F23 -0.00099 -0.00008 0.00048
F24 0.00548 -0.01139 0.00991
F25 -0.00027 -0.00020 -0.00105
F26 -0.00006 0.00046 0.00118
F27 0.00021 0.00002 0.00097
F28 -0.02547 -0.10202 -0.26154
F29 -0.00044 -0.00043 0.00029
F30 -0.00018 0.00040 -0.00104
F31 -0.00241 -0.00295 0.00015
F32 0.00032 0.00018 0.00014
F33 0.00012 0.00038 0.00112
F34 -0.00045 -0.00052 0.00049
F35 -0.00290 0.00235 -0.00105
F36 -0.00030 0.00017 -0.00112
F37 -0.00039 0.00031 -0.00089
F38 -0.00049 0.00327 0.00146
F39 0.00130 0.00023 -0.00027
F40 -0.00032 -0.00002 0.00114
Sb1 0.00117 0.00030 -0.00403
Ta1 0.00268 0.00429 -0.01617
Bi1 -0.00147 -0.00057 0.00614
Bi2 -0.00131 -0.00054 -0.00326
Bi3 0.00514 -0.00725 -0.00334
Bi4 -0.00067 0.00645 -0.00289
Bi5 0.00024 0.00022 0.00207
Bi6 0.02159 0.10857 0.24634

F28 moved by 0.00148 0.00222 -0.01476; energy -123250.384161
F1 -0.00044 0.00087 -0.00077
F2 -0.00433 -0.00145 0.00258
F3 0.00141 -0.00289 -0.00459
F4 -0.00010 -0.00010 -0.00012
F5 -0.00104 -0.00061 -0.00091
F6 -0.00083 -0.00016 0.00039
F7 -0.00074 -0.00010 0.00164
F8 0.00011 -0.00019 -0.00056
F9 0.00255 0.00441 -0.00591
F10 -0.00005 -0.00117 -0.00420
F11 -0.00015 0.00154 -0.00110
F12 0.00077 0.00254 -0.00573
F13 0.00025 -0.00048 0.00031
F14 0.00036 0.00034 0.00108
F15 -0.00009 -0.00019 -0.00069
F16 -0.00037 0.00008 -0.00169
F17 0.00019 -0.00062 -0.00059
F18 0.00205 0.00014 -0.00130
F19 -0.00005 0.00012 0.00070
F20 0.00280 -0.00139 -0.00487
F21 -0.00078 0.00023 0.00169
F22 -0.00037 -0.00023 -0.00076
F23 0.00033 -0.00003 -0.00040
F24 -0.00517 0.01082 -0.00961
F25 0.00036 0.00029 0.00116
F26 0.00021 -0.00027 -0.00113
F27 -0.00028 -0.00001 -0.00097
F28 0.02298 0.09319 0.24722
F29 0.00034 0.00059 -0.00019
F30 -0.00003 -0.00032 0.00110
F31 0.00241 0.00280 -0.00029
F32 -0.00009 -0.00024 0.00011
F33 -0.00009 -0.00030 -0.00109
F34 0.00034 0.00035 -0.00049
F35 0.00280 -0.00231 0.00110
F36 0.00030 -0.00012 0.00098
F37 0.00036 -0.00040 0.00088
F38 0.00037 -0.00323 -0.00159
F39 -0.00125 -0.00020 0.00025
F40 0.00037 0.00003 -0.00097
Sb1 -0.00112 -0.00002 0.00370
Ta1 -0.00333 -0.00394 0.01595
Bi1 0.00146 0.00051 -0.00629
Bi2 0.00169 0.00057 0.00346
Bi3 -0.00539 0.00739 0.00344
Bi4 0.00070 -0.00605 0.00287
Bi5 -0.00033 -0.00013 -0.00207
Bi6 -0.01916 -0.09957 -0.23176

F29 moved by 0.01500 0.00000 0.00000; energy -123250.385604
F1 0.00003 0.00000 -0.00169
F2 0.00068 -0.00014 -0.00011
F3 0.00314 0.00374 -0.00171
F4 -0.00024 0.00001 -0.00009
F5 -0.00024 0.00008 -0.00006
F6 0.00067 0.00001 0.00049
F7 -0.00032 -0.00010 -0.00001
F8 -0.00002 -0.00077 -0.00014
F9 0.00022 0.00020 0.00019
F10 0.00054 0.00051 0.00110
F11 0.00009 0.00016 0.00011
F12 0.00037 0.00007 -0.00012
F13 0.00006 -0.00006 -0.00004
F14 0.00017 -0.00022 0.00016
F15 -0.00014 -0.00022 -0.00022
F16 0.00118 0.00035 0.00028
F17 0.00081 0.00010 -0.00014
F18 0.00089 0.00000 -0.00047
F19 0.00017 -0.00037 -0.00002
F20 0.00029 -0.00021 0.00011
F21 0.00007 0.00073 -0.00021
F22 -0.00023 -0.00088 0.00194
F23 0.00013 0.00000 -0.00019
F24 0.00133 -0.00081 0.00018
F25 0.00134 0.00018 -0.00016
F26 0.00019 0.00009 0.00004
F27 0.00067 0.00271 -0.00323
F28 0.00048 0.00011 -0.00033
F29 -0.03706 -0.01336 -0.03001
F30 -0.00149 -0.00011 -0.00038
F31 0.00079 -0.00183 -0.00724
F32 -0.00272 -0.00137 -0.00001
F33 0.00423 -0.00479 -0.00255
F34 0.00707 -0.00281 -0.00016
F35 0.00021 0.00006 0.00024
F36 -0.00015 -0.00025 -0.00008
F37 -0.00054 -0.00359 0.00487
F38 0.00028 -0.00002 -0.00023
F39 0.01420 0.00589 0.00432
F40 -0.00083 0.00002 0.00007
Sb1 0.00127 0.00208 0.00267
Ta1 -0.00134 -0.00069 -0.00132
Bi1 -0.00020 0.00267 -0.00052
Bi2 0.00239 0.00039 0.00186
Bi3 -0.00120 -0.00003 0.00000
Bi4 -0.01178 -0.00110 0.00259
Bi5 0.01810 0.01498 0.02968
Bi6 -0.00364 -0.00135 0.00050

F29 moved by -0.01500 0.00000 0.00000; energy -123250.385607
F1 -0.00028 0.00022 0.00166
F2 -0.00058 0.00001 0.00000
F3 -0.00314 -0.00356 0.00183
F4 0.00016 -0.00005 0.00021
F5 0.00023 -0.00001 0.00009
F6 -0.00045 -0.00011 -0.00033
F7 0.00037 0.00011 0.00009
F8 0.00003 0.00048 0.00013
F9 -0.00029 0.00003 -0.00019
F10 -0.00060 -0.00057 -0.00123
F11 0.00002 -0.00043 0.00015
F12 0.00047 -0.00002 -0.00014
F13 -0.00005 -0.00009 -0.00007
F14 -0.00004 0.00029 -0.00014
F15 0.00002 0.00001 -0.00010
F16 -0.00112 -0.00043 -0.00005
F17 -0.00089 -0.00024 0.00017
F18 -0.00096 -0.00010 0.00040
F19 -0.00004 0.00038 0.00005
F20 -0.00010 0.00003 -0.00004
F21 -0.00012 -0.00078 0.00018
F22 0.00024 0.00081 -0.00200
F23 -0.00078 -0.00011 0.00025
F24 -0.00125 0.00067 -0.00021
F25 -0.00125 -0.00010 0.00027
F26 -0.00003 0.00010 0.00001
F27 -0.00073 -0.00275 0.00326
F28 -0.00034 -0.00028 0.00033
F29 0.03647 0.01273 0.02858
F30 0.00129 0.00017 0.00045
F31 -0.00075 0.00170 0.00697
F32 0.00294 0.00130 0.00032
F33 -0.00435 0.00503 0.00263
F34 -0.00699 0.00254 0.00015
F35 -0.00027 -0.00007 -0.00026
F36 0.00015 0.00029 -0.00005
F37 0.00055 0.00350 -0.00488
F38 -0.00040 0.00011 0.00009
F39 -0.01458 -0.00604 -0.00453
F40 0.00087 -0.00001 0.00009
Sb1 -0.00122 -0.00178 -0.00298
Ta1 0.00071 0.00108 0.00108
Bi1 0.00021 -0.00269 0.00032
Bi2 -0.00202 -0.00036 -0.00163
Bi3 0.00099 0.00012 0.00017
Bi4 0.01184 0.00141 -0.00265
Bi5 -0.01743 -0.01401 -0.02796
Bi6 0.00335 0.00155 -0.00054

F29 moved by -0.00577 0.01385 0.00000; energy -123250.385346
F1 -0.00066 -0.00113 0.00234
F2 -0.00091 0.00071 0.00033
F3 0.00332 0.00184 -0.00146
F4 -0.00010 0.00007 -0.00003
F5 0.00011 -0.00013 0.00025
F6 0.00068 0.00080 0.00023
F7 0.00015 0.00046 -0.00005
F8 -0.00045 0.00137 -0.00006
F9 0.00003 0.00020 0.00036
F10 0.00023 0.00000 0.00019
F11 0.00010 0.00014 0.00012
F12 0.00062 0.00000 0.00001
F13 -0.00009 0.00004 0.00001
F14 -0.00021 0.00049 -0.00035
F15 -0.00020 0.00021 0.00026
F16 -0.00060 -0.00067 -0.00054
F17 -0.00041 0.00043 -0.00004
F18 -0.00094 0.00002 0.00055
F19 -0.00055 0.00097 0.00055
F20 0.00014 -0.00051 0.00017
F21 0.00066 0.00095 0.00005
F22 -0.00068 -0.00030 -0.00183
F23 -0.00013 -0.00017 -0.00013
F24 0.00006 -0.00140 0.00013
F25 -0.00036 0.00018 0.00043
F26 0.00007 0.00018 0.00000
F27 0.00177 0.00155 -0.00316
F28 0.00009 -0.00055 -0.00039
F29 0.00251 -0.07648 -0.09368
F30 0.00090 -0.00105 0.00084
F31 0.00035 -0.00173 0.00244
F32 0.00143 0.00672 0.00774
F33 -0.00623 0.00528 0.00296
F34 -0.00569 0.00145 -0.00001
F35 -0.00016 -0.00014 -0.00002
F36 -0.00044 0.00104 -0.00008
F37 -0.00309 0.00547 -0.01029
F38 -0.00035 0.00003 0.00018
F39 0.00013 -0.00249 -0.00075
F40 0.00003 0.00322 0.00258
Sb1 0.00222 -0.00437 -0.00546
Ta1 -0.00059 -0.00002 -0.00121
Bi1 0.00240 -0.00648 0.00036
Bi2 0.00019 0.00314 0.00054
Bi3 0.00037 0.00025 -0.00022
Bi4 0.00301 0.00132 0.00027
Bi5 0.00371 0.06020 0.09534
Bi6 -0.00255 -0.00101 0.00051

F29 moved by 0.00577 -0.01385 0.00000; energy -123250.385348
F1 0.00041 0.00133 -0.00237
F2 0.00100 -0.00085 -0.00044
F3 -0.00332 -0.00173 0.00161
F4 0.00002 -0.00011 0.00015
F5 -0.00012 0.00020 -0.00023
F6 -0.00047 -0.00090 -0.00007
F7 -0.00009 -0.00044 0.00013
F8 0.00046 -0.00166 0.00006
F9 -0.00010 0.00002 -0.00038
F10 -0.00030 -0.00008 -0.00034
F11 0.00001 -0.00041 0.00014
F12 0.00023 0.00005 -0.00027
F13 0.00009 -0.00018 -0.00012
F14 0.00034 -0.00041 0.00035
F15 0.00008 -0.00042 -0.00058
F16 0.00065 0.00059 0.00076
F17 0.00034 -0.00055 0.00007
F18 0.00086 -0.00012 -0.00062
F19 0.00069 -0.00096 -0.00053
F20 0.00005 0.00033 -0.00010
F21 -0.00072 -0.00100 -0.00009
F22 0.00071 0.00026 0.00176
F23 -0.00052 0.00006 0.00019
F24 0.00004 0.00123 -0.00015
F25 0.00047 -0.00008 -0.00030
F26 0.00009 0.00001 0.00004
F27 -0.00186 -0.00155 0.00319
F28 0.00005 0.00038 0.00039
F29 -0.00168 0.07596 0.09536
F30 -0.00110 0.00113 -0.00075
F31 -0.00029 0.00168 -0.00258
F32 -0.00124 -0.00713 -0.00770
F33 0.00601 -0.00505 -0.00286
F34 0.00574 -0.00167 0.00000
F35 0.00010 0.00013 0.00000
F36 0.00045 -0.00100 -0.00004
F37 0.00301 -0.00549 0.01012
F38 0.00023 0.00006 -0.00032
F39 -0.00007 0.00256 0.00079
F40 0.00006 -0.00312 -0.00234
Sb1 -0.00222 0.00463 0.00512
Ta1 -0.00002 0.00041 0.00098
Bi1 -0.00241 0.00643 -0.00052
Bi2 0.00014 -0.00311 -0.00027
Bi3 -0.00058 -0.00015 0.00040
Bi4 -0.00302 -0.00102 -0.00030
Bi5 -0.00456 -0.05943 -0.09684
Bi6 0.00230 0.00126 -0.00056

F29 moved by -0.00148 -0.00222 0.01476; energy -123250.384108
F1 -0.00300 0.00183 0.00481
F2 0.00134 0.00017 -0.00030
F3 -0.00229 -0.00262 0.00027
F4 -0.00002 -0.00085 0.00117
F5 -0.00013 0.00034 0.00219
F6 0.00007 0.00027 -0.00096
F7 -0.00039 -0.00037 0.00053
F8 -0.00028 0.00029 -0.00024
F9 0.00053 0.00026 0.00156
F10 0.00087 0.00069 0.00107
F11 0.00007 -0.00024 0.00033
F12 0.00080 0.00021 0.00038
F13 -0.00008 -0.00007 0.00042
F14 0.00045 -0.00008 0.00180
F15 -0.00021 0.00040 0.00117
F16 -0.00034 -0.00034 -0.00096
F17 0.00005 -0.00020 -0.00067
F18 -0.00087 0.00000 0.00046
F19 -0.00014 0.00048 0.00059
F20 0.00044 -0.00079 0.00073
F21 0.00019 0.00018 -0.00003
F22 0.00206 -0.00281 0.00708
F23 -0.00208 -0.00023 0.00111
F24 -0.00034 0.00030 -0.00087
F25 -0.00030 0.00019 -0.00093
F26 0.00014 0.00015 0.00050
F27 -0.00365 -0.00560 0.00481
F28 -0.00030 -0.00056 0.00026
F29 -0.02207 -0.09410 -0.25452
F30 0.00079 0.00015 -0.00039
F31 -0.00150 0.00272 0.00446
F32 0.00090 -0.00042 -0.00145
F33 -0.00265 0.00222 -0.00080
F34 0.00056 0.00005 -0.00147
F35 0.00004 0.00029 0.00093
F36 -0.00032 -0.00026 -0.00097
F37 0.00533 -0.01105 0.01016
F38 -0.00033 -0.00002 0.00101
F39 0.00407 0.00135 -0.00251
F40 -0.00068 0.00342 0.00168
Sb1 0.00518 -0.00663 -0.00354
Ta1 -0.00212 -0.00061 -0.00433
Bi1 -0.00073 0.00613 -0.00311
Bi2 0.00306 0.00451 -0.01349
Bi3 0.00087 0.00027 -0.00350
Bi4 -0.00118 -0.00027 0.00600
Bi5 0.01799 0.10109 0.23747
Bi6 0.00008 0.00020 0.00203

F29 moved by 0.00148 0.00222 -0.01476; energy -123250.384041
F1 0.00265 -0.00152 -0.00471
F2 -0.00128 -0.00031 0.00021
F3 0.00225 0.00276 -0.00008
F4 -0.00006 0.00079 -0.00105
F5 0.00011 -0.00027 -0.00216
F6 0.00014 -0.00038 0.00112
F7 0.00046 0.00040 -0.00045
F8 0.00030 -0.00061 0.00023
F9 -0.00061 -0.00003 -0.00157
F10 -0.00094 -0.00077 -0.00123
F11 0.00004 -0.00003 -0.00006
F12 0.00004 -0.00016 -0.00064
F13 0.00008 -0.00008 -0.00053
F14 -0.00033 0.00015 -0.00181
F15 0.00008 -0.00061 -0.00151
F16 0.00038 0.00026 0.00117
F17 -0.00014 0.00008 0.00069
F18 0.00081 -0.00009 -0.00055
F19 0.00027 -0.00048 -0.00057
F20 -0.00025 0.00062 -0.00067
F21 -0.00026 -0.00025 0.00000
F22 -0.00192 0.00267 -0.00694
F23 0.00141 0.00012 -0.00105
F24 0.00043 -0.00046 0.00086
F25 0.00041 -0.00010 0.00108
F26 0.00001 0.00004 -0.00047
F27 0.00349 0.00547 -0.00478
F28 0.00044 0.00040 -0.00024
F29 0.02453 0.10308 0.26944
F30 -0.00091 -0.00007 0.00066
F31 0.00180 -0.00287 -0.00477
F32 -0.00065 0.00022 0.00186
F33 0.00272 -0.00218 0.00077
F34 -0.00076 -0.00018 0.00148
F35 -0.00009 -0.00031 -0.00095
F36 0.00034 0.00031 0.00088
F37 -0.00558 0.01141 -0.01051
F38 0.00022 0.00011 -0.00116
F39 -0.00414 -0.00130 0.00263
F40 0.00073 -0.00336 -0.00152
Sb1 -0.00511 0.00687 0.00332
Ta1 0.00150 0.00100 0.00414
Bi1 0.00073 -0.00628 0.00292
Bi2 -0.00268 -0.00444 0.01368
Bi3 -0.00108 -0.00018 0.00369
Bi4 0.00123 0.00059 -0.00609
Bi5 -0.02065 -0.10996 -0.25262
Bi6 -0.00029 0.00002 -0.00214

F30 moved by 0.01500 0.00000 0.00000; energy -123250.385351
F1 -0.00028 0.00017 -0.00013
F2 -0.00117 -0.00055 0.00008
F3 0.00062 0.00108 0.00017
F4 -0.00004 -0.00073 -0.00168
F5 0.00057 0.00190 -0.00284
F6 -0.00033 -0.00022 -0.00028
F7 0.00063 -0.00013 -0.00004
F8 0.00009 -0.00042 0.00025
F9 -0.00012 0.00037 0.00023
F10 0.00002 0.00007 0.00034
F11 -0.00006 0.00003 0.00029
F12 0.00064 0.00018 -0.00013
F13 0.00279 0.00128 0.00223
F14 -0.00028 -0.00079 -0.00067
F15 0.00004 -0.00008 -0.00020
F16 0.00054 -0.00010 -0.00017
F17 0.00032 0.00021 -0.00006
F18 -0.00041 -0.00016 0.00010
F19 0.00360 -0.00458 -0.00004
F20 0.00044 -0.00090 0.00053
F21 0.00031 0.00364 -0.00152
F22 0.00014 -0.00005 -0.00010
F23 -0.00153 -0.00111 0.00248
F24 0.00113 -0.00066 0.00038
F25 0.00118 0.00001 -0.00002
F26 0.00035 0.00007 0.00025
F27 -0.00023 0.00005 0.00033
F28 0.00064 0.00076 0.00011
F29 -0.00144 0.00058 0.00084
F30 -0.07048 -0.02614 -0.09416
F31 0.00654 0.00407 0.00799
F32 -0.00156 -0.00054 0.00278
F33 -0.00005 -0.00014 0.00004
F34 0.00111 -0.00030 0.00058
F35 0.00776 -0.00400 0.00261
F36 0.00030 -0.00029 0.00027
F37 -0.00252 -0.00076 -0.00086
F38 0.00145 0.00015 -0.00019
F39 0.00590 -0.00063 -0.00980
F40 0.00015 -0.00002 0.00016
Sb1 0.00004 0.00065 -0.00050
Ta1 -0.00037 -0.00015 -0.00123
Bi1 -0.00009 0.00305 0.00034
Bi2 0.00310 0.00128 0.00033
Bi3 -0.00556 0.00046 -0.00507
Bi4 -0.00680 -0.00002 0.00029
Bi5 0.05306 0.02609 0.09516
Bi6 -0.00026 -0.00259 0.00053

F30 moved by -0.01500 0.00000 0.00000; energy -123250.385349
F1 0.00004 0.00006 0.00007
F2 0.00127 0.00042 -0.00019
F3 -0.00065 -0.00097 0.00000
F4 -0.00004 0.00067 0.00179
F5 -0.00058 -0.00180 0.00286
F6 0.00054 0.00012 0.00044
F7 -0.00057 0.00015 0.00012
F8 -0.00008 0.00012 -0.00026
F9 0.00005 -0.00014 -0.00024
F10 -0.00009 -0.00014 -0.00048
F11 0.00016 -0.00030 -0.00002
F12 0.00020 -0.00013 -0.00013
F13 -0.00286 -0.00150 -0.00241
F14 0.00042 0.00086 0.00068
F15 -0.00016 -0.00013 -0.00012
F16 -0.00050 0.00002 0.00039
F17 -0.00041 -0.00033 0.00008
F18 0.00034 0.00006 -0.00017
F19 -0.00336 0.00447 0.00006
F20 -0.00025 0.00073 -0.00047
F21 -0.00035 -0.00371 0.00150
F22 -0.00014 0.00000 0.00003
F23 0.00090 0.00102 -0.00245
F24 -0.00103 0.00050 -0.00040
F25 -0.00107 0.00008 0.00016
F26 -0.00020 0.00012 -0.00020
F27 0.00017 -0.00004 -0.00032
F28 -0.00051 -0.00092 -0.00010
F29 0.00134 -0.00043 -0.00076
F30 0.07125 0.02561 0.09264
F31 -0.00623 -0.00401 -0.00788
F32 0.00175 0.00040 -0.00250
F33 0.00008 0.00022 -0.00001
F34 -0.00121 0.00013 -0.00058
F35 -0.00809 0.00418 -0.00269
F36 -0.00029 0.00033 -0.00039
F37 0.00249 0.00060 0.00081
F38 -0.00158 -0.00006 0.00005
F39 -0.00595 0.00068 0.00995
F40 -0.00010 0.00004 0.00000
Sb1 0.00000 -0.00038 0.00019
Ta1 -0.00025 0.00053 0.00100
Bi1 0.00010 -0.00306 -0.00054
Bi2 -0.00275 -0.00121 -0.00015
Bi3 0.00536 -0.00034 0.00529
Bi4 0.00681 0.00035 -0.00035
Bi5 -0.05403 -0.02552 -0.09378
Bi6 -0.00004 0.00277 -0.00058

F30 moved by -0.00577 0.01385 0.00000; energy -123250.385605
F1 -0.00023 0.00052 -0.00022
F2 -0.00116 0.00082 0.00015
F3 0.00064 0.00041 -0.00011
F4 -0.00069 -0.00052 0.00194
F5 0.00194 0.00147 -0.00287
F6 0.00015 0.00040 -0.00024
F7 -0.00014 0.00085 -0.00011
F8 -0.00018 0.00016 -0.00016
F9 0.00025 0.00083 0.00115
F10 -0.00006 0.00021 0.00009
F11 0.00013 -0.00016 0.00013
F12 0.00068 0.00016 -0.00017
F13 0.00043 -0.00073 0.00002
F14 -0.00003 0.00123 0.00016
F15 -0.00013 0.00001 -0.00012
F16 -0.00025 -0.00006 0.00021
F17 0.00000 -0.00040 -0.00005
F18 -0.00020 0.00009 0.00003
F19 -0.00484 0.00529 -0.00012
F20 -0.00019 0.00085 -0.00036
F21 0.00205 0.00416 -0.00170
F22 0.00011 -0.00020 -0.00019
F23 -0.00038 0.00007 -0.00172
F24 -0.00025 0.00042 -0.00007
F25 -0.00013 -0.00018 0.00008
F26 0.00003 0.00001 0.00009
F27 0.00009 -0.00021 -0.00013
F28 -0.00011 0.00046 0.00043
F29 0.00036 -0.00126 -0.00034
F30 0.00357 -0.03836 -0.02762
F31 -0.00024 -0.00325 -0.00028
F32 -0.00183 0.00003 -0.00694
F33 -0.00004 0.00028 0.00026
F34 -0.00045 -0.00013 -0.00005
F35 -0.00692 0.00235 -0.00237
F36 -0.00036 0.00130 -0.00026
F37 -0.00001 0.01593 0.00483
F38 -0.00060 -0.00016 -0.00015
F39 -0.00277 -0.00184 0.00455
F40 0.00002 0.00007 0.00009
Sb1 0.00039 -0.00092 -0.00024
Ta1 -0.00078 -0.00111 -0.00120
Bi1 0.00343 -0.01139 0.00255
Bi2 -0.00038 0.00214 0.00187
Bi3 0.00124 0.00183 0.00264
Bi4 0.00243 0.00093 -0.00033
Bi5 0.00549 0.02125 0.02633
Bi6 -0.00015 -0.00359 0.00047

F30 moved by 0.00577 -0.01385 0.00000; energy -123250.385601
F1 -0.00001 -0.00029 0.00016
F2 0.00122 -0.00096 -0.00025
F3 -0.00067 -0.00031 0.00028
F4 0.00062 0.00048 -0.00184
F5 -0.00191 -0.00138 0.00287
F6 0.00007 -0.00051 0.00040
F7 0.00021 -0.00083 0.00018
F8 0.00019 -0.00046 0.00016
F9 -0.00032 -0.00062 -0.00117
F10 -0.00001 -0.00029 -0.00023
F11 -0.00002 -0.00011 0.00013
F12 0.00016 -0.00011 -0.00009
F13 -0.00043 0.00059 -0.00012
F14 0.00016 -0.00117 -0.00016
F15 0.00000 -0.00023 -0.00021
F16 0.00030 -0.00003 0.00000
F17 -0.00008 0.00029 0.00007
F18 0.00013 -0.00018 -0.00010
F19 0.00514 -0.00540 0.00014
F20 0.00038 -0.00103 0.00042
F21 -0.00216 -0.00427 0.00170
F22 -0.00009 0.00015 0.00011
F23 -0.00027 -0.00017 0.00176
F24 0.00035 -0.00060 0.00005
F25 0.00023 0.00027 0.00006
F26 0.00012 0.00018 -0.00005
F27 -0.00015 0.00022 0.00013
F28 0.00024 -0.00063 -0.00043
F29 -0.00045 0.00142 0.00045
F30 -0.00319 0.03914 0.02920
F31 0.00024 0.00314 0.00012
F32 0.00209 -0.00013 0.00736
F33 0.00008 -0.00020 -0.00022
F34 0.00034 -0.00004 0.00004
F35 0.00663 -0.00227 0.00231
F36 0.00037 -0.00125 0.00016
F37 0.00001 -0.01558 -0.00461
F38 0.00048 0.00025 0.00002
F39 0.00280 0.00184 -0.00456
F40 0.00003 -0.00006 0.00007
Sb1 -0.00035 0.00120 -0.00006
Ta1 0.00015 0.00150 0.00098
Bi1 -0.00340 0.01131 -0.00272
Bi2 0.00075 -0.00211 -0.00165
Bi3 -0.00147 -0.00174 -0.00246
Bi4 -0.00242 -0.00064 0.00030
Bi5 -0.00609 -0.02214 -0.02817
Bi6 -0.00012 0.00383 -0.00054

F30 moved by -0.00148 -0.00222 0.01476; energy -123250.384063
F1 0.00038 -0.00142 0.00100
F2 0.00049 -0.00029 -0.00093
F3 0.00012 0.00035 0.00006
F4 -0.00316 0.00068 0.00684
F5 -0.00325 -0.00474 0.00432
F6 -0.00022 -0.00059 0.00031
F7 -0.00009 0.00005 -0.00068
F8 0.00005 -0.00040 0.00108
F9 0.00031 0.00124 0.00117
F10 -0.00013 0.00056 0.00156
F11 0.00008 0.00027 0.00067
F12 0.00031 0.00002 0.00006
F13 0.00322 0.00073 0.00139
F14 -0.00009 -0.00044 -0.00112
F15 -0.00001 -0.00002 0.00037
F16 -0.00024 0.00024 0.00196
F17 -0.00026 -0.00060 0.00051
F18 -0.00074 -0.00001 0.00067
F19 -0.00013 0.00072 -0.00149
F20 0.00036 -0.00077 0.00049
F21 -0.00159 -0.00303 0.00009
F22 -0.00073 -0.00032 0.00105
F23 0.00204 -0.00208 0.00515
F24 -0.00023 0.00119 -0.00028
F25 -0.00005 -0.00034 -0.00102
F26 0.00045 0.00013 0.00120
F27 0.00030 0.00004 0.00227
F28 0.00040 -0.00001 -0.00107
F29 -0.00029 0.00085 -0.00058
F30 -0.08483 -0.06106 -0.26635
F31 -0.00037 0.00059 -0.00182
F32 0.00340 -0.00057 0.00489
F33 0.00029 0.00026 0.00109
F34 0.00053 -0.00010 0.00059
F35 0.00298 -0.00159 -0.00099
F36 0.00029 -0.00022 -0.00111
F37 -0.00043 0.00470 -0.00275
F38 0.00032 -0.00002 -0.00040
F39 -0.01269 0.00060 0.01028
F40 0.00006 -0.00005 0.00063
Sb1 -0.00022 0.00104 -0.00397
Ta1 -0.00040 -0.00179 -0.00437
Bi1 0.00007 -0.00145 0.00626
Bi2 0.00338 0.00437 -0.01346
Bi3 -0.00846 0.00202 -0.00313
Bi4 0.00607 0.00193 -0.00295
Bi5 0.09270 0.05910 0.25040
Bi6 -0.00007 0.00033 0.00209

F30 moved by 0.00148 0.00222 -0.01476; energy -123250.384127
F1 -0.00062 0.00166 -0.00106
F2 -0.00040 0.00016 0.00081
F3 -0.00014 -0.00024 0.00010
F4 0.00320 -0.00082 -0.00692
F5 0.00333 0.00493 -0.00432
F6 0.00043 0.00048 -0.00016
F7 0.00014 -0.00003 0.00076
F8 -0.00003 0.00008 -0.00108
F9 -0.00038 -0.00101 -0.00115
F10 0.00006 -0.00062 -0.00169
F11 0.00003 -0.00055 -0.00040
F12 0.00053 0.00003 -0.00031
F13 -0.00325 -0.00090 -0.00149
F14 0.00022 0.00052 0.00114
F15 -0.00011 -0.00019 -0.00068
F16 0.00028 -0.00032 -0.00172
F17 0.00018 0.00047 -0.00049
F18 0.00066 -0.00008 -0.00074
F19 0.00020 -0.00064 0.00149
F20 -0.00017 0.00058 -0.00041
F21 0.00150 0.00297 -0.00015
F22 0.00075 0.00027 -0.00112
F23 -0.00280 0.00205 -0.00526
F24 0.00031 -0.00132 0.00024
F25 0.00015 0.00043 0.00113
F26 -0.00030 0.00006 -0.00115
F27 -0.00036 -0.00003 -0.00227
F28 -0.00026 -0.00014 0.00108
F29 0.00022 -0.00077 0.00048
F30 0.07750 0.05556 0.25165
F31 0.00050 -0.00068 0.00155
F32 -0.00303 0.00024 -0.00443
F33 -0.00025 -0.00018 -0.00106
F34 -0.00062 -0.00007 -0.00060
F35 -0.00297 0.00156 0.00104
F36 -0.00028 0.00026 0.00096
F37 0.00036 -0.00472 0.00261
F38 -0.00044 0.00011 0.00026
F39 0.01221 -0.00053 -0.00995
F40 0.00000 0.00007 -0.00046
Sb1 0.00026 -0.00076 0.00364
Ta1 -0.00023 0.00218 0.00410
Bi1 -0.00006 0.00137 -0.00640
Bi2 -0.00305 -0.00437 0.01372
Bi3 0.00829 -0.00194 0.00323
Bi4 -0.00595 -0.00158 0.00293
Bi5 -0.08552 -0.05330 -0.23538
Bi6 -0.00018 -0.00017 -0.00208

F31 moved by 0.01500 0.00000 0.00000; energy -123250.383772
F1 0.00016 -0.00011 -0.00044
F2 0.00237 0.00034 -0.00032
F3 -0.00106 0.00298 0.00130
F4 -0.00049 -0.00006 0.00028
F5 -0.00032 -0.00060 0.00123
F6 0.00077 0.00094 0.00039
F7 -0.00079 -0.00042 0.00005
F8 -0.00009 -0.00015 -0.00016
F9 0.00029 0.00055 0.00035
F10 -0.00012 0.00035 0.00073
F11 0.00010 0.00016 0.00017
F12 0.00031 0.00010 -0.00027
F13 0.00128 -0.00041 0.00031
F14 0.00022 -0.00067 0.00017
F15 -0.00013 -0.00030 -0.00045
F16 0.00097 0.00000 0.00040
F17 0.00082 -0.00045 0.00032
F18 0.00052 0.00006 -0.00016
F19 -0.00051 -0.00129 0.00000
F20 0.00028 0.00051 -0.00018
F21 0.00054 0.00173 -0.00015
F22 -0.00056 0.00017 -0.00060
F23 0.00057 -0.00020 0.00032
F24 0.00667 0.00236 0.00304
F25 0.00655 -0.00331 0.00142
F26 0.00041 -0.00007 -0.00028
F27 0.00011 0.00016 -0.00066
F28 0.00329 0.00514 -0.00137
F29 0.00075 0.00080 -0.00131
F30 0.00614 0.00236 0.00043
F31 -0.27809 -0.06613 0.09168
F32 -0.00104 0.00060 -0.00008
F33 0.00053 -0.00028 -0.00029
F34 0.00219 -0.00306 0.00568
F35 0.00139 -0.00010 0.00017
F36 -0.00040 -0.00096 -0.00006
F37 0.00474 -0.00823 0.00124
F38 0.00243 -0.00023 -0.00279
F39 0.01165 0.00064 -0.00281
F40 -0.00002 -0.00050 -0.00017
Sb1 -0.00081 0.00141 0.00107
Ta1 -0.00075 -0.00132 -0.00087
Bi1 0.00004 0.00814 -0.00216
Bi2 0.00137 0.00000 0.00121
Bi3 -0.00601 0.00049 0.00086
Bi4 -0.01449 0.00367 -0.00656
Bi5 0.25439 0.06777 -0.08859
Bi6 -0.00627 -0.01251 -0.00216

F31 moved by -0.01500 0.00000 0.00000; energy -123250.383677
F1 -0.00039 0.00032 0.00039
F2 -0.00228 -0.00047 0.00020
F3 0.00096 -0.00299 -0.00117
F4 0.00041 0.00002 -0.00016
F5 0.00033 0.00069 -0.00115
F6 -0.00057 -0.00105 -0.00023
F7 0.00085 0.00043 0.00002
F8 0.00011 -0.00015 0.00015
F9 -0.00036 -0.00033 -0.00036
F10 0.00005 -0.00043 -0.00087
F11 0.00001 -0.00044 0.00009
F12 0.00053 -0.00006 0.00001
F13 -0.00128 0.00026 -0.00043
F14 -0.00009 0.00077 -0.00016
F15 0.00000 0.00009 0.00014
F16 -0.00094 -0.00009 -0.00019
F17 -0.00091 0.00032 -0.00030
F18 -0.00059 -0.00015 0.00009
F19 0.00063 0.00141 0.00004
F20 -0.00010 -0.00069 0.00025
F21 -0.00060 -0.00181 0.00012
F22 0.00056 -0.00022 0.00054
F23 -0.00120 0.00010 -0.00027
F24 -0.00637 -0.00241 -0.00295
F25 -0.00627 0.00326 -0.00128
F26 -0.00026 0.00026 0.00032
F27 -0.00017 -0.00015 0.00067
F28 -0.00312 -0.00520 0.00133
F29 -0.00079 -0.00052 0.00169
F30 -0.00663 -0.00245 -0.00069
F31 0.29708 0.07219 -0.10025
F32 0.00132 -0.00083 0.00039
F33 -0.00049 0.00036 0.00032
F34 -0.00239 0.00289 -0.00569
F35 -0.00146 0.00009 -0.00020
F36 0.00042 0.00102 -0.00007
F37 -0.00493 0.00846 -0.00130
F38 -0.00256 0.00031 0.00260
F39 -0.01159 -0.00060 0.00278
F40 0.00008 0.00052 0.00033
Sb1 0.00085 -0.00113 -0.00140
Ta1 0.00014 0.00171 0.00065
Bi1 -0.00007 -0.00834 0.00205
Bi2 -0.00104 0.00001 -0.00106
Bi3 0.00584 -0.00040 -0.00065
Bi4 0.01455 -0.00331 0.00643
Bi5 -0.27349 -0.07392 0.09711
Bi6 0.00612 0.01272 0.00209

F31 moved by -0.00577 0.01385 0.00000; energy -123250.385617
F1 -0.00040 0.00050 -0.00007
F2 0.00001 0.00069 -0.00016
F3 0.00316 0.00889 0.00424
F4 0.00007 -0.00040 0.00012
F5 -0.00050 -0.00025 -0.00258
F6 0.00081 0.00038 0.00044
F7 -0.00076 0.00101 -0.00017
F8 -0.00004 0.00021 -0.00010
F9 0.00010 0.00019 0.00012
F10 0.00009 -0.00014 0.00003
F11 0.00004 -0.00009 0.00015
F12 0.00062 0.00011 -0.00017
F13 -0.00024 0.00002 -0.00004
F14 -0.00014 0.00118 0.00004
F15 -0.00011 0.00009 0.00006
F16 -0.00047 -0.00031 -0.00020
F17 -0.00061 0.00068 -0.00016
F18 -0.00008 -0.00001 0.00001
F19 -0.00105 0.00774 0.00188
F20 0.00014 -0.00043 0.00008
F21 0.00031 0.00072 -0.00006
F22 0.00038 -0.00025 -0.00006
F23 -0.00094 -0.00020 0.00010
F24 0.00017 -0.00255 0.00028
F25 -0.00453 0.00186 -0.00031
F26 -0.00004 0.00012 -0.00001
F27 -0.00010 -0.00023 0.00000
F28 0.00235 0.00131 -0.00132
F29 -0.00197 -0.00256 0.00276
F30 0.00119 -0.00253 0.00052
F31 0.04581 -0.01889 -0.01537
F32 0.00479 0.00061 -0.00169
F33 -0.00016 0.00025 0.00024
F34 -0.00392 0.00153 -0.00567
F35 -0.00024 -0.00024 -0.00012
F36 -0.00032 0.00137 -0.00013
F37 -0.00854 0.00690 -0.00068
F38 -0.00100 -0.00010 0.00105
F39 -0.00107 -0.00018 0.00013
F40 -0.00015 0.00025 0.00024
Sb1 0.00059 -0.00116 -0.00070
Ta1 -0.00076 0.00015 -0.00033
Bi1 0.00331 -0.01157 0.00225
Bi2 0.00033 0.00159 0.00068
Bi3 0.00115 0.00065 -0.00017
Bi4 0.00684 0.00125 0.00227
Bi5 -0.03830 0.00334 0.01241
Bi6 -0.00593 -0.00144 0.00017

F31 moved by 0.00577 -0.01385 0.00000; energy -123250.385615
F1 0.00016 -0.00027 0.00001
F2 0.00004 -0.00083 0.00006
F3 -0.00312 -0.00851 -0.00389
F4 -0.00016 0.00035 0.00001
F5 0.00048 0.00031 0.00258
F6 -0.00059 -0.00048 -0.00027
F7 0.00082 -0.00100 0.00024
F8 0.00005 -0.00051 0.00010
F9 -0.00018 0.00004 -0.00014
F10 -0.00016 0.00007 -0.00017
F11 0.00006 -0.00018 0.00011
F12 0.00023 -0.00006 -0.00009
F13 0.00025 -0.00017 -0.00007
F14 0.00027 -0.00112 -0.00005
F15 -0.00002 -0.00030 -0.00039
F16 0.00051 0.00023 0.00041
F17 0.00053 -0.00079 0.00018
F18 0.00001 -0.00009 -0.00009
F19 0.00118 -0.00795 -0.00194
F20 0.00005 0.00025 -0.00001
F21 -0.00036 -0.00077 0.00003
F22 -0.00038 0.00020 -0.00002
F23 0.00029 0.00008 -0.00003
F24 -0.00008 0.00238 -0.00030
F25 0.00479 -0.00183 0.00045
F26 0.00019 0.00007 0.00006
F27 0.00004 0.00024 0.00000
F28 -0.00218 -0.00147 0.00131
F29 0.00189 0.00272 -0.00259
F30 -0.00137 0.00260 -0.00050
F31 -0.04769 0.01875 0.01567
F32 -0.00465 -0.00072 0.00199
F33 0.00020 -0.00018 -0.00021
F34 0.00384 -0.00170 0.00577
F35 0.00019 0.00022 0.00010
F36 0.00033 -0.00132 0.00002
F37 0.00824 -0.00684 0.00068
F38 0.00089 0.00020 -0.00120
F39 0.00120 0.00021 -0.00017
F40 0.00021 -0.00025 -0.00007
Sb1 -0.00055 0.00145 0.00040
Ta1 0.00014 0.00023 0.00011
Bi1 -0.00329 0.01149 -0.00242
Bi2 0.00004 -0.00156 -0.00046
Bi3 -0.00138 -0.00055 0.00034
Bi4 -0.00686 -0.00094 -0.00233
Bi5 0.04013 -0.00334 -0.01307
Bi6 0.00565 0.00167 -0.00020

F31 moved by -0.00148 -0.00222 0.01476; energy -123250.385148
F1 0.00003 -0.00089 0.00123
F2 0.00030 -0.00025 -0.00061
F3 0.00088 0.00304 -0.00044
F4 0.00010 0.00020 0.00080
F5 0.00146 -0.00049 0.00553
F6 -0.00003 -0.00045 -0.00004
F7 0.00015 -0.00017 -0.00024
F8 0.00000 -0.00022 0.00040
F9 0.00016 0.00017 0.00051
F10 0.00011 0.00038 0.00095
F11 0.00008 -0.00016 0.00038
F12 0.00017 -0.00011 0.00021
F13 -0.00025 0.00022 -0.00004
F14 0.00024 0.00033 0.00016
F15 -0.00005 0.00002 0.00047
F16 0.00042 0.00031 0.00079
F17 0.00019 -0.00041 -0.00007
F18 -0.00034 -0.00006 0.00034
F19 -0.00023 0.00236 -0.00061
F20 0.00013 -0.00092 0.00053
F21 -0.00022 -0.00059 -0.00050
F22 -0.00047 -0.00030 0.00121
F23 0.00033 0.00007 0.00022
F24 0.00035 0.00134 -0.00104
F25 -0.00057 0.00027 -0.00188
F26 -0.00006 0.00027 0.00117
F27 -0.00011 -0.00018 0.00113
F28 -0.00258 -0.00360 0.00009
F29 -0.00696 0.00020 0.00387
F30 0.00644 0.00308 -0.00062
F31 0.13497 0.03723 -0.08014
F32 -0.00227 -0.00126 -0.00128
F33 -0.00029 0.00043 0.00044
F34 0.00631 -0.00389 0.00626
F35 -0.00034 -0.00015 -0.00031
F36 0.00000 -0.00023 -0.00110
F37 0.00185 -0.00038 -0.00213
F38 -0.00302 0.00034 0.00266
F39 -0.00503 -0.00021 0.00080
F40 -0.00020 0.00041 0.00057
Sb1 0.00082 -0.00045 -0.00280
Ta1 -0.00035 0.00022 -0.00276
Bi1 -0.00094 -0.00051 0.00256
Bi2 -0.00047 0.00007 -0.00706
Bi3 0.00184 0.00016 -0.00136
Bi4 -0.00248 -0.00053 0.00299
Bi5 -0.13135 -0.03816 0.06416
Bi6 0.00116 0.00354 0.00459

F31 moved by 0.00148 0.00222 -0.01476; energy -123250.385150
F1 -0.00029 0.00114 -0.00130
F2 -0.00021 0.00011 0.00050
F3 -0.00092 -0.00296 0.00058
F4 -0.00019 -0.00026 -0.00067
F5 -0.00153 0.00061 -0.00564
F6 0.00024 0.00034 0.00019
F7 -0.00010 0.00018 0.00032
F8 0.00002 -0.00009 -0.00041
F9 -0.00023 0.00006 -0.00051
F10 -0.00018 -0.00045 -0.00109
F11 0.00003 -0.00011 -0.00011
F12 0.00068 0.00017 -0.00046
F13 0.00027 -0.00037 -0.00007
F14 -0.00011 -0.00025 -0.00014
F15 -0.00008 -0.00023 -0.00079
F16 -0.00038 -0.00039 -0.00058
F17 -0.00028 0.00030 0.00008
F18 0.00027 -0.00004 -0.00041
F19 0.00036 -0.00231 0.00065
F20 0.00006 0.00075 -0.00047
F21 0.00016 0.00053 0.00046
F22 0.00048 0.00025 -0.00128
F23 -0.00100 -0.00019 -0.00014
F24 -0.00027 -0.00150 0.00101
F25 0.00065 -0.00016 0.00202
F26 0.00021 -0.00008 -0.00113
F27 0.00004 0.00018 -0.00112
F28 0.00277 0.00351 -0.00009
F29 0.00665 0.00004 -0.00351
F30 -0.00671 -0.00305 0.00061
F31 -0.13095 -0.03646 0.08037
F32 0.00245 0.00109 0.00154
F33 0.00032 -0.00035 -0.00041
F34 -0.00625 0.00359 -0.00605
F35 0.00029 0.00013 0.00030
F36 0.00001 0.00028 0.00097
F37 -0.00185 0.00032 0.00211
F38 0.00298 -0.00027 -0.00290
F39 0.00509 0.00024 -0.00082
F40 0.00026 -0.00039 -0.00041
Sb1 -0.00076 0.00072 0.00249
Ta1 -0.00027 0.00016 0.00253
Bi1 0.00094 0.00046 -0.00274
Bi2 0.00085 0.00000 0.00728
Bi3 -0.00206 -0.00006 0.00151
Bi4 0.00256 0.00080 -0.00296
Bi5 0.12727 0.03743 -0.06466
Bi6 -0.00139 -0.00328 -0.00467

F32 moved by 0.01500 0.00000 0.00000; energy -123250.385615
F1 -0.00001 -0.00047 0.00003
F2 -0.00224 -0.00087 0.00024
F3 0.00052 0.00064 0.00005
F4 -0.00037 0.00023 0.00003
F5 -0.00018 -0.00010 0.00001
F6 0.00056 0.00260 -0.00124
F7 0.00092 -0.00024 -0.00014
F8 0.00014 -0.00090 0.00075
F9 -0.00018 0.00019 0.00007
F10 -0.00002 0.00013 0.00006
F11 0.00005 0.00007 0.00009
F12 0.00046 0.00004 -0.00012
F13 0.00029 -0.00014 0.00007
F14 0.00000 -0.00052 -0.00030
F15 0.00000 -0.00023 -0.00028
F16 0.00119 0.00023 0.00022
F17 0.00119 -0.00041 -0.00019
F18 -0.00030 -0.00014 -0.00001
F19 0.00296 -0.00293 -0.00562
F20 0.00012 -0.00010 0.00007
F21 0.00657 0.00605 0.00387
F22 -0.00043 -0.00006 0.00002
F23 0.00019 -0.00016 -0.00004
F24 0.00076 0.00025 -0.00014
F25 0.00140 0.00025 -0.00003
F26 0.00023 0.00013 0.00022
F27 -0.00007 -0.00059 -0.00275
F28 0.00018 0.00072 0.00035
F29 -0.00287 0.00034 0.00062
F30 -0.00175 -0.00278 0.00268
F31 -0.00118 0.00461 -0.00191
F32 -0.03573 0.03699 -0.01497
F33 -0.00010 -0.00027 -0.00010
F34 0.00801 0.00203 0.00205
F35 0.00024 -0.00007 0.00019
F36 0.00356 -0.00362 -0.00047
F37 0.00026 -0.00119 0.00016
F38 0.00028 0.00014 -0.00019
F39 0.00954 -0.00490 -0.00073
F40 0.00018 -0.00019 0.00010
Sb1 0.00007 0.00152 -0.00030
Ta1 -0.00019 -0.00024 -0.00029
Bi1 -0.00158 0.00668 0.00217
Bi2 0.00156 0.00069 0.00066
Bi3 -0.00155 0.00002 -0.00037
Bi4 -0.01193 -0.00126 0.00226
Bi5 0.01847 -0.03632 0.01295
Bi6 0.00066 -0.00575 0.00018

F32 moved by -0.01500 0.00000 0.00000; energy -123250.385615
F1 -0.00022 0.00070 -0.00009
F2 0.00233 0.00075 -0.00035
F3 -0.00056 -0.00054 0.00012
F4 0.00029 -0.00028 0.00009
F5 0.00017 0.00017 0.00003
F6 -0.00034 -0.00274 0.00143
F7 -0.00087 0.00025 0.00022
F8 -0.00012 0.00059 -0.00075
F9 0.00011 0.00004 -0.00007
F10 -0.00005 -0.00020 -0.00020
F11 0.00005 -0.00034 0.00018
F12 0.00038 0.00001 -0.00014
F13 -0.00028 -0.00001 -0.00018
F14 0.00013 0.00059 0.00031
F15 -0.00013 0.00002 -0.00004
F16 -0.00114 -0.00030 0.00002
F17 -0.00127 0.00028 0.00021
F18 0.00023 0.00004 -0.00006
F19 -0.00282 0.00292 0.00554
F20 0.00006 -0.00008 0.00000
F21 -0.00685 -0.00627 -0.00409
F22 0.00044 0.00002 -0.00010
F23 -0.00084 0.00005 0.00011
F24 -0.00067 -0.00038 0.00010
F25 -0.00130 -0.00016 0.00016
F26 -0.00008 0.00006 -0.00017
F27 0.00001 0.00062 0.00279
F28 -0.00004 -0.00090 -0.00034
F29 0.00279 -0.00020 -0.00047
F30 0.00156 0.00285 -0.00267
F31 0.00119 -0.00463 0.00174
F32 0.03524 -0.03534 0.01481
F33 0.00014 0.00034 0.00013
F34 -0.00792 -0.00211 -0.00197
F35 -0.00029 0.00005 -0.00021
F36 -0.00342 0.00354 0.00035
F37 -0.00025 0.00100 -0.00013
F38 -0.00040 -0.00005 0.00005
F39 -0.00978 0.00514 0.00072
F40 -0.00012 0.00019 0.00007
Sb1 -0.00005 -0.00123 -0.00001
Ta1 -0.00042 0.00062 0.00006
Bi1 0.00158 -0.00669 -0.00233
Bi2 -0.00120 -0.00066 -0.00044
Bi3 0.00133 0.00008 0.00054
Bi4 0.01198 0.00158 -0.00231
Bi5 -0.01771 0.03472 -0.01242
Bi6 -0.00095 0.00597 -0.00026

F32 moved by -0.00577 0.01385 0.00000; energy -123250.383662
F1 -0.00060 0.00083 0.00024
F2 -0.00022 0.00678 0.00281
F3 0.00144 0.00126 -0.00008
F4 0.00033 -0.00045 -0.00049
F5 0.00007 0.00021 -0.00061
F6 0.00361 0.00487 -0.00127
F7 -0.00070 0.00067 0.00038
F8 -0.00101 0.00196 -0.00212
F9 0.00036 0.00019 0.00081
F10 0.00026 0.00041 0.00026
F11 0.00018 -0.00016 -0.00001
F12 0.00069 0.00016 -0.00008
F13 -0.00040 -0.00034 -0.00027
F14 -0.00026 0.00094 0.00032
F15 -0.00038 0.00022 -0.00026
F16 -0.00072 -0.00021 0.00022
F17 -0.00013 -0.00096 0.00001
F18 0.00029 0.00038 -0.00020
F19 -0.00353 0.00105 0.00562
F20 0.00001 0.00045 -0.00005
F21 0.00314 0.00026 0.00123
F22 0.00013 -0.00048 0.00019
F23 -0.00060 0.00012 -0.00041
F24 -0.00047 0.00216 -0.00027
F25 -0.00069 -0.00069 0.00008
F26 -0.00003 -0.00002 -0.00022
F27 -0.00057 -0.00057 0.00136
F28 0.00073 0.00094 0.00034
F29 -0.00017 0.00655 0.00055
F30 0.00005 0.00097 -0.00157
F31 0.00120 -0.00089 -0.00028
F32 0.04803 -0.30403 0.09826
F33 -0.00067 0.00133 0.00018
F34 -0.00116 -0.00115 -0.00004
F35 -0.00049 0.00027 -0.00030
F36 -0.00536 0.00462 0.00131
F37 -0.00393 0.01075 -0.00278
F38 0.00002 -0.00008 -0.00021
F39 -0.00963 0.00122 0.00126
F40 -0.00087 0.00109 0.00049
Sb1 0.00284 -0.00510 0.00037
Ta1 -0.00152 -0.00082 -0.00093
Bi1 0.00871 -0.01210 -0.00650
Bi2 -0.00032 0.00122 0.00128
Bi3 0.00134 -0.00008 0.00121
Bi4 0.00764 0.00343 -0.00201
Bi5 -0.03738 0.28339 -0.09578
Bi6 -0.00936 -0.01048 -0.00206

F32 moved by 0.00577 -0.01385 0.00000; energy -123250.383760
F1 0.00036 -0.00062 -0.00029
F2 0.00029 -0.00714 -0.00304
F3 -0.00145 -0.00114 0.00024
F4 -0.00041 0.00040 0.00060
F5 -0.00008 -0.00014 0.00063
F6 -0.00347 -0.00504 0.00149
F7 0.00076 -0.00064 -0.00030
F8 0.00103 -0.00226 0.00216
F9 -0.00043 0.00003 -0.00081
F10 -0.00033 -0.00048 -0.00040
F11 -0.00008 -0.00010 0.00028
F12 0.00015 -0.00011 -0.00018
F13 0.00041 0.00019 0.00015
F14 0.00040 -0.00086 -0.00031
F15 0.00026 -0.00043 -0.00006
F16 0.00075 0.00012 0.00000
F17 0.00005 0.00083 0.00002
F18 -0.00036 -0.00047 0.00013
F19 0.00363 -0.00096 -0.00560
F20 0.00018 -0.00063 0.00012
F21 -0.00313 -0.00021 -0.00123
F22 -0.00012 0.00042 -0.00027
F23 -0.00004 -0.00023 0.00045
F24 0.00056 -0.00233 0.00025
F25 0.00078 0.00078 0.00006
F26 0.00019 0.00021 0.00026
F27 0.00050 0.00055 -0.00141
F28 -0.00059 -0.00109 -0.00033
F29 0.00012 -0.00607 -0.00012
F30 -0.00035 -0.00099 0.00136
F31 -0.00102 0.00079 0.00011
F32 -0.04614 0.28384 -0.08964
F33 0.00070 -0.00125 -0.00014
F34 0.00094 0.00096 0.00002
F35 0.00043 -0.00029 0.00027
F36 0.00557 -0.00468 -0.00143
F37 0.00391 -0.01089 0.00279
F38 -0.00014 0.00017 0.00007
F39 0.00928 -0.00115 -0.00122
F40 0.00092 -0.00107 -0.00031
Sb1 -0.00277 0.00534 -0.00071
Ta1 0.00090 0.00120 0.00068
Bi1 -0.00874 0.01199 0.00641
Bi2 0.00069 -0.00114 -0.00098
Bi3 -0.00154 0.00017 -0.00101
Bi4 -0.00749 -0.00303 0.00190
Bi5 0.03572 -0.26309 0.08726
Bi6 0.00913 0.01059 0.00203

F32 moved by -0.00148 -0.00222 0.01476; energy -123250.385170
F1 -0.00027 0.00080 0.00015
F2 0.00122 0.00077 -0.00106
F3 -0.00048 -0.00034 -0.00038
F4 -0.00010 -0.00058 0.00132
F5 -0.00013 -0.00010 0.00110
F6 -0.00216 -0.00396 0.00022
F7 -0.00038 0.00011 -0.00006
F8 0.00101 -0.00228 0.00198
F9 0.00029 0.00040 0.00098
F10 -0.00007 0.00017 0.00045
F11 0.00001 -0.00046 0.00047
F12 0.00039 0.00006 0.00009
F13 0.00042 -0.00013 0.00037
F14 0.00026 0.00056 0.00064
F15 0.00012 -0.00013 0.00089
F16 0.00023 0.00023 0.00030
F17 -0.00023 -0.00004 -0.00026
F18 -0.00067 -0.00031 0.00042
F19 -0.00557 0.00428 0.00592
F20 0.00019 -0.00033 0.00038
F21 0.00237 0.00194 -0.00051
F22 0.00024 0.00023 0.00070
F23 -0.00157 -0.00035 0.00142
F24 -0.00022 0.00015 -0.00057
F25 -0.00018 -0.00006 -0.00101
F26 0.00015 0.00013 0.00058
F27 -0.00135 0.00137 0.00619
F28 -0.00024 -0.00035 -0.00010
F29 0.00027 0.00722 -0.00049
F30 0.00266 -0.00611 0.00365
F31 -0.00018 -0.00268 -0.00147
F32 -0.01603 0.13318 -0.07804
F33 0.00004 -0.00024 -0.00019
F34 0.00231 0.00055 -0.00066
F35 0.00043 -0.00013 0.00035
F36 0.00037 -0.00044 -0.00193
F37 0.00172 -0.00466 0.00076
F38 -0.00015 0.00000 0.00030
F39 -0.00114 0.00157 -0.00205
F40 0.00040 -0.00010 0.00013
Sb1 -0.00063 0.00177 -0.00176
Ta1 -0.00034 0.00015 -0.00266
Bi1 0.00035 -0.00269 0.00289
Bi2 0.00055 -0.00061 -0.00720
Bi3 -0.00085 0.00056 -0.00236
Bi4 -0.00008 -0.00084 0.00256
Bi5 0.01443 -0.13072 0.06301
Bi6 0.00249 0.00252 0.00453

F32 moved by 0.00148 0.00222 -0.01476; energy -123250.385166
F1 0.00003 -0.00055 -0.00022
F2 -0.00114 -0.00088 0.00096
F3 0.00045 0.00045 0.00055
F4 0.00002 0.00053 -0.00120
F5 0.00012 0.00018 -0.00107
F6 0.00233 0.00377 -0.00004
F7 0.00044 -0.00009 0.00014
F8 -0.00096 0.00193 -0.00192
F9 -0.00037 -0.00018 -0.00098
F10 0.00000 -0.00024 -0.00060
F11 0.00010 0.00018 -0.00021
F12 0.00045 -0.00001 -0.00035
F13 -0.00042 -0.00003 -0.00047
F14 -0.00012 -0.00049 -0.00062
F15 -0.00025 -0.00008 -0.00122
F16 -0.00019 -0.00032 -0.00009
F17 0.00015 -0.00008 0.00028
F18 0.00059 0.00021 -0.00050
F19 0.00588 -0.00437 -0.00611
F20 0.00000 0.00016 -0.00031
F21 -0.00241 -0.00197 0.00050
F22 -0.00022 -0.00027 -0.00078
F23 0.00089 0.00024 -0.00135
F24 0.00032 -0.00031 0.00055
F25 0.00028 0.00015 0.00115
F26 0.00001 0.00006 -0.00054
F27 0.00121 -0.00131 -0.00602
F28 0.00038 0.00019 0.00012
F29 -0.00035 -0.00699 0.00067
F30 -0.00301 0.00636 -0.00383
F31 0.00026 0.00265 0.00136
F32 0.01700 -0.13716 0.07791
F33 0.00000 0.00032 0.00022
F34 -0.00245 -0.00073 0.00063
F35 -0.00049 0.00012 -0.00036
F36 -0.00038 0.00050 0.00180
F37 -0.00172 0.00453 -0.00076
F38 0.00004 0.00009 -0.00044
F39 0.00115 -0.00157 0.00205
F40 -0.00034 0.00011 0.00003
Sb1 0.00067 -0.00149 0.00147
Ta1 -0.00028 0.00025 0.00244
Bi1 -0.00029 0.00260 -0.00314
Bi2 -0.00021 0.00062 0.00742
Bi3 0.00066 -0.00046 0.00254
Bi4 0.00011 0.00117 -0.00260
Bi5 -0.01524 0.13467 -0.06254
Bi6 -0.00279 -0.00237 -0.00456

F33 moved by 0.01500 0.00000 0.00000; energy -123250.385291
F1 -0.00026 -0.00683 0.00773
F2 -0.00151 -0.00097 0.00204
F3 0.00148 0.00042 0.00000
F4 -0.00013 -0.00046 0.00017
F5 0.00014 -0.00027 0.00043
F6 0.00807 -0.00433 0.00369
F7 0.00026 0.00001 0.00001
F8 -0.00507 -0.00138 -0.00099
F9 0.00062 0.00004 -0.00053
F10 0.00117 -0.00016 -0.00056
F11 0.00116 -0.00072 0.00037
F12 0.00270 0.00022 -0.00021
F13 0.00008 -0.00001 0.00016
F14 -0.00024 0.00012 0.00020
F15 -0.00155 0.00025 0.00201
F16 0.00261 0.00567 -0.00039
F17 0.00011 0.00066 -0.00010
F18 0.00791 -0.00226 -0.01517
F19 -0.00019 0.00005 -0.00008
F20 0.00029 0.00076 -0.00028
F21 0.00025 -0.00047 0.00048
F22 0.00019 -0.00029 0.00009
F23 -0.00102 -0.00028 0.00023
F24 0.00281 0.00180 0.00213
F25 0.00017 0.00033 0.00016
F26 0.00026 0.00064 0.00023
F27 -0.00033 -0.00034 -0.00026
F28 0.00032 -0.00013 0.00013
F29 0.00431 -0.00484 -0.00299
F30 -0.00017 -0.00006 0.00028
F31 0.00051 -0.00004 -0.00031
F32 -0.00001 -0.00083 0.00002
F33 -0.07846 -0.03961 -0.08784
F34 0.00079 0.00027 0.00000
F35 -0.00005 0.00016 0.00030
F36 0.00053 0.00186 -0.00282
F37 -0.00009 0.00003 -0.00126
F38 0.00007 0.00017 0.00009
F39 -0.00189 0.00034 0.00066
F40 0.01337 0.00825 0.01285
Sb1 0.05276 0.04072 0.08340
Ta1 -0.01022 0.00034 0.00175
Bi1 0.00271 0.00055 0.00049
Bi2 -0.00013 0.00426 -0.00093
Bi3 -0.00013 -0.00128 -0.00079
Bi4 -0.00137 -0.00485 -0.00187
Bi5 0.00170 0.00191 0.00233
Bi6 -0.00453 0.00060 -0.00503

F33 moved by -0.01500 0.00000 0.00000; energy -123250.385284
F1 -0.00006 0.00708 -0.00780
F2 0.00162 0.00085 -0.00217
F3 -0.00152 -0.00032 0.00016
F4 0.00005 0.00041 -0.00005
F5 -0.00015 0.00034 -0.00040
F6 -0.00808 0.00440 -0.00359
F7 -0.00021 0.00001 0.00007
F8 0.00507 0.00100 0.00090
F9 -0.00069 0.00019 0.00052
F10 -0.00124 0.00008 0.00044
F11 -0.00105 0.00045 -0.00010
F12 -0.00186 -0.00017 -0.00005
F13 -0.00008 -0.00014 -0.00027
F14 0.00037 -0.00004 -0.00019
F15 0.00141 -0.00046 -0.00237
F16 -0.00258 -0.00586 0.00065
F17 -0.00020 -0.00078 0.00012
F18 -0.00799 0.00220 0.01534
F19 0.00032 -0.00004 0.00010
F20 -0.00010 -0.00094 0.00034
F21 -0.00031 0.00042 -0.00052
F22 -0.00018 0.00023 -0.00017
F23 0.00038 0.00017 -0.00018
F24 -0.00281 -0.00203 -0.00223
F25 -0.00006 -0.00024 -0.00002
F26 -0.00011 -0.00045 -0.00019
F27 0.00027 0.00035 0.00026
F28 -0.00018 -0.00004 -0.00012
F29 -0.00426 0.00485 0.00306
F30 -0.00004 0.00013 -0.00022
F31 -0.00051 -0.00007 0.00020
F32 0.00023 0.00075 0.00024
F33 0.07981 0.03945 0.08733
F34 -0.00090 -0.00044 0.00000
F35 0.00000 -0.00018 -0.00032
F36 -0.00052 -0.00178 0.00267
F37 0.00007 -0.00012 0.00124
F38 -0.00020 -0.00009 -0.00023
F39 0.00192 -0.00030 -0.00067
F40 -0.01285 -0.00795 -0.01230
Sb1 -0.05409 -0.04040 -0.08348
Ta1 0.00956 0.00005 -0.00200
Bi1 -0.00273 -0.00061 -0.00066
Bi2 0.00049 -0.00426 0.00118
Bi3 -0.00009 0.00138 0.00098
Bi4 0.00141 0.00521 0.00182
Bi5 -0.00172 -0.00184 -0.00238
Bi6 0.00428 -0.00039 0.00503

F33 moved by -0.00577 0.01385 0.00000; energy -123250.385309
F1 -0.00539 0.00725 -0.01472
F2 0.00019 -0.00013 -0.00136
F3 -0.00072 -0.00038 -0.00002
F4 -0.00066 0.00109 0.00056
F5 -0.00034 0.00061 -0.00037
F6 -0.00711 0.00255 -0.00333
F7 0.00015 -0.00021 -0.00004
F8 0.00241 0.01479 0.01248
F9 -0.00043 0.00012 0.00047
F10 -0.00030 -0.00063 -0.00061
F11 -0.00024 -0.00006 0.00024
F12 -0.00045 -0.00039 0.00022
F13 0.00007 0.00013 0.00009
F14 0.00024 -0.00023 0.00017
F15 0.00089 -0.00130 0.00197
F16 0.00430 0.00503 -0.00040
F17 -0.00008 0.00090 0.00004
F18 -0.00595 -0.00312 0.00764
F19 -0.00001 0.00019 -0.00002
F20 0.00017 -0.00089 0.00026
F21 -0.00021 0.00045 -0.00032
F22 -0.00075 0.00096 0.00011
F23 0.00043 0.00045 -0.00029
F24 0.00119 -0.00175 0.00074
F25 0.00026 0.00025 0.00014
F26 0.00051 0.00049 0.00020
F27 -0.00064 0.00106 -0.00029
F28 0.00003 -0.00018 0.00026
F29 -0.00610 0.00515 0.00329
F30 -0.00025 0.00025 0.00015
F31 -0.00049 0.00003 0.00039
F32 -0.00012 0.00144 0.00005
F33 -0.00628 -0.08512 -0.08477
F34 0.00058 0.00032 -0.00008
F35 0.00013 0.00003 0.00027
F36 0.00153 0.00115 -0.00277
F37 -0.00029 -0.00174 0.00202
F38 0.00001 0.00016 0.00013
F39 0.00050 0.00284 0.00184
F40 0.00083 -0.00532 -0.00100
Sb1 0.01689 0.06211 0.08161
Ta1 0.00430 0.00207 -0.00119
Bi1 -0.00050 0.00266 0.00045
Bi2 0.00389 -0.00831 0.00078
Bi3 -0.00137 -0.00051 -0.00068
Bi4 -0.00401 -0.00305 -0.00203
Bi5 0.00218 -0.00374 -0.00475
Bi6 0.00086 0.00262 0.00245

F33 moved by 0.00577 -0.01385 0.00000; energy -123250.385302
F1 0.00519 -0.00703 0.01490
F2 -0.00010 0.00000 0.00123
F3 0.00069 0.00049 0.00019
F4 0.00058 -0.00114 -0.00044
F5 0.00033 -0.00054 0.00040
F6 0.00712 -0.00258 0.00344
F7 -0.00010 0.00023 0.00012
F8 -0.00231 -0.01460 -0.01211
F9 0.00035 0.00010 -0.00050
F10 0.00023 0.00056 0.00048
F11 0.00034 -0.00022 0.00002
F12 0.00129 0.00045 -0.00048
F13 -0.00006 -0.00028 -0.00020
F14 -0.00011 0.00031 -0.00016
F15 -0.00101 0.00108 -0.00233
F16 -0.00436 -0.00520 0.00067
F17 -0.00001 -0.00102 -0.00002
F18 0.00594 0.00295 -0.00772
F19 0.00015 -0.00019 0.00004
F20 0.00001 0.00072 -0.00020
F21 0.00015 -0.00051 0.00028
F22 0.00076 -0.00100 -0.00018
F23 -0.00108 -0.00056 0.00035
F24 -0.00110 0.00161 -0.00076
F25 -0.00016 -0.00016 0.00000
F26 -0.00035 -0.00030 -0.00015
F27 0.00058 -0.00105 0.00031
F28 0.00011 0.00002 -0.00025
F29 0.00626 -0.00514 -0.00325
F30 0.00003 -0.00018 -0.00009
F31 0.00049 -0.00015 -0.00051
F32 0.00035 -0.00152 0.00020
F33 0.00581 0.08630 0.08437
F34 -0.00068 -0.00049 0.00007
F35 -0.00019 -0.00005 -0.00030
F36 -0.00149 -0.00109 0.00263
F37 0.00027 0.00167 -0.00205
F38 -0.00013 -0.00007 -0.00027
F39 -0.00050 -0.00291 -0.00192
F40 -0.00084 0.00529 0.00107
Sb1 -0.01633 -0.06311 -0.08180
Ta1 -0.00496 -0.00171 0.00100
Bi1 0.00051 -0.00274 -0.00062
Bi2 -0.00351 0.00830 -0.00057
Bi3 0.00115 0.00061 0.00087
Bi4 0.00407 0.00339 0.00198
Bi5 -0.00223 0.00384 0.00475
Bi6 -0.00116 -0.00240 -0.00251

F33 moved by -0.00148 -0.00222 0.01476; energy -123250.383847
F1 0.00995 -0.01736 0.01647
F2 0.00192 -0.00187 0.00454
F3 0.00010 0.00001 -0.00004
F4 -0.00032 0.00024 0.00059
F5 0.00026 -0.00041 0.00187
F6 0.00318 -0.00160 -0.00069
F7 -0.00059 -0.00004 0.00123
F8 0.00036 0.00423 -0.00241
F9 -0.00061 0.00027 0.00237
F10 -0.00043 -0.00085 -0.00188
F11 -0.00034 0.00036 0.00006
F12 -0.00034 -0.00045 0.00075
F13 0.00006 0.00015 0.00057
F14 0.00016 0.00028 0.00220
F15 0.00066 0.00084 0.00288
F16 -0.00161 -0.00255 -0.00189
F17 -0.00003 0.00007 -0.00070
F18 -0.01879 0.00261 0.01669
F19 0.00018 -0.00056 0.00115
F20 0.00013 -0.00172 0.00088
F21 0.00022 -0.00028 0.00034
F22 0.00038 -0.00024 -0.00008
F23 -0.00186 -0.00065 0.00086
F24 0.00281 0.00200 0.00094
F25 0.00014 0.00020 0.00035
F26 0.00027 0.00037 0.00020
F27 -0.00050 -0.00036 -0.00118
F28 0.00032 0.00010 0.00111
F29 -0.00232 0.00209 -0.00069
F30 -0.00005 0.00028 0.00109
F31 -0.00031 0.00004 0.00033
F32 0.00006 -0.00002 -0.00003
F33 -0.07574 -0.11077 -0.30218
F34 0.00008 0.00002 -0.00070
F35 0.00023 0.00039 0.00137
F36 -0.00293 -0.00425 0.00433
F37 -0.00243 0.00106 0.00434
F38 0.00016 0.00016 0.00057
F39 0.00072 0.00300 0.00077
F40 0.00378 0.00195 -0.00253
Sb1 0.07831 0.11688 0.26926
Ta1 0.00863 0.00262 -0.00272
Bi1 0.00264 0.00353 -0.01243
Bi2 -0.00087 0.00806 -0.00229
Bi3 -0.00014 -0.00004 -0.00371
Bi4 -0.00294 -0.00457 0.00388
Bi5 0.00371 -0.00484 -0.00280
Bi6 -0.00638 0.00167 -0.00306

F33 moved by 0.00148 0.00222 -0.01476; energy -123250.383915
F1 -0.00984 0.01705 -0.01601
F2 -0.00192 0.00181 -0.00481
F3 -0.00013 0.00010 0.00021
F4 0.00024 -0.00029 -0.00048
F5 -0.00027 0.00048 -0.00183
F6 -0.00291 0.00146 0.00092
F7 0.00066 0.00006 -0.00115
F8 -0.00037 -0.00451 0.00223
F9 0.00052 -0.00004 -0.00237
F10 0.00036 0.00076 0.00170
F11 0.00044 -0.00062 0.00020
F12 0.00116 0.00050 -0.00101
F13 -0.00005 -0.00030 -0.00068
F14 -0.00003 -0.00020 -0.00219
F15 -0.00079 -0.00105 -0.00331
F16 0.00167 0.00249 0.00211
F17 -0.00006 -0.00019 0.00073
F18 0.01810 -0.00258 -0.01619
F19 -0.00005 0.00057 -0.00113
F20 0.00006 0.00153 -0.00082
F21 -0.00028 0.00022 -0.00037
F22 -0.00036 0.00018 0.00000
F23 0.00119 0.00053 -0.00079
F24 -0.00275 -0.00220 -0.00096
F25 -0.00004 -0.00011 -0.00021
F26 -0.00012 -0.00018 -0.00017
F27 0.00044 0.00037 0.00117
F28 -0.00019 -0.00027 -0.00110
F29 0.00219 -0.00189 0.00086
F30 -0.00017 -0.00022 -0.00103
F31 0.00031 -0.00016 -0.00043
F32 0.00017 -0.00005 0.00030
F33 0.06947 0.10150 0.28641
F34 -0.00018 -0.00018 0.00070
F35 -0.00028 -0.00041 -0.00140
F36 0.00302 0.00442 -0.00449
F37 0.00250 -0.00121 -0.00449
F38 -0.00028 -0.00007 -0.00071
F39 -0.00072 -0.00301 -0.00078
F40 -0.00369 -0.00196 0.00251
Sb1 -0.07180 -0.10700 -0.25409
Ta1 -0.00913 -0.00221 0.00254
Bi1 -0.00268 -0.00365 0.01232
Bi2 0.00121 -0.00792 0.00255
Bi3 -0.00006 0.00015 0.00392
Bi4 0.00296 0.00487 -0.00402
Bi5 -0.00379 0.00497 0.00268
Bi6 0.00617 -0.00147 0.00294

F34 moved by 0.01500 0.00000 0.00000; energy -123250.383433
F1 0.00100 -0.00016 0.00037
F2 0.00193 0.00067 -0.00056
F3 -0.00079 -0.00117 -0.00008
F4 0.00032 0.00020 0.00003
F5 0.00035 -0.00021 -0.00045
F6 0.00074 -0.00005 -0.00005
F7 -0.00078 -0.00053 0.00013
F8 0.00027 0.00232 -0.00094
F9 -0.00007 0.00017 -0.00008
F10 -0.00120 -0.00063 -0.00091
F11 0.00025 -0.00085 0.00048
F12 0.00015 -0.00018 -0.00022
F13 0.00026 0.00004 -0.00062
F14 0.00022 0.00010 0.00020
F15 -0.00024 0.00009 -0.00059
F16 0.00538 0.00195 0.00099
F17 0.00257 -0.00137 -0.00134
F18 0.00045 0.00073 -0.00005
F19 -0.00043 0.00046 0.00049
F20 -0.00036 0.00022 0.00006
F21 0.00084 -0.00040 -0.00041
F22 0.00281 -0.00008 -0.00299
F23 0.00066 -0.00018 0.00038
F24 -0.00162 0.00477 -0.00197
F25 0.00039 0.00044 -0.00190
F26 -0.00022 -0.00052 0.00152
F27 0.00152 0.00007 0.00060
F28 -0.00029 -0.00012 -0.00044
F29 0.00688 -0.00310 0.00095
F30 0.00106 0.00009 0.00074
F31 0.00233 -0.00330 0.00605
F32 0.00796 0.00208 0.00361
F33 0.00086 0.00108 0.00039
F34 -0.33041 -0.01813 0.08295
F35 0.00019 0.00020 -0.00059
F36 -0.00053 0.00079 0.00093
F37 0.00082 -0.00114 0.00049
F38 -0.00076 0.00028 -0.00055
F39 0.01232 0.00296 -0.00394
F40 -0.00023 0.00005 0.00000
Sb1 -0.00106 -0.00392 0.00038
Ta1 0.00098 0.00117 0.00045
Bi1 0.00054 -0.00021 -0.00181
Bi2 -0.00550 -0.00002 0.00075
Bi3 0.00061 -0.00054 0.00142
Bi4 0.30964 0.01256 -0.07681
Bi5 -0.02005 0.00441 -0.00944
Bi6 0.00016 -0.00105 0.00237

F34 moved by -0.01500 0.00000 0.00000; energy -123250.383552
F1 -0.00123 0.00040 -0.00042
F2 -0.00180 -0.00080 0.00044
F3 0.00075 0.00125 0.00025
F4 -0.00040 -0.00026 0.00009
F5 -0.00036 0.00027 0.00048
F6 -0.00052 -0.00007 0.00021
F7 0.00082 0.00055 -0.00004
F8 -0.00025 -0.00262 0.00094
F9 -0.00002 0.00005 0.00005
F10 0.00111 0.00047 0.00068
F11 -0.00014 0.00055 -0.00021
F12 0.00070 0.00023 -0.00005
F13 -0.00026 -0.00018 0.00049
F14 -0.00008 -0.00002 -0.00018
F15 0.00012 -0.00030 0.00027
F16 -0.00510 -0.00184 -0.00045
F17 -0.00253 0.00101 0.00138
F18 -0.00054 -0.00082 -0.00002
F19 0.00057 -0.00046 -0.00046
F20 0.00054 -0.00041 0.00000
F21 -0.00090 0.00033 0.00037
F22 -0.00279 0.00005 0.00296
F23 -0.00133 0.00005 -0.00030
F24 0.00162 -0.00475 0.00189
F25 -0.00040 -0.00043 0.00174
F26 0.00035 0.00070 -0.00153
F27 -0.00156 -0.00006 -0.00058
F28 0.00042 -0.00005 0.00044
F29 -0.00718 0.00343 -0.00082
F30 -0.00127 -0.00001 -0.00069
F31 -0.00224 0.00320 -0.00619
F32 -0.00797 -0.00229 -0.00348
F33 -0.00082 -0.00098 -0.00036
F34 0.30680 0.01632 -0.07555
F35 -0.00024 -0.00022 0.00056
F36 0.00055 -0.00067 -0.00099
F37 -0.00085 0.00109 -0.00050
F38 0.00065 -0.00019 0.00039
F39 -0.01235 -0.00293 0.00394
F40 0.00029 -0.00003 0.00016
Sb1 0.00107 0.00412 -0.00069
Ta1 -0.00156 -0.00072 -0.00060
Bi1 -0.00055 0.00011 0.00158
Bi2 0.00582 0.00006 -0.00056
Bi3 -0.00079 0.00065 -0.00116
Bi4 -0.28590 -0.01065 0.06931
Bi5 0.02007 -0.00440 0.00953
Bi6 -0.00043 0.00131 -0.00240

F34 moved by -0.00577 0.01385 0.00000; energy -123250.385454
F1 -0.00042 0.00047 -0.00012
F2 0.00122 0.00038 -0.00035
F3 -0.00010 0.00138 0.00005
F4 -0.00011 -0.00020 0.00005
F5 -0.00020 0.00011 0.00017
F6 -0.00029 0.00075 0.00029
F7 -0.00017 0.00037 0.00039
F8 0.00066 0.00030 -0.00040
F9 0.00055 0.00033 0.00089
F10 0.00095 0.00462 0.00493
F11 -0.00022 0.00102 -0.00012
F12 0.00003 0.00011 0.00014
F13 -0.00031 0.00008 -0.00002
F14 0.00009 0.00003 0.00000
F15 0.00005 0.00002 -0.00010
F16 0.00170 -0.00246 0.00065
F17 -0.00635 -0.00001 0.00150
F18 0.00065 0.00004 -0.00012
F19 0.00056 -0.00035 0.00025
F20 0.00047 -0.00117 0.00047
F21 -0.00058 0.00066 0.00026
F22 -0.00141 -0.00028 0.00142
F23 -0.00110 -0.00022 0.00008
F24 0.00468 0.00509 -0.00349
F25 -0.00168 -0.00284 0.00263
F26 -0.00038 -0.00007 -0.00272
F27 -0.00053 -0.00020 -0.00027
F28 0.00010 0.00031 -0.00018
F29 -0.00530 0.00191 -0.00034
F30 -0.00076 -0.00011 -0.00030
F31 -0.00364 0.00167 -0.00618
F32 -0.00103 -0.00114 -0.00048
F33 0.00002 0.00018 0.00008
F34 0.10620 -0.01757 -0.02595
F35 -0.00010 -0.00028 0.00013
F36 0.00113 0.00405 0.00334
F37 -0.00077 0.00208 -0.00050
F38 0.00046 -0.00024 -0.00004
F39 -0.00529 -0.00136 0.00157
F40 0.00017 0.00052 -0.00007
Sb1 -0.00078 -0.00115 0.00026
Ta1 -0.00139 -0.00251 -0.00428
Bi1 -0.00166 -0.00214 -0.00240
Bi2 0.00218 0.00058 -0.00016
Bi3 0.00003 0.00194 0.00028
Bi4 -0.09897 0.01116 0.02418
Bi5 0.01055 0.00041 0.00414
Bi6 0.00097 -0.00621 0.00044

F34 moved by 0.00577 -0.01385 0.00000; energy -123250.385461
F1 0.00018 -0.00024 0.00006
F2 -0.00114 -0.00051 0.00024
F3 0.00007 -0.00127 0.00011
F4 0.00003 0.00015 0.00007
F5 0.00019 -0.00004 -0.00014
F6 0.00051 -0.00086 -0.00012
F7 0.00023 -0.00035 -0.00032
F8 -0.00065 -0.00061 0.00040
F9 -0.00062 -0.00011 -0.00089
F10 -0.00099 -0.00459 -0.00498
F11 0.00032 -0.00128 0.00039
F12 0.00080 -0.00006 -0.00039
F13 0.00032 -0.00023 -0.00009
F14 0.00004 0.00004 0.00002
F15 -0.00018 -0.00023 -0.00023
F16 -0.00170 0.00240 -0.00038
F17 0.00650 -0.00018 -0.00150
F18 -0.00071 -0.00014 0.00004
F19 -0.00043 0.00036 -0.00023
F20 -0.00028 0.00098 -0.00040
F21 0.00052 -0.00072 -0.00030
F22 0.00142 0.00023 -0.00148
F23 0.00044 0.00011 -0.00002
F24 -0.00450 -0.00520 0.00342
F25 0.00175 0.00296 -0.00257
F26 0.00054 0.00026 0.00279
F27 0.00046 0.00022 0.00027
F28 0.00003 -0.00048 0.00019
F29 0.00504 -0.00167 0.00047
F30 0.00054 0.00018 0.00036
F31 0.00362 -0.00178 0.00595
F32 0.00127 0.00106 0.00073
F33 0.00001 -0.00011 -0.00005
F34 -0.10686 0.01600 0.02631
F35 0.00004 0.00026 -0.00015
F36 -0.00114 -0.00413 -0.00355
F37 0.00074 -0.00218 0.00050
F38 -0.00058 0.00033 -0.00009
F39 0.00523 0.00137 -0.00155
F40 -0.00012 -0.00051 0.00024
Sb1 0.00084 0.00143 -0.00056
Ta1 0.00075 0.00291 0.00402
Bi1 0.00166 0.00206 0.00224
Bi2 -0.00180 -0.00055 0.00039
Bi3 -0.00024 -0.00184 -0.00009
Bi4 0.09951 -0.00950 -0.02450
Bi5 -0.01052 -0.00032 -0.00417
Bi6 -0.00127 0.00644 -0.00048

F34 moved by -0.00148 -0.00222 0.01476; energy -123250.385329
F1 -0.00031 0.00053 -0.00012
F2 -0.00045 -0.00032 0.00020
F3 0.00012 -0.00018 -0.00017
F4 -0.00021 -0.00025 0.00039
F5 -0.00019 0.00034 0.00120
F6 0.00001 -0.00037 -0.00061
F7 0.00023 0.00046 0.00032
F8 -0.00059 -0.00183 0.00051
F9 0.00042 0.00038 0.00110
F10 0.00031 0.00284 0.00176
F11 0.00008 0.00016 0.00012
F12 0.00016 0.00007 0.00019
F13 0.00012 -0.00078 0.00141
F14 0.00018 0.00030 0.00064
F15 -0.00001 -0.00023 0.00041
F16 0.00583 0.00231 -0.00044
F17 0.00199 -0.00076 -0.00280
F18 0.00003 -0.00010 0.00005
F19 0.00031 0.00056 0.00033
F20 0.00015 0.00027 0.00059
F21 -0.00023 0.00017 -0.00005
F22 -0.00315 0.00023 0.00296
F23 0.00042 0.00013 0.00022
F24 -0.00205 -0.00528 0.00075
F25 -0.00811 0.00112 0.00489
F26 0.00167 -0.00062 0.00611
F27 -0.00035 -0.00015 -0.00043
F28 0.00007 -0.00024 0.00058
F29 -0.00049 0.00025 -0.00153
F30 0.00038 0.00024 0.00066
F31 0.00574 -0.00351 0.00598
F32 0.00100 0.00058 -0.00067
F33 -0.00012 -0.00023 -0.00077
F34 0.11097 0.00995 -0.06231
F35 -0.00019 -0.00020 0.00098
F36 0.00025 0.00164 -0.00024
F37 0.00028 -0.00053 0.00011
F38 -0.00055 -0.00009 0.00115
F39 -0.00281 -0.00088 0.00054
F40 0.00000 -0.00033 -0.00004
Sb1 0.00018 0.00201 0.00006
Ta1 -0.00076 -0.00192 -0.00327
Bi1 -0.00072 -0.00182 -0.00153
Bi2 0.00200 0.00015 -0.00137
Bi3 -0.00048 0.00014 -0.00731
Bi4 -0.10691 -0.00683 0.04617
Bi5 -0.00348 -0.00067 0.00349
Bi6 -0.00082 0.00340 -0.00024

F34 moved by 0.00148 0.00222 -0.01476; energy -123250.385332
F1 0.00006 -0.00029 0.00005
F2 0.00054 0.00019 -0.00031
F3 -0.00015 0.00029 0.00034
F4 0.00013 0.00020 -0.00027
F5 0.00017 -0.00027 -0.00116
F6 0.00019 0.00027 0.00077
F7 -0.00019 -0.00045 -0.00023
F8 0.00059 0.00150 -0.00051
F9 -0.00049 -0.00015 -0.00111
F10 -0.00037 -0.00291 -0.00192
F11 0.00003 -0.00043 0.00014
F12 0.00068 -0.00001 -0.00045
F13 -0.00010 0.00062 -0.00151
F14 -0.00005 -0.00022 -0.00062
F15 -0.00011 0.00002 -0.00073
F16 -0.00575 -0.00235 0.00069
F17 -0.00208 0.00060 0.00284
F18 -0.00011 0.00000 -0.00012
F19 -0.00018 -0.00056 -0.00030
F20 0.00003 -0.00043 -0.00053
F21 0.00017 -0.00023 0.00002
F22 0.00307 -0.00026 -0.00293
F23 -0.00105 -0.00023 -0.00017
F24 0.00220 0.00524 -0.00078
F25 0.00848 -0.00111 -0.00502
F26 -0.00146 0.00077 -0.00593
F27 0.00028 0.00016 0.00042
F28 0.00007 0.00008 -0.00056
F29 0.00041 -0.00009 0.00163
F30 -0.00059 -0.00017 -0.00059
F31 -0.00588 0.00353 -0.00631
F32 -0.00076 -0.00065 0.00093
F33 0.00015 0.00031 0.00079
F34 -0.11281 -0.01012 0.06144
F35 0.00014 0.00019 -0.00100
F36 -0.00023 -0.00159 0.00014
F37 -0.00031 0.00045 -0.00011
F38 0.00042 0.00018 -0.00129
F39 0.00275 0.00090 -0.00053
F40 0.00006 0.00034 0.00020
Sb1 -0.00013 -0.00170 -0.00035
Ta1 0.00014 0.00231 0.00307
Bi1 0.00073 0.00176 0.00132
Bi2 -0.00163 -0.00013 0.00162
Bi3 0.00025 -0.00008 0.00749
Bi4 0.10863 0.00701 -0.04515
Bi5 0.00337 0.00079 -0.00361
Bi6 0.00057 -0.00320 0.00016

F35 moved by 0.01500 0.00000 0.00000; energy -123250.385409
F1 -0.00001 0.00077 -0.00022
F2 -0.00175 0.00047 0.00065
F3 0.00043 0.00007 -0.00021
F4 0.00115 -0.00031 0.00034
F5 0.00109 -0.00016 -0.00017
F6 0.00003 -0.00011 0.00033
F7 0.00088 0.00031 0.00005
F8 0.00001 -0.00010 0.00019
F9 -0.00048 -0.00022 -0.00047
F10 0.00008 -0.00028 0.00041
F11 -0.00001 -0.00093 0.00046
F12 0.00055 -0.00010 0.00000
F13 -0.00306 -0.00164 -0.00065
F14 0.00312 0.00602 -0.00073
F15 0.00012 0.00040 0.00003
F16 -0.00021 0.00003 0.00025
F17 -0.00025 -0.00004 -0.00013
F18 -0.00072 -0.00020 0.00019
F19 0.00021 0.00074 -0.00010
F20 -0.00025 -0.00431 0.00434
F21 -0.00018 -0.00078 -0.00016
F22 0.00095 -0.00018 0.00045
F23 0.00569 -0.00123 -0.00919
F24 -0.00003 -0.00009 -0.00156
F25 0.00084 0.00270 -0.00346
F26 -0.00112 0.00011 0.00092
F27 0.00048 -0.00009 -0.00026
F28 0.00542 -0.00603 -0.00323
F29 0.00019 0.00004 0.00014
F30 0.00795 -0.00410 0.00327
F31 0.00143 0.00031 -0.00017
F32 0.00038 -0.00043 0.00057
F33 -0.00001 0.00020 0.00030
F34 0.00017 -0.00007 -0.00015
F35 -0.06314 -0.03612 -0.07296
F36 0.00013 0.00028 -0.00006
F37 0.00254 0.00163 0.00192
F38 0.00505 0.00402 0.00697
F39 -0.00126 -0.00103 0.00234
F40 0.00018 0.00011 0.00021
Sb1 0.00011 -0.00090 -0.00093
Ta1 -0.00020 0.00411 -0.00122
Bi1 -0.00151 -0.00450 -0.00182
Bi2 -0.00730 0.00052 0.00021
Bi3 0.04192 0.03831 0.07456
Bi4 0.00258 0.00098 0.00088
Bi5 -0.00423 0.00025 -0.00456
Bi6 0.00195 0.00162 0.00239

F35 moved by -0.01500 0.00000 0.00000; energy -123250.385415
F1 -0.00023 -0.00053 0.00016
F2 0.00182 -0.00061 -0.00077
F3 -0.00046 0.00003 0.00038
F4 -0.00123 0.00026 -0.00022
F5 -0.00110 0.00023 0.00019
F6 0.00019 0.00000 -0.00017
F7 -0.00083 -0.00029 0.00003
F8 0.00000 -0.00021 -0.00019
F9 0.00040 0.00045 0.00046
F10 -0.00015 0.00020 -0.00054
F11 0.00011 0.00065 -0.00019
F12 0.00029 0.00016 -0.00026
F13 0.00309 0.00147 0.00060
F14 -0.00295 -0.00582 0.00070
F15 -0.00024 -0.00062 -0.00035
F16 0.00026 -0.00012 -0.00004
F17 0.00017 -0.00008 0.00015
F18 0.00064 0.00010 -0.00026
F19 -0.00007 -0.00073 0.00012
F20 0.00049 0.00414 -0.00429
F21 0.00012 0.00073 0.00012
F22 -0.00094 0.00014 -0.00053
F23 -0.00629 0.00110 0.00910
F24 0.00013 -0.00007 0.00155
F25 -0.00073 -0.00265 0.00362
F26 0.00129 0.00008 -0.00085
F27 -0.00055 0.00010 0.00026
F28 -0.00547 0.00607 0.00329
F29 -0.00029 0.00013 -0.00003
F30 -0.00790 0.00398 -0.00315
F31 -0.00142 -0.00042 0.00006
F32 -0.00015 0.00035 -0.00031
F33 0.00004 -0.00013 -0.00027
F34 -0.00026 -0.00010 0.00014
F35 0.06193 0.03621 0.07334
F36 -0.00012 -0.00023 -0.00006
F37 -0.00248 -0.00167 -0.00185
F38 -0.00541 -0.00408 -0.00732
F39 0.00125 0.00105 -0.00233
F40 -0.00012 -0.00010 -0.00005
Sb1 -0.00007 0.00118 0.00061
Ta1 -0.00041 -0.00370 0.00096
Bi1 0.00150 0.00442 0.00165
Bi2 0.00769 -0.00049 0.00003
Bi3 -0.04103 -0.03831 -0.07468
Bi4 -0.00254 -0.00068 -0.00090
Bi5 0.00419 -0.00018 0.00447
Bi6 -0.00224 -0.00137 -0.00244

F35 moved by -0.00577 0.01385 0.00000; energy -123250.385398
F1 -0.00001 -0.00053 0.00017
F2 0.00076 0.00335 0.00212
F3 -0.00050 0.00014 0.00056
F4 -0.00023 0.00004 0.00023
F5 -0.00009 -0.00037 -0.00020
F6 -0.00003 0.00015 0.00016
F7 0.00064 0.00043 -0.00010
F8 0.00004 0.00002 0.00014
F9 -0.00055 0.00104 -0.00032
F10 -0.00029 0.00044 -0.00039
F11 -0.00050 0.00156 0.00012
F12 -0.00052 0.00079 0.00022
F13 0.00186 0.00660 0.00729
F14 0.00439 0.00471 -0.00070
F15 0.00033 0.00025 0.00005
F16 0.00020 -0.00022 0.00028
F17 -0.00012 0.00017 -0.00013
F18 0.00046 0.00031 -0.00021
F19 0.00006 0.00086 0.00001
F20 -0.00332 0.00471 -0.00975
F21 -0.00025 0.00148 -0.00015
F22 -0.00031 -0.00025 0.00009
F23 -0.00424 -0.00180 0.00433
F24 -0.00039 -0.00173 0.00242
F25 0.00217 0.00187 -0.00349
F26 0.00055 -0.00104 0.00098
F27 -0.00027 0.00001 0.00037
F28 -0.00765 0.00628 0.00352
F29 -0.00009 -0.00001 0.00029
F30 -0.00682 0.00229 -0.00293
F31 -0.00063 -0.00047 -0.00019
F32 -0.00004 0.00037 -0.00013
F33 0.00018 0.00008 0.00032
F34 0.00006 -0.00027 -0.00014
F35 -0.00903 -0.07371 -0.07432
F36 0.00020 0.00024 -0.00005
F37 0.00107 -0.00145 0.00063
F38 -0.00023 -0.00323 -0.00060
F39 -0.00001 -0.00004 -0.00150
F40 0.00005 0.00002 0.00028
Sb1 -0.00094 -0.00018 -0.00100
Ta1 0.00322 -0.00728 0.00098
Bi1 -0.00355 -0.00312 -0.00172
Bi2 0.00320 0.00124 -0.00094
Bi3 0.01907 0.05483 0.07491
Bi4 -0.00024 0.00287 0.00092
Bi5 0.00066 0.00239 0.00228
Bi6 0.00159 -0.00378 -0.00477

F35 moved by 0.00577 -0.01385 0.00000; energy -123250.385404
F1 -0.00023 0.00075 -0.00023
F2 -0.00065 -0.00337 -0.00215
F3 0.00046 -0.00004 -0.00038
F4 0.00015 -0.00008 -0.00010
F5 0.00008 0.00043 0.00023
F6 0.00024 -0.00026 0.00001
F7 -0.00058 -0.00041 0.00017
F8 -0.00003 -0.00032 -0.00015
F9 0.00048 -0.00082 0.00031
F10 0.00022 -0.00052 0.00025
F11 0.00061 -0.00184 0.00014
F12 0.00137 -0.00074 -0.00049
F13 -0.00189 -0.00707 -0.00762
F14 -0.00417 -0.00457 0.00067
F15 -0.00046 -0.00046 -0.00038
F16 -0.00015 0.00013 -0.00006
F17 0.00004 -0.00028 0.00015
F18 -0.00053 -0.00041 0.00013
F19 0.00008 -0.00085 0.00001
F20 0.00348 -0.00485 0.00965
F21 0.00018 -0.00152 0.00011
F22 0.00032 0.00019 -0.00016
F23 0.00359 0.00173 -0.00427
F24 0.00048 0.00154 -0.00241
F25 -0.00211 -0.00179 0.00366
F26 -0.00040 0.00124 -0.00090
F27 0.00021 0.00000 -0.00036
F28 0.00748 -0.00626 -0.00345
F29 -0.00001 0.00018 -0.00018
F30 0.00683 -0.00230 0.00303
F31 0.00064 0.00035 0.00008
F32 0.00027 -0.00044 0.00038
F33 -0.00014 0.00000 -0.00028
F34 -0.00016 0.00011 0.00013
F35 0.00962 0.07269 0.07474
F36 -0.00019 -0.00020 -0.00008
F37 -0.00109 0.00135 -0.00064
F38 0.00008 0.00333 0.00051
F39 0.00003 0.00007 0.00150
F40 0.00001 -0.00001 -0.00011
Sb1 0.00098 0.00046 0.00068
Ta1 -0.00385 0.00769 -0.00119
Bi1 0.00355 0.00304 0.00155
Bi2 -0.00282 -0.00118 0.00114
Bi3 -0.01981 -0.05376 -0.07506
Bi4 0.00025 -0.00254 -0.00094
Bi5 -0.00066 -0.00231 -0.00233
Bi6 -0.00188 0.00398 0.00468

F35 moved by -0.00148 -0.00222 0.01476; energy -123250.384342
F1 0.00002 -0.00119 0.00073
F2 0.00085 0.00329 0.00083
F3 -0.00029 0.00018 0.00035
F4 -0.00009 0.00016 0.00019
F5 -0.00002 -0.00053 -0.00094
F6 0.00014 0.00025 0.00103
F7 0.00024 0.00007 -0.00072
F8 0.00000 0.00004 0.00064
F9 -0.00060 -0.00033 -0.00140
F10 0.00021 -0.00024 0.00219
F11 -0.00011 -0.00093 0.00101
F12 0.00077 0.00005 -0.00003
F13 0.00077 0.00015 -0.00142
F14 -0.00187 -0.00282 -0.00164
F15 0.00013 0.00020 0.00020
F16 0.00021 0.00016 0.00193
F17 0.00021 -0.00068 0.00100
F18 -0.00127 -0.00042 0.00074
F19 0.00009 0.00023 -0.00071
F20 0.00558 -0.00989 0.00916
F21 -0.00012 0.00008 -0.00026
F22 0.00023 -0.00023 0.00054
F23 -0.01218 0.00101 0.00904
F24 -0.00284 0.00144 0.00533
F25 -0.00353 -0.00545 0.00503
F26 0.00002 -0.00002 -0.00012
F27 -0.00035 0.00004 0.00169
F28 -0.00212 0.00186 -0.00109
F29 0.00017 0.00020 0.00098
F30 0.00229 -0.00108 -0.00100
F31 0.00005 -0.00009 -0.00031
F32 0.00029 -0.00025 0.00044
F33 0.00030 0.00043 0.00140
F34 -0.00067 -0.00014 0.00096
F35 -0.05803 -0.08824 -0.22602
F36 0.00008 0.00012 0.00001
F37 0.00252 0.00177 0.00075
F38 0.00000 0.00077 -0.00140
F39 0.00257 -0.00205 0.00502
F40 0.00016 0.00010 0.00073
Sb1 -0.00002 0.00010 -0.00400
Ta1 -0.00085 0.00715 -0.00305
Bi1 -0.00298 -0.00422 0.00396
Bi2 0.00582 0.00209 -0.00244
Bi3 0.06434 0.09682 0.20653
Bi4 0.00202 0.00352 -0.01129
Bi5 -0.00572 0.00149 -0.00222
Bi6 0.00346 -0.00488 -0.00239

F35 moved by 0.00148 0.00222 -0.01476; energy -123250.384295
F1 -0.00026 0.00143 -0.00080
F2 -0.00075 -0.00338 -0.00095
F3 0.00026 -0.00007 -0.00019
F4 0.00002 -0.00021 -0.00006
F5 0.00001 0.00061 0.00099
F6 0.00007 -0.00035 -0.00087
F7 -0.00020 -0.00006 0.00079
F8 0.00001 -0.00035 -0.00065
F9 0.00054 0.00057 0.00143
F10 -0.00028 0.00018 -0.00233
F11 0.00022 0.00068 -0.00075
F12 0.00006 0.00000 -0.00022
F13 -0.00071 -0.00042 0.00143
F14 0.00200 0.00288 0.00166
F15 -0.00026 -0.00042 -0.00051
F16 -0.00017 -0.00025 -0.00172
F17 -0.00030 0.00056 -0.00099
F18 0.00121 0.00033 -0.00082
F19 0.00005 -0.00024 0.00073
F20 -0.00561 0.01012 -0.00944
F21 0.00006 -0.00015 0.00022
F22 -0.00023 0.00018 -0.00062
F23 0.01199 -0.00116 -0.00930
F24 0.00282 -0.00154 -0.00516
F25 0.00355 0.00541 -0.00487
F26 0.00013 0.00022 0.00038
F27 0.00030 -0.00003 -0.00171
F28 0.00231 -0.00208 0.00103
F29 -0.00026 -0.00003 -0.00087
F30 -0.00257 0.00118 0.00100
F31 -0.00005 -0.00002 0.00019
F32 -0.00007 0.00019 -0.00019
F33 -0.00026 -0.00036 -0.00138
F34 0.00057 -0.00002 -0.00097
F35 0.06299 0.09577 0.23724
F36 -0.00007 -0.00008 -0.00014
F37 -0.00252 -0.00183 -0.00076
F38 -0.00026 -0.00068 0.00137
F39 -0.00245 0.00201 -0.00486
F40 -0.00011 -0.00009 -0.00056
Sb1 0.00007 0.00019 0.00369
Ta1 0.00024 -0.00688 0.00280
Bi1 0.00302 0.00421 -0.00405
Bi2 -0.00554 -0.00207 0.00264
Bi3 -0.06964 -0.10438 -0.21776
Bi4 -0.00197 -0.00317 0.01124
Bi5 0.00566 -0.00140 0.00224
Bi6 -0.00372 0.00508 0.00241

F36 moved by 0.01500 0.00000 0.00000; energy -123250.385577
F1 -0.00031 0.00032 -0.00018
F2 0.01425 0.00489 0.00372
F3 0.00596 -0.00212 -0.00020
F4 0.00002 -0.00032 0.00026
F5 -0.00008 -0.00011 -0.00009
F6 0.00121 0.00019 0.00009
F7 0.00064 -0.00191 -0.00899
F8 -0.00007 -0.00049 -0.00095
F9 0.00037 0.00027 0.00075
F10 0.00005 0.00013 0.00028
F11 0.00019 -0.00025 0.00024
F12 0.00083 0.00006 -0.00027
F13 0.00008 0.00017 -0.00013
F14 -0.00110 -0.00001 -0.00021
F15 -0.00032 -0.00006 -0.00007
F16 0.00021 0.00042 0.00039
F17 0.00344 0.00233 0.00217
F18 0.00029 -0.00002 -0.00020
F19 -0.00191 -0.00063 0.00415
F20 0.00010 -0.00006 0.00013
F21 0.00133 -0.00028 -0.00015
F22 -0.00008 -0.00007 -0.00003
F23 -0.00012 -0.00001 0.00007
F24 0.00047 0.00113 -0.00043
F25 0.00147 0.00321 -0.00047
F26 0.00005 0.00016 0.00024
F27 0.00006 -0.00001 0.00006
F28 0.00135 0.00000 -0.00017
F29 -0.00020 -0.00046 -0.00038
F30 0.00019 -0.00024 0.00031
F31 -0.00041 -0.00058 -0.00018
F32 0.00354 -0.00443 0.00019
F33 0.00054 0.00188 -0.00266
F34 -0.00060 0.00092 0.00033
F35 0.00010 0.00025 0.00011
F36 -0.04070 -0.01309 -0.04896
F37 -0.00218 -0.00052 -0.00018
F38 -0.00030 0.00006 -0.00002
F39 0.00196 0.00033 -0.00046
F40 -0.00046 -0.00057 0.00122
Sb1 0.00215 0.00098 0.00101
Ta1 -0.00155 -0.00012 -0.00112
Bi1 0.02549 0.01310 0.04959
Bi2 0.00019 0.00041 0.00000
Bi3 -0.00016 -0.00062 -0.00014
Bi4 -0.00261 -0.00685 -0.00203
Bi5 -0.00075 0.00341 0.00029
Bi6 -0.01275 -0.00071 0.00306

F36 moved by -0.01500 0.00000 0.00000; energy -123250.385581
F1 0.00007 -0.00009 0.00012
F2 -0.01453 -0.00521 -0.00401
F3 -0.00584 0.00213 0.00037
F4 -0.00010 0.00027 -0.00014
F5 0.00007 0.00017 0.00012
F6 -0.00099 -0.00029 0.00008
F7 -0.00054 0.00189 0.00888
F8 0.00007 0.00020 0.00095
F9 -0.00044 -0.00004 -0.00076
F10 -0.00012 -0.00020 -0.00041
F11 -0.00009 -0.00002 0.00003
F12 0.00000 -0.00001 0.00002
F13 -0.00007 -0.00032 0.00002
F14 0.00126 0.00011 0.00023
F15 0.00020 -0.00015 -0.00024
F16 -0.00016 -0.00051 -0.00017
F17 -0.00340 -0.00239 -0.00206
F18 -0.00036 -0.00007 0.00013
F19 0.00208 0.00069 -0.00416
F20 0.00008 -0.00012 -0.00006
F21 -0.00139 0.00023 0.00011
F22 0.00008 0.00002 -0.00004
F23 -0.00053 -0.00010 0.00000
F24 -0.00036 -0.00132 0.00042
F25 -0.00135 -0.00307 0.00058
F26 0.00010 0.00003 -0.00019
F27 -0.00012 0.00002 -0.00005
F28 -0.00123 -0.00017 0.00016
F29 0.00010 0.00063 0.00049
F30 -0.00040 0.00032 -0.00025
F31 0.00041 0.00046 0.00006
F32 -0.00344 0.00450 0.00006
F33 -0.00051 -0.00183 0.00272
F34 0.00049 -0.00109 -0.00035
F35 -0.00015 -0.00027 -0.00014
F36 0.03986 0.01289 0.04784
F37 0.00214 0.00051 0.00020
F38 0.00018 0.00003 -0.00012
F39 -0.00194 -0.00029 0.00045
F40 0.00052 0.00057 -0.00104
Sb1 -0.00210 -0.00072 -0.00132
Ta1 0.00094 0.00050 0.00088
Bi1 -0.02453 -0.01286 -0.04851
Bi2 0.00017 -0.00037 0.00022
Bi3 -0.00005 0.00073 0.00031
Bi4 0.00262 0.00714 0.00198
Bi5 0.00071 -0.00339 -0.00030
Bi6 0.01252 0.00092 -0.00312

F36 moved by -0.00577 0.01385 0.00000; energy -123250.385572
F1 -0.00021 0.00040 -0.00015
F2 0.00058 -0.00217 -0.00023
F3 -0.00493 0.00136 0.00012
F4 -0.00015 0.00027 0.00001
F5 -0.00002 0.00032 0.00045
F6 -0.00031 -0.00041 -0.00035
F7 0.00003 -0.00195 0.00437
F8 -0.00030 -0.00078 0.00103
F9 -0.00019 -0.00005 -0.00016
F10 -0.00007 0.00010 -0.00004
F11 0.00006 -0.00028 0.00017
F12 0.00007 -0.00002 0.00008
F13 0.00012 -0.00030 -0.00001
F14 0.00051 -0.00104 -0.00015
F15 0.00007 -0.00033 -0.00006
F16 0.00038 0.00029 0.00039
F17 0.00109 -0.00021 0.00033
F18 0.00013 -0.00016 -0.00017
F19 -0.00173 -0.00033 -0.00885
F20 0.00008 0.00009 0.00007
F21 -0.00036 -0.00059 -0.00016
F22 -0.00013 0.00010 0.00007
F23 -0.00029 -0.00003 0.00012
F24 -0.00040 0.00182 -0.00047
F25 0.00242 0.00257 -0.00047
F26 0.00014 0.00010 0.00025
F27 -0.00004 0.00011 0.00009
F28 -0.00028 0.00010 0.00025
F29 -0.00024 0.00122 0.00008
F30 -0.00051 0.00129 -0.00017
F31 -0.00075 0.00110 -0.00020
F32 -0.00462 0.00501 -0.00018
F33 0.00148 0.00114 -0.00256
F34 0.00083 0.00397 0.00215
F35 0.00016 0.00021 0.00010
F36 0.00359 -0.04338 -0.05026
F37 -0.00104 0.01541 0.00380
F38 0.00012 0.00021 -0.00014
F39 0.00092 0.00088 -0.00042
F40 -0.00030 -0.00018 -0.00102
Sb1 0.00007 0.00244 0.00082
Ta1 0.00014 0.00039 -0.00026
Bi1 0.00228 0.02899 0.05091
Bi2 0.00040 -0.00100 -0.00051
Bi3 -0.00070 -0.00028 -0.00014
Bi4 -0.00542 -0.00491 -0.00202
Bi5 0.00408 -0.01209 0.00310
Bi6 0.00314 0.00069 0.00038

F36 moved by 0.00577 -0.01385 0.00000; energy -123250.385576
F1 -0.00003 -0.00016 0.00008
F2 -0.00042 0.00206 0.00015
F3 0.00505 -0.00131 0.00005
F4 0.00007 -0.00032 0.00012
F5 0.00001 -0.00025 -0.00043
F6 0.00053 0.00031 0.00051
F7 0.00007 0.00202 -0.00432
F8 0.00031 0.00047 -0.00102
F9 0.00012 0.00028 0.00016
F10 0.00000 -0.00017 -0.00010
F11 0.00005 0.00000 0.00009
F12 0.00076 0.00007 -0.00034
F13 -0.00011 0.00014 -0.00010
F14 -0.00037 0.00115 0.00017
F15 -0.00019 0.00012 -0.00026
F16 -0.00033 -0.00037 -0.00017
F17 -0.00117 0.00008 -0.00032
F18 -0.00020 0.00007 0.00010
F19 0.00181 0.00037 0.00869
F20 0.00011 -0.00027 -0.00001
F21 0.00030 0.00053 0.00012
F22 0.00014 -0.00015 -0.00014
F23 -0.00037 -0.00009 -0.00006
F24 0.00050 -0.00197 0.00044
F25 -0.00228 -0.00245 0.00058
F26 0.00002 0.00009 -0.00020
F27 -0.00002 -0.00010 -0.00007
F28 0.00042 -0.00026 -0.00025
F29 0.00015 -0.00104 0.00005
F30 0.00030 -0.00123 0.00021
F31 0.00077 -0.00122 0.00008
F32 0.00468 -0.00497 0.00043
F33 -0.00147 -0.00107 0.00262
F34 -0.00093 -0.00400 -0.00207
F35 -0.00022 -0.00022 -0.00012
F36 -0.00342 0.04253 0.04921
F37 0.00099 -0.01592 -0.00399
F38 -0.00025 -0.00012 0.00000
F39 -0.00094 -0.00085 0.00042
F40 0.00036 0.00019 0.00119
Sb1 -0.00005 -0.00215 -0.00112
Ta1 -0.00074 -0.00001 0.00002
Bi1 -0.00239 -0.02805 -0.04990
Bi2 -0.00004 0.00103 0.00073
Bi3 0.00049 0.00038 0.00032
Bi4 0.00544 0.00520 0.00196
Bi5 -0.00414 0.01221 -0.00316
Bi6 -0.00347 -0.00050 -0.00039

F36 moved by -0.00148 -0.00222 0.01476; energy -123250.383915
F1 0.00034 -0.00175 0.00126
F2 0.00346 0.00098 -0.00283
F3 0.00114 0.00031 -0.00155
F4 -0.00001 -0.00044 0.00107
F5 0.00012 0.00023 0.00100
F6 -0.00004 -0.00008 -0.00081
F7 -0.00171 0.00284 0.00562
F8 -0.00200 0.00003 0.00479
F9 0.00058 0.00058 0.00163
F10 -0.00005 0.00035 0.00093
F11 0.00021 -0.00051 0.00063
F12 -0.00025 -0.00017 0.00082
F13 0.00001 -0.00070 0.00042
F14 0.00113 0.00168 0.00013
F15 0.00006 0.00006 0.00292
F16 0.00021 0.00021 0.00049
F17 0.00264 0.00196 0.00008
F18 -0.00187 -0.00034 0.00132
F19 0.00310 -0.00033 0.00541
F20 0.00000 -0.00020 0.00043
F21 -0.00029 0.00007 -0.00105
F22 -0.00023 -0.00001 0.00045
F23 -0.00021 -0.00020 0.00037
F24 0.00003 0.00066 -0.00080
F25 -0.00102 -0.00155 -0.00191
F26 0.00020 0.00031 0.00121
F27 0.00000 -0.00001 0.00051
F28 -0.00034 0.00018 -0.00103
F29 -0.00001 -0.00004 -0.00081
F30 0.00023 -0.00021 -0.00099
F31 0.00020 -0.00024 -0.00105
F32 -0.00007 0.00114 -0.00154
F33 -0.00305 -0.00451 0.00442
F34 0.00083 0.00318 0.00010
F35 -0.00008 -0.00007 0.00004
F36 -0.03961 -0.06065 -0.27675
F37 -0.00034 0.00357 -0.00274
F38 -0.00063 -0.00020 0.00042
F39 0.00065 0.00028 -0.00077
F40 0.00096 -0.00198 0.00537
Sb1 0.00312 0.00469 -0.01520
Ta1 0.00055 0.00020 -0.00478
Bi1 0.03779 0.05791 0.26171
Bi2 0.00000 0.00098 -0.00336
Bi3 0.00036 0.00074 -0.00245
Bi4 -0.00416 -0.00606 0.00409
Bi5 -0.00046 -0.00181 0.00629
Bi6 -0.00158 -0.00103 0.00648

F36 moved by 0.00148 0.00222 -0.01476; energy -123250.383834
F1 -0.00058 0.00197 -0.00132
F2 -0.00349 -0.00112 0.00286
F3 -0.00125 -0.00018 0.00173
F4 -0.00008 0.00040 -0.00095
F5 -0.00013 -0.00016 -0.00098
F6 0.00024 -0.00003 0.00097
F7 0.00212 -0.00288 -0.00576
F8 0.00194 -0.00030 -0.00467
F9 -0.00067 -0.00036 -0.00165
F10 -0.00002 -0.00043 -0.00108
F11 -0.00011 0.00024 -0.00036
F12 0.00110 0.00022 -0.00109
F13 -0.00001 0.00056 -0.00053
F14 -0.00092 -0.00148 0.00009
F15 -0.00018 -0.00027 -0.00326
F16 -0.00017 -0.00030 -0.00028
F17 -0.00273 -0.00209 -0.00009
F18 0.00179 0.00024 -0.00139
F19 -0.00315 0.00063 -0.00560
F20 0.00019 0.00001 -0.00037
F21 0.00023 -0.00012 0.00103
F22 0.00024 -0.00004 -0.00053
F23 -0.00045 0.00009 -0.00030
F24 0.00007 -0.00084 0.00078
F25 0.00110 0.00162 0.00206
F26 -0.00005 -0.00012 -0.00117
F27 -0.00006 0.00002 -0.00052
F28 0.00048 -0.00035 0.00106
F29 -0.00009 0.00020 0.00092
F30 -0.00045 0.00028 0.00107
F31 -0.00019 0.00012 0.00096
F32 0.00036 -0.00128 0.00181
F33 0.00300 0.00445 -0.00436
F34 -0.00094 -0.00335 -0.00014
F35 0.00002 0.00005 -0.00005
F36 0.04397 0.06736 0.29481
F37 0.00035 -0.00376 0.00289
F38 0.00053 0.00029 -0.00056
F39 -0.00065 -0.00025 0.00076
F40 -0.00082 0.00193 -0.00506
Sb1 -0.00306 -0.00437 0.01487
Ta1 -0.00118 0.00019 0.00459
Bi1 -0.04226 -0.06481 -0.28037
Bi2 0.00038 -0.00095 0.00362
Bi3 -0.00059 -0.00065 0.00262
Bi4 0.00428 0.00652 -0.00403
Bi5 0.00042 0.00192 -0.00642
Bi6 0.00134 0.00125 -0.00661

F37 moved by 0.01500 0.00000 0.00000; energy -123250.385549
F1 -0.00089 0.00138 -0.00005
F2 0.01419 -0.00656 -0.00139
F3 0.00658 0.00296 0.00151
F4 0.00006 -0.00042 -0.00015
F5 -0.00001 -0.00035 -0.00231
F6 0.00119 0.00006 -0.00008
F7 -0.00157 0.00445 -0.00173
F8 0.00011 -0.00059 -0.00016
F9 0.00054 -0.00007 0.00066
F10 0.00023 0.00026 0.00065
F11 0.00011 -0.00035 0.00024
F12 0.00070 0.00017 -0.00011
F13 -0.00032 0.00037 -0.00008
F14 -0.00005 -0.00376 0.00575
F15 -0.00026 -0.00026 0.00026
F16 0.00016 0.00011 0.00023
F17 -0.00009 -0.00012 -0.00005
F18 0.00044 -0.00015 -0.00004
F19 0.00087 -0.00192 0.00007
F20 0.00051 -0.00043 0.00048
F21 0.00068 -0.00030 -0.00026
F22 0.00027 -0.00023 0.00020
F23 -0.00170 0.00011 0.00044
F24 0.00096 0.00058 -0.00018
F25 0.00049 -0.00029 0.00003
F26 0.00010 0.00007 -0.00010
F27 -0.00022 -0.00019 0.00041
F28 0.00133 0.00048 -0.00017
F29 -0.00061 -0.00344 0.00506
F30 -0.00263 -0.00100 -0.00080
F31 0.00495 -0.00724 0.00125
F32 0.00037 -0.00416 0.00127
F33 -0.00006 -0.00030 -0.00254
F34 0.00078 -0.00056 0.00031
F35 0.00245 0.00218 0.00310
F36 -0.00213 -0.00200 -0.00091
F37 -0.04425 0.03784 -0.01417
F38 0.00097 0.00015 -0.00009
F39 0.00015 0.00486 -0.00212
F40 -0.00056 0.00030 0.00016
Sb1 0.00158 -0.00019 0.00046
Ta1 -0.00198 0.00028 -0.00182
Bi1 0.00892 -0.00026 0.00094
Bi2 0.00181 0.00021 0.00025
Bi3 -0.00061 -0.00161 -0.00167
Bi4 -0.00204 0.00024 -0.00008
Bi5 0.01998 -0.01784 0.00435
Bi6 -0.01160 -0.00244 0.00297

F37 moved by -0.01500 0.00000 0.00000; energy -123250.385548
F1 0.00065 -0.00115 -0.00001
F2 -0.01450 0.00669 0.00130
F3 -0.00645 -0.00278 -0.00126
F4 -0.00014 0.00037 0.00027
F5 0.00000 0.00042 0.00233
F6 -0.00098 -0.00017 0.00026
F7 0.00167 -0.00438 0.00177
F8 -0.00009 0.00029 0.00015
F9 -0.00061 0.00030 -0.00066
F10 -0.00030 -0.00033 -0.00079
F11 0.00000 0.00008 0.00002
F12 0.00013 -0.00012 -0.00015
F13 0.00033 -0.00053 -0.00003
F14 0.00022 0.00382 -0.00583
F15 0.00013 0.00004 -0.00059
F16 -0.00011 -0.00020 -0.00001
F17 0.00000 0.00000 0.00007
F18 -0.00051 0.00005 -0.00004
F19 -0.00070 0.00185 -0.00003
F20 -0.00032 0.00026 -0.00042
F21 -0.00075 0.00026 0.00021
F22 -0.00026 0.00019 -0.00028
F23 0.00105 -0.00021 -0.00038
F24 -0.00085 -0.00076 0.00017
F25 -0.00038 0.00038 0.00011
F26 0.00006 0.00012 0.00014
F27 0.00016 0.00021 -0.00041
F28 -0.00120 -0.00065 0.00017
F29 0.00048 0.00362 -0.00485
F30 0.00237 0.00112 0.00082
F31 -0.00472 0.00691 -0.00136
F32 -0.00014 0.00413 -0.00103
F33 0.00010 0.00038 0.00259
F34 -0.00089 0.00038 -0.00031
F35 -0.00258 -0.00225 -0.00320
F36 0.00218 0.00199 0.00083
F37 0.04445 -0.03714 0.01385
F38 -0.00109 -0.00006 -0.00005
F39 -0.00017 -0.00489 0.00215
F40 0.00062 -0.00029 0.00000
Sb1 -0.00154 0.00046 -0.00076
Ta1 0.00136 0.00010 0.00158
Bi1 -0.00889 -0.00029 -0.00094
Bi2 -0.00144 -0.00019 -0.00003
Bi3 0.00037 0.00171 0.00186
Bi4 0.00205 0.00010 0.00003
Bi5 -0.02024 0.01758 -0.00430
Bi6 0.01138 0.00266 -0.00302

F37 moved by -0.00577 0.01385 0.00000; energy -123250.384438
F1 0.00146 -0.00282 -0.00097
F2 -0.02562 0.00481 0.00423
F3 -0.00038 -0.00257 0.00089
F4 -0.00069 0.00053 0.00092
F5 0.00009 -0.00129 0.00162
F6 -0.00085 0.00027 0.00137
F7 0.00538 0.00508 -0.00301
F8 -0.00059 0.00049 0.00049
F9 -0.00171 0.00083 -0.00173
F10 -0.00049 -0.00112 -0.00185
F11 -0.00012 0.00071 -0.00010
F12 0.00092 -0.00012 -0.00083
F13 0.00111 0.00086 0.00032
F14 -0.00401 0.00433 -0.01280
F15 0.00019 0.00038 -0.00243
F16 0.00066 -0.00050 -0.00124
F17 0.00114 0.00245 0.00001
F18 -0.00075 0.00009 -0.00081
F19 -0.00522 0.01119 -0.00174
F20 -0.00047 -0.00152 -0.00025
F21 -0.00003 0.00244 0.00065
F22 -0.00028 0.00045 -0.00139
F23 0.00104 -0.00112 -0.00004
F24 0.00031 -0.00526 0.00119
F25 0.00096 0.00250 0.00129
F26 0.00011 0.00031 0.00006
F27 0.00020 0.00056 -0.00150
F28 -0.00106 -0.00196 0.00009
F29 -0.00310 0.00563 -0.01193
F30 0.00017 0.01573 0.00682
F31 -0.00941 0.00630 -0.00112
F32 -0.00101 0.01198 -0.00317
F33 0.00012 -0.00153 0.00178
F34 -0.00139 0.00180 -0.00043
F35 0.00055 -0.00160 0.00055
F36 0.00041 0.01647 0.00617
F37 0.05095 -0.18719 0.05006
F38 -0.00076 0.00021 0.00027
F39 0.01805 0.00775 -0.00727
F40 0.00091 -0.00132 0.00003
Sb1 -0.00172 0.00374 0.00168
Ta1 0.00220 0.00026 0.00489
Bi1 -0.00033 0.05635 -0.02003
Bi2 -0.00158 0.00199 0.00195
Bi3 -0.00141 0.00222 -0.00131
Bi4 -0.01061 -0.00540 0.00249
Bi5 -0.02525 0.04067 -0.00690
Bi6 0.01181 0.00598 -0.00700

F37 moved by 0.00577 -0.01385 0.00000; energy -123250.384436
F1 -0.00171 0.00305 0.00091
F2 0.02516 -0.00484 -0.00427
F3 0.00022 0.00263 -0.00073
F4 0.00062 -0.00056 -0.00081
F5 -0.00011 0.00140 -0.00152
F6 0.00105 -0.00039 -0.00120
F7 -0.00516 -0.00516 0.00306
F8 0.00060 -0.00081 -0.00050
F9 0.00163 -0.00062 0.00171
F10 0.00042 0.00105 0.00171
F11 0.00022 -0.00099 0.00036
F12 -0.00007 0.00017 0.00057
F13 -0.00112 -0.00099 -0.00043
F14 0.00412 -0.00444 0.01254
F15 -0.00031 -0.00060 0.00210
F16 -0.00061 0.00043 0.00147
F17 -0.00121 -0.00257 0.00001
F18 0.00070 -0.00018 0.00072
F19 0.00538 -0.01129 0.00178
F20 0.00066 0.00131 0.00033
F21 -0.00004 -0.00250 -0.00067
F22 0.00028 -0.00050 0.00133
F23 -0.00170 0.00101 0.00010
F24 -0.00021 0.00512 -0.00121
F25 -0.00084 -0.00241 -0.00116
F26 0.00005 -0.00012 -0.00001
F27 -0.00026 -0.00055 0.00151
F28 0.00119 0.00178 -0.00009
F29 0.00302 -0.00531 0.01236
F30 -0.00049 -0.01608 -0.00718
F31 0.00971 -0.00647 0.00099
F32 0.00122 -0.01200 0.00341
F33 -0.00008 0.00156 -0.00183
F34 0.00131 -0.00196 0.00043
F35 -0.00056 0.00164 -0.00049
F36 -0.00030 -0.01601 -0.00593
F37 -0.05252 0.18717 -0.04948
F38 0.00066 -0.00012 -0.00040
F39 -0.01823 -0.00770 0.00732
F40 -0.00086 0.00132 0.00013
Sb1 0.00178 -0.00342 -0.00192
Ta1 -0.00282 0.00014 -0.00510
Bi1 -0.00092 -0.04744 0.01662
Bi2 0.00193 -0.00200 -0.00179
Bi3 0.00119 -0.00217 0.00143
Bi4 0.01057 0.00565 -0.00255
Bi5 0.02829 -0.04950 0.00946
Bi6 -0.01194 -0.00570 0.00688

F37 moved by -0.00148 -0.00222 0.01476; energy -123250.385388
F1 -0.00032 -0.00039 0.00169
F2 0.00609 0.00045 -0.00330
F3 0.00190 0.00154 -0.00079
F4 0.00013 0.00021 0.00015
F5 -0.00125 0.00195 0.00436
F6 0.00047 -0.00002 -0.00030
F7 -0.00244 -0.00591 0.00078
F8 0.00011 0.00018 0.00037
F9 0.00104 -0.00012 0.00118
F10 0.00018 0.00059 0.00141
F11 0.00016 -0.00053 0.00049
F12 -0.00002 -0.00005 0.00043
F13 -0.00032 -0.00035 -0.00007
F14 0.00537 -0.00848 0.01060
F15 -0.00023 -0.00038 0.00165
F16 -0.00035 0.00010 0.00108
F17 -0.00052 -0.00111 0.00014
F18 -0.00075 -0.00025 0.00136
F19 0.00238 -0.00514 0.00047
F20 0.00057 0.00010 0.00050
F21 -0.00027 -0.00069 -0.00071
F22 -0.00038 -0.00035 0.00146
F23 -0.00039 0.00055 0.00045
F24 -0.00033 0.00183 -0.00067
F25 -0.00058 -0.00095 -0.00111
F26 0.00014 0.00010 0.00046
F27 -0.00017 -0.00033 0.00118
F28 0.00021 0.00037 -0.00081
F29 0.00544 -0.00924 0.01092
F30 -0.00060 0.00238 -0.00305
F31 0.00201 -0.00011 -0.00215
F32 0.00039 -0.00417 0.00079
F33 -0.00125 0.00201 0.00472
F34 0.00052 -0.00064 0.00012
F35 0.00133 0.00135 0.00057
F36 0.00012 0.00179 -0.00308
F37 -0.01491 0.07072 -0.05761
F38 0.00024 0.00004 -0.00014
F39 -0.01033 -0.00744 0.00384
F40 -0.00014 0.00072 0.00086
Sb1 0.00085 -0.00195 -0.00723
Ta1 -0.00136 0.00036 -0.00454
Bi1 -0.00232 -0.02554 0.02239
Bi2 0.00098 -0.00131 -0.00584
Bi3 -0.00085 -0.00140 -0.00065
Bi4 0.00623 0.00264 -0.00122
Bi5 0.00611 -0.01081 0.01417
Bi6 -0.00303 -0.00225 0.00465

F37 moved by 0.00148 0.00222 -0.01476; energy -123250.385387
F1 0.00008 0.00062 -0.00176
F2 -0.00598 -0.00065 0.00322
F3 -0.00196 -0.00144 0.00094
F4 -0.00021 -0.00026 -0.00002
F5 0.00129 -0.00192 -0.00443
F6 -0.00026 -0.00008 0.00046
F7 0.00261 0.00605 -0.00070
F8 -0.00010 -0.00048 -0.00038
F9 -0.00112 0.00035 -0.00119
F10 -0.00025 -0.00067 -0.00155
F11 -0.00005 0.00026 -0.00022
F12 0.00086 0.00010 -0.00069
F13 0.00033 0.00020 -0.00004
F14 -0.00548 0.00881 -0.01105
F15 0.00011 0.00018 -0.00198
F16 0.00039 -0.00019 -0.00087
F17 0.00043 0.00098 -0.00012
F18 0.00067 0.00016 -0.00143
F19 -0.00222 0.00511 -0.00043
F20 -0.00038 -0.00029 -0.00042
F21 0.00021 0.00063 0.00068
F22 0.00040 0.00029 -0.00153
F23 -0.00028 -0.00067 -0.00037
F24 0.00043 -0.00198 0.00064
F25 0.00067 0.00104 0.00125
F26 0.00002 0.00008 -0.00041
F27 0.00010 0.00034 -0.00117
F28 -0.00008 -0.00053 0.00083
F29 -0.00531 0.00915 -0.01035
F30 0.00035 -0.00225 0.00305
F31 -0.00200 0.00006 0.00198
F32 -0.00017 0.00417 -0.00057
F33 0.00122 -0.00190 -0.00459
F34 -0.00062 0.00048 -0.00013
F35 -0.00139 -0.00137 -0.00057
F36 -0.00009 -0.00180 0.00303
F37 0.01502 -0.07160 0.05769
F38 -0.00035 0.00005 0.00000
F39 0.01017 0.00733 -0.00382
F40 0.00020 -0.00071 -0.00070
Sb1 -0.00082 0.00221 0.00695
Ta1 0.00076 0.00002 0.00432
Bi1 0.00201 0.02691 -0.02274
Bi2 -0.00060 0.00138 0.00603
Bi3 0.00063 0.00151 0.00079
Bi4 -0.00616 -0.00233 0.00119
Bi5 -0.00592 0.01024 -0.01413
Bi6 0.00276 0.00248 -0.00470

F38 moved by 0.01500 0.00000 0.00000; energy -123250.383414
F1 0.00074 -0.00094 0.00053
F2 0.00055 0.00075 -0.00002
F3 -0.00012 -0.00018 -0.00013
F4 0.00838 0.00220 0.00348
F5 0.00734 -0.00355 0.00100
F6 0.00026 -0.00001 0.00018
F7 -0.00033 -0.00004 -0.00007
F8 -0.00046 0.00047 0.00051
F9 0.00060 0.00044 0.00008
F10 -0.00039 -0.00010 -0.00082
F11 0.00095 -0.00028 -0.00031
F12 -0.00071 -0.00102 -0.00013
F13 0.00273 -0.00143 -0.00124
F14 0.00095 0.00108 0.00043
F15 -0.00055 0.00079 0.00078
F16 0.00028 0.00023 -0.00055
F17 0.00023 0.00005 -0.00066
F18 0.00150 0.00059 -0.00039
F19 0.00037 0.00287 -0.00123
F20 -0.00168 0.00466 -0.00181
F21 0.00015 -0.00085 0.00029
F22 0.00248 -0.00345 0.00629
F23 0.01295 0.00301 -0.00408
F24 -0.00051 0.00062 -0.00003
F25 -0.00029 -0.00053 0.00131
F26 0.00086 0.00055 -0.00232
F27 0.00122 0.00009 0.00070
F28 -0.00071 -0.00013 -0.00055
F29 0.00030 -0.00009 -0.00021
F30 0.00141 0.00008 0.00059
F31 0.00250 -0.00004 -0.00283
F32 0.00045 0.00019 0.00010
F33 0.00016 0.00017 0.00027
F34 -0.00075 0.00019 -0.00053
F35 0.00531 0.00210 0.00111
F36 -0.00024 0.00012 -0.00066
F37 0.00102 -0.00038 0.00035
F38 -0.33306 -0.02057 0.07713
F39 0.00101 -0.00010 0.00030
F40 -0.00082 -0.00052 0.00023
Sb1 0.00051 -0.00036 -0.00215
Ta1 0.00040 -0.00136 0.00212
Bi1 -0.00081 -0.00389 0.00080
Bi2 -0.02152 0.00429 -0.00974
Bi3 0.31113 0.01446 -0.07048
Bi4 0.00065 -0.00059 0.00154
Bi5 -0.00541 -0.00003 0.00051
Bi6 0.00088 0.00051 0.00027

F38 moved by -0.01500 0.00000 0.00000; energy -123250.383535
F1 -0.00098 0.00120 -0.00060
F2 -0.00048 -0.00087 -0.00008
F3 0.00010 0.00029 0.00029
F4 -0.00871 -0.00240 -0.00347
F5 -0.00757 0.00380 -0.00095
F6 -0.00004 -0.00009 -0.00002
F7 0.00039 0.00007 0.00014
F8 0.00047 -0.00078 -0.00051
F9 -0.00067 -0.00023 -0.00009
F10 0.00032 0.00002 0.00067
F11 -0.00084 -0.00001 0.00057
F12 0.00154 0.00105 -0.00013
F13 -0.00260 0.00105 0.00115
F14 -0.00081 -0.00099 -0.00041
F15 0.00044 -0.00095 -0.00105
F16 -0.00023 -0.00031 0.00075
F17 -0.00032 -0.00016 0.00066
F18 -0.00154 -0.00068 0.00031
F19 -0.00022 -0.00286 0.00125
F20 0.00177 -0.00467 0.00183
F21 -0.00022 0.00077 -0.00032
F22 -0.00239 0.00342 -0.00640
F23 -0.01364 -0.00312 0.00415
F24 0.00060 -0.00078 0.00001
F25 0.00037 0.00061 -0.00123
F26 -0.00082 -0.00044 0.00206
F27 -0.00127 -0.00008 -0.00071
F28 0.00083 -0.00010 0.00049
F29 -0.00039 0.00026 0.00033
F30 -0.00161 -0.00001 -0.00051
F31 -0.00248 -0.00006 0.00276
F32 -0.00022 -0.00027 0.00016
F33 -0.00012 -0.00009 -0.00024
F34 0.00065 -0.00035 0.00051
F35 -0.00515 -0.00192 -0.00081
F36 0.00025 -0.00007 0.00054
F37 -0.00104 0.00030 -0.00035
F38 0.30908 0.01882 -0.07039
F39 -0.00102 0.00012 -0.00030
F40 0.00087 0.00052 -0.00006
Sb1 -0.00048 0.00060 0.00177
Ta1 -0.00102 0.00180 -0.00232
Bi1 0.00078 0.00375 -0.00097
Bi2 0.02195 -0.00434 0.01012
Bi3 -0.28729 -0.01255 0.06374
Bi4 -0.00058 0.00092 -0.00150
Bi5 0.00533 0.00011 -0.00059
Bi6 -0.00112 -0.00026 -0.00028

F38 moved by -0.00577 0.01385 0.00000; energy -123250.385469
F1 -0.00084 0.00206 -0.00042
F2 0.00112 0.00004 -0.00026
F3 -0.00040 0.00019 0.00048
F4 -0.00125 -0.00115 -0.00051
F5 -0.00573 0.00222 -0.00039
F6 0.00001 -0.00004 -0.00004
F7 0.00014 0.00057 -0.00018
F8 0.00050 -0.00042 0.00028
F9 -0.00024 0.00083 0.00035
F10 -0.00001 0.00038 -0.00019
F11 -0.00052 0.00128 0.00010
F12 0.00043 0.00113 -0.00013
F13 -0.00649 -0.00018 0.00124
F14 0.00001 0.00020 0.00003
F15 0.00102 0.00301 0.00248
F16 -0.00007 -0.00033 0.00034
F17 -0.00036 0.00009 0.00013
F18 0.00109 0.00042 -0.00024
F19 0.00111 0.00089 -0.00076
F20 0.00508 0.00495 -0.00338
F21 -0.00026 0.00125 -0.00015
F22 -0.00376 0.00183 -0.00639
F23 -0.00606 -0.00148 0.00170
F24 0.00053 -0.00148 0.00047
F25 -0.00035 -0.00014 -0.00238
F26 -0.00199 -0.00290 0.00289
F27 -0.00071 -0.00018 -0.00030
F28 0.00053 0.00303 0.00377
F29 -0.00024 0.00011 0.00009
F30 -0.00059 -0.00014 -0.00026
F31 -0.00121 -0.00032 0.00125
F32 0.00007 -0.00021 0.00009
F33 0.00009 0.00015 0.00006
F34 0.00043 -0.00038 0.00006
F35 0.00168 -0.00249 0.00044
F36 0.00011 0.00015 -0.00004
F37 -0.00031 0.00029 -0.00010
F38 0.10491 -0.01616 -0.02285
F39 -0.00071 -0.00013 0.00003
F40 -0.00006 0.00042 0.00048
Sb1 -0.00168 -0.00234 -0.00263
Ta1 0.00053 -0.00691 0.00057
Bi1 -0.00091 -0.00166 0.00069
Bi2 0.01128 0.00075 0.00422
Bi3 -0.09723 0.01138 0.02175
Bi4 0.00024 0.00209 0.00000
Bi5 0.00183 0.00059 -0.00013
Bi6 -0.00087 -0.00121 -0.00225

F38 moved by 0.00577 -0.01385 0.00000; energy -123250.385472
F1 0.00060 -0.00184 0.00035
F2 -0.00101 -0.00017 0.00015
F3 0.00037 -0.00009 -0.00031
F4 0.00118 0.00110 0.00063
F5 0.00553 -0.00207 0.00044
F6 0.00020 -0.00007 0.00020
F7 -0.00009 -0.00055 0.00026
F8 -0.00049 0.00013 -0.00029
F9 0.00017 -0.00061 -0.00036
F10 -0.00006 -0.00046 0.00005
F11 0.00063 -0.00155 0.00016
F12 0.00042 -0.00108 -0.00013
F13 0.00673 -0.00002 -0.00137
F14 0.00012 -0.00013 -0.00001
F15 -0.00116 -0.00330 -0.00285
F16 0.00012 0.00024 -0.00012
F17 0.00028 -0.00020 -0.00010
F18 -0.00117 -0.00052 0.00016
F19 -0.00100 -0.00088 0.00079
F20 -0.00481 -0.00507 0.00340
F21 0.00020 -0.00130 0.00011
F22 0.00374 -0.00187 0.00618
F23 0.00532 0.00134 -0.00161
F24 -0.00043 0.00130 -0.00049
F25 0.00046 0.00023 0.00253
F26 0.00211 0.00313 -0.00291
F27 0.00064 0.00019 0.00031
F28 -0.00038 -0.00313 -0.00369
F29 0.00014 0.00005 0.00002
F30 0.00037 0.00022 0.00032
F31 0.00121 0.00020 -0.00135
F32 0.00016 0.00014 0.00016
F33 -0.00005 -0.00008 -0.00003
F34 -0.00054 0.00022 -0.00007
F35 -0.00178 0.00250 -0.00042
F36 -0.00010 -0.00011 -0.00009
F37 0.00028 -0.00038 0.00010
F38 -0.10549 0.01483 0.02303
F39 0.00072 0.00016 -0.00004
F40 0.00012 -0.00041 -0.00031
Sb1 0.00172 0.00260 0.00234
Ta1 -0.00118 0.00731 -0.00079
Bi1 0.00093 0.00159 -0.00086
Bi2 -0.01084 -0.00071 -0.00396
Bi3 0.09746 -0.00997 -0.02181
Bi4 -0.00021 -0.00177 -0.00004
Bi5 -0.00185 -0.00051 0.00008
Bi6 0.00058 0.00145 0.00219

F38 moved by -0.00148 -0.00222 0.01476; energy -123250.385357
F1 0.00019 -0.00040 0.00008
F2 0.00017 -0.00008 0.00003
F3 -0.00015 0.00012 0.00046
F4 0.00082 0.00053 -0.00077
F5 -0.00038 0.00015 -0.00162
F6 0.00017 0.00000 0.00059
F7 0.00001 -0.00032 -0.00007
F8 0.00024 0.00048 0.00030
F9 -0.00027 -0.00039 -0.00101
F10 -0.00001 -0.00026 0.00051
F11 -0.00016 -0.00026 0.00020
F12 0.00073 -0.00019 -0.00042
F13 0.00215 -0.00070 -0.00288
F14 -0.00003 -0.00028 -0.00079
F15 0.00013 0.00087 -0.00061
F16 -0.00014 -0.00029 0.00111
F17 0.00005 -0.00066 0.00144
F18 -0.00046 -0.00025 0.00017
F19 -0.00084 -0.00219 0.00085
F20 -0.00214 -0.00503 0.00059
F21 -0.00002 0.00032 0.00005
F22 0.00592 -0.00371 0.00621
F23 -0.00311 -0.00095 0.00052
F24 0.00014 0.00009 0.00056
F25 0.00142 -0.00051 0.00552
F26 -0.00851 0.00110 0.00458
F27 0.00044 0.00022 0.00061
F28 0.00018 0.00190 0.00138
F29 -0.00023 0.00032 0.00120
F30 -0.00039 -0.00008 -0.00038
F31 -0.00289 0.00009 0.00276
F32 -0.00005 -0.00024 0.00046
F33 0.00015 0.00029 0.00066
F34 -0.00049 -0.00024 0.00122
F35 0.00591 0.00243 -0.00054
F36 0.00007 -0.00007 0.00051
F37 -0.00016 0.00031 -0.00007
F38 0.10638 0.01142 -0.05873
F39 0.00061 0.00015 0.00023
F40 0.00024 0.00043 0.00035
Sb1 -0.00061 -0.00146 -0.00126
Ta1 -0.00089 0.00395 -0.00011
Bi1 0.00006 0.00198 0.00011
Bi2 -0.00345 -0.00057 0.00370
Bi3 -0.10199 -0.00750 0.04324
Bi4 -0.00035 0.00046 -0.00729
Bi5 0.00176 0.00023 -0.00154
Bi6 -0.00033 -0.00112 -0.00216

F38 moved by 0.00148 0.00222 -0.01476; energy -123250.385362
F1 -0.00044 0.00063 -0.00014
F2 -0.00008 -0.00006 -0.00014
F3 0.00012 -0.00002 -0.00029
F4 -0.00088 -0.00057 0.00089
F5 0.00039 -0.00009 0.00164
F6 0.00005 -0.00011 -0.00043
F7 0.00005 0.00034 0.00014
F8 -0.00022 -0.00079 -0.00030
F9 0.00019 0.00062 0.00101
F10 -0.00006 0.00019 -0.00064
F11 0.00026 -0.00001 0.00007
F12 0.00011 0.00024 0.00017
F13 -0.00214 0.00050 0.00279
F14 0.00016 0.00035 0.00080
F15 -0.00025 -0.00107 0.00031
F16 0.00019 0.00021 -0.00090
F17 -0.00012 0.00053 -0.00141
F18 0.00039 0.00016 -0.00024
F19 0.00095 0.00215 -0.00081
F20 0.00238 0.00497 -0.00054
F21 -0.00004 -0.00038 -0.00010
F22 -0.00606 0.00381 -0.00651
F23 0.00237 0.00082 -0.00043
F24 -0.00005 -0.00024 -0.00059
F25 -0.00127 0.00057 -0.00526
F26 0.00894 -0.00098 -0.00479
F27 -0.00051 -0.00021 -0.00060
F28 -0.00004 -0.00205 -0.00139
F29 0.00013 -0.00014 -0.00108
F30 0.00017 0.00015 0.00043
F31 0.00282 -0.00018 -0.00277
F32 0.00028 0.00017 -0.00021
F33 -0.00011 -0.00021 -0.00063
F34 0.00037 0.00008 -0.00122
F35 -0.00591 -0.00240 0.00055
F36 -0.00006 0.00011 -0.00064
F37 0.00012 -0.00039 0.00006
F38 -0.10782 -0.01134 0.05769
F39 -0.00058 -0.00011 -0.00025
F40 -0.00019 -0.00043 -0.00018
Sb1 0.00065 0.00173 0.00092
Ta1 0.00028 -0.00357 -0.00014
Bi1 -0.00005 -0.00202 -0.00026
Bi2 0.00375 0.00064 -0.00354
Bi3 0.10304 0.00746 -0.04193
Bi4 0.00037 -0.00017 0.00724
Bi5 -0.00180 -0.00016 0.00151
Bi6 0.00005 0.00134 0.00212

F39 moved by 0.01500 0.00000 0.00000; energy -123250.384447
F1 -0.00158 0.00089 -0.00007
F2 -0.00486 -0.00184 0.00115
F3 0.00222 0.00104 0.00078
F4 0.00050 -0.00010 -0.00120
F5 0.00040 0.00039 -0.00143
F6 -0.00116 -0.00177 0.00024
F7 0.00188 0.00201 0.00000
F8 0.00028 -0.00079 0.00035
F9 -0.00092 -0.00074 -0.00179
F10 0.00129 -0.00127 -0.00179
F11 -0.00032 0.00027 -0.00060
F12 0.00131 0.00023 -0.00034
F13 -0.00151 0.00022 0.00003
F14 -0.00066 0.00041 -0.00138
F15 0.00006 0.00002 -0.00014
F16 0.00582 -0.00177 -0.01217
F17 0.00294 0.00677 -0.00299
F18 -0.00117 -0.00102 -0.00024
F19 0.00226 -0.00049 -0.00046
F20 0.00060 -0.00082 -0.00072
F21 -0.00235 -0.00126 0.00080
F22 0.00083 -0.00043 0.00088
F23 -0.00391 0.00026 -0.00093
F24 0.01411 -0.02139 0.00429
F25 0.01428 0.00612 0.00660
F26 0.00047 0.00053 -0.00206
F27 -0.00128 -0.00050 0.00194
F28 0.00070 -0.00082 0.00124
F29 0.01452 0.00632 0.00680
F30 0.00575 -0.00055 -0.01227
F31 0.01160 0.00355 -0.00348
F32 0.00986 -0.00638 -0.00099
F33 -0.00190 -0.00024 0.00048
F34 0.01233 -0.00064 -0.00169
F35 -0.00126 -0.00054 0.00237
F36 0.00196 0.00184 0.00108
F37 0.00010 0.01977 -0.00747
F38 0.00096 -0.00030 0.00059
F39 -0.19142 -0.02405 0.04838
F40 0.00020 0.00131 0.00053
Sb1 0.00315 0.00016 -0.00141
Ta1 -0.00122 0.00250 0.00480
Bi1 -0.00090 -0.01184 0.00271
Bi2 0.00281 -0.00074 0.00159
Bi3 0.00368 -0.00012 0.00083
Bi4 0.04531 0.01969 -0.01728
Bi5 0.05332 -0.00700 -0.00856
Bi6 0.00082 0.01320 -0.00702

F39 moved by -0.01500 0.00000 0.00000; energy -123250.384448
F1 0.00134 -0.00066 0.00001
F2 0.00493 0.00168 -0.00126
F3 -0.00225 -0.00093 -0.00062
F4 -0.00058 0.00006 0.00131
F5 -0.00041 -0.00031 0.00146
F6 0.00138 0.00168 -0.00006
F7 -0.00181 -0.00200 0.00007
F8 -0.00027 0.00047 -0.00036
F9 0.00085 0.00096 0.00178
F10 -0.00136 0.00120 0.00166
F11 0.00043 -0.00053 0.00087
F12 -0.00047 -0.00018 0.00008
F13 0.00152 -0.00037 -0.00014
F14 0.00078 -0.00035 0.00137
F15 -0.00018 -0.00023 -0.00019
F16 -0.00562 0.00177 0.01267
F17 -0.00287 -0.00702 0.00304
F18 0.00113 0.00094 0.00015
F19 -0.00213 0.00048 0.00047
F20 -0.00040 0.00062 0.00081
F21 0.00227 0.00134 -0.00083
F22 -0.00083 0.00037 -0.00095
F23 0.00325 -0.00037 0.00099
F24 -0.01431 0.02170 -0.00437
F25 -0.01450 -0.00627 -0.00684
F26 -0.00031 -0.00035 0.00211
F27 0.00117 0.00049 -0.00201
F28 -0.00056 0.00067 -0.00125
F29 -0.01426 -0.00589 -0.00628
F30 -0.00609 0.00055 0.01201
F31 -0.01164 -0.00367 0.00338
F32 -0.00947 0.00605 0.00127
F33 0.00191 0.00025 -0.00053
F34 -0.01233 0.00048 0.00166
F35 0.00125 0.00055 -0.00231
F36 -0.00194 -0.00180 -0.00119
F37 -0.00022 -0.01967 0.00740
F38 -0.00107 0.00040 -0.00073
F39 0.19120 0.02552 -0.04900
F40 -0.00017 -0.00129 -0.00036
Sb1 -0.00307 0.00014 0.00117
Ta1 0.00058 -0.00212 -0.00506
Bi1 0.00094 0.01187 -0.00287
Bi2 -0.00241 0.00080 -0.00131
Bi3 -0.00392 0.00017 -0.00071
Bi4 -0.05427 -0.02171 0.02047
Bi5 -0.04420 0.00769 0.00595
Bi6 -0.00109 -0.01314 0.00704

F39 moved by -0.00577 0.01385 0.00000; energy -123250.385552
F1 0.00056 -0.00097 0.00040
F2 0.00033 0.00103 -0.00027
F3 -0.00055 0.00061 -0.00015
F4 -0.00032 0.00013 0.00025
F5 -0.00011 -0.00018 0.00039
F6 0.00013 0.00134 -0.00009
F7 -0.00002 -0.00005 -0.00002
F8 -0.00021 0.00085 0.00003
F9 0.00015 0.00047 0.00069
F10 -0.00044 0.00043 0.00061
F11 0.00007 0.00020 0.00014
F12 0.00020 -0.00001 -0.00004
F13 0.00050 -0.00048 0.00000
F14 0.00016 0.00021 0.00012
F15 -0.00006 -0.00006 -0.00012
F16 -0.00333 -0.00175 0.00567
F17 0.00471 0.00020 -0.00175
F18 -0.00041 0.00023 0.00042
F19 -0.00066 0.00057 0.00032
F20 -0.00021 0.00043 0.00003
F21 0.00011 0.00691 0.00132
F22 -0.00045 -0.00011 -0.00027
F23 0.00131 -0.00024 0.00000
F24 -0.01179 0.01072 -0.00145
F25 -0.00089 -0.00265 -0.00093
F26 -0.00001 -0.00013 0.00049
F27 -0.00045 -0.00013 -0.00261
F28 -0.00023 0.00095 -0.00017
F29 -0.00011 -0.00248 -0.00067
F30 -0.00300 -0.00183 0.00481
F31 -0.00392 -0.00142 0.00113
F32 -0.00809 0.00155 0.00145
F33 0.00105 0.00317 0.00316
F34 -0.00203 -0.00010 0.00003
F35 -0.00050 -0.00026 -0.00299
F36 -0.00046 0.00030 -0.00007
F37 0.00445 0.00200 -0.00220
F38 -0.00055 -0.00001 -0.00024
F39 0.05035 -0.02659 -0.01265
F40 0.00061 -0.00006 0.00009
Sb1 -0.00151 -0.00125 -0.00240
Ta1 0.00039 -0.00137 -0.00171
Bi1 0.00080 -0.00187 -0.00010
Bi2 -0.00036 0.00155 0.00047
Bi3 -0.00099 0.00134 0.00069
Bi4 -0.00350 0.00849 0.00109
Bi5 -0.02274 0.01186 0.00404
Bi6 0.00196 -0.01149 0.00303

F39 moved by 0.00577 -0.01385 0.00000; energy -123250.385553
F1 -0.00080 0.00119 -0.00046
F2 -0.00022 -0.00116 0.00015
F3 0.00051 -0.00050 0.00032
F4 0.00024 -0.00017 -0.00013
F5 0.00009 0.00024 -0.00037
F6 0.00008 -0.00144 0.00026
F7 0.00007 0.00007 0.00010
F8 0.00022 -0.00115 -0.00003
F9 -0.00023 -0.00025 -0.00071
F10 0.00038 -0.00051 -0.00074
F11 0.00003 -0.00047 0.00013
F12 0.00065 0.00006 -0.00022
F13 -0.00049 0.00033 -0.00011
F14 -0.00002 -0.00014 -0.00010
F15 -0.00006 -0.00016 -0.00020
F16 0.00341 0.00164 -0.00537
F17 -0.00482 -0.00038 0.00181
F18 0.00033 -0.00033 -0.00049
F19 0.00080 -0.00057 -0.00030
F20 0.00040 -0.00061 0.00004
F21 -0.00018 -0.00714 -0.00144
F22 0.00046 0.00006 0.00020
F23 -0.00197 0.00012 0.00006
F24 0.01150 -0.01061 0.00141
F25 0.00104 0.00272 0.00103
F26 0.00017 0.00032 -0.00045
F27 0.00039 0.00014 0.00263
F28 0.00037 -0.00112 0.00016
F29 -0.00005 0.00268 0.00082
F30 0.00276 0.00193 -0.00484
F31 0.00388 0.00128 -0.00122
F32 0.00861 -0.00175 -0.00120
F33 -0.00100 -0.00301 -0.00306
F34 0.00202 -0.00007 -0.00006
F35 0.00045 0.00024 0.00294
F36 0.00048 -0.00026 -0.00005
F37 -0.00442 -0.00203 0.00216
F38 0.00043 0.00009 0.00010
F39 -0.05095 0.02613 0.01294
F40 -0.00054 0.00008 0.00007
Sb1 0.00154 0.00154 0.00207
Ta1 -0.00101 0.00175 0.00149
Bi1 -0.00083 0.00182 -0.00006
Bi2 0.00074 -0.00152 -0.00023
Bi3 0.00077 -0.00123 -0.00052
Bi4 0.00400 -0.00800 -0.00131
Bi5 0.02289 -0.01145 -0.00419
Bi6 -0.00221 0.01166 -0.00308

F39 moved by -0.00148 -0.00222 0.01476; energy -123250.385387
F1 0.00044 0.00031 0.00036
F2 0.00194 0.00035 -0.00069
F3 -0.00053 -0.00044 -0.00062
F4 -0.00017 -0.00051 0.00154
F5 -0.00024 -0.00022 0.00110
F6 0.00047 0.00025 -0.00074
F7 -0.00073 -0.00078 0.00016
F8 -0.00005 0.00019 -0.00003
F9 0.00046 0.00055 0.00142
F10 -0.00067 0.00085 0.00112
F11 0.00016 -0.00060 0.00072
F12 0.00001 -0.00003 0.00021
F13 0.00067 0.00008 0.00057
F14 0.00037 -0.00021 0.00096
F15 -0.00002 0.00001 0.00035
F16 -0.01011 0.00141 0.01091
F17 -0.00471 -0.00486 0.00072
F18 -0.00002 0.00045 0.00041
F19 -0.00063 0.00031 0.00014
F20 0.00011 -0.00091 0.00139
F21 0.00060 0.00240 -0.00086
F22 0.00022 0.00025 0.00004
F23 -0.00085 -0.00050 0.00180
F24 -0.00179 0.00571 -0.00327
F25 0.00186 0.00090 -0.00320
F26 -0.00014 -0.00017 0.00155
F27 0.00247 -0.00053 0.00489
F28 -0.00004 0.00027 -0.00037
F29 0.00196 0.00052 -0.00283
F30 -0.01016 0.00118 0.01024
F31 -0.00402 -0.00142 0.00071
F32 -0.00084 0.00170 -0.00185
F33 0.00081 0.00186 0.00061
F34 -0.00556 0.00006 0.00040
F35 0.00251 -0.00050 0.00510
F36 -0.00068 -0.00094 -0.00114
F37 -0.00282 -0.01208 0.00384
F38 0.00015 0.00027 0.00015
F39 0.07077 0.01458 -0.05766
F40 0.00004 -0.00032 0.00007
Sb1 -0.00133 -0.00147 -0.00121
Ta1 0.00025 -0.00063 -0.00449
Bi1 -0.00018 0.00640 -0.00136
Bi2 -0.00134 0.00021 -0.00581
Bi3 -0.00218 -0.00008 -0.00606
Bi4 -0.02399 -0.01187 0.02235
Bi5 -0.01143 0.00161 0.01367
Bi6 -0.00118 -0.00354 0.00466

F39 moved by 0.00148 0.00222 -0.01476; energy -123250.385388
F1 -0.00068 -0.00008 -0.00043
F2 -0.00186 -0.00049 0.00059
F3 0.00050 0.00054 0.00079
F4 0.00009 0.00046 -0.00142
F5 0.00023 0.00029 -0.00108
F6 -0.00026 -0.00035 0.00089
F7 0.00079 0.00080 -0.00009
F8 0.00006 -0.00050 0.00002
F9 -0.00054 -0.00033 -0.00142
F10 0.00059 -0.00091 -0.00127
F11 -0.00006 0.00032 -0.00046
F12 0.00083 0.00008 -0.00047
F13 -0.00067 -0.00023 -0.00067
F14 -0.00024 0.00029 -0.00094
F15 -0.00010 -0.00023 -0.00068
F16 0.00983 -0.00139 -0.01024
F17 0.00456 0.00459 -0.00070
F18 -0.00004 -0.00053 -0.00048
F19 0.00077 -0.00030 -0.00011
F20 0.00007 0.00074 -0.00132
F21 -0.00066 -0.00243 0.00084
F22 -0.00021 -0.00029 -0.00012
F23 0.00019 0.00039 -0.00173
F24 0.00195 -0.00587 0.00321
F25 -0.00171 -0.00080 0.00326
F26 0.00029 0.00036 -0.00150
F27 -0.00247 0.00050 -0.00477
F28 0.00018 -0.00043 0.00039
F29 -0.00213 -0.00034 0.00300
F30 0.01026 -0.00122 -0.01063
F31 0.00396 0.00128 -0.00078
F32 0.00101 -0.00181 0.00216
F33 -0.00077 -0.00178 -0.00060
F34 0.00551 -0.00023 -0.00043
F35 -0.00264 0.00054 -0.00525
F36 0.00069 0.00099 0.00102
F37 0.00286 0.01220 -0.00388
F38 -0.00027 -0.00018 -0.00029
F39 -0.07001 -0.01438 0.05761
F40 0.00002 0.00032 0.00009
Sb1 0.00136 0.00175 0.00094
Ta1 -0.00086 0.00101 0.00426
Bi1 0.00021 -0.00650 0.00117
Bi2 0.00168 -0.00020 0.00606
Bi3 0.00198 0.00020 0.00620
Bi4 0.02261 0.01193 -0.02225
Bi5 0.01209 -0.00148 -0.01382
Bi6 0.00090 0.00376 -0.00471

F40 moved by 0.01500 0.00000 0.00000; energy -123250.383059
F1 -0.00130 0.01051 -0.00441
F2 0.00076 -0.00022 0.00031
F3 0.00254 0.00027 -0.00220
F4 0.00083 -0.00052 -0.00048
F5 -0.00040 0.00009 -0.00051
F6 0.00173 -0.00002 0.00087
F7 -0.00059 0.00019 -0.00052
F8 0.00898 -0.00685 -0.00164
F9 0.00190 0.00051 0.00174
F10 0.00419 -0.00139 0.00097
F11 0.00582 -0.00004 0.00287
F12 0.00601 -0.00254 0.00560
F13 -0.00040 0.00046 0.00044
F14 0.00031 0.00025 -0.00078
F15 0.00171 -0.00064 -0.00894
F16 0.00095 0.00112 0.00068
F17 0.00020 0.00247 -0.00098
F18 0.01261 0.00262 -0.00421
F19 0.00026 0.00007 -0.00063
F20 0.00117 -0.00146 0.00061
F21 0.00033 0.00016 -0.00002
F22 -0.00090 -0.00121 -0.00008
F23 0.00185 0.00074 -0.00059
F24 0.00111 -0.00039 0.00043
F25 -0.00016 0.00018 -0.00047
F26 -0.00037 0.00121 0.00120
F27 0.00046 0.00005 0.00001
F28 0.00041 -0.00030 -0.00035
F29 -0.00089 -0.00025 -0.00077
F30 0.00002 0.00008 0.00008
F31 -0.00005 -0.00027 -0.00033
F32 0.00027 -0.00093 0.00038
F33 0.01295 0.00628 0.00589
F34 -0.00031 -0.00004 -0.00005
F35 0.00013 0.00008 0.00015
F36 -0.00047 -0.00054 0.00074
F37 -0.00060 0.00068 -0.00013
F38 -0.00090 -0.00041 -0.00001
F39 0.00020 0.00071 0.00013
F40 -0.37148 -0.02998 0.09081
Sb1 0.33717 0.02190 -0.08190
Ta1 -0.02259 0.00363 -0.00803
Bi1 0.00079 -0.00049 0.00193
Bi2 0.00112 -0.00175 0.00270
Bi3 0.00012 -0.00053 -0.00172
Bi4 -0.00093 -0.00404 0.00043
Bi5 0.00118 0.00059 0.00049
Bi6 -0.00581 0.00004 0.00024

F40 moved by -0.01500 0.00000 0.00000; energy -123250.382911
F1 0.00117 -0.01042 0.00439
F2 -0.00064 0.00010 -0.00043
F3 -0.00256 -0.00017 0.00232
F4 -0.00091 0.00048 0.00060
F5 0.00039 -0.00002 0.00054
F6 -0.00152 -0.00009 -0.00072
F7 0.00063 -0.00018 0.00061
F8 -0.00918 0.00687 0.00163
F9 -0.00196 -0.00028 -0.00173
F10 -0.00414 0.00125 -0.00109
F11 -0.00553 -0.00017 -0.00251
F12 -0.00522 0.00252 -0.00572
F13 0.00040 -0.00060 -0.00055
F14 -0.00017 -0.00017 0.00080
F15 -0.00167 0.00049 0.00885
F16 -0.00091 -0.00121 -0.00046
F17 -0.00030 -0.00257 0.00100
F18 -0.01267 -0.00272 0.00415
F19 -0.00012 -0.00007 0.00066
F20 -0.00098 0.00123 -0.00053
F21 -0.00039 -0.00021 -0.00002
F22 0.00090 0.00116 0.00000
F23 -0.00251 -0.00085 0.00065
F24 -0.00102 0.00022 -0.00046
F25 0.00025 -0.00009 0.00060
F26 0.00051 -0.00108 -0.00119
F27 -0.00053 -0.00003 0.00000
F28 -0.00027 0.00013 0.00035
F29 0.00080 0.00048 0.00094
F30 -0.00023 -0.00001 -0.00002
F31 0.00005 0.00016 0.00022
F32 -0.00004 0.00087 -0.00012
F33 -0.01327 -0.00646 -0.00624
F34 0.00020 -0.00013 0.00004
F35 -0.00018 -0.00009 -0.00018
F36 0.00051 0.00058 -0.00080
F37 0.00058 -0.00075 0.00013
F38 0.00079 0.00049 -0.00014
F39 -0.00017 -0.00068 -0.00014
F40 0.40111 0.03302 -0.10011
Sb1 -0.36658 -0.02465 0.09109
Ta1 0.02184 -0.00314 0.00757
Bi1 -0.00082 0.00041 -0.00215
Bi2 -0.00074 0.00171 -0.00248
Bi3 -0.00032 0.00067 0.00193
Bi4 0.00098 0.00440 -0.00047
Bi5 -0.00123 -0.00054 -0.00058
Bi6 0.00553 0.00017 -0.00026

F40 moved by -0.00577 0.01385 0.00000; energy -123250.385372
F1 0.00792 0.00921 -0.00603
F2 -0.00053 -0.00021 -0.00003
F3 -0.00115 -0.00025 0.00105
F4 -0.00068 0.00093 0.00045
F5 -0.00003 0.00054 -0.00025
F6 -0.00034 -0.00027 -0.00031
F7 0.00048 -0.00029 0.00011
F8 -0.01523 0.00380 0.00197
F9 -0.00099 -0.00016 -0.00091
F10 -0.00242 0.00041 -0.00086
F11 -0.00089 -0.00118 -0.00023
F12 -0.00507 0.00105 -0.00474
F13 0.00048 -0.00036 0.00021
F14 -0.00003 -0.00031 0.00022
F15 -0.00327 -0.00448 0.00669
F16 0.00007 0.00013 0.00016
F17 0.00061 0.00043 -0.00042
F18 -0.00513 -0.00192 0.00142
F19 -0.00022 0.00015 0.00013
F20 -0.00057 0.00173 -0.00037
F21 -0.00008 -0.00016 -0.00004
F22 -0.00017 0.00139 -0.00012
F23 0.00097 0.00056 -0.00034
F24 -0.00018 0.00014 -0.00006
F25 0.00016 0.00018 0.00014
F26 0.00119 0.00346 0.00279
F27 -0.00041 0.00098 0.00015
F28 -0.00011 -0.00004 0.00011
F29 0.00028 0.00336 0.00400
F30 -0.00018 0.00007 -0.00004
F31 -0.00044 0.00008 0.00038
F32 -0.00012 0.00131 0.00006
F33 0.00252 -0.00459 -0.00005
F34 0.00009 0.00043 -0.00021
F35 0.00001 0.00002 0.00003
F36 -0.00034 -0.00017 -0.00231
F37 0.00048 -0.00151 0.00056
F38 -0.00022 0.00043 0.00029
F39 0.00112 0.00018 -0.00017
F40 0.11961 -0.02354 -0.02954
Sb1 -0.10818 0.01726 0.02698
Ta1 0.01064 0.00163 0.00295
Bi1 0.00019 0.00201 -0.00033
Bi2 0.00195 -0.00818 0.00087
Bi3 -0.00184 -0.00213 -0.00224
Bi4 -0.00105 -0.00131 0.00059
Bi5 -0.00069 -0.00145 -0.00256
Bi6 0.00167 0.00075 -0.00015

F40 moved by 0.00577 -0.01385 0.00000; energy -123250.385366
F1 -0.00831 -0.00902 0.00604
F2 0.00062 0.00007 -0.00008
F3 0.00113 0.00036 -0.00089
F4 0.00060 -0.00098 -0.00032
F5 0.00002 -0.00047 0.00028
F6 0.00056 0.00016 0.00048
F7 -0.00043 0.00031 -0.00003
F8 0.01478 -0.00397 -0.00194
F9 0.00092 0.00039 0.00092
F10 0.00242 -0.00050 0.00073
F11 0.00100 0.00092 0.00050
F12 0.00597 -0.00100 0.00460
F13 -0.00047 0.00020 -0.00031
F14 0.00016 0.00039 -0.00021
F15 0.00322 0.00419 -0.00700
F16 -0.00001 -0.00020 0.00006
F17 -0.00069 -0.00054 0.00044
F18 0.00515 0.00185 -0.00152
F19 0.00036 -0.00014 -0.00012
F20 0.00076 -0.00191 0.00044
F21 0.00002 0.00010 0.00000
F22 0.00017 -0.00145 0.00005
F23 -0.00162 -0.00067 0.00040
F24 0.00028 -0.00030 0.00004
F25 -0.00006 -0.00008 0.00000
F26 -0.00102 -0.00318 -0.00268
F27 0.00034 -0.00096 -0.00014
F28 0.00025 -0.00012 -0.00010
F29 -0.00039 -0.00327 -0.00398
F30 -0.00003 0.00000 0.00010
F31 0.00046 -0.00019 -0.00050
F32 0.00035 -0.00140 0.00019
F33 -0.00235 0.00469 0.00010
F34 -0.00018 -0.00059 0.00021
F35 -0.00006 -0.00003 -0.00005
F36 0.00034 0.00021 0.00218
F37 -0.00052 0.00145 -0.00057
F38 0.00010 -0.00035 -0.00043
F39 -0.00114 -0.00015 0.00016
F40 -0.11914 0.02505 0.02936
Sb1 0.10806 -0.01849 -0.02707
Ta1 -0.01137 -0.00127 -0.00323
Bi1 -0.00019 -0.00208 0.00016
Bi2 -0.00155 0.00819 -0.00066
Bi3 0.00163 0.00225 0.00241
Bi4 0.00107 0.00163 -0.00064
Bi5 0.00067 0.00151 0.00251
Bi6 -0.00197 -0.00053 0.00010

F40 moved by -0.00148 -0.00222 0.01476; energy -123250.385154
F1 -0.00476 -0.01118 0.00199
F2 0.00050 0.00004 0.00031
F3 -0.00235 -0.00003 0.00204
F4 -0.00028 0.00022 0.00001
F5 0.00008 -0.00024 0.00064
F6 -0.00015 -0.00024 -0.00028
F7 -0.00039 -0.00015 0.00147
F8 0.00247 -0.00040 -0.00477
F9 0.00001 0.00019 0.00034
F10 -0.00073 -0.00035 -0.00188
F11 -0.00008 0.00059 -0.00062
F12 0.00725 -0.00214 0.00387
F13 0.00029 0.00050 0.00025
F14 -0.00017 -0.00026 0.00132
F15 -0.01541 0.00257 0.01355
F16 -0.00013 -0.00027 -0.00080
F17 -0.00061 -0.00169 0.00052
F18 -0.00294 -0.00087 -0.00046
F19 0.00008 -0.00058 0.00160
F20 0.00027 -0.00048 0.00008
F21 -0.00017 -0.00026 0.00033
F22 0.00027 -0.00022 -0.00032
F23 -0.00116 -0.00045 0.00038
F24 -0.00009 0.00040 -0.00004
F25 0.00011 -0.00004 0.00072
F26 0.00036 0.00126 -0.00053
F27 -0.00015 -0.00044 -0.00080
F28 -0.00010 0.00016 0.00112
F29 0.00002 0.00222 0.00156
F30 -0.00004 0.00007 0.00059
F31 -0.00017 0.00002 0.00039
F32 0.00014 0.00033 0.00022
F33 0.00989 0.00379 -0.00160
F34 -0.00011 -0.00037 -0.00012
F35 0.00007 0.00024 0.00065
F36 0.00123 -0.00055 0.00532
F37 0.00008 0.00005 0.00071
F38 0.00025 0.00054 0.00021
F39 0.00023 0.00007 0.00006
F40 0.13801 0.01665 -0.08209
Sb1 -0.12920 -0.01204 0.06341
Ta1 -0.00224 -0.00081 0.00459
Bi1 -0.00013 0.00048 -0.00856
Bi2 -0.00103 0.00461 -0.00025
Bi3 -0.00079 -0.00180 -0.00113
Bi4 0.00014 0.00191 0.00021
Bi5 -0.00020 -0.00134 -0.00240
Bi6 0.00167 0.00038 -0.00185

F40 moved by 0.00148 0.00222 -0.01476; energy -123250.385150
F1 0.00442 0.01123 -0.00206
F2 -0.00044 -0.00018 -0.00041
F3 0.00239 0.00013 -0.00194
F4 0.00020 -0.00026 0.00010
F5 -0.00009 0.00030 -0.00061
F6 0.00038 0.00013 0.00045
F7 0.00045 0.00016 -0.00140
F8 -0.00237 0.00010 0.00474
F9 -0.00009 0.00003 -0.00036
F10 0.00065 0.00028 0.00174
F11 0.00017 -0.00086 0.00089
F12 -0.00625 0.00209 -0.00397
F13 -0.00028 -0.00065 -0.00037
F14 0.00030 0.00033 -0.00131
F15 0.01479 -0.00264 -0.01336
F16 0.00018 0.00020 0.00102
F17 0.00054 0.00161 -0.00050
F18 0.00293 0.00079 0.00035
F19 0.00004 0.00060 -0.00158
F20 -0.00008 0.00030 -0.00002
F21 0.00011 0.00020 -0.00037
F22 -0.00026 0.00017 0.00024
F23 0.00051 0.00034 -0.00032
F24 0.00019 -0.00057 0.00002
F25 -0.00001 0.00014 -0.00058
F26 -0.00021 -0.00108 0.00055
F27 0.00009 0.00045 0.00081
F28 0.00024 -0.00033 -0.00112
F29 -0.00012 -0.00207 -0.00144
F30 -0.00018 0.00000 -0.00053
F31 0.00017 -0.00013 -0.00050
F32 0.00008 -0.00040 0.00004
F33 -0.00986 -0.00375 0.00165
F34 0.00001 0.00020 0.00011
F35 -0.00012 -0.00025 -0.00068
F36 -0.00127 0.00063 -0.00558
F37 -0.00010 -0.00015 -0.00071
F38 -0.00036 -0.00045 -0.00035
F39 -0.00022 -0.00003 -0.00007
F40 -0.13519 -0.01657 0.08301
Sb1 0.12673 0.01239 -0.06491
Ta1 0.00165 0.00117 -0.00478
Bi1 0.00015 -0.00050 0.00838
Bi2 0.00138 -0.00458 0.00050
Bi3 0.00057 0.00190 0.00134
Bi4 -0.00012 -0.00163 -0.00027
Bi5 0.00017 0.00143 0.00233
Bi6 -0.00198 -0.00016 0.00178

Sb1 moved by 0.01500 0.00000 0.00000; energy -123250.380827
F1 0.01853 -0.00213 0.00139
F2 0.00420 0.00069 -0.00198
F3 -0.00600 -0.00117 0.00126
F4 -0.00124 0.00842 0.00126
F5 -0.00031 0.00273 -0.00049
F6 -0.00497 -0.00090 -0.00901
F7 0.00059 0.00056 -0.00052
F8 0.05839 -0.09785 0.02738
F9 -0.00774 0.00003 0.00635
F10 -0.01251 -0.00298 -0.00392
F11 -0.01157 0.00514 -0.00119
F12 -0.02913 -0.00416 0.00360
F13 -0.00156 -0.00119 -0.00175
F14 0.00293 0.00111 0.00242
F15 0.03832 0.01596 0.05564
F16 -0.00167 -0.00488 -0.00399
F17 -0.00098 -0.00401 0.00114
F18 0.07635 0.01824 -0.02016
F19 0.00180 -0.00019 0.00038
F20 -0.00252 -0.01302 0.00462
F21 -0.00141 0.00110 -0.00101
F22 -0.00012 0.00357 -0.00060
F23 -0.00082 0.00061 -0.00034
F24 -0.00064 -0.00190 -0.00125
F25 -0.00005 -0.00064 0.00024
F26 -0.00179 -0.00598 -0.00445
F27 -0.00030 0.00388 0.00061
F28 -0.00098 0.00003 0.00107
F29 0.00121 0.00307 0.00590
F30 -0.00009 0.00044 -0.00015
F31 -0.00082 0.00022 0.00071
F32 0.00017 0.00302 -0.00006
F33 0.05415 0.04022 0.08747
F34 -0.00111 -0.00140 -0.00015
F35 0.00006 -0.00101 -0.00019
F36 0.00215 0.00096 0.00346
F37 0.00155 -0.00130 0.00082
F38 0.00045 -0.00158 -0.00090
F39 0.00310 -0.00035 -0.00111
F40 0.36686 0.03084 -0.09520
Sb1 -0.67705 0.00311 -0.05050
Ta1 0.12555 0.01303 -0.02281
Bi1 -0.01054 -0.00385 -0.00276
Bi2 0.00580 -0.03415 0.00462
Bi3 0.00300 0.01743 0.00646
Bi4 0.00262 0.01303 0.00388
Bi5 -0.00375 -0.00495 -0.00519
Bi6 0.01180 0.00226 0.00899

Sb1 moved by -0.01500 0.00000 0.00000; energy -123250.380915
F1 -0.01882 0.00251 -0.00151
F2 -0.00421 -0.00083 0.00189
F3 0.00594 0.00128 -0.00103
F4 0.00115 -0.00861 -0.00116
F5 0.00034 -0.00267 0.00060
F6 0.00529 0.00080 0.00942
F7 -0.00049 -0.00055 0.00061
F8 -0.05704 0.09826 -0.02758
F9 0.00767 0.00021 -0.00639
F10 0.01244 0.00292 0.00370
F11 0.01167 -0.00534 0.00139
F12 0.02962 0.00421 -0.00389
F13 0.00158 0.00099 0.00162
F14 -0.00284 -0.00104 -0.00242
F15 -0.03956 -0.01649 -0.05702
F16 0.00171 0.00486 0.00428
F17 0.00089 0.00384 -0.00109
F18 -0.08986 -0.02151 0.02489
F19 -0.00169 0.00021 -0.00034
F20 0.00271 0.01294 -0.00459
F21 0.00135 -0.00116 0.00099
F22 0.00020 -0.00358 0.00051
F23 0.00003 -0.00077 0.00044
F24 0.00072 0.00179 0.00124
F25 0.00016 0.00073 -0.00009
F26 0.00194 0.00604 0.00440
F27 0.00022 -0.00396 -0.00067
F28 0.00112 -0.00019 -0.00108
F29 -0.00128 -0.00278 -0.00568
F30 -0.00013 -0.00038 0.00020
F31 0.00084 -0.00032 -0.00081
F32 0.00005 -0.00310 0.00032
F33 -0.05270 -0.04030 -0.08773
F34 0.00102 0.00125 0.00015
F35 -0.00012 0.00100 0.00018
F36 -0.00210 -0.00093 -0.00352
F37 -0.00157 0.00119 -0.00082
F38 -0.00054 0.00169 0.00077
F39 -0.00313 0.00036 0.00110
F40 -0.33689 -0.02785 0.08576
Sb1 0.65940 -0.00316 0.05650
Ta1 -0.12609 -0.01278 0.02284
Bi1 0.01058 0.00381 0.00251
Bi2 -0.00554 0.03459 -0.00452
Bi3 -0.00322 -0.01734 -0.00618
Bi4 -0.00257 -0.01270 -0.00401
Bi5 0.00368 0.00503 0.00508
Bi6 -0.01203 -0.00208 -0.00926

Sb1 moved by -0.00577 0.01385 0.00000; energy -123250.380908
F1 -0.01040 0.07003 -0.01779
F2 -0.00185 0.00088 0.00079
F3 0.00281 0.00132 -0.00012
F4 0.00656 -0.01376 -0.00347
F5 0.00288 -0.00693 0.00584
F6 0.00232 0.00235 0.00607
F7 -0.00078 0.00159 0.00046
F8 -0.11186 0.35124 -0.09036
F9 0.00262 0.00106 -0.00018
F10 0.00346 0.00185 0.00172
F11 0.00294 0.00156 -0.00040
F12 0.01261 0.00366 -0.00141
F13 -0.00159 -0.00051 -0.00087
F14 -0.00014 0.00328 0.00272
F15 -0.00038 0.03732 0.04723
F16 -0.00397 -0.00346 -0.00434
F17 -0.00082 -0.00162 -0.00021
F18 -0.00857 0.01879 0.00101
F19 0.00023 0.00090 -0.00057
F20 0.00058 0.00060 -0.00046
F21 0.00056 -0.00070 0.00078
F22 0.00778 -0.01014 -0.00060
F23 -0.01112 -0.00725 0.00459
F24 -0.00149 0.00277 -0.00115
F25 -0.00052 -0.00029 0.00026
F26 -0.00470 -0.00412 -0.00423
F27 0.00321 -0.01207 -0.00231
F28 0.00044 0.00012 -0.00023
F29 0.00123 -0.00475 -0.00877
F30 0.00036 -0.00099 0.00086
F31 0.00148 -0.00098 -0.00089
F32 0.00137 -0.00591 0.00118
F33 0.01660 0.06338 0.08664
F34 -0.00337 -0.00242 0.00101
F35 -0.00102 -0.00034 -0.00018
F36 -0.00004 0.00229 0.00334
F37 -0.00090 0.00385 -0.00176
F38 -0.00071 -0.00198 -0.00170
F39 -0.00116 -0.00124 -0.00129
F40 -0.11362 0.01629 0.02944
Sb1 0.26310 -0.61233 -0.05088
Ta1 -0.03859 -0.01272 0.00549
Bi1 0.00084 -0.01127 -0.00282
Bi2 -0.03618 0.10761 -0.01619
Bi3 0.01487 0.00974 0.00608
Bi4 0.01067 0.00701 0.00405
Bi5 -0.00256 0.01179 0.00880
Bi6 -0.00330 -0.00541 -0.00520

Sb1 moved by 0.00577 -0.01385 0.00000; energy -123250.380994
F1 0.01246 -0.08320 0.02222
F2 0.00192 -0.00100 -0.00091
F3 -0.00285 -0.00122 0.00030
F4 -0.00649 0.01356 0.00346
F5 -0.00285 0.00704 -0.00568
F6 -0.00202 -0.00239 -0.00580
F7 0.00085 -0.00158 -0.00037
F8 0.10313 -0.32240 0.08126
F9 -0.00273 -0.00082 0.00021
F10 -0.00359 -0.00196 -0.00190
F11 -0.00282 -0.00177 0.00065
F12 -0.01196 -0.00370 0.00118
F13 0.00160 0.00038 0.00077
F14 0.00028 -0.00324 -0.00273
F15 0.00027 -0.03870 -0.04897
F16 0.00409 0.00340 0.00463
F17 0.00074 0.00152 0.00023
F18 0.00879 -0.01895 -0.00118
F19 -0.00012 -0.00086 0.00061
F20 -0.00040 -0.00085 0.00055
F21 -0.00062 0.00066 -0.00081
F22 -0.00766 0.01009 0.00046
F23 0.01040 0.00714 -0.00453
F24 0.00159 -0.00297 0.00114
F25 0.00063 0.00039 -0.00011
F26 0.00475 0.00426 0.00418
F27 -0.00330 0.01200 0.00215
F28 -0.00031 -0.00030 0.00023
F29 -0.00137 0.00502 0.00912
F30 -0.00058 0.00105 -0.00081
F31 -0.00150 0.00086 0.00080
F32 -0.00113 0.00583 -0.00087
F33 -0.01718 -0.06207 -0.08674
F34 0.00323 0.00223 -0.00099
F35 0.00097 0.00033 0.00017
F36 0.00003 -0.00222 -0.00341
F37 0.00090 -0.00402 0.00179
F38 0.00056 0.00207 0.00154
F39 0.00122 0.00127 0.00129
F40 0.11382 -0.01479 -0.02947
Sb1 -0.25682 0.59581 0.05688
Ta1 0.03846 0.01318 -0.00585
Bi1 -0.00082 0.01125 0.00257
Bi2 0.03651 -0.10782 0.01670
Bi3 -0.01505 -0.00966 -0.00582
Bi4 -0.01064 -0.00669 -0.00419
Bi5 0.00248 -0.01169 -0.00907
Bi6 0.00303 0.00559 0.00509

Sb1 moved by -0.00148 -0.00222 0.01476; energy -123250.380066
F1 0.00179 -0.03549 0.03173
F2 0.00173 0.00099 -0.00661
F3 0.00087 0.00015 -0.00178
F4 0.00079 -0.00452 0.00302
F5 -0.00082 0.00162 -0.00299
F6 -0.00474 0.00069 -0.00345
F7 0.00114 0.00056 -0.00784
F8 0.03195 -0.11292 0.06173
F9 0.00321 0.00040 -0.00234
F10 0.00459 0.00332 0.00933
F11 0.00420 -0.00419 0.00329
F12 -0.00056 0.00032 0.00180
F13 -0.00193 -0.00297 -0.00149
F14 0.00085 0.00106 -0.01333
F15 0.05755 0.07821 0.32294
F16 -0.00108 -0.00205 0.00483
F17 0.00073 0.00163 0.00020
F18 -0.03972 -0.01335 0.03675
F19 0.00036 0.00116 -0.00772
F20 0.00082 0.00460 -0.00127
F21 -0.00051 0.00105 -0.00253
F22 -0.00321 0.00254 0.00272
F23 0.00435 0.00216 -0.00137
F24 -0.00181 -0.00281 -0.00138
F25 -0.00020 -0.00033 -0.00320
F26 -0.00040 -0.00048 0.00563
F27 -0.00005 0.00423 0.00664
F28 -0.00002 -0.00060 -0.00408
F29 0.00230 -0.00404 -0.00327
F30 -0.00052 -0.00010 -0.00394
F31 0.00111 -0.00004 -0.00258
F32 -0.00023 0.00091 -0.00156
F33 0.06763 0.10009 0.25232
F34 0.00117 0.00115 0.00020
F35 -0.00063 -0.00100 -0.00403
F36 0.00079 0.00098 -0.01565
F37 0.00046 0.00177 -0.00655
F38 -0.00197 -0.00283 -0.00146
F39 -0.00155 -0.00263 -0.00127
F40 -0.12172 -0.01380 0.06507
Sb1 0.01281 0.01738 -0.78553
Ta1 -0.03544 -0.00252 -0.00857
Bi1 -0.00418 -0.00539 0.05678
Bi2 0.01101 -0.02956 -0.00548
Bi3 0.00382 0.00630 0.00402
Bi4 0.00226 0.00398 -0.00045
Bi5 -0.00354 0.00545 0.01606
Bi6 0.00646 -0.00100 0.01663

Sb1 moved by 0.00148 0.00222 -0.01476; energy -123250.380120
F1 -0.00149 0.03348 -0.03154
F2 -0.00149 -0.00110 0.00649
F3 -0.00094 -0.00005 0.00194
F4 -0.00084 0.00440 -0.00283
F5 0.00082 -0.00151 0.00318
F6 0.00505 -0.00081 0.00361
F7 -0.00113 -0.00053 0.00791
F8 -0.03293 0.11481 -0.06050
F9 -0.00322 -0.00016 0.00246
F10 -0.00467 -0.00341 -0.00949
F11 -0.00409 0.00392 -0.00301
F12 0.00127 -0.00031 -0.00197
F13 0.00192 0.00279 0.00141
F14 -0.00069 -0.00094 0.01308
F15 -0.05174 -0.07032 -0.30066
F16 0.00112 0.00197 -0.00466
F17 -0.00082 -0.00177 -0.00020
F18 0.03718 0.01282 -0.03662
F19 -0.00020 -0.00119 0.00772
F20 -0.00061 -0.00481 0.00138
F21 0.00045 -0.00110 0.00248
F22 0.00329 -0.00258 -0.00279
F23 -0.00512 -0.00229 0.00150
F24 0.00190 0.00269 0.00134
F25 0.00029 0.00040 0.00331
F26 0.00056 0.00068 -0.00556
F27 -0.00006 -0.00428 -0.00675
F28 0.00016 0.00044 0.00410
F29 -0.00244 0.00430 0.00337
F30 0.00032 0.00018 0.00401
F31 -0.00111 -0.00008 0.00246
F32 0.00048 -0.00102 0.00181
F33 -0.07420 -0.10981 -0.26811
F34 -0.00129 -0.00134 -0.00023
F35 0.00059 0.00100 0.00405
F36 -0.00083 -0.00102 0.01595
F37 -0.00053 -0.00171 0.00654
F38 0.00184 0.00290 0.00135
F39 0.00160 0.00268 0.00123
F40 0.12460 0.01375 -0.06375
Sb1 -0.01209 -0.01491 0.77579
Ta1 0.03499 0.00300 0.00796
Bi1 0.00415 0.00527 -0.05701
Bi2 -0.01061 0.02974 0.00538
Bi3 -0.00401 -0.00618 -0.00402
Bi4 -0.00219 -0.00361 0.00057
Bi5 0.00350 -0.00547 -0.01608
Bi6 -0.00683 0.00117 -0.01665

Ta1 moved by 0.01500 0.00000 0.00000; energy -123250.381302
F1 -0.01495 0.01117 -0.00348
F2 0.00313 0.00077 -0.00197
F3 0.00145 0.00095 -0.00086
F4 0.00099 -0.00985 0.00159
F5 -0.00439 -0.00501 -0.00063
F6 0.00326 0.00079 0.00284
F7 -0.00669 -0.00018 0.00179
F8 -0.00879 -0.00692 0.00338
F9 0.08060 0.04033 0.14956
F10 0.01910 -0.00387 -0.00356
F11 0.03344 -0.05777 0.02271
F12 0.38144 0.07582 -0.12335
F13 -0.00340 0.01121 0.00179
F14 -0.00541 -0.00073 -0.00736
F15 -0.01732 -0.00250 -0.00519
F16 0.00260 0.00287 0.00451
F17 -0.00026 0.00229 -0.00044
F18 0.00927 -0.00574 0.00370
F19 -0.00208 -0.00047 -0.00209
F20 0.02103 -0.01525 0.00507
F21 0.00155 0.00021 0.00032
F22 -0.00703 -0.01002 -0.00088
F23 -0.00003 0.00274 -0.00050
F24 0.00185 -0.00112 0.00069
F25 0.00004 0.00024 -0.00018
F26 -0.00080 0.00457 0.00030
F27 -0.00065 -0.00077 0.00008
F28 0.00295 0.00122 0.00352
F29 -0.00108 -0.00064 -0.00199
F30 -0.00017 -0.00049 -0.00014
F31 -0.00045 -0.00073 -0.00025
F32 0.00023 -0.00130 -0.00008
F33 -0.00989 0.00093 0.00818
F34 0.00122 -0.00073 -0.00044
F35 0.00009 0.00387 0.00005
F36 -0.00124 -0.00002 0.00069
F37 -0.00169 0.00201 -0.00095
F38 0.00061 0.00124 -0.00040
F39 -0.00088 0.00040 0.00053
F40 -0.02202 0.00263 -0.00364
Sb1 0.12634 0.01093 -0.02198
Ta1 -0.60608 -0.03131 -0.04369
Bi1 0.01603 0.00053 0.00945
Bi2 0.01846 0.02020 0.00100
Bi3 0.00308 -0.03665 0.00554
Bi4 -0.00446 -0.00363 -0.00289
Bi5 0.00281 0.00209 0.00267
Bi6 -0.01194 -0.00421 -0.00303

Ta1 moved by -0.01500 0.00000 0.00000; energy -123250.381179
F1 0.01466 -0.01082 0.00343
F2 -0.00291 -0.00089 0.00182
F3 -0.00151 -0.00083 0.00098
F4 -0.00101 0.00965 -0.00145
F5 0.00439 0.00512 0.00067
F6 -0.00298 -0.00088 -0.00270
F7 0.00675 0.00020 -0.00178
F8 0.00878 0.00659 -0.00335
F9 -0.08291 -0.03941 -0.14624
F10 -0.02010 0.00473 0.00600
F11 -0.03262 0.05561 -0.02148
F12 -0.41242 -0.08422 0.13643
F13 0.00340 -0.01159 -0.00195
F14 0.00548 0.00081 0.00719
F15 0.01720 0.00227 0.00496
F16 -0.00249 -0.00291 -0.00423
F17 0.00017 -0.00238 0.00045
F18 -0.00205 0.00618 -0.00577
F19 0.00220 0.00045 0.00207
F20 -0.02136 0.01517 -0.00489
F21 -0.00163 -0.00026 -0.00034
F22 0.00709 0.01011 0.00083
F23 -0.00054 -0.00278 0.00055
F24 -0.00171 0.00093 -0.00071
F25 0.00006 -0.00016 0.00029
F26 0.00092 -0.00442 -0.00029
F27 0.00061 0.00082 -0.00007
F28 -0.00285 -0.00138 -0.00356
F29 0.00096 0.00082 0.00211
F30 -0.00004 0.00057 0.00021
F31 0.00044 0.00061 0.00013
F32 0.00000 0.00123 0.00034
F33 0.00989 -0.00086 -0.00815
F34 -0.00132 0.00053 0.00041
F35 -0.00011 -0.00387 -0.00002
F36 0.00125 0.00006 -0.00080
F37 0.00164 -0.00204 0.00093
F38 -0.00080 -0.00120 0.00028
F39 0.00092 -0.00036 -0.00054
F40 0.02241 -0.00270 0.00398
Sb1 -0.12531 -0.01043 0.02110
Ta1 0.63184 0.03978 0.02546
Bi1 -0.01604 -0.00059 -0.00937
Bi2 -0.01824 -0.02043 -0.00079
Bi3 -0.00336 0.03689 -0.00545
Bi4 0.00439 0.00398 0.00290
Bi5 -0.00283 -0.00204 -0.00271
Bi6 0.01159 0.00440 0.00310

Ta1 moved by -0.00577 0.01385 0.00000; energy -123250.381208
F1 0.00285 0.00115 -0.00049
F2 -0.00167 0.00117 0.00072
F3 -0.00047 0.00160 0.00060
F4 -0.00670 -0.01067 -0.00111
F5 -0.00048 -0.00070 0.00018
F6 0.00022 0.00323 0.00386
F7 0.00220 0.00072 -0.00039
F8 0.00134 0.00187 -0.00064
F9 -0.00951 0.01537 0.00006
F10 0.00149 0.08437 0.14388
F11 -0.07420 0.39328 -0.13444
F12 -0.07067 0.00813 0.02274
F13 0.01152 -0.01822 -0.00543
F14 0.00176 0.00361 0.00432
F15 0.00508 0.00127 0.00063
F16 0.00138 -0.00534 -0.00721
F17 0.00246 -0.00651 0.00183
F18 -0.01466 0.01395 0.00318
F19 -0.00110 0.00087 -0.00046
F20 -0.01469 0.02017 0.00002
F21 0.00027 0.00157 -0.00076
F22 -0.00970 -0.00285 0.00144
F23 0.01355 -0.00857 -0.00354
F24 -0.00044 0.00306 -0.00187
F25 0.00050 -0.00115 0.00090
F26 0.00456 -0.01402 -0.00371
F27 -0.00303 -0.00599 -0.00085
F28 -0.00044 0.00322 0.00314
F29 -0.00048 -0.00019 -0.00007
F30 -0.00040 -0.00119 -0.00202
F31 -0.00122 -0.00042 -0.00019
F32 -0.00033 -0.00072 -0.00005
F33 0.00396 0.00163 -0.00057
F34 0.00034 -0.00217 -0.00206
F35 0.00356 -0.00744 0.00608
F36 0.00020 0.00012 -0.00034
F37 0.00071 -0.00074 0.00054
F38 -0.00183 -0.00814 0.00228
F39 0.00245 -0.00081 -0.00085
F40 0.01176 0.00177 0.00134
Sb1 -0.03650 -0.01194 0.00559
Ta1 0.20572 -0.59384 -0.02320
Bi1 -0.00165 -0.00569 -0.00280
Bi2 0.01230 0.02521 0.00113
Bi3 -0.03595 0.11388 -0.01930
Bi4 -0.00552 0.01518 0.00912
Bi5 0.00075 0.00343 0.00249
Bi6 0.00059 -0.01241 -0.00376

Ta1 moved by 0.00577 -0.01385 0.00000; energy -123250.381309
F1 -0.00313 -0.00099 0.00043
F2 0.00180 -0.00132 -0.00082
F3 0.00042 -0.00149 -0.00044
F4 0.00651 0.01052 0.00120
F5 0.00044 0.00074 -0.00016
F6 -0.00003 -0.00330 -0.00364
F7 -0.00217 -0.00070 0.00047
F8 -0.00131 -0.00212 0.00062
F9 0.00816 -0.01497 -0.00275
F10 -0.00295 -0.08247 -0.14675
F11 0.07037 -0.36228 0.12165
F12 0.07348 -0.00833 -0.02385
F13 -0.01126 0.01777 0.00507
F14 -0.00165 -0.00362 -0.00438
F15 -0.00519 -0.00144 -0.00095
F16 -0.00136 0.00533 0.00762
F17 -0.00254 0.00639 -0.00174
F18 0.01439 -0.01381 -0.00332
F19 0.00127 -0.00085 0.00050
F20 0.01784 -0.02953 0.00279
F21 -0.00035 -0.00160 0.00076
F22 0.00989 0.00280 -0.00154
F23 -0.01422 0.00847 0.00357
F24 0.00057 -0.00333 0.00189
F25 -0.00039 0.00124 -0.00078
F26 -0.00439 0.01415 0.00356
F27 0.00293 0.00598 0.00085
F28 0.00059 -0.00345 -0.00313
F29 0.00038 0.00035 0.00019
F30 0.00018 0.00127 0.00207
F31 0.00123 0.00030 0.00008
F32 0.00055 0.00066 0.00031
F33 -0.00392 -0.00157 0.00057
F34 -0.00043 0.00203 0.00210
F35 -0.00357 0.00749 -0.00598
F36 -0.00018 -0.00007 0.00025
F37 -0.00074 0.00063 -0.00054
F38 0.00163 0.00823 -0.00242
F39 -0.00250 0.00083 0.00087
F40 -0.01157 -0.00169 -0.00117
Sb1 0.03646 0.01225 -0.00580
Ta1 -0.20489 0.57103 0.03940
Bi1 0.00160 0.00571 0.00259
Bi2 -0.01179 -0.02497 -0.00086
Bi3 0.03582 -0.11468 0.02002
Bi4 0.00555 -0.01487 -0.00944
Bi5 -0.00075 -0.00334 -0.00257
Bi6 -0.00088 0.01270 0.00360

Ta1 moved by -0.00148 -0.00222 0.01476; energy -123250.380013
F1 0.00509 -0.00829 0.00505
F2 0.00248 0.00163 -0.00841
F3 0.00118 0.00198 -0.00968
F4 0.00166 0.00017 0.00537
F5 0.00138 0.00224 0.00310
F6 0.00051 0.00240 -0.01627
F7 0.00106 -0.00002 -0.00257
F8 0.00240 0.00404 0.00009
F9 0.11179 0.07548 0.27976
F10 0.01988 0.11767 0.26865
F11 0.02992 -0.17409 0.09144
F12 -0.18252 -0.04041 0.09279
F13 0.00241 -0.00737 0.00400
F14 -0.00637 0.00118 -0.00358
F15 0.00579 0.00202 0.01013
F16 0.00354 -0.00561 -0.00310
F17 -0.00067 0.00110 -0.00252
F18 0.00935 0.00232 0.01537
F19 -0.00344 -0.00103 -0.00356
F20 0.00178 0.00087 0.01702
F21 0.00128 0.00188 -0.00954
F22 -0.00035 0.00130 0.00517
F23 -0.00928 0.00122 0.00512
F24 0.00099 0.00222 -0.00846
F25 -0.00015 -0.00083 -0.00530
F26 -0.00056 0.00505 0.00944
F27 0.00160 0.00219 0.00325
F28 0.00221 0.00102 -0.01678
F29 -0.00099 -0.00141 -0.00420
F30 -0.00114 -0.00132 -0.00420
F31 -0.00047 -0.00043 -0.00280
F32 -0.00001 -0.00067 -0.00252
F33 0.00280 -0.00077 -0.00376
F34 0.00020 -0.00384 -0.00336
F35 -0.00168 0.00130 -0.00383
F36 -0.00081 -0.00055 -0.00500
F37 -0.00153 0.00438 -0.00384
F38 0.00226 0.00279 0.00012
F39 0.00460 0.00040 -0.00380
F40 -0.00591 -0.00059 0.00438
Sb1 -0.03672 -0.00296 -0.00850
Ta1 0.03103 0.05132 -0.78411
Bi1 0.01268 -0.00292 0.02185
Bi2 -0.00481 -0.00701 -0.02111
Bi3 0.01039 -0.03169 -0.00696
Bi4 -0.00731 0.01122 0.02160
Bi5 0.00183 0.00270 0.01786
Bi6 -0.00745 -0.01022 0.06616

Ta1 moved by 0.00148 0.00222 -0.01476; energy -123250.380010
F1 -0.00536 0.00851 -0.00514
F2 -0.00253 -0.00177 0.00833
F3 -0.00117 -0.00188 0.00991
F4 -0.00175 -0.00029 -0.00521
F5 -0.00140 -0.00213 -0.00297
F6 -0.00033 -0.00258 0.01680
F7 -0.00097 0.00003 0.00267
F8 -0.00239 -0.00431 -0.00014
F9 -0.10199 -0.06838 -0.26188
F10 -0.02222 -0.12950 -0.28761
F11 -0.03111 0.17934 -0.09067
F12 0.17767 0.03955 -0.09364
F13 -0.00234 0.00709 -0.00404
F14 0.00643 -0.00109 0.00360
F15 -0.00589 -0.00221 -0.01041
F16 -0.00354 0.00559 0.00330
F17 0.00060 -0.00126 0.00253
F18 -0.00923 -0.00245 -0.01542
F19 0.00356 0.00103 0.00360
F20 -0.00143 -0.00138 -0.01703
F21 -0.00132 -0.00197 0.00945
F22 0.00041 -0.00132 -0.00530
F23 0.00868 -0.00130 -0.00506
F24 -0.00094 -0.00224 0.00843
F25 0.00025 0.00093 0.00544
F26 0.00069 -0.00491 -0.00951
F27 -0.00171 -0.00220 -0.00335
F28 -0.00203 -0.00112 0.01643
F29 0.00092 0.00160 0.00431
F30 0.00093 0.00136 0.00427
F31 0.00049 0.00033 0.00270
F32 0.00023 0.00057 0.00277
F33 -0.00280 0.00083 0.00368
F34 -0.00030 0.00369 0.00333
F35 0.00165 -0.00126 0.00396
F36 0.00082 0.00059 0.00488
F37 0.00151 -0.00444 0.00384
F38 -0.00244 -0.00271 -0.00020
F39 -0.00460 -0.00037 0.00378
F40 0.00604 0.00061 -0.00430
Sb1 0.03690 0.00322 0.00845
Ta1 -0.03288 -0.05013 0.78499
Bi1 -0.01257 0.00288 -0.02211
Bi2 0.00522 0.00701 0.02136
Bi3 -0.01055 0.03172 0.00687
Bi4 0.00737 -0.01103 -0.02158
Bi5 -0.00188 -0.00262 -0.01793
Bi6 0.00720 0.01043 -0.06624

Bi1 moved by 0.01500 0.00000 0.00000; energy -123250.381909
F1 0.00156 -0.00082 0.00079
F2 0.04462 0.01561 -0.01426
F3 -0.01422 0.00138 -0.00374
F4 0.00007 0.00291 -0.00006
F5 0.00148 0.00306 0.00542
F6 -0.00666 0.00004 0.00556
F7 0.30543 0.01649 -0.07885
F8 0.00177 -0.00027 0.00084
F9 -0.00780 -0.00146 -0.01422
F10 -0.00064 -0.00193 -0.00311
F11 -0.00108 0.00131 -0.00055
F12 -0.00711 -0.00120 0.00227
F13 -0.00105 -0.00420 0.00100
F14 0.04139 0.04020 0.07469
F15 0.00326 0.00056 0.00466
F16 0.00016 -0.00105 0.00004
F17 -0.00139 -0.00107 -0.00165
F18 0.00268 0.00057 -0.00109
F19 0.04822 -0.09161 0.02672
F20 -0.00034 -0.00191 -0.00098
F21 -0.01217 0.00324 -0.00077
F22 -0.00088 0.00028 0.00081
F23 0.00232 -0.00048 -0.00094
F24 -0.00186 -0.01258 0.00411
F25 -0.00246 -0.00691 -0.00550
F26 0.00005 -0.00059 0.00033
F27 -0.00004 0.00045 -0.00010
F28 -0.01181 -0.00179 -0.00300
F29 -0.00024 0.00259 -0.00029
F30 -0.00021 0.00365 0.00061
F31 0.00009 0.00356 -0.00046
F32 -0.00147 0.00868 0.00160
F33 0.00272 0.00062 0.00308
F34 0.00051 -0.00164 -0.00092
F35 -0.00154 -0.00446 -0.00385
F36 0.02458 0.01285 0.04458
F37 0.00891 0.00406 -0.00074
F38 -0.00084 -0.00128 -0.00029
F39 -0.00098 0.00049 -0.00021
F40 0.00084 0.00054 0.00012
Sb1 -0.01052 -0.00335 -0.00600
Ta1 0.01575 0.00508 0.01491
Bi1 -0.53233 0.01022 -0.04631
Bi2 -0.00345 -0.00526 -0.00477
Bi3 0.00216 0.01266 0.00332
Bi4 0.00339 0.01720 0.00738
Bi5 0.00491 -0.03181 0.00374
Bi6 0.10411 0.00744 -0.01394

Bi1 moved by -0.01500 0.00000 0.00000; energy -123250.381987
F1 -0.00178 0.00104 -0.00086
F2 -0.05356 -0.01823 0.01748
F3 0.01401 -0.00118 0.00375
F4 -0.00015 -0.00296 0.00019
F5 -0.00146 -0.00288 -0.00529
F6 0.00688 -0.00011 -0.00533
F7 -0.28148 -0.01501 0.07153
F8 -0.00178 -0.00003 -0.00082
F9 0.00784 0.00170 0.01450
F10 0.00056 0.00189 0.00302
F11 0.00118 -0.00161 0.00084
F12 0.00793 0.00126 -0.00249
F13 0.00105 0.00398 -0.00108
F14 -0.04018 -0.04045 -0.07523
F15 -0.00334 -0.00077 -0.00496
F16 -0.00012 0.00097 0.00019
F17 0.00133 0.00092 0.00165
F18 -0.00284 -0.00067 0.00104
F19 -0.04707 0.09278 -0.02703
F20 0.00050 0.00178 0.00105
F21 0.01206 -0.00322 0.00066
F22 0.00091 -0.00032 -0.00088
F23 -0.00301 0.00033 0.00100
F24 0.00197 0.01243 -0.00415
F25 0.00256 0.00686 0.00552
F26 0.00011 0.00078 -0.00028
F27 -0.00004 -0.00044 0.00010
F28 0.01189 0.00162 0.00287
F29 0.00017 -0.00245 0.00047
F30 -0.00002 -0.00366 -0.00060
F31 -0.00003 -0.00364 0.00035
F32 0.00168 -0.00890 -0.00138
F33 -0.00273 -0.00056 -0.00305
F34 -0.00058 0.00151 0.00092
F35 0.00148 0.00450 0.00389
F36 -0.02544 -0.01306 -0.04555
F37 -0.00890 -0.00404 0.00066
F38 0.00075 0.00138 0.00015
F39 0.00087 -0.00051 0.00023
F40 -0.00076 -0.00054 0.00007
Sb1 0.01060 0.00366 0.00564
Ta1 -0.01632 -0.00477 -0.01545
Bi1 0.51679 -0.01006 0.05186
Bi2 0.00377 0.00529 0.00495
Bi3 -0.00235 -0.01252 -0.00323
Bi4 -0.00340 -0.01690 -0.00731
Bi5 -0.00505 0.03234 -0.00393
Bi6 -0.10464 -0.00742 0.01428

Bi1 moved by -0.00577 0.01385 0.00000; energy -123250.381835
F1 -0.00104 0.00385 -0.00152
F2 0.00061 0.00976 -0.00100
F3 0.00843 0.00190 0.00147
F4 0.00115 -0.00580 0.00113
F5 0.00091 -0.00524 -0.00852
F6 0.00242 0.00076 -0.00029
F7 -0.10310 0.00989 0.02603
F8 0.00017 0.00085 -0.00006
F9 0.00471 0.00404 0.00900
F10 0.00014 0.00151 0.00230
F11 0.00043 -0.00050 0.00054
F12 0.00341 0.00112 -0.00088
F13 -0.00099 -0.00133 -0.00015
F14 0.02095 0.05957 0.08244
F15 -0.00057 0.00323 0.00458
F16 -0.00093 -0.00034 0.00000
F17 -0.00170 -0.00007 -0.00095
F18 -0.00090 0.00120 0.00066
F19 -0.10271 0.29223 -0.08273
F20 -0.00123 0.00172 -0.00076
F21 0.00336 0.00149 -0.00049
F22 0.00160 -0.00106 -0.00087
F23 -0.00165 -0.00117 -0.00096
F24 0.00083 -0.00081 -0.00022
F25 -0.00539 -0.00501 -0.00557
F26 -0.00055 -0.00022 0.00029
F27 0.00046 -0.00097 0.00097
F28 0.00338 0.00120 0.00058
F29 0.00252 -0.00629 0.00550
F30 0.00276 -0.01157 -0.00284
F31 0.00763 -0.00981 -0.00088
F32 0.00698 -0.01297 -0.00381
F33 -0.00050 0.00272 0.00270
F34 -0.00043 -0.00163 -0.00168
F35 -0.00354 -0.00308 -0.00359
F36 0.00243 0.02809 0.04591
F37 -0.00283 0.04572 -0.01491
F38 -0.00331 -0.00256 0.00109
F39 -0.01058 -0.00657 0.00406
F40 -0.00069 0.00166 0.00078
Sb1 0.00056 -0.01122 -0.00521
Ta1 -0.00595 -0.00721 -0.00946
Bi1 0.21419 -0.49811 -0.05159
Bi2 -0.00200 0.01259 0.00825
Bi3 0.01057 0.00735 0.00288
Bi4 0.01419 0.00972 0.00743
Bi5 -0.03319 0.09904 -0.01362
Bi6 -0.03113 -0.00760 0.00393

Bi1 moved by 0.00577 -0.01385 0.00000; energy -123250.381914
F1 0.00083 -0.00371 0.00147
F2 -0.00044 -0.00981 0.00083
F3 -0.00859 -0.00187 -0.00134
F4 -0.00121 0.00572 -0.00094
F5 -0.00095 0.00540 0.00878
F6 -0.00224 -0.00084 0.00052
F7 0.10396 -0.00850 -0.02630
F8 -0.00017 -0.00113 0.00008
F9 -0.00473 -0.00374 -0.00894
F10 -0.00022 -0.00159 -0.00243
F11 -0.00033 0.00023 -0.00026
F12 -0.00256 -0.00107 0.00062
F13 0.00099 0.00121 0.00004
F14 -0.02174 -0.05882 -0.08352
F15 0.00043 -0.00340 -0.00488
F16 0.00098 0.00025 0.00023
F17 0.00163 -0.00001 0.00097
F18 0.00080 -0.00128 -0.00074
F19 0.09514 -0.26946 0.07505
F20 0.00140 -0.00193 0.00083
F21 -0.00341 -0.00147 0.00046
F22 -0.00161 0.00100 0.00082
F23 0.00105 0.00105 0.00103
F24 -0.00073 0.00051 0.00023
F25 0.00536 0.00505 0.00558
F26 0.00070 0.00041 -0.00023
F27 -0.00052 0.00097 -0.00098
F28 -0.00331 -0.00141 -0.00062
F29 -0.00259 0.00649 -0.00531
F30 -0.00297 0.01159 0.00276
F31 -0.00754 0.00968 0.00070
F32 -0.00659 0.01276 0.00390
F33 0.00054 -0.00268 -0.00266
F34 0.00029 0.00148 0.00165
F35 0.00354 0.00307 0.00362
F36 -0.00229 -0.02896 -0.04681
F37 0.00402 -0.05496 0.01828
F38 0.00313 0.00261 -0.00120
F39 0.01060 0.00662 -0.00409
F40 0.00076 -0.00167 -0.00059
Sb1 -0.00050 0.01155 0.00484
Ta1 0.00535 0.00755 0.00919
Bi1 -0.20812 0.48375 0.05791
Bi2 0.00229 -0.01251 -0.00824
Bi3 -0.01074 -0.00721 -0.00278
Bi4 -0.01416 -0.00945 -0.00736
Bi5 0.03309 -0.09927 0.01394
Bi6 0.03131 0.00790 -0.00413

Bi1 moved by -0.00148 -0.00222 0.01476; energy -123250.381280
F1 0.00023 0.00009 -0.00624
F2 -0.02700 -0.01105 0.02195
F3 -0.00536 -0.00076 0.00285
F4 -0.00056 0.00104 -0.00129
F5 0.00207 -0.00404 -0.00323
F6 0.00129 -0.00052 -0.00355
F7 -0.09892 -0.00774 0.04632
F8 -0.00048 0.00160 -0.00807
F9 -0.00805 -0.00069 -0.00685
F10 -0.00041 -0.00262 -0.00760
F11 -0.00062 0.00217 -0.00235
F12 0.00209 0.00007 -0.00164
F13 0.00113 0.00199 0.00028
F14 0.05795 0.09407 0.19512
F15 0.00036 0.00086 -0.02094
F16 -0.00069 -0.00102 -0.00403
F17 -0.00193 -0.00269 -0.00161
F18 0.00051 0.00039 -0.00659
F19 0.03208 -0.09851 0.04781
F20 -0.00151 -0.00229 -0.00095
F21 0.00369 -0.00197 0.00287
F22 0.00112 0.00011 -0.00255
F23 -0.00219 -0.00243 -0.00102
F24 0.00021 0.00483 -0.00140
F25 -0.00059 -0.00093 0.00585
F26 0.00008 0.00005 -0.00301
F27 -0.00055 -0.00021 -0.00387
F28 0.00409 0.00141 0.00704
F29 -0.00084 0.00102 -0.00368
F30 -0.00014 0.00427 0.00716
F31 -0.00327 0.00256 0.00283
F32 0.00151 -0.00539 0.00288
F33 0.00025 0.00035 -0.01320
F34 -0.00176 -0.00277 -0.00164
F35 -0.00092 -0.00125 0.00464
F36 0.04621 0.07078 0.28165
F37 0.00024 -0.02885 0.02268
F38 0.00145 0.00185 0.00022
F39 0.00455 0.00211 -0.00141
F40 0.00199 0.00023 -0.00822
Sb1 -0.00101 -0.00150 0.05753
Ta1 0.00722 0.00154 0.02202
Bi1 0.00216 -0.00124 -0.62522
Bi2 -0.00217 0.00534 0.01516
Bi3 0.00065 0.00097 -0.00108
Bi4 0.00424 0.00647 0.00507
Bi5 0.01026 -0.02703 -0.00532
Bi6 -0.02877 -0.00061 -0.00542

Bi1 moved by 0.00148 0.00222 -0.01476; energy -123250.381335
F1 -0.00052 0.00032 0.00617
F2 0.02511 0.01052 -0.02182
F3 0.00524 0.00086 -0.00261
F4 0.00050 -0.00113 0.00139
F5 -0.00213 0.00420 0.00325
F6 -0.00104 0.00043 0.00386
F7 0.10104 0.00762 -0.04524
F8 0.00054 -0.00196 0.00806
F9 0.00808 0.00090 0.00682
F10 0.00035 0.00256 0.00749
F11 0.00073 -0.00245 0.00261
F12 -0.00126 0.00000 0.00136
F13 -0.00114 -0.00216 -0.00042
F14 -0.06276 -0.10202 -0.20586
F15 -0.00052 -0.00114 0.02112
F16 0.00075 0.00096 0.00429
F17 0.00183 0.00254 0.00167
F18 -0.00042 -0.00046 0.00651
F19 -0.03292 0.10057 -0.04678
F20 0.00170 0.00216 0.00099
F21 -0.00376 0.00196 -0.00289
F22 -0.00111 -0.00016 0.00247
F23 0.00157 0.00233 0.00105
F24 -0.00009 -0.00508 0.00144
F25 0.00070 0.00103 -0.00566
F26 0.00006 0.00011 0.00303
F27 0.00050 0.00023 0.00388
F28 -0.00398 -0.00163 -0.00712
F29 0.00074 -0.00082 0.00394
F30 -0.00012 -0.00424 -0.00719
F31 0.00332 -0.00266 -0.00292
F32 -0.00125 0.00523 -0.00255
F33 -0.00017 -0.00021 0.01304
F34 0.00163 0.00257 0.00167
F35 0.00087 0.00123 -0.00470
F36 -0.04170 -0.06386 -0.26302
F37 0.00015 0.02675 -0.02242
F38 -0.00158 -0.00179 -0.00039
F39 -0.00463 -0.00209 0.00146
F40 -0.00200 -0.00020 0.00838
Sb1 0.00095 0.00163 -0.05802
Ta1 -0.00797 -0.00121 -0.02221
Bi1 -0.00127 0.00279 0.61468
Bi2 0.00254 -0.00543 -0.01489
Bi3 -0.00084 -0.00082 0.00144
Bi4 -0.00415 -0.00607 -0.00533
Bi5 -0.01025 0.02723 0.00494
Bi6 0.02860 0.00091 0.00502

Bi2 moved by 0.01500 0.00000 0.00000; energy -123250.382266
F1 0.01677 -0.01152 0.00353
F2 -0.00104 0.00029 0.00055
F3 -0.00035 -0.00049 0.00001
F4 0.01682 -0.02793 0.01148
F5 0.01904 0.01651 0.02806
F6 0.00006 -0.00039 0.00012
F7 0.00114 -0.00043 -0.00022
F8 -0.00303 0.01182 0.00165
F9 -0.00052 0.00043 -0.00126
F10 -0.00338 -0.00364 -0.00166
F11 0.00133 -0.01119 0.00230
F12 -0.00892 -0.00774 0.00081
F13 -0.00652 -0.00387 0.00219
F14 0.00230 0.00309 0.00453
F15 -0.00072 0.00488 0.00040
F16 -0.00458 -0.00127 -0.00695
F17 -0.00102 -0.00047 -0.00134
F18 -0.00174 0.00270 -0.00015
F19 -0.00016 0.00217 -0.00026
F20 -0.01100 0.00563 -0.00214
F21 0.00008 -0.00107 -0.00005
F22 0.27125 0.07489 -0.10228
F23 0.05019 -0.00478 -0.00875
F24 -0.00141 0.00160 -0.00070
F25 -0.00098 0.00000 0.00091
F26 -0.01266 -0.00136 -0.00294
F27 0.05530 0.03267 0.10092
F28 -0.00068 -0.00064 -0.00169
F29 0.00218 0.00103 0.00335
F30 0.00279 0.00064 0.00367
F31 0.00122 0.00059 -0.00050
F32 0.00150 -0.00001 0.00065
F33 -0.00031 0.00393 -0.00052
F34 -0.00572 -0.00029 0.00127
F35 -0.00752 0.00014 0.00506
F36 0.00002 0.00026 -0.00021
F37 0.00159 -0.00125 0.00079
F38 -0.02201 0.00303 -0.00560
F39 0.00256 0.00051 -0.00120
F40 0.00099 0.00231 -0.00071
Sb1 0.00572 -0.03706 0.00589
Ta1 0.01814 0.02101 -0.00025
Bi1 -0.00356 -0.00388 -0.00343
Bi2 -0.48359 -0.08077 -0.02257
Bi3 0.10557 0.01007 -0.01688
Bi4 0.01219 0.00162 0.00733
Bi5 -0.00970 -0.00325 -0.00486
Bi6 0.00227 0.00153 0.00163

Bi2 moved by -0.01500 0.00000 0.00000; energy -123250.382299
F1 -0.01696 0.01249 -0.00383
F2 0.00111 -0.00043 -0.00067
F3 0.00033 0.00060 0.00016
F4 -0.01773 0.02949 -0.01195
F5 -0.01988 -0.01702 -0.02923
F6 0.00014 0.00027 0.00004
F7 -0.00109 0.00049 0.00032
F8 0.00306 -0.01195 -0.00163
F9 0.00040 -0.00025 0.00121
F10 0.00330 0.00354 0.00152
F11 -0.00128 0.01099 -0.00203
F12 0.00972 0.00769 -0.00108
F13 0.00653 0.00369 -0.00231
F14 -0.00222 -0.00307 -0.00459
F15 0.00061 -0.00500 -0.00068
F16 0.00468 0.00120 0.00735
F17 0.00091 0.00037 0.00138
F18 0.00156 -0.00283 0.00010
F19 0.00030 -0.00218 0.00028
F20 0.01117 -0.00584 0.00219
F21 -0.00014 0.00101 0.00001
F22 -0.25234 -0.06829 0.09329
F23 -0.06079 0.00409 0.01172
F24 0.00151 -0.00181 0.00070
F25 0.00108 0.00009 -0.00080
F26 0.01274 0.00154 0.00287
F27 -0.05452 -0.03319 -0.10273
F28 0.00082 0.00046 0.00168
F29 -0.00223 -0.00086 -0.00320
F30 -0.00306 -0.00058 -0.00363
F31 -0.00118 -0.00072 0.00041
F32 -0.00126 -0.00007 -0.00041
F33 0.00031 -0.00383 0.00049
F34 0.00560 0.00013 -0.00122
F35 0.00747 -0.00013 -0.00502
F36 0.00000 -0.00021 0.00011
F37 -0.00165 0.00120 -0.00078
F38 0.02146 -0.00283 0.00520
F39 -0.00265 -0.00047 0.00120
F40 -0.00087 -0.00225 0.00086
Sb1 -0.00562 0.03694 -0.00609
Ta1 -0.01856 -0.02037 0.00004
Bi1 0.00366 0.00377 0.00324
Bi2 0.47634 0.07357 0.03252
Bi3 -0.10598 -0.01011 0.01741
Bi4 -0.01206 -0.00133 -0.00756
Bi5 0.00968 0.00334 0.00477
Bi6 -0.00255 -0.00127 -0.00166

Bi2 moved by -0.00577 0.01385 0.00000; energy -123250.382437
F1 -0.01537 0.02332 -0.00365
F2 0.00219 -0.00071 -0.00079
F3 -0.00102 -0.00026 0.00001
F4 -0.03475 0.26537 -0.09467
F5 0.01117 0.06845 0.10691
F6 -0.00005 -0.00096 -0.00153
F7 0.00003 -0.00107 -0.00131
F8 0.01053 -0.02027 -0.00387
F9 -0.00216 -0.00459 -0.00177
F10 0.00054 -0.00051 -0.00141
F11 -0.00357 -0.01170 0.00115
F12 -0.01023 -0.00299 0.00211
F13 0.00123 0.00073 -0.00052
F14 0.00077 -0.00472 -0.00709
F15 0.00344 -0.01490 -0.00445
F16 0.00207 0.00318 0.00476
F17 -0.00081 0.00086 -0.00022
F18 0.01167 -0.00884 -0.00231
F19 0.00200 -0.00522 0.00125
F20 0.00282 -0.00009 -0.00022
F21 -0.00040 -0.00056 -0.00009
F22 -0.03278 0.00594 0.01206
F23 -0.02876 0.01123 0.00637
F24 0.00078 -0.00090 0.00063
F25 0.00026 0.00012 0.00003
F26 0.00417 0.00092 -0.00016
F27 0.00642 0.02449 0.02907
F28 -0.00028 -0.00022 0.00002
F29 -0.00055 0.00302 0.00353
F30 -0.00007 0.00239 0.00321
F31 -0.00046 0.00126 0.00040
F32 0.00022 0.00138 -0.00038
F33 0.00407 -0.00812 0.00711
F34 0.00209 0.00055 -0.00027
F35 0.00331 0.00136 0.00030
F36 0.00036 -0.00093 0.00082
F37 -0.00047 0.00255 -0.00124
F38 0.01217 0.00126 0.00216
F39 -0.00173 0.00107 0.00075
F40 -0.00194 -0.00973 0.00322
Sb1 -0.03392 0.10907 -0.01946
Ta1 0.01129 0.02497 0.00020
Bi1 -0.00345 0.01192 0.00743
Bi2 0.11500 -0.44772 -0.04720
Bi3 -0.03448 -0.00826 0.00565
Bi4 -0.00226 -0.00464 -0.00365
Bi5 0.00052 -0.01033 -0.00453
Bi6 0.00027 0.00290 0.00161

Bi2 moved by 0.00577 -0.01385 0.00000; energy -123250.382385
F1 0.01270 -0.01631 0.00151
F2 -0.00206 0.00059 0.00067
F3 0.00099 0.00037 0.00016
F4 0.03583 -0.28574 0.10390
F5 -0.01027 -0.06879 -0.10465
F6 0.00029 0.00085 0.00172
F7 0.00000 0.00110 0.00136
F8 -0.01074 0.02029 0.00406
F9 0.00211 0.00484 0.00176
F10 -0.00058 0.00049 0.00131
F11 0.00375 0.01151 -0.00088
F12 0.01100 0.00306 -0.00238
F13 -0.00124 -0.00096 0.00043
F14 -0.00063 0.00475 0.00692
F15 -0.00359 0.01471 0.00417
F16 -0.00200 -0.00319 -0.00448
F17 0.00069 -0.00099 0.00022
F18 -0.01164 0.00879 0.00223
F19 -0.00187 0.00524 -0.00129
F20 -0.00264 0.00007 0.00026
F21 0.00034 0.00049 0.00005
F22 0.03105 -0.00590 -0.01156
F23 0.02729 -0.01185 -0.00599
F24 -0.00068 0.00076 -0.00064
F25 -0.00016 -0.00003 0.00009
F26 -0.00409 -0.00079 0.00014
F27 -0.00627 -0.02355 -0.02782
F28 0.00042 0.00007 0.00000
F29 0.00044 -0.00280 -0.00340
F30 -0.00012 -0.00236 -0.00319
F31 0.00047 -0.00139 -0.00049
F32 0.00003 -0.00148 0.00062
F33 -0.00403 0.00820 -0.00705
F34 -0.00218 -0.00072 0.00026
F35 -0.00339 -0.00134 -0.00025
F36 -0.00035 0.00098 -0.00092
F37 0.00041 -0.00254 0.00122
F38 -0.01252 -0.00127 -0.00237
F39 0.00170 -0.00102 -0.00077
F40 0.00197 0.00972 -0.00302
Sb1 0.03393 -0.10838 0.01876
Ta1 -0.01210 -0.02491 -0.00041
Bi1 0.00352 -0.01206 -0.00742
Bi2 -0.11179 0.46048 0.03628
Bi3 0.03471 0.00847 -0.00559
Bi4 0.00237 0.00489 0.00361
Bi5 -0.00057 0.01038 0.00451
Bi6 -0.00059 -0.00270 -0.00170

Bi2 moved by -0.00148 -0.00222 0.01476; energy -123250.381017
F1 0.00139 -0.00100 0.01109
F2 0.00314 0.00014 -0.00288
F3 -0.00013 -0.00008 -0.00194
F4 0.01524 -0.14195 0.06845
F5 0.03088 0.11372 0.24170
F6 -0.00075 -0.00103 -0.00330
F7 0.00014 -0.00197 -0.00228
F8 0.00225 -0.00667 0.00332
F9 0.00218 0.00227 0.00461
F10 0.00101 0.00283 0.00460
F11 0.00056 -0.00020 0.00380
F12 0.00031 0.00077 0.00339
F13 0.00119 0.00284 -0.00012
F14 0.00199 -0.00382 -0.00269
F15 -0.00006 0.00546 0.00842
F16 -0.00440 0.00020 -0.00246
F17 -0.00205 -0.00083 -0.00220
F18 -0.00907 0.00145 0.00438
F19 -0.00036 0.00099 -0.00165
F20 0.00451 -0.00752 0.00456
F21 -0.00014 -0.00009 -0.00211
F22 -0.12878 -0.03806 0.06769
F23 -0.01522 0.00029 0.01506
F24 -0.00085 0.00278 -0.00281
F25 -0.00037 -0.00028 -0.00398
F26 0.00419 0.00152 0.00789
F27 0.08162 0.06440 0.23499
F28 -0.00044 -0.00125 -0.00333
F29 0.00138 0.00058 -0.01409
F30 -0.00031 0.00156 -0.01451
F31 0.00098 0.00070 -0.00697
F32 0.00041 0.00118 -0.00689
F33 -0.00163 0.00100 -0.00359
F34 0.00113 -0.00017 -0.00161
F35 0.00074 -0.00130 -0.00348
F36 -0.00017 -0.00057 -0.00379
F37 -0.00004 0.00172 -0.00553
F38 -0.00838 -0.00034 0.00316
F39 0.00137 0.00075 -0.00559
F40 0.00277 0.00308 -0.00016
Sb1 0.00904 -0.02710 -0.00522
Ta1 -0.00426 -0.00571 -0.02107
Bi1 -0.00365 0.00552 0.01478
Bi2 0.03189 0.02876 -0.65154
Bi3 -0.02460 -0.00130 -0.00505
Bi4 0.00682 -0.00089 0.01485
Bi5 -0.00245 -0.00406 0.05058
Bi6 0.00090 0.00174 0.01348

Bi2 moved by 0.00148 0.00222 -0.01476; energy -123250.381009
F1 -0.00199 0.00225 -0.01131
F2 -0.00303 -0.00027 0.00278
F3 0.00007 0.00016 0.00210
F4 -0.01450 0.13696 -0.06855
F5 -0.02797 -0.10427 -0.22782
F6 0.00097 0.00095 0.00345
F7 -0.00009 0.00197 0.00237
F8 -0.00227 0.00645 -0.00342
F9 -0.00224 -0.00204 -0.00455
F10 -0.00108 -0.00291 -0.00481
F11 -0.00047 -0.00010 -0.00354
F12 0.00055 -0.00070 -0.00364
F13 -0.00117 -0.00305 0.00007
F14 -0.00181 0.00385 0.00274
F15 -0.00005 -0.00563 -0.00869
F16 0.00451 -0.00031 0.00264
F17 0.00198 0.00072 0.00220
F18 0.00894 -0.00154 -0.00447
F19 0.00047 -0.00094 0.00169
F20 -0.00435 0.00743 -0.00449
F21 0.00009 0.00006 0.00208
F22 0.13360 0.03912 -0.06756
F23 0.01316 -0.00049 -0.01486
F24 0.00095 -0.00296 0.00279
F25 0.00048 0.00038 0.00413
F26 -0.00408 -0.00138 -0.00793
F27 -0.08913 -0.07072 -0.24979
F28 0.00056 0.00108 0.00336
F29 -0.00151 -0.00048 0.01455
F30 0.00015 -0.00143 0.01423
F31 -0.00102 -0.00082 0.00681
F32 -0.00020 -0.00121 0.00720
F33 0.00164 -0.00095 0.00348
F34 -0.00129 0.00001 0.00158
F35 -0.00077 0.00132 0.00361
F36 0.00017 0.00061 0.00366
F37 0.00007 -0.00196 0.00556
F38 0.00813 0.00043 -0.00321
F39 -0.00119 -0.00070 0.00556
F40 -0.00266 -0.00305 0.00027
Sb1 -0.00900 0.02716 0.00524
Ta1 0.00363 0.00608 0.02085
Bi1 0.00364 -0.00547 -0.01504
Bi2 -0.03093 -0.02888 0.65281
Bi3 0.02463 0.00150 0.00486
Bi4 -0.00689 0.00118 -0.01481
Bi5 0.00237 0.00417 -0.05064
Bi6 -0.00115 -0.00154 -0.01354

Bi3 moved by 0.01500 0.00000 0.00000; energy -123250.381965
F1 -0.00174 -0.01156 0.00362
F2 0.00268 -0.00044 -0.00097
F3 -0.00071 0.00035 0.00084
F4 -0.01226 0.00326 -0.00082
F5 -0.01176 -0.00159 -0.00265
F6 0.00013 0.00034 -0.00010
F7 -0.00080 -0.00136 -0.00009
F8 -0.00143 -0.00160 -0.00173
F9 0.00022 0.00371 0.00147
F10 -0.00018 0.00245 -0.00019
F11 -0.00156 0.01255 -0.00094
F12 0.00097 0.00310 -0.00055
F13 0.04869 -0.09425 0.02642
F14 -0.00157 -0.00483 -0.00414
F15 -0.00240 -0.00702 -0.00509
F16 0.00280 0.00087 0.00289
F17 0.00166 -0.00018 0.00044
F18 -0.00026 0.00014 -0.00056
F19 -0.00096 -0.00408 0.00127
F20 0.01111 0.00590 -0.00144
F21 0.00006 0.00293 -0.00020
F22 -0.01420 0.00134 -0.00382
F23 0.04789 0.01629 -0.01497
F24 0.00161 -0.00131 0.00067
F25 0.00240 0.00093 0.00422
F26 0.02416 0.01129 0.03989
F27 -0.00685 0.00001 0.00553
F28 0.00126 0.00309 0.00592
F29 -0.00114 0.00014 0.00095
F30 -0.00562 -0.00078 -0.00928
F31 -0.00591 -0.00116 0.00113
F32 -0.00133 0.00094 -0.00065
F33 0.00000 -0.00133 -0.00023
F34 0.00062 0.00036 -0.00025
F35 0.04090 0.03850 0.07824
F36 -0.00005 -0.00064 0.00031
F37 -0.00049 -0.00168 -0.00105
F38 0.28694 0.01823 -0.06794
F39 0.00386 0.00065 -0.00166
F40 0.00023 -0.00180 -0.00085
Sb1 0.00315 0.01765 0.00670
Ta1 0.00297 -0.03761 0.00529
Bi1 0.00224 0.01243 0.00282
Bi2 0.10610 0.00670 -0.01347
Bi3 -0.51948 0.01475 -0.05483
Bi4 -0.01004 -0.00357 -0.00367
Bi5 0.01167 0.00261 0.00850
Bi6 -0.00367 -0.00466 -0.00504

Bi3 moved by -0.01500 0.00000 0.00000; energy -123250.381887
F1 0.00149 0.01179 -0.00366
F2 -0.00255 0.00034 0.00086
F3 0.00067 -0.00025 -0.00068
F4 0.01222 -0.00338 0.00102
F5 0.01181 0.00169 0.00281
F6 0.00009 -0.00044 0.00028
F7 0.00083 0.00137 0.00016
F8 0.00143 0.00133 0.00176
F9 -0.00026 -0.00341 -0.00143
F10 0.00008 -0.00250 0.00000
F11 0.00168 -0.01260 0.00118
F12 -0.00019 -0.00308 0.00029
F13 -0.04966 0.09282 -0.02619
F14 0.00171 0.00484 0.00408
F15 0.00227 0.00690 0.00485
F16 -0.00270 -0.00094 -0.00266
F17 -0.00172 0.00005 -0.00044
F18 0.00028 -0.00020 0.00046
F19 0.00110 0.00415 -0.00128
F20 -0.01092 -0.00618 0.00156
F21 -0.00011 -0.00298 0.00016
F22 0.01440 -0.00148 0.00389
F23 -0.03977 -0.01408 0.01192
F24 -0.00153 0.00117 -0.00069
F25 -0.00235 -0.00084 -0.00412
F26 -0.02318 -0.01079 -0.03880
F27 0.00677 -0.00003 -0.00560
F28 -0.00116 -0.00334 -0.00600
F29 0.00105 0.00003 -0.00083
F30 0.00531 0.00084 0.00909
F31 0.00594 0.00104 -0.00131
F32 0.00155 -0.00099 0.00088
F33 0.00004 0.00141 0.00026
F34 -0.00077 -0.00051 0.00022
F35 -0.04204 -0.03820 -0.07765
F36 0.00006 0.00069 -0.00045
F37 0.00049 0.00155 0.00104
F38 -0.31148 -0.01995 0.07484
F39 -0.00374 -0.00061 0.00162
F40 -0.00021 0.00178 0.00102
Sb1 -0.00307 -0.01736 -0.00714
Ta1 -0.00348 0.03743 -0.00536
Bi1 -0.00226 -0.01254 -0.00290
Bi2 -0.10545 -0.00648 0.01332
Bi3 0.53558 -0.01422 0.04918
Bi4 0.01003 0.00384 0.00371
Bi5 -0.01178 -0.00248 -0.00833
Bi6 0.00344 0.00487 0.00502

Bi3 moved by -0.00577 0.01385 0.00000; energy -123250.381901
F1 0.00038 -0.00068 -0.00046
F2 -0.00151 -0.00117 -0.00104
F3 0.00151 -0.00081 -0.00086
F4 0.00320 0.00122 -0.00041
F5 0.00342 0.00126 0.00051
F6 0.00063 -0.00093 0.00126
F7 -0.00328 -0.00255 0.00141
F8 -0.00185 -0.00044 -0.00096
F9 0.00171 -0.01178 -0.00415
F10 0.00246 -0.00652 0.00586
F11 0.00729 -0.02734 0.00355
F12 0.00979 -0.00825 -0.00176
F13 -0.09617 0.26981 -0.07124
F14 -0.00363 -0.00336 -0.00388
F15 -0.00569 -0.00486 -0.00529
F16 -0.00012 0.00270 0.00255
F17 0.00025 0.00055 -0.00023
F18 -0.00999 -0.00623 0.00354
F19 -0.00088 -0.00125 -0.00003
F20 -0.00496 0.05831 -0.01715
F21 0.00114 -0.00601 0.00122
F22 0.00862 0.00183 0.00139
F23 0.00019 0.01005 -0.00087
F24 -0.00089 0.00400 -0.00182
F25 0.00004 0.00260 0.00435
F26 0.00126 0.03044 0.04796
F27 0.00238 0.00068 -0.00047
F28 0.00135 -0.00575 -0.00977
F29 0.00031 0.00024 -0.00005
F30 0.00233 0.00225 0.00570
F31 0.00269 0.00114 -0.00026
F32 0.00064 -0.00055 0.00087
F33 -0.00120 -0.00050 -0.00026
F34 -0.00088 0.00142 0.00037
F35 0.01976 0.05383 0.07856
F36 -0.00059 -0.00032 0.00029
F37 -0.00135 0.00216 -0.00089
F38 -0.10290 0.00788 0.02410
F39 -0.00158 0.00099 0.00067
F40 -0.00059 -0.00173 -0.00169
Sb1 0.01488 0.00981 0.00705
Ta1 -0.03542 0.11481 -0.02045
Bi1 0.01074 0.00727 0.00269
Bi2 -0.03141 -0.00705 0.00428
Bi3 0.21303 -0.48358 -0.05440
Bi4 0.00016 -0.01051 -0.00355
Bi5 -0.00312 -0.00492 -0.00503
Bi6 -0.00225 0.01190 0.00875

Bi3 moved by 0.00577 -0.01385 0.00000; energy -123250.381819
F1 -0.00064 0.00106 0.00036
F2 0.00154 0.00105 0.00093
F3 -0.00153 0.00092 0.00100
F4 -0.00329 -0.00135 0.00054
F5 -0.00336 -0.00114 -0.00042
F6 -0.00041 0.00083 -0.00107
F7 0.00340 0.00261 -0.00137
F8 0.00185 0.00007 0.00096
F9 -0.00181 0.01199 0.00420
F10 -0.00254 0.00645 -0.00593
F11 -0.00732 0.02731 -0.00322
F12 -0.00902 0.00830 0.00156
F13 0.10413 -0.29285 0.07860
F14 0.00371 0.00343 0.00383
F15 0.00566 0.00468 0.00505
F16 0.00016 -0.00273 -0.00233
F17 -0.00031 -0.00070 0.00023
F18 0.00981 0.00611 -0.00357
F19 0.00101 0.00124 0.00005
F20 0.00392 -0.04901 0.01380
F21 -0.00122 0.00598 -0.00134
F22 -0.00848 -0.00181 -0.00144
F23 -0.00086 -0.01025 0.00097
F24 0.00095 -0.00406 0.00178
F25 0.00008 -0.00255 -0.00427
F26 -0.00125 -0.02937 -0.04723
F27 -0.00241 -0.00069 0.00040
F28 -0.00118 0.00549 0.00952
F29 -0.00040 -0.00006 0.00018
F30 -0.00261 -0.00225 -0.00573
F31 -0.00269 -0.00125 0.00015
F32 -0.00041 0.00046 -0.00062
F33 0.00124 0.00059 0.00031
F34 0.00076 -0.00156 -0.00040
F35 -0.01906 -0.05472 -0.07789
F36 0.00061 0.00035 -0.00042
F37 0.00134 -0.00220 0.00088
F38 0.10211 -0.00917 -0.02396
F39 0.00162 -0.00097 -0.00067
F40 0.00069 0.00174 0.00189
Sb1 -0.01482 -0.00951 -0.00749
Ta1 0.03497 -0.11433 0.01987
Bi1 -0.01077 -0.00737 -0.00277
Bi2 0.03133 0.00700 -0.00391
Bi3 -0.21959 0.49825 0.04894
Bi4 -0.00015 0.01077 0.00360
Bi5 0.00306 0.00504 0.00501
Bi6 0.00206 -0.01174 -0.00858

Bi3 moved by -0.00148 -0.00222 0.01476; energy -123250.381263
F1 -0.00017 0.00469 -0.00136
F2 -0.00171 -0.00235 -0.00103
F3 0.00099 0.00006 -0.00220
F4 0.00380 -0.00202 0.00293
F5 0.00393 0.00166 0.00666
F6 -0.00031 -0.00032 -0.00376
F7 0.00138 0.00171 0.00026
F8 -0.00174 -0.00277 -0.00141
F9 0.00110 0.00553 0.00870
F10 -0.00083 0.00219 -0.00313
F11 0.00113 -0.00126 0.00163
F12 -0.00481 0.00238 0.00300
F13 0.03253 -0.09751 0.04457
F14 -0.00092 -0.00111 0.00461
F15 -0.00027 -0.00053 0.00507
F16 0.00051 0.00084 -0.01215
F17 -0.00038 0.00137 -0.00728
F18 0.00342 0.00183 -0.00121
F19 0.00097 0.00185 0.00020
F20 0.00048 -0.02956 0.02428
F21 -0.00040 0.00104 -0.00165
F22 -0.00525 -0.00078 0.00257
F23 -0.02200 -0.00946 0.02016
F24 0.00042 0.00060 -0.00573
F25 0.00067 0.00121 -0.01869
F26 0.03745 0.06437 0.26533
F27 0.00118 -0.00029 -0.00364
F28 0.00240 -0.00434 -0.00321
F29 -0.00001 -0.00032 -0.00373
F30 -0.00477 0.00040 -0.00300
F31 0.00129 -0.00003 -0.00156
F32 -0.00019 0.00088 -0.00221
F33 -0.00066 -0.00085 -0.00400
F34 0.00126 0.00033 -0.00718
F35 0.06637 0.09979 0.21698
F36 -0.00010 -0.00014 -0.00277
F37 -0.00145 -0.00233 -0.00090
F38 -0.09845 -0.00857 0.04230
F39 0.00032 0.00071 -0.00576
F40 -0.00169 -0.00264 -0.00140
Sb1 0.00335 0.00469 0.00367
Ta1 0.01021 -0.03095 -0.00671
Bi1 0.00113 0.00113 -0.00136
Bi2 -0.02869 -0.00100 -0.00502
Bi3 -0.00252 -0.00138 -0.62463
Bi4 -0.00171 -0.00331 0.05420
Bi5 0.00540 -0.00054 0.01456
Bi6 -0.00275 0.00518 0.01496

Bi3 moved by 0.00148 0.00222 -0.01476; energy -123250.381210
F1 -0.00009 -0.00436 0.00123
F2 0.00176 0.00220 0.00095
F3 -0.00102 0.00004 0.00238
F4 -0.00387 0.00192 -0.00282
F5 -0.00392 -0.00153 -0.00654
F6 0.00051 0.00021 0.00392
F7 -0.00132 -0.00167 -0.00015
F8 0.00177 0.00249 0.00137
F9 -0.00116 -0.00529 -0.00869
F10 0.00076 -0.00233 0.00283
F11 -0.00104 0.00115 -0.00148
F12 0.00565 -0.00234 -0.00328
F13 -0.03159 0.09550 -0.04569
F14 0.00105 0.00119 -0.00455
F15 0.00014 0.00030 -0.00545
F16 -0.00051 -0.00098 0.01260
F17 0.00026 -0.00145 0.00732
F18 -0.00345 -0.00192 0.00108
F19 -0.00082 -0.00183 -0.00015
F20 -0.00069 0.03142 -0.02441
F21 0.00032 -0.00106 0.00163
F22 0.00535 0.00074 -0.00273
F23 0.02320 0.00969 -0.02033
F24 -0.00028 -0.00093 0.00572
F25 -0.00051 -0.00102 0.01831
F26 -0.04139 -0.07112 -0.28450
F27 -0.00128 0.00028 0.00349
F28 -0.00222 0.00410 0.00324
F29 -0.00008 0.00048 0.00383
F30 0.00447 -0.00032 0.00309
F31 -0.00124 -0.00009 0.00147
F32 0.00041 -0.00096 0.00248
F33 0.00069 0.00091 0.00399
F34 -0.00132 -0.00051 0.00720
F35 -0.06109 -0.09180 -0.20522
F36 0.00013 0.00021 0.00268
F37 0.00143 0.00221 0.00093
F38 0.09653 0.00878 -0.04352
F39 -0.00048 -0.00070 0.00575
F40 0.00177 0.00268 0.00153
Sb1 -0.00334 -0.00447 -0.00375
Ta1 -0.01085 0.03111 0.00691
Bi1 -0.00114 -0.00124 0.00099
Bi2 0.02895 0.00094 0.00560
Bi3 0.00048 -0.00013 0.63461
Bi4 0.00181 0.00372 -0.05416
Bi5 -0.00533 0.00066 -0.01467
Bi6 0.00248 -0.00485 -0.01507

Bi4 moved by 0.01500 0.00000 0.00000; energy -123250.381918
F1 -0.00062 -0.00146 -0.00113
F2 -0.00092 0.00042 -0.00020
F3 0.00005 0.00371 -0.00037
F4 -0.00151 0.00098 -0.00080
F5 -0.00103 0.00023 0.00099
F6 0.00005 0.00353 0.00068
F7 0.00070 -0.00153 -0.00091
F8 -0.00102 -0.00419 0.00092
F9 0.00133 0.00093 0.00221
F10 0.00168 0.00561 0.00867
F11 -0.00007 0.00310 -0.00062
F12 -0.00006 0.00020 0.00023
F13 0.00175 -0.00027 0.00038
F14 0.00018 -0.00093 -0.00009
F15 -0.00019 -0.00101 -0.00039
F16 0.04447 0.04021 0.08257
F17 0.04729 -0.09248 0.02562
F18 0.00204 -0.00074 -0.00094
F19 -0.00125 -0.00090 -0.00163
F20 0.00145 -0.00043 0.00057
F21 -0.00158 0.00866 0.00145
F22 -0.00592 -0.00110 0.00095
F23 0.00363 0.00052 -0.00180
F24 0.00902 0.00381 -0.00081
F25 0.02531 0.01240 0.04406
F26 0.00253 0.00111 0.00407
F27 -0.00539 -0.00116 -0.00895
F28 -0.00010 0.00242 -0.00037
F29 -0.01183 -0.00156 -0.00253
F30 -0.00692 -0.00019 0.00538
F31 -0.01443 0.00126 -0.00379
F32 -0.01182 0.00314 -0.00065
F33 -0.00136 -0.00493 -0.00389
F34 0.28568 0.01555 -0.07348
F35 0.00256 0.00080 0.00241
F36 -0.00260 -0.00688 -0.00560
F37 -0.00207 -0.01237 0.00425
F38 0.00054 0.00055 -0.00031
F39 0.05436 0.01791 -0.01792
F40 -0.00094 -0.00155 -0.00011
Sb1 0.00260 0.01274 0.00431
Ta1 -0.00471 -0.00764 -0.00917
Bi1 0.00341 0.01675 0.00698
Bi2 0.01227 0.00258 0.00880
Bi3 -0.01016 -0.00399 -0.00326
Bi4 -0.52598 0.01034 -0.05538
Bi5 0.10472 0.00769 -0.01422
Bi6 0.00476 -0.03179 0.00385

Bi4 moved by -0.01500 0.00000 0.00000; energy -123250.381840
F1 0.00040 0.00165 0.00106
F2 0.00113 -0.00051 0.00006
F3 -0.00014 -0.00364 0.00053
F4 0.00143 -0.00101 0.00090
F5 0.00102 -0.00016 -0.00095
F6 0.00019 -0.00355 -0.00046
F7 -0.00067 0.00151 0.00099
F8 0.00104 0.00393 -0.00095
F9 -0.00141 -0.00070 -0.00223
F10 -0.00180 -0.00576 -0.00888
F11 0.00019 -0.00338 0.00089
F12 0.00089 -0.00015 -0.00050
F13 -0.00172 0.00011 -0.00051
F14 -0.00004 0.00100 0.00009
F15 0.00006 0.00080 0.00005
F16 -0.04543 -0.03979 -0.08139
F17 -0.04834 0.09112 -0.02527
F18 -0.00208 0.00067 0.00086
F19 0.00136 0.00095 0.00168
F20 -0.00128 0.00029 -0.00050
F21 0.00153 -0.00857 -0.00145
F22 0.00596 0.00104 -0.00110
F23 -0.00418 -0.00063 0.00185
F24 -0.00896 -0.00408 0.00085
F25 -0.02435 -0.01207 -0.04313
F26 -0.00243 -0.00091 -0.00409
F27 0.00523 0.00116 0.00872
F28 0.00021 -0.00256 0.00031
F29 0.01179 0.00175 0.00278
F30 0.00670 0.00023 -0.00540
F31 0.01462 -0.00148 0.00384
F32 0.01210 -0.00328 0.00098
F33 0.00142 0.00497 0.00387
F34 -0.30985 -0.01733 0.08107
F35 -0.00257 -0.00081 -0.00242
F36 0.00262 0.00707 0.00560
F37 0.00202 0.01228 -0.00423
F38 -0.00070 -0.00045 0.00015
F39 -0.04522 -0.01543 0.01455
F40 0.00097 0.00155 0.00028
Sb1 -0.00259 -0.01251 -0.00453
Ta1 0.00414 0.00802 0.00899
Bi1 -0.00337 -0.01679 -0.00727
Bi2 -0.01198 -0.00250 -0.00834
Bi3 0.00991 0.00405 0.00354
Bi4 0.54153 -0.01014 0.04907
Bi5 -0.10452 -0.00742 0.01378
Bi6 -0.00493 0.03155 -0.00377

Bi4 moved by -0.00577 0.01385 0.00000; energy -123250.381988
F1 -0.00165 0.00218 -0.00110
F2 -0.01074 -0.00670 0.00424
F3 0.00755 -0.00988 -0.00059
F4 0.00050 -0.00059 0.00082
F5 0.00036 0.00018 -0.00010
F6 0.00326 -0.01155 -0.00258
F7 -0.00032 -0.00165 -0.00160
F8 -0.00100 -0.00163 -0.00032
F9 -0.00170 -0.00130 -0.00313
F10 0.00164 -0.00803 -0.01490
F11 0.00190 -0.00761 0.00250
F12 0.00225 -0.00039 -0.00083
F13 0.00029 0.00060 -0.00020
F14 -0.00090 -0.00019 -0.00006
F15 -0.00088 -0.00055 -0.00037
F16 0.02018 0.04996 0.07349
F17 -0.09450 0.26715 -0.06986
F18 -0.00152 -0.00113 -0.00117
F19 -0.00161 -0.00005 -0.00093
F20 -0.00042 0.00278 -0.00136
F21 0.00657 -0.01252 -0.00365
F22 0.00276 0.00123 -0.00020
F23 -0.00178 0.00101 0.00068
F24 -0.00387 0.05830 -0.01716
F25 0.00171 0.02762 0.04255
F26 -0.00009 0.00276 0.00414
F27 0.00214 0.00242 0.00530
F28 0.00261 -0.00626 0.00543
F29 0.00337 0.00143 0.00069
F30 0.00236 0.00082 -0.00034
F31 0.00888 0.00189 0.00150
F32 0.00340 0.00138 -0.00023
F33 -0.00411 -0.00321 -0.00419
F34 -0.10411 0.00769 0.02664
F35 -0.00025 0.00273 0.00274
F36 -0.00538 -0.00501 -0.00556
F37 0.00084 -0.00074 -0.00014
F38 -0.00101 0.00150 0.00048
F39 -0.00006 0.00978 -0.00056
F40 -0.00347 -0.00248 0.00094
Sb1 0.01089 0.00706 0.00472
Ta1 -0.00208 0.01674 0.01567
Bi1 0.01444 0.00969 0.00700
Bi2 -0.00313 -0.00514 -0.00463
Bi3 0.00033 -0.01050 -0.00402
Bi4 0.21176 -0.47156 -0.04880
Bi5 -0.03186 -0.00774 0.00365
Bi6 -0.03361 0.09958 -0.01464

Bi4 moved by 0.00577 -0.01385 0.00000; energy -123250.381906
F1 0.00142 -0.00189 0.00103
F2 0.01082 0.00655 -0.00433
F3 -0.00766 0.01001 0.00084
F4 -0.00058 0.00052 -0.00071
F5 -0.00036 -0.00010 0.00014
F6 -0.00306 0.01150 0.00287
F7 0.00041 0.00166 0.00171
F8 0.00102 0.00130 0.00031
F9 0.00159 0.00152 0.00307
F10 -0.00167 0.00784 0.01446
F11 -0.00181 0.00736 -0.00228
F12 -0.00137 0.00045 0.00055
F13 -0.00026 -0.00078 0.00007
F14 0.00103 0.00027 0.00007
F15 0.00076 0.00033 0.00003
F16 -0.01950 -0.05097 -0.07290
F17 0.10223 -0.29008 0.07713
F18 0.00140 0.00104 0.00109
F19 0.00173 0.00001 0.00094
F20 0.00057 -0.00285 0.00140
F21 -0.00679 0.01259 0.00377
F22 -0.00274 -0.00127 0.00012
F23 0.00116 -0.00113 -0.00061
F24 0.00277 -0.04899 0.01381
F25 -0.00168 -0.02666 -0.04155
F26 0.00027 -0.00261 -0.00415
F27 -0.00228 -0.00248 -0.00539
F28 -0.00250 0.00607 -0.00550
F29 -0.00339 -0.00121 -0.00052
F30 -0.00254 -0.00077 0.00034
F31 -0.00874 -0.00193 -0.00157
F32 -0.00318 -0.00152 0.00048
F33 0.00410 0.00329 0.00416
F34 0.10330 -0.00924 -0.02631
F35 0.00019 -0.00270 -0.00275
F36 0.00553 0.00511 0.00556
F37 -0.00087 0.00078 0.00010
F38 0.00087 -0.00139 -0.00064
F39 0.00000 -0.00981 0.00062
F40 0.00359 0.00252 -0.00081
Sb1 -0.01087 -0.00683 -0.00493
Ta1 0.00155 -0.01639 -0.01556
Bi1 -0.01443 -0.00970 -0.00730
Bi2 0.00347 0.00521 0.00489
Bi3 -0.00056 0.01054 0.00428
Bi4 -0.21781 0.48626 0.04331
Bi5 0.03137 0.00773 -0.00357
Bi6 0.03343 -0.09907 0.01419

Bi4 moved by -0.00148 -0.00222 0.01476; energy -123250.381331
F1 -0.00160 -0.00234 -0.00100
F2 0.00437 0.00185 -0.00155
F3 -0.00315 0.00273 0.00289
F4 -0.00037 0.00101 -0.00234
F5 -0.00002 -0.00054 -0.00372
F6 -0.00019 0.00419 0.00683
F7 -0.00157 -0.00277 -0.00157
F8 0.00091 0.00153 0.00026
F9 -0.00228 -0.00132 -0.00713
F10 0.00236 -0.00762 -0.00660
F11 -0.00058 0.00135 -0.00143
F12 0.00279 0.00027 -0.00244
F13 -0.00037 0.00162 -0.00731
F14 -0.00063 -0.00110 -0.00402
F15 -0.00025 -0.00036 -0.00317
F16 0.06970 0.09585 0.21162
F17 0.03118 -0.09465 0.04378
F18 -0.00139 -0.00225 -0.00092
F19 -0.00180 -0.00256 -0.00159
F20 0.00042 0.00079 -0.00596
F21 0.00127 -0.00518 0.00258
F22 0.00125 -0.00010 -0.00141
F23 -0.00049 0.00040 -0.00560
F24 0.00004 -0.02797 0.02139
F25 0.04112 0.06016 0.25755
F26 0.00091 0.00096 -0.01919
F27 -0.00464 0.00039 -0.00305
F28 -0.00070 0.00070 -0.00378
F29 0.00390 0.00154 0.00694
F30 0.00089 -0.00027 -0.00379
F31 -0.00542 -0.00080 0.00257
F32 0.00376 -0.00196 0.00294
F33 -0.00091 -0.00154 0.00467
F34 -0.10405 -0.00798 0.04548
F35 0.00045 0.00076 -0.01170
F36 -0.00068 -0.00100 0.00512
F37 0.00011 0.00476 -0.00150
F38 0.00151 0.00037 -0.00713
F39 -0.02551 -0.01047 0.02204
F40 0.00120 0.00150 0.00040
Sb1 0.00173 0.00299 -0.00095
Ta1 -0.00216 0.00757 0.02143
Bi1 0.00434 0.00658 0.00531
Bi2 0.00615 -0.00036 0.01492
Bi3 -0.00216 -0.00288 0.05438
Bi4 -0.00118 0.00328 -0.61449
Bi5 -0.02836 -0.00093 -0.00491
Bi6 0.01000 -0.02614 -0.00486

Bi4 moved by 0.00148 0.00222 -0.01476; energy -123250.381283
F1 0.00136 0.00254 0.00097
F2 -0.00420 -0.00197 0.00138
F3 0.00308 -0.00263 -0.00274
F4 0.00029 -0.00106 0.00247
F5 0.00000 0.00060 0.00373
F6 0.00045 -0.00425 -0.00659
F7 0.00165 0.00282 0.00161
F8 -0.00088 -0.00182 -0.00023
F9 0.00219 0.00153 0.00710
F10 -0.00238 0.00746 0.00650
F11 0.00067 -0.00161 0.00171
F12 -0.00193 -0.00021 0.00218
F13 0.00034 -0.00172 0.00721
F14 0.00075 0.00115 0.00399
F15 0.00014 0.00018 0.00288
F16 -0.06408 -0.08824 -0.19996
F17 -0.03039 0.09280 -0.04479
F18 0.00128 0.00214 0.00088
F19 0.00196 0.00261 0.00158
F20 -0.00019 -0.00112 0.00602
F21 -0.00137 0.00521 -0.00269
F22 -0.00119 0.00005 0.00135
F23 -0.00034 -0.00054 0.00567
F24 -0.00034 0.02976 -0.02162
F25 -0.04549 -0.06662 -0.27606
F26 -0.00069 -0.00069 0.01869
F27 0.00448 -0.00037 0.00308
F28 0.00083 -0.00090 0.00364
F29 -0.00397 -0.00132 -0.00675
F30 -0.00114 0.00033 0.00371
F31 0.00552 0.00068 -0.00276
F32 -0.00352 0.00184 -0.00270
F33 0.00096 0.00162 -0.00458
F34 0.10177 0.00793 -0.04650
F35 -0.00055 -0.00083 0.01191
F36 0.00069 0.00104 -0.00530
F37 -0.00016 -0.00477 0.00144
F38 -0.00157 -0.00030 0.00700
F39 0.02750 0.01088 -0.02228
F40 -0.00113 -0.00147 -0.00020
Sb1 -0.00171 -0.00275 0.00045
Ta1 0.00154 -0.00705 -0.02171
Bi1 -0.00440 -0.00672 -0.00525
Bi2 -0.00567 0.00043 -0.01475
Bi3 0.00201 0.00309 -0.05407
Bi4 -0.00018 -0.00479 0.62401
Bi5 0.02821 0.00093 0.00520
Bi6 -0.01031 0.02621 0.00516

Bi5 moved by 0.01500 0.00000 0.00000; energy -123250.382289
F1 0.00150 -0.00084 0.00066
F2 0.00072 0.00248 -0.00061
F3 -0.00613 -0.00886 -0.00051
F4 0.00140 -0.00005 0.00036
F5 0.00202 0.00091 0.00279
F6 0.00001 -0.00010 0.00007
F7 0.00041 0.00133 -0.00044
F8 -0.00005 0.00200 -0.00016
F9 -0.00021 -0.00022 -0.00051
F10 -0.00118 -0.00092 -0.00242
F11 0.00019 -0.00115 0.00023
F12 -0.00020 -0.00044 -0.00004
F13 -0.00100 -0.00047 -0.00130
F14 -0.00002 0.00348 -0.00013
F15 -0.00003 0.00027 0.00022
F16 -0.00736 0.00020 0.00561
F17 -0.00623 -0.00411 0.00223
F18 -0.00092 0.00039 0.00070
F19 -0.00351 0.01107 0.00203
F20 -0.00122 0.00120 -0.00062
F21 0.00072 -0.00953 0.00134
F22 0.00123 0.00059 -0.00049
F23 0.00199 0.00043 -0.00102
F24 -0.01146 0.00804 -0.00300
F25 -0.01265 -0.00141 -0.00323
F26 -0.00100 0.00003 0.00077
F27 0.00274 0.00077 0.00324
F28 -0.00345 -0.00429 -0.00069
F29 0.01735 0.01165 0.02251
F30 0.05386 0.02842 0.09932
F31 0.27365 0.07058 -0.09934
F32 0.01777 -0.03132 0.01193
F33 0.00170 0.00312 0.00443
F34 -0.02031 0.00303 -0.00516
F35 -0.00421 -0.00104 -0.00629
F36 -0.00071 0.00422 0.00007
F37 0.02017 -0.02021 0.00491
F38 -0.00544 -0.00020 0.00119
F39 0.04405 -0.00475 -0.00645
F40 0.00123 -0.00022 -0.00001
Sb1 -0.00365 -0.00416 -0.00474
Ta1 0.00251 0.00221 0.00238
Bi1 0.00502 -0.03404 0.00581
Bi2 -0.00949 -0.00342 -0.00385
Bi3 0.01166 0.00157 0.00686
Bi4 0.10449 0.00941 -0.01667
Bi5 -0.48050 -0.05314 -0.02207
Bi6 0.01445 0.01756 0.00011

Bi5 moved by -0.01500 0.00000 0.00000; energy -123250.382333
F1 -0.00178 0.00110 -0.00071
F2 -0.00077 -0.00267 0.00053
F3 0.00606 0.00882 0.00066
F4 -0.00146 0.00000 -0.00026
F5 -0.00200 -0.00085 -0.00273
F6 0.00017 -0.00003 0.00009
F7 -0.00029 -0.00127 0.00050
F8 0.00007 -0.00232 0.00015
F9 0.00012 0.00042 0.00047
F10 0.00112 0.00082 0.00224
F11 -0.00009 0.00087 0.00004
F12 0.00105 0.00049 -0.00022
F13 0.00098 0.00034 0.00121
F14 0.00012 -0.00339 0.00008
F15 -0.00009 -0.00047 -0.00053
F16 0.00741 -0.00025 -0.00533
F17 0.00615 0.00396 -0.00222
F18 0.00083 -0.00050 -0.00078
F19 0.00365 -0.01085 -0.00194
F20 0.00141 -0.00142 0.00071
F21 -0.00083 0.00960 -0.00138
F22 -0.00119 -0.00065 0.00044
F23 -0.00274 -0.00055 0.00109
F24 0.01155 -0.00825 0.00296
F25 0.01268 0.00151 0.00326
F26 0.00115 0.00016 -0.00075
F27 -0.00285 -0.00077 -0.00325
F28 0.00358 0.00410 0.00070
F29 -0.01817 -0.01210 -0.02382
F30 -0.05323 -0.02877 -0.10097
F31 -0.25423 -0.06436 0.09044
F32 -0.01840 0.03271 -0.01219
F33 -0.00172 -0.00308 -0.00447
F34 0.01982 -0.00308 0.00492
F35 0.00421 0.00104 0.00643
F36 0.00075 -0.00408 -0.00013
F37 -0.02005 0.02093 -0.00517
F38 0.00531 0.00029 -0.00127
F39 -0.05348 0.00414 0.00910
F40 -0.00118 0.00026 0.00019
Sb1 0.00378 0.00440 0.00444
Ta1 -0.00313 -0.00176 -0.00255
Bi1 -0.00495 0.03358 -0.00587
Bi2 0.00988 0.00347 0.00403
Bi3 -0.01179 -0.00150 -0.00686
Bi4 -0.10476 -0.00927 0.01699
Bi5 0.47173 0.04642 0.03186
Bi6 -0.01453 -0.01711 -0.00018

Bi5 moved by -0.00577 0.01385 0.00000; energy -123250.382301
F1 -0.00064 0.00237 -0.00123
F2 0.01206 -0.00747 -0.00292
F3 -0.00929 -0.00290 0.00148
F4 0.00010 0.00123 -0.00032
F5 -0.00039 0.00279 0.00326
F6 -0.00239 -0.00494 -0.00067
F7 -0.00127 -0.00717 0.00229
F8 0.00174 -0.00540 0.00120
F9 -0.00040 -0.00127 -0.00227
F10 -0.00025 -0.00029 -0.00057
F11 -0.00015 -0.00094 0.00025
F12 -0.00057 -0.00021 -0.00001
F13 -0.00071 0.00071 -0.00019
F14 0.00326 -0.00653 0.00564
F15 0.00039 -0.00134 0.00005
F16 0.00326 0.00131 0.00016
F17 0.00107 0.00067 -0.00046
F18 0.00172 -0.00091 -0.00091
F19 0.01031 -0.01699 -0.00482
F20 0.00079 -0.00081 0.00068
F21 -0.00578 -0.00898 -0.00059
F22 -0.00050 0.00140 0.00035
F23 -0.00212 0.00103 0.00071
F24 0.00214 0.00192 -0.00057
F25 0.00405 0.00087 0.00006
F26 0.00031 0.00017 0.00001
F27 0.00000 0.00236 0.00289
F28 0.00006 -0.00011 0.00005
F29 0.00687 0.06059 0.10205
F30 0.00326 0.02109 0.02201
F31 -0.03693 0.00469 0.01235
F32 -0.03885 0.26157 -0.08909
F33 0.00110 -0.00424 -0.00666
F34 0.01163 0.00076 0.00194
F35 0.00180 0.00286 0.00421
F36 0.00341 -0.01239 -0.00311
F37 -0.02573 0.05073 -0.00912
F38 0.00195 0.00066 -0.00029
F39 -0.02582 0.01034 0.00519
F40 0.00007 -0.00116 -0.00132
Sb1 -0.00313 0.01156 0.00784
Ta1 0.00048 0.00359 0.00222
Bi1 -0.03151 0.09997 -0.01790
Bi2 0.00087 -0.01029 -0.00426
Bi3 -0.00223 -0.00457 -0.00348
Bi4 -0.03304 -0.00822 0.00550
Bi5 0.13866 -0.45792 -0.03162
Bi6 0.01025 0.01987 -0.00003

Bi5 moved by 0.00577 -0.01385 0.00000; energy -123250.382256
F1 0.00036 -0.00205 0.00116
F2 -0.01193 0.00736 0.00283
F3 0.00912 0.00300 -0.00131
F4 -0.00015 -0.00130 0.00042
F5 0.00037 -0.00268 -0.00321
F6 0.00262 0.00486 0.00083
F7 0.00136 0.00719 -0.00220
F8 -0.00173 0.00509 -0.00125
F9 0.00036 0.00150 0.00230
F10 0.00019 0.00024 0.00046
F11 0.00026 0.00065 0.00001
F12 0.00142 0.00027 -0.00025
F13 0.00069 -0.00087 0.00007
F14 -0.00315 0.00659 -0.00569
F15 -0.00052 0.00114 -0.00036
F16 -0.00324 -0.00137 0.00012
F17 -0.00116 -0.00087 0.00049
F18 -0.00175 0.00082 0.00081
F19 -0.01041 0.01731 0.00508
F20 -0.00060 0.00065 -0.00061
F21 0.00583 0.00901 0.00057
F22 0.00053 -0.00147 -0.00040
F23 0.00143 -0.00113 -0.00066
F24 -0.00205 -0.00193 0.00052
F25 -0.00402 -0.00084 0.00002
F26 -0.00016 0.00001 0.00002
F27 -0.00003 -0.00238 -0.00292
F28 0.00009 -0.00002 -0.00004
F29 -0.00624 -0.06105 -0.10022
F30 -0.00317 -0.02014 -0.02052
F31 0.03526 -0.00458 -0.01194
F32 0.04073 -0.28221 0.09801
F33 -0.00105 0.00428 0.00654
F34 -0.01194 -0.00101 -0.00201
F35 -0.00183 -0.00281 -0.00417
F36 -0.00343 0.01250 0.00310
F37 0.02254 -0.04164 0.00641
F38 -0.00205 -0.00058 0.00015
F39 0.02517 -0.01074 -0.00495
F40 -0.00004 0.00119 0.00147
Sb1 0.00323 -0.01136 -0.00797
Ta1 -0.00116 -0.00324 -0.00251
Bi1 0.03156 -0.09969 0.01735
Bi2 -0.00051 0.01030 0.00453
Bi3 0.00208 0.00461 0.00366
Bi4 0.03347 0.00863 -0.00565
Bi5 -0.13577 0.46874 0.02187
Bi6 -0.01066 -0.01993 -0.00001

Bi5 moved by -0.00148 -0.00222 0.01476; energy -123250.380945
F1 0.00009 0.00124 -0.00538
F2 -0.00864 0.00101 0.00444
F3 0.00034 0.00126 0.00429
F4 0.00032 0.00146 -0.00692
F5 0.00128 0.00046 -0.01277
F6 0.00100 0.00148 0.00247
F7 0.00243 0.00225 0.00006
F8 -0.00032 0.00061 -0.00200
F9 -0.00226 -0.00172 -0.00564
F10 -0.00086 -0.00276 -0.00578
F11 -0.00005 0.00042 -0.00169
F12 0.00089 0.00005 -0.00187
F13 -0.00208 -0.00063 -0.00221
F14 -0.00145 0.00037 -0.00340
F15 -0.00014 -0.00075 -0.00464
F16 0.00096 -0.00117 -0.00330
F17 0.00114 0.00309 0.00003
F18 0.00288 0.00007 -0.00294
F19 0.00294 -0.00726 0.00309
F20 -0.00085 0.00271 -0.00276
F21 0.00089 0.00067 0.00416
F22 0.00099 0.00080 -0.00702
F23 0.00134 0.00070 -0.00570
F24 0.00445 -0.00769 0.00453
F25 0.00445 0.00162 0.00785
F26 -0.00025 -0.00010 -0.00397
F27 -0.00012 0.00135 -0.01376
F28 0.00113 0.00135 0.00230
F29 0.02576 0.10746 0.25292
F30 0.08008 0.05711 0.23527
F31 -0.12557 -0.03556 0.06492
F32 0.01649 -0.13283 0.06314
F33 0.00191 -0.00390 -0.00275
F34 -0.00813 -0.00017 0.00322
F35 -0.00405 0.00030 -0.00226
F36 -0.00012 0.00483 0.00736
F37 0.00468 -0.01044 0.01390
F38 0.00100 0.00010 -0.00170
F39 -0.01143 0.00043 0.01373
F40 0.00035 -0.00226 -0.00235
Sb1 -0.00395 0.00647 0.01596
Ta1 0.00177 0.00311 0.01785
Bi1 0.00803 -0.02381 -0.00473
Bi2 -0.00313 -0.00455 0.05057
Bi3 0.00658 -0.00137 0.01476
Bi4 -0.02512 -0.00184 -0.00511
Bi5 0.02815 0.04156 -0.65976
Bi6 -0.00395 -0.00546 -0.01645

Bi5 moved by 0.00148 0.00222 -0.01476; energy -123250.380945
F1 -0.00028 -0.00115 0.00533
F2 0.00864 -0.00117 -0.00455
F3 -0.00037 -0.00116 -0.00410
F4 -0.00042 -0.00147 0.00709
F5 -0.00132 -0.00046 0.01309
F6 -0.00077 -0.00157 -0.00222
F7 -0.00232 -0.00222 -0.00004
F8 0.00031 -0.00087 0.00202
F9 0.00218 0.00196 0.00561
F10 0.00077 0.00268 0.00567
F11 0.00016 -0.00067 0.00196
F12 -0.00007 -0.00001 0.00161
F13 0.00209 0.00049 0.00208
F14 0.00157 -0.00034 0.00326
F15 0.00002 0.00054 0.00431
F16 -0.00089 0.00112 0.00367
F17 -0.00122 -0.00327 0.00005
F18 -0.00294 -0.00016 0.00287
F19 -0.00286 0.00740 -0.00315
F20 0.00104 -0.00291 0.00282
F21 -0.00095 -0.00071 -0.00422
F22 -0.00103 -0.00085 0.00689
F23 -0.00183 -0.00080 0.00574
F24 -0.00437 0.00761 -0.00455
F25 -0.00440 -0.00157 -0.00780
F26 0.00040 0.00029 0.00402
F27 0.00011 -0.00128 0.01344
F28 -0.00100 -0.00154 -0.00238
F29 -0.02324 -0.09801 -0.23738
F30 -0.08782 -0.06287 -0.25063
F31 0.13005 0.03641 -0.06474
F32 -0.01546 0.12842 -0.06326
F33 -0.00183 0.00393 0.00281
F34 0.00788 0.00001 -0.00314
F35 0.00406 -0.00034 0.00221
F36 0.00016 -0.00473 -0.00741
F37 -0.00510 0.01151 -0.01403
F38 -0.00117 0.00000 0.00154
F39 0.01021 -0.00048 -0.01361
F40 -0.00030 0.00225 0.00254
Sb1 0.00395 -0.00607 -0.01633
Ta1 -0.00236 -0.00275 -0.01808
Bi1 -0.00803 0.02354 0.00493
Bi2 0.00345 0.00462 -0.05032
Bi3 -0.00691 0.00145 -0.01450
Bi4 0.02535 0.00224 0.00472
Bi5 -0.02693 -0.04265 0.65977
Bi6 0.00368 0.00567 0.01640

Bi6 moved by 0.01500 0.00000 0.00000; energy -123250.382337
F1 -0.00172 0.00185 -0.00092
F2 0.05476 -0.00488 -0.00968
F3 0.25294 0.06555 -0.09273
F4 0.00005 -0.00102 0.00003
F5 -0.00077 -0.00051 -0.00146
F6 0.05336 0.03157 0.10165
F7 -0.02017 0.00295 -0.00495
F8 -0.00101 -0.00066 -0.00136
F9 0.00400 0.00074 0.00652
F10 0.00270 0.00138 0.00555
F11 0.00133 -0.00031 0.00045
F12 0.00270 0.00068 -0.00111
F13 -0.00025 0.00212 -0.00025
F14 -0.00731 0.00043 0.00518
F15 -0.00137 -0.00018 0.00009
F16 0.00010 0.00351 0.00032
F17 -0.00381 0.01134 0.00202
F18 0.00216 0.00029 -0.00129
F19 -0.00616 -0.00381 0.00213
F20 0.00164 -0.00094 0.00063
F21 0.01811 -0.03080 0.01237
F22 -0.00029 -0.00053 -0.00013
F23 -0.00133 0.00032 0.00066
F24 0.01981 -0.01974 0.00542
F25 -0.00071 0.00409 0.00002
F26 0.00007 0.00037 0.00005
F27 -0.00006 -0.00032 0.00005
F28 0.01863 0.01264 0.02503
F29 -0.00354 -0.00398 -0.00072
F30 -0.00020 -0.00001 0.00007
F31 -0.00618 -0.00884 -0.00070
F32 0.00094 -0.00979 0.00144
F33 -0.00441 -0.00071 -0.00700
F34 0.00021 0.00123 -0.00047
F35 0.00210 0.00277 0.00429
F36 -0.01259 -0.00167 -0.00301
F37 -0.01151 0.00806 -0.00288
F38 0.00095 -0.00034 -0.00023
F39 0.00103 0.00270 -0.00058
F40 -0.00564 -0.00039 0.00129
Sb1 0.01189 0.00169 0.00811
Ta1 -0.01209 -0.00392 -0.00936
Bi1 0.10452 0.00972 -0.01748
Bi2 0.00259 0.00146 0.00160
Bi3 -0.00370 -0.00374 -0.00349
Bi4 0.00483 -0.03392 0.00558
Bi5 0.01438 0.01730 0.00017
Bi6 -0.47110 -0.05370 -0.03093

Bi6 moved by -0.01500 0.00000 0.00000; energy -123250.382300
F1 0.00147 -0.00157 0.00084
F2 -0.04515 0.00530 0.00683
F3 -0.27207 -0.07181 0.10180
F4 -0.00013 0.00098 0.00010
F5 0.00075 0.00060 0.00152
F6 -0.05402 -0.03121 -0.09976
F7 0.02061 -0.00304 0.00527
F8 0.00106 0.00033 0.00134
F9 -0.00401 -0.00050 -0.00651
F10 -0.00281 -0.00146 -0.00568
F11 -0.00124 0.00003 -0.00017
F12 -0.00188 -0.00062 0.00083
F13 0.00025 -0.00226 0.00014
F14 0.00744 -0.00039 -0.00523
F15 0.00125 -0.00004 -0.00040
F16 -0.00002 -0.00360 -0.00003
F17 0.00372 -0.01170 -0.00207
F18 -0.00215 -0.00038 0.00121
F19 0.00628 0.00384 -0.00211
F20 -0.00142 0.00074 -0.00057
F21 -0.01734 0.02926 -0.01184
F22 0.00029 0.00048 0.00005
F23 0.00070 -0.00043 -0.00059
F24 -0.01984 0.01875 -0.00518
F25 0.00079 -0.00408 0.00006
F26 0.00008 -0.00019 -0.00002
F27 0.00001 0.00034 -0.00003
F28 -0.01775 -0.01223 -0.02371
F29 0.00345 0.00418 0.00083
F30 0.00001 0.00011 0.00000
F31 0.00621 0.00887 0.00061
F32 -0.00067 0.00958 -0.00118
F33 0.00441 0.00078 0.00686
F34 -0.00038 -0.00144 0.00048
F35 -0.00210 -0.00274 -0.00425
F36 0.01268 0.00170 0.00300
F37 0.01148 -0.00810 0.00289
F38 -0.00106 0.00039 0.00007
F39 -0.00088 -0.00262 0.00054
F40 0.00571 0.00040 -0.00116
Sb1 -0.01194 -0.00139 -0.00825
Ta1 0.01144 0.00429 0.00914
Bi1 -0.10423 -0.00961 0.01694
Bi2 -0.00223 -0.00148 -0.00141
Bi3 0.00340 0.00388 0.00368
Bi4 -0.00487 0.03465 -0.00573
Bi5 -0.01461 -0.01744 -0.00021
Bi6 0.47918 0.06089 0.02101

Bi6 moved by -0.00577 0.01385 0.00000; energy -123250.382329
F1 0.00068 -0.00060 0.00070
F2 -0.02614 0.01101 0.00512
F3 -0.03380 0.00456 0.01176
F4 -0.00038 -0.00048 -0.00005
F5 -0.00028 -0.00012 0.00005
F6 0.00573 0.02169 0.02644
F7 0.01197 0.00106 0.00216
F8 -0.00069 0.00088 -0.00012
F9 0.00040 0.00307 0.00542
F10 -0.00109 0.00395 0.00659
F11 -0.00024 0.00241 -0.00097
F12 -0.00022 0.00101 0.00006
F13 0.00193 -0.00529 0.00115
F14 0.00329 0.00135 0.00003
F15 0.00031 0.00008 0.00025
F16 0.00308 -0.00681 0.00512
F17 0.01081 -0.01803 -0.00527
F18 -0.00116 0.00109 0.00064
F19 0.00116 0.00082 -0.00046
F20 -0.00041 0.00227 -0.00113
F21 -0.03810 0.27685 -0.10275
F22 -0.00100 -0.00035 -0.00008
F23 0.00176 -0.00071 -0.00063
F24 -0.02135 0.03671 -0.00680
F25 0.00345 -0.01214 -0.00314
F26 0.00040 -0.00090 0.00087
F27 -0.00025 -0.00092 -0.00155
F28 0.00692 0.06138 0.09862
F29 -0.00005 -0.00005 0.00005
F30 -0.00255 -0.00469 -0.00071
F31 -0.00919 -0.00306 0.00126
F32 -0.00566 -0.00914 -0.00056
F33 0.00216 0.00299 0.00457
F34 -0.00127 -0.00737 0.00215
F35 0.00054 -0.00435 -0.00660
F36 0.00415 0.00098 0.00002
F37 0.00206 0.00164 -0.00060
F38 -0.00008 -0.00101 -0.00130
F39 0.01178 -0.00753 -0.00298
F40 0.00215 0.00077 -0.00005
Sb1 -0.00260 -0.00508 -0.00482
Ta1 0.00025 -0.01242 -0.00879
Bi1 -0.03348 -0.00869 0.00582
Bi2 0.00057 0.00279 0.00172
Bi3 -0.00317 0.01154 0.00715
Bi4 -0.03112 0.10033 -0.01642
Bi5 0.01048 0.02006 0.00027
Bi6 0.12815 -0.46147 -0.02225

Bi6 moved by 0.00577 -0.01385 0.00000; energy -123250.382367
F1 -0.00092 0.00081 -0.00077
F2 0.02695 -0.01069 -0.00551
F3 0.03546 -0.00465 -0.01216
F4 0.00029 0.00044 0.00017
F5 0.00026 0.00017 -0.00003
F6 -0.00574 -0.02275 -0.02758
F7 -0.01171 -0.00095 -0.00202
F8 0.00073 -0.00118 0.00013
F9 -0.00048 -0.00282 -0.00544
F10 0.00104 -0.00409 -0.00674
F11 0.00033 -0.00267 0.00126
F12 0.00106 -0.00095 -0.00034
F13 -0.00191 0.00513 -0.00120
F14 -0.00313 -0.00131 -0.00008
F15 -0.00042 -0.00028 -0.00056
F16 -0.00300 0.00674 -0.00484
F17 -0.01063 0.01758 0.00504
F18 0.00112 -0.00120 -0.00070
F19 -0.00101 -0.00074 0.00047
F20 0.00063 -0.00253 0.00120
F21 0.03658 -0.25698 0.09370
F22 0.00101 0.00030 -0.00001
F23 -0.00245 0.00059 0.00071
F24 0.02451 -0.04565 0.00946
F25 -0.00331 0.01217 0.00316
F26 -0.00024 0.00108 -0.00085
F27 0.00017 0.00093 0.00153
F28 -0.00753 -0.06094 -0.10034
F29 -0.00006 0.00019 0.00006
F30 0.00232 0.00474 0.00077
F31 0.00934 0.00295 -0.00138
F32 0.00577 0.00898 0.00079
F33 -0.00214 -0.00298 -0.00460
F34 0.00113 0.00720 -0.00216
F35 -0.00061 0.00438 0.00675
F36 -0.00407 -0.00088 -0.00009
F37 -0.00208 -0.00187 0.00063
F38 -0.00001 0.00108 0.00118
F39 -0.01181 0.00753 0.00295
F40 -0.00210 -0.00076 0.00022
Sb1 0.00257 0.00544 0.00451
Ta1 -0.00086 0.01284 0.00855
Bi1 0.03308 0.00853 -0.00589
Bi2 -0.00016 -0.00274 -0.00146
Bi3 0.00289 -0.01137 -0.00714
Bi4 0.03110 -0.10033 0.01673
Bi5 -0.01038 -0.01971 -0.00034
Bi6 -0.13165 0.45128 0.03221

Bi6 moved by -0.00148 -0.00222 0.01476; energy -123250.380940
F1 -0.00117 0.00297 -0.00297
F2 -0.01073 0.00052 0.01394
F3 -0.13210 -0.03777 0.06740
F4 -0.00020 -0.00018 -0.00193
F5 -0.00050 -0.00119 -0.00321
F6 0.08803 0.06842 0.24948
F7 -0.00819 -0.00014 0.00324
F8 -0.00205 -0.00087 -0.00254
F9 -0.00377 -0.00043 -0.02237
F10 0.00099 -0.00327 -0.02367
F11 0.00004 0.00391 -0.00645
F12 0.00438 0.00163 -0.00646
F13 -0.00043 0.00090 -0.00158
F14 0.00086 -0.00144 -0.00352
F15 -0.00065 -0.00039 -0.00469
F16 -0.00154 0.00022 -0.00343
F17 0.00312 -0.00786 0.00333
F18 0.00139 0.00061 -0.00561
F19 0.00132 0.00313 0.00007
F20 -0.00003 0.00233 -0.00595
F21 0.01505 -0.13257 0.06871
F22 -0.00004 -0.00013 -0.00203
F23 0.00257 0.00015 -0.00276
F24 0.00482 -0.00962 0.01376
F25 -0.00006 0.00470 0.00805
F26 0.00005 -0.00029 -0.00401
F27 -0.00097 -0.00098 -0.00330
F28 0.02458 0.09565 0.23155
F29 0.00103 0.00155 0.00247
F30 0.00084 0.00156 0.00236
F31 0.00039 0.00118 0.00415
F32 0.00111 0.00088 0.00429
F33 -0.00461 0.00027 -0.00300
F34 0.00241 0.00233 0.00002
F35 0.00190 -0.00377 -0.00241
F36 0.00444 0.00184 0.00755
F37 0.00446 -0.00784 0.00460
F38 0.00006 -0.00198 -0.00231
F39 -0.00891 0.00118 0.00460
F40 0.00086 -0.00009 -0.00188
Sb1 0.00757 -0.00100 0.01653
Ta1 -0.00149 -0.00232 0.06790
Bi1 -0.02539 -0.00173 -0.00493
Bi2 0.00134 0.00179 0.01366
Bi3 -0.00399 0.00594 0.01515
Bi4 0.00797 -0.02411 -0.00515
Bi5 -0.00388 -0.00589 -0.01651
Bi6 0.02899 0.04230 -0.66017

Bi6 moved by 0.00148 0.00222 -0.01476; energy -123250.380941
F1 0.00092 -0.00271 0.00291
F2 0.01208 -0.00057 -0.01420
F3 0.12738 0.03684 -0.06743
F4 0.00011 0.00011 0.00205
F5 0.00051 0.00126 0.00323
F6 -0.08041 -0.06232 -0.23431
F7 0.00838 0.00015 -0.00325
F8 0.00205 0.00055 0.00255
F9 0.00362 0.00061 0.02262
F10 -0.00104 0.00328 0.02323
F11 0.00008 -0.00423 0.00668
F12 -0.00349 -0.00157 0.00624
F13 0.00046 -0.00110 0.00146
F14 -0.00075 0.00148 0.00338
F15 0.00052 0.00018 0.00435
F16 0.00161 -0.00027 0.00379
F17 -0.00314 0.00761 -0.00322
F18 -0.00163 -0.00071 0.00556
F19 -0.00119 -0.00307 -0.00011
F20 0.00016 -0.00234 0.00599
F21 -0.01597 0.13737 -0.06862
F22 0.00007 0.00010 0.00197
F23 -0.00325 -0.00027 0.00282
F24 -0.00432 0.00827 -0.01363
F25 0.00014 -0.00466 -0.00800
F26 0.00011 0.00048 0.00406
F27 0.00091 0.00097 0.00331
F28 -0.02715 -0.10493 -0.24653
F29 -0.00112 -0.00136 -0.00228
F30 -0.00107 -0.00150 -0.00238
F31 -0.00038 -0.00128 -0.00428
F32 -0.00089 -0.00096 -0.00402
F33 0.00458 -0.00017 0.00306
F34 -0.00257 -0.00251 0.00004
F35 -0.00200 0.00381 0.00236
F36 -0.00438 -0.00176 -0.00760
F37 -0.00447 0.00767 -0.00461
F38 -0.00017 0.00208 0.00215
F39 0.00901 -0.00112 -0.00462
F40 -0.00076 0.00010 0.00207
Sb1 -0.00739 0.00129 -0.01690
Ta1 0.00093 0.00266 -0.06809
Bi1 0.02521 0.00159 0.00510
Bi2 -0.00101 -0.00174 -0.01343
Bi3 0.00380 -0.00596 -0.01491
Bi4 -0.00794 0.02463 0.00477
Bi5 0.00384 0.00597 0.01646
Bi6 -0.03008 -0.04189 0.66017
```

The force constants are Φ(iα, jβ) = −ΔF(jβ)/Δu(iα), with the forces at rest taken off. In the first cell the force on F1 changes by -0.05118 eV/Å along its shift, so its spring that way is 0.05118/0.015 = 3.412 eV/Å² from this one sense. The two senses are averaged, and symmetry supplies the other atoms.

An exact Φ is symmetric, and each row sums to zero over the atoms, since moving the whole crystal costs nothing. The raw one is asymmetric by 0.0017 eV/Å² in root mean square and 0.047 at most, and its sums miss zero by up to 0.0046. Both faults were taken out. That repair, weighted by the masses and applied to a mode's eigenvector, measures the mode's noise, which is taken as no less than the root-mean-square asymmetry divided by the mode's mean mass, weighted by the squared displacements. For the lowest mode its size is 5.17e-05 eV/Å²/amu, which is worth 521.47 × √5.17e-05 = 3.8 cm⁻¹. A mode whose frequency is under its own noise can't be told from zero.

Each site's own block of Φ gives the springs that hold it when all other atoms stand still, and the frequencies at which it would rattle alone:

| Site | Atoms | Principal springs (eV/Å²) | Lone frequencies (cm⁻¹) |
| --- | --- | --- | --- |
| F1 | 1 | 2.81 3.23 15.39 | 200 215 469 |
| F2 | 1 | 2.31 2.55 14.01 | 182 191 448 |
| F3 | 1 | 1.88 2.29 22.78 | 164 181 571 |
| F4 | 1 | 1.95 2.29 23.41 | 167 181 579 |
| F5 | 1 | 2.14 2.43 22.88 | 175 187 572 |
| F6 | 1 | 2.32 2.39 22.79 | 182 185 571 |
| F7 | 1 | 1.67 2.15 22.48 | 154 175 567 |
| F8 | 1 | 2.48 3.04 27.62 | 188 208 629 |
| F9 | 1 | 2.64 2.96 29.39 | 194 206 649 |
| F10 | 1 | 2.61 2.97 29.33 | 193 206 648 |
| F11 | 1 | 2.45 2.81 32.75 | 187 201 685 |
| F12 | 1 | 2.66 2.80 33.62 | 195 200 694 |
| F13 | 1 | 1.51 2.19 22.76 | 147 177 571 |
| F14 | 1 | 2.64 2.86 22.34 | 194 202 565 |
| F15 | 1 | 2.97 3.17 26.76 | 206 213 619 |
| F16 | 1 | 2.58 2.84 22.37 | 192 202 566 |
| F17 | 1 | 1.65 2.16 22.51 | 154 176 568 |
| F18 | 1 | 3.23 4.16 17.08 | 215 244 494 |
| F19 | 1 | 1.64 2.14 22.82 | 153 175 571 |
| F20 | 1 | 2.67 3.43 15.57 | 196 222 472 |
| F21 | 1 | 1.87 2.31 22.78 | 164 182 571 |
| F22 | 1 | 1.81 2.33 22.93 | 161 183 573 |
| F23 | 1 | 2.31 2.56 14.00 | 182 191 448 |
| F24 | 1 | 2.38 2.54 13.85 | 185 191 445 |
| F25 | 1 | 2.13 2.25 21.72 | 175 180 558 |
| F26 | 1 | 1.97 2.26 22.31 | 168 180 565 |
| F27 | 1 | 2.15 2.36 22.91 | 175 184 573 |
| F28 | 1 | 2.29 2.42 22.37 | 181 186 566 |
| F29 | 1 | 2.22 2.38 22.81 | 178 184 571 |
| F30 | 1 | 2.22 2.38 22.52 | 178 184 568 |
| F31 | 1 | 1.94 2.29 22.78 | 166 181 571 |
| F32 | 1 | 1.95 2.26 22.80 | 167 180 571 |
| F33 | 1 | 3.31 3.46 27.60 | 218 223 629 |
| F34 | 1 | 1.62 2.15 22.77 | 152 176 571 |
| F35 | 1 | 2.52 2.60 22.63 | 190 193 569 |
| F36 | 1 | 2.11 2.13 22.33 | 174 175 565 |
| F37 | 1 | 2.26 2.56 14.14 | 180 191 450 |
| F38 | 1 | 1.57 2.14 22.75 | 150 175 571 |
| F39 | 1 | 2.30 2.53 14.03 | 181 190 448 |
| F40 | 1 | 2.44 3.10 27.72 | 187 211 630 |
| Sb1 | 1 | 40.51 44.47 57.17 | 301 315 357 |
| Ta1 | 1 | 39.63 43.19 55.36 | 244 255 288 |
| Bi1 | 1 | 31.19 35.66 46.43 | 201 215 246 |
| Bi2 | 1 | 28.08 36.74 47.06 | 191 219 247 |
| Bi3 | 1 | 31.09 36.04 46.87 | 201 217 247 |
| Bi4 | 1 | 31.10 35.82 45.98 | 201 216 245 |
| Bi5 | 1 | 29.63 35.83 46.40 | 196 216 246 |
| Bi6 | 1 | 29.03 36.07 46.43 | 194 217 246 |

#### The modes

Dividing Φ by the square roots of the two masses gives the dynamical matrix, whose eigenvalues are the squared frequencies. Three are the crystal's rigid translations, which leaves 141 optical modes. The matrix was first split by the point group's representations, so that each mode has a label however close two frequencies lie. By symmetry the optical modes are 141A, allowed in both Raman and infrared spectra.

For the highest mode the eigenvalue is 2.0752 eV/Å²/amu, and 521.47 × √2.0752 = 751.2 cm⁻¹. These are transverse frequencies, without the field of a long polar wave. The number of atoms that take part is the inverse of the sum of the squares of their shares of the kinetic energy.

| Mode | cm⁻¹ | THz | Symmetry | Allowed in | Atoms taking part | Kinetic energy and motion |
| --- | --- | --- | --- | --- | --- | --- |
| 1 | 39.1 | 1.17 | A | Raman and infrared | 13.2 | Bi 61%, F 26% |
| 2 | 39.6 | 1.19 | A | Raman and infrared | 13.0 | Bi 57%, F 26% |
| 3 | 48.8 | 1.46 | A | Raman and infrared | 10.8 | Bi 54%, F 36% |
| 4 | 49.7 | 1.49 | A | Raman and infrared | 7.4 | Bi 74%, F 23%; bends Bi₄F₂₀ groups |
| 5 | 52.2 | 1.56 | A | Raman and infrared | 9.1 | Bi 74%, F 19%; turns Bi₄F₂₀ groups |
| 6 | 55.0 | 1.65 | A | Raman and infrared | 8.1 | Bi 68%, F 25% |
| 7 | 57.2 | 1.72 | A | Raman and infrared | 11.1 | Bi 61%, F 25% |
| 8 | 57.4 | 1.72 | A | Raman and infrared | 11.7 | Bi 47%, F 24%, Ta 17% |
| 9 | 59.5 | 1.78 | A | Raman and infrared | 8.6 | Bi 60%, F 28% |
| 10 | 60.7 | 1.82 | A | Raman and infrared | 7.2 | Bi 55%, F 27% |
| 11 | 62.5 | 1.87 | A | Raman and infrared | 6.8 | Bi 57%, F 27%, Ta 15% |
| 12 | 63.2 | 1.89 | A | Raman and infrared | 8.0 | Bi 67%, F 25%; bends Bi₄F₂₀ groups |
| 13 | 70.5 | 2.11 | A | Raman and infrared | 8.7 | F 48%, Sb 28%, Bi 15%; bends Bi₂TaSbF₂₀ groups |
| 14 | 75.2 | 2.26 | A | Raman and infrared | 22.7 | F 78%; bends Bi₄F₂₀ groups |
| 15 | 79.8 | 2.39 | A | Raman and infrared | 25.1 | F 90%; bends Bi₂TaSbF₂₀ groups |
| 16 | 84.6 | 2.54 | A | Raman and infrared | 36.9 | F 96% |
| 17 | 88.5 | 2.65 | A | Raman and infrared | 26.7 | F 97%; bends Bi₂TaSbF₂₀ groups |
| 18 | 88.7 | 2.66 | A | Raman and infrared | 32.8 | F 97% |
| 19 | 90.8 | 2.72 | A | Raman and infrared | 26.2 | F 98%; bends Bi₂TaSbF₂₀ groups |
| 20 | 94.6 | 2.83 | A | Raman and infrared | 22.6 | F 86%; bends Bi₂TaSbF₂₀ groups |
| 21 | 95.9 | 2.87 | A | Raman and infrared | 32.6 | F 94% |
| 22 | 100.0 | 3.00 | A | Raman and infrared | 27.3 | F 78%, Bi 19% |
| 23 | 100.6 | 3.02 | A | Raman and infrared | 28.3 | F 71%, Bi 28%; bends Bi₄F₂₀ groups |
| 24 | 102.4 | 3.07 | A | Raman and infrared | 37.4 | F 98%; bends Bi₂TaSbF₂₀ groups |
| 25 | 103.5 | 3.10 | A | Raman and infrared | 28.9 | F 79%, Bi 16%; bends Bi₄F₂₀ groups |
| 26 | 104.8 | 3.14 | A | Raman and infrared | 36.0 | F 91%; bends Bi₄F₂₀ groups |
| 27 | 112.2 | 3.36 | A | Raman and infrared | 20.8 | F 60%, Bi 36% |
| 28 | 113.0 | 3.39 | A | Raman and infrared | 21.8 | F 64%, Bi 29% |
| 29 | 114.9 | 3.44 | A | Raman and infrared | 33.0 | F 79%, Bi 17% |
| 30 | 119.5 | 3.58 | A | Raman and infrared | 21.1 | F 66%, Bi 24%; bends Bi₂TaSbF₂₀ groups |
| 31 | 120.6 | 3.62 | A | Raman and infrared | 22.1 | F 67%, Bi 28% |
| 32 | 122.7 | 3.68 | A | Raman and infrared | 18.4 | F 69%, Bi 29% |
| 33 | 123.1 | 3.69 | A | Raman and infrared | 16.6 | F 88%; bends Bi₄F₂₀ groups |
| 34 | 124.9 | 3.74 | A | Raman and infrared | 24.5 | F 72%, Bi 20% |
| 35 | 126.2 | 3.78 | A | Raman and infrared | 24.7 | F 75% |
| 36 | 130.5 | 3.91 | A | Raman and infrared | 24.2 | F 82% |
| 37 | 132.1 | 3.96 | A | Raman and infrared | 28.2 | F 71%, Bi 19% |
| 38 | 134.4 | 4.03 | A | Raman and infrared | 32.2 | F 72%, Bi 25% |
| 39 | 134.9 | 4.04 | A | Raman and infrared | 24.0 | F 85%; bends Bi₄F₂₀ groups |
| 40 | 137.3 | 4.12 | A | Raman and infrared | 18.9 | F 88%; bends Bi₂TaSbF₂₀ groups |
| 41 | 139.6 | 4.19 | A | Raman and infrared | 20.5 | F 88% |
| 42 | 141.4 | 4.24 | A | Raman and infrared | 16.3 | F 96%; bends Bi₄F₂₀ groups |
| 43 | 142.9 | 4.28 | A | Raman and infrared | 14.1 | F 88%; bends Bi₄F₂₀ groups |
| 44 | 145.1 | 4.35 | A | Raman and infrared | 17.4 | F 93%; bends Bi₄F₂₀ groups |
| 45 | 145.7 | 4.37 | A | Raman and infrared | 17.1 | F 95% |
| 46 | 148.7 | 4.46 | A | Raman and infrared | 24.7 | F 91% |
| 47 | 149.6 | 4.48 | A | Raman and infrared | 27.9 | F 87% |
| 48 | 153.1 | 4.59 | A | Raman and infrared | 26.6 | F 89%; bends Bi₂TaSbF₂₀ groups |
| 49 | 153.8 | 4.61 | A | Raman and infrared | 26.4 | F 88% |
| 50 | 157.1 | 4.71 | A | Raman and infrared | 20.4 | F 89% |
| 51 | 161.3 | 4.83 | A | Raman and infrared | 21.7 | F 90% |
| 52 | 163.8 | 4.91 | A | Raman and infrared | 23.7 | F 92% |
| 53 | 165.9 | 4.97 | A | Raman and infrared | 20.1 | F 89%; bends Bi₄F₂₀ groups |
| 54 | 167.8 | 5.03 | A | Raman and infrared | 21.4 | F 94%; bends Bi₄F₂₀ groups |
| 55 | 168.7 | 5.06 | A | Raman and infrared | 21.6 | F 96%; bends Bi₄F₂₀ groups |
| 56 | 169.2 | 5.07 | A | Raman and infrared | 27.3 | F 92%; bends Bi₂TaSbF₂₀ groups |
| 57 | 173.9 | 5.21 | A | Raman and infrared | 19.7 | F 90% |
| 58 | 175.2 | 5.25 | A | Raman and infrared | 22.5 | F 92%; bends Bi₄F₂₀ groups |
| 59 | 176.6 | 5.29 | A | Raman and infrared | 21.9 | F 93%; bends Bi₂TaSbF₂₀ groups |
| 60 | 178.3 | 5.35 | A | Raman and infrared | 25.3 | F 89% |
| 61 | 179.0 | 5.37 | A | Raman and infrared | 27.2 | F 79%, Bi 18% |
| 62 | 181.0 | 5.43 | A | Raman and infrared | 24.5 | F 93% |
| 63 | 183.7 | 5.51 | A | Raman and infrared | 23.1 | F 95% |
| 64 | 185.6 | 5.56 | A | Raman and infrared | 24.9 | F 92%; bends Bi₂TaSbF₂₀ groups |
| 65 | 187.7 | 5.63 | A | Raman and infrared | 22.4 | F 93% |
| 66 | 189.6 | 5.68 | A | Raman and infrared | 21.0 | F 91% |
| 67 | 191.6 | 5.74 | A | Raman and infrared | 21.6 | F 92% |
| 68 | 194.6 | 5.83 | A | Raman and infrared | 17.9 | F 86% |
| 69 | 195.3 | 5.86 | A | Raman and infrared | 25.2 | F 89% |
| 70 | 196.4 | 5.89 | A | Raman and infrared | 18.2 | F 92%; bends Bi₂TaSbF₂₀ groups |
| 71 | 198.7 | 5.96 | A | Raman and infrared | 23.1 | F 91% |
| 72 | 204.7 | 6.14 | A | Raman and infrared | 25.3 | F 96%; bends Bi₄F₂₀ groups |
| 73 | 205.5 | 6.16 | A | Raman and infrared | 23.7 | F 91% |
| 74 | 206.6 | 6.19 | A | Raman and infrared | 25.4 | F 92% |
| 75 | 208.2 | 6.24 | A | Raman and infrared | 25.6 | F 95% |
| 76 | 209.8 | 6.29 | A | Raman and infrared | 23.6 | F 96%; bends Bi₄F₂₀ groups |
| 77 | 212.2 | 6.36 | A | Raman and infrared | 25.4 | F 93%; bends Bi₂TaSbF₂₀ groups |
| 78 | 220.1 | 6.60 | A | Raman and infrared | 17.8 | F 98%; bends Bi₄F₂₀ groups |
| 79 | 222.2 | 6.66 | A | Raman and infrared | 22.7 | F 93%; bends Bi₄F₂₀ groups |
| 80 | 225.7 | 6.77 | A | Raman and infrared | 20.5 | F 93% |
| 81 | 228.4 | 6.85 | A | Raman and infrared | 23.0 | F 96%; bends Bi₄F₂₀ groups |
| 82 | 229.6 | 6.88 | A | Raman and infrared | 26.3 | F 94% |
| 83 | 231.7 | 6.95 | A | Raman and infrared | 21.7 | F 97%; bends Bi₄F₂₀ groups |
| 84 | 234.4 | 7.03 | A | Raman and infrared | 21.5 | F 95%; bends Bi₄F₂₀ groups |
| 85 | 235.5 | 7.06 | A | Raman and infrared | 11.8 | F 95%; bends Bi₄F₂₀ groups |
| 86 | 237.3 | 7.11 | A | Raman and infrared | 22.5 | F 93%; bends Bi₄F₂₀ groups |
| 87 | 238.3 | 7.14 | A | Raman and infrared | 22.1 | F 97% |
| 88 | 240.0 | 7.20 | A | Raman and infrared | 13.4 | F 97%; bends Bi₄F₂₀ groups |
| 89 | 242.3 | 7.26 | A | Raman and infrared | 16.3 | F 98%; bends Bi₄F₂₀ groups |
| 90 | 244.7 | 7.34 | A | Raman and infrared | 16.2 | F 89% |
| 91 | 246.4 | 7.39 | A | Raman and infrared | 17.0 | F 96%; bends Bi₂TaSbF₂₀ groups |
| 92 | 247.1 | 7.41 | A | Raman and infrared | 18.5 | F 95% |
| 93 | 250.2 | 7.50 | A | Raman and infrared | 25.4 | F 97% |
| 94 | 254.5 | 7.63 | A | Raman and infrared | 18.1 | F 95%; bends Bi₂TaSbF₂₀ groups |
| 95 | 260.6 | 7.81 | A | Raman and infrared | 12.4 | F 94%; bends Bi₂TaSbF₂₀ groups |
| 96 | 270.5 | 8.11 | A | Raman and infrared | 10.1 | F 82%, Sb 15%; bends Bi₂TaSbF₂₀ groups |
| 97 | 274.9 | 8.24 | A | Raman and infrared | 6.0 | F 94%; bends Bi₂TaSbF₂₀ groups |
| 98 | 277.5 | 8.32 | A | Raman and infrared | 6.5 | F 93%; bends Bi₂TaSbF₂₀ groups |
| 99 | 280.8 | 8.42 | A | Raman and infrared | 7.8 | F 78%, Sb 18%; bends Bi₂TaSbF₂₀ groups |
| 100 | 285.6 | 8.56 | A | Raman and infrared | 6.0 | F 100%; bends Bi₂TaSbF₂₀ groups |
| 101 | 297.7 | 8.92 | A | Raman and infrared | 3.6 | F 99%; bends Bi₂TaSbF₂₀ groups |
| 102 | 396.5 | 11.89 | A | Raman and infrared | 4.5 | F 100%; stretches Bi–F out of phase |
| 103 | 418.9 | 12.56 | A | Raman and infrared | 3.6 | F 99% |
| 104 | 455.4 | 13.65 | A | Raman and infrared | 4.0 | F 98%; stretches Bi–F |
| 105 | 456.2 | 13.68 | A | Raman and infrared | 3.9 | F 99%; stretches Bi–F |
| 106 | 473.5 | 14.19 | A | Raman and infrared | 3.9 | F 98% |
| 107 | 476.2 | 14.27 | A | Raman and infrared | 2.7 | F 98%; stretches Ta–F |
| 108 | 488.9 | 14.66 | A | Raman and infrared | 5.7 | F 98%; stretches Bi–F |
| 109 | 516.7 | 15.49 | A | Raman and infrared | 3.3 | F 97%; stretches Ta–F symmetrically |
| 110 | 565.0 | 16.94 | A | Raman and infrared | 3.5 | F 99%; stretches Bi–F |
| 111 | 570.1 | 17.09 | A | Raman and infrared | 4.2 | F 99%; stretches Bi–F |
| 112 | 572.9 | 17.17 | A | Raman and infrared | 7.9 | F 99%; stretches Bi–F |
| 113 | 573.4 | 17.19 | A | Raman and infrared | 4.9 | F 99%; stretches Bi–F |
| 114 | 574.6 | 17.23 | A | Raman and infrared | 10.3 | F 99%; stretches Bi–F |
| 115 | 578.2 | 17.33 | A | Raman and infrared | 4.2 | F 99%; stretches Bi–F |
| 116 | 587.6 | 17.62 | A | Raman and infrared | 7.6 | F 95%; stretches Bi–F |
| 117 | 588.2 | 17.63 | A | Raman and infrared | 3.7 | F 95%; stretches Bi–F |
| 118 | 589.2 | 17.66 | A | Raman and infrared | 3.4 | F 93%; stretches Bi–F |
| 119 | 591.3 | 17.73 | A | Raman and infrared | 9.1 | F 94%; stretches Bi–F |
| 120 | 592.2 | 17.75 | A | Raman and infrared | 7.5 | F 93%; stretches Bi–F |
| 121 | 592.7 | 17.77 | A | Raman and infrared | 6.7 | F 92%; stretches Bi–F |
| 122 | 593.9 | 17.80 | A | Raman and infrared | 7.3 | F 92%; stretches Bi–F out of phase |
| 123 | 596.4 | 17.88 | A | Raman and infrared | 9.7 | F 92%; stretches Bi–F out of phase |
| 124 | 597.9 | 17.92 | A | Raman and infrared | 6.4 | F 92%; stretches Bi–F out of phase |
| 125 | 601.6 | 18.04 | A | Raman and infrared | 10.5 | F 90%; stretches Bi–F out of phase |
| 126 | 603.7 | 18.10 | A | Raman and infrared | 12.1 | F 90%; stretches Bi–F out of phase |
| 127 | 605.1 | 18.14 | A | Raman and infrared | 6.7 | F 87%; stretches Bi–F out of phase |
| 128 | 606.4 | 18.18 | A | Raman and infrared | 5.1 | F 90%; stretches Bi–F out of phase |
| 129 | 611.6 | 18.34 | A | Raman and infrared | 9.0 | F 86%; stretches Bi–F out of phase |
| 130 | 612.3 | 18.36 | A | Raman and infrared | 5.3 | F 86%; stretches Bi–F out of phase |
| 131 | 614.1 | 18.41 | A | Raman and infrared | 8.3 | F 86%; stretches Bi–F out of phase |
| 132 | 616.6 | 18.48 | A | Raman and infrared | 7.4 | F 86%; stretches Bi–F out of phase |
| 133 | 623.0 | 18.68 | A | Raman and infrared | 7.7 | F 86%; stretches Bi–F out of phase |
| 134 | 635.8 | 19.06 | A | Raman and infrared | 3.1 | F 96%; stretches Sb–F |
| 135 | 666.8 | 19.99 | A | Raman and infrared | 3.9 | F 84%; stretches Ta–F out of phase |
| 136 | 674.4 | 20.22 | A | Raman and infrared | 1.7 | F 89%; stretches Sb–F |
| 137 | 675.6 | 20.25 | A | Raman and infrared | 2.6 | F 86%; stretches Sb–F out of phase |
| 138 | 685.0 | 20.54 | A | Raman and infrared | 3.8 | F 93%; stretches Ta–F out of phase |
| 139 | 702.6 | 21.06 | A | Raman and infrared | 3.3 | F 78%, Sb 21%; stretches Sb–F out of phase |
| 140 | 713.9 | 21.40 | A | Raman and infrared | 3.0 | F 89%; stretches Ta–F out of phase |
| 141 | 751.2 | 22.52 | A | Raman and infrared | 3.3 | F 96%; stretches Ta–F symmetrically |

The eigenvectors of the lowest and highest modes follow, weighted by mass and of unit length, with one partner of any degenerate set:

| Atom | 39 cm⁻¹ (A) | 40 cm⁻¹ (A) | 49 cm⁻¹ (A) | 714 cm⁻¹ (A) | 751 cm⁻¹ (A) |
| --- | --- | --- | --- | --- | --- |
| F1 | -0.059 0.055 0.022 | 0.036 0.053 0.004 | 0.058 0.052 0.028 | -0.009 0.002 -0.005 | 0.006 -0.001 0.003 |
| F2 | 0.072 -0.033 0.020 | -0.046 -0.057 -0.017 | -0.031 -0.056 -0.042 | -0.005 -0.001 0.005 | 0.000 0.001 -0.001 |
| F3 | 0.061 -0.036 -0.044 | -0.048 -0.082 0.002 | -0.064 0.003 -0.091 | 0.001 0.000 0.005 | -0.003 -0.001 0.001 |
| F4 | -0.062 0.047 -0.024 | 0.085 0.075 0.003 | -0.055 0.041 0.078 | -0.007 -0.030 0.002 | -0.004 0.009 -0.004 |
| F5 | -0.074 0.017 0.024 | 0.037 0.055 0.021 | 0.055 0.063 0.075 | -0.011 -0.024 -0.024 | 0.005 0.008 0.003 |
| F6 | 0.029 -0.047 0.010 | -0.035 -0.050 -0.027 | -0.048 -0.084 -0.097 | 0.012 0.009 0.038 | -0.003 -0.001 -0.005 |
| F7 | 0.061 -0.039 -0.060 | -0.037 -0.044 0.036 | -0.046 0.082 -0.015 | -0.024 -0.001 0.013 | 0.012 0.000 -0.005 |
| F8 | -0.054 0.041 -0.043 | 0.052 0.051 -0.027 | -0.113 0.004 0.005 | -0.016 0.043 -0.011 | 0.004 -0.005 0.001 |
| F9 | -0.034 0.059 -0.021 | 0.040 0.064 0.037 | -0.049 -0.052 -0.071 | 0.039 0.024 0.070 | 0.115 0.071 0.261 |
| F10 | -0.058 0.022 0.017 | 0.039 0.059 0.037 | -0.036 -0.061 -0.070 | 0.000 -0.056 -0.125 | -0.018 -0.128 -0.263 |
| F11 | -0.073 0.055 -0.020 | 0.069 0.093 0.013 | 0.037 -0.032 -0.098 | -0.096 0.624 -0.226 | -0.084 0.492 -0.173 |
| F12 | -0.060 0.058 0.017 | 0.061 0.096 0.014 | -0.052 0.024 -0.095 | 0.546 0.126 -0.195 | -0.625 -0.138 0.217 |
| F13 | -0.080 0.052 -0.024 | 0.014 0.063 -0.019 | 0.121 0.011 -0.041 | 0.005 0.007 -0.007 | 0.002 -0.008 -0.001 |
| F14 | -0.022 0.012 -0.013 | -0.001 0.002 -0.030 | 0.002 0.005 0.005 | -0.002 0.002 0.007 | 0.003 0.006 0.009 |
| F15 | -0.083 0.066 -0.008 | 0.058 0.056 -0.017 | -0.059 0.048 -0.005 | -0.034 -0.029 -0.128 | 0.009 0.002 0.016 |
| F16 | -0.017 0.016 0.008 | 0.002 -0.003 -0.025 | 0.000 0.002 -0.004 | 0.001 0.003 0.002 | -0.004 -0.005 -0.010 |
| F17 | 0.055 -0.040 0.052 | -0.035 -0.054 0.037 | 0.084 -0.014 -0.021 | 0.008 -0.017 0.009 | 0.003 -0.009 0.004 |
| F18 | -0.063 0.049 -0.029 | 0.048 0.078 0.015 | -0.023 -0.052 -0.032 | -0.034 -0.001 0.008 | 0.152 0.023 -0.046 |
| F19 | 0.057 -0.044 0.032 | -0.012 -0.043 0.020 | -0.098 0.003 0.039 | -0.004 0.004 0.002 | 0.000 -0.001 0.000 |
| F20 | -0.061 0.058 0.023 | 0.063 0.081 0.017 | -0.047 -0.034 -0.040 | 0.024 -0.075 0.021 | 0.036 -0.144 0.045 |
| F21 | 0.057 -0.046 0.018 | -0.065 -0.077 -0.002 | 0.030 -0.055 -0.088 | 0.002 -0.003 0.005 | -0.001 0.002 -0.001 |
| F22 | -0.076 0.051 0.030 | 0.051 0.106 0.000 | 0.053 -0.029 0.078 | -0.026 -0.019 0.002 | -0.005 0.004 0.003 |
| F23 | -0.078 0.031 -0.014 | 0.055 0.054 0.007 | 0.019 0.087 0.034 | 0.003 -0.009 -0.005 | 0.003 -0.004 -0.002 |
| F24 | 0.049 -0.052 -0.015 | -0.044 -0.064 -0.006 | -0.037 -0.049 -0.050 | 0.002 -0.001 0.005 | -0.001 0.001 0.000 |
| F25 | 0.080 -0.062 0.012 | -0.049 -0.058 0.024 | 0.051 -0.042 0.000 | 0.003 0.003 0.014 | 0.000 -0.001 -0.002 |
| F26 | -0.105 0.071 0.008 | 0.044 0.075 -0.014 | 0.056 -0.025 -0.015 | 0.006 -0.008 -0.018 | 0.002 -0.005 -0.004 |
| F27 | -0.044 0.056 -0.013 | 0.048 0.040 0.024 | 0.033 0.075 0.075 | -0.017 -0.019 -0.027 | -0.003 -0.003 0.000 |
| F28 | 0.065 -0.021 -0.023 | -0.036 -0.058 -0.023 | -0.056 -0.071 -0.100 | 0.006 0.014 0.037 | -0.002 0.001 -0.001 |
| F29 | 0.051 -0.004 -0.019 | -0.050 -0.058 -0.039 | 0.057 0.068 0.093 | -0.001 0.000 0.001 | 0.000 0.001 0.001 |
| F30 | 0.030 -0.064 0.021 | -0.044 -0.062 -0.039 | 0.044 0.072 0.095 | 0.000 0.000 0.002 | 0.000 0.000 0.000 |
| F31 | 0.057 -0.051 -0.016 | -0.059 -0.077 -0.014 | 0.057 -0.022 0.084 | -0.006 -0.002 0.004 | 0.000 0.000 0.000 |
| F32 | 0.058 -0.045 0.035 | -0.054 -0.075 -0.018 | -0.041 0.041 0.096 | 0.000 -0.007 0.004 | 0.000 0.001 0.000 |
| F33 | -0.003 0.004 -0.005 | 0.012 0.023 0.015 | 0.005 -0.006 -0.001 | -0.039 -0.053 -0.118 | 0.006 0.008 0.016 |
| F34 | 0.052 -0.039 -0.021 | -0.046 -0.033 0.031 | 0.040 -0.079 0.019 | 0.006 0.001 0.000 | 0.000 0.000 0.000 |
| F35 | 0.006 -0.001 0.008 | 0.017 0.020 0.026 | -0.011 0.000 -0.007 | 0.002 -0.001 0.001 | -0.001 -0.003 -0.002 |
| F36 | 0.099 -0.065 -0.012 | -0.045 -0.061 0.019 | -0.053 0.026 0.012 | 0.001 0.004 0.017 | 0.001 0.000 0.000 |
| F37 | 0.056 -0.055 -0.039 | -0.053 -0.066 -0.024 | 0.033 0.037 0.045 | 0.000 -0.006 0.005 | 0.001 0.000 0.000 |
| F38 | -0.078 0.053 0.043 | 0.046 0.066 -0.029 | 0.041 -0.105 0.009 | 0.012 0.000 -0.002 | -0.002 -0.002 0.001 |
| F39 | 0.059 -0.034 0.028 | -0.050 -0.075 -0.019 | 0.026 0.044 0.043 | -0.004 0.000 0.003 | 0.002 0.000 -0.001 |
| F40 | -0.051 0.044 0.021 | 0.048 0.029 -0.027 | -0.044 0.111 -0.017 | -0.040 0.003 0.004 | 0.050 0.003 -0.009 |
| Sb1 | -0.155 0.130 -0.021 | 0.128 0.139 -0.032 | -0.084 0.070 -0.010 | 0.063 0.014 0.098 | -0.058 -0.009 0.000 |
| Ta1 | -0.214 0.195 -0.012 | 0.195 0.294 0.055 | -0.100 -0.110 -0.255 | -0.160 -0.221 0.148 | 0.166 -0.071 -0.015 |
| Bi1 | 0.259 -0.173 -0.040 | -0.142 -0.186 0.053 | -0.126 0.058 0.040 | 0.009 -0.001 -0.012 | -0.006 -0.002 -0.002 |
| Bi2 | -0.293 0.186 0.017 | 0.214 0.250 0.025 | 0.102 0.175 0.281 | 0.019 0.029 0.015 | 0.000 -0.004 -0.001 |
| Bi3 | -0.298 0.199 0.029 | 0.167 0.260 -0.046 | 0.104 -0.044 -0.047 | -0.011 0.013 0.006 | -0.003 0.023 -0.004 |
| Bi4 | 0.213 -0.168 0.040 | -0.159 -0.212 0.075 | 0.113 -0.095 -0.002 | -0.005 0.003 -0.008 | 0.000 0.005 0.003 |
| Bi5 | 0.222 -0.187 0.012 | -0.213 -0.268 -0.091 | 0.138 0.174 0.341 | 0.003 0.003 -0.004 | 0.000 0.000 0.000 |
| Bi6 | 0.269 -0.179 -0.027 | -0.181 -0.267 -0.038 | -0.155 -0.229 -0.343 | -0.006 -0.006 -0.026 | 0.003 0.000 0.002 |

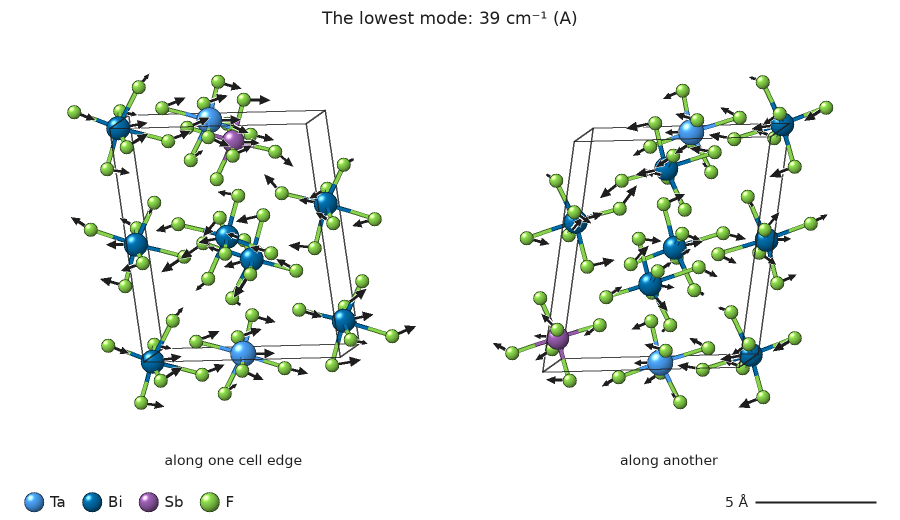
The lowest mode of ordering F1-1 (P1), at 39 cm⁻¹ (A). Its kinetic energy and motion: Bi 61%, F 26%. The arrows give the atoms' displacements, much enlarged and seen along two edges of the cell. Those under 15% of the largest are left out.

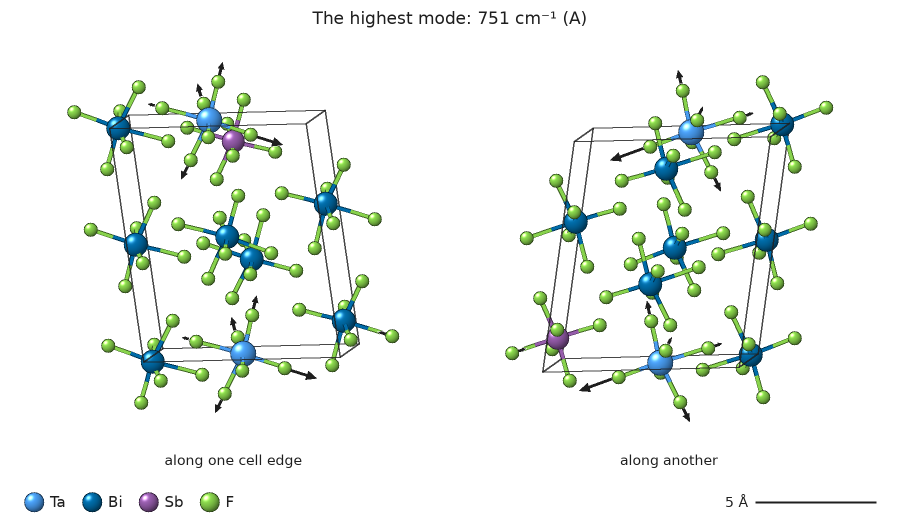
The highest mode of ordering F1-1 (P1), at 751 cm⁻¹ (A). Its kinetic energy and motion: F 96%; stretches Ta–F symmetrically. The arrows give the atoms' displacements, much enlarged and seen along two edges of the cell. Those under 15% of the largest are left out.

#### Convergence and error bars

To test the settings, a mode was frozen in, by 0.03 Å for the atom that moves most, in both senses. The table has its normal coordinate Q in Å √amu, and the returned forces projected on it, in eV/(Å √amu). The frequency is 521.47 times the root of (F₋ − F₊)/2Q.

| Mode | k-mesh | Cutoff (eV) | Q | F₊ | F₋ | cm⁻¹ |
| --- | --- | --- | --- | --- | --- | --- |
| 153 cm⁻¹ (A) | 3×3×3 | 500 | 0.50851 | -0.044152 | 0.043654 | 153.22 |
| 153 cm⁻¹ (A) | 5×5×4 | 500 | 0.50851 | -0.044152 | 0.043654 | 153.22 |
| 153 cm⁻¹ (A) | 3×3×3 | 650 | 0.50851 | -0.044263 | 0.043744 | 153.40 |
| 751 cm⁻¹ (A) | 3×3×3 | 500 | 0.19351 | -0.428944 | 0.376056 | 752.08 |
| 751 cm⁻¹ (A) | 5×5×4 | 500 | 0.19351 | -0.428946 | 0.376057 | 752.08 |
| 751 cm⁻¹ (A) | 3×3×3 | 650 | 0.19351 | -0.427226 | 0.377290 | 751.85 |

So the mode at 153 cm⁻¹ (A) moves by 0.00 for the finer mesh, 0.18 for the higher cutoff, 0.15 for freezing the mode in place of single atoms and 0.22 for the noise in the force constants, which add in quadrature to ±0.4 cm⁻¹.

So the mode at 751 cm⁻¹ (A) moves by 0.00 for the finer mesh, 0.23 for the higher cutoff, 0.86 for freezing the mode in place of single atoms and 0.08 for the noise in the force constants, which add in quadrature to ±0.9 cm⁻¹.

The error bars are numerical, and rounded up. They leave out the functional's own error, which is usually the larger, and all effects of temperature.

#### Against the learned potential

The search for structures calculated the same modes in its learned interatomic potential, which is neither PET-MAD nor PET-OMat, and returned the frequencies in the last column.

| Place | DFT (cm⁻¹) | Potential (cm⁻¹) |
| --- | --- | --- |
| 1 | 39 | 35 |
| 2 | 40 | 35 |
| 3 | 49 | 41 |
| 4 | 50 | 46 |
| 5 | 52 | 49 |
| 6 | 55 | 51 |
| 7 | 57 | 52 |
| 8 | 57 | 54 |
| 9 | 59 | 55 |
| 10 | 61 | 57 |
| 11 | 62 | 60 |
| 12 | 63 | 61 |
| 13 | 71 | 64 |
| 14 | 75 | 69 |
| 15 | 80 | 69 |
| 16 | 85 | 74 |
| 17 | 89 | 75 |
| 18 | 89 | 76 |
| 19 | 91 | 84 |
| 20 | 95 | 86 |
| 21 | 96 | 87 |
| 22 | 100 | 92 |
| 23 | 101 | 94 |
| 24 | 102 | 96 |
| 25 | 104 | 99 |
| 26 | 105 | 100 |
| 27 | 112 | 105 |
| 28 | 113 | 112 |
| 29 | 115 | 114 |
| 30 | 120 | 118 |
| 31 | 121 | 120 |
| 32 | 123 | 121 |
| 33 | 123 | 122 |
| 34 | 125 | 124 |
| 35 | 126 | 127 |
| 36 | 130 | 128 |
| 37 | 132 | 130 |
| 38 | 134 | 132 |
| 39 | 135 | 134 |
| 40 | 137 | 134 |
| 41 | 140 | 138 |
| 42 | 141 | 141 |
| 43 | 143 | 145 |
| 44 | 145 | 145 |
| 45 | 146 | 149 |
| 46 | 149 | 151 |
| 47 | 150 | 151 |
| 48 | 153 | 153 |
| 49 | 154 | 158 |
| 50 | 157 | 163 |
| 51 | 161 | 163 |
| 52 | 164 | 166 |
| 53 | 166 | 167 |
| 54 | 168 | 172 |
| 55 | 169 | 172 |
| 56 | 169 | 173 |
| 57 | 174 | 178 |
| 58 | 175 | 181 |
| 59 | 177 | 183 |
| 60 | 178 | 184 |
| 61 | 179 | 185 |
| 62 | 181 | 186 |
| 63 | 184 | 187 |
| 64 | 186 | 188 |
| 65 | 188 | 191 |
| 66 | 190 | 193 |
| 67 | 192 | 198 |
| 68 | 195 | 199 |
| 69 | 195 | 203 |
| 70 | 196 | 203 |
| 71 | 199 | 205 |
| 72 | 205 | 206 |
| 73 | 206 | 210 |
| 74 | 207 | 215 |
| 75 | 208 | 216 |
| 76 | 210 | 218 |
| 77 | 212 | 221 |
| 78 | 220 | 229 |
| 79 | 222 | 230 |
| 80 | 226 | 232 |
| 81 | 228 | 233 |
| 82 | 230 | 236 |
| 83 | 232 | 240 |
| 84 | 234 | 240 |
| 85 | 235 | 242 |
| 86 | 237 | 244 |
| 87 | 238 | 246 |
| 88 | 240 | 246 |
| 89 | 242 | 252 |
| 90 | 245 | 254 |
| 91 | 246 | 255 |
| 92 | 247 | 257 |
| 93 | 250 | 260 |
| 94 | 254 | 263 |
| 95 | 261 | 268 |
| 96 | 270 | 280 |
| 97 | 275 | 284 |
| 98 | 277 | 288 |
| 99 | 281 | 291 |
| 100 | 286 | 294 |
| 101 | 298 | 307 |
| 102 | 396 | 406 |
| 103 | 419 | 432 |
| 104 | 455 | 472 |
| 105 | 456 | 473 |
| 106 | 473 | 492 |
| 107 | 476 | 495 |
| 108 | 489 | 508 |
| 109 | 517 | 538 |
| 110 | 565 | 601 |
| 111 | 570 | 604 |
| 112 | 573 | 608 |
| 113 | 573 | 608 |
| 114 | 575 | 610 |
| 115 | 578 | 613 |
| 116 | 588 | 623 |
| 117 | 588 | 624 |
| 118 | 589 | 624 |
| 119 | 591 | 624 |
| 120 | 592 | 625 |
| 121 | 593 | 626 |
| 122 | 594 | 627 |
| 123 | 596 | 628 |
| 124 | 598 | 629 |
| 125 | 602 | 633 |
| 126 | 604 | 634 |
| 127 | 605 | 637 |
| 128 | 606 | 642 |
| 129 | 612 | 648 |
| 130 | 612 | 649 |
| 131 | 614 | 651 |
| 132 | 617 | 651 |
| 133 | 623 | 658 |
| 134 | 636 | 665 |
| 135 | 667 | 689 |
| 136 | 674 | 696 |
| 137 | 676 | 703 |
| 138 | 685 | 706 |
| 139 | 703 | 725 |
| 140 | 714 | 734 |
| 141 | 751 | 767 |

Paired in order of frequency, the learned potential's 141 optical modes differ from DFT's by 17 cm⁻¹ in root mean square, and by 37 at most. Above 100 cm⁻¹ the potential is 3.2% higher at the median. Its lowest is 35 cm⁻¹ and its highest 767. Each method is on its own relaxed cell.

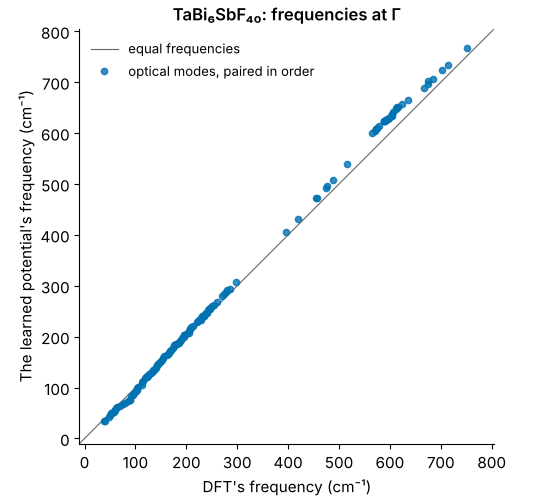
The optical frequencies at Γ of ordering F1-1 (P1), in the learned potential against DFT, paired in order of frequency and not by symmetry. An imaginary frequency is drawn as negative.

### Ordering F1-6 (P1)

#### The relaxed cell

Frequencies are curvatures of the energy at its minimum, and a low one moves a lot with a small error in the structure. So the cell and the atoms were relaxed again with the settings that give the forces: r²SCAN+rVV10 in our DFT code, with projector-augmented waves up to 500 eV and a mesh of 3×3×3 k-points through Γ. All the runs here are without spin polarisation or spin–orbit coupling. Our DFT code's steps follow, between which the energy can also shift slightly as the basis follows the cell. The aim was forces under 0.004 eV/Å and stresses under 0.01 GPa.

| Step | Energy above the lowest (meV/atom) | Largest force component (eV/Å) | Pressure (GPa) |
| --- | --- | --- | --- |
| 1 | 0.141 | 0.1393 | -0.437 |
| 2 | 0.013 | 0.0527 | -0.018 |
| 3 | 0.000 | 0.0228 | 0.021 |
| 4 | 0.000 | 0.0081 | 0.009 |
| 5 | 0.000 | 0.0176 | 0.000 |
| 6 | 0.000 | 0.0015 | 0.000 |
| 7 | 0.026 | 0.0015 | 0.002 |

The volume went from 13.667 to 13.640 Å³ per atom. The total energy at rest is -2567.7159 eV per atom, which compares only with runs of the same build and settings. The space group is P1 and the point group 1. The gap on this mesh is 2.67 eV. The primitive cell that it returned, averaged over that symmetry, has these vectors, as rows in Å. They fix the Cartesian axes x, y and z of every tensor below:

```
 8.5588  -0.0007  -0.0007
-3.2889   7.9019   0.0012
-0.9706  -1.4611   9.6811
```

| Atom | Fractional coordinates in the primitive cell |
| --- | --- |
| F1 | 0.72348 0.03063 0.05720 |
| F2 | 0.53224 0.21716 0.56021 |
| F3 | 0.58376 0.67708 0.42806 |
| F4 | 0.17993 0.08407 0.92973 |
| F5 | 0.82054 0.93045 0.81835 |
| F6 | 0.43320 0.31868 0.31944 |
| F7 | 0.47988 0.78154 0.66972 |
| F8 | 0.26390 0.97905 0.17680 |
| F9 | 0.45082 0.32355 0.82674 |
| F10 | 0.67272 0.54337 0.17271 |
| F11 | 0.33426 0.41844 0.06152 |
| F12 | 0.57728 0.66173 0.93887 |
| F13 | 0.22791 0.51672 0.82015 |
| F14 | 0.61868 0.11404 0.78947 |
| F15 | 0.38290 0.87988 0.93423 |
| F16 | 0.87968 0.37412 0.19981 |
| F17 | 0.23397 0.51955 0.32443 |
| F18 | 0.52929 0.22426 0.05565 |
| F19 | 0.28360 0.97910 0.67214 |
| F20 | 0.77120 0.46644 0.94238 |
| F21 | 0.31820 0.41233 0.57157 |
| F22 | 0.91143 0.81569 0.06930 |
| F23 | 0.96486 0.27199 0.94048 |
| F24 | 0.77179 0.46241 0.44152 |
| F25 | 0.11186 0.61234 0.56709 |
| F26 | 0.11477 0.61198 0.06600 |
| F27 | 0.06338 0.17398 0.18008 |
| F28 | 0.67232 0.56002 0.68188 |
| F29 | 0.82071 0.93582 0.31841 |
| F30 | 0.05666 0.17032 0.68261 |
| F31 | 0.91296 0.81592 0.56865 |
| F32 | 0.17948 0.08290 0.43105 |
| F33 | 0.62295 0.12553 0.29821 |
| F34 | 0.02050 0.73247 0.32253 |
| F35 | 0.87282 0.37568 0.69935 |
| F36 | 0.39319 0.89393 0.43917 |
| F37 | 0.71683 0.03022 0.55826 |
| F38 | 0.01758 0.73262 0.82331 |
| F39 | 0.96504 0.27213 0.44270 |
| F40 | 0.47946 0.76858 0.18038 |
| Sb1 | 0.49079 0.99003 0.62153 |
| Ta1 | 0.53876 0.45657 0.99961 |
| Bi1 | 0.48234 0.98460 0.12612 |
| Bi2 | 0.96064 0.03421 0.99893 |
| Bi3 | 0.01130 0.51366 0.87316 |
| Bi4 | 0.01492 0.51440 0.37364 |
| Bi5 | 0.96054 0.03475 0.49955 |
| Bi6 | 0.53541 0.45997 0.49970 |

#### Displaced cells and force constants

Each atom that symmetry doesn't relate to an earlier one was moved by 0.015 Å, in as many directions as its site's symmetry needs, and in both senses unless symmetry turns one into the other. That takes 288 cells, where there would be 288 without symmetry. Our DFT code returned these energies in eV (at zero smearing) and forces along x, y and z in eV/Å, with the shifts in Å:

```
at rest; energy -123250.364257
F1 0.00024 0.00014 0.00013
F2 -0.00011 0.00021 0.00002
F3 0.00017 0.00004 -0.00028
F4 0.00000 0.00001 0.00013
F5 0.00009 0.00001 -0.00007
F6 0.00002 0.00008 0.00002
F7 0.00008 -0.00020 -0.00018
F8 -0.00034 0.00004 0.00022
F9 -0.00016 -0.00015 0.00011
F10 0.00005 0.00056 0.00048
F11 -0.00021 0.00017 -0.00004
F12 -0.00016 0.00006 0.00027
F13 -0.00006 -0.00024 0.00012
F14 0.00006 0.00018 -0.00029
F15 0.00002 0.00001 0.00054
F16 0.00008 0.00013 0.00043
F17 0.00025 -0.00010 -0.00011
F18 -0.00004 -0.00048 0.00004
F19 0.00011 0.00000 -0.00017
F20 0.00052 0.00021 -0.00021
F21 0.00012 -0.00017 0.00001
F22 0.00002 -0.00018 0.00021
F23 0.00008 -0.00001 0.00014
F24 -0.00028 -0.00001 -0.00001
F25 -0.00015 -0.00009 -0.00034
F26 0.00005 0.00001 0.00005
F27 -0.00002 0.00003 0.00047
F28 0.00004 -0.00020 -0.00029
F29 0.00004 -0.00025 0.00004
F30 -0.00002 -0.00003 -0.00008
F31 -0.00017 0.00004 -0.00019
F32 0.00002 0.00007 -0.00028
F33 0.00023 0.00015 0.00006
F34 -0.00023 0.00011 0.00007
F35 0.00000 -0.00013 -0.00028
F36 0.00016 0.00012 -0.00025
F37 0.00021 -0.00020 0.00000
F38 -0.00005 0.00007 0.00004
F39 -0.00004 -0.00034 0.00010
F40 0.00027 -0.00017 0.00008
Sb1 -0.00057 -0.00041 0.00083
Ta1 0.00009 -0.00022 -0.00044
Bi1 -0.00017 0.00023 -0.00151
Bi2 -0.00018 -0.00002 -0.00084
Bi3 -0.00028 0.00005 -0.00001
Bi4 0.00026 0.00031 -0.00035
Bi5 0.00026 0.00027 0.00058
Bi6 -0.00013 0.00018 0.00103

F1 moved by 0.01500 0.00000 0.00000; energy -123250.362814
F1 -0.19283 -0.02284 0.04977
F2 0.00042 -0.00076 -0.00074
F3 -0.00018 0.00047 -0.00112
F4 0.01133 0.00363 -0.00326
F5 0.00615 -0.00113 -0.01240
F6 0.00119 -0.00050 -0.00067
F7 -0.00145 0.00011 -0.00021
F8 0.01282 -0.00051 -0.00146
F9 0.00038 -0.00088 0.00166
F10 -0.00139 -0.00147 0.00023
F11 0.00221 0.00106 0.00031
F12 -0.00207 -0.00304 0.00189
F13 0.00191 0.00191 0.00005
F14 -0.00145 -0.00036 0.00164
F15 0.01477 0.00676 0.00675
F16 -0.00169 0.00006 0.00103
F17 0.00068 0.00127 0.00031
F18 0.01379 -0.02060 0.00392
F19 0.00092 -0.00035 0.00039
F20 -0.00378 -0.00146 0.00085
F21 0.00068 0.00001 -0.00020
F22 0.01002 -0.00687 -0.00084
F23 0.00007 0.01967 -0.00734
F24 -0.00151 -0.00119 -0.00038
F25 0.00003 0.00001 -0.00030
F26 0.00197 0.00191 0.00139
F27 0.01409 0.00614 0.00692
F28 -0.00044 -0.00070 -0.00132
F29 -0.00116 -0.00071 0.00194
F30 0.00040 0.00036 -0.00170
F31 0.00032 -0.00008 -0.00142
F32 0.00082 -0.00025 0.00046
F33 0.00609 -0.00197 -0.01232
F34 0.00025 -0.00048 0.00046
F35 -0.00067 0.00021 -0.00173
F36 0.00049 0.00055 -0.00251
F37 -0.00310 0.00008 -0.00082
F38 0.00225 -0.00052 -0.00047
F39 -0.00145 0.00056 -0.00001
F40 0.00346 0.00682 -0.00312
Sb1 0.00342 -0.00046 0.00240
Ta1 0.00040 0.01510 -0.00754
Bi1 0.04349 0.01815 -0.01732
Bi2 0.05586 -0.00737 -0.01079
Bi3 -0.00158 -0.01183 0.00266
Bi4 0.00282 0.00003 -0.00187
Bi5 0.00268 -0.00059 0.00243
Bi6 -0.00124 0.00197 0.00440

F1 moved by -0.01500 0.00000 0.00000; energy -123250.362808
F1 0.19289 0.02461 -0.04994
F2 -0.00062 0.00116 0.00081
F3 0.00052 -0.00038 0.00056
F4 -0.01138 -0.00361 0.00354
F5 -0.00611 0.00107 0.01195
F6 -0.00116 0.00067 0.00072
F7 0.00162 -0.00050 -0.00016
F8 -0.01341 0.00060 0.00187
F9 -0.00070 0.00058 -0.00146
F10 0.00149 0.00261 0.00073
F11 -0.00260 -0.00072 -0.00040
F12 0.00173 0.00331 -0.00136
F13 -0.00202 -0.00240 0.00018
F14 0.00159 0.00073 -0.00214
F15 -0.01506 -0.00700 -0.00604
F16 0.00182 0.00013 -0.00025
F17 -0.00020 -0.00146 -0.00053
F18 -0.01418 0.02009 -0.00391
F19 -0.00068 0.00036 -0.00073
F20 0.00479 0.00186 -0.00127
F21 -0.00043 -0.00035 0.00021
F22 -0.00982 0.00625 0.00128
F23 0.00000 -0.01952 0.00755
F24 0.00097 0.00117 0.00035
F25 -0.00033 -0.00019 -0.00037
F26 -0.00187 -0.00189 -0.00127
F27 -0.01378 -0.00583 -0.00558
F28 0.00052 0.00031 0.00074
F29 0.00120 0.00020 -0.00194
F30 -0.00044 -0.00042 0.00153
F31 -0.00066 0.00017 0.00102
F32 -0.00079 0.00037 -0.00102
F33 -0.00548 0.00237 0.01274
F34 -0.00070 0.00069 -0.00033
F35 0.00067 -0.00048 0.00114
F36 -0.00016 -0.00031 0.00202
F37 0.00352 -0.00048 0.00082
F38 -0.00235 0.00065 0.00055
F39 0.00138 -0.00123 0.00021
F40 -0.00275 -0.00728 0.00332
Sb1 -0.00460 -0.00040 -0.00082
Ta1 -0.00023 -0.01574 0.00675
Bi1 -0.05273 -0.01990 0.01747
Bi2 -0.04692 0.00787 0.00643
Bi3 0.00105 0.01203 -0.00267
Bi4 -0.00227 0.00061 0.00123
Bi5 -0.00212 0.00115 -0.00121
Bi6 0.00097 -0.00161 -0.00235

F1 moved by -0.00576 0.01385 0.00000; energy -123250.363927
F1 0.05204 -0.02601 -0.01337
F2 -0.00039 0.00062 0.00008
F3 0.00023 0.00026 -0.00016
F4 -0.00397 -0.00146 0.00134
F5 -0.00329 -0.00174 0.00526
F6 -0.00033 0.00035 0.00030
F7 0.00059 -0.00061 -0.00009
F8 -0.00260 0.00002 0.00025
F9 -0.00049 0.00071 -0.00006
F10 0.00012 0.00191 0.00050
F11 -0.00072 0.00058 -0.00017
F12 -0.00034 0.00734 0.00030
F13 -0.00018 -0.00032 0.00007
F14 -0.00019 -0.00006 -0.00288
F15 -0.00080 -0.00285 -0.00042
F16 0.00127 0.00373 0.00396
F17 0.00082 -0.00022 -0.00014
F18 -0.01177 0.00990 -0.00123
F19 -0.00031 -0.00008 -0.00033
F20 0.00097 0.00134 -0.00042
F21 0.00003 -0.00017 0.00010
F22 -0.00880 0.00176 0.00152
F23 0.00465 0.00198 -0.00210
F24 -0.00080 0.00026 0.00046
F25 -0.00018 -0.00008 -0.00048
F26 -0.00040 0.00027 -0.00001
F27 -0.00016 -0.00257 -0.00034
F28 0.00011 0.00007 0.00010
F29 -0.00040 -0.00036 -0.00262
F30 -0.00014 -0.00029 0.00036
F31 -0.00046 0.00023 0.00003
F32 -0.00042 -0.00001 -0.00048
F33 -0.00333 -0.00131 0.00582
F34 -0.00055 0.00116 0.00003
F35 0.00009 0.00007 -0.00015
F36 0.00011 -0.00012 0.00019
F37 0.00172 -0.00040 -0.00006
F38 -0.00084 0.00073 0.00039
F39 0.00064 -0.00165 0.00056
F40 0.00513 0.00002 -0.00174
Sb1 -0.00155 0.00088 0.00136
Ta1 0.00261 -0.01390 0.00261
Bi1 -0.00389 0.00909 -0.00046
Bi2 -0.02362 0.01262 0.00374
Bi3 0.00060 -0.00184 -0.00012
Bi4 -0.00107 -0.00078 -0.00214
Bi5 -0.00017 0.00188 0.00076
Bi6 0.00063 -0.00104 -0.00011

F1 moved by 0.00576 -0.01385 0.00000; energy -123250.363927
F1 -0.05228 0.02576 0.01389
F2 0.00018 -0.00020 -0.00003
F3 0.00010 -0.00017 -0.00039
F4 0.00394 0.00145 -0.00106
F5 0.00344 0.00178 -0.00552
F6 0.00036 -0.00019 -0.00025
F7 -0.00043 0.00022 -0.00027
F8 0.00200 0.00005 0.00017
F9 0.00016 -0.00102 0.00026
F10 -0.00002 -0.00077 0.00047
F11 0.00029 -0.00024 0.00010
F12 0.00001 -0.00735 0.00019
F13 0.00006 -0.00017 0.00017
F14 0.00030 0.00041 0.00228
F15 0.00089 0.00285 0.00146
F16 -0.00109 -0.00337 -0.00301
F17 -0.00031 0.00002 -0.00008
F18 0.01131 -0.01062 0.00129
F19 0.00054 0.00007 0.00000
F20 0.00008 -0.00092 -0.00001
F21 0.00022 -0.00017 -0.00009
F22 0.00915 -0.00226 -0.00111
F23 -0.00443 -0.00196 0.00233
F24 0.00023 -0.00030 -0.00048
F25 -0.00012 -0.00010 -0.00019
F26 0.00050 -0.00024 0.00011
F27 0.00006 0.00265 0.00134
F28 -0.00003 -0.00046 -0.00068
F29 0.00049 -0.00014 0.00271
F30 0.00009 0.00022 -0.00052
F31 0.00012 -0.00014 -0.00040
F32 0.00046 0.00015 -0.00009
F33 0.00381 0.00160 -0.00560
F34 0.00010 -0.00093 0.00011
F35 -0.00009 -0.00033 -0.00042
F36 0.00022 0.00036 -0.00069
F37 -0.00131 0.00000 0.00006
F38 0.00075 -0.00059 -0.00031
F39 -0.00071 0.00096 -0.00035
F40 -0.00461 -0.00042 0.00195
Sb1 0.00041 -0.00170 0.00028
Ta1 -0.00241 0.01341 -0.00347
Bi1 0.00400 -0.00846 -0.00273
Bi2 0.02350 -0.01234 -0.00554
Bi3 -0.00119 0.00197 0.00010
Bi4 0.00158 0.00141 0.00144
Bi5 0.00070 -0.00135 0.00041
Bi6 -0.00088 0.00141 0.00217

F1 moved by -0.00148 -0.00223 0.01476; energy -123250.363762
F1 0.07204 0.01405 -0.05779
F2 -0.00006 -0.00042 0.00138
F3 0.00026 -0.00028 0.00033
F4 -0.00397 -0.00138 0.00090
F5 -0.01040 0.00169 0.01038
F6 -0.00054 0.00049 0.00054
F7 0.00078 -0.00006 0.00061
F8 -0.00609 0.00018 0.00057
F9 -0.00021 -0.00013 -0.00069
F10 0.00032 0.00085 -0.00049
F11 -0.00055 -0.00024 -0.00062
F12 0.00040 0.00262 -0.00074
F13 -0.00087 -0.00111 0.00029
F14 0.00240 -0.00015 0.00458
F15 0.00185 0.00076 -0.00265
F16 0.00086 0.00213 0.00110
F17 0.00013 -0.00051 -0.00013
F18 -0.00177 0.00523 -0.00319
F19 0.00041 0.00023 0.00019
F20 0.00232 0.00053 -0.00082
F21 -0.00003 -0.00019 0.00035
F22 -0.00081 0.00157 -0.00191
F23 -0.00282 -0.01239 0.00413
F24 -0.00025 0.00053 0.00050
F25 -0.00016 -0.00003 0.00009
F26 -0.00063 -0.00097 -0.00118
F27 0.00172 0.00034 -0.00253
F28 0.00027 0.00003 0.00061
F29 0.00259 -0.00092 0.00515
F30 -0.00028 -0.00027 0.00113
F31 -0.00027 -0.00046 0.00126
F32 0.00022 0.00032 -0.00015
F33 -0.00963 0.00196 0.01031
F34 -0.00035 0.00039 -0.00003
F35 0.00029 -0.00039 0.00073
F36 0.00000 -0.00015 0.00153
F37 -0.00031 -0.00058 0.00172
F38 -0.00080 0.00043 0.00020
F39 0.00049 -0.00010 0.00050
F40 -0.00466 -0.00504 0.00091
Sb1 -0.00284 -0.00042 -0.00618
Ta1 -0.00096 -0.00455 0.00478
Bi1 -0.02337 -0.01118 0.02049
Bi2 -0.01267 0.00171 0.01371
Bi3 -0.00037 0.00674 -0.00127
Bi4 -0.00082 -0.00093 -0.00102
Bi5 -0.00121 0.00038 -0.00538
Bi6 0.00056 -0.00044 -0.00218

F1 moved by 0.00148 0.00223 -0.01476; energy -123250.363760
F1 -0.07095 -0.01360 0.05803
F2 -0.00016 0.00084 -0.00133
F3 0.00008 0.00036 -0.00088
F4 0.00392 0.00137 -0.00060
F5 0.01089 -0.00181 -0.01099
F6 0.00057 -0.00033 -0.00050
F7 -0.00062 -0.00033 -0.00097
F8 0.00545 -0.00011 -0.00015
F9 -0.00011 -0.00017 0.00092
F10 -0.00021 0.00028 0.00144
F11 0.00015 0.00057 0.00054
F12 -0.00072 -0.00248 0.00128
F13 0.00076 0.00063 -0.00005
F14 -0.00234 0.00055 -0.00527
F15 -0.00175 -0.00073 0.00366
F16 -0.00070 -0.00187 -0.00026
F17 0.00036 0.00031 -0.00009
F18 0.00175 -0.00618 0.00323
F19 -0.00019 -0.00024 -0.00052
F20 -0.00130 -0.00011 0.00041
F21 0.00028 -0.00014 -0.00034
F22 0.00080 -0.00197 0.00238
F23 0.00306 0.01259 -0.00390
F24 -0.00030 -0.00055 -0.00053
F25 -0.00014 -0.00015 -0.00077
F26 0.00072 0.00101 0.00129
F27 -0.00182 -0.00027 0.00354
F28 -0.00020 -0.00043 -0.00119
F29 -0.00244 0.00037 -0.00494
F30 0.00024 0.00021 -0.00130
F31 -0.00007 0.00054 -0.00164
F32 -0.00017 -0.00018 -0.00042
F33 0.00978 -0.00153 -0.00976
F34 -0.00010 -0.00017 0.00016
F35 -0.00029 0.00014 -0.00130
F36 0.00032 0.00038 -0.00202
F37 0.00072 0.00017 -0.00171
F38 0.00070 -0.00029 -0.00011
F39 -0.00056 -0.00056 -0.00031
F40 0.00514 0.00455 -0.00073
Sb1 0.00172 -0.00038 0.00781
Ta1 0.00111 0.00410 -0.00565
Bi1 0.02168 0.01142 -0.02337
Bi2 0.01304 -0.00172 -0.01549
Bi3 -0.00018 -0.00667 0.00124
Bi4 0.00133 0.00154 0.00037
Bi5 0.00172 0.00013 0.00657
Bi6 -0.00080 0.00080 0.00424

F2 moved by 0.01500 0.00000 0.00000; energy -123250.363861
F1 0.00076 0.00006 0.00022
F2 -0.05266 0.03652 -0.01344
F3 0.00035 -0.00423 0.00103
F4 0.00025 0.00014 0.00020
F5 0.00051 -0.00020 0.00025
F6 -0.00012 -0.00335 0.00443
F7 0.00035 -0.00284 -0.00001
F8 -0.00090 0.00033 0.00033
F9 -0.00003 -0.00057 -0.00336
F10 -0.00037 0.00041 0.00050
F11 -0.00018 0.00000 0.00021
F12 -0.00006 -0.00031 0.00015
F13 0.00106 -0.00009 0.00005
F14 -0.00005 -0.00550 0.00850
F15 -0.00020 -0.00016 0.00093
F16 0.00017 0.00031 0.00061
F17 0.00106 -0.00049 0.00021
F18 -0.00073 0.00065 0.00001
F19 -0.00101 0.00788 -0.00348
F20 -0.00083 0.00034 0.00019
F21 0.00393 -0.00636 0.00140
F22 0.00009 -0.00029 0.00030
F23 0.00053 -0.00039 0.00061
F24 -0.00078 0.00416 -0.00178
F25 0.00023 -0.00030 -0.00037
F26 0.00004 0.00000 -0.00008
F27 0.00020 0.00019 0.00087
F28 -0.00188 -0.00155 -0.00101
F29 0.00117 -0.00015 -0.00021
F30 0.00136 0.00048 -0.00023
F31 0.00074 -0.00030 -0.00039
F32 0.00594 0.00256 0.00089
F33 0.00009 -0.00029 -0.00277
F34 -0.00024 0.00002 0.00005
F35 0.00318 0.00266 0.00350
F36 -0.00354 -0.00236 -0.00179
F37 0.02055 -0.01072 -0.00186
F38 -0.00036 0.00062 -0.00002
F39 0.00080 0.00054 -0.00016
F40 0.00038 -0.00059 -0.00005
Sb1 0.01695 -0.00496 0.00369
Ta1 0.00186 0.00005 0.00069
Bi1 0.00153 -0.00002 -0.00112
Bi2 -0.00176 0.00017 -0.00200
Bi3 -0.00072 -0.00183 -0.00179
Bi4 -0.00127 0.00016 -0.00053
Bi5 -0.01259 -0.00231 0.00373
Bi6 0.01639 -0.00822 0.00288

F2 moved by -0.01500 0.00000 0.00000; energy -123250.363866
F1 -0.00029 0.00023 0.00004
F2 0.05216 -0.03657 0.01363
F3 -0.00002 0.00428 -0.00156
F4 -0.00024 -0.00012 0.00006
F5 -0.00034 0.00021 -0.00040
F6 0.00017 0.00351 -0.00451
F7 -0.00022 0.00251 -0.00037
F8 0.00021 -0.00026 0.00010
F9 -0.00029 0.00026 0.00359
F10 0.00047 0.00071 0.00045
F11 -0.00023 0.00033 -0.00029
F12 -0.00026 0.00042 0.00039
F13 -0.00117 -0.00040 0.00020
F14 0.00009 0.00587 -0.00901
F15 0.00023 0.00017 0.00015
F16 -0.00001 -0.00005 0.00025
F17 -0.00057 0.00031 -0.00044
F18 0.00065 -0.00162 0.00006
F19 0.00121 -0.00795 0.00319
F20 0.00185 0.00007 -0.00062
F21 -0.00389 0.00622 -0.00139
F22 -0.00005 -0.00007 0.00012
F23 -0.00036 0.00035 -0.00033
F24 0.00028 -0.00412 0.00171
F25 -0.00054 0.00013 -0.00030
F26 0.00005 0.00003 0.00018
F27 -0.00024 -0.00014 0.00008
F28 0.00201 0.00114 0.00049
F29 -0.00109 -0.00036 0.00027
F30 -0.00141 -0.00054 0.00008
F31 -0.00106 0.00038 0.00002
F32 -0.00605 -0.00249 -0.00153
F33 0.00037 0.00059 0.00287
F34 -0.00020 0.00021 0.00009
F35 -0.00308 -0.00285 -0.00397
F36 0.00382 0.00273 0.00131
F37 -0.01960 0.00991 0.00184
F38 0.00026 -0.00046 0.00010
F39 -0.00088 -0.00120 0.00036
F40 0.00016 0.00026 0.00022
Sb1 -0.01816 0.00452 -0.00216
Ta1 -0.00169 -0.00047 -0.00154
Bi1 -0.00186 0.00050 -0.00191
Bi2 0.00140 -0.00021 0.00032
Bi3 0.00018 0.00193 0.00176
Bi4 0.00179 0.00042 -0.00016
Bi5 0.01306 0.00284 -0.00258
Bi6 -0.01647 0.00871 -0.00086

F2 moved by -0.00576 0.01385 0.00000; energy -123250.362708
F1 -0.00087 0.00022 -0.00057
F2 0.05370 -0.20046 0.04972
F3 -0.00075 0.01204 -0.00387
F4 0.00037 -0.00014 -0.00057
F5 -0.00091 0.00082 -0.00084
F6 -0.00311 0.00538 -0.01100
F7 -0.00499 0.01191 -0.00226
F8 0.00058 -0.00121 0.00021
F9 -0.00020 -0.00223 0.00219
F10 0.00012 0.00087 -0.00143
F11 -0.00009 0.00050 -0.00098
F12 -0.00065 0.00052 0.00089
F13 -0.00080 -0.00009 0.00056
F14 -0.00640 0.00708 -0.01918
F15 0.00033 0.00044 -0.00129
F16 0.00068 -0.00037 -0.00081
F17 -0.00110 0.00158 -0.00055
F18 0.00136 -0.00319 -0.00071
F19 0.00989 0.00961 -0.00584
F20 0.00191 -0.00061 -0.00024
F21 -0.00842 0.00608 -0.00138
F22 -0.00009 0.00041 0.00005
F23 -0.00032 -0.00160 -0.00012
F24 0.01704 0.00771 -0.00729
F25 0.00069 0.00205 0.00083
F26 0.00011 0.00024 0.00015
F27 -0.00031 -0.00064 -0.00048
F28 -0.00016 0.01428 0.00493
F29 -0.00104 -0.00001 0.00123
F30 -0.00137 -0.00168 0.00000
F31 -0.00047 0.00234 0.00037
F32 -0.00063 -0.00245 0.00040
F33 0.00036 -0.00139 0.00208
F34 0.00082 0.00243 0.00011
F35 0.00085 -0.00175 0.00042
F36 0.00093 0.02451 0.01207
F37 -0.03262 0.00780 0.00491
F38 0.00098 0.00093 0.00046
F39 0.00016 -0.00532 0.00128
F40 -0.00037 0.00050 0.00076
Sb1 -0.00712 0.07261 -0.02056
Ta1 -0.00144 0.00219 0.00141
Bi1 -0.00193 0.00385 -0.00089
Bi2 0.00202 -0.00011 0.00234
Bi3 -0.00176 0.00219 -0.00157
Bi4 -0.01005 -0.00486 0.00190
Bi5 0.01394 0.00613 -0.00638
Bi6 -0.01869 0.02076 -0.00046

F2 moved by 0.00576 -0.01385 0.00000; energy -123250.362668
F1 0.00131 0.00007 0.00085
F2 -0.05412 0.20796 -0.05204
F3 0.00110 -0.01194 0.00330
F4 -0.00036 0.00016 0.00082
F5 0.00108 -0.00080 0.00070
F6 0.00310 -0.00533 0.01072
F7 0.00514 -0.01224 0.00189
F8 -0.00125 0.00129 0.00022
F9 -0.00010 0.00186 -0.00208
F10 -0.00002 0.00025 0.00235
F11 -0.00031 -0.00016 0.00088
F12 0.00032 -0.00043 -0.00033
F13 0.00065 -0.00040 -0.00032
F14 0.00653 -0.00654 0.01891
F15 -0.00029 -0.00041 0.00237
F16 -0.00053 0.00062 0.00165
F17 0.00157 -0.00178 0.00032
F18 -0.00143 0.00221 0.00078
F19 -0.00987 -0.00948 0.00554
F20 -0.00086 0.00101 -0.00019
F21 0.00837 -0.00634 0.00140
F22 0.00014 -0.00077 0.00037
F23 0.00048 0.00160 0.00038
F24 -0.01732 -0.00771 0.00716
F25 -0.00100 -0.00222 -0.00149
F26 -0.00002 -0.00021 -0.00004
F27 0.00027 0.00069 0.00142
F28 0.00033 -0.01423 -0.00515
F29 0.00113 -0.00049 -0.00117
F30 0.00133 0.00162 -0.00015
F31 0.00015 -0.00225 -0.00075
F32 0.00078 0.00261 -0.00095
F33 0.00010 0.00173 -0.00188
F34 -0.00128 -0.00219 0.00002
F35 -0.00090 0.00143 -0.00107
F36 -0.00075 -0.02484 -0.01306
F37 0.03372 -0.00839 -0.00498
F38 -0.00106 -0.00079 -0.00037
F39 -0.00024 0.00460 -0.00107
F40 0.00091 -0.00081 -0.00059
Sb1 0.00816 -0.08686 0.02667
Ta1 0.00161 -0.00255 -0.00216
Bi1 0.00157 -0.00341 -0.00217
Bi2 -0.00238 0.00004 -0.00402
Bi3 0.00120 -0.00203 0.00160
Bi4 0.01059 0.00550 -0.00257
Bi5 -0.01354 -0.00564 0.00757
Bi6 0.01615 -0.01411 0.00066

F2 moved by -0.00148 -0.00223 0.01476; energy -123250.363680
F1 -0.00043 -0.00011 0.00147
F2 -0.01388 0.07658 -0.06814
F3 0.00036 -0.00406 0.00058
F4 -0.00028 -0.00003 0.00068
F5 0.00074 -0.00036 0.00050
F6 0.00470 -0.00800 0.00858
F7 0.00225 -0.00554 -0.00055
F8 -0.00046 0.00064 0.00095
F9 -0.00211 0.00269 0.00692
F10 0.00065 0.00053 0.00319
F11 -0.00101 -0.00015 0.00112
F12 -0.00010 0.00024 0.00037
F13 0.00029 -0.00023 0.00002
F14 0.00881 -0.01265 0.01650
F15 -0.00015 -0.00023 0.00205
F16 -0.00021 0.00032 0.00135
F17 0.00088 -0.00048 0.00003
F18 -0.00023 -0.00111 0.00170
F19 -0.00564 -0.01083 0.00153
F20 0.00034 0.00076 0.00022
F21 0.00195 -0.00046 -0.00161
F22 0.00008 -0.00035 0.00056
F23 0.00054 0.00023 0.00063
F24 -0.00947 -0.00689 0.00373
F25 -0.00066 -0.00089 -0.00149
F26 0.00012 0.00005 0.00050
F27 0.00010 0.00034 0.00134
F28 -0.00032 0.00090 -0.00302
F29 0.00040 -0.00023 -0.00032
F30 0.00018 0.00032 -0.00088
F31 -0.00032 -0.00056 -0.00080
F32 0.00183 0.00143 -0.00103
F33 -0.00117 0.00223 0.00538
F34 -0.00056 -0.00073 0.00017
F35 0.00167 0.00150 0.00042
F36 0.00021 0.00479 -0.00449
F37 0.00690 0.00034 -0.00423
F38 -0.00036 -0.00014 0.00003
F39 -0.00034 0.00141 -0.00050
F40 0.00036 0.00009 0.00040
Sb1 -0.00107 -0.03433 0.03270
Ta1 0.00078 -0.00233 -0.00910
Bi1 0.00062 -0.00163 -0.00807
Bi2 -0.00113 0.00036 -0.00410
Bi3 -0.00103 -0.00157 -0.00082
Bi4 0.00569 0.00225 -0.00142
Bi5 -0.00274 -0.00192 0.00503
Bi6 0.00335 -0.00230 0.01191

F2 moved by 0.00148 0.00223 -0.01476; energy -123250.363682
F1 0.00092 0.00040 -0.00121
F2 0.01328 -0.07452 0.06786
F3 -0.00002 0.00410 -0.00110
F4 0.00028 0.00005 -0.00043
F5 -0.00056 0.00037 -0.00066
F6 -0.00489 0.00839 -0.00896
F7 -0.00210 0.00518 0.00015
F8 -0.00023 -0.00057 -0.00051
F9 0.00171 -0.00296 -0.00657
F10 -0.00055 0.00061 -0.00224
F11 0.00059 0.00048 -0.00120
F12 -0.00022 -0.00012 0.00017
F13 -0.00041 -0.00026 0.00022
F14 -0.00836 0.01262 -0.01646
F15 0.00018 0.00024 -0.00097
F16 0.00038 -0.00006 -0.00048
F17 -0.00038 0.00029 -0.00024
F18 0.00015 0.00015 -0.00163
F19 0.00571 0.01064 -0.00187
F20 0.00070 -0.00034 -0.00065
F21 -0.00175 0.00008 0.00167
F22 -0.00004 -0.00001 -0.00014
F23 -0.00037 -0.00024 -0.00036
F24 0.00913 0.00703 -0.00382
F25 0.00036 0.00072 0.00083
F26 -0.00003 -0.00002 -0.00039
F27 -0.00015 -0.00029 -0.00039
F28 0.00044 -0.00132 0.00252
F29 -0.00032 -0.00028 0.00040
F30 -0.00024 -0.00039 0.00072
F31 -0.00003 0.00065 0.00043
F32 -0.00177 -0.00129 0.00047
F33 0.00172 -0.00197 -0.00541
F34 0.00012 0.00097 -0.00004
F35 -0.00167 -0.00176 -0.00101
F36 0.00011 -0.00443 0.00399
F37 -0.00662 -0.00066 0.00421
F38 0.00026 0.00028 0.00005
F39 0.00028 -0.00211 0.00072
F40 0.00018 -0.00043 -0.00022
Sb1 0.00039 0.03157 -0.03084
Ta1 -0.00063 0.00187 0.00826
Bi1 -0.00095 0.00214 0.00502
Bi2 0.00075 -0.00041 0.00242
Bi3 0.00046 0.00167 0.00083
Bi4 -0.00524 -0.00165 0.00071
Bi5 0.00331 0.00246 -0.00390
Bi6 -0.00374 0.00301 -0.00994

F3 moved by 0.01500 0.00000 0.00000; energy -123250.363999
F1 -0.00011 0.00007 0.00018
F2 0.00006 -0.00066 0.00008
F3 -0.03439 0.03319 -0.01584
F4 0.00004 0.00003 0.00018
F5 0.00001 0.00008 0.00000
F6 -0.00279 0.00065 0.00056
F7 0.00298 -0.00367 -0.00528
F8 -0.00017 -0.00012 0.00023
F9 -0.00027 -0.00054 -0.00039
F10 0.00011 -0.00019 -0.00287
F11 -0.00079 0.00007 0.00015
F12 -0.00039 0.00028 0.00025
F13 0.00030 -0.00015 0.00001
F14 -0.00004 -0.00051 -0.00065
F15 0.00009 -0.00008 0.00057
F16 0.00129 0.00045 0.00061
F17 0.00882 0.00209 0.00195
F18 0.00002 -0.00094 0.00007
F19 0.00101 -0.00031 -0.00035
F20 0.00077 0.00011 -0.00020
F21 -0.00115 0.00405 -0.00165
F22 0.00004 -0.00001 0.00019
F23 0.00012 -0.00004 0.00019
F24 0.00963 -0.00557 -0.00054
F25 0.00118 0.00007 -0.00051
F26 0.00021 0.00004 0.00023
F27 0.00000 0.00013 0.00054
F28 -0.00173 -0.00283 0.00238
F29 0.00043 0.00247 -0.00133
F30 0.00007 0.00080 0.00029
F31 0.00661 0.00634 0.00398
F32 0.00056 0.00068 -0.00034
F33 0.00006 -0.00014 -0.00010
F34 0.00105 -0.00028 -0.00014
F35 0.00027 -0.00017 -0.00003
F36 0.00265 -0.00284 -0.00064
F37 -0.00185 -0.00102 0.00025
F38 0.00022 -0.00001 0.00018
F39 0.00067 0.00007 -0.00005
F40 0.00056 -0.00123 0.00131
Sb1 -0.00170 0.00609 0.00245
Ta1 0.00166 0.00077 0.00123
Bi1 -0.00005 0.00147 -0.00170
Bi2 -0.00007 -0.00037 -0.00104
Bi3 -0.00164 0.00004 -0.00054
Bi4 -0.01192 -0.00110 0.00202
Bi5 0.00099 -0.00566 0.00091
Bi6 0.01675 -0.03166 0.01321

F3 moved by -0.01500 0.00000 0.00000; energy -123250.363991
F1 0.00059 0.00022 0.00008
F2 -0.00031 0.00119 -0.00006
F3 0.03539 -0.03492 0.01579
F4 -0.00003 -0.00001 0.00009
F5 0.00017 -0.00007 -0.00015
F6 0.00281 -0.00046 -0.00056
F7 -0.00283 0.00331 0.00502
F8 -0.00052 0.00020 0.00021
F9 -0.00005 0.00023 0.00060
F10 -0.00001 0.00131 0.00379
F11 0.00038 0.00026 -0.00023
F12 0.00007 -0.00017 0.00029
F13 -0.00042 -0.00033 0.00024
F14 0.00015 0.00087 0.00006
F15 -0.00006 0.00009 0.00051
F16 -0.00114 -0.00019 0.00024
F17 -0.00856 -0.00238 -0.00226
F18 -0.00010 -0.00002 0.00001
F19 -0.00078 0.00031 0.00001
F20 0.00026 0.00031 -0.00023
F21 0.00139 -0.00447 0.00171
F22 0.00000 -0.00035 0.00023
F23 0.00005 0.00001 0.00009
F24 -0.00994 0.00533 0.00052
F25 -0.00148 -0.00024 -0.00015
F26 -0.00011 -0.00001 -0.00013
F27 -0.00004 -0.00007 0.00041
F28 0.00179 0.00245 -0.00290
F29 -0.00035 -0.00294 0.00139
F30 -0.00011 -0.00085 -0.00045
F31 -0.00673 -0.00609 -0.00418
F32 -0.00051 -0.00054 -0.00023
F33 0.00040 0.00045 0.00022
F34 -0.00151 0.00052 0.00027
F35 -0.00027 -0.00008 -0.00054
F36 -0.00242 0.00318 0.00015
F37 0.00225 0.00060 -0.00025
F38 -0.00032 0.00015 -0.00010
F39 -0.00073 -0.00078 0.00027
F40 -0.00002 0.00090 -0.00115
Sb1 0.00056 -0.00695 -0.00079
Ta1 -0.00149 -0.00121 -0.00210
Bi1 -0.00027 -0.00101 -0.00133
Bi2 -0.00030 0.00032 -0.00065
Bi3 0.00109 0.00006 0.00052
Bi4 0.01242 0.00171 -0.00271
Bi5 -0.00044 0.00620 0.00026
Bi6 -0.01777 0.03385 -0.01183

F3 moved by -0.00576 0.01385 0.00000; energy -123250.362131
F1 0.00077 0.00055 -0.00009
F2 -0.00410 0.01093 -0.00266
F3 0.04432 -0.28522 0.09728
F4 0.00018 0.00014 0.00024
F5 0.00029 -0.00001 0.00029
F6 -0.00006 0.00613 -0.00014
F7 -0.00384 0.00164 0.00542
F8 -0.00119 0.00112 0.00065
F9 -0.00009 0.00001 -0.00080
F10 -0.00041 -0.00012 0.00139
F11 -0.00002 -0.00013 0.00004
F12 0.00016 -0.00043 -0.00007
F13 0.00004 -0.00036 -0.00005
F14 -0.00031 0.00137 0.00020
F15 -0.00030 0.00023 0.00012
F16 -0.00064 -0.00004 0.00049
F17 -0.00081 -0.00119 -0.00018
F18 -0.00046 0.00022 0.00025
F19 -0.00068 0.00086 0.00019
F20 0.00010 0.00033 -0.00056
F21 0.00108 -0.00127 -0.00003
F22 0.00018 -0.00027 0.00007
F23 -0.00003 0.00058 0.00004
F24 -0.00968 0.00141 0.00106
F25 -0.00087 -0.00074 -0.00028
F26 -0.00008 -0.00013 -0.00022
F27 0.00025 0.00038 0.00059
F28 0.00059 0.00044 -0.00116
F29 0.00359 0.00499 -0.00141
F30 0.00059 0.00087 0.00022
F31 0.00300 0.00035 0.00108
F32 0.00147 0.00123 -0.00042
F33 -0.00039 0.00148 0.00038
F34 -0.00030 -0.00074 0.00006
F35 -0.00049 0.00014 -0.00060
F36 -0.00440 0.00453 0.00104
F37 -0.00052 0.00598 0.00275
F38 -0.00043 -0.00022 -0.00018
F39 -0.00058 0.00182 -0.00013
F40 -0.00114 0.00238 -0.00282
Sb1 0.00765 -0.01304 -0.00472
Ta1 -0.00035 0.00103 0.00103
Bi1 0.00249 -0.00495 -0.00095
Bi2 -0.00118 -0.00081 -0.00108
Bi3 0.00122 -0.00001 0.00119
Bi4 0.00787 0.00353 -0.00230
Bi5 -0.00864 -0.01007 -0.00161
Bi6 -0.03371 0.26499 -0.09362

F3 moved by 0.00576 -0.01385 0.00000; energy -123250.362038
F1 -0.00028 -0.00026 0.00035
F2 0.00390 -0.01050 0.00270
F3 -0.04534 0.30513 -0.10677
F4 -0.00018 -0.00012 0.00002
F5 -0.00012 0.00003 -0.00045
F6 0.00003 -0.00629 -0.00012
F7 0.00402 -0.00212 -0.00577
F8 0.00051 -0.00105 -0.00023
F9 -0.00023 -0.00030 0.00104
F10 0.00051 0.00129 -0.00036
F11 -0.00039 0.00047 -0.00012
F12 -0.00048 0.00054 0.00063
F13 -0.00017 -0.00012 0.00030
F14 0.00042 -0.00102 -0.00078
F15 0.00033 -0.00021 0.00096
F16 0.00082 0.00031 0.00038
F17 0.00142 0.00103 -0.00002
F18 0.00038 -0.00116 -0.00018
F19 0.00091 -0.00088 -0.00052
F20 0.00092 0.00009 0.00015
F21 -0.00100 0.00092 0.00010
F22 -0.00014 -0.00009 0.00035
F23 0.00020 -0.00061 0.00024
F24 0.00950 -0.00148 -0.00114
F25 0.00058 0.00057 -0.00041
F26 0.00018 0.00016 0.00033
F27 -0.00030 -0.00032 0.00035
F28 -0.00043 -0.00074 0.00085
F29 -0.00342 -0.00541 0.00142
F30 -0.00064 -0.00095 -0.00039
F31 -0.00341 -0.00037 -0.00150
F32 -0.00144 -0.00111 -0.00014
F33 0.00086 -0.00118 -0.00027
F34 -0.00015 0.00097 0.00007
F35 0.00050 -0.00039 0.00004
F36 0.00455 -0.00419 -0.00152
F37 0.00093 -0.00619 -0.00264
F38 0.00034 0.00037 0.00027
F39 0.00051 -0.00250 0.00033
F40 0.00168 -0.00273 0.00294
Sb1 -0.00878 0.01229 0.00631
Ta1 0.00051 -0.00153 -0.00204
Bi1 -0.00285 0.00546 -0.00204
Bi2 0.00081 0.00077 -0.00060
Bi3 -0.00179 0.00011 -0.00123
Bi4 -0.00747 -0.00300 0.00167
Bi5 0.00912 0.01070 0.00274
Bi6 0.03473 -0.28446 0.10469

F3 moved by -0.00148 -0.00223 0.01476; energy -123250.363480
F1 -0.00061 -0.00013 0.00064
F2 0.00178 -0.00464 0.00092
F3 -0.01740 0.14646 -0.08468
F4 0.00010 0.00006 0.00038
F5 0.00025 0.00017 0.00057
F6 0.00041 0.00716 -0.00074
F7 -0.00539 0.00466 0.00504
F8 0.00007 -0.00012 0.00026
F9 -0.00040 0.00041 0.00267
F10 -0.00090 0.00229 0.00765
F11 -0.00031 0.00026 0.00058
F12 -0.00022 -0.00080 0.00136
F13 -0.00018 -0.00025 0.00047
F14 0.00024 0.00066 0.00028
F15 0.00025 0.00000 0.00166
F16 0.00029 0.00043 0.00067
F17 0.00254 0.00053 -0.00080
F18 -0.00007 -0.00017 0.00034
F19 -0.00038 0.00009 -0.00029
F20 -0.00033 -0.00006 0.00103
F21 -0.00008 -0.00267 -0.00147
F22 -0.00003 -0.00035 0.00058
F23 0.00017 -0.00027 0.00047
F24 -0.00136 0.00163 -0.00221
F25 -0.00034 -0.00016 -0.00142
F26 0.00015 0.00009 0.00065
F27 -0.00004 -0.00001 0.00068
F28 0.00285 -0.00645 0.00337
F29 -0.00213 -0.00415 0.00020
F30 -0.00033 -0.00030 -0.00022
F31 0.00229 0.00207 -0.00061
F32 -0.00044 -0.00033 -0.00075
F33 0.00021 -0.00021 -0.00024
F34 -0.00043 0.00015 -0.00019
F35 0.00053 -0.00028 0.00005
F36 0.00055 -0.00044 -0.00207
F37 0.00135 0.00047 -0.00095
F38 0.00038 0.00010 0.00047
F39 -0.00028 -0.00016 -0.00044
F40 0.00186 -0.00304 0.00300
Sb1 -0.00064 -0.00253 0.00410
Ta1 0.00025 -0.00125 -0.01071
Bi1 -0.00073 0.00201 -0.00297
Bi2 -0.00007 0.00006 -0.00284
Bi3 -0.00128 0.00045 -0.00246
Bi4 0.00021 -0.00083 0.00221
Bi5 0.00297 0.00275 0.00508
Bi6 0.01487 -0.14346 0.07071

F3 moved by 0.00148 0.00223 -0.01476; energy -123250.363491
F1 0.00110 0.00042 -0.00038
F2 -0.00200 0.00509 -0.00088
F3 0.01695 -0.14183 0.08432
F4 -0.00010 -0.00004 -0.00011
F5 -0.00008 -0.00016 -0.00073
F6 -0.00040 -0.00707 0.00070
F7 0.00539 -0.00494 -0.00523
F8 -0.00076 0.00020 0.00018
F9 0.00007 -0.00072 -0.00246
F10 0.00108 -0.00121 -0.00684
F11 -0.00011 0.00007 -0.00065
F12 -0.00011 0.00092 -0.00081
F13 0.00005 -0.00024 -0.00023
F14 -0.00013 -0.00030 -0.00087
F15 -0.00021 0.00002 -0.00059
F16 -0.00013 -0.00017 0.00020
F17 -0.00200 -0.00071 0.00060
F18 -0.00001 -0.00080 -0.00026
F19 0.00061 -0.00009 -0.00005
F20 0.00137 0.00048 -0.00145
F21 0.00024 0.00224 0.00150
F22 0.00007 -0.00001 -0.00016
F23 0.00000 0.00024 -0.00019
F24 0.00083 -0.00162 0.00216
F25 0.00003 -0.00001 0.00074
F26 -0.00006 -0.00006 -0.00054
F27 0.00000 0.00006 0.00028
F28 -0.00262 0.00588 -0.00368
F29 0.00226 0.00373 -0.00014
F30 0.00028 0.00023 0.00005
F31 -0.00264 -0.00200 0.00021
F32 0.00048 0.00047 0.00018
F33 0.00026 0.00052 0.00037
F34 -0.00002 0.00007 0.00033
F35 -0.00052 0.00003 -0.00062
F36 -0.00020 0.00065 0.00158
F37 -0.00093 -0.00089 0.00094
F38 -0.00048 0.00005 -0.00039
F39 0.00021 -0.00052 0.00065
F40 -0.00137 0.00278 -0.00293
Sb1 -0.00057 0.00174 -0.00237
Ta1 -0.00006 0.00083 0.00985
Bi1 0.00039 -0.00153 -0.00008
Bi2 -0.00030 -0.00011 0.00115
Bi3 0.00069 -0.00034 0.00244
Bi4 0.00030 0.00144 -0.00291
Bi5 -0.00241 -0.00214 -0.00394
Bi6 -0.01430 0.13926 -0.06893

F4 moved by 0.01500 0.00000 0.00000; energy -123250.362159
F1 0.01162 0.00060 -0.00268
F2 0.00014 0.00071 -0.00016
F3 0.00020 0.00025 -0.00014
F4 -0.27667 -0.06928 0.09191
F5 0.00542 0.00226 -0.00016
F6 -0.00010 0.00025 0.00042
F7 0.00140 -0.00062 0.00023
F8 0.00198 -0.00292 0.00604
F9 0.00323 0.00513 -0.00002
F10 0.00130 0.00181 0.00202
F11 -0.00018 0.00328 0.00084
F12 0.00023 0.00277 -0.00034
F13 -0.00086 -0.00070 0.00015
F14 0.00154 0.00006 -0.00006
F15 0.00583 -0.00290 0.00190
F16 0.00054 -0.00022 0.00011
F17 0.00018 -0.00057 -0.00036
F18 0.00652 0.00225 0.00298
F19 0.00262 -0.00020 -0.00245
F20 0.00297 0.00057 -0.00050
F21 -0.00001 -0.00005 -0.00012
F22 -0.00128 0.00041 0.00007
F23 0.00520 -0.00825 0.00130
F24 0.00026 0.00011 -0.00007
F25 -0.00021 -0.00023 -0.00058
F26 -0.00030 -0.00098 0.00006
F27 0.00081 0.00076 -0.00107
F28 0.00023 0.00018 -0.00017
F29 0.00017 -0.00011 -0.00062
F30 -0.00025 -0.00079 0.00167
F31 -0.00060 0.00001 -0.00001
F32 -0.00052 0.00024 -0.00080
F33 0.00118 0.00020 0.00041
F34 -0.00036 0.00012 -0.00007
F35 0.00014 -0.00084 -0.00016
F36 0.00058 -0.00006 -0.00040
F37 0.00102 -0.00033 0.00022
F38 -0.00064 -0.00131 -0.00002
F39 0.00022 -0.00052 -0.00029
F40 0.00114 -0.00056 0.00043
Sb1 -0.00647 0.00016 0.00140
Ta1 -0.00688 -0.01385 -0.00355
Bi1 -0.01459 0.00366 -0.00804
Bi2 0.25312 0.07036 -0.09055
Bi3 -0.00033 0.00834 -0.00201
Bi4 -0.00052 0.00159 0.00083
Bi5 0.00151 0.00016 0.00175
Bi6 -0.00041 -0.00099 0.00068

F4 moved by -0.01500 0.00000 0.00000; energy -123250.362065
F1 -0.01109 -0.00029 0.00293
F2 -0.00035 -0.00029 0.00021
F3 0.00014 -0.00017 -0.00041
F4 0.29537 0.07564 -0.10016
F5 -0.00552 -0.00243 -0.00031
F6 0.00013 -0.00009 -0.00038
F7 -0.00125 0.00023 -0.00061
F8 -0.00276 0.00300 -0.00561
F9 -0.00350 -0.00533 0.00018
F10 -0.00121 -0.00068 -0.00107
F11 -0.00034 -0.00304 -0.00093
F12 -0.00055 -0.00268 0.00089
F13 0.00074 0.00021 0.00009
F14 -0.00144 0.00031 -0.00053
F15 -0.00564 0.00278 -0.00081
F16 -0.00038 0.00049 0.00076
F17 0.00032 0.00038 0.00015
F18 -0.00640 -0.00310 -0.00279
F19 -0.00239 0.00019 0.00207
F20 -0.00195 -0.00014 0.00007
F21 0.00025 -0.00029 0.00014
F22 0.00137 -0.00093 0.00042
F23 -0.00522 0.00855 -0.00107
F24 -0.00082 -0.00014 0.00005
F25 -0.00009 0.00006 -0.00009
F26 0.00040 0.00103 0.00005
F27 -0.00079 -0.00058 0.00229
F28 -0.00015 -0.00058 -0.00042
F29 -0.00008 -0.00040 0.00071
F30 0.00023 0.00074 -0.00178
F31 0.00027 0.00009 -0.00036
F32 0.00056 -0.00010 0.00025
F33 -0.00072 0.00011 -0.00028
F34 -0.00009 0.00011 0.00021
F35 -0.00013 0.00060 -0.00041
F36 -0.00025 0.00030 -0.00009
F37 -0.00059 -0.00006 -0.00023
F38 0.00053 0.00158 0.00012
F39 -0.00029 -0.00017 0.00051
F40 -0.00060 0.00022 -0.00026
Sb1 0.00536 -0.00100 0.00029
Ta1 0.00720 0.01342 0.00265
Bi1 0.01429 -0.00315 0.00493
Bi2 -0.27223 -0.07689 0.09744
Bi3 -0.00026 -0.00837 0.00205
Bi4 0.00105 -0.00098 -0.00154
Bi5 -0.00102 0.00035 -0.00068
Bi6 0.00016 0.00137 0.00139

F4 moved by -0.00576 0.01385 0.00000; energy -123250.364005
F1 -0.00073 -0.00009 0.00023
F2 -0.00008 -0.00008 0.00005
F3 0.00017 0.00009 -0.00026
F4 0.04207 -0.01874 -0.01322
F5 0.00162 -0.00239 0.00045
F6 0.00012 0.00004 0.00006
F7 -0.00013 -0.00014 -0.00015
F8 -0.00425 0.00160 -0.00558
F9 0.00148 0.00083 -0.00068
F10 0.00072 0.00093 0.00111
F11 0.00461 0.00799 0.00250
F12 -0.00001 0.00099 0.00013
F13 -0.00085 0.00082 -0.00008
F14 -0.00018 -0.00007 -0.00041
F15 -0.00394 0.00155 0.00016
F16 -0.00008 0.00037 0.00067
F17 0.00010 0.00015 0.00003
F18 -0.00002 -0.00276 0.00031
F19 -0.00068 -0.00016 0.00063
F20 0.00116 0.00116 -0.00052
F21 0.00028 -0.00008 -0.00002
F22 0.00428 0.00020 -0.00140
F23 -0.00900 0.00715 -0.00055
F24 -0.00037 0.00000 0.00002
F25 -0.00018 0.00007 -0.00018
F26 -0.00027 0.00138 -0.00001
F27 -0.00219 -0.00278 0.00363
F28 0.00011 -0.00016 -0.00023
F29 -0.00002 -0.00048 0.00001
F30 -0.00066 -0.00033 -0.00325
F31 -0.00004 -0.00041 -0.00011
F32 0.00039 -0.00014 -0.00034
F33 -0.00026 -0.00014 -0.00030
F34 -0.00029 0.00047 -0.00005
F35 -0.00020 0.00106 -0.00022
F36 0.00003 0.00013 -0.00035
F37 -0.00043 -0.00035 0.00007
F38 -0.00118 0.00848 0.00202
F39 -0.00033 0.00015 0.00000
F40 -0.00028 0.00053 -0.00010
Sb1 0.00065 0.00021 0.00065
Ta1 -0.00663 -0.00178 0.00016
Bi1 0.00656 0.00131 0.00073
Bi2 -0.03450 0.00421 0.01073
Bi3 0.00295 -0.01185 0.00237
Bi4 0.00082 -0.00107 -0.00082
Bi5 0.00033 0.00186 0.00121
Bi6 -0.00047 0.00012 0.00091

F4 moved by 0.00576 -0.01385 0.00000; energy -123250.364001
F1 0.00132 0.00038 0.00000
F2 -0.00013 0.00050 -0.00001
F3 0.00017 -0.00001 -0.00029
F4 -0.04397 0.01867 0.01398
F5 -0.00142 0.00240 -0.00064
F6 -0.00009 0.00012 -0.00002
F7 0.00030 -0.00026 -0.00021
F8 0.00359 -0.00152 0.00613
F9 -0.00179 -0.00113 0.00088
F10 -0.00061 0.00021 -0.00015
F11 -0.00493 -0.00741 -0.00244
F12 -0.00031 -0.00086 0.00041
F13 0.00074 -0.00131 0.00032
F14 0.00030 0.00043 -0.00017
F15 0.00412 -0.00159 0.00093
F16 0.00024 -0.00011 0.00020
F17 0.00040 -0.00035 -0.00025
F18 -0.00007 0.00179 -0.00023
F19 0.00091 0.00015 -0.00098
F20 -0.00016 -0.00074 0.00010
F21 -0.00004 -0.00025 0.00003
F22 -0.00431 -0.00059 0.00187
F23 0.00887 -0.00702 0.00083
F24 -0.00019 -0.00003 -0.00005
F25 -0.00013 -0.00024 -0.00051
F26 0.00036 -0.00135 0.00014
F27 0.00216 0.00282 -0.00263
F28 -0.00003 -0.00024 -0.00035
F29 0.00011 -0.00002 0.00006
F30 0.00060 0.00025 0.00305
F31 -0.00030 0.00049 -0.00026
F32 -0.00035 0.00028 -0.00024
F33 0.00073 0.00045 0.00042
F34 -0.00016 -0.00024 0.00019
F35 0.00020 -0.00133 -0.00037
F36 0.00030 0.00011 -0.00014
F37 0.00084 -0.00005 -0.00007
F38 0.00107 -0.00856 -0.00203
F39 0.00026 -0.00083 0.00021
F40 0.00083 -0.00086 0.00027
Sb1 -0.00182 -0.00102 0.00100
Ta1 0.00679 0.00135 -0.00101
Bi1 -0.00694 -0.00086 -0.00376
Bi2 0.03606 -0.00423 -0.01306
Bi3 -0.00351 0.01193 -0.00239
Bi4 -0.00031 0.00169 0.00013
Bi5 0.00019 -0.00132 -0.00006
Bi6 0.00021 0.00024 0.00116

F4 moved by -0.00148 -0.00223 0.01476; energy -123250.363512
F1 -0.00474 0.00000 0.00095
F2 -0.00008 -0.00054 0.00050
F3 0.00021 0.00014 -0.00003
F4 0.13544 0.03991 -0.08150
F5 0.00611 0.00304 -0.00079
F6 0.00007 0.00028 0.00067
F7 -0.00018 0.00012 -0.00014
F8 0.00616 -0.00378 0.00667
F9 -0.00269 -0.00359 -0.00096
F10 -0.00055 0.00002 -0.00041
F11 0.00102 0.00253 -0.00063
F12 -0.00029 -0.00053 -0.00007
F13 0.00006 -0.00043 -0.00012
F14 -0.00023 0.00009 -0.00052
F15 -0.00054 0.00012 -0.00127
F16 -0.00026 0.00056 0.00083
F17 0.00003 0.00028 0.00035
F18 0.00024 0.00094 -0.00096
F19 -0.00231 0.00016 0.00184
F20 0.00104 0.00011 -0.00086
F21 -0.00004 -0.00030 0.00036
F22 -0.00209 -0.00130 -0.00119
F23 0.00201 -0.00043 -0.00200
F24 -0.00044 0.00001 0.00029
F25 -0.00016 -0.00001 0.00021
F26 0.00003 -0.00022 -0.00103
F27 -0.00755 0.00019 0.00499
F28 0.00003 -0.00022 -0.00010
F29 -0.00004 -0.00042 0.00118
F30 0.00192 -0.00081 0.00662
F31 -0.00004 0.00040 0.00056
F32 -0.00048 -0.00019 0.00097
F33 0.00065 0.00055 0.00072
F34 -0.00023 0.00001 0.00043
F35 0.00018 0.00017 -0.00010
F36 0.00007 0.00027 0.00082
F37 0.00100 -0.00005 0.00016
F38 -0.00035 0.00250 -0.00063
F39 0.00018 -0.00170 0.00151
F40 0.00054 -0.00055 0.00001
Sb1 0.00120 -0.00039 -0.00076
Ta1 0.00135 0.00341 0.00544
Bi1 -0.00275 -0.00050 0.00150
Bi2 -0.13263 -0.03981 0.06447
Bi3 -0.00122 -0.00047 0.00259
Bi4 0.00108 -0.00021 -0.00287
Bi5 -0.00043 0.00032 -0.00686
Bi6 -0.00013 0.00025 -0.00089

F4 moved by 0.00148 0.00223 -0.01476; energy -123250.363510
F1 0.00527 0.00029 -0.00070
F2 -0.00013 0.00096 -0.00046
F3 0.00013 -0.00006 -0.00052
F4 -0.13124 -0.03894 0.08201
F5 -0.00599 -0.00307 0.00058
F6 -0.00004 -0.00012 -0.00063
F7 0.00035 -0.00051 -0.00022
F8 -0.00668 0.00372 -0.00602
F9 0.00242 0.00334 0.00117
F10 0.00065 0.00111 0.00135
F11 -0.00146 -0.00223 0.00053
F12 -0.00003 0.00063 0.00061
F13 -0.00018 -0.00005 0.00037
F14 0.00035 0.00027 -0.00006
F15 0.00055 -0.00009 0.00235
F16 0.00042 -0.00029 0.00003
F17 0.00046 -0.00047 -0.00057
F18 -0.00035 -0.00190 0.00103
F19 0.00259 -0.00018 -0.00225
F20 -0.00001 0.00031 0.00043
F21 0.00029 -0.00003 -0.00035
F22 0.00209 0.00084 0.00162
F23 -0.00181 0.00043 0.00226
F24 -0.00013 -0.00004 -0.00031
F25 -0.00015 -0.00017 -0.00089
F26 0.00007 0.00025 0.00113
F27 0.00727 -0.00006 -0.00376
F28 0.00005 -0.00018 -0.00047
F29 0.00012 -0.00009 -0.00111
F30 -0.00205 0.00081 -0.00695
F31 -0.00030 -0.00032 -0.00093
F32 0.00054 0.00033 -0.00154
F33 -0.00018 -0.00024 -0.00061
F34 -0.00022 0.00021 -0.00030
F35 -0.00018 -0.00042 -0.00047
F36 0.00026 -0.00004 -0.00131
F37 -0.00061 -0.00036 -0.00015
F38 0.00024 -0.00230 0.00073
F39 -0.00026 0.00106 -0.00131
F40 0.00001 0.00022 0.00016
Sb1 -0.00235 -0.00043 0.00238
Ta1 -0.00111 -0.00380 -0.00634
Bi1 0.00246 0.00092 -0.00444
Bi2 0.12811 0.03887 -0.06658
Bi3 0.00065 0.00058 -0.00262
Bi4 -0.00055 0.00080 0.00217
Bi5 0.00096 0.00024 0.00801
Bi6 -0.00013 0.00011 0.00294

F5 moved by 0.01500 0.00000 0.00000; energy -123250.363707
F1 0.00633 -0.00094 -0.01015
F2 0.00032 -0.00069 0.00058
F3 0.00009 0.00023 -0.00009
F4 0.00562 0.00402 0.00752
F5 -0.07322 -0.02942 -0.09754
F6 0.00008 0.00009 0.00024
F7 0.00285 0.00096 0.00226
F8 0.00085 -0.00014 0.00076
F9 0.00045 0.00042 0.00013
F10 -0.00028 0.00028 0.00030
F11 0.00060 0.00094 -0.00002
F12 0.00022 0.00409 -0.00138
F13 0.00056 -0.00041 0.00004
F14 0.00790 -0.00401 0.00300
F15 0.00115 0.00002 0.00049
F16 0.00000 -0.00006 0.00043
F17 0.00039 -0.00014 -0.00003
F18 0.00093 -0.00064 0.00029
F19 0.00171 0.00015 -0.00025
F20 -0.00039 -0.00026 -0.00012
F21 0.00036 0.00000 0.00002
F22 -0.00178 -0.00050 0.00287
F23 -0.00216 -0.00107 -0.00058
F24 -0.00081 -0.00015 0.00016
F25 -0.00007 -0.00007 -0.00036
F26 0.00036 -0.00030 0.00050
F27 -0.00140 0.00050 0.00130
F28 0.00001 0.00013 -0.00002
F29 -0.00015 -0.00021 0.00028
F30 0.00062 0.00219 -0.00320
F31 -0.00018 -0.00060 -0.00170
F32 0.00013 0.00006 -0.00037
F33 0.00075 0.00007 -0.00030
F34 -0.00011 -0.00018 0.00034
F35 -0.00036 -0.00098 -0.00099
F36 0.00050 0.00011 0.00015
F37 -0.00082 -0.00111 0.00211
F38 0.00436 -0.00534 0.00003
F39 -0.00021 -0.00017 -0.00006
F40 0.00064 0.00016 -0.00003
Sb1 -0.00559 -0.00002 -0.00459
Ta1 -0.00043 -0.00379 0.00051
Bi1 -0.00714 -0.00009 -0.00086
Bi2 0.05486 0.03111 0.09775
Bi3 -0.00045 0.00344 0.00027
Bi4 0.00028 0.00086 -0.00073
Bi5 0.00300 0.00144 0.00099
Bi6 -0.00018 -0.00011 0.00003

F5 moved by -0.01500 0.00000 0.00000; energy -123250.363700
F1 -0.00593 0.00125 0.01058
F2 -0.00053 0.00112 -0.00055
F3 0.00025 -0.00015 -0.00047
F4 -0.00532 -0.00383 -0.00706
F5 0.07436 0.02873 0.09568
F6 -0.00005 0.00007 -0.00020
F7 -0.00276 -0.00142 -0.00269
F8 -0.00153 0.00021 -0.00032
F9 -0.00077 -0.00072 0.00009
F10 0.00038 0.00085 0.00067
F11 -0.00101 -0.00060 -0.00005
F12 -0.00054 -0.00401 0.00194
F13 -0.00067 -0.00008 0.00020
F14 -0.00806 0.00458 -0.00366
F15 -0.00112 -0.00001 0.00060
F16 0.00015 0.00032 0.00043
F17 0.00011 -0.00006 -0.00019
F18 -0.00101 -0.00032 -0.00021
F19 -0.00149 -0.00016 -0.00010
F20 0.00142 0.00068 -0.00030
F21 -0.00011 -0.00033 -0.00001
F22 0.00178 0.00006 -0.00243
F23 0.00231 0.00100 0.00082
F24 0.00025 0.00013 -0.00019
F25 -0.00023 -0.00011 -0.00032
F26 -0.00026 0.00033 -0.00038
F27 0.00135 -0.00047 -0.00038
F28 0.00007 -0.00052 -0.00056
F29 0.00024 -0.00029 -0.00020
F30 -0.00067 -0.00222 0.00302
F31 -0.00016 0.00068 0.00132
F32 -0.00009 0.00008 -0.00020
F33 -0.00028 0.00024 0.00043
F34 -0.00035 0.00041 -0.00020
F35 0.00036 0.00072 0.00041
F36 -0.00018 0.00013 -0.00064
F37 0.00125 0.00072 -0.00214
F38 -0.00433 0.00535 0.00006
F39 0.00014 -0.00051 0.00027
F40 -0.00010 -0.00050 0.00020
Sb1 0.00445 -0.00076 0.00628
Ta1 0.00058 0.00332 -0.00140
Bi1 0.00679 0.00056 -0.00218
Bi2 -0.05614 -0.03057 -0.09784
Bi3 -0.00011 -0.00329 -0.00031
Bi4 0.00025 -0.00026 0.00003
Bi5 -0.00249 -0.00088 0.00012
Bi6 -0.00008 0.00047 0.00203

F5 moved by -0.00576 0.01385 0.00000; energy -123250.363965
F1 -0.00313 -0.00164 0.00534
F2 -0.00046 0.00129 -0.00045
F3 0.00027 -0.00003 -0.00019
F4 0.00006 -0.00299 0.00016
F5 0.00181 -0.04125 -0.03356
F6 0.00004 0.00015 -0.00002
F7 0.00050 -0.00097 -0.00014
F8 -0.00072 -0.00003 0.00019
F9 -0.00027 0.00037 0.00065
F10 0.00018 0.00096 0.00039
F11 0.00055 0.00047 -0.00025
F12 0.00140 0.00424 -0.00144
F13 -0.00033 0.00066 -0.00005
F14 -0.00710 0.00272 -0.00330
F15 -0.00018 -0.00024 0.00051
F16 0.00006 0.00038 0.00071
F17 0.00023 -0.00005 -0.00008
F18 -0.00046 0.00054 -0.00015
F19 -0.00044 -0.00029 -0.00034
F20 -0.00040 0.00116 -0.00010
F21 0.00042 -0.00002 0.00005
F22 -0.00212 -0.00028 -0.00742
F23 -0.00003 0.01506 0.00404
F24 -0.00061 0.00008 0.00012
F25 -0.00019 0.00000 -0.00033
F26 -0.00033 0.00127 -0.00021
F27 0.00031 -0.00133 0.00008
F28 0.00030 0.00066 0.00090
F29 0.00017 -0.00046 -0.00004
F30 0.00223 0.00174 -0.00343
F31 -0.00075 -0.00055 0.00146
F32 0.00012 -0.00009 -0.00043
F33 -0.00005 0.00016 0.00023
F34 -0.00041 0.00040 -0.00007
F35 -0.00008 0.00108 -0.00012
F36 0.00011 0.00001 -0.00027
F37 0.00013 -0.00015 -0.00140
F38 -0.00591 0.00609 -0.00010
F39 -0.00015 0.00012 -0.00011
F40 0.00028 -0.00052 0.00007
Sb1 0.00049 0.00156 0.00369
Ta1 -0.00040 -0.00518 0.00024
Bi1 0.00251 0.00105 -0.00194
Bi2 0.00930 0.02430 0.03247
Bi3 0.00311 -0.01149 0.00266
Bi4 0.00064 -0.00070 -0.00050
Bi5 -0.00017 0.00242 0.00228
Bi6 -0.00039 -0.00076 0.00023

F5 moved by 0.00576 -0.01385 0.00000; energy -123250.363963
F1 0.00362 0.00189 -0.00506
F2 0.00025 -0.00087 0.00049
F3 0.00007 0.00011 -0.00036
F4 -0.00006 0.00301 0.00005
F5 -0.00118 0.04213 0.03483
F6 -0.00001 0.00001 0.00007
F7 -0.00034 0.00059 -0.00023
F8 0.00003 0.00011 0.00023
F9 -0.00006 -0.00069 -0.00044
F10 -0.00007 0.00018 0.00057
F11 -0.00096 -0.00015 0.00017
F12 -0.00176 -0.00418 0.00202
F13 0.00023 -0.00114 0.00029
F14 0.00697 -0.00226 0.00266
F15 0.00022 0.00026 0.00058
F16 0.00010 -0.00012 0.00016
F17 0.00027 -0.00015 -0.00014
F18 0.00037 -0.00151 0.00023
F19 0.00066 0.00028 0.00000
F20 0.00140 -0.00074 -0.00031
F21 -0.00017 -0.00032 -0.00003
F22 0.00219 -0.00011 0.00801
F23 0.00022 -0.01468 -0.00359
F24 0.00005 -0.00011 -0.00015
F25 -0.00012 -0.00018 -0.00036
F26 0.00043 -0.00123 0.00035
F27 -0.00034 0.00137 0.00087
F28 -0.00022 -0.00109 -0.00150
F29 -0.00009 -0.00005 0.00011
F30 -0.00223 -0.00178 0.00323
F31 0.00041 0.00064 -0.00186
F32 -0.00008 0.00023 -0.00013
F33 0.00052 0.00014 -0.00011
F34 -0.00004 -0.00017 0.00021
F35 0.00007 -0.00135 -0.00046
F36 0.00022 0.00023 -0.00022
F37 0.00028 -0.00024 0.00138
F38 0.00600 -0.00607 0.00019
F39 0.00008 -0.00080 0.00032
F40 0.00026 0.00020 0.00010
Sb1 -0.00165 -0.00239 -0.00204
Ta1 0.00059 0.00478 -0.00113
Bi1 -0.00287 -0.00060 -0.00105
Bi2 -0.01014 -0.02542 -0.03576
Bi3 -0.00365 0.01157 -0.00267
Bi4 -0.00011 0.00130 -0.00019
Bi5 0.00070 -0.00188 -0.00112
Bi6 0.00013 0.00112 0.00183

F5 moved by -0.00148 -0.00223 0.01476; energy -123250.362478
F1 -0.01243 0.00139 0.01073
F2 0.00021 -0.00051 0.00052
F3 0.00024 0.00044 0.00040
F4 -0.00075 0.00049 -0.00171
F5 -0.08701 -0.06770 -0.26204
F6 -0.00008 0.00028 0.00095
F7 0.00332 0.00046 0.00150
F8 0.00018 0.00006 0.00079
F9 0.00011 -0.00027 -0.00133
F10 -0.00040 -0.00001 0.00048
F11 -0.00008 0.00044 -0.00009
F12 -0.00136 -0.00209 0.00017
F13 -0.00021 -0.00020 -0.00052
F14 0.00345 -0.00160 -0.00098
F15 -0.00016 -0.00043 -0.00047
F16 0.00033 0.00032 0.00138
F17 0.00032 -0.00018 0.00037
F18 -0.00034 0.00059 -0.00018
F19 0.00066 -0.00006 -0.00039
F20 0.00120 0.00004 -0.00114
F21 0.00018 -0.00011 0.00023
F22 0.00382 -0.00078 0.00567
F23 -0.00032 0.00367 -0.00249
F24 -0.00115 0.00003 0.00071
F25 -0.00013 -0.00002 0.00015
F26 0.00030 -0.00026 -0.00096
F27 -0.00021 0.00087 -0.00017
F28 0.00018 0.00091 0.00064
F29 0.00036 -0.00025 0.00221
F30 -0.00356 -0.00533 0.00468
F31 -0.00298 0.00054 0.00591
F32 -0.00069 -0.00019 0.00078
F33 -0.00005 0.00049 0.00186
F34 -0.00013 -0.00025 0.00115
F35 -0.00014 -0.00050 -0.00126
F36 0.00067 0.00016 0.00105
F37 0.00239 -0.00192 0.00410
F38 -0.00022 0.00080 -0.00152
F39 0.00043 -0.00190 0.00115
F40 0.00003 -0.00073 0.00058
Sb1 -0.00850 0.00165 -0.00275
Ta1 0.00034 0.00025 0.00240
Bi1 0.00605 0.00198 -0.00436
Bi2 0.09346 0.06607 0.24459
Bi3 -0.00031 -0.00115 0.00583
Bi4 0.00010 0.00133 -0.00390
Bi5 0.00306 0.00435 -0.01243
Bi6 -0.00003 -0.00131 -0.00227

F5 moved by 0.00148 0.00223 -0.01476; energy -123250.362541
F1 0.01242 -0.00105 -0.01012
F2 -0.00042 0.00092 -0.00046
F3 0.00010 -0.00037 -0.00095
F4 0.00088 -0.00045 0.00182
F5 0.08014 0.06169 0.24791
F6 0.00011 -0.00012 -0.00090
F7 -0.00321 -0.00088 -0.00186
F8 -0.00085 0.00001 -0.00036
F9 -0.00043 -0.00004 0.00154
F10 0.00049 0.00113 0.00046
F11 -0.00032 -0.00010 0.00000
F12 0.00102 0.00223 0.00034
F13 0.00009 -0.00028 0.00076
F14 -0.00329 0.00194 0.00047
F15 0.00019 0.00044 0.00152
F16 -0.00017 -0.00006 -0.00051
F17 0.00017 -0.00002 -0.00059
F18 0.00025 -0.00151 0.00024
F19 -0.00043 0.00006 0.00006
F20 -0.00017 0.00038 0.00071
F21 0.00007 -0.00022 -0.00022
F22 -0.00362 0.00015 -0.00502
F23 0.00044 -0.00364 0.00265
F24 0.00058 -0.00006 -0.00073
F25 -0.00018 -0.00016 -0.00082
F26 -0.00020 0.00028 0.00105
F27 0.00019 -0.00091 0.00092
F28 -0.00009 -0.00132 -0.00121
F29 -0.00028 -0.00025 -0.00212
F30 0.00361 0.00541 -0.00487
F31 0.00276 -0.00052 -0.00647
F32 0.00074 0.00033 -0.00134
F33 0.00051 -0.00018 -0.00172
F34 -0.00031 0.00046 -0.00101
F35 0.00014 0.00025 0.00070
F36 -0.00034 0.00008 -0.00153
F37 -0.00208 0.00159 -0.00424
F38 0.00005 -0.00058 0.00158
F39 -0.00051 0.00123 -0.00094
F40 0.00051 0.00038 -0.00041
Sb1 0.00740 -0.00250 0.00431
Ta1 -0.00015 -0.00076 -0.00319
Bi1 -0.00630 -0.00148 0.00137
Bi2 -0.08669 -0.05998 -0.23213
Bi3 -0.00024 0.00123 -0.00581
Bi4 0.00041 -0.00072 0.00319
Bi5 -0.00257 -0.00385 0.01362
Bi6 -0.00023 0.00168 0.00431

F6 moved by 0.01500 0.00000 0.00000; energy -123250.363960
F1 0.00141 0.00026 -0.00030
F2 -0.00027 -0.00322 0.00437
F3 -0.00263 -0.00117 -0.00036
F4 -0.00011 0.00008 0.00018
F5 0.00015 0.00006 -0.00016
F6 -0.03951 -0.01461 -0.03024
F7 0.00016 -0.00060 -0.00020
F8 -0.00111 0.00024 0.00030
F9 -0.00038 -0.00031 -0.00057
F10 0.00054 0.00278 -0.00340
F11 -0.00105 -0.00048 0.00134
F12 -0.00031 0.00016 0.00012
F13 0.00030 -0.00031 -0.00004
F14 0.00020 -0.00012 -0.00006
F15 -0.00005 -0.00005 0.00063
F16 0.00115 0.00050 0.00058
F17 0.00734 -0.00287 -0.00026
F18 -0.00005 -0.00032 -0.00133
F19 -0.00031 -0.00019 -0.00017
F20 0.00075 0.00025 -0.00036
F21 0.00076 -0.00204 -0.00701
F22 0.00003 0.00010 0.00024
F23 0.00029 -0.00020 0.00023
F24 0.01434 0.00611 0.00415
F25 0.00114 0.00007 -0.00056
F26 0.00014 -0.00001 0.00004
F27 0.00064 0.00062 0.00158
F28 -0.00141 -0.00035 -0.00071
F29 0.00064 -0.00021 0.00047
F30 0.00040 0.00013 -0.00041
F31 -0.00004 0.00083 -0.00039
F32 0.00358 0.00423 -0.00226
F33 0.00636 -0.00609 -0.00280
F34 0.00062 0.00026 -0.00007
F35 0.00025 -0.00005 0.00003
F36 0.00001 -0.00021 -0.00027
F37 0.00086 -0.00029 -0.00006
F38 0.00000 0.00007 0.00006
F39 0.00122 -0.00109 0.00030
F40 0.00030 -0.00077 -0.00002
Sb1 -0.00080 0.00253 0.00037
Ta1 0.00283 0.00047 0.00201
Bi1 0.00117 0.00198 0.00119
Bi2 -0.00092 -0.00066 -0.00147
Bi3 -0.00127 0.00002 -0.00015
Bi4 -0.01148 -0.00100 0.00229
Bi5 -0.00332 -0.00112 0.00104
Bi6 0.01758 0.01654 0.03213

F6 moved by -0.01500 0.00000 0.00000; energy -123250.363957
F1 -0.00094 0.00003 0.00056
F2 0.00003 0.00363 -0.00430
F3 0.00297 0.00125 -0.00025
F4 0.00012 -0.00006 0.00008
F5 0.00002 -0.00004 0.00001
F6 0.04004 0.01566 0.03173
F7 0.00001 0.00021 -0.00017
F8 0.00044 -0.00017 0.00014
F9 0.00005 0.00000 0.00078
F10 -0.00043 -0.00161 0.00432
F11 0.00064 0.00082 -0.00143
F12 -0.00001 -0.00005 0.00042
F13 -0.00041 -0.00018 0.00028
F14 -0.00008 0.00048 -0.00052
F15 0.00009 0.00007 0.00046
F16 -0.00100 -0.00025 0.00027
F17 -0.00702 0.00279 0.00005
F18 -0.00003 -0.00063 0.00139
F19 0.00054 0.00019 -0.00017
F20 0.00028 0.00017 -0.00006
F21 -0.00054 0.00172 0.00719
F22 0.00001 -0.00046 0.00018
F23 -0.00012 0.00018 0.00004
F24 -0.01451 -0.00595 -0.00398
F25 -0.00143 -0.00024 -0.00009
F26 -0.00004 0.00004 0.00006
F27 -0.00070 -0.00058 -0.00065
F28 0.00147 -0.00003 0.00013
F29 -0.00056 -0.00030 -0.00039
F30 -0.00045 -0.00019 0.00025
F31 -0.00031 -0.00075 0.00001
F32 -0.00357 -0.00418 0.00174
F33 -0.00567 0.00619 0.00286
F34 -0.00108 -0.00002 0.00020
F35 -0.00024 -0.00021 -0.00059
F36 0.00033 0.00045 -0.00022
F37 -0.00046 -0.00012 0.00007
F38 -0.00009 0.00007 0.00002
F39 -0.00129 0.00039 -0.00009
F40 0.00025 0.00043 0.00019
Sb1 -0.00035 -0.00339 0.00130
Ta1 -0.00267 -0.00091 -0.00289
Bi1 -0.00151 -0.00153 -0.00422
Bi2 0.00056 0.00061 -0.00022
Bi3 0.00070 0.00009 0.00014
Bi4 0.01198 0.00162 -0.00298
Bi5 0.00386 0.00167 0.00011
Bi6 -0.01862 -0.01706 -0.03175

F6 moved by -0.00576 0.01385 0.00000; energy -123250.363694
F1 -0.00075 0.00014 0.00063
F2 -0.00319 0.00554 -0.00896
F3 0.00178 0.00710 0.00755
F4 0.00021 0.00001 0.00032
F5 0.00007 0.00006 0.00016
F6 0.00076 -0.08088 -0.10022
F7 -0.00058 0.00096 0.00031
F8 0.00009 0.00334 0.00272
F9 0.00008 -0.00057 0.00009
F10 0.00126 0.00124 -0.00288
F11 -0.00041 0.00000 -0.00101
F12 -0.00018 -0.00002 0.00031
F13 -0.00044 -0.00025 0.00042
F14 -0.00026 0.00074 -0.00068
F15 -0.00007 0.00028 0.00071
F16 -0.00051 -0.00051 -0.00023
F17 -0.00585 0.00167 -0.00014
F18 -0.00046 -0.00185 0.00215
F19 0.00027 0.00056 -0.00031
F20 0.00059 0.00008 -0.00034
F21 0.00056 -0.00184 0.00263
F22 0.00008 0.00007 0.00023
F23 0.00016 -0.00054 0.00030
F24 -0.00024 -0.00255 -0.00069
F25 -0.00060 0.00002 0.00005
F26 0.00003 0.00012 0.00004
F27 0.00026 0.00010 0.00066
F28 0.00103 -0.00133 0.00037
F29 0.00066 0.00065 0.00017
F30 0.00001 -0.00050 -0.00049
F31 0.00054 0.00109 -0.00011
F32 0.00377 0.00215 -0.00200
F33 -0.00768 0.00626 0.00312
F34 -0.00061 0.00063 0.00001
F35 -0.00014 -0.00027 -0.00027
F36 -0.00030 0.00129 -0.00035
F37 -0.00086 0.00057 0.00037
F38 -0.00015 0.00019 0.00012
F39 0.00000 -0.00174 0.00027
F40 -0.00020 0.00132 -0.00008
Sb1 0.00201 -0.00729 0.00156
Ta1 0.00021 0.00321 0.00040
Bi1 0.00199 -0.00476 -0.00676
Bi2 -0.00034 -0.00010 -0.00175
Bi3 0.00029 0.00029 -0.00041
Bi4 0.00330 0.00147 -0.00005
Bi5 -0.00221 -0.00082 0.00106
Bi6 0.00627 0.06454 0.10099

F6 moved by 0.00576 -0.01385 0.00000; energy -123250.363687
F1 0.00124 0.00015 -0.00037
F2 0.00303 -0.00518 0.00916
F3 -0.00139 -0.00667 -0.00790
F4 -0.00020 0.00001 -0.00005
F5 0.00010 -0.00005 -0.00031
F6 -0.00181 0.08163 0.09837
F7 0.00074 -0.00136 -0.00067
F8 -0.00082 -0.00336 -0.00236
F9 -0.00041 0.00027 0.00013
F10 -0.00113 -0.00011 0.00383
F11 -0.00002 0.00033 0.00093
F12 -0.00014 0.00012 0.00023
F13 0.00033 -0.00024 -0.00018
F14 0.00038 -0.00038 0.00011
F15 0.00010 -0.00026 0.00037
F16 0.00066 0.00077 0.00110
F17 0.00617 -0.00180 -0.00008
F18 0.00038 0.00091 -0.00210
F19 -0.00005 -0.00057 -0.00003
F20 0.00044 0.00034 -0.00008
F21 -0.00038 0.00144 -0.00259
F22 -0.00004 -0.00043 0.00019
F23 0.00000 0.00052 -0.00002
F24 -0.00037 0.00249 0.00063
F25 0.00029 -0.00021 -0.00072
F26 0.00007 -0.00009 0.00007
F27 -0.00030 -0.00004 0.00030
F28 -0.00097 0.00092 -0.00098
F29 -0.00057 -0.00115 -0.00010
F30 -0.00006 0.00044 0.00033
F31 -0.00087 -0.00101 -0.00026
F32 -0.00375 -0.00200 0.00145
F33 0.00848 -0.00614 -0.00307
F34 0.00016 -0.00041 0.00013
F35 0.00015 0.00002 -0.00030
F36 0.00063 -0.00105 -0.00014
F37 0.00127 -0.00096 -0.00037
F38 0.00005 -0.00005 -0.00004
F39 -0.00008 0.00108 -0.00006
F40 0.00074 -0.00166 0.00025
Sb1 -0.00314 0.00645 0.00007
Ta1 0.00000 -0.00367 -0.00133
Bi1 -0.00229 0.00525 0.00378
Bi2 -0.00003 0.00005 0.00007
Bi3 -0.00086 -0.00018 0.00038
Bi4 -0.00273 -0.00084 -0.00068
Bi5 0.00271 0.00132 0.00010
Bi6 -0.00561 -0.06473 -0.09717

F6 moved by -0.00148 -0.00223 0.01476; energy -123250.362496
F1 -0.00048 0.00013 0.00057
F2 0.00492 -0.01004 0.00867
F3 0.00090 -0.00060 -0.00222
F4 0.00038 0.00020 0.00081
F5 0.00030 0.00003 0.00085
F6 -0.02570 -0.10747 -0.25942
F7 -0.00012 0.00037 0.00031
F8 -0.00069 0.00352 0.00194
F9 -0.00009 0.00086 0.00405
F10 -0.00241 -0.00366 0.00641
F11 -0.00061 -0.00211 0.00494
F12 0.00004 -0.00150 0.00143
F13 -0.00055 -0.00024 0.00121
F14 0.00050 -0.00009 0.00160
F15 -0.00007 0.00042 0.00158
F16 -0.00015 -0.00014 -0.00054
F17 0.00111 0.00000 -0.00165
F18 -0.00232 0.00050 0.00434
F19 -0.00037 -0.00055 0.00033
F20 -0.00162 -0.00004 0.00102
F21 -0.00156 0.00305 0.00479
F22 0.00007 -0.00009 0.00041
F23 0.00040 -0.00086 0.00085
F24 0.00389 0.00133 -0.00274
F25 -0.00045 0.00008 -0.00135
F26 0.00009 0.00011 0.00057
F27 0.00099 0.00065 0.00140
F28 0.00079 -0.00017 -0.00116
F29 -0.00002 0.00013 -0.00093
F30 -0.00042 -0.00054 0.00011
F31 0.00003 0.00026 -0.00017
F32 -0.00271 -0.00321 0.00009
F33 -0.00286 0.00259 -0.00087
F34 -0.00008 0.00003 -0.00056
F35 0.00005 0.00015 0.00065
F36 -0.00014 -0.00021 -0.00144
F37 0.00147 -0.00009 -0.00027
F38 -0.00013 0.00014 0.00054
F39 -0.00040 -0.00007 -0.00072
F40 0.00001 0.00029 -0.00025
Sb1 -0.00147 0.00605 -0.00152
Ta1 0.00286 0.00362 -0.01569
Bi1 0.00484 -0.00678 -0.00506
Bi2 -0.00153 -0.00050 -0.00413
Bi3 0.00093 0.00029 -0.00358
Bi4 -0.00126 -0.00027 0.00553
Bi5 0.00063 0.00049 0.00257
Bi6 0.02320 0.11382 0.24670

F6 moved by 0.00148 0.00223 -0.01476; energy -123250.362556
F1 0.00095 0.00016 -0.00030
F2 -0.00493 0.01008 -0.00833
F3 -0.00059 0.00079 0.00151
F4 -0.00038 -0.00018 -0.00055
F5 -0.00012 -0.00002 -0.00100
F6 0.02307 0.09873 0.24561
F7 0.00028 -0.00075 -0.00068
F8 0.00000 -0.00350 -0.00150
F9 -0.00023 -0.00116 -0.00382
F10 0.00261 0.00492 -0.00548
F11 0.00014 0.00252 -0.00518
F12 -0.00036 0.00161 -0.00088
F13 0.00042 -0.00024 -0.00097
F14 -0.00038 0.00044 -0.00216
F15 0.00010 -0.00041 -0.00049
F16 0.00032 0.00041 0.00141
F17 -0.00053 -0.00023 0.00142
F18 0.00233 -0.00151 -0.00442
F19 0.00058 0.00053 -0.00067
F20 0.00266 0.00046 -0.00145
F21 0.00150 -0.00334 -0.00456
F22 -0.00002 -0.00027 0.00001
F23 -0.00024 0.00083 -0.00057
F24 -0.00437 -0.00137 0.00259
F25 0.00014 -0.00026 0.00065
F26 0.00001 -0.00008 -0.00045
F27 -0.00104 -0.00060 -0.00043
F28 -0.00080 -0.00023 0.00038
F29 0.00011 -0.00063 0.00101
F30 0.00038 0.00046 -0.00029
F31 -0.00036 -0.00017 -0.00021
F32 0.00275 0.00330 -0.00068
F33 0.00328 -0.00224 0.00106
F34 -0.00037 0.00020 0.00070
F35 -0.00005 -0.00040 -0.00122
F36 0.00046 0.00044 0.00092
F37 -0.00103 -0.00031 0.00026
F38 0.00003 0.00001 -0.00045
F39 0.00033 -0.00062 0.00092
F40 0.00054 -0.00062 0.00042
Sb1 0.00031 -0.00679 0.00321
Ta1 -0.00271 -0.00409 0.01481
Bi1 -0.00522 0.00729 0.00196
Bi2 0.00117 0.00045 0.00242
Bi3 -0.00149 -0.00019 0.00354
Bi4 0.00177 0.00088 -0.00620
Bi5 -0.00016 0.00005 -0.00135
Bi6 -0.02071 -0.10447 -0.23051

F7 moved by 0.01500 0.00000 0.00000; energy -123250.363738
F1 -0.00131 0.00006 0.00068
F2 0.00019 -0.00520 0.00147
F3 0.00308 -0.00302 -0.00599
F4 0.00134 0.00033 0.00004
F5 0.00293 0.00165 0.00381
F6 0.00009 -0.00061 -0.00028
F7 -0.06939 0.09953 -0.02769
F8 -0.00010 -0.00019 0.00034
F9 -0.00022 -0.00090 -0.00055
F10 0.00006 0.00040 0.00023
F11 -0.00034 0.00011 -0.00003
F12 0.00002 -0.00119 0.00114
F13 0.00017 0.00055 -0.00030
F14 -0.00510 0.00066 -0.00036
F15 -0.00005 -0.00038 -0.00160
F16 0.00008 0.00017 0.00044
F17 -0.00022 0.00025 0.00014
F18 0.00011 -0.00128 0.00013
F19 0.00916 -0.01212 0.00148
F20 0.00075 0.00010 -0.00024
F21 -0.00041 -0.00153 -0.00038
F22 0.00032 -0.00057 0.00067
F23 -0.00021 0.00107 -0.00004
F24 0.00184 0.00007 -0.00050
F25 0.00264 0.00227 0.00248
F26 0.00012 0.00016 0.00012
F27 0.00004 -0.00003 0.00038
F28 0.00273 -0.00359 -0.00083
F29 0.00051 -0.00006 -0.00017
F30 0.00093 -0.00002 0.00006
F31 0.00117 0.00044 -0.00025
F32 0.00116 -0.00016 0.00008
F33 -0.00005 -0.00006 0.00029
F34 0.00019 0.00014 0.00043
F35 0.00016 -0.00006 -0.00023
F36 -0.00221 -0.00481 0.00672
F37 0.00501 0.01046 -0.00576
F38 0.00038 0.00037 -0.00015
F39 0.00002 0.00101 -0.00025
F40 -0.00019 0.00014 0.00014
Sb1 0.05785 -0.09209 0.02576
Ta1 0.00005 0.00228 -0.00035
Bi1 0.00159 0.00122 -0.00171
Bi2 -0.00127 -0.00129 -0.00321
Bi3 -0.00128 -0.00141 0.00054
Bi4 -0.00117 -0.00226 -0.00268
Bi5 -0.00764 -0.00122 0.00127
Bi6 -0.00334 0.01049 0.00469

F7 moved by -0.01500 0.00000 0.00000; energy -123250.363742
F1 0.00176 0.00023 -0.00041
F2 -0.00038 0.00553 -0.00139
F3 -0.00272 0.00307 0.00531
F4 -0.00132 -0.00031 0.00022
F5 -0.00269 -0.00159 -0.00388
F6 -0.00006 0.00076 0.00032
F7 0.06835 -0.10088 0.02766
F8 -0.00059 0.00026 0.00010
F9 -0.00009 0.00059 0.00076
F10 0.00005 0.00073 0.00072
F11 -0.00007 0.00022 -0.00005
F12 -0.00034 0.00130 -0.00059
F13 -0.00030 -0.00105 0.00054
F14 0.00524 -0.00044 -0.00023
F15 0.00009 0.00040 0.00269
F16 0.00008 0.00009 0.00043
F17 0.00072 -0.00044 -0.00035
F18 -0.00019 0.00032 -0.00005
F19 -0.00924 0.01248 -0.00184
F20 0.00028 0.00031 -0.00019
F21 0.00065 0.00119 0.00039
F22 -0.00028 0.00019 -0.00024
F23 0.00036 -0.00107 0.00031
F24 -0.00239 -0.00010 0.00047
F25 -0.00303 -0.00251 -0.00322
F26 -0.00003 -0.00013 -0.00001
F27 -0.00009 0.00009 0.00057
F28 -0.00256 0.00310 0.00024
F29 -0.00043 -0.00045 0.00025
F30 -0.00099 -0.00005 -0.00022
F31 -0.00151 -0.00035 -0.00013
F32 -0.00111 0.00030 -0.00065
F33 0.00051 0.00036 -0.00016
F34 -0.00063 0.00009 -0.00030
F35 -0.00016 -0.00020 -0.00034
F36 0.00264 0.00503 -0.00724
F37 -0.00463 -0.01072 0.00569
F38 -0.00048 -0.00023 0.00024
F39 -0.00009 -0.00169 0.00045
F40 0.00073 -0.00047 0.00004
Sb1 -0.05770 0.09203 -0.02432
Ta1 0.00011 -0.00269 -0.00052
Bi1 -0.00192 -0.00075 -0.00132
Bi2 0.00094 0.00123 0.00152
Bi3 0.00071 0.00153 -0.00056
Bi4 0.00167 0.00287 0.00199
Bi5 0.00821 0.00173 -0.00010
Bi6 0.00306 -0.01001 -0.00258

F7 moved by -0.00576 0.01385 0.00000; energy -123250.361298
F1 0.00111 -0.00012 0.00003
F2 -0.00268 0.01331 -0.00414
F3 -0.00416 0.00179 0.00611
F4 -0.00091 -0.00022 0.00041
F5 0.00008 -0.00095 -0.00089
F6 -0.00039 0.00135 0.00076
F7 0.12345 -0.38131 0.09413
F8 -0.00036 0.00026 -0.00037
F9 -0.00078 0.00173 0.00146
F10 -0.00004 0.00081 0.00085
F11 -0.00021 0.00042 -0.00006
F12 -0.00100 0.00297 -0.00186
F13 0.00216 0.00089 -0.00079
F14 0.00120 0.01483 0.00613
F15 -0.00026 -0.00065 0.00132
F16 0.00012 0.00031 0.00062
F17 0.00101 -0.00027 0.00044
F18 -0.00062 0.00055 0.00022
F19 -0.00990 0.00594 -0.00159
F20 -0.00001 0.00100 0.00010
F21 -0.00112 0.00644 0.00254
F22 -0.00014 -0.00027 -0.00006
F23 0.00068 0.00045 0.00029
F24 -0.00162 0.00044 0.00047
F25 0.00101 -0.00011 0.00074
F26 0.00024 -0.00011 -0.00047
F27 -0.00004 0.00016 0.00058
F28 -0.00452 0.00439 0.00060
F29 0.00021 -0.00063 -0.00052
F30 -0.00006 0.00047 -0.00007
F31 -0.00093 -0.00125 -0.00028
F32 -0.00080 0.00073 -0.00077
F33 0.00034 0.00045 -0.00072
F34 -0.00032 -0.00082 0.00014
F35 0.00068 0.00118 0.00023
F36 -0.00132 0.00188 -0.00951
F37 0.01046 0.00289 -0.00447
F38 0.00005 -0.00018 -0.00002
F39 -0.00008 0.00195 -0.00049
F40 0.00068 -0.00067 -0.00042
Sb1 -0.11823 0.34508 -0.08391
Ta1 0.00221 -0.00667 -0.00059
Bi1 -0.00083 0.00074 0.00036
Bi2 -0.00013 0.00134 -0.00041
Bi3 -0.00370 -0.00246 0.00051
Bi4 -0.00056 0.00041 -0.00214
Bi5 -0.00187 0.00036 0.00319
Bi6 0.01208 -0.01892 -0.00768

F7 moved by 0.00576 -0.01385 0.00000; energy -123250.361452
F1 -0.00064 0.00041 0.00023
F2 0.00248 -0.01292 0.00418
F3 0.00452 -0.00163 -0.00675
F4 0.00091 0.00023 -0.00015
F5 0.00004 0.00094 0.00068
F6 0.00042 -0.00119 -0.00074
F7 -0.11468 0.35233 -0.08560
F8 -0.00032 -0.00018 0.00080
F9 0.00046 -0.00203 -0.00123
F10 0.00015 0.00032 0.00011
F11 -0.00020 -0.00009 -0.00002
F12 0.00069 -0.00286 0.00243
F13 -0.00229 -0.00137 0.00104
F14 -0.00098 -0.01406 -0.00633
F15 0.00030 0.00065 -0.00030
F16 0.00004 -0.00004 0.00025
F17 -0.00052 0.00008 -0.00065
F18 0.00055 -0.00154 -0.00013
F19 0.00974 -0.00587 0.00127
F20 0.00105 -0.00057 -0.00052
F21 0.00135 -0.00701 -0.00262
F22 0.00018 -0.00009 0.00048
F23 -0.00051 -0.00050 -0.00001
F24 0.00111 -0.00046 -0.00052
F25 -0.00127 -0.00003 -0.00137
F26 -0.00015 0.00015 0.00058
F27 0.00000 -0.00011 0.00038
F28 0.00479 -0.00490 -0.00118
F29 -0.00013 0.00013 0.00059
F30 0.00000 -0.00054 -0.00008
F31 0.00058 0.00133 -0.00010
F32 0.00084 -0.00060 0.00020
F33 0.00013 -0.00014 0.00085
F34 -0.00012 0.00104 0.00001
F35 -0.00067 -0.00144 -0.00080
F36 0.00163 -0.00181 0.00877
F37 -0.00989 -0.00334 0.00443
F38 -0.00015 0.00034 0.00010
F39 0.00000 -0.00262 0.00070
F40 -0.00014 0.00034 0.00058
Sb1 0.10850 -0.31739 0.07657
Ta1 -0.00203 0.00624 -0.00033
Bi1 0.00050 -0.00024 -0.00333
Bi2 -0.00021 -0.00135 -0.00124
Bi3 0.00310 0.00252 -0.00053
Bi4 0.00105 0.00017 0.00141
Bi5 0.00246 0.00020 -0.00203
Bi6 -0.01250 0.01940 0.00996

F7 moved by -0.00148 -0.00223 0.01476; energy -123250.363559
F1 0.00033 0.00029 0.00086
F2 0.00044 -0.00321 -0.00018
F3 -0.00458 0.00407 0.00471
F4 0.00035 0.00020 0.00021
F5 0.00208 0.00096 0.00152
F6 0.00005 0.00050 0.00052
F7 -0.03481 0.12587 -0.07898
F8 -0.00093 -0.00013 0.00174
F9 -0.00025 -0.00021 -0.00009
F10 0.00037 0.00071 0.00172
F11 -0.00053 0.00001 0.00034
F12 0.00063 -0.00222 0.00198
F13 -0.00142 -0.00142 0.00062
F14 -0.00012 0.01089 -0.00166
F15 -0.00101 0.00101 0.00587
F16 0.00025 0.00034 0.00111
F17 0.00069 0.00038 0.00019
F18 0.00000 -0.00033 0.00055
F19 -0.00135 0.00236 -0.00487
F20 0.00078 0.00029 -0.00019
F21 0.00034 0.00018 -0.00081
F22 0.00016 -0.00036 0.00069
F23 0.00004 0.00026 0.00021
F24 -0.00084 0.00003 0.00004
F25 0.00085 0.00060 -0.00092
F26 -0.00007 0.00003 0.00072
F27 0.00000 0.00012 0.00103
F28 0.00041 -0.00072 -0.00188
F29 -0.00019 -0.00029 0.00065
F30 -0.00038 -0.00029 -0.00092
F31 -0.00045 0.00018 -0.00048
F32 0.00033 -0.00005 -0.00036
F33 0.00006 -0.00015 0.00133
F34 0.00008 0.00056 0.00033
F35 -0.00017 -0.00032 -0.00116
F36 0.00815 -0.01251 0.01223
F37 -0.00790 -0.00843 0.00191
F38 -0.00031 -0.00010 -0.00007
F39 -0.00010 -0.00117 0.00041
F40 0.00032 -0.00068 0.00149
Sb1 0.03539 -0.11754 0.06206
Ta1 -0.00052 0.00198 -0.00314
Bi1 0.00037 0.00025 -0.00987
Bi2 -0.00145 -0.00080 -0.00329
Bi3 0.00143 0.00080 0.00014
Bi4 -0.00112 -0.00108 -0.00154
Bi5 0.00478 0.00092 0.00033
Bi6 -0.00002 -0.00191 0.00489

F7 moved by 0.00148 0.00223 -0.01476; energy -123250.363566
F1 0.00017 0.00001 -0.00060
F2 -0.00064 0.00356 0.00025
F3 0.00508 -0.00407 -0.00545
F4 -0.00034 -0.00018 0.00004
F5 -0.00189 -0.00094 -0.00167
F6 -0.00003 -0.00034 -0.00047
F7 0.03583 -0.12849 0.07783
F8 0.00023 0.00021 -0.00130
F9 -0.00007 -0.00011 0.00028
F10 -0.00026 0.00042 -0.00077
F11 0.00011 0.00031 -0.00042
F12 -0.00093 0.00229 -0.00138
F13 0.00127 0.00091 -0.00036
F14 0.00026 -0.01051 0.00106
F15 0.00099 -0.00096 -0.00467
F16 -0.00009 -0.00008 -0.00024
F17 -0.00020 -0.00058 -0.00041
F18 -0.00008 -0.00061 -0.00048
F19 0.00161 -0.00244 0.00455
F20 0.00026 0.00013 -0.00024
F21 -0.00009 -0.00050 0.00082
F22 -0.00011 0.00000 -0.00027
F23 0.00012 -0.00029 0.00006
F24 0.00029 -0.00007 -0.00007
F25 -0.00114 -0.00077 0.00026
F26 0.00016 0.00000 -0.00061
F27 -0.00004 -0.00007 -0.00008
F28 -0.00034 0.00033 0.00129
F29 0.00028 -0.00021 -0.00057
F30 0.00034 0.00022 0.00076
F31 0.00011 -0.00009 0.00011
F32 -0.00029 0.00019 -0.00020
F33 0.00041 0.00046 -0.00120
F34 -0.00054 -0.00034 -0.00019
F35 0.00017 0.00006 0.00058
F36 -0.00813 0.01314 -0.01319
F37 0.00842 0.00817 -0.00190
F38 0.00020 0.00025 0.00015
F39 0.00003 0.00049 -0.00021
F40 0.00024 0.00034 -0.00131
Sb1 -0.03743 0.11862 -0.05914
Ta1 0.00067 -0.00238 0.00228
Bi1 -0.00073 0.00019 0.00684
Bi2 0.00108 0.00074 0.00162
Bi3 -0.00196 -0.00068 -0.00015
Bi4 0.00163 0.00169 0.00081
Bi5 -0.00426 -0.00037 0.00080
Bi6 -0.00021 0.00225 -0.00286

F8 moved by 0.01500 0.00000 0.00000; energy -123250.361800
F1 0.01333 0.00311 -0.00397
F2 -0.00066 0.00097 -0.00003
F3 0.00035 -0.00082 0.00004
F4 0.00242 -0.00324 0.00639
F5 0.00128 0.00009 0.00057
F6 -0.00077 0.00021 -0.00042
F7 0.00032 -0.00011 -0.00074
F8 -0.33131 -0.01902 0.08092
F9 -0.00054 -0.00020 -0.00069
F10 0.00066 0.00086 0.00054
F11 -0.00135 -0.00086 -0.00003
F12 0.00073 -0.00012 -0.00019
F13 -0.00090 -0.00083 0.00018
F14 0.00029 0.00046 -0.00088
F15 0.00052 0.00011 -0.00159
F16 0.00092 0.00115 0.00088
F17 -0.00011 -0.00013 -0.00018
F18 -0.00186 0.00445 -0.00184
F19 -0.00058 0.00025 -0.00063
F20 0.00218 0.00093 -0.00065
F21 0.00005 -0.00040 -0.00021
F22 0.00797 0.00194 0.00359
F23 0.00097 -0.00111 0.00067
F24 0.00011 0.00081 0.00009
F25 -0.00037 0.00005 -0.00093
F26 -0.00054 0.00073 0.00096
F27 0.00769 -0.00364 0.00144
F28 0.00017 -0.00017 -0.00021
F29 0.00153 -0.00022 0.00064
F30 0.00035 -0.00023 -0.00042
F31 0.00019 0.00028 -0.00020
F32 0.00264 0.00007 -0.00309
F33 0.00562 0.00233 0.00124
F34 0.00005 0.00292 -0.00110
F35 0.00014 -0.00004 -0.00009
F36 -0.00031 -0.00035 0.00096
F37 0.00112 -0.00030 0.00026
F38 -0.00058 0.00059 0.00053
F39 0.00106 -0.00069 0.00051
F40 0.00304 -0.00158 -0.00114
Sb1 0.00012 -0.00116 0.00195
Ta1 0.00083 -0.00193 0.00191
Bi1 0.30889 0.01345 -0.07531
Bi2 -0.02116 0.00407 -0.01060
Bi3 0.00049 -0.00007 -0.00172
Bi4 -0.00054 -0.00360 0.00036
Bi5 -0.00522 0.00023 0.00104
Bi6 0.00097 0.00060 0.00124

F8 moved by -0.01500 0.00000 0.00000; energy -123250.361928
F1 -0.01290 -0.00282 0.00424
F2 0.00044 -0.00056 0.00007
F3 -0.00001 0.00088 -0.00059
F4 -0.00232 0.00328 -0.00615
F5 -0.00110 -0.00008 -0.00074
F6 0.00078 -0.00012 0.00039
F7 -0.00017 -0.00027 0.00036
F8 0.30708 0.01736 -0.07334
F9 0.00022 -0.00011 0.00089
F10 -0.00056 0.00026 0.00042
F11 0.00093 0.00118 -0.00004
F12 -0.00104 0.00022 0.00072
F13 0.00077 0.00034 0.00007
F14 -0.00018 -0.00009 0.00029
F15 -0.00060 -0.00018 0.00238
F16 -0.00075 -0.00087 -0.00001
F17 0.00061 -0.00005 -0.00004
F18 0.00168 -0.00524 0.00187
F19 0.00081 -0.00025 0.00027
F20 -0.00112 -0.00051 0.00023
F21 0.00020 0.00006 0.00022
F22 -0.00816 -0.00245 -0.00328
F23 -0.00081 0.00112 -0.00040
F24 -0.00069 -0.00084 -0.00011
F25 0.00007 -0.00022 0.00025
F26 0.00065 -0.00063 -0.00079
F27 -0.00795 0.00388 -0.00047
F28 -0.00009 -0.00022 -0.00036
F29 -0.00143 -0.00028 -0.00055
F30 -0.00039 0.00016 0.00026
F31 -0.00053 -0.00020 -0.00017
F32 -0.00258 0.00008 0.00257
F33 -0.00493 -0.00182 -0.00080
F34 -0.00049 -0.00270 0.00124
F35 -0.00013 -0.00021 -0.00048
F36 0.00060 0.00058 -0.00151
F37 -0.00074 -0.00011 -0.00025
F38 0.00048 -0.00045 -0.00044
F39 -0.00112 0.00003 -0.00030
F40 -0.00237 0.00101 0.00134
Sb1 -0.00123 0.00035 -0.00020
Ta1 -0.00066 0.00154 -0.00276
Bi1 -0.28543 -0.01131 0.06511
Bi2 0.02085 -0.00420 0.00906
Bi3 -0.00106 0.00013 0.00164
Bi4 0.00103 0.00412 -0.00105
Bi5 0.00570 0.00031 0.00009
Bi6 -0.00119 -0.00020 0.00086

F8 moved by -0.00576 0.01385 0.00000; energy -123250.363834
F1 -0.00535 -0.00124 0.00177
F2 0.00039 -0.00123 0.00047
F3 -0.00005 0.00140 -0.00041
F4 -0.00365 0.00169 -0.00606
F5 -0.00053 -0.00016 -0.00034
F6 0.00051 0.00348 0.00405
F7 -0.00022 -0.00009 -0.00013
F8 0.10518 -0.01760 -0.02462
F9 -0.00014 0.00028 0.00001
F10 -0.00015 0.00130 0.00080
F11 -0.00017 0.00129 -0.00009
F12 -0.00073 0.00149 0.00025
F13 -0.00025 0.00014 0.00052
F14 -0.00004 -0.00014 -0.00014
F15 -0.00205 -0.00281 0.00332
F16 0.00003 0.00028 0.00043
F17 0.00034 0.00045 -0.00032
F18 0.00499 0.00458 -0.00351
F19 0.00054 -0.00032 -0.00016
F20 0.00177 0.00071 -0.00051
F21 -0.00036 -0.00004 0.00045
F22 -0.00105 -0.00127 -0.00034
F23 -0.00069 0.00207 -0.00034
F24 0.00097 0.00011 -0.00027
F25 -0.00005 0.00004 -0.00030
F26 0.00115 0.00378 0.00325
F27 -0.00595 0.00221 0.00006
F28 -0.00003 -0.00017 -0.00039
F29 -0.00041 -0.00042 -0.00027
F30 -0.00023 0.00001 0.00000
F31 -0.00022 -0.00013 -0.00022
F32 -0.00123 -0.00019 0.00102
F33 0.00202 -0.00225 0.00055
F34 0.00080 0.00100 -0.00067
F35 0.00003 -0.00011 -0.00028
F36 -0.00028 -0.00014 -0.00274
F37 -0.00044 -0.00035 0.00000
F38 0.00046 -0.00026 0.00030
F39 -0.00033 -0.00002 0.00000
F40 -0.00619 -0.00019 0.00145
Sb1 -0.00032 0.00162 0.00125
Ta1 0.00081 -0.00733 0.00030
Bi1 -0.09765 0.01167 0.02134
Bi2 0.01048 0.00064 0.00327
Bi3 -0.00199 -0.00220 -0.00250
Bi4 -0.00071 -0.00133 0.00040
Bi5 0.00208 0.00081 0.00050
Bi6 -0.00092 -0.00117 -0.00115

F8 moved by 0.00576 -0.01385 0.00000; energy -123250.363835
F1 0.00575 0.00150 -0.00148
F2 -0.00059 0.00163 -0.00042
F3 0.00039 -0.00130 -0.00015
F4 0.00364 -0.00167 0.00620
F5 0.00070 0.00017 0.00019
F6 -0.00046 -0.00325 -0.00392
F7 0.00038 -0.00030 -0.00024
F8 -0.10635 0.01626 0.02540
F9 -0.00018 -0.00059 0.00020
F10 0.00026 -0.00018 0.00016
F11 -0.00023 -0.00096 0.00000
F12 0.00041 -0.00137 0.00028
F13 0.00013 -0.00062 -0.00028
F14 0.00015 0.00049 -0.00044
F15 0.00205 0.00286 -0.00231
F16 0.00013 -0.00003 0.00044
F17 0.00015 -0.00065 0.00010
F18 -0.00499 -0.00549 0.00353
F19 -0.00031 0.00031 -0.00017
F20 -0.00075 -0.00029 0.00009
F21 0.00060 -0.00030 -0.00043
F22 0.00111 0.00091 0.00076
F23 0.00085 -0.00210 0.00062
F24 -0.00150 -0.00014 0.00023
F25 -0.00025 -0.00021 -0.00038
F26 -0.00107 -0.00387 -0.00321
F27 0.00574 -0.00209 0.00090
F28 0.00011 -0.00022 -0.00019
F29 0.00049 -0.00008 0.00035
F30 0.00018 -0.00008 -0.00016
F31 -0.00012 0.00022 -0.00015
F32 0.00127 0.00032 -0.00158
F33 -0.00160 0.00258 -0.00039
F34 -0.00127 -0.00077 0.00081
F35 -0.00002 -0.00014 -0.00029
F36 0.00061 0.00038 0.00226
F37 0.00084 -0.00005 0.00000
F38 -0.00056 0.00042 -0.00021
F39 0.00026 -0.00066 0.00020
F40 0.00697 -0.00020 -0.00129
Sb1 -0.00082 -0.00244 0.00041
Ta1 -0.00067 0.00690 -0.00116
Bi1 0.09780 -0.00988 -0.02461
Bi2 -0.01078 -0.00068 -0.00493
Bi3 0.00143 0.00228 0.00249
Bi4 0.00124 0.00194 -0.00108
Bi5 -0.00154 -0.00028 0.00067
Bi6 0.00064 0.00156 0.00320

F8 moved by -0.00148 -0.00223 0.01476; energy -123250.363719
F1 -0.00265 -0.00076 0.00064
F2 0.00002 0.00037 0.00071
F3 0.00019 0.00043 -0.00020
F4 0.00587 -0.00352 0.00634
F5 0.00053 0.00022 0.00052
F6 0.00014 0.00226 0.00158
F7 0.00021 -0.00080 0.00135
F8 0.10884 0.01057 -0.06069
F9 -0.00012 -0.00041 0.00069
F10 -0.00019 0.00005 -0.00060
F11 0.00012 -0.00005 -0.00034
F12 -0.00038 -0.00005 0.00032
F13 0.00018 0.00022 0.00041
F14 0.00001 0.00005 0.00091
F15 -0.00837 0.00136 0.00487
F16 -0.00002 -0.00019 -0.00040
F17 0.00020 -0.00045 -0.00022
F18 -0.00234 -0.00564 0.00068
F19 -0.00032 -0.00016 0.00118
F20 -0.00001 -0.00008 0.00003
F21 -0.00006 -0.00010 0.00042
F22 0.00085 0.00039 -0.00060
F23 0.00041 -0.00061 0.00025
F24 -0.00008 -0.00003 0.00007
F25 -0.00009 -0.00021 0.00032
F26 0.00025 0.00142 -0.00035
F27 -0.00044 0.00016 -0.00122
F28 0.00011 -0.00014 0.00025
F29 -0.00026 -0.00037 -0.00035
F30 -0.00022 0.00021 0.00110
F31 -0.00035 -0.00017 0.00016
F32 -0.00299 0.00025 0.00263
F33 0.00594 0.00259 -0.00065
F34 -0.00113 -0.00209 0.00087
F35 0.00013 0.00011 0.00038
F36 0.00184 -0.00052 0.00557
F37 0.00084 -0.00005 0.00036
F38 0.00019 0.00069 0.00038
F39 -0.00021 0.00003 0.00004
F40 0.00248 -0.00082 -0.00282
Sb1 -0.00129 -0.00033 -0.00699
Ta1 -0.00052 0.00369 -0.00036
Bi1 -0.10447 -0.00715 0.04374
Bi2 -0.00375 -0.00060 0.00273
Bi3 -0.00104 -0.00173 -0.00135
Bi4 0.00038 0.00248 -0.00015
Bi5 0.00213 0.00042 -0.00099
Bi6 -0.00038 -0.00104 -0.00121

F8 moved by 0.00148 0.00223 -0.01476; energy -123250.363716
F1 0.00305 0.00103 -0.00035
F2 -0.00023 0.00007 -0.00067
F3 0.00015 -0.00035 -0.00036
F4 -0.00601 0.00369 -0.00630
F5 -0.00036 -0.00021 -0.00067
F6 -0.00011 -0.00208 -0.00155
F7 -0.00004 0.00040 -0.00171
F8 -0.11105 -0.01050 0.06023
F9 -0.00021 0.00011 -0.00046
F10 0.00029 0.00108 0.00156
F11 -0.00054 0.00038 0.00027
F12 0.00007 0.00016 0.00023
F13 -0.00031 -0.00071 -0.00017
F14 0.00010 0.00031 -0.00149
F15 0.00868 -0.00144 -0.00405
F16 0.00017 0.00044 0.00126
F17 0.00030 0.00025 0.00000
F18 0.00231 0.00481 -0.00061
F19 0.00054 0.00015 -0.00152
F20 0.00104 0.00050 -0.00045
F21 0.00030 -0.00023 -0.00041
F22 -0.00079 -0.00075 0.00103
F23 -0.00025 0.00059 0.00003
F24 -0.00049 0.00000 -0.00009
F25 -0.00021 0.00003 -0.00100
F26 -0.00016 -0.00137 0.00049
F27 0.00042 -0.00011 0.00216
F28 -0.00003 -0.00025 -0.00082
F29 0.00034 -0.00014 0.00042
F30 0.00018 -0.00028 -0.00125
F31 0.00000 0.00025 -0.00054
F32 0.00296 -0.00008 -0.00309
F33 -0.00543 -0.00224 0.00080
F34 0.00065 0.00227 -0.00072
F35 -0.00012 -0.00036 -0.00094
F36 -0.00145 0.00072 -0.00593
F37 -0.00041 -0.00035 -0.00037
F38 -0.00029 -0.00055 -0.00029
F39 0.00013 -0.00070 0.00016
F40 -0.00194 0.00044 0.00301
Sb1 0.00013 -0.00052 0.00863
Ta1 0.00070 -0.00414 -0.00053
Bi1 0.10560 0.00748 -0.04566
Bi2 0.00332 0.00058 -0.00447
Bi3 0.00048 0.00183 0.00130
Bi4 0.00014 -0.00184 -0.00053
Bi5 -0.00160 0.00010 0.00217
Bi6 0.00012 0.00141 0.00329

F9 moved by 0.01500 0.00000 0.00000; energy -123250.363932
F1 0.00077 0.00001 0.00012
F2 0.00002 0.00021 -0.00193
F3 0.00007 0.00008 -0.00053
F4 0.00334 0.00314 -0.00162
F5 0.00070 0.00014 0.00028
F6 -0.00020 0.00026 0.00009
F7 0.00002 -0.00090 -0.00039
F8 -0.00072 -0.00009 0.00020
F9 -0.04319 -0.00843 -0.02192
F10 0.00312 -0.00039 -0.00711
F11 -0.00393 -0.00550 -0.01099
F12 -0.00312 -0.00049 -0.00196
F13 0.00523 -0.00183 -0.00017
F14 0.00562 -0.00625 -0.00353
F15 -0.00011 -0.00029 0.00045
F16 0.00034 0.00017 0.00088
F17 0.00050 -0.00016 -0.00007
F18 -0.00081 -0.00599 0.00768
F19 -0.00113 0.00031 0.00004
F20 0.02234 0.01018 0.00852
F21 -0.00036 -0.00114 0.00185
F22 0.00010 0.00058 0.00005
F23 0.00130 -0.00094 0.00028
F24 0.00000 0.00012 -0.00028
F25 -0.00006 -0.00008 -0.00032
F26 0.00133 0.00028 -0.00005
F27 0.00029 0.00000 0.00014
F28 0.00027 0.00218 -0.00334
F29 0.00010 -0.00025 -0.00002
F30 0.00055 0.00047 0.00095
F31 -0.00015 0.00038 -0.00015
F32 -0.00005 0.00017 -0.00012
F33 0.00037 -0.00007 0.00033
F34 -0.00025 0.00017 0.00015
F35 0.00111 0.00019 -0.00034
F36 0.00006 0.00000 -0.00022
F37 0.00147 -0.00014 -0.00054
F38 0.00072 0.00046 -0.00023
F39 0.00024 -0.00075 0.00031
F40 0.00040 -0.00049 0.00007
Sb1 0.00112 0.00208 0.00406
Ta1 0.01741 0.01192 0.02732
Bi1 -0.00027 0.00298 -0.00201
Bi2 -0.00360 -0.00097 -0.00018
Bi3 -0.01212 -0.00144 0.00335
Bi4 -0.00042 0.00027 -0.00090
Bi5 -0.00088 -0.00043 -0.00058
Bi6 0.00260 0.00019 0.00233

F9 moved by -0.01500 0.00000 0.00000; energy -123250.363937
F1 -0.00031 0.00027 0.00015
F2 -0.00023 0.00021 0.00193
F3 0.00028 0.00001 -0.00004
F4 -0.00339 -0.00320 0.00194
F5 -0.00053 -0.00014 -0.00043
F6 0.00023 -0.00010 -0.00007
F7 0.00015 0.00050 0.00002
F8 0.00004 0.00017 0.00023
F9 0.04280 0.00952 0.02458
F10 -0.00343 0.00149 0.00755
F11 0.00357 0.00590 0.01115
F12 0.00284 0.00043 0.00252
F13 -0.00548 0.00141 0.00042
F14 -0.00528 0.00635 0.00288
F15 0.00015 0.00031 0.00065
F16 -0.00020 0.00010 -0.00002
F17 -0.00001 -0.00003 -0.00015
F18 0.00063 0.00513 -0.00763
F19 0.00137 -0.00030 -0.00037
F20 -0.02075 -0.00943 -0.00858
F21 0.00062 0.00082 -0.00188
F22 -0.00007 -0.00097 0.00038
F23 -0.00114 0.00089 0.00001
F24 -0.00056 -0.00015 0.00023
F25 -0.00025 -0.00010 -0.00037
F26 -0.00122 -0.00024 0.00019
F27 -0.00033 0.00006 0.00082
F28 -0.00019 -0.00252 0.00272
F29 -0.00001 -0.00025 0.00008
F30 -0.00062 -0.00055 -0.00115
F31 -0.00020 -0.00030 -0.00023
F32 0.00009 -0.00003 -0.00046
F33 0.00010 0.00038 -0.00022
F34 -0.00021 0.00005 -0.00003
F35 -0.00112 -0.00045 -0.00024
F36 0.00027 0.00023 -0.00028
F37 -0.00105 -0.00027 0.00053
F38 -0.00083 -0.00029 0.00031
F39 -0.00031 0.00009 -0.00011
F40 0.00016 0.00015 0.00010
Sb1 -0.00225 -0.00289 -0.00237
Ta1 -0.01739 -0.01379 -0.03067
Bi1 -0.00008 -0.00257 -0.00100
Bi2 0.00327 0.00096 -0.00156
Bi3 0.01155 0.00155 -0.00337
Bi4 0.00099 0.00033 0.00025
Bi5 0.00141 0.00099 0.00180
Bi6 -0.00290 0.00014 -0.00020

F9 moved by -0.00576 0.01385 0.00000; energy -123250.363493
F1 -0.00063 0.00078 0.00018
F2 -0.00054 -0.00197 0.00303
F3 -0.00014 0.00003 0.00031
F4 0.00353 0.00178 -0.00149
F5 0.00038 0.00070 -0.00015
F6 -0.00005 -0.00047 0.00085
F7 -0.00058 0.00165 0.00002
F8 -0.00024 0.00051 0.00004
F9 0.00729 -0.10694 -0.13798
F10 0.01285 0.00935 0.02428
F11 -0.00679 -0.00274 0.00534
F12 0.00059 0.01467 0.01130
F13 -0.00413 0.00062 -0.00015
F14 -0.00831 0.00710 0.00369
F15 -0.00035 0.00097 -0.00007
F16 0.00053 -0.00031 0.00067
F17 0.00010 -0.00012 0.00015
F18 -0.00366 0.00346 -0.01595
F19 -0.00039 0.00398 0.00309
F20 0.00382 -0.00349 -0.00254
F21 -0.00037 -0.00031 -0.00110
F22 0.00069 0.00143 -0.00009
F23 0.00014 -0.00152 0.00019
F24 -0.00016 -0.00044 0.00051
F25 -0.00006 0.00007 0.00000
F26 -0.00026 0.00015 0.00008
F27 0.00011 -0.00028 -0.00005
F28 0.00151 0.00107 -0.00278
F29 0.00010 0.00003 0.00061
F30 0.00027 0.00003 0.00034
F31 -0.00006 0.00044 0.00006
F32 0.00040 0.00008 0.00007
F33 -0.00007 0.00061 -0.00030
F34 0.00031 0.00030 0.00057
F35 -0.00056 -0.00084 -0.00099
F36 -0.00007 0.00054 0.00071
F37 -0.00147 -0.00021 0.00099
F38 -0.00027 0.00062 -0.00010
F39 0.00014 -0.00116 0.00047
F40 -0.00064 0.00135 0.00044
Sb1 0.00408 -0.00628 -0.00782
Ta1 -0.00729 0.07589 0.11694
Bi1 0.00218 -0.00653 0.00030
Bi2 -0.00239 -0.00154 0.00088
Bi3 0.00183 0.00120 0.00123
Bi4 -0.00120 0.00113 -0.00241
Bi5 -0.00015 -0.00013 -0.00169
Bi6 0.00017 0.00463 -0.00168

F9 moved by 0.00576 -0.01385 0.00000; energy -123250.363487
F1 0.00112 -0.00049 0.00009
F2 0.00032 0.00243 -0.00302
F3 0.00049 0.00004 -0.00087
F4 -0.00355 -0.00175 0.00177
F5 -0.00021 -0.00069 0.00000
F6 0.00008 0.00063 -0.00081
F7 0.00075 -0.00207 -0.00039
F8 -0.00045 -0.00043 0.00040
F9 -0.00911 0.10765 0.13522
F10 -0.01288 -0.00798 -0.02339
F11 0.00644 0.00305 -0.00544
F12 -0.00084 -0.01415 -0.01034
F13 0.00394 -0.00108 0.00039
F14 0.00882 -0.00699 -0.00440
F15 0.00038 -0.00096 0.00117
F16 -0.00038 0.00058 0.00019
F17 0.00040 -0.00007 -0.00037
F18 0.00361 -0.00442 0.01628
F19 0.00060 -0.00411 -0.00354
F20 -0.00302 0.00384 0.00207
F21 0.00060 -0.00001 0.00107
F22 -0.00064 -0.00181 0.00052
F23 0.00002 0.00153 0.00009
F24 -0.00040 0.00042 -0.00054
F25 -0.00025 -0.00025 -0.00069
F26 0.00035 -0.00013 0.00003
F27 -0.00015 0.00035 0.00101
F28 -0.00139 -0.00144 0.00219
F29 -0.00002 -0.00053 -0.00054
F30 -0.00032 -0.00009 -0.00050
F31 -0.00029 -0.00035 -0.00044
F32 -0.00036 0.00006 -0.00064
F33 0.00054 -0.00030 0.00043
F34 -0.00076 -0.00008 -0.00044
F35 0.00056 0.00060 0.00043
F36 0.00040 -0.00031 -0.00121
F37 0.00191 -0.00019 -0.00101
F38 0.00017 -0.00048 0.00019
F39 -0.00021 0.00050 -0.00027
F40 0.00119 -0.00169 -0.00027
Sb1 -0.00529 0.00550 0.00962
Ta1 0.00882 -0.07762 -0.11513
Bi1 -0.00251 0.00699 -0.00334
Bi2 0.00200 0.00146 -0.00258
Bi3 -0.00234 -0.00108 -0.00130
Bi4 0.00174 -0.00052 0.00174
Bi5 0.00067 0.00066 0.00286
Bi6 -0.00043 -0.00430 0.00374

F9 moved by -0.00148 -0.00223 0.01476; energy -123250.361956
F1 0.00183 0.00054 -0.00046
F2 -0.00340 0.00136 0.00628
F3 -0.00025 -0.00114 0.00201
F4 -0.00117 -0.00164 -0.00055
F5 -0.00003 0.00047 -0.00146
F6 -0.00061 -0.00016 0.00369
F7 -0.00045 0.00079 -0.00025
F8 -0.00108 -0.00044 0.00067
F9 -0.01874 -0.14266 -0.33816
F10 0.02146 0.00091 0.04036
F11 -0.01604 -0.00042 0.01037
F12 -0.00229 0.01523 -0.01165
F13 0.00089 -0.00051 -0.00150
F14 -0.00428 0.00413 -0.00037
F15 -0.00044 -0.00037 -0.00125
F16 0.00148 0.00003 0.00207
F17 0.00047 -0.00022 0.00103
F18 0.00989 -0.02181 0.01782
F19 -0.00082 0.00421 0.00201
F20 0.01224 0.00231 -0.00656
F21 0.00111 -0.00315 0.00667
F22 0.00055 0.00134 -0.00027
F23 -0.00010 0.00016 -0.00088
F24 -0.00239 -0.00078 0.00247
F25 0.00012 0.00000 0.00062
F26 -0.00003 0.00006 -0.00121
F27 -0.00017 -0.00015 0.00053
F28 -0.00375 -0.00670 0.00590
F29 0.00040 0.00002 0.00159
F30 0.00100 0.00062 0.00112
F31 -0.00008 0.00035 0.00035
F32 0.00075 0.00049 0.00079
F33 0.00075 -0.00002 0.00232
F34 0.00055 0.00031 0.00122
F35 -0.00045 -0.00070 -0.00172
F36 -0.00006 0.00094 0.00180
F37 -0.00160 -0.00015 0.00105
F38 0.00019 0.00007 -0.00085
F39 0.00061 -0.00172 0.00128
F40 -0.00055 0.00124 0.00057
Sb1 0.00743 -0.01109 -0.00632
Ta1 0.00050 0.14389 0.28450
Bi1 -0.00050 0.00694 -0.00369
Bi2 -0.00111 -0.00179 0.00304
Bi3 -0.00258 0.00007 0.00768
Bi4 -0.00238 0.00143 -0.00723
Bi5 -0.00186 -0.00112 -0.00509
Bi6 0.00519 0.00875 -0.02033

F9 moved by 0.00148 0.00223 -0.01476; energy -123250.362033
F1 -0.00134 -0.00024 0.00071
F2 0.00334 -0.00105 -0.00643
F3 0.00059 0.00124 -0.00256
F4 0.00124 0.00169 0.00077
F5 0.00022 -0.00045 0.00132
F6 0.00063 0.00032 -0.00366
F7 0.00061 -0.00117 -0.00011
F8 0.00039 0.00052 -0.00025
F9 0.01602 0.13040 0.31978
F10 -0.02099 0.00008 -0.03859
F11 0.01528 0.00076 -0.01025
F12 0.00191 -0.01501 0.01180
F13 -0.00093 -0.00001 0.00175
F14 0.00437 -0.00372 -0.00010
F15 0.00047 0.00040 0.00231
F16 -0.00131 0.00023 -0.00121
F17 0.00002 0.00003 -0.00126
F18 -0.00972 0.02049 -0.01736
F19 0.00104 -0.00426 -0.00233
F20 -0.01142 -0.00199 0.00598
F21 -0.00096 0.00291 -0.00684
F22 -0.00050 -0.00169 0.00068
F23 0.00027 -0.00019 0.00115
F24 0.00186 0.00076 -0.00249
F25 -0.00042 -0.00017 -0.00128
F26 0.00011 -0.00003 0.00130
F27 0.00014 0.00020 0.00039
F28 0.00394 0.00649 -0.00653
F29 -0.00032 -0.00052 -0.00151
F30 -0.00105 -0.00068 -0.00126
F31 -0.00026 -0.00025 -0.00071
F32 -0.00071 -0.00036 -0.00135
F33 -0.00028 0.00032 -0.00220
F34 -0.00099 -0.00008 -0.00108
F35 0.00046 0.00045 0.00118
F36 0.00039 -0.00071 -0.00229
F37 0.00201 -0.00026 -0.00103
F38 -0.00028 0.00008 0.00094
F39 -0.00068 0.00103 -0.00107
F40 0.00109 -0.00155 -0.00042
Sb1 -0.00863 0.01035 0.00784
Ta1 0.00191 -0.13205 -0.26735
Bi1 0.00020 -0.00650 0.00078
Bi2 0.00064 0.00169 -0.00466
Bi3 0.00205 0.00006 -0.00774
Bi4 0.00287 -0.00081 0.00653
Bi5 0.00240 0.00165 0.00621
Bi6 -0.00550 -0.00848 0.02252

F10 moved by 0.01500 0.00000 0.00000; energy -123250.363487
F1 -0.00122 -0.00039 0.00018
F2 -0.00053 0.00011 0.00058
F3 0.00022 -0.00043 -0.00133
F4 0.00127 0.00125 -0.00017
F5 -0.00025 0.00000 -0.00056
F6 0.00050 0.00156 -0.00225
F7 0.00008 -0.00030 0.00012
F8 0.00027 0.00008 0.00003
F9 0.00298 0.01515 0.02434
F10 -0.10292 -0.03065 -0.13271
F11 0.01302 0.00620 0.01043
F12 -0.00021 -0.00739 0.00572
F13 0.00173 -0.00052 0.00051
F14 -0.00054 0.00043 0.00004
F15 0.00027 -0.00020 0.00056
F16 0.01110 -0.00579 0.00414
F17 0.00212 -0.00003 -0.00001
F18 -0.00491 0.00180 -0.00224
F19 0.00003 0.00059 0.00040
F20 0.00511 -0.00157 -0.01600
F21 0.00028 -0.00047 0.00063
F22 0.00024 0.00372 -0.00143
F23 0.00099 -0.00057 0.00018
F24 -0.00253 -0.00138 0.00316
F25 0.00022 -0.00013 0.00033
F26 0.00110 0.00004 -0.00068
F27 0.00053 0.00053 0.00034
F28 -0.00046 -0.00047 0.00068
F29 -0.00004 0.00002 0.00040
F30 0.00022 0.00015 0.00056
F31 -0.00032 0.00041 0.00018
F32 0.00033 0.00036 -0.00002
F33 -0.00023 -0.00064 -0.00071
F34 0.00358 0.00159 0.00322
F35 0.00053 -0.00022 -0.00057
F36 0.00029 0.00031 0.00014
F37 -0.00064 -0.00034 0.00040
F38 0.00034 0.00033 -0.00011
F39 0.00052 -0.00190 0.00099
F40 0.00249 -0.00342 -0.00022
Sb1 0.00085 -0.00141 -0.00142
Ta1 0.07526 0.01987 0.11213
Bi1 0.00007 0.00234 -0.00002
Bi2 -0.00069 -0.00258 0.00092
Bi3 -0.00728 -0.00029 0.00170
Bi4 -0.00770 0.00219 -0.00899
Bi5 0.00009 -0.00026 -0.00172
Bi6 0.00399 0.00220 -0.00182

F10 moved by -0.01500 0.00000 0.00000; energy -123250.363492
F1 0.00166 0.00067 0.00009
F2 0.00031 0.00031 -0.00053
F3 0.00010 0.00052 0.00082
F4 -0.00124 -0.00123 0.00042
F5 0.00041 0.00001 0.00041
F6 -0.00048 -0.00144 0.00230
F7 0.00008 -0.00009 -0.00049
F8 -0.00095 0.00001 0.00039
F9 -0.00358 -0.01543 -0.02407
F10 0.10161 0.03280 0.13681
F11 -0.01379 -0.00609 -0.01093
F12 -0.00006 0.00744 -0.00516
F13 -0.00185 0.00004 -0.00027
F14 0.00064 -0.00007 -0.00061
F15 -0.00024 0.00022 0.00053
F16 -0.01051 0.00575 -0.00317
F17 -0.00160 -0.00016 -0.00021
F18 0.00480 -0.00250 0.00237
F19 0.00020 -0.00059 -0.00073
F20 -0.00408 0.00196 0.01535
F21 -0.00003 0.00013 -0.00061
F22 -0.00021 -0.00406 0.00184
F23 -0.00083 0.00054 0.00009
F24 0.00191 0.00133 -0.00315
F25 -0.00052 -0.00005 -0.00100
F26 -0.00100 -0.00001 0.00078
F27 -0.00057 -0.00047 0.00061
F28 0.00054 0.00007 -0.00125
F29 0.00012 -0.00053 -0.00032
F30 -0.00027 -0.00021 -0.00071
F31 -0.00002 -0.00032 -0.00055
F32 -0.00028 -0.00022 -0.00055
F33 0.00069 0.00095 0.00082
F34 -0.00392 -0.00130 -0.00298
F35 -0.00053 -0.00004 -0.00001
F36 0.00004 -0.00007 -0.00063
F37 0.00104 -0.00006 -0.00039
F38 -0.00044 -0.00018 0.00019
F39 -0.00059 0.00119 -0.00076
F40 -0.00198 0.00313 0.00039
Sb1 -0.00199 0.00057 0.00304
Ta1 -0.07348 -0.02108 -0.11581
Bi1 -0.00039 -0.00194 -0.00295
Bi2 0.00034 0.00256 -0.00259
Bi3 0.00672 0.00039 -0.00170
Bi4 0.00814 -0.00155 0.00814
Bi5 0.00044 0.00080 0.00287
Bi6 -0.00422 -0.00182 0.00388

F10 moved by -0.00576 0.01385 0.00000; energy -123250.363938
F1 -0.00108 0.00090 0.00027
F2 -0.00009 0.00050 -0.00019
F3 -0.00055 -0.00078 0.00157
F4 0.00068 0.00038 -0.00003
F5 -0.00005 0.00029 -0.00042
F6 0.00183 0.00101 -0.00268
F7 -0.00007 0.00003 -0.00015
F8 -0.00031 0.00088 -0.00004
F9 -0.00235 0.00247 -0.00737
F10 0.00936 -0.04270 -0.02158
F11 0.00035 -0.00281 -0.00221
F12 -0.00406 -0.00532 -0.01084
F13 -0.00042 -0.00025 0.00010
F14 -0.00003 0.00044 0.00016
F15 -0.00023 0.00128 0.00041
F16 -0.00845 0.00303 -0.00243
F17 -0.00034 -0.00035 -0.00026
F18 0.00083 0.02290 0.00882
F19 0.00018 0.00002 -0.00008
F20 -0.00403 -0.00255 0.00710
F21 0.00019 -0.00026 -0.00025
F22 0.00165 0.00415 -0.00157
F23 -0.00024 0.00041 0.00012
F24 -0.00020 0.00014 -0.00206
F25 -0.00018 -0.00020 -0.00017
F26 -0.00017 -0.00021 -0.00002
F27 -0.00014 0.00066 0.00086
F28 0.00029 -0.00034 -0.00027
F29 0.00032 0.00049 0.00112
F30 -0.00004 0.00002 -0.00016
F31 -0.00004 -0.00001 -0.00003
F32 0.00031 0.00021 -0.00026
F33 0.00009 0.00130 0.00002
F34 0.00068 -0.00075 0.00034
F35 -0.00026 -0.00010 -0.00005
F36 0.00012 0.00022 -0.00019
F37 -0.00024 -0.00009 0.00020
F38 -0.00002 -0.00032 0.00002
F39 -0.00043 0.00095 -0.00038
F40 -0.00317 0.00406 -0.00020
Sb1 -0.00032 -0.00112 0.00025
Ta1 0.00468 0.02061 0.02687
Bi1 0.00302 -0.01118 0.00180
Bi2 0.00023 -0.00354 -0.00016
Bi3 0.00222 0.00100 -0.00044
Bi4 0.00196 0.00277 0.00261
Bi5 -0.00002 -0.00108 -0.00052
Bi6 -0.00126 0.00271 0.00237

F10 moved by 0.00576 -0.01385 0.00000; energy -123250.363922
F1 0.00158 -0.00061 -0.00002
F2 -0.00013 -0.00008 0.00026
F3 0.00088 0.00084 -0.00209
F4 -0.00065 -0.00034 0.00028
F5 0.00022 -0.00027 0.00026
F6 -0.00184 -0.00087 0.00276
F7 0.00023 -0.00042 -0.00021
F8 -0.00040 -0.00080 0.00048
F9 0.00190 -0.00239 0.00810
F10 -0.01063 0.04345 0.02014
F11 -0.00059 0.00316 0.00211
F12 0.00370 0.00536 0.01114
F13 0.00031 -0.00024 0.00015
F14 0.00013 -0.00006 -0.00073
F15 0.00026 -0.00128 0.00065
F16 0.00897 -0.00290 0.00336
F17 0.00085 0.00015 0.00004
F18 -0.00101 -0.02451 -0.00912
F19 0.00005 -0.00001 -0.00024
F20 0.00494 0.00302 -0.00749
F21 0.00006 -0.00008 0.00028
F22 -0.00155 -0.00443 0.00194
F23 0.00040 -0.00041 0.00015
F24 -0.00037 -0.00017 0.00207
F25 -0.00013 0.00002 -0.00051
F26 0.00026 0.00023 0.00012
F27 0.00011 -0.00060 0.00009
F28 -0.00021 -0.00007 -0.00029
F29 -0.00022 -0.00096 -0.00101
F30 0.00000 -0.00008 0.00001
F31 -0.00030 0.00010 -0.00034
F32 -0.00026 -0.00007 -0.00030
F33 0.00038 -0.00098 0.00011
F34 -0.00113 0.00096 -0.00021
F35 0.00026 -0.00015 -0.00051
F36 0.00021 0.00002 -0.00029
F37 0.00064 -0.00031 -0.00019
F38 -0.00008 0.00045 0.00006
F39 0.00036 -0.00163 0.00059
F40 0.00362 -0.00431 0.00036
Sb1 -0.00079 0.00025 0.00135
Ta1 -0.00322 -0.02043 -0.02530
Bi1 -0.00336 0.01165 -0.00483
Bi2 -0.00062 0.00344 -0.00148
Bi3 -0.00274 -0.00087 0.00041
Bi4 -0.00144 -0.00217 -0.00334
Bi5 0.00053 0.00160 0.00162
Bi6 0.00102 -0.00230 -0.00038

F10 moved by -0.00148 -0.00223 0.01476; energy -123250.362094
F1 0.00044 0.00002 -0.00090
F2 -0.00001 -0.00184 0.00239
F3 -0.00306 -0.00015 0.00654
F4 0.00121 0.00105 -0.00032
F5 -0.00002 -0.00021 0.00004
F6 -0.00421 -0.00555 0.00564
F7 -0.00014 0.00009 0.00103
F8 -0.00039 0.00026 -0.00074
F9 -0.00742 0.01926 0.03919
F10 -0.11288 -0.06166 -0.31149
F11 0.01445 0.00408 -0.01157
F12 0.00523 -0.01443 0.01026
F13 0.00157 -0.00049 0.00065
F14 -0.00058 0.00148 0.00159
F15 0.00010 -0.00001 -0.00068
F16 0.00521 -0.00227 -0.00013
F17 0.00113 -0.00018 -0.00035
F18 -0.00262 0.01187 -0.00617
F19 -0.00007 0.00083 0.00112
F20 -0.02246 0.00091 0.01724
F21 -0.00077 -0.00101 0.00224
F22 -0.00104 -0.00197 -0.00043
F23 -0.00018 0.00155 -0.00044
F24 0.00186 -0.00292 0.00703
F25 0.00047 -0.00002 0.00139
F26 -0.00011 -0.00050 -0.00191
F27 0.00047 0.00002 -0.00097
F28 0.00006 -0.00085 0.00358
F29 0.00024 0.00091 0.00117
F30 0.00010 0.00043 0.00154
F31 -0.00008 0.00089 0.00087
F32 0.00024 0.00029 0.00024
F33 -0.00014 -0.00053 -0.00149
F34 0.00381 0.00110 0.00199
F35 -0.00035 0.00024 0.00205
F36 0.00015 0.00048 0.00086
F37 -0.00130 -0.00012 0.00122
F38 -0.00024 -0.00080 0.00055
F39 0.00055 -0.00182 0.00104
F40 -0.00025 0.00052 -0.00156
Sb1 0.00148 -0.00242 -0.00649
Ta1 0.12140 0.04485 0.25937
Bi1 0.00067 -0.00202 0.00650
Bi2 -0.00140 -0.00131 0.00292
Bi3 0.00622 0.00241 -0.00233
Bi4 -0.01307 0.00322 -0.00685
Bi5 -0.00021 -0.00226 -0.00500
Bi6 0.00609 0.00846 -0.02038

F10 moved by 0.00148 0.00223 -0.01476; energy -123250.362002
F1 0.00004 0.00026 0.00117
F2 -0.00019 0.00223 -0.00234
F3 0.00328 0.00029 -0.00692
F4 -0.00121 -0.00104 0.00060
F5 0.00020 0.00022 -0.00016
F6 0.00413 0.00555 -0.00554
F7 0.00029 -0.00047 -0.00139
F8 -0.00030 -0.00019 0.00116
F9 0.00736 -0.01985 -0.03980
F10 0.12304 0.06926 0.33062
F11 -0.01497 -0.00373 0.01188
F12 -0.00569 0.01485 -0.00991
F13 -0.00171 0.00001 -0.00040
F14 0.00070 -0.00113 -0.00215
F15 -0.00006 0.00004 0.00178
F16 -0.00512 0.00254 0.00089
F17 -0.00065 -0.00002 0.00012
F18 0.00255 -0.01260 0.00641
F19 0.00029 -0.00084 -0.00146
F20 0.02391 -0.00058 -0.01806
F21 0.00100 0.00067 -0.00223
F22 0.00108 0.00154 0.00089
F23 0.00035 -0.00159 0.00073
F24 -0.00228 0.00279 -0.00684
F25 -0.00076 -0.00016 -0.00207
F26 0.00019 0.00054 0.00205
F27 -0.00051 0.00001 0.00191
F28 0.00002 0.00046 -0.00415
F29 -0.00016 -0.00141 -0.00111
F30 -0.00015 -0.00050 -0.00169
F31 -0.00026 -0.00079 -0.00124
F32 -0.00020 -0.00015 -0.00081
F33 0.00060 0.00083 0.00159
F34 -0.00422 -0.00085 -0.00187
F35 0.00036 -0.00049 -0.00261
F36 0.00018 -0.00024 -0.00137
F37 0.00172 -0.00028 -0.00122
F38 0.00014 0.00095 -0.00045
F39 -0.00062 0.00115 -0.00084
F40 0.00085 -0.00092 0.00173
Sb1 -0.00265 0.00163 0.00815
Ta1 -0.13164 -0.05176 -0.27786
Bi1 -0.00102 0.00244 -0.00949
Bi2 0.00104 0.00137 -0.00468
Bi3 -0.00674 -0.00233 0.00221
Bi4 0.01348 -0.00260 0.00628
Bi5 0.00074 0.00278 0.00620
Bi6 -0.00627 -0.00801 0.02232

F11 moved by 0.01500 0.00000 0.00000; energy -123250.361042
F1 0.00262 0.00060 0.00010
F2 -0.00009 0.00035 -0.00078
F3 -0.00042 0.00000 -0.00045
F4 0.00014 0.00526 0.00220
F5 0.00090 0.00116 0.00030
F6 -0.00084 -0.00048 -0.00059
F7 -0.00006 -0.00026 -0.00053
F8 -0.00148 -0.00040 0.00037
F9 -0.00406 -0.00899 -0.01762
F10 0.01356 0.00673 0.01792
F11 -0.43344 -0.09281 0.14128
F12 -0.00777 0.02046 -0.00557
F13 0.00412 -0.00393 0.00706
F14 0.00054 -0.00057 -0.00118
F15 -0.00056 -0.00102 0.00082
F16 0.00199 0.00012 0.00120
F17 0.00350 -0.00030 -0.00269
F18 0.00911 -0.01926 0.00403
F19 -0.00012 -0.00052 -0.00057
F20 0.04289 0.00365 -0.01090
F21 -0.00046 -0.00008 -0.00084
F22 0.00083 0.00269 0.00025
F23 0.00670 0.00030 0.00303
F24 0.00031 -0.00017 0.00019
F25 0.00029 -0.00024 -0.00101
F26 0.00716 -0.00230 0.00239
F27 0.00323 0.00522 0.00011
F28 -0.00002 -0.00005 -0.00188
F29 0.00027 0.00011 0.00004
F30 -0.00007 0.00014 0.00029
F31 -0.00012 0.00035 -0.00016
F32 -0.00007 0.00023 -0.00053
F33 0.00037 -0.00078 0.00035
F34 0.00092 -0.00019 0.00040
F35 0.00179 -0.00017 -0.00080
F36 0.00006 -0.00014 -0.00080
F37 0.00105 -0.00012 -0.00034
F38 0.00147 0.00023 0.00016
F39 0.00026 0.00030 -0.00022
F40 -0.00042 -0.00277 0.00026
Sb1 -0.00115 0.00128 0.00359
Ta1 0.38992 0.08979 -0.13159
Bi1 0.00045 0.01037 -0.00530
Bi2 -0.00942 -0.01559 -0.00429
Bi3 -0.02835 0.00179 -0.00430
Bi4 -0.00725 0.00043 0.00058
Bi5 -0.00037 -0.00104 0.00083
Bi6 0.00224 0.00053 0.00520

F11 moved by -0.01500 0.00000 0.00000; energy -123250.361195
F1 -0.00219 -0.00032 0.00018
F2 -0.00014 0.00009 0.00080
F3 0.00075 0.00008 -0.00012
F4 -0.00002 -0.00513 -0.00191
F5 -0.00072 -0.00115 -0.00045
F6 0.00084 0.00064 0.00052
F7 0.00022 -0.00014 0.00016
F8 0.00079 0.00049 0.00006
F9 0.00345 0.00847 0.01760
F10 -0.01324 -0.00545 -0.01651
F11 0.40373 0.08484 -0.12884
F12 0.00706 -0.01997 0.00608
F13 -0.00414 0.00347 -0.00688
F14 -0.00043 0.00092 0.00058
F15 0.00060 0.00104 0.00028
F16 -0.00183 0.00014 -0.00031
F17 -0.00299 0.00011 0.00250
F18 -0.00912 0.01807 -0.00390
F19 0.00034 0.00052 0.00023
F20 -0.04108 -0.00321 0.01031
F21 0.00072 -0.00026 0.00084
F22 -0.00078 -0.00303 0.00017
F23 -0.00666 -0.00047 -0.00283
F24 -0.00090 0.00014 -0.00021
F25 -0.00059 0.00006 0.00033
F26 -0.00724 0.00249 -0.00226
F27 -0.00329 -0.00525 0.00088
F28 0.00009 -0.00035 0.00128
F29 -0.00019 -0.00061 0.00004
F30 0.00002 -0.00021 -0.00045
F31 -0.00022 -0.00026 -0.00021
F32 0.00012 -0.00009 -0.00004
F33 0.00009 0.00108 -0.00023
F34 -0.00137 0.00042 -0.00025
F35 -0.00178 -0.00009 0.00019
F36 0.00027 0.00037 0.00030
F37 -0.00064 -0.00029 0.00034
F38 -0.00156 -0.00005 -0.00009
F39 -0.00033 -0.00099 0.00043
F40 0.00099 0.00232 -0.00010
Sb1 0.00001 -0.00210 -0.00190
Ta1 -0.36059 -0.08196 0.11806
Bi1 -0.00074 -0.00989 0.00223
Bi2 0.00893 0.01561 0.00260
Bi3 0.02764 -0.00179 0.00448
Bi4 0.00777 0.00020 -0.00131
Bi5 0.00089 0.00158 0.00034
Bi6 -0.00245 -0.00013 -0.00299

F11 moved by -0.00576 0.01385 0.00000; energy -123250.363882
F1 0.00015 0.00072 -0.00004
F2 -0.00027 0.00043 0.00006
F3 0.00031 -0.00028 -0.00018
F4 0.00287 0.00682 0.00314
F5 0.00049 0.00017 0.00019
F6 -0.00026 -0.00012 -0.00205
F7 0.00008 0.00007 -0.00016
F8 -0.00085 0.00094 -0.00003
F9 -0.00397 -0.00183 0.00506
F10 0.00052 -0.00242 -0.00207
F11 0.07986 -0.02132 -0.02440
F12 0.01351 -0.00235 -0.00287
F13 -0.00409 0.00144 -0.00523
F14 -0.00009 0.00041 0.00007
F15 -0.00013 0.00118 0.00040
F16 -0.00025 -0.00014 0.00024
F17 -0.00079 -0.00023 0.00087
F18 -0.01267 0.00937 -0.00065
F19 0.00002 0.00022 0.00002
F20 -0.00354 0.00198 0.00030
F21 0.00047 -0.00029 -0.00003
F22 0.00017 0.00031 0.00016
F23 -0.00010 -0.00211 0.00035
F24 -0.00079 -0.00011 -0.00001
F25 -0.00029 -0.00006 -0.00030
F26 -0.00384 0.00145 -0.00060
F27 0.00153 0.00105 -0.00039
F28 0.00002 -0.00038 -0.00009
F29 0.00009 -0.00021 0.00007
F30 0.00005 -0.00011 -0.00006
F31 -0.00018 0.00007 -0.00015
F32 0.00014 0.00012 -0.00030
F33 0.00005 0.00122 0.00003
F34 -0.00049 0.00020 0.00007
F35 -0.00056 -0.00041 -0.00052
F36 0.00014 0.00029 0.00001
F37 0.00004 -0.00020 0.00011
F38 -0.00062 0.00078 -0.00012
F39 -0.00001 -0.00069 0.00015
F40 -0.00088 0.00730 0.00167
Sb1 -0.00017 -0.00144 -0.00009
Ta1 -0.07311 0.00524 0.02370
Bi1 0.00252 -0.01090 0.00137
Bi2 -0.00392 -0.00020 -0.00067
Bi3 0.00724 0.00136 0.00204
Bi4 0.00205 0.00091 -0.00066
Bi5 0.00005 0.00034 0.00044
Bi6 -0.00040 0.00136 0.00117

F11 moved by 0.00576 -0.01385 0.00000; energy -123250.363882
F1 0.00035 -0.00043 0.00030
F2 0.00006 0.00000 -0.00001
F3 0.00003 0.00036 -0.00037
F4 -0.00291 -0.00703 -0.00302
F5 -0.00032 -0.00016 -0.00035
F6 0.00030 0.00029 0.00212
F7 0.00008 -0.00046 -0.00021
F8 0.00016 -0.00086 0.00046
F9 0.00367 0.00164 -0.00477
F10 -0.00052 0.00351 0.00289
F11 -0.07779 0.02129 0.02372
F12 -0.01367 0.00249 0.00332
F13 0.00393 -0.00191 0.00535
F14 0.00020 -0.00004 -0.00064
F15 0.00016 -0.00116 0.00067
F16 0.00040 0.00040 0.00062
F17 0.00127 0.00003 -0.00108
F18 0.01299 -0.01050 0.00071
F19 0.00020 -0.00022 -0.00035
F20 0.00400 -0.00163 -0.00056
F21 -0.00022 -0.00004 0.00005
F22 -0.00013 -0.00068 0.00026
F23 0.00025 0.00211 -0.00008
F24 0.00023 0.00009 -0.00002
F25 -0.00002 -0.00012 -0.00037
F26 0.00373 -0.00134 0.00068
F27 -0.00161 -0.00102 0.00136
F28 0.00006 -0.00002 -0.00048
F29 -0.00001 -0.00030 0.00001
F30 -0.00010 0.00004 -0.00010
F31 -0.00016 0.00001 -0.00022
F32 -0.00010 0.00001 -0.00027
F33 0.00042 -0.00090 0.00011
F34 0.00003 0.00002 0.00006
F35 0.00055 0.00016 -0.00003
F36 0.00018 -0.00005 -0.00049
F37 0.00037 -0.00020 -0.00010
F38 0.00051 -0.00064 0.00021
F39 -0.00006 0.00001 0.00006
F40 0.00142 -0.00743 -0.00142
Sb1 -0.00098 0.00059 0.00172
Ta1 0.07091 -0.00523 -0.02382
Bi1 -0.00285 0.01136 -0.00440
Bi2 0.00356 0.00016 -0.00100
Bi3 -0.00755 -0.00121 -0.00204
Bi4 -0.00149 -0.00030 -0.00004
Bi5 0.00047 0.00020 0.00071
Bi6 0.00013 -0.00100 0.00087

F11 moved by -0.00148 -0.00223 0.01476; energy -123250.363284
F1 0.00021 -0.00002 -0.00038
F2 0.00017 -0.00075 0.00120
F3 0.00043 0.00026 0.00040
F4 0.00041 0.00107 -0.00074
F5 -0.00009 -0.00042 -0.00025
F6 0.00159 -0.00029 0.00566
F7 0.00012 -0.00024 0.00025
F8 -0.00007 -0.00008 -0.00009
F9 -0.00966 0.00271 0.01142
F10 0.00831 0.00215 -0.01223
F11 0.18419 0.04696 -0.10627
F12 -0.00405 -0.01040 0.00313
F13 0.00548 -0.00296 0.00468
F14 -0.00018 0.00078 0.00036
F15 0.00008 -0.00008 -0.00046
F16 -0.00056 0.00000 -0.00006
F17 -0.00285 0.00016 0.00228
F18 0.00159 0.00362 -0.00404
F19 0.00006 0.00029 0.00028
F20 -0.02032 -0.00218 0.00664
F21 -0.00018 -0.00032 0.00117
F22 -0.00028 -0.00142 -0.00027
F23 -0.00094 0.00201 -0.00111
F24 0.00035 0.00017 0.00012
F25 -0.00038 0.00005 0.00085
F26 -0.00158 0.00013 -0.00214
F27 -0.00248 -0.00345 0.00000
F28 0.00011 -0.00033 0.00113
F29 -0.00001 -0.00035 0.00022
F30 -0.00003 0.00011 0.00042
F31 -0.00016 0.00004 0.00005
F32 -0.00013 -0.00007 0.00007
F33 0.00038 0.00055 0.00016
F34 -0.00063 0.00039 0.00003
F35 -0.00019 0.00026 0.00078
F36 0.00021 0.00026 0.00041
F37 -0.00012 -0.00019 0.00040
F38 -0.00023 -0.00058 0.00005
F39 -0.00008 -0.00114 0.00062
F40 -0.00001 0.00277 -0.00036
Sb1 -0.00018 -0.00112 -0.00208
Ta1 -0.16856 -0.04289 0.08918
Bi1 -0.00112 -0.00139 0.00157
Bi2 0.00281 0.00516 0.00395
Bi3 0.00615 -0.00010 0.00233
Bi4 0.00358 0.00038 -0.00179
Bi5 0.00051 0.00061 -0.00126
Bi6 -0.00150 -0.00022 -0.00627

F11 moved by 0.00148 0.00223 -0.01476; energy -123250.363285
F1 0.00025 0.00031 0.00064
F2 -0.00037 0.00114 -0.00114
F3 -0.00009 -0.00017 -0.00094
F4 -0.00038 -0.00102 0.00100
F5 0.00027 0.00044 0.00011
F6 -0.00150 0.00040 -0.00544
F7 0.00005 -0.00015 -0.00061
F8 -0.00061 0.00016 0.00051
F9 0.00969 -0.00307 -0.01146
F10 -0.00824 -0.00099 0.01321
F11 -0.19014 -0.04756 0.10538
F12 0.00383 0.01058 -0.00257
F13 -0.00570 0.00257 -0.00459
F14 0.00030 -0.00042 -0.00093
F15 -0.00005 0.00010 0.00154
F16 0.00071 0.00025 0.00092
F17 0.00325 -0.00034 -0.00242
F18 -0.00177 -0.00449 0.00409
F19 0.00016 -0.00029 -0.00061
F20 0.02119 0.00259 -0.00708
F21 0.00041 -0.00002 -0.00115
F22 0.00032 0.00106 0.00068
F23 0.00111 -0.00202 0.00138
F24 -0.00088 -0.00019 -0.00015
F25 0.00007 -0.00023 -0.00151
F26 0.00169 -0.00011 0.00223
F27 0.00239 0.00344 0.00093
F28 -0.00002 -0.00005 -0.00170
F29 0.00009 -0.00015 -0.00015
F30 -0.00002 -0.00017 -0.00057
F31 -0.00018 0.00005 -0.00042
F32 0.00017 0.00021 -0.00063
F33 0.00009 -0.00024 -0.00004
F34 0.00017 -0.00015 0.00010
F35 0.00020 -0.00052 -0.00133
F36 0.00012 -0.00002 -0.00090
F37 0.00053 -0.00021 -0.00039
F38 0.00014 0.00072 0.00004
F39 0.00001 0.00045 -0.00041
F40 0.00056 -0.00312 0.00050
Sb1 -0.00097 0.00031 0.00370
Ta1 0.17427 0.04326 -0.08907
Bi1 0.00078 0.00183 -0.00454
Bi2 -0.00321 -0.00521 -0.00556
Bi3 -0.00674 0.00023 -0.00240
Bi4 -0.00301 0.00024 0.00110
Bi5 0.00002 -0.00007 0.00239
Bi6 0.00122 0.00057 0.00826

F12 moved by 0.01500 0.00000 0.00000; energy -123250.363882
F1 -0.00167 -0.00083 0.00037
F2 0.00000 -0.00027 0.00002
F3 -0.00006 0.00030 -0.00032
F4 0.00040 0.00034 0.00008
F5 0.00047 0.00190 -0.00097
F6 -0.00013 0.00000 0.00019
F7 0.00026 -0.00103 0.00049
F8 0.00054 -0.00020 0.00004
F9 -0.00314 -0.00056 -0.00233
F10 -0.00007 -0.00370 0.00534
F11 -0.00760 0.01172 -0.00299
F12 -0.04958 0.06361 -0.02275
F13 0.00720 0.00150 0.00167
F14 -0.00006 -0.00025 -0.00048
F15 0.00273 -0.00290 -0.00012
F16 0.00033 0.00011 0.00075
F17 0.00048 0.00001 -0.00011
F18 0.00304 -0.00290 0.00036
F19 0.00028 -0.00022 -0.00017
F20 0.01481 -0.00787 -0.00101
F21 -0.00024 -0.00016 0.00010
F22 0.00556 0.00531 0.00341
F23 0.00066 0.00012 -0.00002
F24 0.00000 -0.00008 -0.00001
F25 -0.00003 -0.00004 -0.00013
F26 0.00118 0.00032 -0.00008
F27 -0.00004 0.00047 0.00075
F28 -0.00004 -0.00055 -0.00248
F29 -0.00006 -0.00022 0.00004
F30 0.00000 0.00004 -0.00005
F31 -0.00017 0.00017 -0.00021
F32 0.00005 0.00007 -0.00026
F33 0.00017 -0.00047 -0.00020
F34 0.00000 0.00012 0.00023
F35 0.00105 0.00012 -0.00030
F36 0.00025 -0.00002 -0.00030
F37 -0.00008 -0.00033 0.00003
F38 0.00098 -0.00004 -0.00020
F39 0.00001 -0.00049 0.00018
F40 0.00333 -0.00320 -0.00513
Sb1 -0.00067 0.00140 0.00065
Ta1 0.03167 -0.06422 0.02267
Bi1 -0.00179 0.00746 0.00054
Bi2 0.00112 -0.00358 -0.00067
Bi3 -0.01160 -0.00177 0.00281
Bi4 -0.00083 0.00025 -0.00113
Bi5 0.00040 0.00010 0.00049
Bi6 0.00105 0.00036 0.00119

F12 moved by -0.01500 0.00000 0.00000; energy -123250.363881
F1 0.00213 0.00112 -0.00010
F2 -0.00021 0.00069 0.00002
F3 0.00040 -0.00022 -0.00024
F4 -0.00038 -0.00031 0.00018
F5 -0.00029 -0.00184 0.00081
F6 0.00016 0.00016 -0.00016
F7 -0.00010 0.00065 -0.00087
F8 -0.00123 0.00030 0.00040
F9 0.00282 0.00037 0.00268
F10 0.00007 0.00476 -0.00446
F11 0.00723 -0.01154 0.00300
F12 0.05054 -0.06566 0.02388
F13 -0.00751 -0.00207 -0.00151
F14 0.00016 0.00061 -0.00009
F15 -0.00285 0.00308 0.00123
F16 -0.00018 0.00015 0.00011
F17 0.00002 -0.00020 -0.00011
F18 -0.00328 0.00250 -0.00044
F19 -0.00006 0.00022 -0.00017
F20 -0.01347 0.00799 0.00060
F21 0.00049 -0.00018 -0.00009
F22 -0.00531 -0.00553 -0.00284
F23 -0.00049 -0.00018 0.00031
F24 -0.00056 0.00005 -0.00002
F25 -0.00028 -0.00014 -0.00055
F26 -0.00109 -0.00029 0.00020
F27 0.00000 -0.00041 0.00021
F28 0.00012 0.00015 0.00187
F29 0.00014 -0.00029 0.00003
F30 -0.00004 -0.00011 -0.00012
F31 -0.00017 -0.00008 -0.00017
F32 -0.00001 0.00006 -0.00031
F33 0.00029 0.00079 0.00031
F34 -0.00045 0.00011 -0.00009
F35 -0.00106 -0.00038 -0.00029
F36 0.00007 0.00026 -0.00019
F37 0.00049 -0.00008 -0.00003
F38 -0.00108 0.00020 0.00028
F39 -0.00008 -0.00019 0.00002
F40 -0.00281 0.00291 0.00542
Sb1 -0.00046 -0.00226 0.00101
Ta1 -0.03283 0.06580 -0.02428
Bi1 0.00150 -0.00725 -0.00358
Bi2 -0.00150 0.00351 -0.00104
Bi3 0.01104 0.00187 -0.00283
Bi4 0.00137 0.00037 0.00046
Bi5 0.00012 0.00043 0.00068
Bi6 -0.00131 0.00002 0.00089

F12 moved by -0.00576 0.01385 0.00000; energy -123250.361178
F1 -0.00192 0.00674 0.00310
F2 -0.00049 0.00075 0.00021
F3 0.00047 -0.00046 -0.00110
F4 0.00236 0.00185 0.00015
F5 0.00371 0.00508 -0.00054
F6 0.00017 0.00009 -0.00149
F7 -0.00114 0.00256 -0.00232
F8 -0.00086 0.00149 0.00038
F9 0.00053 0.01413 0.01713
F10 -0.00672 -0.00583 -0.01694
F11 0.02106 0.00115 -0.00604
F12 0.07694 -0.40754 0.12652
F13 -0.00210 -0.00186 0.00030
F14 -0.00076 0.00196 0.00042
F15 -0.00511 0.00586 0.00285
F16 -0.00073 0.00024 -0.00036
F17 0.00030 -0.00026 -0.00041
F18 -0.01313 0.03960 -0.01056
F19 -0.00068 0.00098 0.00017
F20 -0.01995 0.00139 0.00375
F21 0.00029 -0.00075 -0.00015
F22 0.00485 0.00183 0.00225
F23 -0.00044 0.00238 0.00007
F24 -0.00011 0.00007 -0.00082
F25 -0.00028 -0.00025 -0.00078
F26 -0.00067 -0.00090 0.00032
F27 0.00074 0.00124 0.00087
F28 -0.00016 -0.00125 -0.00074
F29 0.00023 -0.00022 0.00045
F30 0.00024 0.00031 -0.00011
F31 0.00004 0.00003 -0.00042
F32 0.00030 0.00022 -0.00025
F33 -0.00051 0.00179 -0.00041
F34 -0.00057 -0.00030 -0.00029
F35 -0.00092 -0.00038 -0.00004
F36 -0.00021 0.00056 -0.00071
F37 0.00055 0.00036 -0.00027
F38 -0.00003 -0.00114 0.00017
F39 -0.00024 0.00047 -0.00017
F40 -0.00475 0.00225 0.00710
Sb1 0.00244 -0.00720 0.00158
Ta1 -0.06308 0.36595 -0.11711
Bi1 0.01240 -0.02511 -0.00595
Bi2 -0.01128 -0.01460 -0.00418
Bi3 0.00885 0.00448 -0.00358
Bi4 0.00197 0.00049 0.00213
Bi5 -0.00073 -0.00082 0.00075
Bi6 -0.00079 0.00253 0.00506

F12 moved by 0.00576 -0.01385 0.00000; energy -123250.361027
F1 0.00248 -0.00627 -0.00277
F2 0.00027 -0.00029 -0.00017
F3 -0.00012 0.00053 0.00056
F4 -0.00237 -0.00184 0.00011
F5 -0.00347 -0.00502 0.00034
F6 -0.00014 0.00008 0.00155
F7 0.00130 -0.00297 0.00193
F8 0.00014 -0.00143 0.00007
F9 -0.00091 -0.01468 -0.01737
F10 0.00692 0.00731 0.01813
F11 -0.02197 -0.00060 0.00599
F12 -0.08088 0.43814 -0.13834
F13 0.00211 0.00139 -0.00005
F14 0.00088 -0.00159 -0.00102
F15 0.00492 -0.00575 -0.00178
F16 0.00089 0.00003 0.00124
F17 0.00019 0.00006 0.00020
F18 0.01334 -0.04131 0.01080
F19 0.00090 -0.00099 -0.00052
F20 0.02121 -0.00095 -0.00423
F21 -0.00003 0.00042 0.00018
F22 -0.00486 -0.00234 -0.00186
F23 0.00060 -0.00237 0.00019
F24 -0.00048 -0.00010 0.00081
F25 -0.00002 0.00007 0.00011
F26 0.00076 0.00093 -0.00023
F27 -0.00078 -0.00119 0.00007
F28 0.00023 0.00089 0.00028
F29 -0.00015 -0.00029 -0.00037
F30 -0.00029 -0.00037 -0.00005
F31 -0.00038 0.00005 0.00005
F32 -0.00025 -0.00008 -0.00032
F33 0.00099 -0.00149 0.00058
F34 0.00012 0.00052 0.00043
F35 0.00093 0.00013 -0.00052
F36 0.00054 -0.00032 0.00022
F37 -0.00013 -0.00077 0.00027
F38 -0.00008 0.00128 -0.00009
F39 0.00017 -0.00114 0.00039
F40 0.00531 -0.00268 -0.00687
Sb1 -0.00360 0.00638 0.00012
Ta1 0.06685 -0.39672 0.12871
Bi1 -0.01270 0.02575 0.00273
Bi2 0.01080 0.01464 0.00249
Bi3 -0.00942 -0.00443 0.00361
Bi4 -0.00145 0.00012 -0.00286
Bi5 0.00124 0.00136 0.00039
Bi6 0.00053 -0.00222 -0.00315

F12 moved by -0.00148 -0.00223 0.01476; energy -123250.363309
F1 0.00248 -0.00002 -0.00112
F2 -0.00018 0.00079 0.00017
F3 0.00014 -0.00029 0.00088
F4 -0.00104 -0.00074 -0.00033
F5 -0.00216 -0.00359 -0.00048
F6 -0.00014 0.00007 0.00137
F7 0.00108 -0.00241 0.00149
F8 -0.00085 -0.00036 0.00019
F9 -0.00203 0.00823 -0.01262
F10 0.00661 -0.00733 0.01183
F11 -0.00821 -0.00759 0.00282
F12 -0.02839 0.19172 -0.10259
F13 0.00282 0.00063 -0.00029
F14 0.00024 -0.00040 -0.00067
F15 0.00074 -0.00148 -0.00156
F16 0.00069 0.00013 0.00097
F17 0.00014 -0.00010 0.00027
F18 0.00570 -0.02031 0.00690
F19 0.00054 -0.00026 -0.00017
F20 0.00325 0.00336 -0.00415
F21 0.00028 0.00018 0.00068
F22 0.00085 0.00058 -0.00069
F23 -0.00006 -0.00005 -0.00036
F24 -0.00141 -0.00017 0.00124
F25 -0.00008 -0.00003 0.00023
F26 -0.00006 0.00004 -0.00097
F27 -0.00034 -0.00031 0.00029
F28 -0.00093 0.00122 0.00550
F29 0.00017 -0.00021 0.00049
F30 -0.00010 -0.00010 0.00013
F31 -0.00025 -0.00016 0.00016
F32 0.00000 0.00009 -0.00006
F33 0.00069 0.00015 0.00107
F34 0.00003 0.00016 0.00045
F35 0.00031 0.00017 -0.00013
F36 0.00038 -0.00003 0.00084
F37 -0.00039 -0.00054 0.00048
F38 -0.00025 0.00025 -0.00023
F39 0.00008 -0.00058 0.00045
F40 -0.00447 0.00394 0.00477
Sb1 -0.00175 0.00242 -0.00077
Ta1 0.02666 -0.17643 0.08627
Bi1 -0.00285 0.00603 0.00093
Bi2 0.00348 0.00479 0.00385
Bi3 -0.00135 -0.00138 0.00288
Bi4 -0.00047 0.00045 -0.00297
Bi5 0.00046 0.00059 -0.00117
Bi6 0.00011 -0.00121 -0.00627

F12 moved by 0.00148 0.00223 -0.01476; energy -123250.363300
F1 -0.00202 0.00030 0.00139
F2 -0.00003 -0.00039 -0.00012
F3 0.00019 0.00039 -0.00145
F4 0.00105 0.00076 0.00059
F5 0.00238 0.00368 0.00035
F6 0.00016 0.00008 -0.00134
F7 -0.00095 0.00208 -0.00192
F8 0.00017 0.00044 0.00024
F9 0.00166 -0.00851 0.01280
F10 -0.00631 0.00817 -0.01063
F11 0.00779 0.00780 -0.00291
F12 0.02682 -0.18632 0.10401
F13 -0.00293 -0.00111 0.00056
F14 -0.00013 0.00077 0.00011
F15 -0.00069 0.00149 0.00265
F16 -0.00052 0.00013 -0.00012
F17 0.00035 -0.00009 -0.00050
F18 -0.00585 0.01951 -0.00681
F19 -0.00032 0.00026 -0.00016
F20 -0.00235 -0.00289 0.00375
F21 -0.00005 -0.00052 -0.00067
F22 -0.00082 -0.00098 0.00110
F23 0.00022 0.00003 0.00064
F24 0.00089 0.00014 -0.00128
F25 -0.00022 -0.00015 -0.00091
F26 0.00016 -0.00001 0.00109
F27 0.00030 0.00035 0.00066
F28 0.00109 -0.00166 -0.00626
F29 -0.00009 -0.00029 -0.00043
F30 0.00005 0.00004 -0.00029
F31 -0.00009 0.00025 -0.00053
F32 0.00004 0.00005 -0.00051
F33 -0.00023 0.00016 -0.00096
F34 -0.00048 0.00007 -0.00032
F35 -0.00030 -0.00042 -0.00043
F36 -0.00005 0.00027 -0.00135
F37 0.00081 0.00015 -0.00049
F38 0.00016 -0.00010 0.00032
F39 -0.00016 -0.00010 -0.00024
F40 0.00489 -0.00422 -0.00444
Sb1 0.00062 -0.00329 0.00243
Ta1 -0.02514 0.17077 -0.08821
Bi1 0.00248 -0.00555 -0.00390
Bi2 -0.00386 -0.00482 -0.00561
Bi3 0.00081 0.00150 -0.00296
Bi4 0.00098 0.00016 0.00230
Bi5 0.00006 -0.00006 0.00235
Bi6 -0.00037 0.00160 0.00841

F13 moved by 0.01500 0.00000 0.00000; energy -123250.361932
F1 0.00219 0.00083 -0.00039
F2 0.00101 -0.00012 0.00044
F3 0.00052 0.00031 -0.00032
F4 -0.00079 -0.00117 -0.00001
F5 0.00070 -0.00003 -0.00018
F6 0.00037 -0.00019 -0.00048
F7 0.00031 0.00231 -0.00115
F8 -0.00117 -0.00051 0.00029
F9 0.00527 -0.00235 0.00125
F10 0.00184 0.00091 0.00238
F11 0.00387 -0.00249 0.00571
F12 0.00732 0.00089 0.00412
F13 -0.30607 -0.01596 0.07467
F14 0.00093 0.00124 0.00012
F15 -0.00054 0.00080 0.00155
F16 0.00033 0.00034 -0.00021
F17 -0.00038 0.00015 -0.00066
F18 0.00099 -0.00213 0.00071
F19 -0.00015 0.00005 -0.00023
F20 0.01305 0.00343 -0.00433
F21 0.00300 -0.00020 -0.00308
F22 0.00088 -0.00054 -0.00024
F23 -0.00148 0.00502 -0.00190
F24 0.00066 -0.00015 0.00033
F25 -0.00041 -0.00075 0.00116
F26 0.00053 0.00040 -0.00177
F27 -0.00034 0.00006 0.00003
F28 0.00162 -0.00015 0.00037
F29 0.00017 -0.00020 0.00010
F30 -0.00080 -0.00003 -0.00058
F31 0.00002 -0.00076 0.00010
F32 -0.00009 -0.00016 -0.00052
F33 0.00040 0.00020 0.00024
F34 0.00003 0.00021 -0.00051
F35 0.00560 0.00185 0.00053
F36 -0.00002 0.00031 -0.00070
F37 0.00053 0.00058 0.00008
F38 0.00237 -0.00108 -0.00138
F39 -0.00060 0.00034 0.00005
F40 -0.00021 0.00025 0.00053
Sb1 -0.00164 -0.00446 0.00130
Ta1 -0.02049 0.00402 -0.00986
Bi1 0.00025 0.00025 -0.00322
Bi2 0.00014 -0.00125 0.00156
Bi3 0.28412 0.00927 -0.06961
Bi4 0.00078 -0.00036 0.00116
Bi5 0.00134 0.00069 0.00089
Bi6 -0.00581 0.00022 0.00167

F13 moved by -0.01500 0.00000 0.00000; energy -123250.361817
F1 -0.00174 -0.00054 0.00066
F2 -0.00122 0.00052 -0.00040
F3 -0.00019 -0.00022 -0.00023
F4 0.00081 0.00121 0.00027
F5 -0.00053 0.00005 0.00002
F6 -0.00034 0.00035 0.00051
F7 -0.00016 -0.00270 0.00078
F8 0.00050 0.00059 0.00013
F9 -0.00544 0.00194 -0.00103
F10 -0.00174 0.00021 -0.00142
F11 -0.00439 0.00277 -0.00569
F12 -0.00740 -0.00067 -0.00344
F13 0.32935 0.01695 -0.08191
F14 -0.00083 -0.00090 -0.00071
F15 0.00056 -0.00085 -0.00053
F16 -0.00017 -0.00008 0.00108
F17 0.00087 -0.00035 0.00045
F18 -0.00107 0.00114 -0.00062
F19 0.00037 -0.00007 -0.00011
F20 -0.01199 -0.00302 0.00390
F21 -0.00277 -0.00015 0.00305
F22 -0.00084 0.00019 0.00067
F23 0.00175 -0.00522 0.00223
F24 -0.00119 0.00013 -0.00037
F25 0.00014 0.00058 -0.00178
F26 -0.00030 -0.00030 0.00218
F27 0.00030 0.00000 0.00093
F28 -0.00156 -0.00024 -0.00096
F29 -0.00009 -0.00030 -0.00003
F30 0.00077 0.00003 0.00049
F31 -0.00036 0.00086 -0.00048
F32 0.00013 0.00030 -0.00004
F33 0.00007 0.00011 -0.00012
F34 -0.00048 0.00000 0.00067
F35 -0.00584 -0.00231 -0.00144
F36 0.00034 -0.00008 0.00021
F37 -0.00010 -0.00100 -0.00009
F38 -0.00259 0.00146 0.00145
F39 0.00053 -0.00101 0.00016
F40 0.00076 -0.00058 -0.00037
Sb1 0.00052 0.00371 0.00036
Ta1 0.02062 -0.00436 0.00882
Bi1 -0.00058 0.00025 0.00026
Bi2 -0.00050 0.00115 -0.00327
Bi3 -0.30826 -0.01058 0.07705
Bi4 -0.00029 0.00096 -0.00194
Bi5 -0.00085 -0.00020 0.00023
Bi6 0.00559 0.00014 0.00042

F13 moved by -0.00576 0.01385 0.00000; energy -123250.363834
F1 0.00148 0.00063 -0.00017
F2 -0.00039 0.00055 -0.00008
F3 0.00012 -0.00014 -0.00027
F4 -0.00011 0.00136 0.00010
F5 -0.00031 0.00086 0.00011
F6 -0.00018 0.00015 0.00020
F7 0.00073 0.00028 -0.00061
F8 -0.00057 0.00041 0.00059
F9 -0.00366 0.00088 -0.00068
F10 -0.00089 0.00032 -0.00053
F11 -0.00519 0.00143 -0.00507
F12 -0.00134 -0.00117 -0.00034
F13 0.10708 -0.01608 -0.02648
F14 0.00006 0.00032 -0.00028
F15 0.00114 0.00396 0.00389
F16 -0.00001 -0.00014 0.00064
F17 0.00072 -0.00041 -0.00004
F18 -0.00075 0.00161 -0.00042
F19 0.00023 0.00049 -0.00036
F20 -0.00513 -0.00129 0.00149
F21 -0.00129 -0.00043 0.00147
F22 -0.00054 0.00052 0.00052
F23 0.00502 0.00563 -0.00358
F24 -0.00100 -0.00016 0.00004
F25 -0.00064 -0.00023 -0.00311
F26 -0.00175 -0.00299 0.00289
F27 -0.00001 0.00043 0.00027
F28 -0.00045 -0.00037 -0.00061
F29 -0.00005 -0.00024 -0.00002
F30 0.00042 0.00320 0.00373
F31 -0.00043 0.00138 -0.00027
F32 -0.00038 0.00021 0.00015
F33 0.00025 0.00017 0.00009
F34 -0.00054 0.00028 0.00015
F35 0.00195 -0.00265 0.00027
F36 0.00028 0.00026 -0.00017
F37 0.00127 -0.00010 -0.00019
F38 -0.00667 0.00029 0.00159
F39 0.00048 -0.00184 0.00066
F40 0.00077 -0.00051 0.00035
Sb1 -0.00147 -0.00175 0.00141
Ta1 0.01117 0.00061 0.00347
Bi1 -0.00173 -0.00188 -0.00392
Bi2 0.00101 -0.00661 -0.00042
Bi3 -0.10047 0.01073 0.02510
Bi4 0.00051 0.00231 -0.00041
Bi5 -0.00040 -0.00108 -0.00191
Bi6 0.00180 0.00070 0.00075

F13 moved by 0.00576 -0.01385 0.00000; energy -123250.363835
F1 -0.00099 -0.00034 0.00043
F2 0.00018 -0.00013 0.00012
F3 0.00022 0.00023 -0.00028
F4 0.00011 -0.00134 0.00016
F5 0.00047 -0.00084 -0.00026
F6 0.00021 0.00001 -0.00016
F7 -0.00056 -0.00067 0.00025
F8 -0.00012 -0.00033 -0.00016
F9 0.00344 -0.00123 0.00089
F10 0.00100 0.00081 0.00149
F11 0.00481 -0.00110 0.00511
F12 0.00101 0.00130 0.00088
F13 -0.10652 0.01700 0.02632
F14 0.00006 0.00004 -0.00030
F15 -0.00108 -0.00383 -0.00273
F16 0.00017 0.00040 0.00023
F17 -0.00023 0.00021 -0.00018
F18 0.00067 -0.00256 0.00050
F19 0.00000 -0.00050 0.00002
F20 0.00623 0.00175 -0.00195
F21 0.00154 0.00010 -0.00147
F22 0.00059 -0.00089 -0.00010
F23 -0.00495 -0.00570 0.00391
F24 0.00045 0.00013 -0.00007
F25 0.00033 0.00004 0.00241
F26 0.00188 0.00299 -0.00271
F27 -0.00004 -0.00038 0.00069
F28 0.00053 -0.00003 0.00003
F29 0.00013 -0.00026 0.00009
F30 -0.00049 -0.00334 -0.00398
F31 0.00009 -0.00131 -0.00011
F32 0.00043 -0.00007 -0.00072
F33 0.00022 0.00013 0.00003
F34 0.00009 -0.00005 -0.00002
F35 -0.00190 0.00238 -0.00088
F36 0.00005 -0.00002 -0.00032
F37 -0.00088 -0.00030 0.00020
F38 0.00634 -0.00008 -0.00148
F39 -0.00055 0.00119 -0.00046
F40 -0.00022 0.00017 -0.00019
Sb1 0.00031 0.00093 0.00024
Ta1 -0.01108 -0.00106 -0.00437
Bi1 0.00140 0.00237 0.00090
Bi2 -0.00135 0.00655 -0.00128
Bi3 0.09928 -0.01199 -0.02480
Bi4 0.00001 -0.00171 -0.00030
Bi5 0.00094 0.00159 0.00307
Bi6 -0.00207 -0.00033 0.00130

F13 moved by -0.00148 -0.00223 0.01476; energy -123250.363709
F1 -0.00034 -0.00013 0.00042
F2 -0.00031 0.00064 -0.00006
F3 0.00001 -0.00020 0.00004
F4 0.00018 -0.00021 -0.00012
F5 -0.00003 -0.00034 -0.00077
F6 -0.00016 0.00037 0.00118
F7 -0.00047 -0.00181 0.00031
F8 -0.00012 0.00051 0.00050
F9 -0.00074 -0.00038 -0.00166
F10 0.00030 0.00068 0.00092
F11 0.00688 -0.00245 0.00486
F12 0.00041 0.00097 -0.00038
F13 0.11150 0.00893 -0.06171
F14 -0.00010 -0.00009 -0.00110
F15 0.00028 0.00156 0.00035
F16 -0.00011 -0.00009 0.00148
F17 -0.00023 -0.00024 0.00117
F18 0.00018 -0.00081 0.00010
F19 0.00007 -0.00030 -0.00028
F20 -0.00168 -0.00075 0.00024
F21 -0.00290 0.00002 0.00290
F22 -0.00020 0.00003 0.00020
F23 -0.00236 -0.00606 0.00108
F24 0.00037 0.00017 0.00018
F25 0.00139 -0.00081 0.00569
F26 -0.00888 0.00137 0.00572
F27 0.00001 -0.00016 0.00107
F28 -0.00030 -0.00037 -0.00076
F29 0.00011 -0.00022 0.00053
F30 0.00011 0.00199 0.00125
F31 -0.00014 0.00039 -0.00015
F32 -0.00010 0.00013 0.00010
F33 0.00034 0.00041 0.00069
F34 -0.00016 -0.00056 0.00152
F35 0.00608 0.00231 -0.00095
F36 0.00021 0.00001 0.00033
F37 0.00038 -0.00024 0.00004
F38 0.00188 -0.00053 -0.00279
F39 0.00004 -0.00003 0.00065
F40 0.00055 0.00039 0.00042
Sb1 -0.00039 0.00137 0.00109
Ta1 -0.00355 -0.00129 0.00400
Bi1 -0.00087 -0.00164 -0.00295
Bi2 -0.00095 0.00355 -0.00115
Bi3 -0.10773 -0.00598 0.04550
Bi4 0.00000 0.00045 -0.00781
Bi5 0.00004 -0.00100 -0.00145
Bi6 0.00167 0.00033 -0.00041

F13 moved by 0.00148 0.00223 -0.01476; energy -123250.363701
F1 0.00081 0.00042 -0.00016
F2 0.00010 -0.00023 0.00011
F3 0.00033 0.00029 -0.00059
F4 -0.00017 0.00023 0.00037
F5 0.00020 0.00035 0.00062
F6 0.00019 -0.00021 -0.00115
F7 0.00065 0.00145 -0.00069
F8 -0.00056 -0.00043 -0.00007
F9 0.00041 0.00008 0.00188
F10 -0.00020 0.00045 0.00003
F11 -0.00713 0.00268 -0.00475
F12 -0.00075 -0.00086 0.00091
F13 -0.10985 -0.00944 0.06280
F14 0.00022 0.00046 0.00053
F15 -0.00025 -0.00155 0.00071
F16 0.00027 0.00034 -0.00061
F17 0.00073 0.00004 -0.00139
F18 -0.00026 -0.00016 -0.00003
F19 0.00015 0.00029 -0.00005
F20 0.00279 0.00119 -0.00069
F21 0.00323 -0.00038 -0.00299
F22 0.00024 -0.00039 0.00021
F23 0.00247 0.00591 -0.00079
F24 -0.00096 -0.00021 -0.00020
F25 -0.00175 0.00067 -0.00651
F26 0.00870 -0.00125 -0.00531
F27 -0.00005 0.00021 -0.00013
F28 0.00039 -0.00003 0.00019
F29 -0.00003 -0.00028 -0.00046
F30 -0.00016 -0.00206 -0.00139
F31 -0.00020 -0.00030 -0.00022
F32 0.00015 0.00001 -0.00067
F33 0.00013 -0.00010 -0.00057
F34 -0.00030 0.00080 -0.00139
F35 -0.00611 -0.00261 0.00035
F36 0.00012 0.00024 -0.00082
F37 0.00004 -0.00016 -0.00004
F38 -0.00198 0.00072 0.00285
F39 -0.00011 -0.00067 -0.00044
F40 0.00000 -0.00072 -0.00025
Sb1 -0.00077 -0.00221 0.00055
Ta1 0.00379 0.00081 -0.00480
Bi1 0.00053 0.00210 -0.00005
Bi2 0.00057 -0.00359 -0.00052
Bi3 0.10545 0.00623 -0.04654
Bi4 0.00053 0.00020 0.00711
Bi5 0.00049 0.00153 0.00259
Bi6 -0.00193 0.00005 0.00244

F14 moved by 0.01500 0.00000 0.00000; energy -123250.363646
F1 -0.00129 -0.00076 0.00227
F2 -0.00014 -0.00683 0.00768
F3 0.00008 -0.00039 -0.00016
F4 0.00150 0.00037 0.00004
F5 0.00820 -0.00440 0.00354
F6 0.00016 -0.00021 0.00044
F7 -0.00508 -0.00114 -0.00100
F8 -0.00011 0.00003 0.00019
F9 0.00519 -0.00705 -0.00477
F10 -0.00054 0.00023 -0.00028
F11 0.00028 0.00021 -0.00023
F12 -0.00027 -0.00088 0.00030
F13 0.00082 0.00013 0.00010
F14 -0.08170 -0.03836 -0.08866
F15 0.00058 0.00199 -0.00240
F16 0.00003 0.00032 0.00075
F17 0.00039 0.00004 0.00007
F18 -0.00016 -0.00062 -0.00091
F19 0.01270 0.00757 0.01186
F20 -0.00119 0.00066 0.00045
F21 0.00030 -0.00043 0.00015
F22 0.00031 -0.00065 0.00073
F23 0.00286 0.00180 0.00228
F24 -0.00105 -0.00025 0.00019
F25 0.00006 0.00045 -0.00013
F26 0.00017 0.00032 0.00017
F27 0.00023 -0.00004 0.00061
F28 -0.00029 -0.00055 -0.00058
F29 0.00070 -0.00032 -0.00031
F30 0.00118 -0.00018 -0.00046
F31 0.00102 -0.00029 -0.00004
F32 0.00130 -0.00006 0.00021
F33 -0.00008 0.00023 0.00028
F34 -0.00016 0.00019 0.00028
F35 0.00264 0.00572 -0.00088
F36 -0.00125 0.00047 0.00203
F37 0.00843 -0.00220 -0.01517
F38 0.00011 0.00081 -0.00006
F39 0.00012 0.00060 -0.00022
F40 0.00002 -0.00013 0.00000
Sb1 0.05438 0.04057 0.08649
Ta1 0.00237 0.00268 0.00376
Bi1 0.00260 0.00096 -0.00098
Bi2 -0.00471 0.00048 -0.00585
Bi3 -0.00181 -0.00507 -0.00180
Bi4 0.00031 -0.00108 -0.00122
Bi5 -0.00869 0.00047 0.00133
Bi6 -0.00035 0.00448 -0.00008

F14 moved by -0.01500 0.00000 0.00000; energy -123250.363650
F1 0.00175 0.00103 -0.00198
F2 0.00001 0.00724 -0.00763
F3 0.00026 0.00047 -0.00038
F4 -0.00148 -0.00035 0.00022
F5 -0.00776 0.00420 -0.00361
F6 -0.00012 0.00037 -0.00039
F7 0.00526 0.00082 0.00072
F8 -0.00057 0.00004 0.00024
F9 -0.00571 0.00697 0.00505
F10 0.00065 0.00090 0.00125
F11 -0.00069 0.00012 0.00015
F12 -0.00005 0.00099 0.00024
F13 -0.00093 -0.00061 0.00014
F14 0.08060 0.03894 0.08880
F15 -0.00054 -0.00201 0.00350
F16 0.00013 -0.00005 0.00013
F17 0.00011 -0.00023 -0.00028
F18 0.00008 -0.00034 0.00100
F19 -0.01293 -0.00784 -0.01256
F20 0.00221 -0.00024 -0.00088
F21 -0.00006 0.00010 -0.00014
F22 -0.00027 0.00028 -0.00030
F23 -0.00260 -0.00176 -0.00193
F24 0.00047 0.00022 -0.00021
F25 -0.00036 -0.00063 -0.00055
F26 -0.00008 -0.00029 -0.00006
F27 -0.00027 0.00009 0.00034
F28 0.00037 0.00016 0.00000
F29 -0.00062 -0.00018 0.00038
F30 -0.00123 0.00012 0.00029
F31 -0.00137 0.00037 -0.00034
F32 -0.00125 0.00021 -0.00078
F33 0.00054 0.00008 -0.00015
F34 -0.00029 0.00003 -0.00014
F35 -0.00261 -0.00586 0.00027
F36 0.00159 -0.00023 -0.00248
F37 -0.00802 0.00177 0.01494
F38 -0.00021 -0.00066 0.00014
F39 -0.00020 -0.00128 0.00043
F40 0.00053 -0.00020 0.00017
Sb1 -0.05418 -0.04154 -0.08528
Ta1 -0.00221 -0.00311 -0.00464
Bi1 -0.00291 -0.00050 -0.00204
Bi2 0.00432 -0.00052 0.00410
Bi3 0.00124 0.00514 0.00178
Bi4 0.00021 0.00169 0.00051
Bi5 0.00926 0.00006 -0.00016
Bi6 0.00011 -0.00408 0.00210

F14 moved by -0.00576 0.01385 0.00000; energy -123250.363675
F1 0.00032 0.00004 -0.00112
F2 -0.00534 0.00754 -0.01472
F3 -0.00043 0.00113 0.00021
F4 -0.00068 -0.00043 0.00002
F5 -0.00682 0.00245 -0.00335
F6 -0.00031 0.00064 -0.00035
F7 0.00253 0.01458 0.01226
F8 -0.00018 -0.00017 0.00010
F9 -0.00824 0.00728 0.00586
F10 0.00051 0.00104 0.00209
F11 -0.00109 0.00009 0.00052
F12 -0.00052 0.00203 -0.00009
F13 0.00059 0.00017 0.00005
F14 -0.00418 -0.08614 -0.08263
F15 0.00168 0.00124 -0.00235
F16 0.00025 0.00015 0.00071
F17 0.00031 0.00001 0.00009
F18 -0.00034 -0.00190 0.00176
F19 0.00087 -0.00511 -0.00115
F20 0.00087 0.00275 0.00146
F21 -0.00064 0.00084 0.00017
F22 -0.00017 0.00032 -0.00009
F23 0.00122 -0.00167 0.00086
F24 0.00054 0.00049 -0.00033
F25 0.00027 0.00030 -0.00014
F26 0.00025 0.00023 0.00013
F27 -0.00007 -0.00007 0.00072
F28 -0.00056 0.00085 -0.00057
F29 -0.00029 -0.00025 0.00042
F30 -0.00023 -0.00044 -0.00034
F31 -0.00048 0.00011 -0.00006
F32 -0.00035 -0.00018 -0.00018
F33 0.00041 -0.00011 0.00018
F34 -0.00015 0.00030 0.00022
F35 0.00437 0.00497 -0.00085
F36 0.00105 -0.00109 0.00185
F37 -0.00587 -0.00310 0.00770
F38 -0.00008 0.00103 0.00009
F39 0.00002 -0.00109 0.00030
F40 0.00018 0.00006 0.00002
Sb1 0.01624 0.06083 0.07953
Ta1 0.00202 -0.00524 -0.00779
Bi1 -0.00065 0.00288 -0.00081
Bi2 0.00092 0.00250 0.00157
Bi3 -0.00427 -0.00326 -0.00208
Bi4 -0.00106 -0.00022 -0.00116
Bi5 0.00426 0.00165 -0.00042
Bi6 0.00352 -0.00811 0.00169

F14 moved by 0.00576 -0.01385 0.00000; energy -123250.363677
F1 0.00016 0.00025 0.00140
F2 0.00509 -0.00711 0.01453
F3 0.00077 -0.00105 -0.00076
F4 0.00070 0.00045 0.00023
F5 0.00724 -0.00254 0.00326
F6 0.00034 -0.00048 0.00039
F7 -0.00246 -0.01549 -0.01301
F8 -0.00051 0.00025 0.00033
F9 0.00758 -0.00736 -0.00552
F10 -0.00040 0.00009 -0.00110
F11 0.00066 0.00024 -0.00059
F12 0.00020 -0.00191 0.00063
F13 -0.00071 -0.00065 0.00019
F14 0.00486 0.08532 0.08229
F15 -0.00167 -0.00124 0.00346
F16 -0.00009 0.00011 0.00016
F17 0.00019 -0.00020 -0.00031
F18 0.00026 0.00091 -0.00167
F19 -0.00058 0.00514 0.00090
F20 0.00017 -0.00224 -0.00183
F21 0.00089 -0.00119 -0.00016
F22 0.00021 -0.00068 0.00052
F23 -0.00105 0.00163 -0.00059
F24 -0.00110 -0.00052 0.00031
F25 -0.00057 -0.00047 -0.00053
F26 -0.00015 -0.00019 -0.00002
F27 0.00002 0.00012 0.00023
F28 0.00064 -0.00125 -0.00002
F29 0.00037 -0.00025 -0.00033
F30 0.00019 0.00037 0.00017
F31 0.00014 -0.00002 -0.00031
F32 0.00040 0.00031 -0.00038
F33 0.00006 0.00041 -0.00005
F34 -0.00030 -0.00007 -0.00008
F35 -0.00427 -0.00514 0.00023
F36 -0.00073 0.00134 -0.00230
F37 0.00622 0.00277 -0.00769
F38 -0.00002 -0.00087 -0.00001
F39 -0.00009 0.00040 -0.00008
F40 0.00037 -0.00039 0.00015
Sb1 -0.01782 -0.06035 -0.07783
Ta1 -0.00185 0.00478 0.00683
Bi1 0.00031 -0.00240 -0.00221
Bi2 -0.00126 -0.00255 -0.00326
Bi3 0.00368 0.00334 0.00205
Bi4 0.00158 0.00083 0.00046
Bi5 -0.00370 -0.00109 0.00154
Bi6 -0.00379 0.00852 0.00038

F14 moved by -0.00148 -0.00223 0.01476; energy -123250.362293
F1 0.00238 -0.00171 0.00489
F2 0.00920 -0.01630 0.01571
F3 -0.00007 0.00032 0.00023
F4 0.00011 -0.00001 -0.00005
F5 0.00319 -0.00150 -0.00082
F6 0.00027 -0.00028 0.00186
F7 0.00047 0.00414 -0.00235
F8 -0.00099 -0.00001 0.00137
F9 -0.00289 0.00277 -0.00006
F10 0.00039 0.00115 0.00233
F11 -0.00101 0.00019 0.00046
F12 -0.00028 0.00058 0.00001
F13 0.00010 -0.00018 -0.00061
F14 -0.07038 -0.09955 -0.28566
F15 -0.00324 -0.00477 0.00534
F16 0.00033 0.00054 0.00183
F17 0.00044 0.00001 0.00053
F18 -0.00246 0.00064 0.00425
F19 0.00362 0.00186 -0.00245
F20 0.00122 0.00309 0.00040
F21 0.00045 -0.00032 0.00004
F22 0.00027 -0.00046 0.00063
F23 0.00283 0.00207 0.00103
F24 -0.00171 -0.00055 0.00078
F25 0.00002 0.00017 -0.00014
F26 0.00013 0.00015 0.00032
F27 0.00022 0.00020 0.00154
F28 -0.00041 -0.00056 -0.00148
F29 -0.00044 -0.00020 0.00190
F30 -0.00018 -0.00057 -0.00131
F31 -0.00045 0.00030 -0.00020
F32 0.00035 -0.00006 0.00023
F33 0.00037 0.00038 0.00225
F34 -0.00021 0.00032 0.00069
F35 -0.00158 -0.00259 -0.00226
F36 0.00079 0.00098 0.00279
F37 -0.01916 0.00208 0.01688
F38 -0.00004 0.00019 -0.00067
F39 -0.00001 -0.00187 0.00090
F40 0.00046 -0.00079 0.00130
Sb1 0.07459 0.10507 0.25352
Ta1 0.00378 -0.00598 -0.00439
Bi1 0.00245 0.00385 -0.01432
Bi2 -0.00659 0.00152 -0.00383
Bi3 -0.00328 -0.00473 0.00398
Bi4 0.00024 0.00026 -0.00419
Bi5 0.00806 0.00225 -0.00175
Bi6 -0.00116 0.00780 -0.00142

F14 moved by 0.00148 0.00223 -0.01476; energy -123250.362235
F1 -0.00181 0.00193 -0.00446
F2 -0.00974 0.01724 -0.01618
F3 0.00041 -0.00023 -0.00077
F4 -0.00010 0.00003 0.00031
F5 -0.00306 0.00154 0.00060
F6 -0.00025 0.00045 -0.00183
F7 -0.00027 -0.00456 0.00217
F8 0.00029 0.00008 -0.00094
F9 0.00261 -0.00313 0.00018
F10 -0.00029 -0.00002 -0.00139
F11 0.00060 0.00014 -0.00055
F12 -0.00004 -0.00046 0.00052
F13 -0.00023 -0.00030 0.00085
F14 0.07699 0.10911 0.30085
F15 0.00318 0.00465 -0.00421
F16 -0.00017 -0.00027 -0.00096
F17 0.00006 -0.00021 -0.00075
F18 0.00228 -0.00154 -0.00404
F19 -0.00343 -0.00185 0.00230
F20 -0.00018 -0.00262 -0.00083
F21 -0.00022 0.00000 -0.00002
F22 -0.00022 0.00010 -0.00022
F23 -0.00262 -0.00206 -0.00076
F24 0.00117 0.00053 -0.00081
F25 -0.00033 -0.00035 -0.00052
F26 -0.00003 -0.00012 -0.00021
F27 -0.00025 -0.00015 -0.00059
F28 0.00050 0.00017 0.00092
F29 0.00053 -0.00031 -0.00184
F30 0.00014 0.00051 0.00117
F31 0.00013 -0.00022 -0.00016
F32 -0.00030 0.00019 -0.00078
F33 0.00009 -0.00007 -0.00212
F34 -0.00024 -0.00010 -0.00055
F35 0.00157 0.00232 0.00169
F36 -0.00046 -0.00075 -0.00317
F37 0.02022 -0.00260 -0.01744
F38 -0.00006 -0.00005 0.00075
F39 -0.00007 0.00121 -0.00069
F40 0.00008 0.00045 -0.00112
Sb1 -0.08245 -0.11534 -0.26730
Ta1 -0.00357 0.00549 0.00362
Bi1 -0.00274 -0.00333 0.01123
Bi2 0.00615 -0.00155 0.00221
Bi3 0.00273 0.00485 -0.00391
Bi4 0.00027 0.00034 0.00348
Bi5 -0.00765 -0.00173 0.00286
Bi6 0.00093 -0.00754 0.00344

F15 moved by 0.01500 0.00000 0.00000; energy -123250.363970
F1 0.01534 0.00553 0.00435
F2 -0.00032 0.00046 -0.00013
F3 0.00024 -0.00027 -0.00008
F4 0.00566 -0.00193 -0.00015
F5 0.00122 0.00026 -0.00010
F6 -0.00006 -0.00004 -0.00009
F7 0.00002 -0.00053 -0.00126
F8 0.00020 -0.00193 -0.00859
F9 -0.00029 -0.00060 -0.00043
F10 0.00031 0.00040 0.00056
F11 -0.00078 -0.00024 -0.00009
F12 0.00266 -0.00426 0.00064
F13 -0.00061 0.00073 0.00049
F14 0.00062 0.00225 -0.00320
F15 -0.03812 -0.01351 -0.04433
F16 0.00021 0.00041 0.00056
F17 0.00002 -0.00008 -0.00007
F18 -0.00210 -0.00164 -0.00007
F19 -0.00039 -0.00054 0.00095
F20 0.00206 0.00053 -0.00059
F21 0.00004 -0.00023 0.00002
F22 0.00142 -0.00049 0.00010
F23 0.00049 0.00131 -0.00030
F24 -0.00009 0.00005 0.00002
F25 -0.00018 -0.00003 -0.00014
F26 0.00135 0.00296 -0.00042
F27 0.00131 0.00015 0.00032
F28 0.00013 -0.00022 -0.00022
F29 0.00032 -0.00018 0.00050
F30 0.00009 0.00001 0.00001
F31 0.00000 -0.00003 -0.00008
F32 0.00035 0.00008 -0.00035
F33 -0.00097 0.00015 -0.00006
F34 -0.00016 0.00036 -0.00002
F35 0.00017 0.00034 0.00002
F36 -0.00010 0.00016 -0.00016
F37 0.00053 -0.00016 -0.00015
F38 0.00311 0.00231 0.00196
F39 -0.00002 -0.00028 0.00019
F40 -0.00178 -0.00096 0.00459
Sb1 0.00165 0.00033 0.00203
Ta1 -0.00083 0.00410 -0.00020
Bi1 0.02384 0.01264 0.04347
Bi2 -0.01312 -0.00096 0.00218
Bi3 -0.00262 -0.00672 -0.00201
Bi4 0.00021 -0.00040 -0.00052
Bi5 -0.00081 0.00008 -0.00003
Bi6 -0.00011 0.00056 0.00092

F15 moved by -0.01500 0.00000 0.00000; energy -123250.363965
F1 -0.01449 -0.00505 -0.00390
F2 0.00011 -0.00004 0.00017
F3 0.00010 0.00035 -0.00047
F4 -0.00579 0.00204 0.00041
F5 -0.00105 -0.00025 -0.00006
F6 0.00008 0.00021 0.00014
F7 0.00015 0.00013 0.00088
F8 -0.00093 0.00204 0.00922
F9 -0.00004 0.00029 0.00065
F10 -0.00020 0.00072 0.00040
F11 0.00038 0.00057 0.00001
F12 -0.00293 0.00429 -0.00008
F13 0.00049 -0.00122 -0.00024
F14 -0.00051 -0.00185 0.00259
F15 0.03897 0.01379 0.04651
F16 -0.00005 -0.00015 0.00031
F17 0.00048 -0.00011 -0.00015
F18 0.00203 0.00060 0.00013
F19 0.00061 0.00054 -0.00130
F20 -0.00105 -0.00012 0.00017
F21 0.00021 -0.00010 -0.00001
F22 -0.00137 0.00012 0.00033
F23 -0.00033 -0.00131 0.00057
F24 -0.00047 -0.00008 -0.00004
F25 -0.00013 -0.00014 -0.00054
F26 -0.00127 -0.00297 0.00056
F27 -0.00133 -0.00009 0.00066
F28 -0.00006 -0.00017 -0.00036
F29 -0.00024 -0.00032 -0.00042
F30 -0.00013 -0.00007 -0.00017
F31 -0.00034 0.00011 -0.00029
F32 -0.00030 0.00005 -0.00022
F33 0.00141 0.00013 0.00017
F34 -0.00029 -0.00013 0.00015
F35 -0.00017 -0.00059 -0.00059
F36 0.00042 0.00008 -0.00034
F37 -0.00012 -0.00025 0.00015
F38 -0.00332 -0.00221 -0.00195
F39 -0.00005 -0.00040 0.00002
F40 0.00229 0.00057 -0.00439
Sb1 -0.00281 -0.00115 -0.00038
Ta1 0.00100 -0.00447 -0.00072
Bi1 -0.02510 -0.01253 -0.04787
Bi2 0.01272 0.00092 -0.00387
Bi3 0.00208 0.00685 0.00200
Bi4 0.00031 0.00100 -0.00017
Bi5 0.00132 0.00046 0.00120
Bi6 -0.00014 -0.00020 0.00115

F15 moved by -0.00576 0.01385 0.00000; energy -123250.363949
F1 0.00082 -0.00211 -0.00016
F2 -0.00018 0.00047 -0.00010
F3 0.00006 0.00035 -0.00034
F4 -0.00488 0.00128 0.00015
F5 -0.00034 -0.00034 -0.00051
F6 -0.00001 0.00037 0.00049
F7 -0.00025 -0.00086 0.00099
F8 -0.00045 -0.00200 0.00456
F9 -0.00039 0.00087 0.00005
F10 -0.00024 0.00184 0.00059
F11 -0.00094 0.00110 -0.00008
F12 -0.00395 0.00633 -0.00083
F13 0.00091 0.00354 0.00212
F14 0.00170 0.00141 -0.00312
F15 0.00211 -0.04341 -0.05259
F16 0.00026 0.00035 0.00054
F17 0.00044 0.00006 -0.00019
F18 -0.00116 0.01506 0.00410
F19 -0.00019 -0.00021 -0.00122
F20 0.00159 0.00106 -0.00064
F21 -0.00002 -0.00005 0.00013
F22 -0.00029 -0.00070 0.00008
F23 -0.00037 0.00190 -0.00031
F24 -0.00022 0.00001 0.00007
F25 -0.00009 -0.00008 -0.00011
F26 0.00232 0.00237 -0.00041
F27 -0.00040 0.00022 0.00073
F28 0.00002 -0.00010 -0.00024
F29 -0.00006 -0.00037 -0.00006
F30 -0.00008 0.00004 -0.00003
F31 -0.00019 -0.00006 -0.00018
F32 -0.00028 0.00002 -0.00007
F33 0.00070 -0.00097 -0.00010
F34 -0.00012 -0.00011 0.00011
F35 0.00036 0.00021 0.00000
F36 0.00030 -0.00010 -0.00014
F37 0.00045 -0.00031 -0.00014
F38 0.00107 -0.00009 0.00034
F39 -0.00007 -0.00013 0.00014
F40 -0.00156 -0.00057 -0.00905
Sb1 -0.00058 0.00206 0.00173
Ta1 0.00457 -0.01462 0.00303
Bi1 0.00198 0.03103 0.05273
Bi2 0.00316 0.00049 -0.00038
Bi3 -0.00578 -0.00492 -0.00194
Bi4 -0.00037 -0.00003 -0.00057
Bi5 0.00063 0.00043 0.00044
Bi6 0.00013 -0.00083 0.00041

F15 moved by 0.00576 -0.01385 0.00000; energy -123250.363944
F1 -0.00042 0.00238 0.00040
F2 -0.00003 -0.00006 0.00015
F3 0.00028 -0.00026 -0.00022
F4 0.00475 -0.00121 0.00012
F5 0.00051 0.00035 0.00036
F6 0.00004 -0.00021 -0.00044
F7 0.00042 0.00048 -0.00137
F8 -0.00029 0.00203 -0.00410
F9 0.00007 -0.00118 0.00015
F10 0.00035 -0.00069 0.00038
F11 0.00051 -0.00076 0.00001
F12 0.00373 -0.00627 0.00138
F13 -0.00104 -0.00414 -0.00195
F14 -0.00156 -0.00103 0.00251
F15 -0.00228 0.04434 0.05444
F16 -0.00010 -0.00009 0.00033
F17 0.00006 -0.00026 -0.00003
F18 0.00110 -0.01561 -0.00383
F19 0.00040 0.00020 0.00088
F20 -0.00055 -0.00064 0.00021
F21 0.00026 -0.00029 -0.00012
F22 0.00033 0.00035 0.00035
F23 0.00053 -0.00194 0.00059
F24 -0.00034 -0.00004 -0.00010
F25 -0.00022 -0.00010 -0.00057
F26 -0.00226 -0.00237 0.00054
F27 0.00036 -0.00017 0.00023
F28 0.00006 -0.00030 -0.00035
F29 0.00014 -0.00014 0.00013
F30 0.00003 -0.00011 -0.00013
F31 -0.00015 0.00015 -0.00020
F32 0.00033 0.00012 -0.00050
F33 -0.00024 0.00125 0.00021
F34 -0.00033 0.00034 0.00002
F35 -0.00036 -0.00047 -0.00057
F36 0.00002 0.00034 -0.00036
F37 -0.00004 -0.00010 0.00015
F38 -0.00117 0.00025 -0.00025
F39 0.00000 -0.00055 0.00007
F40 0.00215 0.00021 0.00941
Sb1 -0.00055 -0.00290 -0.00008
Ta1 -0.00438 0.01413 -0.00390
Bi1 -0.00213 -0.03158 -0.05678
Bi2 -0.00348 -0.00052 -0.00136
Bi3 0.00523 0.00505 0.00193
Bi4 0.00088 0.00063 -0.00013
Bi5 -0.00012 0.00011 0.00072
Bi6 -0.00038 0.00119 0.00166

F15 moved by -0.00148 -0.00223 0.01476; energy -123250.362219
F1 0.00409 0.00128 -0.00284
F2 0.00033 -0.00166 0.00135
F3 0.00020 -0.00040 0.00077
F4 0.00123 0.00026 -0.00149
F5 -0.00008 -0.00004 -0.00101
F6 0.00011 0.00027 0.00104
F7 -0.00192 -0.00007 0.00479
F8 -0.00255 0.00290 0.00564
F9 -0.00020 -0.00095 -0.00169
F10 0.00007 0.00026 -0.00081
F11 0.00027 0.00005 -0.00101
F12 -0.00068 0.00196 -0.00146
F13 0.00090 0.00294 0.00027
F14 -0.00315 -0.00458 0.00445
F15 -0.04100 -0.06991 -0.29410
F16 0.00003 0.00009 0.00047
F17 -0.00034 -0.00034 0.00039
F18 -0.00053 0.00306 -0.00331
F19 0.00106 -0.00190 0.00486
F20 0.00150 0.00048 -0.00108
F21 -0.00011 -0.00015 0.00054
F22 -0.00021 -0.00007 -0.00081
F23 0.00006 0.00078 -0.00066
F24 -0.00016 -0.00014 0.00033
F25 -0.00001 0.00013 0.00086
F26 -0.00093 -0.00145 -0.00193
F27 -0.00046 0.00029 -0.00056
F28 0.00006 -0.00022 0.00024
F29 0.00020 -0.00009 0.00108
F30 -0.00005 -0.00001 0.00044
F31 -0.00004 -0.00014 0.00032
F32 -0.00031 -0.00005 0.00071
F33 0.00125 0.00173 0.00014
F34 -0.00022 -0.00049 0.00054
F35 0.00018 0.00011 0.00009
F36 0.00026 0.00027 0.00285
F37 -0.00170 -0.00051 0.00134
F38 0.00250 0.00201 0.00009
F39 -0.00019 -0.00029 0.00045
F40 0.00372 -0.00084 0.00625
Sb1 0.00250 0.00427 -0.01455
Ta1 -0.00013 -0.00246 0.00758
Bi1 0.03921 0.06825 0.27804
Bi2 -0.00165 -0.00121 0.00581
Bi3 -0.00454 -0.00608 0.00398
Bi4 0.00071 0.00094 -0.00285
Bi5 0.00113 0.00045 -0.00296
Bi6 -0.00026 0.00116 -0.00253

F15 moved by 0.00148 0.00223 -0.01476; energy -123250.362285
F1 -0.00350 -0.00098 0.00295
F2 -0.00054 0.00209 -0.00130
F3 0.00014 0.00047 -0.00131
F4 -0.00115 -0.00026 0.00174
F5 0.00026 0.00005 0.00086
F6 -0.00008 -0.00011 -0.00099
F7 0.00217 -0.00037 -0.00529
F8 0.00151 -0.00276 -0.00501
F9 -0.00012 0.00064 0.00191
F10 0.00003 0.00085 0.00174
F11 -0.00068 0.00028 0.00091
F12 0.00032 -0.00177 0.00198
F13 -0.00101 -0.00342 0.00001
F14 0.00336 0.00508 -0.00506
F15 0.03692 0.06302 0.27718
F16 0.00012 0.00018 0.00039
F17 0.00083 0.00014 -0.00061
F18 0.00041 -0.00389 0.00323
F19 -0.00091 0.00196 -0.00533
F20 -0.00046 -0.00006 0.00066
F21 0.00036 -0.00019 -0.00052
F22 0.00025 -0.00029 0.00121
F23 0.00010 -0.00078 0.00093
F24 -0.00039 0.00011 -0.00035
F25 -0.00029 -0.00031 -0.00152
F26 0.00104 0.00150 0.00203
F27 0.00041 -0.00023 0.00150
F28 0.00003 -0.00017 -0.00081
F29 -0.00012 -0.00042 -0.00100
F30 0.00001 -0.00005 -0.00059
F31 -0.00030 0.00023 -0.00069
F32 0.00035 0.00019 -0.00127
F33 -0.00086 -0.00154 -0.00021
F34 -0.00023 0.00071 -0.00041
F35 -0.00017 -0.00036 -0.00065
F36 0.00007 -0.00003 -0.00333
F37 0.00211 0.00011 -0.00133
F38 -0.00259 -0.00185 0.00003
F39 0.00011 -0.00038 -0.00024
F40 -0.00297 0.00020 -0.00584
Sb1 -0.00368 -0.00514 0.01623
Ta1 0.00030 0.00197 -0.00837
Bi1 -0.03534 -0.06071 -0.26275
Bi2 0.00126 0.00115 -0.00743
Bi3 0.00389 0.00605 -0.00410
Bi4 -0.00018 -0.00031 0.00216
Bi5 -0.00059 0.00008 0.00409
Bi6 -0.00001 -0.00079 0.00456

F16 moved by 0.01500 0.00000 0.00000; energy -123250.363788
F1 -0.00150 0.00069 0.00083
F2 -0.00001 0.00090 -0.00016
F3 0.00139 -0.00024 0.00002
F4 0.00046 0.00003 -0.00017
F5 0.00001 -0.00004 0.00016
F6 0.00110 -0.00011 -0.00013
F7 0.00008 -0.00015 0.00000
F8 0.00049 0.00033 0.00025
F9 0.00011 0.00045 0.00163
F10 0.01067 -0.00425 0.00601
F11 0.00170 0.00060 -0.00043
F12 0.00009 -0.00072 0.00079
F13 0.00019 -0.00023 -0.00004
F14 0.00001 0.00035 -0.00002
F15 0.00014 0.00025 0.00055
F16 -0.06240 -0.03424 -0.06989
F17 0.00588 0.00430 0.00748
F18 0.00214 0.00081 0.00166
F19 0.00025 0.00011 -0.00003
F20 -0.00043 -0.00070 0.00173
F21 0.00104 -0.00032 0.00049
F22 -0.00013 -0.00093 0.00008
F23 -0.00002 -0.00009 -0.00137
F24 0.00577 -0.00107 -0.00890
F25 -0.00136 -0.00010 0.00050
F26 0.00085 0.00289 -0.00366
F27 0.00562 -0.00622 -0.00282
F28 0.00054 -0.00030 -0.00054
F29 -0.00028 -0.00048 -0.00018
F30 0.00007 -0.00026 0.00026
F31 -0.00023 -0.00032 -0.00008
F32 0.00015 -0.00009 -0.00013
F33 0.00323 0.00596 -0.00065
F34 -0.00315 -0.00132 -0.00054
F35 -0.00023 -0.00005 -0.00018
F36 0.00034 0.00062 -0.00004
F37 -0.00043 -0.00035 0.00019
F38 -0.00027 0.00013 -0.00012
F39 -0.00033 -0.00454 0.00447
F40 0.00040 0.00058 -0.00002
Sb1 -0.00044 -0.00150 0.00004
Ta1 -0.00510 -0.00073 -0.00737
Bi1 -0.00174 -0.00417 -0.00332
Bi2 0.00194 0.00150 0.00148
Bi3 0.00217 0.00089 0.00098
Bi4 0.03877 0.03787 0.07045
Bi5 0.00020 0.00347 -0.00036
Bi6 -0.00761 0.00067 0.00109

F16 moved by -0.01500 0.00000 0.00000; energy -123250.363779
F1 0.00200 -0.00040 -0.00057
F2 -0.00020 -0.00049 0.00021
F3 -0.00104 0.00033 -0.00057
F4 -0.00046 -0.00001 0.00043
F5 0.00016 0.00006 -0.00031
F6 -0.00106 0.00027 0.00018
F7 0.00008 -0.00024 -0.00037
F8 -0.00118 -0.00026 0.00018
F9 -0.00043 -0.00076 -0.00144
F10 -0.01094 0.00563 -0.00517
F11 -0.00212 -0.00028 0.00035
F12 -0.00041 0.00084 -0.00026
F13 -0.00031 -0.00026 0.00029
F14 0.00010 0.00001 -0.00056
F15 -0.00011 -0.00024 0.00054
F16 0.06381 0.03441 0.07059
F17 -0.00512 -0.00433 -0.00748
F18 -0.00229 -0.00180 -0.00164
F19 -0.00003 -0.00011 -0.00031
F20 0.00147 0.00113 -0.00217
F21 -0.00080 -0.00002 -0.00048
F22 0.00017 0.00056 0.00034
F23 0.00018 0.00006 0.00163
F24 -0.00638 0.00105 0.00903
F25 0.00105 -0.00007 -0.00121
F26 -0.00076 -0.00282 0.00374
F27 -0.00546 0.00606 0.00371
F28 -0.00046 -0.00009 -0.00003
F29 0.00037 -0.00002 0.00025
F30 -0.00012 0.00019 -0.00043
F31 -0.00010 0.00041 -0.00030
F32 -0.00011 0.00022 -0.00044
F33 -0.00280 -0.00577 0.00082
F34 0.00268 0.00156 0.00062
F35 0.00023 -0.00021 -0.00039
F36 -0.00001 -0.00038 -0.00046
F37 0.00085 -0.00005 -0.00019
F38 0.00017 0.00002 0.00020
F39 0.00022 0.00385 -0.00425
F40 0.00014 -0.00091 0.00019
Sb1 -0.00071 0.00067 0.00162
Ta1 0.00527 0.00032 0.00656
Bi1 0.00143 0.00465 0.00030
Bi2 -0.00229 -0.00158 -0.00318
Bi3 -0.00275 -0.00077 -0.00102
Bi4 -0.03937 -0.03727 -0.07106
Bi5 0.00031 -0.00296 0.00154
Bi6 0.00733 -0.00030 0.00096

F16 moved by -0.00576 0.01385 0.00000; energy -123250.363758
F1 0.00087 0.00342 0.00223
F2 0.00002 -0.00048 0.00022
F3 0.00000 0.00010 -0.00009
F4 -0.00050 0.00010 0.00062
F5 -0.00006 0.00020 0.00002
F6 -0.00005 -0.00034 -0.00022
F7 0.00012 -0.00003 -0.00002
F8 0.00027 0.00047 0.00008
F9 -0.00023 -0.00081 -0.00064
F10 -0.00958 0.00327 -0.00438
F11 -0.00095 -0.00028 -0.00005
F12 -0.00027 0.00045 0.00008
F13 0.00004 -0.00044 -0.00002
F14 0.00024 0.00021 0.00002
F15 0.00023 0.00024 0.00057
F16 -0.00772 -0.07512 -0.07652
F17 0.00014 -0.00344 -0.00065
F18 0.00109 -0.00166 0.00067
F19 0.00015 -0.00001 0.00003
F20 0.00031 0.00002 -0.00136
F21 -0.00018 -0.00038 0.00014
F22 -0.00020 0.00130 0.00007
F23 -0.00036 -0.00159 0.00256
F24 -0.00418 -0.00178 0.00417
F25 0.00026 -0.00123 0.00051
F26 0.00236 0.00199 -0.00377
F27 -0.00756 0.00627 0.00394
F28 -0.00018 -0.00018 0.00008
F29 -0.00055 0.00068 -0.00019
F30 -0.00030 0.00042 -0.00033
F31 -0.00067 0.00086 0.00031
F32 -0.00071 0.00105 0.00001
F33 0.00446 0.00474 -0.00066
F34 0.00145 0.00651 0.00722
F35 0.00018 -0.00031 -0.00010
F36 0.00057 0.00049 -0.00002
F37 0.00081 0.00016 -0.00019
F38 -0.00013 0.00029 -0.00009
F39 -0.00331 0.00466 -0.00935
F40 0.00025 0.00073 0.00006
Sb1 -0.00161 -0.00066 -0.00002
Ta1 0.00137 0.00306 0.00364
Bi1 -0.00378 -0.00304 -0.00306
Bi2 0.00160 -0.00398 -0.00551
Bi3 -0.00037 0.00285 0.00087
Bi4 0.02046 0.05610 0.07846
Bi5 0.00358 -0.00643 0.00073
Bi6 0.00283 0.00143 -0.00004

F16 moved by 0.00576 -0.01385 0.00000; energy -123250.363750
F1 -0.00042 -0.00324 -0.00205
F2 -0.00023 0.00090 -0.00018
F3 0.00034 -0.00002 -0.00047
F4 0.00051 -0.00008 -0.00037
F5 0.00023 -0.00019 -0.00017
F6 0.00008 0.00051 0.00026
F7 0.00005 -0.00037 -0.00035
F8 -0.00095 -0.00039 0.00035
F9 -0.00009 0.00051 0.00085
F10 0.00937 -0.00203 0.00527
F11 0.00053 0.00061 -0.00003
F12 -0.00004 -0.00034 0.00046
F13 -0.00016 -0.00005 0.00027
F14 -0.00013 0.00015 -0.00060
F15 -0.00019 -0.00023 0.00051
F16 0.00721 0.07632 0.07674
F17 0.00038 0.00323 0.00038
F18 -0.00118 0.00071 -0.00059
F19 0.00008 0.00000 -0.00036
F20 0.00071 0.00040 0.00093
F21 0.00043 0.00004 -0.00013
F22 0.00024 -0.00167 0.00035
F23 0.00053 0.00159 -0.00231
F24 0.00361 0.00171 -0.00419
F25 -0.00056 0.00104 -0.00122
F26 -0.00222 -0.00194 0.00385
F27 0.00784 -0.00640 -0.00306
F28 0.00027 -0.00022 -0.00067
F29 0.00063 -0.00119 0.00027
F30 0.00026 -0.00048 0.00017
F31 0.00033 -0.00077 -0.00068
F32 0.00076 -0.00091 -0.00057
F33 -0.00408 -0.00449 0.00083
F34 -0.00186 -0.00598 -0.00688
F35 -0.00018 0.00005 -0.00047
F36 -0.00023 -0.00025 -0.00048
F37 -0.00040 -0.00057 0.00020
F38 0.00003 -0.00015 0.00018
F39 0.00326 -0.00538 0.00972
F40 0.00030 -0.00107 0.00012
Sb1 0.00046 -0.00017 0.00168
Ta1 -0.00123 -0.00350 -0.00452
Bi1 0.00345 0.00352 0.00004
Bi2 -0.00195 0.00395 0.00387
Bi3 -0.00017 -0.00275 -0.00092
Bi4 -0.01931 -0.05639 -0.07857
Bi5 -0.00304 0.00694 0.00042
Bi6 -0.00310 -0.00108 0.00212

F16 moved by -0.00148 -0.00223 0.01476; energy -123250.362688
F1 0.00104 0.00348 0.00103
F2 0.00004 -0.00103 0.00077
F3 0.00018 0.00022 -0.00008
F4 -0.00031 0.00011 0.00049
F5 0.00012 0.00028 0.00086
F6 0.00000 -0.00047 -0.00098
F7 0.00008 -0.00003 0.00047
F8 -0.00014 0.00010 -0.00052
F9 0.00025 0.00030 0.00174
F10 0.00348 -0.00067 0.00002
F11 0.00035 0.00027 -0.00037
F12 0.00014 -0.00060 0.00069
F13 -0.00075 -0.00025 0.00115
F14 0.00034 0.00057 0.00110
F15 0.00009 0.00009 0.00061
F16 -0.06019 -0.09652 -0.23517
F17 0.00034 0.00063 -0.00158
F18 0.00234 0.00120 0.00064
F19 0.00027 0.00005 0.00047
F20 0.00290 -0.00169 0.00425
F21 0.00034 -0.00032 0.00055
F22 -0.00004 -0.00007 -0.00006
F23 -0.00273 0.00159 0.00531
F24 -0.01206 0.00104 0.00904
F25 -0.00030 -0.00025 -0.00087
F26 -0.00367 -0.00570 0.00532
F27 -0.00237 0.00216 -0.00047
F28 -0.00024 -0.00012 0.00142
F29 -0.00044 -0.00047 -0.00100
F30 0.00012 -0.00032 0.00166
F31 -0.00040 0.00016 0.00037
F32 0.00021 0.00011 -0.00014
F33 -0.00166 -0.00258 -0.00157
F34 0.00042 0.00024 -0.00133
F35 0.00018 0.00012 0.00154
F36 0.00036 0.00041 0.00011
F37 -0.00101 -0.00057 0.00075
F38 0.00022 -0.00056 0.00102
F39 0.00579 -0.01142 0.01020
F40 0.00023 0.00009 -0.00067
Sb1 -0.00059 -0.00040 -0.00303
Ta1 -0.00628 0.00086 -0.00372
Bi1 -0.00324 -0.00412 0.00246
Bi2 0.00343 -0.00506 -0.00339
Bi3 0.00170 0.00333 -0.01164
Bi4 0.06649 0.10721 0.21588
Bi5 -0.00020 0.00644 -0.00182
Bi6 0.00532 0.00209 -0.00149

F16 moved by 0.00148 0.00223 -0.01476; energy -123250.362723
F1 -0.00058 -0.00323 -0.00075
F2 -0.00025 0.00144 -0.00072
F3 0.00015 -0.00013 -0.00048
F4 0.00031 -0.00009 -0.00022
F5 0.00005 -0.00027 -0.00101
F6 0.00002 0.00062 0.00100
F7 0.00008 -0.00036 -0.00083
F8 -0.00054 -0.00002 0.00096
F9 -0.00058 -0.00060 -0.00150
F10 -0.00328 0.00177 0.00104
F11 -0.00076 0.00006 0.00030
F12 -0.00046 0.00071 -0.00014
F13 0.00063 -0.00023 -0.00090
F14 -0.00023 -0.00021 -0.00168
F15 -0.00005 -0.00007 0.00048
F16 0.05556 0.08912 0.22487
F17 0.00028 -0.00083 0.00123
F18 -0.00245 -0.00218 -0.00055
F19 -0.00004 -0.00005 -0.00081
F20 -0.00198 0.00218 -0.00483
F21 -0.00009 -0.00001 -0.00054
F22 0.00008 -0.00029 0.00048
F23 0.00301 -0.00168 -0.00522
F24 0.01105 -0.00104 -0.00875
F25 -0.00001 0.00006 -0.00003
F26 0.00386 0.00588 -0.00524
F27 0.00227 -0.00205 0.00149
F28 0.00031 -0.00027 -0.00198
F29 0.00052 -0.00004 0.00105
F30 -0.00017 0.00025 -0.00180
F31 0.00006 -0.00007 -0.00075
F32 -0.00015 0.00002 -0.00043
F33 0.00214 0.00290 0.00169
F34 -0.00091 0.00010 0.00135
F35 -0.00017 -0.00037 -0.00210
F36 -0.00003 -0.00017 -0.00062
F37 0.00140 0.00016 -0.00075
F38 -0.00032 0.00071 -0.00093
F39 -0.00564 0.01032 -0.00964
F40 0.00031 -0.00042 0.00085
Sb1 -0.00056 -0.00043 0.00469
Ta1 0.00646 -0.00131 0.00272
Bi1 0.00288 0.00453 -0.00557
Bi2 -0.00382 0.00503 0.00163
Bi3 -0.00228 -0.00325 0.01163
Bi4 -0.06114 -0.09880 -0.20526
Bi5 0.00070 -0.00581 0.00301
Bi6 -0.00549 -0.00170 0.00357

F17 moved by 0.01500 0.00000 0.00000; energy -123250.361934
F1 0.00069 0.00093 0.00017
F2 0.00071 -0.00092 0.00058
F3 0.00899 0.00254 0.00333
F4 -0.00007 -0.00018 -0.00012
F5 0.00023 0.00004 0.00002
F6 0.00730 -0.00353 0.00103
F7 -0.00039 0.00044 0.00031
F8 -0.00070 -0.00001 0.00012
F9 0.00010 -0.00021 0.00035
F10 0.00190 0.00069 0.00157
F11 0.00303 0.00040 -0.00279
F12 0.00007 0.00021 0.00021
F13 -0.00069 0.00001 -0.00038
F14 0.00020 0.00030 -0.00007
F15 -0.00022 0.00012 -0.00006
F16 0.00547 0.00219 0.00118
F17 -0.30605 -0.01750 0.06962
F18 0.00089 -0.00069 0.00030
F19 -0.00071 -0.00049 -0.00003
F20 0.00188 0.00010 -0.00010
F21 0.00244 -0.00346 0.00610
F22 0.00019 -0.00099 0.00051
F23 -0.00046 0.00066 0.00010
F24 0.01264 0.00317 -0.00407
F25 0.00081 0.00051 -0.00221
F26 -0.00027 -0.00056 0.00138
F27 -0.00081 -0.00005 -0.00004
F28 0.00124 -0.00014 0.00044
F29 0.00063 -0.00016 -0.00001
F30 -0.00036 -0.00008 -0.00052
F31 0.00074 -0.00034 -0.00054
F32 -0.00076 -0.00116 -0.00044
F33 0.00112 0.00117 0.00049
F34 0.00230 -0.00105 -0.00126
F35 0.00026 0.00010 -0.00092
F36 -0.00033 0.00100 0.00067
F37 0.00192 0.00044 -0.00039
F38 0.00022 0.00018 -0.00056
F39 -0.00154 0.00444 -0.00176
F40 0.00058 0.00271 -0.00109
Sb1 -0.00017 -0.00092 -0.00102
Ta1 -0.00658 -0.00069 0.00003
Bi1 -0.00100 -0.00358 -0.00064
Bi2 0.00083 0.00041 -0.00049
Bi3 0.00016 -0.00061 0.00145
Bi4 0.28447 0.01058 -0.06422
Bi5 0.00054 -0.00085 0.00274
Bi6 -0.02133 0.00475 -0.00897

F17 moved by -0.01500 0.00000 0.00000; energy -123250.361809
F1 -0.00019 -0.00065 0.00008
F2 -0.00091 0.00130 -0.00053
F3 -0.00839 -0.00229 -0.00376
F4 0.00007 0.00020 0.00039
F5 -0.00005 -0.00003 -0.00017
F6 -0.00706 0.00353 -0.00100
F7 0.00055 -0.00083 -0.00069
F8 0.00001 0.00008 0.00031
F9 -0.00042 -0.00010 -0.00014
F10 -0.00182 0.00044 -0.00064
F11 -0.00346 -0.00008 0.00268
F12 -0.00039 -0.00010 0.00033
F13 0.00056 -0.00050 0.00064
F14 -0.00009 0.00005 -0.00052
F15 0.00025 -0.00011 0.00114
F16 -0.00553 -0.00214 -0.00065
F17 0.33017 0.01893 -0.07676
F18 -0.00098 -0.00027 -0.00022
F19 0.00094 0.00048 -0.00031
F20 -0.00083 0.00033 -0.00034
F21 -0.00228 0.00310 -0.00606
F22 -0.00014 0.00065 -0.00009
F23 0.00063 -0.00068 0.00018
F24 -0.01316 -0.00320 0.00404
F25 -0.00100 -0.00061 0.00184
F26 0.00040 0.00060 -0.00121
F27 0.00079 0.00017 0.00106
F28 -0.00117 -0.00026 -0.00101
F29 -0.00056 -0.00034 0.00008
F30 0.00032 0.00002 0.00037
F31 -0.00108 0.00044 0.00017
F32 0.00081 0.00132 -0.00013
F33 -0.00066 -0.00088 -0.00037
F34 -0.00288 0.00150 0.00138
F35 -0.00025 -0.00036 0.00035
F36 0.00064 -0.00082 -0.00122
F37 -0.00155 -0.00084 0.00040
F38 -0.00032 -0.00004 0.00066
F39 0.00157 -0.00528 0.00202
F40 -0.00005 -0.00305 0.00126
Sb1 -0.00096 0.00014 0.00275
Ta1 0.00680 0.00024 -0.00085
Bi1 0.00069 0.00413 -0.00239
Bi2 -0.00123 -0.00049 -0.00124
Bi3 -0.00076 0.00070 -0.00156
Bi4 -0.30780 -0.01156 0.07048
Bi5 -0.00001 0.00133 -0.00160
Bi6 0.02100 -0.00431 0.01087

F17 moved by -0.00576 0.01385 0.00000; energy -123250.363842
F1 0.00131 0.00024 -0.00008
F2 -0.00079 0.00217 -0.00036
F3 -0.00112 -0.00113 -0.00089
F4 -0.00041 0.00015 0.00054
F5 0.00000 0.00003 -0.00018
F6 -0.00527 0.00205 -0.00043
F7 0.00058 -0.00049 0.00010
F8 -0.00024 0.00059 0.00000
F9 -0.00032 -0.00018 -0.00011
F10 -0.00060 0.00029 -0.00005
F11 -0.00164 -0.00013 0.00119
F12 -0.00015 -0.00012 0.00028
F13 0.00041 -0.00055 0.00018
F14 0.00013 0.00029 -0.00024
F15 0.00012 0.00013 0.00058
F16 0.00197 -0.00239 0.00089
F17 0.10586 -0.01540 -0.02384
F18 -0.00030 -0.00020 -0.00003
F19 0.00002 0.00040 0.00022
F20 -0.00040 0.00004 -0.00010
F21 -0.00345 0.00157 -0.00589
F22 -0.00020 0.00109 0.00009
F23 0.00058 -0.00141 0.00063
F24 -0.00589 -0.00148 0.00164
F25 -0.00214 -0.00309 0.00257
F26 -0.00040 -0.00017 -0.00251
F27 0.00046 0.00312 0.00411
F28 -0.00063 -0.00037 -0.00061
F29 -0.00033 0.00048 0.00023
F30 0.00002 0.00037 -0.00023
F31 -0.00075 0.00075 0.00011
F32 -0.00005 0.00140 -0.00027
F33 0.00018 0.00031 0.00008
F34 -0.00695 0.00022 0.00153
F35 -0.00009 -0.00041 -0.00007
F36 0.00127 0.00349 0.00257
F37 0.00124 0.00022 -0.00018
F38 -0.00037 0.00022 0.00014
F39 0.00455 0.00451 -0.00313
F40 0.00130 0.00065 -0.00063
Sb1 -0.00226 -0.00284 -0.00168
Ta1 0.00254 0.00059 -0.00055
Bi1 -0.00106 -0.00132 -0.00077
Bi2 -0.00095 -0.00143 -0.00307
Bi3 0.00002 0.00198 0.00001
Bi4 -0.09795 0.01089 0.02215
Bi5 0.00145 -0.00598 0.00084
Bi6 0.01087 0.00072 0.00524

F17 moved by 0.00576 -0.01385 0.00000; energy -123250.363842
F1 -0.00086 0.00005 0.00035
F2 0.00058 -0.00174 0.00040
F3 0.00144 0.00122 0.00034
F4 0.00042 -0.00013 -0.00029
F5 0.00018 -0.00001 0.00003
F6 0.00547 -0.00196 0.00046
F7 -0.00042 0.00009 -0.00047
F8 -0.00044 -0.00051 0.00043
F9 0.00000 -0.00012 0.00033
F10 0.00071 0.00084 0.00101
F11 0.00123 0.00047 -0.00128
F12 -0.00017 0.00023 0.00026
F13 -0.00054 0.00007 0.00006
F14 -0.00001 0.00007 -0.00034
F15 -0.00009 -0.00012 0.00051
F16 -0.00177 0.00263 -0.00007
F17 -0.10480 0.01661 0.02328
F18 0.00022 -0.00075 0.00011
F19 0.00021 -0.00041 -0.00055
F20 0.00143 0.00038 -0.00032
F21 0.00372 -0.00191 0.00603
F22 0.00024 -0.00147 0.00033
F23 -0.00042 0.00140 -0.00035
F24 0.00542 0.00148 -0.00169
F25 0.00186 0.00288 -0.00317
F26 0.00049 0.00020 0.00260
F27 -0.00052 -0.00314 -0.00324
F28 0.00072 -0.00002 0.00003
F29 0.00041 -0.00098 -0.00016
F30 -0.00007 -0.00043 0.00007
F31 0.00041 -0.00067 -0.00048
F32 0.00009 -0.00126 -0.00029
F33 0.00029 0.00000 0.00004
F34 0.00626 0.00007 -0.00138
F35 0.00010 0.00016 -0.00050
F36 -0.00092 -0.00316 -0.00301
F37 -0.00082 -0.00062 0.00018
F38 0.00027 -0.00008 -0.00006
F39 -0.00471 -0.00523 0.00338
F40 -0.00074 -0.00099 0.00080
Sb1 0.00111 0.00203 0.00332
Ta1 -0.00238 -0.00102 -0.00033
Bi1 0.00071 0.00179 -0.00226
Bi2 0.00060 0.00136 0.00139
Bi3 -0.00059 -0.00188 -0.00003
Bi4 0.09791 -0.01160 -0.02257
Bi5 -0.00091 0.00650 0.00030
Bi6 -0.01120 -0.00037 -0.00321

F17 moved by -0.00148 -0.00223 0.01476; energy -123250.363739
F1 0.00040 0.00014 0.00020
F2 0.00020 -0.00026 0.00011
F3 0.00104 0.00062 -0.00112
F4 -0.00017 0.00006 0.00055
F5 0.00015 0.00006 0.00042
F6 -0.00043 0.00023 -0.00163
F7 0.00032 0.00043 0.00011
F8 -0.00038 -0.00030 0.00011
F9 -0.00014 0.00016 0.00129
F10 -0.00004 0.00047 0.00015
F11 -0.00302 0.00015 0.00225
F12 -0.00019 -0.00026 0.00061
F13 -0.00058 -0.00039 0.00140
F14 0.00020 0.00042 0.00036
F15 0.00007 -0.00010 0.00112
F16 0.00623 0.00268 -0.00009
F17 0.10691 0.01022 -0.05762
F18 -0.00010 -0.00027 0.00003
F19 0.00033 0.00040 0.00008
F20 0.00075 0.00035 0.00018
F21 0.00591 -0.00370 0.00605
F22 0.00006 0.00018 0.00026
F23 0.00016 0.00025 0.00072
F24 -0.00295 -0.00094 0.00049
F25 -0.00907 0.00096 0.00478
F26 0.00155 -0.00059 0.00571
F27 0.00014 0.00208 0.00189
F28 0.00055 0.00004 0.00032
F29 -0.00006 -0.00056 -0.00068
F30 -0.00003 -0.00019 0.00046
F31 -0.00038 0.00027 -0.00024
F32 0.00016 -0.00017 -0.00057
F33 0.00012 -0.00016 -0.00075
F34 0.00190 -0.00045 -0.00279
F35 -0.00016 -0.00035 0.00074
F36 0.00036 0.00115 -0.00070
F37 -0.00021 -0.00038 0.00020
F38 0.00004 -0.00056 0.00145
F39 -0.00221 -0.00568 0.00082
F40 -0.00061 -0.00231 0.00083
Sb1 -0.00123 -0.00202 -0.00026
Ta1 0.00243 0.00003 -0.00279
Bi1 -0.00007 0.00232 -0.00135
Bi2 -0.00041 -0.00139 -0.00302
Bi3 -0.00062 0.00031 -0.00749
Bi4 -0.10271 -0.00610 0.04210
Bi5 -0.00040 0.00352 0.00052
Bi6 -0.00363 -0.00049 0.00475

F17 moved by 0.00148 0.00223 -0.01476; energy -123250.363739
F1 0.00008 0.00015 0.00006
F2 -0.00040 0.00068 -0.00007
F3 -0.00072 -0.00054 0.00056
F4 0.00018 -0.00004 -0.00029
F5 0.00002 -0.00005 -0.00057
F6 0.00045 -0.00006 0.00168
F7 -0.00015 -0.00082 -0.00049
F8 -0.00031 0.00038 0.00033
F9 -0.00018 -0.00046 -0.00108
F10 0.00015 0.00066 0.00082
F11 0.00267 0.00017 -0.00241
F12 -0.00013 0.00037 -0.00007
F13 0.00046 -0.00010 -0.00116
F14 -0.00008 -0.00006 -0.00094
F15 -0.00004 0.00012 -0.00004
F16 -0.00612 -0.00246 0.00093
F17 -0.10501 -0.01043 0.05825
F18 0.00003 -0.00069 0.00006
F19 -0.00011 -0.00041 -0.00042
F20 0.00026 0.00007 -0.00060
F21 -0.00552 0.00323 -0.00583
F22 -0.00002 -0.00054 0.00017
F23 0.00001 -0.00030 -0.00044
F24 0.00247 0.00094 -0.00054
F25 0.00850 -0.00106 -0.00520
F26 -0.00151 0.00066 -0.00573
F27 -0.00018 -0.00204 -0.00092
F28 -0.00046 -0.00044 -0.00091
F29 0.00014 0.00006 0.00075
F30 -0.00001 0.00013 -0.00063
F31 0.00004 -0.00018 -0.00014
F32 -0.00011 0.00031 0.00000
F33 0.00035 0.00047 0.00087
F34 -0.00234 0.00071 0.00291
F35 0.00017 0.00009 -0.00131
F36 -0.00004 -0.00093 0.00018
F37 0.00061 -0.00002 -0.00020
F38 -0.00015 0.00072 -0.00138
F39 0.00209 0.00489 -0.00060
F40 0.00118 0.00202 -0.00067
Sb1 0.00008 0.00120 0.00194
Ta1 -0.00227 -0.00047 0.00189
Bi1 -0.00027 -0.00188 -0.00169
Bi2 0.00005 0.00135 0.00131
Bi3 0.00007 -0.00017 0.00747
Bi4 0.10192 0.00685 -0.04390
Bi5 0.00091 -0.00297 0.00067
Bi6 0.00344 0.00083 -0.00263

F18 moved by 0.01500 0.00000 0.00000; energy -123250.363876
F1 0.01443 -0.00667 -0.00128
F2 -0.00079 0.00144 -0.00005
F3 0.00023 -0.00039 -0.00037
F4 0.00638 0.00269 0.00145
F5 0.00106 -0.00004 -0.00029
F6 0.00001 -0.00038 -0.00241
F7 0.00023 -0.00077 -0.00021
F8 -0.00214 0.00466 -0.00159
F9 -0.00084 -0.00440 0.00934
F10 -0.00479 -0.00054 -0.00281
F11 0.00878 -0.00976 0.00105
F12 0.00297 -0.01297 0.00450
F13 0.00097 -0.00058 0.00040
F14 -0.00007 -0.00020 -0.00278
F15 -0.00206 -0.00206 -0.00048
F16 0.00233 0.00230 0.00345
F17 0.00119 0.00001 -0.00006
F18 -0.05070 0.03846 -0.01577
F19 -0.00037 0.00019 -0.00010
F20 0.00026 0.00620 -0.00276
F21 0.00041 -0.00027 0.00014
F22 0.00064 -0.00061 -0.00009
F23 0.00095 0.00049 -0.00008
F24 -0.00169 0.00009 0.00046
F25 -0.00014 -0.00010 -0.00041
F26 0.00041 -0.00016 -0.00009
F27 0.00120 0.00046 0.00024
F28 -0.00014 -0.00033 0.00032
F29 0.00039 -0.00042 0.00034
F30 0.00017 0.00009 0.00029
F31 -0.00013 -0.00004 -0.00009
F32 0.00021 0.00019 -0.00020
F33 -0.00001 -0.00378 0.00566
F34 -0.00042 0.00056 0.00009
F35 0.00018 0.00006 -0.00014
F36 -0.00001 -0.00004 0.00018
F37 0.00063 -0.00034 0.00006
F38 -0.00008 0.00010 -0.00002
F39 0.00038 -0.00073 0.00055
F40 0.00106 -0.00181 -0.00014
Sb1 0.00079 -0.00037 0.00129
Ta1 0.02110 -0.00771 0.00141
Bi1 0.01108 -0.00017 0.00018
Bi2 -0.01149 -0.00173 0.00235
Bi3 -0.00255 -0.00028 0.00027
Bi4 -0.00016 -0.00123 -0.00222
Bi5 -0.00107 0.00049 -0.00054
Bi6 0.00139 0.00027 0.00100

F18 moved by -0.01500 0.00000 0.00000; energy -123250.363878
F1 -0.01354 0.00670 0.00152
F2 0.00058 -0.00101 0.00010
F3 0.00011 0.00047 -0.00018
F4 -0.00654 -0.00275 -0.00127
F5 -0.00089 0.00005 0.00012
F6 0.00003 0.00054 0.00246
F7 -0.00007 0.00037 -0.00015
F8 0.00140 -0.00467 0.00208
F9 0.00060 0.00409 -0.00916
F10 0.00493 0.00152 0.00373
F11 -0.00946 0.01044 -0.00115
F12 -0.00336 0.01306 -0.00395
F13 -0.00109 0.00010 -0.00016
F14 0.00018 0.00055 0.00217
F15 0.00207 0.00211 0.00151
F16 -0.00210 -0.00199 -0.00250
F17 -0.00069 -0.00020 -0.00015
F18 0.05059 -0.04032 0.01621
F19 0.00059 -0.00020 -0.00023
F20 0.00072 -0.00573 0.00232
F21 -0.00016 -0.00007 -0.00012
F22 -0.00059 0.00023 0.00051
F23 -0.00079 -0.00049 0.00035
F24 0.00112 -0.00012 -0.00049
F25 -0.00016 -0.00008 -0.00026
F26 -0.00032 0.00019 0.00020
F27 -0.00123 -0.00040 0.00072
F28 0.00022 -0.00006 -0.00090
F29 -0.00031 -0.00009 -0.00026
F30 -0.00021 -0.00015 -0.00045
F31 -0.00021 0.00013 -0.00029
F32 -0.00016 -0.00006 -0.00037
F33 0.00045 0.00410 -0.00543
F34 -0.00003 -0.00033 0.00005
F35 -0.00018 -0.00031 -0.00043
F36 0.00034 0.00028 -0.00067
F37 -0.00022 -0.00006 -0.00006
F38 -0.00002 0.00005 0.00011
F39 -0.00045 0.00004 -0.00034
F40 -0.00056 0.00156 0.00029
Sb1 -0.00192 -0.00046 0.00035
Ta1 -0.02068 0.00759 -0.00237
Bi1 -0.01153 0.00124 -0.00341
Bi2 0.01106 0.00168 -0.00402
Bi3 0.00202 0.00036 -0.00029
Bi4 0.00070 0.00184 0.00151
Bi5 0.00159 0.00004 0.00169
Bi6 -0.00165 0.00010 0.00107

F18 moved by -0.00576 0.01385 0.00000; energy -123250.362654
F1 -0.02370 0.00512 0.00449
F2 0.00121 -0.00253 -0.00078
F3 -0.00028 0.00072 0.00009
F4 0.00007 -0.00226 0.00101
F5 -0.00042 0.00100 0.00112
F6 0.00017 -0.00108 0.00166
F7 -0.00072 0.00077 -0.00001
F8 0.00473 0.00520 -0.00248
F9 -0.00501 0.00316 -0.02378
F10 0.00402 0.02585 0.01745
F11 -0.02128 0.00685 0.00208
F12 -0.00393 0.04513 -0.01454
F13 -0.00198 0.00134 -0.00023
F14 -0.00003 -0.00111 0.00149
F15 -0.00027 0.01554 0.00617
F16 0.00041 -0.00141 0.00085
F17 -0.00032 0.00005 0.00008
F18 0.05668 -0.20768 0.05217
F19 0.00061 -0.00100 -0.00016
F20 0.02247 0.00900 -0.00899
F21 -0.00030 -0.00007 -0.00097
F22 0.00068 0.00283 0.00121
F23 0.00053 -0.00451 0.00135
F24 0.00124 -0.00091 -0.00026
F25 -0.00014 0.00009 -0.00045
F26 0.00109 0.00212 0.00157
F27 -0.00093 -0.00135 0.00084
F28 0.00017 0.00011 -0.00251
F29 -0.00083 0.00044 -0.00069
F30 -0.00019 -0.00051 -0.00096
F31 -0.00020 0.00062 -0.00041
F32 0.00050 -0.00007 -0.00105
F33 -0.00379 0.00454 -0.01159
F34 0.00052 0.00105 0.00032
F35 0.00052 -0.00071 -0.00174
F36 0.00033 0.00061 -0.00246
F37 -0.00058 0.00003 -0.00083
F38 0.00123 0.00242 0.00000
F39 -0.00056 -0.00173 -0.00022
F40 -0.00555 0.01126 -0.00118
Sb1 -0.00148 0.00220 0.00299
Ta1 -0.02362 0.02299 0.00113
Bi1 0.00088 0.05360 -0.02131
Bi2 0.00960 0.00270 -0.00835
Bi3 -0.01074 -0.00474 0.00208
Bi4 -0.00115 0.00210 -0.00157
Bi5 0.00196 -0.00016 0.00383
Bi6 -0.00147 0.00230 0.00357

F18 moved by 0.00576 -0.01385 0.00000; energy -123250.362673
F1 0.02461 -0.00490 -0.00426
F2 -0.00142 0.00294 0.00082
F3 0.00062 -0.00065 -0.00064
F4 0.00009 0.00233 -0.00073
F5 0.00062 -0.00096 -0.00127
F6 -0.00013 0.00119 -0.00172
F7 0.00088 -0.00113 -0.00037
F8 -0.00558 -0.00501 0.00294
F9 0.00470 -0.00371 0.02349
F10 -0.00369 -0.02400 -0.01584
F11 0.02020 -0.00643 -0.00206
F12 0.00349 -0.04371 0.01468
F13 0.00182 -0.00183 0.00046
F14 0.00014 0.00151 -0.00199
F15 0.00020 -0.01587 -0.00541
F16 -0.00030 0.00161 -0.00007
F17 0.00079 -0.00025 -0.00030
F18 -0.05504 0.20620 -0.05277
F19 -0.00037 0.00100 -0.00017
F20 -0.02119 -0.00863 0.00850
F21 0.00055 -0.00026 0.00096
F22 -0.00061 -0.00317 -0.00079
F23 -0.00037 0.00444 -0.00107
F24 -0.00179 0.00087 0.00023
F25 -0.00017 -0.00027 -0.00023
F26 -0.00102 -0.00209 -0.00145
F27 0.00090 0.00141 0.00012
F28 -0.00009 -0.00050 0.00190
F29 0.00091 -0.00093 0.00078
F30 0.00014 0.00045 0.00080
F31 -0.00014 -0.00053 0.00003
F32 -0.00045 0.00022 0.00048
F33 0.00428 -0.00404 0.01197
F34 -0.00095 -0.00084 -0.00018
F35 -0.00053 0.00044 0.00115
F36 -0.00001 -0.00037 0.00197
F37 0.00096 -0.00044 0.00085
F38 -0.00134 -0.00227 0.00008
F39 0.00049 0.00108 0.00042
F40 0.00604 -0.01144 0.00134
Sb1 0.00033 -0.00310 -0.00140
Ta1 0.02081 -0.01504 -0.00445
Bi1 0.00019 -0.06288 0.02174
Bi2 -0.01012 -0.00287 0.00670
Bi3 0.01025 0.00493 -0.00208
Bi4 0.00169 -0.00143 0.00094
Bi5 -0.00144 0.00068 -0.00268
Bi6 0.00122 -0.00187 -0.00140

F18 moved by -0.00148 -0.00223 0.01476; energy -123250.363667
F1 0.00574 0.00070 -0.00316
F2 -0.00023 -0.00035 0.00171
F3 0.00026 0.00025 0.00002
F4 0.00182 0.00142 -0.00071
F5 0.00026 -0.00024 -0.00043
F6 -0.00138 0.00207 0.00471
F7 0.00028 -0.00004 0.00035
F8 -0.00278 -0.00611 0.00073
F9 0.00810 -0.01383 0.01833
F10 -0.00204 0.00524 -0.00690
F11 0.00559 0.00156 -0.00407
F12 0.00034 -0.01623 0.00710
F13 0.00074 -0.00066 0.00023
F14 -0.00083 0.00188 0.00405
F15 0.00028 0.00200 -0.00293
F16 0.00130 0.00138 0.00083
F17 0.00044 -0.00011 -0.00013
F18 -0.01662 0.07603 -0.07024
F19 0.00010 0.00058 0.00061
F20 -0.01156 -0.00847 0.00436
F21 -0.00020 -0.00030 0.00132
F22 -0.00049 -0.00102 -0.00065
F23 -0.00036 0.00164 -0.00049
F24 -0.00033 0.00055 0.00046
F25 -0.00009 -0.00007 0.00016
F26 -0.00060 -0.00086 -0.00125
F27 0.00003 0.00031 -0.00046
F28 -0.00006 -0.00043 0.00123
F29 0.00062 -0.00056 0.00057
F30 0.00003 0.00020 0.00075
F31 -0.00014 -0.00013 0.00018
F32 -0.00030 0.00004 0.00028
F33 0.00563 -0.00871 0.01017
F34 -0.00041 -0.00022 0.00011
F35 -0.00033 0.00009 0.00075
F36 0.00002 -0.00018 0.00158
F37 -0.00044 -0.00047 0.00141
F38 -0.00056 -0.00092 0.00019
F39 0.00044 -0.00009 0.00057
F40 0.00279 -0.00543 0.00041
Sb1 0.00003 -0.00199 -0.00649
Ta1 0.00466 0.00080 0.01610
Bi1 -0.00286 -0.02889 0.02457
Bi2 -0.00211 -0.00134 0.00405
Bi3 0.00591 0.00232 -0.00113
Bi4 -0.00047 -0.00096 -0.00100
Bi5 -0.00050 0.00070 -0.00259
Bi6 0.00045 -0.00125 -0.00526

F18 moved by 0.00148 0.00223 -0.01476; energy -123250.363662
F1 -0.00524 -0.00036 0.00338
F2 0.00002 0.00077 -0.00166
F3 0.00008 -0.00016 -0.00057
F4 -0.00178 -0.00138 0.00099
F5 -0.00009 0.00025 0.00029
F6 0.00135 -0.00187 -0.00454
F7 -0.00011 -0.00036 -0.00072
F8 0.00196 0.00605 -0.00029
F9 -0.00877 0.01400 -0.01877
F10 0.00218 -0.00430 0.00783
F11 -0.00595 -0.00134 0.00404
F12 -0.00062 0.01632 -0.00665
F13 -0.00086 0.00018 0.00002
F14 0.00099 -0.00154 -0.00472
F15 -0.00027 -0.00198 0.00391
F16 -0.00113 -0.00111 0.00001
F17 0.00005 -0.00009 -0.00009
F18 0.01656 -0.07644 0.07059
F19 0.00012 -0.00059 -0.00094
F20 0.01270 0.00903 -0.00479
F21 0.00044 -0.00003 -0.00130
F22 0.00052 0.00066 0.00106
F23 0.00053 -0.00168 0.00077
F24 -0.00022 -0.00057 -0.00050
F25 -0.00022 -0.00011 -0.00084
F26 0.00070 0.00089 0.00136
F27 -0.00007 -0.00025 0.00140
F28 0.00015 0.00004 -0.00181
F29 -0.00053 0.00005 -0.00050
F30 -0.00008 -0.00026 -0.00091
F31 -0.00020 0.00021 -0.00055
F32 0.00034 0.00010 -0.00085
F33 -0.00492 0.00875 -0.00958
F34 -0.00005 0.00044 0.00002
F35 0.00033 -0.00034 -0.00132
F36 0.00031 0.00041 -0.00206
F37 0.00087 0.00007 -0.00140
F38 0.00047 0.00107 -0.00011
F39 -0.00050 -0.00057 -0.00036
F40 -0.00227 0.00515 -0.00026
Sb1 -0.00117 0.00119 0.00810
Ta1 -0.00482 -0.00041 -0.01701
Bi1 0.00285 0.02794 -0.02744
Bi2 0.00173 0.00129 -0.00573
Bi3 -0.00650 -0.00221 0.00109
Bi4 0.00100 0.00156 0.00034
Bi5 0.00101 -0.00016 0.00374
Bi6 -0.00072 0.00158 0.00734

F19 moved by 0.01500 0.00000 0.00000; energy -123250.361288
F1 0.00102 0.00001 0.00050
F2 -0.00127 0.01051 -0.00433
F3 0.00106 -0.00045 -0.00077
F4 0.00251 0.00020 -0.00206
F5 0.00169 0.00008 0.00066
F6 -0.00041 0.00007 -0.00051
F7 0.00939 -0.00716 -0.00179
F8 -0.00103 0.00021 -0.00027
F9 -0.00141 -0.00124 -0.00116
F10 -0.00004 0.00060 0.00028
F11 -0.00043 -0.00003 -0.00015
F12 0.00001 -0.00074 0.00061
F13 -0.00032 -0.00022 0.00005
F14 0.01304 0.00642 0.00569
F15 -0.00049 -0.00052 0.00138
F16 0.00022 0.00023 0.00062
F17 -0.00058 -0.00054 -0.00003
F18 -0.00052 -0.00015 0.00002
F19 -0.40107 -0.03288 0.10083
F20 0.00094 0.00094 -0.00017
F21 -0.00075 -0.00137 -0.00007
F22 0.00039 -0.00001 0.00022
F23 0.00115 -0.00033 0.00056
F24 0.00184 0.00082 -0.00061
F25 -0.00058 0.00102 0.00082
F26 -0.00016 0.00015 -0.00044
F27 0.00033 -0.00016 0.00015
F28 0.00056 -0.00009 -0.00031
F29 0.00135 -0.00015 0.00074
F30 0.00546 -0.00213 0.00072
F31 0.00602 0.00131 0.00227
F32 0.00332 -0.00328 0.00614
F33 0.00044 0.00036 -0.00066
F34 -0.00066 0.00068 0.00059
F35 0.00090 0.00100 0.00023
F36 0.00187 -0.00044 -0.00912
F37 0.01302 0.00238 -0.00416
F38 0.00023 0.00255 -0.00091
F39 0.00087 -0.00130 0.00055
F40 0.00048 -0.00010 -0.00051
Sb1 0.36676 0.02504 -0.08995
Ta1 0.00153 0.00097 0.00047
Bi1 0.00076 -0.00011 0.00023
Bi2 -0.00585 -0.00017 -0.00057
Bi3 -0.00129 -0.00414 0.00051
Bi4 0.00061 -0.00042 -0.00218
Bi5 -0.02148 0.00405 -0.00774
Bi6 0.00072 -0.00156 0.00365

F19 moved by -0.01500 0.00000 0.00000; energy -123250.361433
F1 -0.00057 0.00027 -0.00023
F2 0.00095 -0.00996 0.00433
F3 -0.00073 0.00053 0.00021
F4 -0.00250 -0.00017 0.00236
F5 -0.00152 -0.00007 -0.00080
F6 0.00044 0.00009 0.00055
F7 -0.00901 0.00645 0.00143
F8 0.00035 -0.00013 0.00070
F9 0.00109 0.00087 0.00130
F10 0.00013 0.00053 0.00065
F11 0.00003 0.00036 0.00006
F12 -0.00033 0.00084 -0.00006
F13 0.00021 -0.00025 0.00019
F14 -0.01258 -0.00582 -0.00590
F15 0.00051 0.00054 -0.00036
F16 -0.00006 0.00004 0.00025
F17 0.00107 0.00035 -0.00018
F18 0.00044 -0.00082 0.00005
F19 0.37160 0.02976 -0.09177
F20 0.00007 -0.00053 -0.00024
F21 0.00100 0.00103 0.00009
F22 -0.00035 -0.00035 0.00020
F23 -0.00099 0.00032 -0.00028
F24 -0.00239 -0.00085 0.00058
F25 0.00029 -0.00115 -0.00145
F26 0.00026 -0.00012 0.00056
F27 -0.00037 0.00022 0.00080
F28 -0.00048 -0.00032 -0.00027
F29 -0.00127 -0.00035 -0.00069
F30 -0.00568 0.00218 -0.00088
F31 -0.00655 -0.00132 -0.00273
F32 -0.00321 0.00347 -0.00679
F33 0.00002 -0.00005 0.00079
F34 0.00022 -0.00046 -0.00045
F35 -0.00089 -0.00125 -0.00080
F36 -0.00169 0.00061 0.00839
F37 -0.01264 -0.00278 0.00416
F38 -0.00032 -0.00242 0.00100
F39 -0.00096 0.00067 -0.00035
F40 0.00006 -0.00023 0.00067
Sb1 -0.33833 -0.02274 0.08210
Ta1 -0.00134 -0.00136 -0.00128
Bi1 -0.00106 0.00060 -0.00320
Bi2 0.00548 0.00013 -0.00115
Bi3 0.00070 0.00420 -0.00053
Bi4 -0.00011 0.00099 0.00145
Bi5 0.02216 -0.00362 0.00912
Bi6 -0.00098 0.00199 -0.00159

F19 moved by -0.00576 0.01385 0.00000; energy -123250.363738
F1 -0.00040 -0.00002 0.00015
F2 0.00770 0.00888 -0.00579
F3 -0.00046 0.00098 0.00008
F4 -0.00114 -0.00030 0.00110
F5 -0.00039 -0.00025 -0.00043
F6 0.00001 0.00057 -0.00023
F7 -0.01458 0.00353 0.00171
F8 0.00016 -0.00025 0.00025
F9 0.00062 0.00447 0.00526
F10 0.00063 0.00079 0.00143
F11 -0.00060 0.00026 0.00023
F12 -0.00043 0.00126 0.00001
F13 0.00010 0.00027 -0.00005
F14 0.00218 -0.00435 -0.00040
F15 -0.00029 -0.00020 -0.00170
F16 0.00013 0.00013 0.00042
F17 0.00012 0.00029 0.00023
F18 0.00033 -0.00154 0.00047
F19 0.11937 -0.02536 -0.02938
F20 0.00125 0.00034 -0.00028
F21 -0.00003 0.00124 -0.00008
F22 -0.00005 -0.00031 0.00017
F23 -0.00017 0.00025 0.00009
F24 0.00097 0.00056 -0.00037
F25 0.00097 0.00334 0.00248
F26 0.00015 0.00013 0.00011
F27 -0.00020 0.00007 0.00055
F28 -0.00033 0.00073 -0.00012
F29 -0.00063 -0.00043 -0.00027
F30 -0.00378 0.00093 -0.00056
F31 -0.00119 -0.00093 -0.00057
F32 -0.00400 0.00162 -0.00608
F33 0.00015 -0.00019 0.00021
F34 0.00026 -0.00018 0.00030
F35 0.00004 0.00005 -0.00018
F36 -0.00307 -0.00408 0.00637
F37 -0.00474 -0.00196 0.00143
F38 0.00061 0.00053 -0.00036
F39 -0.00077 0.00161 -0.00037
F40 -0.00003 -0.00003 0.00017
Sb1 -0.10851 0.01752 0.02740
Ta1 -0.00099 -0.00305 -0.00471
Bi1 -0.00007 0.00216 -0.00150
Bi2 0.00172 0.00066 -0.00096
Bi3 -0.00125 -0.00137 0.00042
Bi4 -0.00157 -0.00192 -0.00259
Bi5 0.01080 0.00120 0.00412
Bi6 0.00157 -0.00779 0.00182

F19 moved by 0.00576 -0.01385 0.00000; energy -123250.363746
F1 0.00087 0.00031 0.00011
F2 -0.00777 -0.00842 0.00576
F3 0.00080 -0.00090 -0.00063
F4 0.00115 0.00031 -0.00082
F5 0.00056 0.00026 0.00028
F6 0.00003 -0.00041 0.00027
F7 0.01520 -0.00406 -0.00211
F8 -0.00084 0.00032 0.00019
F9 -0.00091 -0.00466 -0.00494
F10 -0.00052 0.00034 -0.00046
F11 0.00018 0.00007 -0.00031
F12 0.00011 -0.00115 0.00053
F13 -0.00022 -0.00076 0.00029
F14 -0.00220 0.00469 -0.00019
F15 0.00033 0.00022 0.00280
F16 0.00003 0.00013 0.00044
F17 0.00038 -0.00048 -0.00045
F18 -0.00040 0.00056 -0.00039
F19 -0.11949 0.02385 0.02937
F20 -0.00021 0.00008 -0.00015
F21 0.00028 -0.00157 0.00009
F22 0.00009 -0.00005 0.00025
F23 0.00033 -0.00028 0.00018
F24 -0.00154 -0.00059 0.00034
F25 -0.00130 -0.00362 -0.00322
F26 -0.00006 -0.00010 0.00000
F27 0.00016 -0.00001 0.00040
F28 0.00042 -0.00113 -0.00046
F29 0.00071 -0.00007 0.00034
F30 0.00361 -0.00095 0.00040
F31 0.00085 0.00101 0.00019
F32 0.00401 -0.00147 0.00538
F33 0.00031 0.00049 -0.00008
F34 -0.00071 0.00041 -0.00016
F35 -0.00005 -0.00031 -0.00039
F36 0.00335 0.00439 -0.00688
F37 0.00506 0.00154 -0.00140
F38 -0.00071 -0.00039 0.00044
F39 0.00069 -0.00229 0.00057
F40 0.00057 -0.00030 0.00001
Sb1 0.10744 -0.01685 -0.02594
Ta1 0.00114 0.00261 0.00380
Bi1 -0.00026 -0.00169 -0.00152
Bi2 -0.00206 -0.00071 -0.00072
Bi3 0.00070 0.00148 -0.00044
Bi4 0.00209 0.00250 0.00191
Bi5 -0.01017 -0.00064 -0.00291
Bi6 -0.00186 0.00818 0.00026

F19 moved by -0.00148 -0.00223 0.01476; energy -123250.363526
F1 0.00078 0.00025 0.00048
F2 -0.00441 -0.01018 0.00190
F3 -0.00005 0.00027 -0.00035
F4 -0.00247 -0.00003 0.00218
F5 -0.00017 -0.00017 -0.00041
F6 0.00008 -0.00015 0.00062
F7 0.00260 -0.00056 -0.00489
F8 -0.00076 -0.00012 0.00157
F9 0.00012 0.00291 0.00221
F10 0.00053 0.00084 0.00175
F11 -0.00050 0.00022 0.00034
F12 -0.00014 0.00036 0.00030
F13 -0.00010 -0.00056 0.00000
F14 0.00966 0.00385 -0.00180
F15 0.00128 -0.00055 0.00594
F16 0.00018 0.00038 0.00110
F17 0.00054 0.00038 0.00016
F18 0.00004 -0.00032 0.00076
F19 0.13608 0.01701 -0.08271
F20 0.00060 0.00025 -0.00010
F21 0.00035 -0.00037 -0.00027
F22 -0.00014 -0.00041 0.00057
F23 -0.00005 0.00046 0.00010
F24 -0.00103 -0.00039 0.00031
F25 0.00012 0.00113 -0.00089
F26 0.00011 -0.00009 0.00070
F27 -0.00019 0.00029 0.00162
F28 -0.00006 -0.00062 -0.00109
F29 0.00040 -0.00008 0.00055
F30 -0.00058 0.00006 -0.00159
F31 0.00006 0.00039 -0.00097
F32 0.00562 -0.00282 0.00479
F33 0.00002 -0.00012 0.00131
F34 0.00004 0.00069 0.00036
F35 -0.00012 -0.00035 -0.00115
F36 -0.01426 0.00247 0.01234
F37 -0.00328 -0.00100 -0.00016
F38 -0.00066 -0.00163 0.00057
F39 0.00021 -0.00085 0.00018
F40 0.00034 -0.00078 0.00167
Sb1 -0.12804 -0.01307 0.06503
Ta1 -0.00035 -0.00249 -0.00410
Bi1 -0.00041 0.00068 -0.00983
Bi2 0.00167 0.00023 -0.00271
Bi3 -0.00016 0.00190 0.00016
Bi4 -0.00046 -0.00150 -0.00156
Bi5 -0.00159 -0.00043 0.00428
Bi6 -0.00125 0.00451 0.00073

F19 moved by 0.00148 0.00223 -0.01476; energy -123250.363534
F1 -0.00028 0.00005 -0.00023
F2 0.00429 0.01075 -0.00185
F3 0.00039 -0.00019 -0.00020
F4 0.00241 0.00006 -0.00185
F5 0.00033 0.00019 0.00024
F6 -0.00005 0.00031 -0.00057
F7 -0.00251 0.00016 0.00455
F8 0.00006 0.00020 -0.00113
F9 -0.00044 -0.00319 -0.00201
F10 -0.00042 0.00029 -0.00079
F11 0.00009 0.00012 -0.00042
F12 -0.00018 -0.00024 0.00023
F13 -0.00002 0.00007 0.00024
F14 -0.00954 -0.00345 0.00119
F15 -0.00120 0.00053 -0.00473
F16 -0.00002 -0.00012 -0.00023
F17 -0.00005 -0.00058 -0.00037
F18 -0.00012 -0.00062 -0.00069
F19 -0.13857 -0.01710 0.08160
F20 0.00043 0.00016 -0.00033
F21 -0.00011 0.00003 0.00029
F22 0.00017 0.00004 -0.00015
F23 0.00021 -0.00048 0.00017
F24 0.00047 0.00036 -0.00033
F25 -0.00042 -0.00129 0.00024
F26 -0.00002 0.00011 -0.00059
F27 0.00015 -0.00023 -0.00066
F28 0.00014 0.00023 0.00052
F29 -0.00031 -0.00043 -0.00047
F30 0.00054 -0.00013 0.00142
F31 -0.00040 -0.00030 0.00060
F32 -0.00571 0.00308 -0.00555
F33 0.00045 0.00044 -0.00118
F34 -0.00050 -0.00047 -0.00022
F35 0.00012 0.00009 0.00057
F36 0.01506 -0.00237 -0.01331
F37 0.00362 0.00058 0.00019
F38 0.00055 0.00174 -0.00048
F39 -0.00029 0.00017 0.00003
F40 0.00022 0.00044 -0.00149
Sb1 0.12936 0.01217 -0.06215
Ta1 0.00051 0.00203 0.00325
Bi1 0.00006 -0.00025 0.00680
Bi2 -0.00201 -0.00029 0.00104
Bi3 -0.00040 -0.00176 -0.00016
Bi4 0.00099 0.00211 0.00083
Bi5 0.00208 0.00099 -0.00316
Bi6 0.00101 -0.00415 0.00130

F20 moved by 0.01500 0.00000 0.00000; energy -123250.362684
F1 -0.00403 -0.00114 0.00134
F2 -0.00144 0.00115 -0.00015
F3 0.00043 -0.00030 -0.00115
F4 0.00246 0.00173 0.00117
F5 -0.00082 -0.00135 0.00033
F6 0.00025 0.00025 -0.00209
F7 0.00032 -0.00066 0.00004
F8 0.00130 0.00209 0.00016
F9 0.02109 0.01228 0.01589
F10 0.00477 -0.00233 -0.02282
F11 0.04116 0.01337 -0.01471
F12 0.01381 -0.01607 0.00201
F13 0.01238 -0.00119 -0.00103
F14 -0.00163 -0.00011 0.00024
F15 0.00157 0.00182 0.00196
F16 -0.00089 -0.00049 0.00269
F17 0.00159 -0.00053 0.00022
F18 -0.00020 0.02296 -0.00872
F19 0.00056 0.00097 0.00011
F20 -0.21014 -0.02881 0.05188
F21 0.00100 -0.00031 0.00040
F22 -0.00211 -0.00121 0.00108
F23 0.01404 -0.02050 0.00452
F24 -0.00355 0.00012 -0.00079
F25 0.00024 0.00028 -0.00241
F26 0.01443 0.00566 0.00672
F27 0.00103 -0.00010 0.00164
F28 -0.00100 -0.00053 0.00177
F29 -0.00036 -0.00059 -0.00086
F30 0.00093 -0.00056 -0.00080
F31 -0.00052 0.00043 -0.00096
F32 0.00059 0.00028 -0.00049
F33 -0.00053 0.00041 -0.00138
F34 -0.00132 0.00021 0.00020
F35 0.00545 -0.00200 -0.01192
F36 0.00027 0.00021 -0.00037
F37 -0.00096 -0.00115 -0.00022
F38 0.00272 0.00686 -0.00267
F39 0.00054 -0.00102 -0.00075
F40 0.00240 -0.00127 -0.00029
Sb1 0.00205 -0.00070 -0.00036
Ta1 0.01918 -0.01357 0.00448
Bi1 -0.00054 -0.01129 0.00073
Bi2 -0.00117 0.01030 -0.00846
Bi3 0.06026 0.02433 -0.02392
Bi4 0.00300 0.00052 0.00090
Bi5 -0.00074 0.00166 0.00380
Bi6 0.00233 -0.00020 0.00304

F20 moved by -0.01500 0.00000 0.00000; energy -123250.362665
F1 0.00454 0.00146 -0.00109
F2 0.00124 -0.00073 0.00020
F3 -0.00008 0.00037 0.00063
F4 -0.00247 -0.00174 -0.00091
F5 0.00099 0.00135 -0.00049
F6 -0.00021 -0.00010 0.00216
F7 -0.00016 0.00029 -0.00040
F8 -0.00200 -0.00201 0.00028
F9 -0.02200 -0.01307 -0.01631
F10 -0.00442 0.00355 0.02426
F11 -0.04282 -0.01342 0.01504
F12 -0.01447 0.01676 -0.00156
F13 -0.01266 0.00070 0.00128
F14 0.00177 0.00055 -0.00073
F15 -0.00154 -0.00179 -0.00089
F16 0.00101 0.00073 -0.00190
F17 -0.00113 0.00033 -0.00043
F18 0.00026 -0.02414 0.00887
F19 -0.00031 -0.00098 -0.00045
F20 0.21190 0.02779 -0.05161
F21 -0.00074 -0.00002 -0.00040
F22 0.00217 0.00068 -0.00068
F23 -0.01365 0.02010 -0.00421
F24 0.00300 -0.00015 0.00077
F25 -0.00055 -0.00046 0.00174
F26 -0.01407 -0.00541 -0.00628
F27 -0.00109 0.00012 -0.00069
F28 0.00113 0.00015 -0.00225
F29 0.00045 0.00008 0.00094
F30 -0.00098 0.00049 0.00063
F31 0.00018 -0.00035 0.00059
F32 -0.00055 -0.00014 -0.00007
F33 0.00101 -0.00009 0.00152
F34 0.00087 0.00001 -0.00006
F35 -0.00561 0.00166 0.01109
F36 0.00006 0.00003 -0.00012
F37 0.00135 0.00075 0.00024
F38 -0.00298 -0.00660 0.00273
F39 -0.00062 0.00037 0.00094
F40 -0.00186 0.00098 0.00047
Sb1 -0.00324 -0.00017 0.00192
Ta1 -0.02766 0.01266 -0.00294
Bi1 0.00016 0.01166 -0.00376
Bi2 0.00085 -0.01016 0.00674
Bi3 -0.05112 -0.02173 0.02044
Bi4 -0.00242 0.00013 -0.00154
Bi5 0.00128 -0.00112 -0.00264
Bi6 -0.00265 0.00054 -0.00109

F20 moved by -0.00576 0.01385 0.00000; energy -123250.363880
F1 0.00034 0.00114 -0.00011
F2 0.00054 -0.00090 0.00051
F3 -0.00002 0.00025 -0.00018
F4 -0.00060 0.00043 -0.00017
F5 0.00000 0.00129 -0.00032
F6 -0.00004 -0.00010 0.00059
F7 -0.00011 0.00073 -0.00009
F8 -0.00031 0.00002 0.00015
F9 0.00068 -0.00491 -0.00313
F10 -0.00333 -0.00181 0.00955
F11 -0.01317 -0.00182 0.00422
F12 -0.01313 0.00455 0.00152
F13 -0.00194 -0.00016 -0.00008
F14 0.00112 0.00293 0.00261
F15 -0.00029 0.00029 0.00043
F16 -0.00040 -0.00017 -0.00241
F17 -0.00038 -0.00014 -0.00015
F18 0.00552 0.00159 -0.00255
F19 0.00062 0.00003 -0.00011
F20 0.05583 -0.03117 -0.01538
F21 -0.00035 -0.00030 -0.00011
F22 0.00005 0.00693 0.00162
F23 -0.01125 0.01016 -0.00129
F24 0.00128 -0.00013 -0.00010
F25 -0.00026 -0.00030 0.00014
F26 -0.00106 -0.00263 -0.00103
F27 -0.00042 0.00091 0.00029
F28 -0.00043 -0.00038 -0.00295
F29 0.00009 -0.00004 0.00039
F30 -0.00032 0.00024 0.00022
F31 -0.00013 0.00026 -0.00011
F32 -0.00008 0.00006 -0.00020
F33 0.00033 0.00038 0.00019
F34 0.00014 -0.00023 0.00011
F35 -0.00346 -0.00193 0.00498
F36 0.00017 0.00017 -0.00016
F37 -0.00022 0.00006 0.00046
F38 0.00501 0.00032 -0.00183
F39 -0.00034 0.00010 0.00017
F40 -0.00042 0.00063 0.00036
Sb1 -0.00195 -0.00169 -0.00149
Ta1 -0.01420 0.01593 0.00133
Bi1 0.00042 -0.00199 -0.00119
Bi2 0.00256 -0.01111 0.00240
Bi3 -0.00590 0.01019 0.00208
Bi4 -0.00023 0.00156 0.00011
Bi5 0.00096 -0.00090 -0.00047
Bi6 -0.00072 0.00158 0.00120

F20 moved by 0.00576 -0.01385 0.00000; energy -123250.363880
F1 0.00011 -0.00085 0.00038
F2 -0.00075 0.00133 -0.00046
F3 0.00036 -0.00017 -0.00037
F4 0.00063 -0.00041 0.00043
F5 0.00017 -0.00129 0.00016
F6 0.00007 0.00026 -0.00055
F7 0.00027 -0.00112 -0.00028
F8 -0.00037 0.00005 0.00028
F9 -0.00086 0.00463 0.00337
F10 0.00347 0.00286 -0.00857
F11 0.01275 0.00223 -0.00431
F12 0.01238 -0.00432 -0.00094
F13 0.00173 -0.00032 0.00034
F14 -0.00102 -0.00266 -0.00327
F15 0.00031 -0.00027 0.00066
F16 0.00056 0.00044 0.00331
F17 0.00088 -0.00005 -0.00008
F18 -0.00566 -0.00253 0.00264
F19 -0.00040 -0.00004 -0.00023
F20 -0.05399 0.03194 0.01460
F21 0.00059 -0.00004 0.00012
F22 0.00000 -0.00712 -0.00112
F23 0.01181 -0.01046 0.00159
F24 -0.00184 0.00010 0.00008
F25 -0.00005 0.00012 -0.00082
F26 0.00112 0.00268 0.00120
F27 0.00038 -0.00085 0.00068
F28 0.00050 -0.00002 0.00236
F29 -0.00001 -0.00047 -0.00031
F30 0.00027 -0.00031 -0.00039
F31 -0.00021 -0.00018 -0.00026
F32 0.00013 0.00007 -0.00037
F33 0.00013 -0.00007 -0.00007
F34 -0.00059 0.00046 0.00002
F35 0.00344 0.00169 -0.00564
F36 0.00016 0.00007 -0.00034
F37 0.00064 -0.00046 -0.00046
F38 -0.00505 -0.00008 0.00186
F39 0.00027 -0.00077 0.00004
F40 0.00096 -0.00097 -0.00019
Sb1 0.00082 0.00085 0.00317
Ta1 0.01420 -0.01671 -0.00213
Bi1 -0.00072 0.00243 -0.00184
Bi2 -0.00296 0.01113 -0.00410
Bi3 0.00472 -0.01022 -0.00189
Bi4 0.00076 -0.00095 -0.00079
Bi5 -0.00044 0.00144 0.00163
Bi6 0.00046 -0.00121 0.00085

F20 moved by -0.00148 -0.00223 0.01476; energy -123250.363660
F1 0.00196 0.00041 -0.00050
F2 0.00041 0.00037 0.00048
F3 0.00017 -0.00031 0.00104
F4 -0.00057 -0.00078 -0.00073
F5 0.00033 0.00016 -0.00099
F6 -0.00016 -0.00012 0.00146
F7 0.00005 0.00006 -0.00016
F8 -0.00105 -0.00079 0.00036
F9 0.00476 -0.00035 -0.00721
F10 -0.01585 0.00283 0.01944
F11 -0.01527 -0.00555 0.00693
F12 -0.00110 0.00590 -0.00367
F13 -0.00586 0.00004 0.00043
F14 0.00081 0.00180 0.00016
F15 -0.00056 -0.00094 -0.00067
F16 0.00226 -0.00017 0.00526
F17 0.00025 0.00014 0.00027
F18 -0.00345 -0.01503 0.00463
F19 0.00000 -0.00022 -0.00011
F20 0.07611 0.01490 -0.07078
F21 0.00033 0.00001 0.00030
F22 0.00062 0.00207 -0.00066
F23 -0.00165 0.00533 -0.00309
F24 -0.00084 -0.00040 0.00169
F25 -0.00038 -0.00034 0.00121
F26 0.00191 0.00109 -0.00352
F27 -0.00031 0.00011 0.00010
F28 0.00251 -0.00073 0.00459
F29 0.00023 -0.00012 0.00083
F30 -0.00051 0.00037 0.00047
F31 -0.00007 -0.00027 0.00039
F32 -0.00016 0.00004 0.00008
F33 0.00058 -0.00004 0.00106
F34 0.00029 0.00033 0.00069
F35 -0.00980 0.00112 0.00914
F36 0.00021 0.00025 0.00033
F37 0.00023 0.00030 0.00046
F38 -0.00477 -0.00445 0.00057
F39 -0.00009 -0.00109 0.00145
F40 -0.00039 0.00041 0.00018
Sb1 -0.00170 -0.00191 -0.00021
Ta1 -0.00148 0.00433 0.01570
Bi1 -0.00057 0.00665 -0.00262
Bi2 -0.00066 -0.00242 0.00408
Bi3 -0.02459 -0.01321 0.02568
Bi4 -0.00135 0.00016 -0.00670
Bi5 0.00095 -0.00023 -0.00257
Bi6 -0.00160 0.00020 -0.00526

F20 moved by 0.00148 0.00223 -0.01476; energy -123250.363669
F1 -0.00147 -0.00012 0.00076
F2 -0.00062 0.00003 -0.00042
F3 0.00017 0.00040 -0.00159
F4 0.00058 0.00081 0.00099
F5 -0.00016 -0.00015 0.00085
F6 0.00019 0.00027 -0.00142
F7 0.00011 -0.00045 -0.00020
F8 0.00036 0.00086 0.00008
F9 -0.00490 0.00008 0.00744
F10 0.01539 -0.00158 -0.01783
F11 0.01489 0.00586 -0.00693
F12 0.00090 -0.00579 0.00416
F13 0.00568 -0.00052 -0.00016
F14 -0.00070 -0.00145 -0.00072
F15 0.00059 0.00095 0.00175
F16 -0.00204 0.00039 -0.00427
F17 0.00025 -0.00034 -0.00050
F18 0.00328 0.01391 -0.00454
F19 0.00023 0.00022 -0.00022
F20 -0.07554 -0.01470 0.07004
F21 -0.00009 -0.00035 -0.00028
F22 -0.00058 -0.00247 0.00106
F23 0.00178 -0.00539 0.00340
F24 0.00028 0.00038 -0.00172
F25 0.00008 0.00017 -0.00189
F26 -0.00184 -0.00104 0.00372
F27 0.00027 -0.00006 0.00084
F28 -0.00250 0.00038 -0.00530
F29 -0.00015 -0.00038 -0.00076
F30 0.00047 -0.00044 -0.00063
F31 -0.00027 0.00036 -0.00076
F32 0.00021 0.00010 -0.00064
F33 -0.00012 0.00035 -0.00095
F34 -0.00074 -0.00010 -0.00056
F35 0.01013 -0.00149 -0.01017
F36 0.00012 -0.00001 -0.00082
F37 0.00017 -0.00071 -0.00045
F38 0.00474 0.00478 -0.00049
F39 0.00003 0.00040 -0.00125
F40 0.00093 -0.00075 -0.00002
Sb1 0.00057 0.00109 0.00183
Ta1 0.00075 -0.00479 -0.01651
Bi1 0.00022 -0.00617 -0.00038
Bi2 0.00030 0.00239 -0.00578
Bi3 0.02544 0.01355 -0.02584
Bi4 0.00186 0.00043 0.00604
Bi5 -0.00044 0.00078 0.00373
Bi6 0.00137 0.00019 0.00730

F21 moved by 0.01500 0.00000 0.00000; energy -123250.362079
F1 0.00080 0.00027 0.00005
F2 0.00387 -0.00740 0.00120
F3 -0.00112 0.00072 -0.00050
F4 -0.00012 0.00013 -0.00003
F5 0.00032 0.00043 0.00007
F6 0.00063 0.00080 -0.00149
F7 -0.00044 -0.00180 -0.00026
F8 -0.00042 -0.00051 -0.00006
F9 -0.00067 -0.00089 0.00095
F10 0.00020 0.00070 -0.00040
F11 -0.00079 0.00029 -0.00038
F12 -0.00053 0.00007 0.00040
F13 0.00283 -0.00057 -0.00273
F14 0.00023 -0.00058 -0.00005
F15 -0.00006 -0.00018 0.00026
F16 0.00100 0.00018 0.00075
F17 0.00266 -0.00300 0.00550
F18 0.00025 -0.00081 -0.00032
F19 -0.00076 -0.00054 -0.00010
F20 0.00137 0.00006 0.00007
F21 -0.29367 -0.07437 0.10523
F22 0.00008 0.00002 0.00034
F23 0.00025 0.00066 -0.00009
F24 0.01083 0.00042 -0.00274
F25 0.00551 -0.00277 0.00093
F26 0.00037 -0.00019 -0.00033
F27 -0.00014 0.00022 0.00085
F28 0.00694 0.00263 0.00020
F29 0.00070 0.00074 0.00040
F30 0.00303 0.00461 -0.00125
F31 0.00037 0.00183 -0.00031
F32 -0.00083 0.00316 0.00107
F33 0.00073 -0.00020 -0.00021
F34 0.00063 -0.00027 0.00037
F35 0.00151 -0.00024 0.00000
F36 -0.00021 -0.00096 -0.00031
F37 0.00241 -0.00002 -0.00024
F38 0.00128 -0.00028 0.00046
F39 0.00592 0.00183 0.00284
F40 0.00013 -0.00013 -0.00007
Sb1 -0.00060 0.00791 -0.00115
Ta1 0.00151 -0.00004 0.00099
Bi1 -0.00096 0.00167 -0.00028
Bi2 -0.00053 -0.00129 -0.00110
Bi3 -0.00629 0.00055 0.00050
Bi4 -0.01373 0.00349 -0.00644
Bi5 -0.00586 -0.01197 -0.00161
Bi6 0.27154 0.07550 -0.10097

F21 moved by -0.01500 0.00000 0.00000; energy -123250.362169
F1 -0.00032 0.00002 0.00022
F2 -0.00394 0.00754 -0.00110
F3 0.00141 -0.00048 -0.00011
F4 0.00013 -0.00011 0.00029
F5 -0.00015 -0.00041 -0.00022
F6 -0.00067 -0.00076 0.00126
F7 0.00062 0.00132 -0.00012
F8 -0.00027 0.00058 0.00049
F9 0.00032 0.00057 -0.00082
F10 -0.00011 0.00043 0.00133
F11 0.00039 0.00004 0.00029
F12 0.00020 0.00003 0.00014
F13 -0.00294 0.00010 0.00302
F14 -0.00013 0.00093 -0.00053
F15 0.00010 0.00019 0.00081
F16 -0.00084 0.00008 0.00011
F17 -0.00207 0.00280 -0.00571
F18 -0.00033 -0.00013 0.00038
F19 0.00098 0.00053 -0.00023
F20 -0.00036 0.00035 -0.00048
F21 0.27529 0.06779 -0.09645
F22 -0.00003 -0.00038 0.00008
F23 -0.00008 -0.00069 0.00037
F24 -0.01144 -0.00047 0.00273
F25 -0.00599 0.00274 -0.00160
F26 -0.00028 0.00022 0.00045
F27 0.00010 -0.00016 0.00010
F28 -0.00656 -0.00283 -0.00044
F29 -0.00060 -0.00124 -0.00032
F30 -0.00311 -0.00477 0.00114
F31 -0.00071 -0.00172 -0.00007
F32 0.00095 -0.00291 -0.00159
F33 -0.00026 0.00050 0.00033
F34 -0.00108 0.00050 -0.00024
F35 -0.00149 -0.00002 -0.00056
F36 0.00053 0.00118 -0.00017
F37 -0.00200 -0.00039 0.00025
F38 -0.00137 0.00043 -0.00037
F39 -0.00617 -0.00261 -0.00274
F40 0.00042 -0.00021 0.00024
Sb1 -0.00051 -0.00860 0.00275
Ta1 -0.00129 -0.00037 -0.00173
Bi1 0.00062 -0.00119 -0.00272
Bi2 0.00016 0.00123 -0.00060
Bi3 0.00567 -0.00043 -0.00055
Bi4 0.01421 -0.00292 0.00581
Bi5 0.00627 0.01252 0.00279
Bi6 -0.25316 -0.06886 0.09411

F21 moved by -0.00576 0.01385 0.00000; energy -123250.364010
F1 0.00019 0.00016 0.00017
F2 -0.00729 0.00680 -0.00068
F3 0.00463 0.00037 -0.00205
F4 0.00017 0.00010 0.00010
F5 0.00015 0.00006 -0.00003
F6 -0.00198 -0.00258 0.00298
F7 -0.00097 0.00670 0.00100
F8 -0.00053 0.00029 0.00037
F9 -0.00088 -0.00040 -0.00323
F10 -0.00029 0.00031 -0.00003
F11 0.00010 0.00003 -0.00006
F12 -0.00001 -0.00054 0.00046
F13 -0.00119 -0.00039 0.00137
F14 -0.00025 0.00139 -0.00041
F15 -0.00001 0.00018 0.00068
F16 -0.00041 -0.00016 0.00011
F17 -0.00370 0.00150 -0.00580
F18 -0.00024 -0.00029 0.00005
F19 -0.00067 0.00115 -0.00035
F20 0.00005 0.00008 -0.00019
F21 0.04477 -0.01696 -0.01569
F22 0.00002 -0.00012 0.00024
F23 0.00014 -0.00042 0.00018
F24 -0.00122 -0.00020 0.00008
F25 -0.00429 0.00146 -0.00067
F26 -0.00007 0.00006 0.00005
F27 0.00009 -0.00002 0.00054
F28 0.00163 -0.00288 0.00027
F29 0.00073 0.00015 0.00038
F30 0.00202 0.00112 -0.00122
F31 0.00018 0.00079 -0.00022
F32 0.00320 0.00846 0.00376
F33 0.00006 0.00039 0.00030
F34 -0.00079 0.00084 -0.00008
F35 -0.00023 -0.00039 -0.00043
F36 -0.00018 0.00161 -0.00020
F37 -0.00008 0.00066 -0.00006
F38 -0.00030 0.00019 0.00005
F39 0.00012 -0.00275 0.00041
F40 0.00022 0.00021 -0.00003
Sb1 0.00293 -0.01230 0.00298
Ta1 0.00038 0.00170 0.00124
Bi1 0.00043 -0.00110 -0.00203
Bi2 -0.00056 -0.00006 -0.00098
Bi3 0.00096 0.00064 -0.00019
Bi4 0.00695 0.00140 0.00176
Bi5 -0.00542 -0.00122 0.00068
Bi6 -0.03847 0.00393 0.01443

F21 moved by 0.00576 -0.01385 0.00000; energy -123250.364019
F1 0.00029 0.00012 0.00010
F2 0.00733 -0.00653 0.00073
F3 -0.00421 -0.00025 0.00145
F4 -0.00016 -0.00008 0.00016
F5 0.00003 -0.00005 -0.00012
F6 0.00200 0.00275 -0.00300
F7 0.00113 -0.00691 -0.00131
F8 -0.00016 -0.00021 0.00007
F9 0.00056 0.00010 0.00348
F10 0.00039 0.00082 0.00100
F11 -0.00051 0.00030 -0.00002
F12 -0.00031 0.00065 0.00008
F13 0.00106 -0.00010 -0.00112
F14 0.00037 -0.00102 -0.00015
F15 0.00005 -0.00016 0.00041
F16 0.00057 0.00042 0.00076
F17 0.00417 -0.00169 0.00547
F18 0.00016 -0.00066 0.00003
F19 0.00088 -0.00115 0.00002
F20 0.00098 0.00034 -0.00023
F21 -0.04261 0.01676 0.01525
F22 0.00002 -0.00024 0.00018
F23 0.00002 0.00039 0.00009
F24 0.00055 0.00017 -0.00008
F25 0.00383 -0.00157 0.00000
F26 0.00016 -0.00003 0.00006
F27 -0.00013 0.00008 0.00041
F28 -0.00159 0.00249 -0.00080
F29 -0.00066 -0.00066 -0.00031
F30 -0.00209 -0.00120 0.00108
F31 -0.00053 -0.00071 -0.00016
F32 -0.00322 -0.00859 -0.00450
F33 0.00041 -0.00008 -0.00018
F34 0.00033 -0.00062 0.00022
F35 0.00023 0.00014 -0.00014
F36 0.00051 -0.00137 -0.00031
F37 0.00053 -0.00106 0.00006
F38 0.00019 -0.00004 0.00003
F39 -0.00018 0.00208 -0.00020
F40 0.00033 -0.00055 0.00020
Sb1 -0.00409 0.01149 -0.00133
Ta1 -0.00021 -0.00214 -0.00213
Bi1 -0.00076 0.00155 -0.00100
Bi2 0.00019 0.00002 -0.00071
Bi3 -0.00150 -0.00054 0.00017
Bi4 -0.00639 -0.00077 -0.00244
Bi5 0.00595 0.00174 0.00046
Bi6 0.03628 -0.00354 -0.01171

F21 moved by -0.00148 -0.00223 0.01476; energy -123250.363485
F1 -0.00004 0.00014 0.00047
F2 0.00181 -0.00058 -0.00168
F3 -0.00197 -0.00081 -0.00173
F4 -0.00013 -0.00010 0.00049
F5 0.00005 -0.00002 0.00013
F6 -0.00665 0.00022 0.00358
F7 -0.00004 0.00153 -0.00083
F8 -0.00051 0.00047 0.00069
F9 0.00191 -0.00041 0.00746
F10 0.00070 0.00056 0.00299
F11 -0.00099 -0.00021 0.00103
F12 -0.00003 0.00001 0.00088
F13 -0.00340 0.00015 0.00312
F14 0.00022 0.00034 -0.00023
F15 0.00005 0.00015 0.00112
F16 0.00048 0.00051 0.00108
F17 0.00641 -0.00368 0.00575
F18 0.00008 -0.00143 0.00127
F19 0.00030 -0.00022 -0.00046
F20 0.00085 0.00029 0.00007
F21 0.13559 0.03820 -0.08515
F22 0.00003 -0.00008 0.00046
F23 0.00014 -0.00092 0.00065
F24 -0.00531 -0.00013 0.00078
F25 -0.00070 0.00011 -0.00218
F26 -0.00005 0.00021 0.00126
F27 0.00006 0.00024 0.00113
F28 0.00698 0.00317 -0.00069
F29 -0.00011 -0.00067 -0.00010
F30 -0.00250 -0.00324 -0.00006
F31 -0.00034 -0.00050 -0.00065
F32 0.00090 0.00302 -0.00070
F33 -0.00014 0.00056 0.00039
F34 0.00001 -0.00020 -0.00002
F35 -0.00031 -0.00028 -0.00058
F36 0.00017 -0.00015 -0.00128
F37 0.00046 -0.00035 -0.00052
F38 -0.00034 0.00041 0.00007
F39 0.00020 0.00098 -0.00089
F40 0.00029 -0.00027 0.00045
Sb1 -0.00169 -0.00051 0.00333
Ta1 -0.00104 -0.00043 -0.01063
Bi1 0.00065 -0.00049 -0.00402
Bi2 -0.00013 0.00012 -0.00284
Bi3 0.00155 0.00016 -0.00147
Bi4 -0.00227 -0.00049 0.00259
Bi5 0.00159 0.00373 0.00513
Bi6 -0.13263 -0.03921 0.07036

F21 moved by 0.00148 0.00223 -0.01476; energy -123250.363482
F1 0.00052 0.00015 -0.00020
F2 -0.00204 0.00097 0.00174
F3 0.00235 0.00100 0.00117
F4 0.00013 0.00012 -0.00023
F5 0.00012 0.00003 -0.00028
F6 0.00690 -0.00013 -0.00381
F7 0.00021 -0.00196 0.00045
F8 -0.00017 -0.00039 -0.00026
F9 -0.00216 0.00006 -0.00710
F10 -0.00058 0.00057 -0.00203
F11 0.00058 0.00055 -0.00112
F12 -0.00029 0.00011 -0.00034
F13 0.00320 -0.00062 -0.00277
F14 -0.00011 0.00002 -0.00035
F15 -0.00002 -0.00013 -0.00004
F16 -0.00033 -0.00025 -0.00021
F17 -0.00607 0.00362 -0.00618
F18 -0.00015 0.00046 -0.00119
F19 -0.00007 0.00022 0.00012
F20 0.00019 0.00013 -0.00050
F21 -0.13983 -0.03955 0.08503
F22 0.00001 -0.00028 -0.00004
F23 0.00002 0.00089 -0.00038
F24 0.00471 0.00011 -0.00080
F25 0.00042 -0.00030 0.00150
F26 0.00015 -0.00018 -0.00115
F27 -0.00010 -0.00019 -0.00017
F28 -0.00685 -0.00352 0.00020
F29 0.00020 0.00017 0.00019
F30 0.00241 0.00311 -0.00009
F31 0.00000 0.00059 0.00028
F32 -0.00084 -0.00286 0.00017
F33 0.00061 -0.00025 -0.00027
F34 -0.00046 0.00042 0.00016
F35 0.00031 0.00002 0.00000
F36 0.00016 0.00038 0.00080
F37 -0.00006 -0.00005 0.00052
F38 0.00023 -0.00025 0.00001
F39 -0.00025 -0.00165 0.00111
F40 0.00026 -0.00006 -0.00028
Sb1 0.00054 -0.00031 -0.00167
Ta1 0.00120 -0.00004 0.00975
Bi1 -0.00100 0.00097 0.00101
Bi2 -0.00024 -0.00016 0.00115
Bi3 -0.00213 -0.00006 0.00148
Bi4 0.00273 0.00115 -0.00336
Bi5 -0.00111 -0.00325 -0.00395
Bi6 0.13687 0.04052 -0.06804

F22 moved by 0.01500 0.00000 0.00000; energy -123250.364001
F1 0.01004 -0.00534 -0.00054
F2 -0.00004 0.00011 0.00008
F3 0.00019 0.00023 -0.00029
F4 -0.00132 0.00415 -0.00153
F5 -0.00168 -0.00308 0.00304
F6 0.00003 0.00015 0.00008
F7 0.00039 -0.00024 -0.00002
F8 0.00782 0.00227 0.00224
F9 -0.00008 0.00060 0.00076
F10 0.00028 0.00238 -0.00029
F11 0.00059 0.00066 -0.00018
F12 0.00518 0.00749 0.00273
F13 0.00080 -0.00050 -0.00006
F14 0.00035 0.00009 -0.00003
F15 0.00141 0.00026 0.00048
F16 -0.00007 -0.00017 0.00032
F17 0.00041 -0.00027 -0.00008
F18 0.00057 0.00049 -0.00027
F19 0.00048 0.00008 -0.00028
F20 -0.00163 -0.00065 0.00005
F21 0.00018 -0.00015 0.00003
F22 -0.03428 0.03361 -0.01441
F23 0.00029 -0.00114 0.00027
F24 -0.00062 -0.00010 0.00003
F25 -0.00009 -0.00019 -0.00036
F26 0.00313 -0.00320 -0.00030
F27 -0.00284 0.00042 0.00101
F28 -0.00004 -0.00011 -0.00023
F29 0.00001 -0.00089 -0.00293
F30 -0.00022 -0.00020 -0.00009
F31 -0.00053 0.00032 -0.00023
F32 -0.00040 0.00002 -0.00022
F33 0.00139 0.00042 0.00010
F34 0.00004 -0.00088 0.00127
F35 -0.00007 -0.00071 -0.00064
F36 0.00036 0.00015 -0.00004
F37 0.00072 -0.00030 -0.00007
F38 0.00302 -0.00301 -0.00605
F39 0.00007 -0.00103 0.00018
F40 0.00156 -0.00049 -0.00011
Sb1 -0.00207 -0.00036 0.00025
Ta1 0.00122 -0.00711 0.00011
Bi1 -0.01234 -0.00133 0.00092
Bi2 0.01779 -0.03188 0.01158
Bi3 -0.00191 0.00681 0.00227
Bi4 0.00035 0.00170 -0.00063
Bi5 0.00171 0.00101 0.00123
Bi6 -0.00004 -0.00016 0.00087

F22 moved by -0.01500 0.00000 0.00000; energy -123250.364003
F1 -0.00981 0.00585 0.00080
F2 -0.00017 0.00031 -0.00003
F3 0.00015 -0.00015 -0.00026
F4 0.00133 -0.00405 0.00175
F5 0.00188 0.00308 -0.00324
F6 0.00000 0.00001 -0.00003
F7 -0.00022 -0.00015 -0.00034
F8 -0.00831 -0.00210 -0.00172
F9 -0.00025 -0.00091 -0.00055
F10 -0.00017 -0.00127 0.00126
F11 -0.00102 -0.00033 0.00011
F12 -0.00569 -0.00756 -0.00233
F13 -0.00092 0.00001 0.00030
F14 -0.00023 0.00027 -0.00055
F15 -0.00138 -0.00024 0.00059
F16 0.00023 0.00043 0.00055
F17 0.00008 0.00007 -0.00014
F18 -0.00066 -0.00142 0.00034
F19 -0.00026 -0.00008 -0.00006
F20 0.00266 0.00108 -0.00048
F21 0.00007 -0.00019 -0.00002
F22 0.03368 -0.03218 0.01434
F23 -0.00009 0.00101 0.00003
F24 0.00006 0.00007 -0.00006
F25 -0.00021 0.00001 -0.00032
F26 -0.00293 0.00312 0.00040
F27 0.00281 -0.00039 -0.00003
F28 0.00012 -0.00029 -0.00035
F29 0.00008 0.00039 0.00304
F30 0.00018 0.00013 -0.00006
F31 0.00018 -0.00023 -0.00014
F32 0.00045 0.00012 -0.00035
F33 -0.00091 -0.00010 0.00005
F34 -0.00049 0.00110 -0.00112
F35 0.00008 0.00045 0.00008
F36 -0.00003 0.00009 -0.00044
F37 -0.00030 -0.00011 0.00007
F38 -0.00311 0.00314 0.00602
F39 -0.00014 0.00035 0.00003
F40 -0.00101 0.00014 0.00028
Sb1 0.00091 -0.00046 0.00139
Ta1 -0.00107 0.00667 -0.00101
Bi1 0.01203 0.00180 -0.00394
Bi2 -0.01744 0.03005 -0.01262
Bi3 0.00134 -0.00665 -0.00228
Bi4 0.00015 -0.00108 -0.00007
Bi5 -0.00119 -0.00048 -0.00007
Bi6 -0.00021 0.00052 0.00119

F22 moved by -0.00576 0.01385 0.00000; energy -123250.362071
F1 -0.00982 0.00180 0.00139
F2 -0.00023 0.00080 -0.00008
F3 0.00032 -0.00005 -0.00042
F4 0.00121 -0.00091 -0.00012
F5 0.00047 0.00094 -0.00191
F6 0.00027 0.00042 0.00017
F7 -0.00039 -0.00041 -0.00049
F8 -0.00147 -0.00106 0.00015
F9 0.00052 0.00148 0.00164
F10 0.00351 0.00560 0.00039
F11 0.00213 0.00157 -0.00065
F12 0.00278 0.00141 0.00116
F13 -0.00072 0.00042 0.00044
F14 -0.00049 0.00053 -0.00066
F15 -0.00080 -0.00073 0.00055
F16 -0.00056 0.00145 0.00070
F17 -0.00057 0.00094 0.00029
F18 -0.00067 0.00200 -0.00024
F19 0.00013 -0.00010 -0.00033
F20 0.00045 0.00709 0.00268
F21 0.00029 -0.00004 0.00013
F22 0.04410 -0.30056 0.10235
F23 -0.00387 0.01077 -0.00265
F24 0.00023 0.00038 -0.00024
F25 -0.00043 0.00015 -0.00070
F26 -0.00475 0.00422 0.00138
F27 -0.00003 0.00664 0.00096
F28 0.00024 -0.00025 0.00008
F29 -0.00052 -0.00077 0.00154
F30 0.00007 0.00015 -0.00080
F31 0.00021 -0.00040 -0.00073
F32 0.00016 -0.00033 -0.00011
F33 -0.00048 0.00003 0.00024
F34 -0.00156 0.00245 -0.00271
F35 -0.00033 0.00078 0.00004
F36 0.00000 -0.00001 -0.00055
F37 -0.00006 -0.00004 -0.00040
F38 -0.00379 0.00114 0.00598
F39 -0.00048 0.00037 0.00036
F40 0.00017 -0.00110 0.00013
Sb1 0.00097 -0.00079 0.00217
Ta1 -0.00975 -0.01203 -0.00353
Bi1 0.00764 0.00343 -0.00370
Bi2 -0.03399 0.27876 -0.10036
Bi3 0.00848 -0.01208 -0.00649
Bi4 0.00296 -0.00499 0.00039
Bi5 -0.00026 0.00134 0.00183
Bi6 -0.00110 -0.00053 0.00074

F22 moved by 0.00576 -0.01385 0.00000; energy -123250.362169
F1 0.00992 -0.00148 -0.00108
F2 0.00002 -0.00038 0.00013
F3 0.00002 0.00014 -0.00014
F4 -0.00104 0.00095 0.00032
F5 -0.00038 -0.00104 0.00149
F6 -0.00024 -0.00025 -0.00012
F7 0.00055 0.00002 0.00012
F8 0.00068 0.00111 0.00027
F9 -0.00085 -0.00177 -0.00142
F10 -0.00349 -0.00456 0.00062
F11 -0.00252 -0.00123 0.00056
F12 -0.00305 -0.00115 -0.00061
F13 0.00061 -0.00090 -0.00020
F14 0.00059 -0.00017 0.00007
F15 0.00082 0.00074 0.00055
F16 0.00071 -0.00118 0.00018
F17 0.00107 -0.00112 -0.00050
F18 0.00058 -0.00295 0.00032
F19 0.00010 0.00009 -0.00001
F20 0.00055 -0.00691 -0.00322
F21 -0.00004 -0.00029 -0.00012
F22 -0.04272 0.28067 -0.09334
F23 0.00403 -0.01084 0.00294
F24 -0.00080 -0.00041 0.00021
F25 0.00012 -0.00032 0.00003
F26 0.00502 -0.00428 -0.00128
F27 0.00004 -0.00627 0.00031
F28 -0.00016 -0.00015 -0.00066
F29 0.00060 0.00024 -0.00152
F30 -0.00012 -0.00022 0.00063
F31 -0.00056 0.00049 0.00035
F32 -0.00012 0.00046 -0.00046
F33 0.00093 0.00027 -0.00012
F34 0.00111 -0.00222 0.00289
F35 0.00033 -0.00102 -0.00062
F36 0.00033 0.00024 0.00005
F37 0.00049 -0.00036 0.00038
F38 0.00365 -0.00090 -0.00589
F39 0.00040 -0.00108 -0.00014
F40 0.00038 0.00076 0.00004
Sb1 -0.00211 -0.00003 -0.00049
Ta1 0.00997 0.01145 0.00269
Bi1 -0.00786 -0.00289 0.00063
Bi2 0.03239 -0.25916 0.08999
Bi3 -0.00908 0.01213 0.00656
Bi4 -0.00240 0.00557 -0.00111
Bi5 0.00079 -0.00076 -0.00059
Bi6 0.00084 0.00089 0.00131

F22 moved by -0.00148 -0.00223 0.01476; energy -123250.363498
F1 -0.00081 0.00173 -0.00205
F2 -0.00001 0.00000 0.00037
F3 0.00012 -0.00014 0.00009
F4 -0.00010 -0.00227 -0.00127
F5 0.00283 -0.00670 0.00409
F6 0.00000 0.00004 0.00019
F7 0.00055 -0.00026 0.00035
F8 0.00189 0.00067 -0.00046
F9 -0.00044 -0.00093 -0.00079
F10 -0.00217 -0.00312 -0.00059
F11 -0.00066 -0.00017 -0.00040
F12 0.00158 0.00213 -0.00033
F13 -0.00053 -0.00016 0.00007
F14 0.00060 0.00003 0.00019
F15 -0.00019 -0.00010 -0.00050
F16 0.00007 -0.00024 0.00009
F17 0.00065 -0.00025 -0.00011
F18 -0.00033 -0.00008 -0.00061
F19 0.00006 -0.00004 0.00024
F20 0.00173 0.00105 -0.00122
F21 0.00022 -0.00011 0.00026
F22 -0.01529 0.13739 -0.08375
F23 0.00191 -0.00486 0.00100
F24 -0.00113 -0.00031 0.00051
F25 0.00005 -0.00014 0.00085
F26 0.00040 -0.00045 -0.00185
F27 0.00047 0.00694 -0.00021
F28 0.00020 -0.00005 0.00040
F29 -0.00132 0.00111 0.00643
F30 -0.00015 -0.00017 0.00110
F31 -0.00021 -0.00052 0.00106
F32 0.00024 0.00030 0.00046
F33 0.00043 0.00042 0.00020
F34 0.00136 -0.00266 0.00298
F35 0.00019 0.00039 0.00043
F36 0.00028 0.00017 0.00038
F37 -0.00094 -0.00047 0.00130
F38 -0.00606 0.00457 0.00647
F39 -0.00019 0.00049 0.00025
F40 0.00004 -0.00010 -0.00018
Sb1 -0.00142 0.00015 -0.00191
Ta1 0.00293 0.00231 0.00553
Bi1 -0.00030 -0.00086 0.00117
Bi2 0.01348 -0.13428 0.06623
Bi3 0.00013 -0.00260 0.00290
Bi4 -0.00038 0.00213 -0.00170
Bi5 0.00044 -0.00036 -0.00669
Bi6 -0.00002 0.00025 -0.00097

F22 moved by 0.00148 0.00223 -0.01476; energy -123250.363489
F1 0.00128 -0.00148 0.00233
F2 -0.00020 0.00043 -0.00033
F3 0.00022 0.00021 -0.00064
F4 0.00018 0.00237 0.00152
F5 -0.00282 0.00691 -0.00451
F6 0.00003 0.00011 -0.00015
F7 -0.00039 -0.00014 -0.00072
F8 -0.00262 -0.00061 0.00087
F9 0.00012 0.00063 0.00101
F10 0.00224 0.00418 0.00154
F11 0.00026 0.00051 0.00032
F12 -0.00188 -0.00198 0.00089
F13 0.00041 -0.00032 0.00017
F14 -0.00049 0.00034 -0.00077
F15 0.00022 0.00012 0.00158
F16 0.00008 0.00049 0.00076
F17 -0.00014 0.00005 -0.00012
F18 0.00025 -0.00087 0.00069
F19 0.00017 0.00003 -0.00057
F20 -0.00071 -0.00061 0.00081
F21 0.00003 -0.00023 -0.00025
F22 0.01606 -0.14210 0.08396
F23 -0.00173 0.00480 -0.00071
F24 0.00056 0.00027 -0.00053
F25 -0.00035 -0.00004 -0.00152
F26 -0.00032 0.00050 0.00196
F27 -0.00049 -0.00683 0.00123
F28 -0.00012 -0.00034 -0.00098
F29 0.00133 -0.00157 -0.00619
F30 0.00011 0.00011 -0.00126
F31 -0.00012 0.00060 -0.00143
F32 -0.00018 -0.00016 -0.00103
F33 0.00004 -0.00012 -0.00009
F34 -0.00175 0.00282 -0.00274
F35 -0.00019 -0.00065 -0.00099
F36 0.00005 0.00006 -0.00088
F37 0.00133 0.00007 -0.00129
F38 0.00616 -0.00453 -0.00661
F39 0.00011 -0.00114 -0.00005
F40 0.00050 -0.00023 0.00035
Sb1 0.00030 -0.00098 0.00356
Ta1 -0.00278 -0.00283 -0.00637
Bi1 -0.00004 0.00133 -0.00418
Bi2 -0.01464 0.13856 -0.06758
Bi3 -0.00063 0.00267 -0.00300
Bi4 0.00090 -0.00152 0.00104
Bi5 0.00006 0.00087 0.00786
Bi6 -0.00024 0.00013 0.00304

F23 moved by 0.01500 0.00000 0.00000; energy -123250.363932
F1 0.00026 0.00504 -0.00209
F2 0.00034 -0.00003 0.00049
F3 0.00021 -0.00007 -0.00020
F4 0.00534 -0.00761 0.00146
F5 -0.00218 -0.00105 -0.00087
F6 0.00022 0.00025 0.00039
F7 -0.00021 0.00032 -0.00018
F8 0.00055 -0.00043 0.00057
F9 0.00105 0.00042 0.00013
F10 0.00096 0.00060 0.00031
F11 0.00652 0.00278 0.00001
F12 0.00041 -0.00026 0.00014
F13 -0.00165 0.00451 -0.00180
F14 0.00275 0.00252 0.00307
F15 0.00043 -0.00031 0.00051
F16 -0.00002 -0.00039 -0.00256
F17 -0.00030 0.00022 -0.00004
F18 0.00083 0.00037 -0.00019
F19 0.00118 0.00017 -0.00017
F20 0.01418 -0.00639 -0.00157
F21 0.00029 -0.00003 0.00010
F22 0.00021 -0.00436 0.00143
F23 -0.04331 0.03791 -0.01234
F24 0.00033 -0.00010 0.00005
F25 -0.00033 -0.00026 0.00015
F26 -0.00220 -0.00182 -0.00100
F27 -0.00044 -0.00363 0.00581
F28 0.00043 -0.00042 -0.00002
F29 -0.00012 -0.00043 0.00045
F30 0.00008 -0.00053 -0.00302
F31 -0.00007 -0.00045 -0.00041
F32 0.00028 -0.00012 -0.00012
F33 0.00037 0.00031 0.00019
F34 -0.00009 -0.00035 -0.00012
F35 -0.00007 -0.00399 0.00517
F36 0.00021 0.00014 -0.00021
F37 -0.00112 -0.00002 0.00047
F38 0.00082 -0.00210 0.00009
F39 -0.00083 0.00117 0.00002
F40 0.00025 -0.00031 0.00003
Sb1 -0.00133 -0.00236 -0.00144
Ta1 -0.01338 -0.00312 0.00268
Bi1 -0.00224 0.00031 -0.00158
Bi2 0.01986 -0.01623 0.00363
Bi3 0.00954 -0.00061 0.00144
Bi4 0.00178 -0.00010 0.00021
Bi5 0.00192 0.00036 0.00096
Bi6 -0.00158 0.00039 -0.00002

F23 moved by -0.01500 0.00000 0.00000; energy -123250.363929
F1 0.00019 -0.00482 0.00239
F2 -0.00055 0.00046 -0.00045
F3 0.00013 0.00015 -0.00035
F4 -0.00508 0.00741 -0.00120
F5 0.00230 0.00110 0.00067
F6 -0.00019 -0.00009 -0.00035
F7 0.00037 -0.00072 -0.00019
F8 -0.00123 0.00050 -0.00013
F9 -0.00139 -0.00072 0.00008
F10 -0.00086 0.00053 0.00066
F11 -0.00683 -0.00240 -0.00003
F12 -0.00074 0.00039 0.00040
F13 0.00158 -0.00494 0.00200
F14 -0.00272 -0.00221 -0.00374
F15 -0.00039 0.00032 0.00057
F16 0.00018 0.00066 0.00345
F17 0.00079 -0.00041 -0.00018
F18 -0.00091 -0.00134 0.00028
F19 -0.00096 -0.00018 -0.00017
F20 -0.01351 0.00707 0.00117
F21 -0.00004 -0.00030 -0.00009
F22 -0.00017 0.00404 -0.00103
F23 0.04368 -0.03709 0.01236
F24 -0.00089 0.00007 -0.00008
F25 0.00002 0.00008 -0.00082
F26 0.00233 0.00180 0.00115
F27 0.00036 0.00369 -0.00476
F28 -0.00035 0.00002 -0.00056
F29 0.00020 -0.00007 -0.00037
F30 -0.00013 0.00046 0.00284
F31 -0.00027 0.00054 0.00004
F32 -0.00024 0.00026 -0.00045
F33 0.00010 0.00000 -0.00006
F34 -0.00036 0.00058 0.00025
F35 0.00010 0.00372 -0.00584
F36 0.00012 0.00010 -0.00028
F37 0.00154 -0.00038 -0.00047
F38 -0.00088 0.00216 0.00001
F39 0.00076 -0.00185 0.00019
F40 0.00029 -0.00002 0.00014
Sb1 0.00016 0.00154 0.00311
Ta1 0.01361 0.00266 -0.00357
Bi1 0.00187 0.00018 -0.00145
Bi2 -0.02044 0.01586 -0.00521
Bi3 -0.01008 0.00023 -0.00129
Bi4 -0.00127 0.00071 -0.00089
Bi5 -0.00139 0.00017 0.00019
Bi6 0.00133 -0.00002 0.00208

F23 moved by -0.00576 0.01385 0.00000; energy -123250.362819
F1 0.01821 0.00776 -0.00744
F2 -0.00062 -0.00145 -0.00023
F3 0.00013 0.00067 -0.00046
F4 -0.00960 0.00672 -0.00099
F5 -0.00006 0.01468 0.00556
F6 -0.00024 -0.00059 -0.00102
F7 0.00117 0.00050 0.00030
F8 -0.00171 0.00188 -0.00033
F9 -0.00148 -0.00225 -0.00011
F10 -0.00082 0.00074 0.00200
F11 -0.00249 -0.00281 0.00159
F12 -0.00025 0.00260 0.00067
F13 0.00538 0.00552 -0.00315
F14 0.00068 -0.00167 0.00041
F15 0.00108 0.00255 0.00177
F16 0.00005 -0.00131 0.00284
F17 0.00107 -0.00137 0.00001
F18 0.00008 -0.00508 0.00108
F19 -0.00059 0.00007 0.00027
F20 -0.02381 0.00535 0.00388
F21 0.00068 -0.00036 -0.00084
F22 -0.00105 0.01184 -0.00333
F23 0.05074 -0.18657 0.04906
F24 -0.00150 0.00015 -0.00082
F25 0.00013 0.00040 -0.00243
F26 0.00056 0.01610 0.00738
F27 -0.00315 0.00513 -0.01157
F28 -0.00093 0.00067 -0.00094
F29 0.00018 0.00024 -0.00152
F30 -0.00008 -0.00126 0.00228
F31 -0.00079 0.00074 0.00060
F32 -0.00028 0.00047 -0.00140
F33 0.00081 -0.00037 -0.00139
F34 -0.00098 0.00086 0.00079
F35 -0.00406 0.00447 -0.01272
F36 0.00023 0.00026 -0.00021
F37 0.00147 -0.00115 -0.00006
F38 -0.00549 0.01184 -0.00152
F39 0.00156 -0.00354 -0.00071
F40 0.00149 0.00244 0.00000
Sb1 -0.00171 0.00253 -0.00071
Ta1 0.01420 0.00615 -0.00772
Bi1 -0.01074 -0.00548 0.00142
Bi2 -0.02437 0.03746 -0.00713
Bi3 -0.00231 0.05835 -0.01960
Bi4 -0.00114 0.00390 0.00022
Bi5 -0.00141 0.00222 0.00194
Bi6 0.00194 -0.00013 0.00431

F23 moved by 0.00576 -0.01385 0.00000; energy -123250.362820
F1 -0.01794 -0.00745 0.00777
F2 0.00041 0.00184 0.00029
F3 0.00021 -0.00059 -0.00009
F4 0.00991 -0.00676 0.00123
F5 0.00013 -0.01508 -0.00608
F6 0.00027 0.00075 0.00107
F7 -0.00102 -0.00087 -0.00067
F8 0.00104 -0.00180 0.00077
F9 0.00115 0.00194 0.00032
F10 0.00091 0.00038 -0.00104
F11 0.00193 0.00310 -0.00166
F12 -0.00008 -0.00251 -0.00012
F13 -0.00532 -0.00611 0.00336
F14 -0.00051 0.00208 -0.00090
F15 -0.00103 -0.00254 -0.00069
F16 0.00011 0.00153 -0.00205
F17 -0.00059 0.00117 -0.00023
F18 -0.00015 0.00414 -0.00101
F19 0.00083 -0.00007 -0.00060
F20 0.02431 -0.00483 -0.00423
F21 -0.00044 0.00002 0.00085
F22 0.00108 -0.01216 0.00374
F23 -0.05200 0.18597 -0.04830
F24 0.00096 -0.00018 0.00078
F25 -0.00043 -0.00058 0.00175
F26 -0.00035 -0.01569 -0.00689
F27 0.00313 -0.00491 0.01283
F28 0.00101 -0.00107 0.00034
F29 -0.00010 -0.00075 0.00160
F30 0.00003 0.00124 -0.00237
F31 0.00046 -0.00064 -0.00098
F32 0.00032 -0.00033 0.00085
F33 -0.00034 0.00069 0.00153
F34 0.00052 -0.00065 -0.00065
F35 0.00403 -0.00488 0.01187
F36 0.00010 -0.00002 -0.00027
F37 -0.00106 0.00075 0.00007
F38 0.00541 -0.01179 0.00162
F39 -0.00163 0.00287 0.00092
F40 -0.00093 -0.00278 0.00018
Sb1 0.00056 -0.00340 0.00229
Ta1 -0.01384 -0.00651 0.00676
Bi1 0.01033 0.00589 -0.00445
Bi2 0.02699 -0.04611 0.00803
Bi3 0.00034 -0.04896 0.01641
Bi4 0.00169 -0.00324 -0.00086
Bi5 0.00193 -0.00172 -0.00085
Bi6 -0.00219 0.00052 -0.00224

F23 moved by -0.00148 -0.00223 0.01476; energy -123250.363762
F1 -0.01009 -0.00736 0.00420
F2 0.00037 0.00043 0.00052
F3 0.00022 -0.00013 0.00006
F4 0.00191 -0.00009 -0.00198
F5 -0.00025 0.00159 -0.00299
F6 0.00012 0.00037 0.00088
F7 -0.00022 -0.00030 -0.00019
F8 0.00026 -0.00048 0.00036
F9 -0.00001 0.00020 -0.00085
F10 0.00009 0.00053 -0.00033
F11 0.00195 0.00165 -0.00105
F12 -0.00040 -0.00044 -0.00030
F13 -0.00263 -0.00671 0.00095
F14 0.00159 0.00173 0.00042
F15 -0.00065 -0.00101 -0.00059
F16 -0.00141 0.00245 0.00601
F17 0.00016 0.00056 0.00051
F18 -0.00041 0.00134 -0.00057
F19 0.00047 0.00008 -0.00021
F20 0.00647 0.00070 -0.00340
F21 -0.00022 -0.00020 0.00061
F22 0.00028 -0.00434 0.00099
F23 -0.01331 0.07035 -0.05788
F24 -0.00092 -0.00029 0.00131
F25 -0.00032 -0.00035 0.00114
F26 0.00005 0.00212 -0.00324
F27 0.00550 -0.00902 0.01119
F28 0.00062 -0.00055 0.00023
F29 -0.00009 -0.00057 0.00117
F30 -0.00170 0.00216 0.00530
F31 -0.00003 0.00038 -0.00006
F32 -0.00040 -0.00020 0.00115
F33 -0.00010 0.00035 0.00105
F34 -0.00010 0.00042 0.00026
F35 0.00500 -0.00830 0.00931
F36 0.00026 0.00021 0.00027
F37 0.00022 0.00035 0.00040
F38 0.00225 -0.00515 0.00038
F39 -0.00018 -0.00113 0.00184
F40 -0.00019 -0.00122 0.00025
Sb1 -0.00154 -0.00229 -0.00025
Ta1 -0.00358 -0.00282 0.00477
Bi1 0.00591 0.00254 -0.00281
Bi2 0.00635 -0.01121 0.01333
Bi3 -0.00204 -0.02436 0.02166
Bi4 0.00092 -0.00172 -0.00633
Bi5 0.00093 -0.00097 -0.00539
Bi6 -0.00092 0.00060 -0.00214

F23 moved by 0.00148 0.00223 -0.01476; energy -123250.363758
F1 0.01039 0.00750 -0.00390
F2 -0.00058 -0.00002 -0.00047
F3 0.00012 0.00021 -0.00062
F4 -0.00189 0.00017 0.00219
F5 0.00038 -0.00152 0.00278
F6 -0.00009 -0.00021 -0.00084
F7 0.00038 -0.00009 -0.00017
F8 -0.00095 0.00055 0.00006
F9 -0.00031 -0.00051 0.00107
F10 0.00001 0.00060 0.00127
F11 -0.00239 -0.00133 0.00096
F12 0.00009 0.00054 0.00085
F13 0.00263 0.00635 -0.00071
F14 -0.00148 -0.00137 -0.00098
F15 0.00067 0.00103 0.00167
F16 0.00150 -0.00214 -0.00500
F17 0.00034 -0.00075 -0.00074
F18 0.00033 -0.00228 0.00064
F19 -0.00024 -0.00008 -0.00012
F20 -0.00542 -0.00034 0.00301
F21 0.00047 -0.00013 -0.00060
F22 -0.00024 0.00404 -0.00060
F23 0.01356 -0.07099 0.05814
F24 0.00034 0.00026 -0.00133
F25 0.00002 0.00017 -0.00182
F26 0.00007 -0.00214 0.00342
F27 -0.00530 0.00883 -0.00979
F28 -0.00054 0.00015 -0.00081
F29 0.00017 0.00007 -0.00109
F30 0.00172 -0.00227 -0.00560
F31 -0.00031 -0.00030 -0.00031
F32 0.00045 0.00034 -0.00172
F33 0.00056 -0.00005 -0.00093
F34 -0.00035 -0.00019 -0.00013
F35 -0.00521 0.00829 -0.01030
F36 0.00006 0.00003 -0.00076
F37 0.00018 -0.00076 -0.00038
F38 -0.00232 0.00526 -0.00028
F39 0.00011 0.00045 -0.00164
F40 0.00073 0.00088 -0.00008
Sb1 0.00039 0.00147 0.00187
Ta1 0.00375 0.00239 -0.00564
Bi1 -0.00620 -0.00207 -0.00020
Bi2 -0.00648 0.01048 -0.01493
Bi3 0.00117 0.02578 -0.02181
Bi4 -0.00041 0.00231 0.00567
Bi5 -0.00039 0.00153 0.00652
Bi6 0.00068 -0.00024 0.00420

F24 moved by 0.01500 0.00000 0.00000; energy -123250.362822
F1 -0.00102 -0.00093 -0.00013
F2 -0.00059 0.01853 -0.00668
F3 0.00988 -0.00615 -0.00138
F4 0.00055 0.00014 0.00005
F5 -0.00044 -0.00057 -0.00110
F6 0.01426 0.00602 0.00638
F7 0.00220 -0.00078 -0.00063
F8 0.00007 0.00154 0.00069
F9 0.00012 0.00010 -0.00197
F10 -0.00214 -0.00027 0.00229
F11 0.00041 -0.00013 0.00060
F12 0.00012 0.00036 -0.00082
F13 0.00086 -0.00065 0.00083
F14 -0.00070 0.00076 -0.00174
F15 0.00020 0.00015 0.00070
F16 0.00610 -0.00161 -0.01111
F17 0.01310 -0.00086 -0.00168
F18 -0.00144 0.00058 0.00001
F19 0.00223 0.00224 -0.00038
F20 -0.00275 0.00053 -0.00106
F21 0.01129 0.00351 -0.00342
F22 -0.00032 0.00024 -0.00062
F23 0.00069 -0.00108 -0.00061
F24 -0.19097 -0.02332 0.04654
F25 0.01408 0.00581 0.00624
F26 0.00038 0.00052 -0.00197
F27 0.00116 -0.00052 -0.00015
F28 0.00590 -0.00127 -0.01216
F29 -0.00121 -0.00211 0.00001
F30 0.00060 -0.00074 0.00121
F31 -0.00246 -0.00125 0.00051
F32 0.00227 0.00110 0.00035
F33 -0.00173 0.00019 0.00069
F34 0.00248 0.00655 -0.00256
F35 -0.00143 -0.00068 0.00210
F36 0.00192 0.00200 0.00096
F37 -0.00444 -0.00159 0.00108
F38 -0.00159 0.00034 0.00012
F39 0.01437 -0.02197 0.00446
F40 0.00071 -0.00084 0.00052
Sb1 -0.00072 -0.01245 0.00354
Ta1 0.00309 -0.00089 0.00189
Bi1 0.00257 -0.00044 -0.00328
Bi2 -0.00115 0.00193 0.00224
Bi3 0.00389 -0.00017 0.00079
Bi4 0.05021 0.02239 -0.01881
Bi5 0.00108 0.01331 -0.00590
Bi6 0.04850 -0.00767 -0.00665

F24 moved by -0.01500 0.00000 0.00000; energy -123250.362826
F1 0.00146 0.00121 0.00040
F2 0.00046 -0.01825 0.00677
F3 -0.00970 0.00649 0.00079
F4 -0.00054 -0.00012 0.00021
F5 0.00061 0.00059 0.00095
F6 -0.01459 -0.00613 -0.00674
F7 -0.00203 0.00041 0.00027
F8 -0.00074 -0.00147 -0.00026
F9 -0.00045 -0.00040 0.00221
F10 0.00230 0.00140 -0.00121
F11 -0.00080 0.00047 -0.00069
F12 -0.00044 -0.00026 0.00137
F13 -0.00099 0.00015 -0.00058
F14 0.00082 -0.00038 0.00117
F15 -0.00017 -0.00013 0.00038
F16 -0.00605 0.00178 0.01168
F17 -0.01270 0.00065 0.00148
F18 0.00137 -0.00154 0.00007
F19 -0.00201 -0.00223 0.00005
F20 0.00379 -0.00012 0.00064
F21 -0.01099 -0.00384 0.00342
F22 0.00036 -0.00060 0.00104
F23 -0.00053 0.00108 0.00087
F24 0.19124 0.02170 -0.04632
F25 -0.01406 -0.00575 -0.00654
F26 -0.00029 -0.00049 0.00208
F27 -0.00120 0.00057 0.00108
F28 -0.00568 0.00095 0.01189
F29 0.00129 0.00159 0.00006
F30 -0.00065 0.00066 -0.00135
F31 0.00213 0.00121 -0.00090
F32 -0.00222 -0.00097 -0.00091
F33 0.00223 0.00020 -0.00047
F34 -0.00308 -0.00621 0.00266
F35 0.00139 0.00041 -0.00276
F36 -0.00159 -0.00175 -0.00146
F37 0.00486 0.00121 -0.00108
F38 0.00149 -0.00020 -0.00003
F39 -0.01412 0.02082 -0.00418
F40 -0.00017 0.00053 -0.00035
Sb1 -0.00045 0.01152 -0.00190
Ta1 -0.00297 0.00042 -0.00288
Bi1 -0.00294 0.00089 0.00020
Bi2 0.00079 -0.00196 -0.00390
Bi3 -0.00443 0.00031 -0.00075
Bi4 -0.04108 -0.01940 0.01508
Bi5 -0.00055 -0.01261 0.00699
Bi6 -0.05824 0.00751 0.01145

F24 moved by -0.00576 0.01385 0.00000; energy -123250.363912
F1 -0.00037 0.00038 0.00060
F2 0.00390 0.00242 -0.00211
F3 -0.00877 0.00189 0.00106
F4 -0.00009 0.00002 0.00020
F5 0.00016 0.00027 0.00035
F6 0.00007 -0.00247 -0.00073
F7 -0.00066 0.00052 0.00012
F8 0.00026 -0.00010 0.00016
F9 -0.00014 -0.00062 0.00015
F10 -0.00034 0.00052 -0.00306
F11 -0.00058 0.00012 -0.00016
F12 -0.00033 0.00000 0.00055
F13 -0.00055 -0.00029 -0.00002
F14 0.00013 0.00037 -0.00020
F15 0.00000 0.00000 0.00038
F16 -0.00324 -0.00136 0.00532
F17 -0.00182 -0.00006 -0.00012
F18 0.00060 -0.00173 0.00046
F19 0.00007 0.00003 -0.00022
F20 0.00190 0.00002 -0.00025
F21 -0.00373 -0.00158 0.00124
F22 0.00007 0.00002 0.00030
F23 -0.00024 0.00053 0.00017
F24 0.05270 -0.02786 -0.01317
F25 -0.00095 -0.00263 -0.00122
F26 -0.00001 -0.00021 0.00050
F27 -0.00034 0.00028 0.00069
F28 -0.00293 -0.00191 0.00467
F29 0.00007 0.00113 -0.00014
F30 -0.00033 0.00099 -0.00022
F31 -0.00004 0.00681 0.00110
F32 -0.00050 0.00060 -0.00051
F33 0.00152 0.00428 0.00400
F34 0.00422 0.00024 -0.00151
F35 -0.00048 -0.00040 -0.00341
F36 -0.00024 0.00048 -0.00025
F37 0.00038 0.00079 -0.00013
F38 0.00045 -0.00032 0.00013
F39 -0.01136 0.01001 -0.00133
F40 -0.00005 0.00097 0.00000
Sb1 0.00017 -0.00267 0.00082
Ta1 -0.00033 0.00158 0.00061
Bi1 -0.00160 -0.00084 -0.00328
Bi2 0.00054 -0.00125 -0.00188
Bi3 -0.00121 0.00139 0.00048
Bi4 -0.00223 0.00838 0.00046
Bi5 0.00228 -0.01100 0.00336
Bi6 -0.02586 0.01214 0.00603

F24 moved by 0.00576 -0.01385 0.00000; energy -123250.363908
F1 0.00086 -0.00009 -0.00034
F2 -0.00416 -0.00206 0.00220
F3 0.00881 -0.00167 -0.00161
F4 0.00009 0.00000 0.00006
F5 0.00001 -0.00026 -0.00050
F6 0.00002 0.00261 0.00073
F7 0.00081 -0.00091 -0.00048
F8 -0.00095 0.00017 0.00027
F9 -0.00018 0.00032 0.00007
F10 0.00045 0.00061 0.00400
F11 0.00017 0.00021 0.00008
F12 0.00001 0.00011 -0.00001
F13 0.00042 -0.00020 0.00026
F14 -0.00002 -0.00001 -0.00038
F15 0.00003 0.00001 0.00070
F16 0.00338 0.00164 -0.00454
F17 0.00222 -0.00013 -0.00008
F18 -0.00068 0.00078 -0.00038
F19 0.00016 -0.00004 -0.00011
F20 -0.00087 0.00040 -0.00017
F21 0.00401 0.00127 -0.00125
F22 -0.00003 -0.00038 0.00012
F23 0.00040 -0.00056 0.00010
F24 -0.05251 0.02846 0.01284
F25 0.00059 0.00246 0.00058
F26 0.00011 0.00024 -0.00038
F27 0.00030 -0.00022 0.00026
F28 0.00303 0.00149 -0.00516
F29 0.00002 -0.00164 0.00020
F30 0.00028 -0.00105 0.00007
F31 -0.00030 -0.00656 -0.00141
F32 0.00056 -0.00046 -0.00006
F33 -0.00108 -0.00409 -0.00399
F34 -0.00464 0.00004 0.00161
F35 0.00049 0.00015 0.00286
F36 0.00056 -0.00024 -0.00024
F37 0.00001 -0.00119 0.00014
F38 -0.00055 0.00047 -0.00005
F39 0.01168 -0.01095 0.00156
F40 0.00059 -0.00131 0.00017
Sb1 -0.00129 0.00183 0.00083
Ta1 0.00049 -0.00202 -0.00151
Bi1 0.00128 0.00128 0.00027
Bi2 -0.00091 0.00121 0.00019
Bi3 0.00065 -0.00129 -0.00048
Bi4 0.00228 -0.00797 -0.00098
Bi5 -0.00177 0.01158 -0.00220
Bi6 0.02532 -0.01215 -0.00385

F24 moved by -0.00148 -0.00223 0.01476; energy -123250.363776
F1 0.00017 0.00063 0.00063
F2 -0.00242 -0.01163 0.00380
F3 -0.00048 0.00174 -0.00244
F4 -0.00013 0.00000 0.00043
F5 0.00033 0.00027 0.00079
F6 0.00173 0.00047 -0.00307
F7 -0.00062 0.00011 -0.00010
F8 -0.00041 -0.00040 0.00021
F9 -0.00046 0.00033 0.00296
F10 0.00354 -0.00018 0.00779
F11 -0.00005 0.00030 0.00005
F12 -0.00017 -0.00085 0.00153
F13 0.00021 0.00003 0.00028
F14 0.00036 -0.00020 0.00070
F15 0.00002 0.00009 0.00090
F16 -0.00904 0.00137 0.00940
F17 -0.00551 0.00013 0.00029
F18 0.00055 -0.00052 0.00050
F19 -0.00081 -0.00100 0.00004
F20 0.00005 -0.00023 0.00149
F21 -0.00370 -0.00155 0.00070
F22 0.00011 -0.00050 0.00082
F23 0.00010 -0.00076 0.00145
F24 0.06723 0.01317 -0.05640
F25 0.00169 0.00089 -0.00342
F26 -0.00012 -0.00022 0.00156
F27 -0.00057 0.00041 0.00099
F28 -0.01021 0.00152 0.01020
F29 0.00038 0.00011 -0.00068
F30 -0.00013 0.00027 -0.00050
F31 0.00048 0.00222 -0.00100
F32 -0.00049 -0.00044 -0.00094
F33 0.00111 0.00253 0.00102
F34 -0.00454 -0.00407 0.00057
F35 0.00289 -0.00077 0.00555
F36 -0.00048 -0.00096 -0.00147
F37 0.00211 0.00007 -0.00062
F38 0.00063 0.00031 0.00065
F39 -0.00190 0.00542 -0.00305
F40 0.00014 0.00021 0.00001
Sb1 -0.00103 0.00660 -0.00030
Ta1 -0.00209 -0.00030 -0.00964
Bi1 -0.00136 -0.00091 -0.00237
Bi2 0.00045 -0.00059 -0.00396
Bi3 -0.00271 -0.00023 -0.00608
Bi4 -0.01957 -0.01136 0.02006
Bi5 -0.00074 -0.00324 0.00502
Bi6 -0.01436 0.00161 0.01566

F24 moved by 0.00148 0.00223 -0.01476; energy -123250.363775
F1 0.00029 -0.00034 -0.00037
F2 0.00214 0.01183 -0.00371
F3 0.00088 -0.00162 0.00183
F4 0.00014 0.00002 -0.00017
F5 -0.00016 -0.00026 -0.00094
F6 -0.00163 -0.00032 0.00304
F7 0.00078 -0.00051 -0.00027
F8 -0.00028 0.00049 0.00023
F9 0.00013 -0.00064 -0.00275
F10 -0.00351 0.00136 -0.00699
F11 -0.00037 0.00002 -0.00012
F12 -0.00015 0.00096 -0.00099
F13 -0.00033 -0.00052 -0.00004
F14 -0.00025 0.00056 -0.00129
F15 0.00001 -0.00007 0.00018
F16 0.00949 -0.00121 -0.00893
F17 0.00596 -0.00033 -0.00049
F18 -0.00063 -0.00045 -0.00041
F19 0.00103 0.00098 -0.00038
F20 0.00098 0.00065 -0.00192
F21 0.00401 0.00124 -0.00073
F22 -0.00007 0.00014 -0.00040
F23 0.00007 0.00072 -0.00118
F24 -0.06833 -0.01336 0.05635
F25 -0.00205 -0.00108 0.00282
F26 0.00022 0.00026 -0.00145
F27 0.00053 -0.00035 -0.00004
F28 0.00998 -0.00179 -0.01034
F29 -0.00030 -0.00062 0.00076
F30 0.00009 -0.00034 0.00033
F31 -0.00082 -0.00217 0.00062
F32 0.00054 0.00058 0.00038
F33 -0.00064 -0.00222 -0.00087
F34 0.00414 0.00444 -0.00043
F35 -0.00281 0.00045 -0.00596
F36 0.00081 0.00119 0.00097
F37 -0.00168 -0.00047 0.00062
F38 -0.00073 -0.00016 -0.00057
F39 0.00177 -0.00610 0.00329
F40 0.00041 -0.00054 0.00016
Sb1 -0.00014 -0.00739 0.00197
Ta1 0.00228 -0.00012 0.00875
Bi1 0.00103 0.00137 -0.00069
Bi2 -0.00082 0.00056 0.00227
Bi3 0.00213 0.00032 0.00610
Bi4 0.02138 0.01221 -0.02090
Bi5 0.00128 0.00378 -0.00386
Bi6 0.01336 -0.00129 -0.01350

F25 moved by 0.01500 0.00000 0.00000; energy -123250.363957
F1 0.00042 0.00019 0.00014
F2 0.00028 0.00127 -0.00029
F3 0.00149 -0.00019 -0.00037
F4 -0.00006 -0.00004 0.00011
F5 0.00017 0.00000 -0.00004
F6 0.00129 0.00013 -0.00015
F7 0.00297 0.00224 0.00151
F8 -0.00057 0.00006 0.00026
F9 -0.00007 -0.00001 0.00042
F10 0.00042 0.00069 0.00116
F11 0.00023 0.00020 -0.00022
F12 -0.00003 -0.00003 0.00034
F13 -0.00034 -0.00089 0.00160
F14 0.00026 0.00072 -0.00001
F15 -0.00001 0.00007 0.00069
F16 -0.00111 0.00008 0.00016
F17 0.00118 -0.00190 -0.00931
F18 -0.00003 -0.00046 0.00011
F19 -0.00033 0.00104 0.00022
F20 0.00091 0.00026 -0.00040
F21 0.00594 -0.00221 -0.00029
F22 0.00008 -0.00046 0.00038
F23 -0.00009 0.00022 -0.00002
F24 0.01361 0.00492 0.00396
F25 -0.03997 -0.01296 -0.04674
F26 -0.00015 0.00004 0.00014
F27 -0.00009 -0.00014 0.00032
F28 0.00114 0.00006 -0.00021
F29 0.00031 -0.00054 0.00033
F30 -0.00015 -0.00062 -0.00048
F31 0.00302 -0.00415 -0.00004
F32 -0.00032 -0.00046 -0.00038
F33 0.00034 0.00040 0.00020
F34 -0.00235 -0.00037 0.00395
F35 0.00093 0.00271 -0.00360
F36 0.00116 0.00241 -0.00039
F37 0.00187 0.00010 -0.00035
F38 -0.00003 -0.00040 -0.00115
F39 -0.00207 -0.00146 -0.00004
F40 0.00035 0.00010 0.00000
Sb1 -0.00272 -0.00645 -0.00071
Ta1 -0.00116 -0.00052 -0.00122
Bi1 -0.00021 -0.00042 -0.00166
Bi2 -0.00019 0.00034 -0.00081
Bi3 0.00206 0.00099 0.00117
Bi4 0.02475 0.01196 0.04723
Bi5 -0.00046 0.00388 0.00060
Bi6 -0.01256 -0.00050 0.00390

F25 moved by -0.01500 0.00000 0.00000; energy -123250.363966
F1 0.00006 0.00010 0.00012
F2 -0.00049 -0.00087 0.00034
F3 -0.00116 0.00028 -0.00019
F4 0.00006 0.00006 0.00015
F5 0.00001 0.00001 -0.00010
F6 -0.00128 0.00002 0.00018
F7 -0.00271 -0.00258 -0.00181
F8 -0.00012 0.00002 0.00018
F9 -0.00026 -0.00029 -0.00020
F10 -0.00031 0.00044 -0.00020
F11 -0.00065 0.00013 0.00014
F12 -0.00029 0.00014 0.00020
F13 0.00021 0.00039 -0.00134
F14 -0.00015 -0.00036 -0.00057
F15 0.00004 -0.00005 0.00040
F16 0.00129 0.00020 0.00071
F17 -0.00063 0.00168 0.00890
F18 -0.00005 -0.00050 -0.00003
F19 0.00055 -0.00105 -0.00056
F20 0.00012 0.00016 -0.00003
F21 -0.00557 0.00179 0.00030
F22 -0.00004 0.00009 0.00004
F23 0.00026 -0.00024 0.00030
F24 -0.01454 -0.00513 -0.00418
F25 0.03875 0.01260 0.04495
F26 0.00024 -0.00001 -0.00003
F27 0.00005 0.00019 0.00063
F28 -0.00105 -0.00045 -0.00035
F29 -0.00023 0.00004 -0.00026
F30 0.00010 0.00056 0.00032
F31 -0.00354 0.00441 -0.00034
F32 0.00036 0.00060 -0.00019
F33 0.00013 -0.00010 -0.00008
F34 0.00193 0.00066 -0.00384
F35 -0.00093 -0.00302 0.00306
F36 -0.00083 -0.00215 -0.00012
F37 -0.00146 -0.00050 0.00035
F38 -0.00007 0.00055 0.00124
F39 0.00199 0.00086 0.00028
F40 0.00020 -0.00044 0.00018
Sb1 0.00156 0.00562 0.00235
Ta1 0.00134 0.00008 0.00035
Bi1 -0.00012 0.00090 -0.00136
Bi2 -0.00019 -0.00038 -0.00088
Bi3 -0.00260 -0.00090 -0.00118
Bi4 -0.02329 -0.01103 -0.04655
Bi5 0.00098 -0.00341 0.00060
Bi6 0.01235 0.00086 -0.00184

F25 moved by -0.00576 0.01385 0.00000; energy -123250.363955
F1 0.00026 0.00017 0.00020
F2 -0.00045 0.00185 -0.00033
F3 -0.00020 -0.00046 -0.00039
F4 -0.00011 0.00013 0.00021
F5 0.00007 0.00011 0.00000
F6 -0.00033 0.00024 0.00028
F7 0.00120 -0.00024 0.00017
F8 -0.00014 0.00021 0.00013
F9 -0.00019 -0.00004 0.00010
F10 -0.00013 0.00039 0.00026
F11 -0.00052 0.00012 0.00014
F12 -0.00017 -0.00006 0.00028
F13 -0.00056 -0.00039 -0.00125
F14 0.00047 0.00056 -0.00001
F15 0.00008 0.00001 0.00070
F16 0.00053 -0.00097 0.00022
F17 0.00044 -0.00216 0.00396
F18 -0.00006 -0.00031 0.00006
F19 0.00129 0.00355 0.00153
F20 0.00070 0.00012 -0.00035
F21 -0.00457 0.00104 0.00012
F22 -0.00009 0.00012 0.00012
F23 -0.00001 0.00033 0.00000
F24 -0.00032 -0.00226 -0.00016
F25 0.00319 -0.04237 -0.04822
F26 0.00015 -0.00016 0.00015
F27 -0.00004 0.00030 0.00088
F28 -0.00043 -0.00055 -0.00068
F29 -0.00039 0.00098 -0.00017
F30 -0.00020 0.00110 0.00001
F31 -0.00474 0.00501 -0.00051
F32 -0.00069 0.00121 -0.00039
F33 0.00042 0.00035 0.00018
F34 -0.00203 0.00009 -0.00894
F35 0.00224 0.00171 -0.00350
F36 0.00189 0.00192 -0.00040
F37 0.00099 0.00057 -0.00031
F38 -0.00049 -0.00040 0.00139
F39 -0.00096 0.01465 0.00408
F40 0.00038 -0.00037 0.00012
Sb1 -0.00531 -0.00465 -0.00068
Ta1 0.00051 -0.00004 -0.00040
Bi1 -0.00075 -0.00007 -0.00167
Bi2 0.00003 -0.00104 -0.00132
Bi3 -0.00023 0.00261 0.00095
Bi4 0.00155 0.02785 0.04877
Bi5 0.00438 -0.01165 0.00350
Bi6 0.00335 0.00086 0.00115

F25 moved by 0.00576 -0.01385 0.00000; energy -123250.363960
F1 0.00022 0.00012 0.00006
F2 0.00024 -0.00142 0.00037
F3 0.00054 0.00054 -0.00017
F4 0.00011 -0.00011 0.00005
F5 0.00010 -0.00010 -0.00014
F6 0.00037 -0.00007 -0.00024
F7 -0.00104 -0.00016 -0.00055
F8 -0.00055 -0.00013 0.00030
F9 -0.00013 -0.00026 0.00012
F10 0.00023 0.00074 0.00070
F11 0.00010 0.00021 -0.00022
F12 -0.00015 0.00017 0.00026
F13 0.00045 -0.00010 0.00151
F14 -0.00036 -0.00020 -0.00057
F15 -0.00004 0.00000 0.00039
F16 -0.00036 0.00126 0.00065
F17 0.00010 0.00201 -0.00421
F18 -0.00003 -0.00065 0.00002
F19 -0.00105 -0.00345 -0.00181
F20 0.00033 0.00030 -0.00007
F21 0.00493 -0.00141 -0.00011
F22 0.00014 -0.00048 0.00030
F23 0.00017 -0.00035 0.00027
F24 -0.00017 0.00225 0.00016
F25 -0.00342 0.04137 0.04649
F26 -0.00005 0.00019 -0.00004
F27 0.00000 -0.00025 0.00007
F28 0.00052 0.00016 0.00011
F29 0.00047 -0.00150 0.00022
F30 0.00016 -0.00115 -0.00015
F31 0.00418 -0.00477 0.00013
F32 0.00075 -0.00107 -0.00018
F33 0.00005 -0.00004 -0.00007
F34 0.00154 0.00018 0.00889
F35 -0.00228 -0.00199 0.00296
F36 -0.00154 -0.00167 -0.00011
F37 -0.00061 -0.00097 0.00032
F38 0.00039 0.00054 -0.00129
F39 0.00087 -0.01575 -0.00406
F40 0.00016 0.00003 0.00005
Sb1 0.00416 0.00381 0.00233
Ta1 -0.00033 -0.00041 -0.00048
Bi1 0.00042 0.00055 -0.00136
Bi2 -0.00041 0.00100 -0.00037
Bi3 -0.00035 -0.00249 -0.00096
Bi4 -0.00113 -0.02623 -0.04816
Bi5 -0.00389 0.01221 -0.00235
Bi6 -0.00365 -0.00052 0.00095

F25 moved by -0.00148 -0.00223 0.01476; energy -123250.362261
F1 0.00024 -0.00001 0.00053
F2 -0.00014 0.00098 -0.00085
F3 -0.00016 0.00016 -0.00134
F4 -0.00021 0.00008 0.00065
F5 0.00005 0.00000 0.00038
F6 -0.00036 0.00036 -0.00096
F7 0.00224 0.00170 -0.00049
F8 -0.00092 -0.00019 0.00080
F9 -0.00014 0.00018 0.00106
F10 0.00067 0.00102 0.00226
F11 -0.00088 -0.00007 0.00103
F12 0.00003 -0.00030 0.00079
F13 0.00156 -0.00250 0.00608
F14 0.00016 0.00032 -0.00013
F15 0.00021 0.00032 0.00175
F16 0.00108 0.00165 0.00047
F17 -0.00174 0.00273 0.00572
F18 -0.00011 -0.00066 0.00049
F19 0.00111 0.00276 -0.00044
F20 -0.00163 -0.00013 0.00114
F21 0.00117 0.00013 -0.00165
F22 0.00001 -0.00058 0.00132
F23 0.00060 -0.00214 0.00141
F24 0.00371 0.00120 -0.00281
F25 -0.03747 -0.05738 -0.27974
F26 0.00022 0.00025 0.00300
F27 0.00010 0.00026 0.00161
F28 -0.00018 -0.00022 -0.00132
F29 0.00039 -0.00047 -0.00094
F30 0.00005 -0.00022 -0.00108
F31 -0.00028 0.00114 -0.00188
F32 0.00026 -0.00016 -0.00131
F33 0.00020 0.00012 0.00020
F34 0.00291 -0.00045 0.00572
F35 -0.00424 -0.00643 0.00479
F36 -0.00059 -0.00101 -0.00236
F37 0.00089 0.00006 -0.00085
F38 -0.00253 0.00075 0.00554
F39 -0.00043 0.00385 -0.00266
F40 0.00030 -0.00079 0.00066
Sb1 -0.00377 -0.00515 0.00560
Ta1 0.00104 -0.00006 -0.00540
Bi1 0.00026 0.00085 -0.00442
Bi2 -0.00023 0.00100 -0.00459
Bi3 0.00336 0.00542 -0.01759
Bi4 0.03521 0.05417 0.26468
Bi5 -0.00033 -0.00157 0.00726
Bi6 -0.00149 -0.00107 0.00789

F25 moved by 0.00148 0.00223 -0.01476; energy -123250.362184
F1 0.00023 0.00030 -0.00027
F2 -0.00007 -0.00058 0.00090
F3 0.00050 -0.00007 0.00080
F4 0.00022 -0.00005 -0.00040
F5 0.00012 0.00002 -0.00054
F6 0.00040 -0.00020 0.00102
F7 -0.00209 -0.00211 0.00009
F8 0.00024 0.00027 -0.00036
F9 -0.00018 -0.00050 -0.00087
F10 -0.00057 0.00010 -0.00131
F11 0.00048 0.00040 -0.00112
F12 -0.00035 0.00041 -0.00025
F13 -0.00158 0.00194 -0.00567
F14 -0.00006 0.00003 -0.00046
F15 -0.00018 -0.00031 -0.00067
F16 -0.00084 -0.00127 0.00061
F17 0.00259 -0.00298 -0.00614
F18 0.00003 -0.00030 -0.00041
F19 -0.00090 -0.00279 0.00007
F20 0.00264 0.00054 -0.00156
F21 -0.00101 -0.00044 0.00168
F22 0.00003 0.00022 -0.00090
F23 -0.00043 0.00210 -0.00113
F24 -0.00438 -0.00124 0.00293
F25 0.04138 0.06369 0.29795
F26 -0.00013 -0.00022 -0.00289
F27 -0.00014 -0.00020 -0.00066
F28 0.00025 -0.00017 0.00074
F29 -0.00031 -0.00003 0.00103
F30 -0.00009 0.00015 0.00091
F31 0.00000 -0.00112 0.00152
F32 -0.00021 0.00031 0.00075
F33 0.00027 0.00019 -0.00006
F34 -0.00355 0.00098 -0.00579
F35 0.00413 0.00600 -0.00532
F36 0.00090 0.00122 0.00188
F37 -0.00050 -0.00048 0.00085
F38 0.00233 -0.00054 -0.00530
F39 0.00039 -0.00462 0.00302
F40 0.00024 0.00047 -0.00049
Sb1 0.00271 0.00446 -0.00386
Ta1 -0.00088 -0.00037 0.00457
Bi1 -0.00060 -0.00040 0.00139
Bi2 -0.00013 -0.00105 0.00292
Bi3 -0.00388 -0.00524 0.01747
Bi4 -0.03902 -0.06019 -0.28457
Bi5 0.00085 0.00212 -0.00617
Bi6 0.00126 0.00145 -0.00589

F26 moved by 0.01500 0.00000 0.00000; energy -123250.363944
F1 0.00216 0.00046 -0.00032
F2 -0.00011 0.00028 0.00011
F3 0.00033 -0.00004 -0.00016
F4 -0.00035 -0.00048 0.00000
F5 0.00040 -0.00027 0.00016
F6 0.00011 0.00010 0.00008
F7 0.00016 0.00005 -0.00025
F8 -0.00094 0.00099 0.00051
F9 0.00110 0.00004 0.00019
F10 0.00110 0.00077 0.00047
F11 0.00705 -0.00097 -0.00115
F12 0.00097 -0.00024 0.00023
F13 0.00038 -0.00205 -0.00913
F14 0.00018 0.00045 -0.00016
F15 0.00133 0.00306 0.00012
F16 0.00089 0.00292 -0.00286
F17 -0.00009 -0.00073 0.00133
F18 0.00033 0.00081 -0.00038
F19 -0.00010 0.00003 -0.00012
F20 0.01458 0.00487 0.00374
F21 0.00045 -0.00016 -0.00006
F22 0.00299 -0.00415 0.00027
F23 -0.00219 -0.00043 -0.00015
F24 0.00006 0.00006 -0.00014
F25 -0.00035 -0.00006 -0.00018
F26 -0.04183 -0.01475 -0.05107
F27 -0.00016 -0.00051 0.00005
F28 0.00032 -0.00011 0.00016
F29 0.00014 -0.00027 0.00010
F30 -0.00009 -0.00018 -0.00019
F31 -0.00009 -0.00025 0.00001
F32 -0.00006 0.00001 -0.00027
F33 0.00042 0.00063 0.00034
F34 -0.00024 -0.00033 -0.00114
F35 -0.00112 -0.00008 -0.00043
F36 0.00015 0.00020 0.00002
F37 0.00041 -0.00015 0.00004
F38 -0.00191 -0.00062 0.00417
F39 -0.00020 -0.00012 -0.00003
F40 0.00339 0.00218 0.00207
Sb1 -0.00067 -0.00111 0.00048
Ta1 -0.01469 -0.00161 0.00301
Bi1 -0.00263 -0.00670 -0.00341
Bi2 -0.00103 0.00330 -0.00041
Bi3 0.02764 0.01313 0.05292
Bi4 0.00284 0.00127 0.00055
Bi5 0.00024 0.00067 0.00046
Bi6 -0.00116 0.00002 0.00046

F26 moved by -0.01500 0.00000 0.00000; energy -123250.363948
F1 -0.00168 -0.00016 0.00058
F2 -0.00010 0.00014 -0.00006
F3 0.00001 0.00012 -0.00039
F4 0.00035 0.00050 0.00026
F5 -0.00022 0.00029 -0.00032
F6 -0.00008 0.00006 -0.00003
F7 0.00000 -0.00044 -0.00012
F8 0.00024 -0.00092 -0.00008
F9 -0.00144 -0.00035 0.00001
F10 -0.00099 0.00036 0.00050
F11 -0.00736 0.00123 0.00106
F12 -0.00130 0.00037 0.00031
F13 -0.00045 0.00153 0.00919
F14 -0.00007 -0.00009 -0.00043
F15 -0.00129 -0.00300 0.00094
F16 -0.00073 -0.00271 0.00377
F17 0.00058 0.00052 -0.00153
F18 -0.00041 -0.00178 0.00047
F19 0.00032 -0.00004 -0.00022
F20 -0.01392 -0.00463 -0.00436
F21 -0.00020 -0.00018 0.00008
F22 -0.00305 0.00391 0.00015
F23 0.00234 0.00048 0.00046
F24 -0.00062 -0.00009 0.00011
F25 0.00004 -0.00011 -0.00050
F26 0.04102 0.01462 0.05039
F27 0.00012 0.00058 0.00090
F28 -0.00024 -0.00028 -0.00074
F29 -0.00005 -0.00023 -0.00002
F30 0.00004 0.00011 0.00003
F31 -0.00025 0.00034 -0.00038
F32 0.00011 0.00013 -0.00029
F33 0.00004 -0.00032 -0.00021
F34 -0.00021 0.00057 0.00129
F35 0.00115 -0.00015 -0.00013
F36 0.00018 0.00004 -0.00050
F37 0.00001 -0.00026 -0.00004
F38 0.00184 0.00084 -0.00412
F39 0.00013 -0.00056 0.00024
F40 -0.00275 -0.00246 -0.00183
Sb1 -0.00047 0.00029 0.00118
Ta1 0.01491 0.00117 -0.00389
Bi1 0.00228 0.00713 0.00038
Bi2 0.00066 -0.00341 -0.00124
Bi3 -0.02724 -0.01280 -0.05190
Bi4 -0.00230 -0.00067 -0.00123
Bi5 0.00028 -0.00012 0.00069
Bi6 0.00091 0.00034 0.00160

F26 moved by -0.00576 0.01385 0.00000; energy -123250.363964
F1 0.00124 0.00101 -0.00029
F2 -0.00012 0.00041 0.00006
F3 0.00013 -0.00006 -0.00026
F4 -0.00078 0.00117 0.00002
F5 -0.00032 0.00124 -0.00029
F6 -0.00004 0.00017 0.00011
F7 0.00018 -0.00036 -0.00014
F8 0.00052 0.00382 0.00213
F9 -0.00041 0.00001 0.00017
F10 -0.00032 0.00028 -0.00004
F11 -0.00514 0.00105 0.00034
F12 -0.00031 -0.00063 0.00021
F13 0.00012 -0.00239 0.00446
F14 0.00029 0.00040 -0.00014
F15 0.00227 0.00236 0.00011
F16 0.00238 0.00210 -0.00298
F17 -0.00015 -0.00027 -0.00135
F18 -0.00034 0.00107 -0.00033
F19 0.00032 0.00015 -0.00024
F20 0.00018 -0.00214 -0.00033
F21 -0.00019 -0.00021 0.00019
F22 -0.00412 0.00445 -0.00009
F23 -0.00073 0.01516 0.00428
F24 0.00006 -0.00007 -0.00015
F25 -0.00005 -0.00026 -0.00020
F26 0.00243 -0.04135 -0.04345
F27 -0.00021 0.00120 0.00051
F28 -0.00006 -0.00031 -0.00042
F29 0.00004 -0.00014 0.00013
F30 -0.00006 0.00025 0.00036
F31 -0.00029 0.00034 -0.00026
F32 -0.00010 0.00019 -0.00019
F33 0.00060 0.00050 0.00036
F34 -0.00065 -0.00044 0.00143
F35 0.00046 -0.00114 -0.00040
F36 0.00024 0.00013 -0.00001
F37 0.00027 -0.00017 0.00008
F38 -0.00205 -0.00009 -0.00883
F39 -0.00011 0.00007 -0.00005
F40 0.00137 -0.00032 0.00044
Sb1 -0.00119 -0.00076 0.00053
Ta1 0.00441 0.00058 -0.00023
Bi1 -0.00548 -0.00447 -0.00349
Bi2 0.00385 -0.01219 0.00214
Bi3 0.00133 0.02712 0.04429
Bi4 0.00001 0.00291 0.00088
Bi5 0.00049 -0.00080 0.00002
Bi6 0.00022 0.00031 0.00094

F26 moved by 0.00576 -0.01385 0.00000; energy -123250.363968
F1 -0.00079 -0.00072 0.00057
F2 -0.00010 0.00002 -0.00001
F3 0.00021 0.00014 -0.00029
F4 0.00080 -0.00116 0.00024
F5 0.00050 -0.00124 0.00012
F6 0.00007 0.00000 -0.00006
F7 -0.00002 -0.00003 -0.00022
F8 -0.00120 -0.00362 -0.00162
F9 0.00009 -0.00031 0.00004
F10 0.00043 0.00085 0.00099
F11 0.00483 -0.00074 -0.00043
F12 -0.00001 0.00074 0.00033
F13 -0.00020 0.00195 -0.00425
F14 -0.00018 -0.00004 -0.00045
F15 -0.00220 -0.00232 0.00095
F16 -0.00227 -0.00186 0.00388
F17 0.00066 0.00007 0.00114
F18 0.00026 -0.00201 0.00041
F19 -0.00009 -0.00016 -0.00009
F20 0.00092 0.00258 -0.00007
F21 0.00043 -0.00013 -0.00018
F22 0.00403 -0.00472 0.00051
F23 0.00087 -0.01559 -0.00420
F24 -0.00062 0.00005 0.00012
F25 -0.00025 0.00009 -0.00047
F26 -0.00226 0.04055 0.04245
F27 0.00017 -0.00114 0.00046
F28 0.00014 -0.00008 -0.00016
F29 0.00004 -0.00036 -0.00005
F30 0.00002 -0.00032 -0.00052
F31 -0.00005 -0.00026 -0.00011
F32 0.00015 -0.00005 -0.00038
F33 -0.00014 -0.00019 -0.00024
F34 0.00019 0.00066 -0.00127
F35 -0.00045 0.00091 -0.00016
F36 0.00009 0.00011 -0.00048
F37 0.00015 -0.00024 -0.00008
F38 0.00190 0.00027 0.00872
F39 0.00004 -0.00074 0.00025
F40 -0.00082 -0.00002 -0.00027
Sb1 0.00005 -0.00006 0.00113
Ta1 -0.00431 -0.00104 -0.00060
Bi1 0.00512 0.00491 0.00045
Bi2 -0.00423 0.01217 -0.00383
Bi3 -0.00190 -0.02607 -0.04294
Bi4 0.00050 -0.00229 -0.00157
Bi5 0.00003 0.00134 0.00114
Bi6 -0.00046 0.00005 0.00111

F26 moved by -0.00148 -0.00223 0.01476; energy -123250.362333
F1 0.00107 0.00043 -0.00076
F2 -0.00023 0.00021 0.00044
F3 0.00033 -0.00015 0.00028
F4 0.00020 -0.00017 -0.00091
F5 0.00053 -0.00026 -0.00106
F6 0.00000 0.00004 0.00050
F7 0.00012 -0.00074 0.00041
F8 0.00047 0.00308 0.00009
F9 -0.00043 -0.00023 -0.00118
F10 -0.00078 0.00021 -0.00155
F11 0.00168 0.00047 -0.00183
F12 -0.00045 0.00045 -0.00072
F13 -0.00192 0.00254 0.00643
F14 0.00011 0.00023 -0.00003
F15 -0.00104 -0.00158 -0.00145
F16 -0.00413 -0.00631 0.00561
F17 0.00168 -0.00220 0.00545
F18 -0.00019 0.00061 -0.00091
F19 -0.00038 -0.00018 0.00041
F20 0.00462 0.00129 -0.00352
F21 -0.00026 -0.00032 0.00113
F22 -0.00013 0.00097 -0.00149
F23 -0.00046 0.00471 -0.00278
F24 -0.00239 -0.00038 0.00128
F25 -0.00005 0.00007 0.00259
F26 -0.04138 -0.05455 -0.27038
F27 0.00002 -0.00021 -0.00063
F28 0.00020 -0.00002 0.00087
F29 0.00002 -0.00027 0.00050
F30 0.00007 0.00020 0.00110
F31 -0.00019 -0.00028 0.00089
F32 -0.00020 0.00017 0.00025
F33 0.00036 0.00037 0.00033
F34 -0.00281 0.00065 0.00566
F35 0.00121 0.00163 0.00035
F36 0.00039 0.00044 0.00107
F37 0.00024 -0.00032 0.00043
F38 0.00329 -0.00084 0.00560
F39 0.00046 -0.00244 0.00141
F40 0.00280 0.00194 0.00006
Sb1 -0.00037 -0.00005 -0.00224
Ta1 -0.00208 -0.00139 0.00804
Bi1 -0.00408 -0.00586 0.00312
Bi2 -0.00079 -0.00205 0.00617
Bi3 0.03982 0.05216 0.25535
Bi4 0.00420 0.00614 -0.01827
Bi5 0.00023 0.00115 -0.00327
Bi6 0.00079 0.00055 -0.00283

F26 moved by 0.00148 0.00223 -0.01476; energy -123250.362251
F1 -0.00061 -0.00015 0.00102
F2 0.00002 0.00020 -0.00040
F3 0.00002 0.00023 -0.00084
F4 -0.00018 0.00020 0.00119
F5 -0.00037 0.00029 0.00092
F6 0.00003 0.00012 -0.00047
F7 0.00005 0.00035 -0.00078
F8 -0.00117 -0.00302 0.00031
F9 0.00012 -0.00007 0.00141
F10 0.00087 0.00092 0.00250
F11 -0.00218 -0.00013 0.00177
F12 0.00014 -0.00034 0.00127
F13 0.00215 -0.00309 -0.00641
F14 0.00001 0.00014 -0.00053
F15 0.00106 0.00156 0.00255
F16 0.00417 0.00639 -0.00471
F17 -0.00110 0.00193 -0.00552
F18 0.00011 -0.00158 0.00099
F19 0.00061 0.00018 -0.00074
F20 -0.00371 -0.00089 0.00325
F21 0.00051 -0.00001 -0.00112
F22 0.00022 -0.00139 0.00192
F23 0.00066 -0.00483 0.00320
F24 0.00182 0.00035 -0.00130
F25 -0.00025 -0.00025 -0.00327
F26 0.04612 0.06081 0.28840
F27 -0.00006 0.00026 0.00158
F28 -0.00012 -0.00038 -0.00145
F29 0.00006 -0.00023 -0.00044
F30 -0.00012 -0.00026 -0.00126
F31 -0.00016 0.00037 -0.00127
F32 0.00024 -0.00003 -0.00082
F33 0.00010 -0.00007 -0.00022
F34 0.00226 -0.00037 -0.00537
F35 -0.00114 -0.00177 -0.00072
F36 -0.00006 -0.00020 -0.00157
F37 0.00016 -0.00009 -0.00043
F38 -0.00357 0.00128 -0.00571
F39 -0.00053 0.00175 -0.00120
F40 -0.00226 -0.00228 0.00007
Sb1 -0.00079 -0.00079 0.00387
Ta1 0.00229 0.00096 -0.00898
Bi1 0.00383 0.00646 -0.00603
Bi2 0.00042 0.00203 -0.00792
Bi3 -0.04515 -0.05843 -0.27357
Bi4 -0.00363 -0.00544 0.01745
Bi5 0.00031 -0.00062 0.00445
Bi6 -0.00106 -0.00018 0.00491

F27 moved by 0.01500 0.00000 0.00000; energy -123250.363958
F1 0.01399 0.00574 0.00409
F2 0.00011 -0.00002 0.00014
F3 0.00019 0.00034 -0.00025
F4 0.00082 -0.00202 -0.00771
F5 -0.00128 -0.00022 -0.00044
F6 0.00070 0.00066 0.00122
F7 0.00015 -0.00019 -0.00016
F8 0.00759 -0.00311 0.00010
F9 0.00015 0.00012 0.00002
F10 0.00061 0.00066 0.00105
F11 0.00307 0.00325 -0.00175
F12 -0.00017 0.00087 0.00006
F13 -0.00039 -0.00036 0.00010
F14 0.00030 0.00024 -0.00002
F15 0.00133 0.00014 0.00024
F16 0.00551 -0.00579 -0.00226
F17 -0.00056 0.00010 0.00000
F18 0.00117 -0.00095 0.00014
F19 0.00046 -0.00005 -0.00031
F20 0.00158 0.00022 -0.00040
F21 0.00000 -0.00010 0.00008
F22 -0.00280 -0.00139 0.00026
F23 -0.00030 -0.00358 0.00504
F24 0.00090 0.00013 -0.00043
F25 -0.00022 -0.00014 -0.00023
F26 -0.00010 -0.00025 0.00004
F27 -0.03984 -0.01372 -0.03357
F28 0.00009 -0.00015 -0.00036
F29 0.00069 0.00210 -0.00292
F30 -0.00027 0.00000 -0.00020
F31 -0.00036 0.00007 -0.00034
F32 -0.00028 -0.00067 0.00132
F33 0.00138 0.00055 0.00024
F34 -0.00023 -0.00045 -0.00005
F35 0.00011 -0.00039 -0.00016
F36 0.00029 0.00011 -0.00019
F37 0.00063 -0.00014 -0.00019
F38 0.00004 -0.00030 0.00001
F39 0.00003 -0.00030 -0.00134
F40 0.00120 -0.00010 -0.00007
Sb1 -0.00167 -0.00045 0.00067
Ta1 -0.00427 -0.00259 0.00024
Bi1 -0.01208 -0.00104 0.00118
Bi2 0.01940 0.01811 0.03266
Bi3 -0.00055 0.00274 -0.00036
Bi4 0.00157 0.00204 0.00222
Bi5 0.00239 0.00063 0.00229
Bi6 -0.00088 -0.00048 0.00032

F27 moved by -0.01500 0.00000 0.00000; energy -123250.363962
F1 -0.01388 -0.00563 -0.00402
F2 -0.00032 0.00044 -0.00009
F3 0.00015 -0.00026 -0.00030
F4 -0.00078 0.00202 0.00780
F5 0.00147 0.00023 0.00030
F6 -0.00064 -0.00049 -0.00115
F7 0.00001 -0.00020 -0.00021
F8 -0.00806 0.00305 0.00033
F9 -0.00048 -0.00043 0.00019
F10 -0.00050 0.00047 -0.00009
F11 -0.00345 -0.00286 0.00163
F12 -0.00014 -0.00076 0.00048
F13 0.00026 -0.00013 0.00015
F14 -0.00019 0.00013 -0.00056
F15 -0.00131 -0.00013 0.00081
F16 -0.00556 0.00627 0.00318
F17 0.00104 -0.00030 -0.00022
F18 -0.00126 0.00002 -0.00007
F19 -0.00024 0.00005 -0.00002
F20 -0.00054 0.00021 -0.00002
F21 0.00024 -0.00024 -0.00007
F22 0.00284 0.00104 0.00022
F23 0.00050 0.00356 -0.00478
F24 -0.00146 -0.00016 0.00041
F25 -0.00009 -0.00004 -0.00044
F26 0.00019 0.00028 0.00007
F27 0.03926 0.01298 0.03312
F28 -0.00001 -0.00025 -0.00021
F29 -0.00060 -0.00265 0.00303
F30 0.00022 -0.00006 0.00004
F31 0.00002 0.00002 -0.00003
F32 0.00032 0.00079 -0.00186
F33 -0.00091 -0.00023 -0.00010
F34 -0.00022 0.00068 0.00018
F35 -0.00010 0.00013 -0.00041
F36 0.00004 0.00013 -0.00029
F37 -0.00022 -0.00026 0.00019
F38 -0.00014 0.00045 0.00008
F39 -0.00010 -0.00037 0.00156
F40 -0.00065 -0.00025 0.00025
Sb1 0.00053 -0.00038 0.00098
Ta1 0.00441 0.00213 -0.00109
Bi1 0.01177 0.00149 -0.00421
Bi2 -0.01899 -0.01732 -0.03273
Bi3 -0.00001 -0.00260 0.00032
Bi4 -0.00104 -0.00141 -0.00291
Bi5 -0.00187 -0.00009 -0.00113
Bi6 0.00062 0.00085 0.00174

F27 moved by -0.00576 0.01385 0.00000; energy -123250.363704
F1 0.00043 -0.00233 -0.00061
F2 -0.00004 -0.00030 0.00020
F3 0.00026 0.00031 -0.00025
F4 0.00034 -0.00172 0.00290
F5 0.00108 -0.00106 0.00079
F6 0.00031 0.00015 0.00025
F7 0.00000 -0.00008 -0.00009
F8 -0.00672 0.00189 0.00014
F9 -0.00031 -0.00059 -0.00008
F10 0.00030 0.00135 0.00043
F11 0.00339 0.00204 -0.00169
F12 0.00025 0.00113 0.00029
F13 0.00010 0.00022 0.00002
F14 -0.00010 0.00004 -0.00025
F15 -0.00038 0.00020 0.00094
F16 -0.00788 0.00652 0.00352
F17 0.00047 0.00296 0.00227
F18 -0.00011 -0.00151 0.00012
F19 -0.00020 -0.00002 0.00011
F20 0.00000 0.00104 0.00005
F21 0.00034 -0.00018 0.00020
F22 0.00146 0.00673 0.00760
F23 -0.00316 0.00500 -0.00999
F24 -0.00125 -0.00003 0.00046
F25 -0.00028 0.00014 -0.00015
F26 -0.00040 0.00107 -0.00007
F27 0.00335 -0.07864 -0.09385
F28 0.00004 -0.00013 -0.00003
F29 0.00153 0.00095 -0.00280
F30 0.00010 -0.00020 0.00024
F31 -0.00024 0.00017 -0.00024
F32 -0.00051 -0.00018 -0.00172
F33 -0.00040 -0.00051 -0.00067
F34 -0.00073 0.00157 -0.00006
F35 -0.00025 0.00033 -0.00058
F36 0.00015 0.00022 -0.00029
F37 0.00034 -0.00031 -0.00011
F38 -0.00069 0.00113 0.00061
F39 -0.00048 -0.00194 0.00234
F40 -0.00010 0.00036 -0.00002
Sb1 -0.00006 -0.00016 0.00042
Ta1 -0.00299 -0.00201 0.00060
Bi1 0.00281 0.00127 -0.00105
Bi2 0.00563 0.06261 0.09436
Bi3 0.00212 -0.00640 0.00052
Bi4 0.00277 -0.00455 -0.00567
Bi5 0.00028 0.00331 0.00088
Bi6 -0.00041 0.00005 0.00002

F27 moved by 0.00576 -0.01385 0.00000; energy -123250.363708
F1 0.00010 0.00265 0.00091
F2 -0.00018 0.00072 -0.00015
F3 0.00008 -0.00023 -0.00030
F4 -0.00028 0.00181 -0.00266
F5 -0.00088 0.00109 -0.00091
F6 -0.00028 0.00000 -0.00021
F7 0.00016 -0.00031 -0.00028
F8 0.00624 -0.00189 0.00029
F9 -0.00002 0.00028 0.00029
F10 -0.00020 -0.00022 0.00052
F11 -0.00377 -0.00170 0.00159
F12 -0.00058 -0.00102 0.00025
F13 -0.00021 -0.00071 0.00022
F14 0.00021 0.00032 -0.00033
F15 0.00041 -0.00018 0.00013
F16 0.00771 -0.00606 -0.00258
F17 0.00006 -0.00306 -0.00242
F18 0.00003 0.00054 -0.00004
F19 0.00042 0.00001 -0.00045
F20 0.00103 -0.00063 -0.00048
F21 -0.00010 -0.00016 -0.00019
F22 -0.00147 -0.00743 -0.00738
F23 0.00328 -0.00498 0.01011
F24 0.00067 0.00000 -0.00048
F25 -0.00003 -0.00032 -0.00053
F26 0.00050 -0.00104 0.00018
F27 -0.00235 0.07806 0.09651
F28 0.00004 -0.00026 -0.00055
F29 -0.00147 -0.00146 0.00289
F30 -0.00014 0.00014 -0.00040
F31 -0.00010 -0.00008 -0.00013
F32 0.00057 0.00033 0.00116
F33 0.00088 0.00082 0.00079
F34 0.00028 -0.00133 0.00020
F35 0.00026 -0.00058 0.00001
F36 0.00018 0.00002 -0.00020
F37 0.00007 -0.00009 0.00011
F38 0.00059 -0.00098 -0.00054
F39 0.00040 0.00124 -0.00210
F40 0.00066 -0.00069 0.00019
Sb1 -0.00107 -0.00067 0.00124
Ta1 0.00319 0.00160 -0.00146
Bi1 -0.00320 -0.00083 -0.00194
Bi2 -0.00688 -0.06206 -0.09762
Bi3 -0.00270 0.00652 -0.00053
Bi4 -0.00227 0.00514 0.00493
Bi5 0.00021 -0.00277 0.00032
Bi6 0.00016 0.00033 0.00204

F27 moved by -0.00148 -0.00223 0.01476; energy -123250.362565
F1 0.00408 0.00131 -0.00251
F2 0.00024 -0.00052 0.00075
F3 0.00022 0.00010 -0.00006
F4 -0.00167 0.00325 0.00542
F5 0.00102 0.00015 -0.00053
F6 0.00096 0.00062 0.00091
F7 -0.00001 -0.00015 0.00035
F8 0.00033 0.00019 -0.00135
F9 -0.00052 -0.00082 0.00009
F10 -0.00021 0.00078 -0.00100
F11 -0.00170 -0.00171 -0.00015
F12 0.00004 0.00029 0.00023
F13 -0.00047 -0.00070 0.00063
F14 0.00017 0.00051 0.00079
F15 -0.00030 0.00015 -0.00049
F16 -0.00274 0.00246 -0.00060
F17 -0.00020 0.00310 0.00140
F18 -0.00046 0.00005 -0.00089
F19 -0.00021 -0.00005 0.00091
F20 0.00155 0.00034 -0.00043
F21 0.00048 0.00004 0.00068
F22 0.00076 -0.00063 -0.00150
F23 0.00575 -0.01087 0.01017
F24 -0.00092 -0.00005 0.00043
F25 -0.00027 0.00025 0.00078
F26 -0.00027 -0.00026 -0.00108
F27 -0.02565 -0.09605 -0.24475
F28 0.00028 -0.00019 0.00067
F29 -0.00325 -0.00515 0.00439
F30 -0.00012 0.00028 0.00218
F31 -0.00015 -0.00069 0.00085
F32 0.00160 -0.00233 0.00588
F33 -0.00008 -0.00013 -0.00098
F34 -0.00042 0.00047 -0.00025
F35 0.00039 -0.00027 0.00153
F36 0.00022 0.00019 0.00028
F37 -0.00131 -0.00034 0.00101
F38 -0.00026 0.00060 0.00064
F39 -0.00260 0.00086 0.00474
F40 0.00036 -0.00025 -0.00059
Sb1 0.00037 -0.00025 -0.00293
Ta1 0.00051 0.00026 0.00240
Bi1 -0.00139 -0.00031 0.00456
Bi2 0.02045 0.10114 0.22854
Bi3 -0.00101 0.00639 -0.00283
Bi4 0.00520 -0.00648 -0.00358
Bi5 0.00293 0.00465 -0.01247
Bi6 -0.00158 -0.00033 -0.00221

F27 moved by 0.00148 0.00223 -0.01476; energy -123250.362490
F1 -0.00368 -0.00100 0.00289
F2 -0.00045 0.00095 -0.00071
F3 0.00012 -0.00002 -0.00050
F4 0.00199 -0.00327 -0.00539
F5 -0.00076 -0.00012 0.00058
F6 -0.00092 -0.00046 -0.00088
F7 0.00017 -0.00025 -0.00072
F8 -0.00112 -0.00008 0.00180
F9 0.00020 0.00053 0.00014
F10 0.00031 0.00035 0.00196
F11 0.00125 0.00205 0.00011
F12 -0.00036 -0.00018 0.00032
F13 0.00036 0.00022 -0.00039
F14 -0.00006 -0.00015 -0.00137
F15 0.00034 -0.00013 0.00159
F16 0.00295 -0.00225 0.00139
F17 0.00069 -0.00325 -0.00163
F18 0.00038 -0.00101 0.00098
F19 0.00044 0.00004 -0.00125
F20 -0.00056 0.00008 0.00002
F21 -0.00022 -0.00038 -0.00067
F22 -0.00069 0.00015 0.00208
F23 -0.00581 0.01127 -0.01024
F24 0.00037 0.00002 -0.00046
F25 -0.00003 -0.00043 -0.00146
F26 0.00037 0.00030 0.00122
F27 0.02835 0.10482 0.25967
F28 -0.00020 -0.00020 -0.00125
F29 0.00325 0.00452 -0.00429
F30 0.00008 -0.00035 -0.00235
F31 -0.00020 0.00077 -0.00122
F32 -0.00145 0.00239 -0.00627
F33 0.00054 0.00044 0.00110
F34 -0.00003 -0.00025 0.00038
F35 -0.00039 0.00002 -0.00211
F36 0.00011 0.00004 -0.00078
F37 0.00171 -0.00007 -0.00101
F38 0.00017 -0.00047 -0.00055
F39 0.00243 -0.00148 -0.00438
F40 0.00018 -0.00008 0.00076
Sb1 -0.00152 -0.00058 0.00460
Ta1 -0.00027 -0.00069 -0.00335
Bi1 0.00107 0.00078 -0.00761
Bi2 -0.02364 -0.11004 -0.24439
Bi3 0.00045 -0.00637 0.00278
Bi4 -0.00464 0.00706 0.00296
Bi5 -0.00239 -0.00407 0.01359
Bi6 0.00131 0.00070 0.00430

F28 moved by 0.01500 0.00000 0.00000; energy -123250.363716
F1 -0.00025 0.00001 0.00030
F2 -0.00204 -0.00084 -0.00070
F3 -0.00157 -0.00010 0.00229
F4 0.00019 0.00016 0.00017
F5 0.00005 0.00028 0.00010
F6 -0.00142 0.00057 0.00077
F7 0.00269 -0.00410 -0.00014
F8 -0.00021 0.00001 0.00029
F9 0.00007 0.00150 -0.00352
F10 -0.00045 0.00063 0.00045
F11 -0.00026 0.00012 0.00001
F12 -0.00024 -0.00018 -0.00080
F13 0.00153 -0.00011 -0.00005
F14 -0.00027 -0.00060 -0.00090
F15 0.00011 0.00002 0.00057
F16 0.00058 0.00010 0.00020
F17 0.00145 -0.00032 0.00049
F18 -0.00022 -0.00041 -0.00008
F19 0.00063 -0.00019 -0.00025
F20 -0.00056 -0.00075 0.00210
F21 0.00671 0.00429 0.00829
F22 -0.00006 0.00001 0.00039
F23 0.00048 -0.00091 0.00064
F24 0.00554 -0.00085 -0.00990
F25 0.00094 -0.00014 -0.00046
F26 0.00033 0.00002 0.00024
F27 0.00003 0.00005 0.00073
F28 -0.07227 -0.02839 -0.09417
F29 -0.00041 -0.00044 -0.00037
F30 0.00055 0.00083 0.00006
F31 0.00019 0.00389 -0.00178
F32 0.00067 0.00113 -0.00018
F33 0.00015 -0.00002 0.00006
F34 0.00012 0.00034 -0.00001
F35 0.00895 -0.00497 0.00266
F36 0.00043 -0.00028 0.00002
F37 -0.00087 -0.00070 0.00011
F38 0.00267 0.00161 0.00240
F39 0.00101 -0.00084 0.00046
F40 0.00042 -0.00052 0.00037
Sb1 -0.00070 0.00300 0.00125
Ta1 0.00334 0.00119 0.00040
Bi1 -0.00016 0.00078 -0.00192
Bi2 -0.00020 -0.00019 -0.00178
Bi3 -0.00581 0.00012 -0.00526
Bi4 -0.00638 0.00007 0.00001
Bi5 0.00011 -0.00243 0.00117
Bi6 0.05458 0.02744 0.09528

F28 moved by -0.01500 0.00000 0.00000; energy -123250.363720
F1 0.00072 0.00027 -0.00004
F2 0.00184 0.00131 0.00078
F3 0.00194 0.00026 -0.00287
F4 -0.00018 -0.00014 0.00010
F5 0.00012 -0.00026 -0.00025
F6 0.00146 -0.00039 -0.00071
F7 -0.00260 0.00379 -0.00024
F8 -0.00048 0.00006 0.00014
F9 -0.00039 -0.00183 0.00374
F10 0.00055 0.00050 0.00050
F11 -0.00015 0.00022 -0.00009
F12 -0.00008 0.00031 0.00134
F13 -0.00165 -0.00037 0.00029
F14 0.00038 0.00097 0.00032
F15 -0.00008 -0.00001 0.00051
F16 -0.00042 0.00016 0.00067
F17 -0.00096 0.00013 -0.00071
F18 0.00014 -0.00054 0.00015
F19 -0.00040 0.00019 -0.00009
F20 0.00157 0.00115 -0.00249
F21 -0.00679 -0.00482 -0.00850
F22 0.00010 -0.00037 0.00003
F23 -0.00031 0.00087 -0.00035
F24 -0.00604 0.00079 0.00971
F25 -0.00125 -0.00003 -0.00022
F26 -0.00023 0.00001 -0.00014
F27 -0.00007 0.00001 0.00022
F28 0.07129 0.02872 0.09519
F29 0.00048 -0.00007 0.00044
F30 -0.00060 -0.00090 -0.00022
F31 -0.00054 -0.00378 0.00139
F32 -0.00062 -0.00100 -0.00039
F33 0.00032 0.00032 0.00007
F34 -0.00057 -0.00011 0.00015
F35 -0.00864 0.00449 -0.00316
F36 -0.00010 0.00052 -0.00051
F37 0.00126 0.00030 -0.00011
F38 -0.00270 -0.00139 -0.00225
F39 -0.00109 0.00016 -0.00026
F40 0.00013 0.00018 -0.00020
Sb1 -0.00044 -0.00388 0.00043
Ta1 -0.00314 -0.00166 -0.00122
Bi1 -0.00018 -0.00031 -0.00110
Bi2 -0.00017 0.00015 0.00009
Bi3 0.00523 -0.00005 0.00520
Bi4 0.00692 0.00053 -0.00069
Bi5 0.00044 0.00300 0.00000
Bi6 -0.05389 -0.02758 -0.09464

F28 moved by -0.00576 0.01385 0.00000; energy -123250.363978
F1 -0.00004 0.00027 0.00024
F2 -0.00061 0.01416 0.00322
F3 -0.00161 -0.00030 -0.00744
F4 0.00028 0.00014 0.00016
F5 0.00040 0.00092 0.00109
F6 0.00041 -0.00128 -0.00042
F7 -0.00409 0.00473 -0.00051
F8 -0.00037 0.00008 0.00025
F9 0.00190 0.00135 -0.00412
F10 -0.00001 0.00030 -0.00019
F11 -0.00004 0.00006 -0.00020
F12 -0.00045 -0.00106 0.00183
F13 -0.00063 -0.00045 0.00001
F14 -0.00014 0.00140 -0.00029
F15 -0.00004 0.00009 0.00052
F16 -0.00021 0.00012 0.00058
F17 -0.00016 -0.00017 -0.00013
F18 -0.00010 -0.00025 -0.00012
F19 0.00001 0.00104 -0.00038
F20 0.00061 0.00026 -0.00169
F21 0.00005 -0.00356 -0.00005
F22 0.00014 -0.00027 0.00028
F23 -0.00027 0.00112 -0.00028
F24 -0.00353 -0.00180 0.00488
F25 -0.00034 -0.00033 -0.00033
F26 0.00002 -0.00007 0.00015
F27 0.00000 0.00010 0.00040
F28 0.00092 -0.03980 -0.03143
F29 0.00006 0.00021 -0.00029
F30 -0.00019 0.00053 0.00034
F31 0.00206 0.00445 -0.00198
F32 0.00064 0.00046 -0.00048
F33 0.00021 0.00041 0.00035
F34 -0.00019 -0.00026 0.00002
F35 -0.00759 0.00264 -0.00290
F36 -0.00022 0.00162 -0.00025
F37 -0.00106 0.00075 0.00019
F38 0.00043 -0.00057 0.00012
F39 -0.00034 0.00026 0.00004
F40 0.00007 0.00014 -0.00007
Sb1 0.00310 -0.01224 0.00341
Ta1 -0.00032 0.00283 0.00201
Bi1 0.00023 -0.00072 -0.00167
Bi2 -0.00051 -0.00099 -0.00155
Bi3 0.00087 0.00196 0.00271
Bi4 0.00293 0.00122 -0.00078
Bi5 0.00026 -0.00355 0.00105
Bi6 0.00758 0.02396 0.03369

F28 moved by 0.00576 -0.01385 0.00000; energy -123250.363986
F1 0.00052 0.00002 0.00002
F2 0.00039 -0.01415 -0.00334
F3 0.00192 0.00041 0.00672
F4 -0.00028 -0.00012 0.00010
F5 -0.00022 -0.00087 -0.00122
F6 -0.00040 0.00146 0.00047
F7 0.00412 -0.00502 0.00013
F8 -0.00031 -0.00001 0.00019
F9 -0.00227 -0.00169 0.00438
F10 0.00011 0.00083 0.00115
F11 -0.00037 0.00027 0.00012
F12 0.00013 0.00116 -0.00127
F13 0.00052 -0.00003 0.00023
F14 0.00026 -0.00103 -0.00028
F15 0.00008 -0.00007 0.00057
F16 0.00037 0.00014 0.00029
F17 0.00066 -0.00003 -0.00008
F18 0.00002 -0.00071 0.00019
F19 0.00020 -0.00105 0.00005
F20 0.00042 0.00015 0.00128
F21 0.00020 0.00322 0.00012
F22 -0.00009 -0.00009 0.00014
F23 0.00044 -0.00114 0.00056
F24 0.00297 0.00181 -0.00492
F25 0.00003 0.00014 -0.00035
F26 0.00007 0.00010 -0.00003
F27 -0.00005 -0.00005 0.00055
F28 -0.00149 0.03862 0.02933
F29 0.00002 -0.00072 0.00036
F30 0.00015 -0.00059 -0.00050
F31 -0.00235 -0.00430 0.00156
F32 -0.00060 -0.00031 -0.00009
F33 0.00026 -0.00010 -0.00023
F34 -0.00027 0.00048 0.00012
F35 0.00786 -0.00300 0.00238
F36 0.00055 -0.00140 -0.00026
F37 0.00150 -0.00115 -0.00020
F38 -0.00052 0.00071 -0.00004
F39 0.00027 -0.00093 0.00016
F40 0.00048 -0.00048 0.00024
Sb1 -0.00427 0.01144 -0.00176
Ta1 0.00048 -0.00326 -0.00288
Bi1 -0.00057 0.00119 -0.00136
Bi2 0.00015 0.00095 -0.00014
Bi3 -0.00142 -0.00184 -0.00272
Bi4 -0.00239 -0.00059 0.00006
Bi5 0.00025 0.00406 0.00012
Bi6 -0.00733 -0.02255 -0.02990

F28 moved by -0.00148 -0.00223 0.01476; energy -123250.362493
F1 -0.00065 0.00014 0.00088
F2 -0.00043 0.00314 -0.00241
F3 0.00327 0.00026 0.00413
F4 0.00005 0.00009 0.00033
F5 0.00031 0.00122 0.00087
F6 -0.00024 0.00082 -0.00065
F7 -0.00019 0.00035 -0.00166
F8 -0.00029 -0.00004 0.00073
F9 -0.00356 -0.00463 0.00672
F10 0.00109 0.00100 0.00460
F11 -0.00178 -0.00025 0.00117
F12 -0.00229 -0.00114 0.00573
F13 0.00043 -0.00030 -0.00025
F14 -0.00014 -0.00030 -0.00149
F15 0.00008 0.00008 0.00108
F16 -0.00020 0.00043 0.00216
F17 0.00083 -0.00010 0.00048
F18 0.00060 -0.00263 0.00135
F19 0.00002 0.00003 -0.00090
F20 0.00270 -0.00170 0.00458
F21 -0.00070 0.00034 -0.00155
F22 0.00007 0.00023 0.00092
F23 0.00034 -0.00062 0.00058
F24 -0.01227 0.00070 0.00973
F25 -0.00023 -0.00043 -0.00139
F26 0.00045 0.00007 0.00121
F27 -0.00011 0.00026 0.00144
F28 -0.07836 -0.05756 -0.25310
F29 -0.00027 -0.00082 0.00024
F30 0.00035 0.00006 -0.00110
F31 -0.00183 -0.00324 0.00006
F32 0.00011 0.00034 -0.00026
F33 0.00051 0.00034 0.00103
F34 -0.00046 -0.00039 0.00052
F35 0.00325 -0.00182 -0.00138
F36 0.00038 -0.00012 -0.00119
F37 0.00068 -0.00039 -0.00086
F38 0.00316 0.00099 0.00159
F39 -0.00031 0.00094 -0.00017
F40 0.00044 -0.00059 0.00118
Sb1 -0.00040 -0.00137 0.00684
Ta1 0.00243 0.00385 -0.01633
Bi1 -0.00040 0.00146 -0.00521
Bi2 -0.00011 -0.00153 -0.00420
Bi3 -0.00888 0.00192 -0.00338
Bi4 0.00628 0.00201 -0.00318
Bi5 0.00023 0.00054 0.00263
Bi6 0.08625 0.05823 0.23788

F28 moved by 0.00148 0.00223 -0.01476; energy -123250.362437
F1 0.00113 0.00015 -0.00063
F2 0.00026 -0.00277 0.00256
F3 -0.00307 0.00007 -0.00490
F4 -0.00005 -0.00007 -0.00008
F5 -0.00014 -0.00119 -0.00103
F6 0.00025 -0.00056 0.00090
F7 0.00039 -0.00080 0.00131
F8 -0.00040 0.00012 -0.00030
F9 0.00314 0.00417 -0.00647
F10 -0.00099 0.00012 -0.00366
F11 0.00136 0.00058 -0.00125
F12 0.00187 0.00128 -0.00502
F13 -0.00056 -0.00019 0.00049
F14 0.00026 0.00066 0.00090
F15 -0.00005 -0.00006 -0.00001
F16 0.00037 -0.00018 -0.00131
F17 -0.00034 -0.00010 -0.00070
F18 -0.00068 0.00166 -0.00127
F19 0.00021 -0.00004 0.00057
F20 -0.00157 0.00204 -0.00484
F21 0.00082 -0.00069 0.00173
F22 -0.00003 -0.00058 -0.00051
F23 -0.00018 0.00060 -0.00032
F24 0.01220 -0.00077 -0.01009
F25 -0.00007 0.00026 0.00074
F26 -0.00035 -0.00004 -0.00111
F27 0.00007 -0.00020 -0.00049
F28 0.08555 0.06308 0.26710
F29 0.00037 0.00032 -0.00015
F30 -0.00039 -0.00013 0.00093
F31 0.00152 0.00334 -0.00041
F32 -0.00007 -0.00021 -0.00030
F33 -0.00004 -0.00003 -0.00090
F34 0.00001 0.00063 -0.00038
F35 -0.00331 0.00160 0.00074
F36 -0.00006 0.00037 0.00072
F37 -0.00027 -0.00001 0.00087
F38 -0.00321 -0.00082 -0.00151
F39 0.00025 -0.00165 0.00039
F40 0.00010 0.00026 -0.00101
Sb1 -0.00075 0.00055 -0.00522
Ta1 -0.00224 -0.00426 0.01547
Bi1 0.00007 -0.00100 0.00220
Bi2 -0.00025 0.00147 0.00254
Bi3 0.00827 -0.00180 0.00344
Bi4 -0.00584 -0.00143 0.00246
Bi5 0.00028 0.00004 -0.00154
Bi6 -0.09368 -0.06388 -0.25068

F29 moved by 0.01500 0.00000 0.00000; energy -123250.363701
F1 -0.00093 -0.00082 0.00241
F2 0.00102 -0.00050 0.00039
F3 0.00057 0.00399 -0.00187
F4 0.00013 -0.00001 0.00006
F5 -0.00011 0.00007 0.00024
F6 0.00061 0.00099 0.00015
F7 0.00055 0.00018 -0.00032
F8 0.00113 0.00016 0.00008
F9 -0.00011 -0.00006 0.00049
F10 -0.00002 0.00082 0.00072
F11 0.00002 0.00031 -0.00005
F12 -0.00026 0.00022 0.00042
F13 0.00007 -0.00028 0.00020
F14 0.00071 0.00009 -0.00073
F15 0.00030 0.00001 0.00073
F16 -0.00024 -0.00065 -0.00021
F17 0.00084 -0.00025 -0.00017
F18 0.00031 -0.00127 0.00054
F19 0.00143 -0.00018 0.00030
F20 0.00011 0.00009 -0.00008
F21 0.00077 0.00086 0.00007
F22 -0.00002 -0.00081 -0.00124
F23 -0.00008 0.00007 0.00000
F24 -0.00152 -0.00051 0.00013
F25 0.00012 -0.00044 0.00000
F26 0.00014 0.00005 0.00005
F27 0.00062 0.00194 -0.00248
F28 -0.00040 -0.00036 -0.00068
F29 -0.07391 -0.02966 -0.10041
F30 -0.00148 0.00040 0.00051
F31 -0.00187 -0.00030 0.00242
F32 0.00562 0.00399 0.00730
F33 0.00809 -0.00415 0.00284
F34 0.00337 -0.00445 0.00001
F35 -0.00007 -0.00032 -0.00029
F36 0.00144 0.00012 -0.00031
F37 0.00651 -0.00091 -0.00929
F38 0.00007 -0.00023 0.00034
F39 -0.00249 -0.00119 -0.00064
F40 0.00334 0.00148 0.00261
Sb1 -0.00805 -0.00066 0.00155
Ta1 0.00002 -0.00052 -0.00152
Bi1 -0.00541 0.00037 -0.00654
Bi2 0.00260 0.00119 -0.00055
Bi3 -0.00030 0.00062 -0.00038
Bi4 0.00016 0.00344 0.00004
Bi5 0.05706 0.02935 0.10161
Bi6 -0.00023 -0.00245 0.00155

F29 moved by -0.01500 0.00000 0.00000; energy -123250.363695
F1 0.00143 0.00113 -0.00217
F2 -0.00123 0.00092 -0.00035
F3 -0.00021 -0.00392 0.00133
F4 -0.00012 0.00002 0.00021
F5 0.00029 -0.00005 -0.00039
F6 -0.00058 -0.00083 -0.00011
F7 -0.00039 -0.00057 -0.00005
F8 -0.00183 -0.00009 0.00035
F9 -0.00022 -0.00024 -0.00028
F10 0.00013 0.00031 0.00024
F11 -0.00043 0.00002 -0.00003
F12 -0.00006 -0.00011 0.00012
F13 -0.00019 -0.00020 0.00005
F14 -0.00060 0.00027 0.00016
F15 -0.00026 0.00000 0.00035
F16 0.00040 0.00090 0.00107
F17 -0.00034 0.00005 -0.00005
F18 -0.00039 0.00032 -0.00046
F19 -0.00120 0.00017 -0.00063
F20 0.00092 0.00033 -0.00035
F21 -0.00053 -0.00119 -0.00005
F22 0.00006 0.00044 0.00166
F23 0.00024 -0.00010 0.00028
F24 0.00098 0.00048 -0.00016
F25 -0.00042 0.00026 -0.00067
F26 -0.00005 -0.00002 0.00006
F27 -0.00067 -0.00186 0.00342
F28 0.00049 -0.00003 0.00011
F29 0.07499 0.02841 0.09860
F30 0.00143 -0.00049 -0.00069
F31 0.00150 0.00030 -0.00277
F32 -0.00528 -0.00368 -0.00766
F33 -0.00788 0.00465 -0.00278
F34 -0.00368 0.00453 0.00012
F35 0.00007 0.00007 -0.00028
F36 -0.00111 0.00012 -0.00018
F37 -0.00618 0.00054 0.00946
F38 -0.00017 0.00038 -0.00025
F39 0.00241 0.00045 0.00080
F40 -0.00287 -0.00189 -0.00251
Sb1 0.00689 -0.00016 0.00008
Ta1 0.00015 0.00007 0.00064
Bi1 0.00509 0.00014 0.00356
Bi2 -0.00298 -0.00121 -0.00118
Bi3 -0.00026 -0.00052 0.00036
Bi4 0.00036 -0.00277 -0.00076
Bi5 -0.05741 -0.02822 -0.09869
Bi6 -0.00005 0.00278 0.00051

F29 moved by -0.00576 0.01385 0.00000; energy -123250.363971
F1 0.00027 0.00024 -0.00144
F2 -0.00044 0.00075 -0.00004
F3 0.00249 0.00473 -0.00214
F4 0.00009 -0.00016 -0.00001
F5 0.00020 -0.00020 -0.00022
F6 -0.00018 0.00064 0.00047
F7 0.00008 -0.00065 -0.00020
F8 -0.00089 -0.00016 0.00014
F9 -0.00018 0.00009 0.00025
F10 0.00033 0.00129 0.00162
F11 0.00004 0.00029 -0.00007
F12 -0.00009 0.00004 0.00026
F13 -0.00007 -0.00019 0.00013
F14 -0.00026 0.00019 -0.00008
F15 -0.00002 -0.00008 0.00062
F16 -0.00001 0.00127 0.00058
F17 0.00011 0.00073 -0.00025
F18 -0.00033 0.00045 -0.00036
F19 -0.00030 -0.00008 -0.00020
F20 0.00036 0.00034 -0.00016
F21 0.00079 0.00022 -0.00020
F22 -0.00055 -0.00069 0.00184
F23 -0.00002 0.00038 -0.00006
F24 -0.00152 0.00085 0.00021
F25 -0.00052 0.00118 -0.00051
F26 -0.00001 0.00010 0.00005
F27 0.00194 0.00142 -0.00240
F28 0.00004 0.00026 -0.00063
F29 0.00218 -0.04007 -0.02808
F30 0.00042 -0.00146 -0.00049
F31 -0.00221 0.00011 -0.00727
F32 -0.00014 -0.00297 -0.00049
F33 -0.00698 0.00289 -0.00249
F34 -0.00509 0.00527 -0.00005
F35 -0.00004 0.00012 -0.00002
F36 -0.00007 -0.00013 -0.00026
F37 -0.00272 -0.00177 0.00433
F38 -0.00025 0.00038 -0.00014
F39 0.00012 0.01574 0.00469
F40 0.00073 -0.00082 0.00016
Sb1 0.00214 0.00043 0.00042
Ta1 -0.00034 -0.00148 -0.00148
Bi1 0.00103 0.00205 0.00101
Bi2 -0.00063 0.00200 0.00078
Bi3 0.00007 -0.00096 -0.00006
Bi4 0.00366 -0.01097 0.00223
Bi5 0.00703 0.02183 0.02851
Bi6 -0.00004 -0.00357 0.00150

F29 moved by 0.00576 -0.01385 0.00000; energy -123250.363976
F1 0.00021 0.00006 0.00169
F2 0.00023 -0.00035 0.00009
F3 -0.00221 -0.00472 0.00164
F4 -0.00008 0.00018 0.00027
F5 -0.00003 0.00022 0.00007
F6 0.00020 -0.00049 -0.00043
F7 0.00008 0.00026 -0.00017
F8 0.00019 0.00024 0.00029
F9 -0.00014 -0.00040 -0.00004
F10 -0.00023 -0.00017 -0.00068
F11 -0.00045 0.00004 -0.00001
F12 -0.00023 0.00007 0.00028
F13 -0.00006 -0.00029 0.00012
F14 0.00038 0.00017 -0.00050
F15 0.00006 0.00010 0.00047
F16 0.00017 -0.00102 0.00028
F17 0.00040 -0.00092 0.00003
F18 0.00025 -0.00141 0.00043
F19 0.00052 0.00007 -0.00014
F20 0.00067 0.00008 -0.00027
F21 -0.00054 -0.00057 0.00021
F22 0.00060 0.00033 -0.00144
F23 0.00019 -0.00041 0.00034
F24 0.00093 -0.00088 -0.00023
F25 0.00022 -0.00135 -0.00014
F26 0.00010 -0.00007 0.00005
F27 -0.00194 -0.00135 0.00332
F28 0.00004 -0.00065 0.00005
F29 -0.00140 0.04029 0.02967
F30 -0.00045 0.00138 0.00032
F31 0.00190 -0.00005 0.00706
F32 0.00019 0.00311 -0.00013
F33 0.00721 -0.00248 0.00257
F34 0.00484 -0.00518 0.00019
F35 0.00004 -0.00038 -0.00055
F36 0.00040 0.00038 -0.00023
F37 0.00314 0.00134 -0.00432
F38 0.00015 -0.00023 0.00022
F39 -0.00016 -0.01598 -0.00427
F40 -0.00019 0.00050 0.00001
Sb1 -0.00331 -0.00127 0.00126
Ta1 0.00051 0.00104 0.00061
Bi1 -0.00138 -0.00160 -0.00404
Bi2 0.00027 -0.00206 -0.00247
Bi3 -0.00063 0.00106 0.00005
Bi4 -0.00311 0.01157 -0.00292
Bi5 -0.00708 -0.02232 -0.02914
Bi6 -0.00021 0.00397 0.00054

F29 moved by -0.00148 -0.00223 0.01476; energy -123250.362464
F1 0.00229 -0.00172 0.00486
F2 -0.00048 0.00143 -0.00024
F3 -0.00163 -0.00343 -0.00001
F4 -0.00068 -0.00026 0.00120
F5 0.00033 0.00005 0.00209
F6 0.00037 0.00017 -0.00095
F7 -0.00020 -0.00087 0.00033
F8 0.00009 -0.00003 -0.00008
F9 -0.00022 0.00039 0.00166
F10 0.00038 0.00168 0.00163
F11 -0.00028 0.00016 0.00016
F12 -0.00015 0.00047 0.00078
F13 -0.00001 -0.00027 0.00060
F14 -0.00034 0.00046 0.00163
F15 0.00043 0.00011 0.00160
F16 -0.00007 -0.00026 -0.00059
F17 0.00013 -0.00001 -0.00077
F18 0.00025 -0.00117 0.00049
F19 0.00067 0.00000 0.00033
F20 -0.00028 0.00021 0.00047
F21 0.00027 0.00012 -0.00001
F22 -0.00276 0.00037 0.00617
F23 0.00053 -0.00158 0.00114
F24 0.00009 -0.00027 -0.00082
F25 0.00016 -0.00033 -0.00134
F26 0.00010 0.00012 0.00056
F27 -0.00332 -0.00469 0.00480
F28 -0.00029 -0.00075 -0.00010
F29 -0.08999 -0.06356 -0.26382
F30 -0.00027 0.00062 -0.00109
F31 0.00331 -0.00038 0.00447
F32 -0.00079 0.00055 -0.00212
F33 0.00335 -0.00158 -0.00083
F34 -0.00041 0.00085 -0.00138
F35 0.00023 0.00003 0.00063
F36 -0.00001 -0.00029 -0.00141
F37 -0.01132 0.00045 0.00900
F38 0.00006 -0.00028 0.00115
F39 -0.00038 0.00413 -0.00261
F40 0.00370 0.00081 0.00170
Sb1 0.00570 0.00126 -0.00165
Ta1 0.00002 -0.00207 -0.00459
Bi1 -0.00822 0.00211 -0.00481
Bi2 0.00284 0.00395 -0.01358
Bi3 -0.00046 0.00105 -0.00355
Bi4 0.00033 -0.00121 0.00564
Bi5 0.09717 0.06281 0.25023
Bi6 -0.00006 0.00055 0.00303

F29 moved by 0.00148 0.00223 -0.01476; energy -123250.362524
F1 -0.00190 0.00209 -0.00476
F2 0.00025 -0.00098 0.00027
F3 0.00193 0.00349 -0.00057
F4 0.00069 0.00028 -0.00093
F5 -0.00016 -0.00004 -0.00224
F6 -0.00034 0.00000 0.00100
F7 0.00036 0.00046 -0.00070
F8 -0.00077 0.00011 0.00052
F9 -0.00011 -0.00069 -0.00144
F10 -0.00027 -0.00056 -0.00066
F11 -0.00013 0.00018 -0.00024
F12 -0.00017 -0.00036 -0.00023
F13 -0.00011 -0.00021 -0.00036
F14 0.00044 -0.00009 -0.00220
F15 -0.00039 -0.00009 -0.00051
F16 0.00023 0.00053 0.00146
F17 0.00036 -0.00018 0.00055
F18 -0.00032 0.00020 -0.00040
F19 -0.00044 -0.00001 -0.00067
F20 0.00130 0.00020 -0.00089
F21 -0.00001 -0.00045 0.00001
F22 0.00291 -0.00080 -0.00592
F23 -0.00037 0.00156 -0.00086
F24 -0.00065 0.00024 0.00079
F25 -0.00045 0.00014 0.00065
F26 -0.00001 -0.00008 -0.00044
F27 0.00337 0.00487 -0.00387
F28 0.00036 0.00036 -0.00050
F29 0.08275 0.05735 0.24959
F30 0.00025 -0.00077 0.00073
F31 -0.00350 0.00019 -0.00464
F32 0.00096 -0.00039 0.00140
F33 -0.00282 0.00186 0.00101
F34 -0.00010 -0.00056 0.00150
F35 -0.00023 -0.00028 -0.00120
F36 0.00034 0.00052 0.00089
F37 0.01128 -0.00082 -0.00868
F38 -0.00015 0.00042 -0.00106
F39 0.00025 -0.00473 0.00269
F40 -0.00320 -0.00116 -0.00153
Sb1 -0.00676 -0.00205 0.00334
Ta1 0.00015 0.00163 0.00367
Bi1 0.00792 -0.00167 0.00171
Bi2 -0.00323 -0.00402 0.01192
Bi3 -0.00010 -0.00094 0.00351
Bi4 0.00020 0.00180 -0.00630
Bi5 -0.08926 -0.05642 -0.23451
Bi6 -0.00018 -0.00023 -0.00091

F30 moved by 0.01500 0.00000 0.00000; energy -123250.363995
F1 0.00066 0.00020 -0.00008
F2 0.00128 -0.00067 0.00024
F3 0.00026 0.00074 -0.00048
F4 -0.00024 -0.00078 0.00202
F5 0.00073 0.00267 -0.00323
F6 0.00044 0.00029 -0.00031
F7 0.00104 0.00016 -0.00040
F8 0.00003 -0.00003 0.00004
F9 0.00043 0.00041 0.00130
F10 0.00030 0.00064 0.00065
F11 -0.00025 0.00023 -0.00004
F12 -0.00014 0.00035 0.00024
F13 -0.00085 -0.00008 0.00021
F14 0.00127 0.00046 -0.00028
F15 0.00013 0.00000 0.00052
F16 0.00017 -0.00014 0.00055
F17 -0.00010 -0.00019 -0.00017
F18 0.00015 -0.00058 0.00010
F19 0.00574 -0.00172 -0.00044
F20 0.00147 0.00029 -0.00060
F21 0.00321 0.00337 -0.00167
F22 -0.00018 -0.00016 0.00006
F23 0.00018 -0.00003 -0.00158
F24 0.00035 -0.00008 -0.00007
F25 -0.00028 -0.00034 -0.00032
F26 -0.00002 -0.00006 0.00013
F27 -0.00027 0.00006 0.00036
F28 0.00062 -0.00014 0.00015
F29 -0.00140 -0.00039 -0.00039
F30 -0.03494 -0.01277 -0.02841
F31 -0.00320 -0.00146 -0.00038
F32 0.00060 -0.00170 -0.00751
F33 0.00048 0.00021 0.00030
F34 -0.00012 -0.00029 0.00003
F35 0.00473 -0.00546 -0.00264
F36 0.00173 0.00033 -0.00020
F37 0.01356 0.00491 0.00361
F38 -0.00003 -0.00051 -0.00004
F39 -0.00066 -0.00380 0.00489
F40 0.00033 -0.00016 0.00010
Sb1 -0.01288 -0.00150 0.00338
Ta1 -0.00095 -0.00114 -0.00157
Bi1 -0.00128 0.00020 -0.00155
Bi2 0.00204 0.00041 0.00078
Bi3 0.00093 0.00191 0.00250
Bi4 0.00003 0.00296 -0.00070
Bi5 0.01864 0.01447 0.02943
Bi6 -0.00357 -0.00125 0.00150

F30 moved by -0.01500 0.00000 0.00000; energy -123250.363998
F1 -0.00018 0.00010 0.00035
F2 -0.00149 0.00111 -0.00020
F3 0.00009 -0.00066 -0.00008
F4 0.00024 0.00078 -0.00174
F5 -0.00056 -0.00270 0.00312
F6 -0.00041 -0.00014 0.00035
F7 -0.00088 -0.00057 0.00003
F8 -0.00072 0.00011 0.00039
F9 -0.00074 -0.00071 -0.00107
F10 -0.00019 0.00048 0.00031
F11 -0.00016 0.00010 -0.00004
F12 -0.00018 -0.00024 0.00030
F13 0.00072 -0.00041 0.00003
F14 -0.00115 -0.00009 -0.00029
F15 -0.00009 0.00002 0.00057
F16 -0.00001 0.00040 0.00032
F17 0.00059 -0.00001 -0.00005
F18 -0.00023 -0.00038 -0.00002
F19 -0.00540 0.00164 0.00009
F20 -0.00044 0.00013 0.00018
F21 -0.00293 -0.00364 0.00165
F22 0.00022 -0.00020 0.00036
F23 -0.00003 0.00000 0.00188
F24 -0.00090 0.00006 0.00005
F25 -0.00003 0.00016 -0.00036
F26 0.00011 0.00009 -0.00002
F27 0.00023 0.00000 0.00060
F28 -0.00053 -0.00025 -0.00073
F29 0.00150 -0.00012 0.00047
F30 0.03447 0.01180 0.02664
F31 0.00286 0.00155 0.00007
F32 -0.00052 0.00182 0.00678
F33 -0.00001 0.00010 -0.00018
F34 -0.00034 0.00052 0.00012
F35 -0.00490 0.00539 0.00211
F36 -0.00142 -0.00010 -0.00031
F37 -0.01353 -0.00549 -0.00380
F38 -0.00007 0.00066 0.00012
F39 0.00063 0.00313 -0.00469
F40 0.00022 -0.00017 0.00007
Sb1 0.01177 0.00067 -0.00173
Ta1 0.00112 0.00070 0.00069
Bi1 0.00096 0.00026 -0.00147
Bi2 -0.00240 -0.00046 -0.00247
Bi3 -0.00149 -0.00179 -0.00252
Bi4 0.00050 -0.00232 -0.00001
Bi5 -0.01742 -0.01303 -0.02643
Bi6 0.00329 0.00160 0.00057

F30 moved by -0.00576 0.01385 0.00000; energy -123250.363721
F1 0.00044 0.00002 0.00001
F2 -0.00017 -0.00091 0.00010
F3 0.00089 0.00100 -0.00019
F4 -0.00061 -0.00027 -0.00151
F5 0.00186 0.00158 -0.00329
F6 0.00000 -0.00041 -0.00037
F7 -0.00027 0.00018 -0.00026
F8 -0.00067 0.00003 0.00049
F9 0.00008 -0.00012 0.00034
F10 0.00012 0.00065 0.00088
F11 -0.00003 0.00013 0.00011
F12 -0.00010 0.00031 0.00028
F13 0.00023 0.00300 0.00251
F14 -0.00054 -0.00039 -0.00088
F15 0.00001 0.00010 0.00058
F16 -0.00016 0.00060 0.00015
F17 0.00034 0.00032 -0.00018
F18 0.00000 -0.00088 0.00018
F19 -0.00398 0.00075 -0.00016
F20 -0.00034 0.00025 0.00029
F21 0.00328 0.00145 -0.00146
F22 -0.00005 -0.00006 0.00014
F23 -0.00042 -0.00146 0.00264
F24 -0.00116 0.00076 0.00035
F25 -0.00065 0.00090 -0.00044
F26 -0.00006 0.00027 0.00026
F27 0.00010 -0.00014 0.00079
F28 0.00062 0.00067 -0.00015
F29 0.00102 -0.00144 0.00072
F30 0.00245 -0.07652 -0.09438
F31 0.00123 0.00748 0.00786
F32 0.00047 -0.00162 0.00227
F33 0.00010 0.00002 0.00004
F34 -0.00090 0.00112 0.00065
F35 -0.00697 0.00573 0.00241
F36 -0.00029 0.00021 -0.00004
F37 0.00005 -0.00247 -0.00080
F38 -0.00052 0.00152 -0.00010
F39 -0.00299 0.00492 -0.01008
F40 0.00020 -0.00006 0.00015
Sb1 0.00250 0.00073 0.00136
Ta1 -0.00014 -0.00040 -0.00155
Bi1 0.00030 0.00041 -0.00190
Bi2 -0.00019 0.00314 -0.00053
Bi3 0.00188 -0.00482 -0.00505
Bi4 0.00268 -0.00603 -0.00002
Bi5 0.00298 0.06064 0.09612
Bi6 -0.00247 -0.00102 0.00165

F30 moved by 0.00576 -0.01385 0.00000; energy -123250.363727
F1 0.00004 0.00027 0.00025
F2 -0.00004 0.00131 -0.00006
F3 -0.00056 -0.00092 -0.00037
F4 0.00063 0.00030 0.00177
F5 -0.00172 -0.00157 0.00316
F6 0.00003 0.00056 0.00041
F7 0.00044 -0.00057 -0.00011
F8 -0.00002 0.00005 -0.00006
F9 -0.00041 -0.00019 -0.00013
F10 -0.00002 0.00048 0.00007
F11 -0.00039 0.00020 -0.00019
F12 -0.00022 -0.00019 0.00026
F13 -0.00031 -0.00339 -0.00220
F14 0.00066 0.00075 0.00030
F15 0.00002 -0.00009 0.00050
F16 0.00032 -0.00034 0.00071
F17 0.00016 -0.00052 -0.00004
F18 -0.00008 -0.00009 -0.00010
F19 0.00429 -0.00078 -0.00018
F20 0.00136 0.00017 -0.00070
F21 -0.00301 -0.00179 0.00146
F22 0.00010 -0.00029 0.00028
F23 0.00057 0.00141 -0.00233
F24 0.00060 -0.00079 -0.00038
F25 0.00035 -0.00108 -0.00024
F26 0.00016 -0.00024 -0.00015
F27 -0.00014 0.00020 0.00015
F28 -0.00054 -0.00107 -0.00042
F29 -0.00092 0.00095 -0.00062
F30 -0.00148 0.07575 0.09582
F31 -0.00161 -0.00776 -0.00846
F32 -0.00036 0.00182 -0.00286
F33 0.00036 0.00029 0.00008
F34 0.00045 -0.00090 -0.00052
F35 0.00669 -0.00581 -0.00292
F36 0.00063 0.00003 -0.00046
F37 0.00040 0.00210 0.00084
F38 0.00042 -0.00137 0.00018
F39 0.00287 -0.00554 0.01012
F40 0.00034 -0.00027 0.00002
Sb1 -0.00370 -0.00157 0.00032
Ta1 0.00032 -0.00004 0.00068
Bi1 -0.00063 0.00005 -0.00112
Bi2 -0.00021 -0.00318 -0.00111
Bi3 -0.00247 0.00490 0.00499
Bi4 -0.00218 0.00665 -0.00066
Bi5 -0.00327 -0.05942 -0.09640
Bi6 0.00224 0.00142 0.00041

F30 moved by -0.00148 -0.00223 0.01476; energy -123250.362465
F1 -0.00145 -0.00003 0.00121
F2 -0.00047 0.00055 -0.00083
F3 0.00040 0.00025 -0.00028
F4 0.00190 -0.00251 0.00674
F5 -0.00341 -0.00557 0.00471
F6 -0.00038 -0.00044 0.00022
F7 0.00012 -0.00025 -0.00095
F8 -0.00068 0.00000 0.00133
F9 0.00074 0.00062 0.00130
F10 0.00062 0.00071 0.00208
F11 0.00014 0.00034 0.00049
F12 -0.00014 -0.00006 0.00048
F13 -0.00051 0.00313 0.00158
F14 -0.00041 -0.00020 -0.00154
F15 0.00009 0.00009 0.00107
F16 0.00044 -0.00002 0.00219
F17 -0.00014 -0.00049 0.00036
F18 0.00028 -0.00118 0.00075
F19 0.00064 -0.00003 -0.00157
F20 -0.00020 0.00022 0.00025
F21 -0.00205 -0.00269 0.00016
F22 0.00005 -0.00097 0.00131
F23 -0.00279 0.00153 0.00546
F24 0.00100 0.00024 -0.00029
F25 -0.00044 -0.00028 -0.00136
F26 -0.00003 0.00041 0.00124
F27 -0.00012 0.00034 0.00274
F28 -0.00001 0.00015 -0.00131
F29 0.00076 -0.00022 -0.00078
F30 -0.02070 -0.09409 -0.25677
F31 0.00062 -0.00046 -0.00163
F32 -0.00099 0.00286 0.00399
F33 0.00031 0.00047 0.00100
F34 -0.00045 0.00062 0.00066
F35 -0.00254 0.00200 -0.00132
F36 -0.00018 0.00025 -0.00120
F37 0.00318 0.00071 -0.00246
F38 -0.00025 0.00041 -0.00030
F39 0.00521 -0.01131 0.01019
F40 0.00021 -0.00018 0.00059
Sb1 -0.00140 -0.00058 0.00701
Ta1 -0.00163 -0.00101 -0.00469
Bi1 0.00084 0.00046 -0.00518
Bi2 0.00242 0.00435 -0.01423
Bi3 0.00455 -0.00687 -0.00315
Bi4 -0.00049 0.00651 -0.00324
Bi5 0.01744 0.10187 0.24088
Bi6 0.00008 0.00024 0.00311

F30 moved by 0.00148 0.00223 -0.01476; energy -123250.362401
F1 0.00192 0.00032 -0.00095
F2 0.00026 -0.00013 0.00089
F3 -0.00007 -0.00017 -0.00026
F4 -0.00177 0.00245 -0.00629
F5 0.00349 0.00544 -0.00483
F6 0.00041 0.00062 -0.00016
F7 0.00004 -0.00014 0.00058
F8 0.00000 0.00008 -0.00090
F9 -0.00106 -0.00093 -0.00110
F10 -0.00052 0.00042 -0.00114
F11 -0.00055 -0.00001 -0.00058
F12 -0.00018 0.00016 0.00006
F13 0.00039 -0.00357 -0.00134
F14 0.00052 0.00056 0.00095
F15 -0.00005 -0.00007 0.00001
F16 -0.00029 0.00029 -0.00135
F17 0.00065 0.00030 -0.00058
F18 -0.00037 0.00023 -0.00068
F19 -0.00048 0.00004 0.00125
F20 0.00124 0.00020 -0.00068
F21 0.00230 0.00238 -0.00012
F22 -0.00001 0.00061 -0.00089
F23 0.00284 -0.00149 -0.00501
F24 -0.00160 -0.00027 0.00028
F25 0.00014 0.00011 0.00071
F26 0.00012 -0.00038 -0.00114
F27 0.00008 -0.00029 -0.00179
F28 0.00008 -0.00055 0.00073
F29 -0.00057 -0.00028 0.00106
F30 0.02311 0.10290 0.27165
F31 -0.00093 0.00041 0.00143
F32 0.00133 -0.00275 -0.00475
F33 0.00016 -0.00016 -0.00088
F34 0.00001 -0.00040 -0.00052
F35 0.00259 -0.00231 0.00069
F36 0.00052 -0.00002 0.00073
F37 -0.00283 -0.00110 0.00257
F38 0.00015 -0.00027 0.00038
F39 -0.00551 0.01110 -0.01034
F40 0.00033 -0.00016 -0.00042
Sb1 0.00026 -0.00025 -0.00540
Ta1 0.00180 0.00057 0.00387
Bi1 -0.00118 0.00000 0.00218
Bi2 -0.00279 -0.00437 0.01252
Bi3 -0.00508 0.00694 0.00320
Bi4 0.00102 -0.00599 0.00253
Bi5 -0.01948 -0.11034 -0.25503
Bi6 -0.00028 0.00013 -0.00111

F31 moved by 0.01500 0.00000 0.00000; energy -123250.364006
F1 0.00073 0.00003 0.00006
F2 0.00079 0.00026 -0.00004
F3 0.00673 0.00621 0.00375
F4 -0.00043 -0.00003 0.00021
F5 0.00008 -0.00062 -0.00307
F6 0.00015 0.00090 0.00036
F7 0.00142 -0.00047 -0.00037
F8 0.00002 0.00014 0.00009
F9 -0.00014 -0.00002 0.00022
F10 -0.00010 0.00065 0.00057
F11 -0.00016 0.00018 -0.00003
F12 -0.00016 0.00028 0.00022
F13 0.00013 -0.00045 0.00014
F14 0.00125 0.00035 -0.00043
F15 0.00019 0.00006 0.00070
F16 0.00002 -0.00044 0.00011
F17 0.00116 -0.00035 -0.00027
F18 0.00000 -0.00050 0.00007
F19 0.00647 0.00154 0.00095
F20 0.00017 0.00011 -0.00016
F21 0.00066 0.00044 -0.00002
F22 -0.00033 0.00009 0.00017
F23 0.00018 -0.00065 0.00019
F24 -0.00257 -0.00082 0.00029
F25 0.00315 -0.00359 -0.00067
F26 0.00013 -0.00008 0.00003
F27 -0.00021 -0.00013 0.00046
F28 0.00040 0.00233 -0.00156
F29 -0.00163 -0.00319 0.00285
F30 -0.00305 0.00023 0.00047
F31 -0.03343 0.03643 -0.01498
F32 -0.00134 0.00466 -0.00215
F33 0.00051 0.00007 0.00025
F34 0.00287 -0.00295 -0.00579
F35 -0.00013 -0.00043 -0.00039
F36 0.00167 0.00039 -0.00018
F37 0.00881 -0.00421 -0.00077
F38 0.00021 -0.00096 0.00126
F39 0.00020 -0.00138 0.00022
F40 0.00058 -0.00023 0.00022
Sb1 -0.01267 -0.00175 0.00299
Ta1 0.00022 -0.00065 -0.00063
Bi1 -0.00167 0.00023 -0.00196
Bi2 0.00129 0.00071 -0.00028
Bi3 -0.00025 0.00152 -0.00029
Bi4 -0.00136 0.00706 0.00187
Bi5 0.01887 -0.03544 0.01412
Bi6 0.00069 -0.00558 0.00120

F31 moved by -0.01500 0.00000 0.00000; energy -123250.364014
F1 -0.00025 0.00026 0.00020
F2 -0.00101 0.00019 0.00007
F3 -0.00661 -0.00629 -0.00448
F4 0.00043 0.00005 0.00005
F5 0.00010 0.00064 0.00296
F6 -0.00012 -0.00074 -0.00032
F7 -0.00125 0.00006 0.00001
F8 -0.00071 -0.00006 0.00035
F9 -0.00019 -0.00029 -0.00001
F10 0.00020 0.00048 0.00039
F11 -0.00026 0.00016 -0.00005
F12 -0.00016 -0.00017 0.00032
F13 -0.00025 -0.00005 0.00010
F14 -0.00113 0.00002 -0.00013
F15 -0.00015 -0.00004 0.00039
F16 0.00014 0.00070 0.00076
F17 -0.00067 0.00015 0.00005
F18 -0.00008 -0.00046 0.00001
F19 -0.00610 -0.00149 -0.00123
F20 0.00086 0.00031 -0.00026
F21 -0.00042 -0.00078 0.00004
F22 0.00038 -0.00045 0.00025
F23 -0.00001 0.00063 0.00008
F24 0.00202 0.00081 -0.00032
F25 -0.00341 0.00334 0.00000
F26 -0.00003 0.00011 0.00008
F27 0.00017 0.00018 0.00049
F28 -0.00032 -0.00275 0.00101
F29 0.00173 0.00267 -0.00284
F30 0.00301 -0.00032 -0.00059
F31 0.03234 -0.03446 0.01420
F32 0.00139 -0.00442 0.00153
F33 -0.00004 0.00023 -0.00013
F34 -0.00331 0.00315 0.00581
F35 0.00014 0.00018 -0.00018
F36 -0.00134 -0.00015 -0.00032
F37 -0.00863 0.00398 0.00077
F38 -0.00031 0.00110 -0.00117
F39 -0.00023 0.00060 0.00002
F40 -0.00003 -0.00010 -0.00005
Sb1 0.01155 0.00092 -0.00134
Ta1 -0.00004 0.00021 -0.00025
Bi1 0.00133 0.00024 -0.00107
Bi2 -0.00166 -0.00076 -0.00141
Bi3 -0.00033 -0.00140 0.00027
Bi4 0.00187 -0.00641 -0.00256
Bi5 -0.01756 0.03422 -0.01233
Bi6 -0.00096 0.00595 0.00084

F31 moved by -0.00576 0.01385 0.00000; energy -123250.362053
F1 -0.00006 0.00032 -0.00031
F2 -0.00077 0.00236 -0.00023
F3 0.00339 0.00044 0.00106
F4 0.00013 -0.00044 0.00036
F5 -0.00050 -0.00061 0.00137
F6 0.00069 0.00112 0.00037
F7 -0.00007 -0.00124 -0.00012
F8 -0.00026 -0.00008 0.00008
F9 0.00014 0.00032 0.00046
F10 0.00045 0.00062 0.00128
F11 0.00006 0.00031 0.00000
F12 -0.00004 0.00001 0.00011
F13 -0.00089 0.00087 0.00052
F14 -0.00072 0.00005 -0.00003
F15 -0.00011 -0.00014 0.00028
F16 -0.00023 0.00103 0.00074
F17 -0.00046 0.00056 0.00021
F18 -0.00013 0.00007 -0.00006
F19 -0.00113 -0.00106 -0.00022
F20 0.00100 0.00062 -0.00043
F21 0.00156 0.00104 -0.00012
F22 0.00041 -0.00062 -0.00033
F23 -0.00041 0.00072 0.00047
F24 -0.00054 0.00641 0.00270
F25 -0.00530 0.00446 0.00095
F26 -0.00026 0.00024 -0.00024
F27 0.00007 0.00022 -0.00019
F28 0.00340 0.00464 -0.00162
F29 0.00036 0.00078 -0.00150
F30 -0.00022 0.00708 0.00040
F31 0.04589 -0.30281 0.10142
F32 0.00120 -0.00079 -0.00054
F33 -0.00026 0.00048 -0.00020
F34 -0.00393 0.00120 0.00578
F35 -0.00067 0.00117 -0.00010
F36 -0.00068 -0.00065 -0.00030
F37 -0.00817 0.00045 0.00126
F38 -0.00131 0.00238 -0.00274
F39 -0.00394 0.01035 -0.00264
F40 -0.00023 -0.00043 -0.00017
Sb1 0.00706 0.00274 -0.00123
Ta1 -0.00115 -0.00123 -0.00118
Bi1 0.00139 0.00004 -0.00034
Bi2 -0.00066 0.00116 0.00026
Bi3 0.00248 -0.00527 0.00067
Bi4 0.00880 -0.01168 -0.00664
Bi5 -0.03613 0.28307 -0.09818
Bi6 -0.00918 -0.01033 -0.00110

F31 moved by 0.00576 -0.01385 0.00000; energy -123250.362144
F1 0.00055 -0.00003 0.00055
F2 0.00055 -0.00194 0.00028
F3 -0.00297 -0.00025 -0.00157
F4 -0.00013 0.00045 -0.00010
F5 0.00067 0.00059 -0.00157
F6 -0.00066 -0.00095 -0.00033
F7 0.00023 0.00084 -0.00025
F8 -0.00043 0.00016 0.00035
F9 -0.00046 -0.00062 -0.00024
F10 -0.00034 0.00051 -0.00032
F11 -0.00047 0.00002 -0.00008
F12 -0.00028 0.00011 0.00043
F13 0.00076 -0.00134 -0.00027
F14 0.00081 0.00030 -0.00055
F15 0.00015 0.00016 0.00080
F16 0.00039 -0.00076 0.00013
F17 0.00096 -0.00075 -0.00043
F18 0.00005 -0.00103 0.00013
F19 0.00127 0.00103 -0.00012
F20 0.00002 -0.00020 0.00001
F21 -0.00130 -0.00136 0.00012
F22 -0.00037 0.00027 0.00074
F23 0.00057 -0.00077 -0.00019
F24 -0.00004 -0.00665 -0.00283
F25 0.00512 -0.00469 -0.00162
F26 0.00035 -0.00021 0.00036
F27 -0.00011 -0.00017 0.00113
F28 -0.00340 -0.00510 0.00109
F29 -0.00037 -0.00138 0.00129
F30 0.00022 -0.00680 -0.00022
F31 -0.04482 0.28300 -0.09324
F32 -0.00098 0.00094 -0.00008
F33 0.00072 -0.00017 0.00031
F34 0.00345 -0.00088 -0.00564
F35 0.00067 -0.00141 -0.00046
F36 0.00100 0.00088 -0.00019
F37 0.00827 -0.00084 -0.00120
F38 0.00122 -0.00222 0.00287
F39 0.00388 -0.01108 0.00286
F40 0.00077 0.00010 0.00034
Sb1 -0.00809 -0.00348 0.00282
Ta1 0.00132 0.00078 0.00030
Bi1 -0.00171 0.00042 -0.00266
Bi2 0.00029 -0.00116 -0.00186
Bi3 -0.00302 0.00533 -0.00072
Bi4 -0.00832 0.01224 0.00601
Bi5 0.03513 -0.26251 0.09066
Bi6 0.00898 0.01060 0.00318

F31 moved by -0.00148 -0.00223 0.01476; energy -123250.363503
F1 -0.00101 -0.00014 0.00150
F2 -0.00034 0.00037 -0.00048
F3 0.00261 0.00204 -0.00068
F4 0.00023 0.00024 0.00086
F5 -0.00135 0.00138 0.00647
F6 -0.00031 -0.00021 -0.00008
F7 -0.00017 -0.00011 -0.00049
F8 -0.00043 0.00000 0.00060
F9 -0.00018 0.00003 0.00060
F10 0.00037 0.00085 0.00148
F11 -0.00023 0.00019 0.00020
F12 -0.00020 -0.00024 0.00061
F13 0.00033 -0.00036 0.00012
F14 0.00013 0.00037 -0.00028
F15 0.00011 0.00008 0.00108
F16 0.00025 0.00065 0.00109
F17 -0.00013 0.00001 -0.00019
F18 0.00006 -0.00076 0.00039
F19 0.00174 0.00054 -0.00079
F20 -0.00028 -0.00008 0.00028
F21 -0.00031 -0.00054 -0.00046
F22 -0.00003 -0.00075 0.00145
F23 -0.00008 0.00073 0.00029
F24 0.00082 0.00070 -0.00100
F25 0.00030 -0.00054 -0.00222
F26 0.00028 0.00000 0.00121
F27 -0.00015 -0.00010 0.00159
F28 -0.00214 -0.00396 -0.00016
F29 0.00273 -0.00644 0.00349
F30 0.00029 0.00744 -0.00043
F31 -0.01616 0.13701 -0.08292
F32 0.00002 -0.00240 -0.00173
F33 0.00071 0.00000 0.00044
F34 -0.00607 0.00446 0.00614
F35 -0.00002 -0.00045 -0.00059
F36 -0.00009 0.00004 -0.00126
F37 -0.00116 0.00124 -0.00169
F38 0.00144 -0.00266 0.00296
F39 0.00174 -0.00500 0.00087
F40 0.00075 -0.00021 0.00056
Sb1 -0.00035 -0.00143 0.00335
Ta1 0.00012 -0.00023 -0.00301
Bi1 -0.00097 0.00076 -0.00405
Bi2 0.00011 -0.00066 -0.00799
Bi3 -0.00090 0.00172 -0.00135
Bi4 0.00053 -0.00238 0.00261
Bi5 0.01502 -0.13397 0.06609
Bi6 0.00254 0.00265 0.00554

F31 moved by 0.00148 0.00223 -0.01476; energy -123250.363507
F1 0.00146 0.00043 -0.00123
F2 0.00014 0.00005 0.00053
F3 -0.00225 -0.00193 0.00016
F4 -0.00021 -0.00021 -0.00061
F5 0.00144 -0.00132 -0.00645
F6 0.00034 0.00038 0.00014
F7 0.00033 -0.00029 0.00011
F8 -0.00025 0.00008 -0.00017
F9 -0.00015 -0.00034 -0.00040
F10 -0.00026 0.00027 -0.00051
F11 -0.00018 0.00015 -0.00028
F12 -0.00012 0.00035 -0.00007
F13 -0.00044 -0.00013 0.00012
F14 -0.00002 -0.00001 -0.00030
F15 -0.00008 -0.00006 0.00000
F16 -0.00009 -0.00039 -0.00022
F17 0.00063 -0.00021 -0.00002
F18 -0.00015 -0.00020 -0.00032
F19 -0.00155 -0.00055 0.00044
F20 0.00130 0.00050 -0.00070
F21 0.00056 0.00021 0.00047
F22 0.00008 0.00038 -0.00103
F23 0.00024 -0.00073 -0.00002
F24 -0.00139 -0.00071 0.00098
F25 -0.00062 0.00038 0.00154
F26 -0.00018 0.00003 -0.00109
F27 0.00012 0.00016 -0.00064
F28 0.00218 0.00349 -0.00041
F29 -0.00280 0.00611 -0.00368
F30 -0.00032 -0.00744 0.00035
F31 0.01659 -0.14110 0.08220
F32 0.00011 0.00262 0.00115
F33 -0.00025 0.00031 -0.00031
F34 0.00581 -0.00434 -0.00622
F35 0.00002 0.00019 0.00002
F36 0.00042 0.00020 0.00077
F37 0.00155 -0.00167 0.00171
F38 -0.00149 0.00274 -0.00277
F39 -0.00179 0.00428 -0.00065
F40 -0.00021 -0.00013 -0.00039
Sb1 -0.00080 0.00061 -0.00169
Ta1 0.00005 -0.00021 0.00214
Bi1 0.00066 -0.00030 0.00103
Bi2 -0.00050 0.00059 0.00631
Bi3 0.00034 -0.00162 0.00137
Bi4 0.00005 0.00296 -0.00338
Bi5 -0.01532 0.13867 -0.06451
Bi6 -0.00282 -0.00235 -0.00345

F32 moved by 0.01500 0.00000 0.00000; energy -123250.362099
F1 0.00106 0.00001 0.00038
F2 0.00598 0.00198 0.00277
F3 0.00070 0.00183 -0.00041
F4 -0.00054 0.00019 -0.00040
F5 0.00020 0.00016 -0.00076
F6 0.00361 0.00571 -0.00159
F7 0.00121 -0.00061 0.00019
F8 0.00227 -0.00023 -0.00261
F9 -0.00023 0.00022 0.00089
F10 0.00036 0.00100 0.00080
F11 -0.00030 0.00026 -0.00018
F12 -0.00013 0.00036 0.00030
F13 -0.00017 -0.00072 -0.00009
F14 0.00132 0.00030 0.00019
F15 0.00034 -0.00019 0.00021
F16 0.00021 -0.00060 0.00052
F17 -0.00053 -0.00050 -0.00011
F18 0.00015 0.00011 -0.00018
F19 0.00334 -0.00299 0.00548
F20 0.00108 0.00033 -0.00032
F21 -0.00080 0.00288 0.00125
F22 -0.00040 -0.00020 0.00038
F23 0.00034 -0.00024 -0.00029
F24 0.00197 0.00035 -0.00026
F25 -0.00049 -0.00100 -0.00028
F26 -0.00004 -0.00016 -0.00020
F27 -0.00031 -0.00068 0.00191
F28 0.00068 0.00074 0.00001
F29 0.00536 0.00176 -0.00014
F30 0.00056 0.00070 -0.00097
F31 -0.00151 0.00057 -0.00025
F32 -0.28465 -0.06843 0.09370
F33 0.00165 0.00007 0.00028
F34 -0.00080 -0.00125 0.00002
F35 0.00043 -0.00046 -0.00059
F36 0.00657 -0.00273 0.00107
F37 0.01188 0.00027 -0.00271
F38 -0.00019 0.00012 -0.00011
F39 0.00474 -0.00835 0.00124
F40 0.00161 -0.00052 0.00049
Sb1 -0.01571 0.00239 -0.00483
Ta1 -0.00038 -0.00172 -0.00115
Bi1 -0.00593 0.00072 -0.00078
Bi2 0.00097 -0.00011 0.00035
Bi3 -0.00090 0.00135 0.00113
Bi4 0.00029 0.00850 -0.00233
Bi5 0.26166 0.07083 -0.09093
Bi6 -0.00634 -0.01213 -0.00109

F32 moved by -0.01500 0.00000 0.00000; energy -123250.362001
F1 -0.00056 0.00029 -0.00013
F2 -0.00601 -0.00148 -0.00262
F3 -0.00037 -0.00177 -0.00013
F4 0.00054 -0.00017 0.00068
F5 -0.00003 -0.00015 0.00062
F6 -0.00354 -0.00542 0.00157
F7 -0.00106 0.00021 -0.00055
F8 -0.00296 0.00030 0.00299
F9 -0.00009 -0.00053 -0.00068
F10 -0.00025 0.00013 0.00015
F11 -0.00011 0.00007 0.00010
F12 -0.00019 -0.00025 0.00024
F13 0.00005 0.00024 0.00034
F14 -0.00122 0.00006 -0.00077
F15 -0.00030 0.00020 0.00087
F16 -0.00005 0.00088 0.00035
F17 0.00104 0.00030 -0.00011
F18 -0.00023 -0.00107 0.00025
F19 -0.00320 0.00297 -0.00579
F20 -0.00005 0.00009 -0.00010
F21 0.00098 -0.00333 -0.00128
F22 0.00045 -0.00015 0.00005
F23 -0.00017 0.00020 0.00058
F24 -0.00252 -0.00037 0.00023
F25 0.00019 0.00084 -0.00040
F26 0.00013 0.00019 0.00031
F27 0.00029 0.00075 -0.00091
F28 -0.00061 -0.00114 -0.00059
F29 -0.00555 -0.00243 -0.00009
F30 -0.00056 -0.00066 0.00108
F31 0.00122 -0.00065 -0.00006
F32 0.30400 0.07499 -0.10297
F33 -0.00119 0.00024 -0.00017
F34 0.00034 0.00159 0.00013
F35 -0.00043 0.00021 0.00003
F36 -0.00609 0.00285 -0.00156
F37 -0.01146 -0.00066 0.00270
F38 0.00010 0.00003 0.00020
F39 -0.00499 0.00801 -0.00109
F40 -0.00108 0.00018 -0.00033
Sb1 0.01462 -0.00317 0.00642
Ta1 0.00055 0.00128 0.00029
Bi1 0.00565 -0.00026 -0.00221
Bi2 -0.00138 0.00005 -0.00213
Bi3 0.00033 -0.00126 -0.00117
Bi4 0.00020 -0.00804 0.00170
Bi5 -0.28049 -0.07678 0.10085
Bi6 0.00620 0.01250 0.00313

F32 moved by -0.00576 0.01385 0.00000; energy -123250.363994
F1 -0.00036 0.00000 0.00021
F2 -0.00008 -0.00202 0.00026
F3 0.00053 0.00076 -0.00033
F4 0.00037 -0.00020 0.00009
F5 0.00003 -0.00022 -0.00009
F6 0.00254 0.00164 -0.00149
F7 -0.00057 0.00054 -0.00037
F8 -0.00135 -0.00011 0.00140
F9 -0.00004 -0.00025 0.00022
F10 0.00020 0.00065 0.00063
F11 -0.00002 0.00025 -0.00008
F12 -0.00017 0.00009 0.00030
F13 -0.00023 -0.00001 0.00025
F14 -0.00055 -0.00016 -0.00065
F15 -0.00009 0.00004 0.00055
F16 -0.00012 0.00133 0.00056
F17 -0.00059 0.00091 -0.00032
F18 0.00000 -0.00080 0.00009
F19 -0.00424 0.00139 -0.00532
F20 0.00049 0.00024 -0.00017
F21 0.00331 0.00847 0.00411
F22 0.00013 -0.00059 0.00029
F23 -0.00019 0.00040 0.00008
F24 -0.00021 0.00077 -0.00016
F25 -0.00051 0.00120 -0.00048
F26 0.00002 0.00018 0.00025
F27 -0.00058 -0.00024 -0.00245
F28 0.00078 0.00024 0.00007
F29 0.00150 -0.00262 0.00059
F30 -0.00185 -0.00269 0.00245
F31 0.00450 0.00067 -0.00192
F32 0.04594 -0.01870 -0.01514
F33 0.00003 -0.00010 -0.00006
F34 -0.00145 0.00841 0.00206
F35 -0.00014 0.00009 -0.00008
F36 -0.00400 0.00148 -0.00066
F37 -0.00078 -0.00038 0.00007
F38 -0.00010 0.00043 -0.00008
F39 -0.00882 0.00656 -0.00050
F40 0.00005 -0.00008 0.00011
Sb1 0.00598 0.00106 0.00254
Ta1 -0.00035 -0.00026 -0.00071
Bi1 0.00102 0.00082 -0.00180
Bi2 -0.00005 0.00153 -0.00029
Bi3 0.00021 -0.00127 -0.00047
Bi4 0.00357 -0.01132 0.00198
Bi5 -0.03782 0.00319 0.01304
Bi6 -0.00581 -0.00140 0.00142

F32 moved by 0.00576 -0.01385 0.00000; energy -123250.363989
F1 0.00084 0.00029 0.00006
F2 -0.00014 0.00243 -0.00022
F3 -0.00018 -0.00067 -0.00022
F4 -0.00036 0.00022 0.00017
F5 0.00014 0.00023 -0.00007
F6 -0.00248 -0.00147 0.00151
F7 0.00073 -0.00092 0.00000
F8 0.00067 0.00019 -0.00098
F9 -0.00028 -0.00006 -0.00001
F10 -0.00010 0.00048 0.00033
F11 -0.00039 0.00008 0.00000
F12 -0.00015 0.00003 0.00024
F13 0.00011 -0.00048 0.00000
F14 0.00067 0.00052 0.00007
F15 0.00013 -0.00002 0.00053
F16 0.00027 -0.00108 0.00029
F17 0.00109 -0.00111 0.00010
F18 -0.00008 -0.00016 -0.00001
F19 0.00450 -0.00140 0.00509
F20 0.00054 0.00018 -0.00026
F21 -0.00299 -0.00854 -0.00392
F22 -0.00009 0.00022 0.00013
F23 0.00036 -0.00043 0.00019
F24 -0.00039 -0.00081 0.00014
F25 0.00020 -0.00138 -0.00018
F26 0.00007 -0.00015 -0.00015
F27 0.00053 0.00028 0.00336
F28 -0.00069 -0.00063 -0.00065
F29 -0.00140 0.00211 -0.00055
F30 0.00182 0.00262 -0.00255
F31 -0.00493 -0.00062 0.00160
F32 -0.04786 0.01882 0.01504
F33 0.00044 0.00040 0.00018
F34 0.00100 -0.00842 -0.00202
F35 0.00015 -0.00035 -0.00049
F36 0.00445 -0.00128 0.00017
F37 0.00130 -0.00002 -0.00010
F38 0.00000 -0.00028 0.00016
F39 0.00846 -0.00709 0.00071
F40 0.00051 -0.00026 0.00006
Sb1 -0.00717 -0.00189 -0.00088
Ta1 0.00053 -0.00018 -0.00016
Bi1 -0.00137 -0.00035 -0.00122
Bi2 -0.00031 -0.00158 -0.00140
Bi3 -0.00078 0.00138 0.00046
Bi4 -0.00304 0.01192 -0.00268
Bi5 0.04031 -0.00270 -0.01252
Bi6 0.00555 0.00179 0.00066

F32 moved by -0.00148 -0.00223 0.01476; energy -123250.363508
F1 0.00092 0.00028 0.00030
F2 0.00011 0.00150 -0.00090
F3 -0.00003 -0.00053 -0.00074
F4 -0.00048 -0.00025 0.00139
F5 -0.00001 -0.00018 0.00106
F6 -0.00290 -0.00368 0.00029
F7 0.00036 -0.00062 -0.00031
F8 -0.00335 0.00032 0.00304
F9 0.00000 0.00025 0.00111
F10 0.00024 0.00061 0.00098
F11 -0.00046 0.00002 0.00030
F12 -0.00014 0.00005 0.00050
F13 -0.00025 0.00016 0.00055
F14 0.00043 0.00052 0.00029
F15 -0.00008 0.00023 0.00160
F16 0.00024 0.00043 0.00062
F17 0.00036 -0.00024 -0.00038
F18 0.00001 -0.00130 0.00052
F19 0.00674 -0.00327 0.00514
F20 0.00022 0.00019 0.00014
F21 0.00106 0.00290 -0.00042
F22 0.00013 0.00009 0.00095
F23 0.00024 -0.00117 0.00149
F24 -0.00003 -0.00019 -0.00054
F25 -0.00013 -0.00030 -0.00139
F26 0.00007 0.00012 0.00061
F27 0.00165 -0.00067 0.00673
F28 -0.00008 -0.00059 -0.00040
F29 0.00626 0.00265 -0.00068
F30 -0.00696 0.00012 0.00344
F31 -0.00255 -0.00121 -0.00166
F32 0.13839 0.03917 -0.08137
F33 -0.00008 0.00000 -0.00025
F34 -0.00052 0.00248 -0.00058
F35 -0.00030 0.00027 0.00009
F36 -0.00054 0.00030 -0.00211
F37 -0.00490 -0.00035 0.00085
F38 -0.00003 -0.00003 0.00041
F39 0.00188 -0.00068 -0.00206
F40 0.00000 0.00013 0.00010
Sb1 -0.00253 -0.00126 0.00412
Ta1 0.00004 -0.00020 -0.00301
Bi1 0.00162 0.00035 -0.00285
Bi2 -0.00077 0.00002 -0.00804
Bi3 0.00045 -0.00054 -0.00248
Bi4 -0.00068 -0.00025 0.00222
Bi5 -0.13452 -0.03933 0.06586
Bi6 0.00105 0.00355 0.00547

F32 moved by 0.00148 0.00223 -0.01476; energy -123250.363517
F1 -0.00047 0.00000 -0.00003
F2 -0.00034 -0.00108 0.00094
F3 0.00036 0.00061 0.00019
F4 0.00050 0.00027 -0.00113
F5 0.00018 0.00019 -0.00121
F6 0.00299 0.00392 -0.00027
F7 -0.00020 0.00022 -0.00006
F8 0.00274 -0.00027 -0.00271
F9 -0.00032 -0.00056 -0.00090
F10 -0.00013 0.00052 -0.00002
F11 0.00005 0.00031 -0.00038
F12 -0.00018 0.00006 0.00004
F13 0.00013 -0.00064 -0.00031
F14 -0.00032 -0.00016 -0.00088
F15 0.00012 -0.00022 -0.00052
F16 -0.00009 -0.00016 0.00026
F17 0.00014 0.00005 0.00016
F18 -0.00009 0.00035 -0.00044
F19 -0.00635 0.00315 -0.00530
F20 0.00081 0.00023 -0.00056
F21 -0.00083 -0.00326 0.00040
F22 -0.00009 -0.00046 -0.00053
F23 -0.00009 0.00117 -0.00122
F24 -0.00053 0.00015 0.00052
F25 -0.00017 0.00012 0.00071
F26 0.00002 -0.00009 -0.00050
F27 -0.00176 0.00078 -0.00594
F28 0.00016 0.00019 -0.00019
F29 -0.00624 -0.00319 0.00068
F30 0.00669 -0.00012 -0.00335
F31 0.00216 0.00119 0.00129
F32 -0.13422 -0.03815 0.08123
F33 0.00055 0.00031 0.00038
F34 0.00006 -0.00221 0.00073
F35 0.00030 -0.00052 -0.00066
F36 0.00084 -0.00006 0.00162
F37 0.00535 -0.00005 -0.00085
F38 -0.00007 0.00018 -0.00033
F39 -0.00192 0.00003 0.00225
F40 0.00055 -0.00047 0.00008
Sb1 0.00144 0.00039 -0.00239
Ta1 0.00013 -0.00024 0.00213
Bi1 -0.00194 0.00012 -0.00020
Bi2 0.00041 -0.00004 0.00635
Bi3 -0.00100 0.00063 0.00245
Bi4 0.00119 0.00086 -0.00292
Bi5 0.13091 0.03900 -0.06516
Bi6 -0.00125 -0.00313 -0.00343

F33 moved by 0.01500 0.00000 0.00000; energy -123250.363769
F1 0.00605 -0.00132 -0.00945
F2 -0.00024 0.00029 -0.00144
F3 0.00000 -0.00070 -0.00043
F4 0.00095 -0.00013 0.00063
F5 0.00060 -0.00009 -0.00033
F6 0.00592 -0.00606 -0.00341
F7 -0.00020 -0.00020 -0.00039
F8 0.00481 0.00412 0.00705
F9 -0.00002 -0.00043 0.00060
F10 -0.00041 0.00022 0.00000
F11 -0.00006 0.00003 0.00011
F12 -0.00022 -0.00078 0.00061
F13 0.00010 -0.00016 0.00026
F14 -0.00026 0.00024 -0.00017
F15 -0.00117 0.00002 0.00152
F16 0.00311 0.00607 -0.00033
F17 0.00114 0.00021 -0.00009
F18 -0.00025 -0.00493 0.00470
F19 0.00033 0.00000 -0.00036
F20 -0.00026 0.00000 0.00004
F21 0.00062 -0.00015 -0.00032
F22 0.00117 -0.00047 0.00048
F23 0.00022 0.00067 -0.00008
F24 -0.00227 0.00057 0.00077
F25 -0.00004 0.00016 -0.00033
F26 0.00024 0.00050 0.00027
F27 0.00112 -0.00019 0.00024
F28 -0.00005 -0.00026 -0.00003
F29 0.00817 -0.00472 0.00335
F30 0.00022 -0.00007 0.00001
F31 0.00010 -0.00038 0.00027
F32 0.00145 0.00044 -0.00040
F33 -0.06542 -0.03775 -0.07326
F34 -0.00007 0.00084 -0.00003
F35 -0.00001 0.00003 0.00001
F36 0.00084 0.00284 -0.00416
F37 -0.00120 -0.00124 0.00222
F38 -0.00004 0.00009 0.00023
F39 0.00302 0.00158 0.00240
F40 -0.00276 -0.00163 -0.00039
Sb1 0.00245 0.00055 0.00195
Ta1 0.00020 0.00394 -0.00159
Bi1 0.04353 0.04061 0.07347
Bi2 -0.00756 0.00043 -0.00069
Bi3 -0.00022 -0.00090 -0.00084
Bi4 -0.00132 -0.00442 -0.00214
Bi5 -0.00422 0.00058 -0.00403
Bi6 0.00209 0.00184 0.00352

F33 moved by -0.01500 0.00000 0.00000; energy -123250.363768
F1 -0.00553 0.00159 0.00955
F2 0.00003 0.00013 0.00150
F3 0.00033 0.00079 -0.00012
F4 -0.00095 0.00015 -0.00037
F5 -0.00043 0.00010 0.00017
F6 -0.00611 0.00644 0.00352
F7 0.00036 -0.00019 0.00002
F8 -0.00575 -0.00419 -0.00682
F9 -0.00030 0.00012 -0.00038
F10 0.00051 0.00091 0.00095
F11 -0.00035 0.00031 -0.00018
F12 -0.00010 0.00089 -0.00006
F13 -0.00022 -0.00033 -0.00002
F14 0.00037 0.00012 -0.00041
F15 0.00121 -0.00001 -0.00040
F16 -0.00292 -0.00568 0.00115
F17 -0.00064 -0.00041 -0.00013
F18 0.00021 0.00399 -0.00463
F19 -0.00010 0.00000 0.00003
F20 0.00128 0.00042 -0.00045
F21 -0.00037 -0.00019 0.00033
F22 -0.00113 0.00010 -0.00006
F23 -0.00006 -0.00069 0.00036
F24 0.00169 -0.00060 -0.00080
F25 -0.00026 -0.00033 -0.00035
F26 -0.00014 -0.00047 -0.00016
F27 -0.00117 0.00024 0.00071
F28 0.00012 -0.00014 -0.00055
F29 -0.00781 0.00401 -0.00321
F30 -0.00027 0.00001 -0.00017
F31 -0.00044 0.00046 -0.00063
F32 -0.00139 -0.00030 -0.00016
F33 0.06478 0.03824 0.07392
F34 -0.00038 -0.00062 0.00016
F35 0.00002 -0.00028 -0.00057
F36 -0.00051 -0.00264 0.00369
F37 0.00159 0.00082 -0.00220
F38 -0.00005 0.00005 -0.00015
F39 -0.00299 -0.00219 -0.00211
F40 0.00333 0.00129 0.00061
Sb1 -0.00357 -0.00139 -0.00026
Ta1 -0.00002 -0.00436 0.00069
Bi1 -0.04279 -0.04033 -0.07695
Bi2 0.00722 -0.00048 -0.00099
Bi3 -0.00034 0.00100 0.00081
Bi4 0.00182 0.00501 0.00145
Bi5 0.00473 -0.00007 0.00514
Bi6 -0.00236 -0.00144 -0.00145

F33 moved by -0.00576 0.01385 0.00000; energy -123250.363756
F1 -0.00399 -0.00156 0.00487
F2 -0.00046 -0.00157 0.00227
F3 -0.00004 0.00155 -0.00041
F4 -0.00032 -0.00022 0.00027
F5 -0.00019 0.00002 0.00033
F6 -0.00813 0.00642 0.00367
F7 -0.00001 0.00002 -0.00038
F8 -0.00047 -0.00317 -0.00021
F9 -0.00042 0.00032 -0.00021
F10 -0.00051 0.00153 0.00007
F11 -0.00112 0.00092 0.00029
F12 -0.00071 0.00177 0.00029
F13 -0.00008 -0.00024 0.00032
F14 0.00025 -0.00008 -0.00015
F15 0.00048 -0.00110 0.00156
F16 0.00438 0.00477 -0.00030
F17 0.00085 0.00033 -0.00023
F18 -0.00360 0.00402 -0.00997
F19 0.00022 -0.00027 -0.00038
F20 0.00104 0.00061 -0.00042
F21 -0.00040 -0.00008 0.00050
F22 -0.00018 -0.00009 0.00038
F23 0.00017 -0.00075 0.00035
F24 0.00049 0.00401 0.00260
F25 0.00004 0.00011 -0.00031
F26 0.00041 0.00036 0.00030
F27 -0.00010 -0.00041 0.00025
F28 -0.00009 0.00001 -0.00020
F29 -0.00696 0.00237 -0.00307
F30 -0.00007 -0.00013 0.00017
F31 -0.00035 0.00050 -0.00047
F32 -0.00059 -0.00035 -0.00044
F33 -0.00950 -0.07650 -0.07467
F34 -0.00024 0.00101 0.00007
F35 0.00015 -0.00008 0.00002
F36 0.00238 0.00186 -0.00419
F37 0.00029 -0.00027 -0.00146
F38 -0.00003 0.00024 0.00020
F39 0.00113 -0.00190 0.00079
F40 0.00220 0.00664 0.00723
Sb1 -0.00087 0.00275 0.00201
Ta1 0.00356 -0.00763 0.00074
Bi1 0.02036 0.05719 0.07366
Bi2 0.00305 0.00125 -0.00197
Bi3 -0.00114 -0.00025 -0.00091
Bi4 -0.00351 -0.00291 -0.00203
Bi5 0.00104 0.00276 0.00296
Bi6 0.00178 -0.00391 -0.00380

F33 moved by 0.00576 -0.01385 0.00000; energy -123250.363760
F1 0.00447 0.00190 -0.00462
F2 0.00025 0.00196 -0.00220
F3 0.00038 -0.00146 -0.00015
F4 0.00033 0.00023 0.00000
F5 0.00036 -0.00001 -0.00047
F6 0.00783 -0.00607 -0.00355
F7 0.00017 -0.00041 0.00001
F8 -0.00024 0.00326 0.00070
F9 0.00010 -0.00063 0.00042
F10 0.00061 -0.00040 0.00088
F11 0.00071 -0.00059 -0.00037
F12 0.00040 -0.00166 0.00025
F13 -0.00004 -0.00025 -0.00007
F14 -0.00013 0.00044 -0.00043
F15 -0.00045 0.00113 -0.00044
F16 -0.00413 -0.00445 0.00112
F17 -0.00035 -0.00053 0.00001
F18 0.00349 -0.00495 0.00988
F19 0.00000 0.00026 0.00004
F20 -0.00001 -0.00019 0.00000
F21 0.00064 -0.00026 -0.00048
F22 0.00023 -0.00026 0.00004
F23 -0.00001 0.00072 -0.00008
F24 -0.00103 -0.00391 -0.00253
F25 -0.00034 -0.00029 -0.00037
F26 -0.00032 -0.00033 -0.00019
F27 0.00006 0.00046 0.00070
F28 0.00017 -0.00041 -0.00038
F29 0.00730 -0.00298 0.00320
F30 0.00002 0.00007 -0.00033
F31 0.00001 -0.00041 0.00010
F32 0.00065 0.00049 -0.00013
F33 0.01067 0.07587 0.07535
F34 -0.00021 -0.00078 0.00006
F35 -0.00015 -0.00017 -0.00059
F36 -0.00210 -0.00164 0.00373
F37 0.00013 -0.00013 0.00148
F38 -0.00007 -0.00009 -0.00011
F39 -0.00120 0.00121 -0.00059
F40 -0.00170 -0.00729 -0.00727
Sb1 -0.00030 -0.00356 -0.00033
Ta1 -0.00340 0.00721 -0.00159
Bi1 -0.02129 -0.05580 -0.07717
Bi2 -0.00340 -0.00128 0.00025
Bi3 0.00058 0.00036 0.00088
Bi4 0.00403 0.00351 0.00134
Bi5 -0.00048 -0.00223 -0.00180
Bi6 -0.00205 0.00427 0.00581

F33 moved by -0.00148 -0.00223 0.01476; energy -123250.362765
F1 -0.01211 0.00158 0.00967
F2 -0.00286 0.00146 0.00525
F3 0.00007 0.00020 -0.00052
F4 0.00024 -0.00017 0.00069
F5 -0.00030 0.00005 0.00165
F6 -0.00242 0.00220 -0.00096
F7 0.00036 -0.00098 0.00105
F8 -0.00023 0.00081 -0.00125
F9 0.00013 -0.00046 0.00232
F10 -0.00053 0.00011 -0.00103
F11 0.00020 0.00015 0.00003
F12 -0.00031 -0.00070 0.00111
F13 0.00009 -0.00015 0.00073
F14 0.00028 0.00042 0.00191
F15 0.00002 -0.00002 0.00046
F16 -0.00182 -0.00265 -0.00120
F17 0.00043 -0.00002 -0.00083
F18 0.00591 -0.01057 0.00957
F19 -0.00065 -0.00010 0.00105
F20 -0.00087 -0.00027 0.00058
F21 -0.00014 -0.00004 0.00030
F22 -0.00010 0.00005 0.00032
F23 0.00017 -0.00150 0.00091
F24 0.00049 0.00378 0.00113
F25 -0.00006 0.00003 -0.00017
F26 0.00023 0.00032 0.00036
F27 -0.00002 -0.00057 -0.00057
F28 0.00007 0.00009 0.00066
F29 0.00264 -0.00151 -0.00089
F30 0.00018 0.00007 0.00084
F31 0.00000 -0.00015 0.00015
F32 0.00012 0.00004 -0.00054
F33 -0.05773 -0.08792 -0.21972
F34 -0.00019 0.00032 -0.00063
F35 0.00027 0.00026 0.00105
F36 -0.00368 -0.00579 0.00544
F37 0.00253 -0.00229 0.00504
F38 -0.00006 0.00028 0.00066
F39 0.00287 0.00157 0.00108
F40 0.00103 0.00011 -0.00145
Sb1 0.00138 0.00293 -0.01153
Ta1 -0.00056 0.00711 -0.00315
Bi1 0.06435 0.09687 0.19736
Bi2 0.00585 0.00206 -0.00334
Bi3 -0.00029 0.00007 -0.00374
Bi4 -0.00282 -0.00405 0.00356
Bi5 -0.00564 0.00184 -0.00180
Bi6 0.00365 -0.00494 -0.00156

F33 moved by 0.00148 0.00223 -0.01476; energy -123250.362721
F1 0.01305 -0.00135 -0.00974
F2 0.00254 -0.00099 -0.00502
F3 0.00027 -0.00012 -0.00004
F4 -0.00024 0.00019 -0.00043
F5 0.00048 -0.00004 -0.00182
F6 0.00251 -0.00209 0.00093
F7 -0.00020 0.00058 -0.00142
F8 -0.00058 -0.00073 0.00180
F9 -0.00046 0.00016 -0.00211
F10 0.00065 0.00103 0.00202
F11 -0.00063 0.00019 -0.00010
F12 -0.00001 0.00084 -0.00057
F13 -0.00022 -0.00034 -0.00049
F14 -0.00017 -0.00006 -0.00249
F15 0.00002 0.00005 0.00083
F16 0.00197 0.00290 0.00207
F17 0.00006 -0.00018 0.00061
F18 -0.00622 0.01001 -0.00986
F19 0.00087 0.00009 -0.00139
F20 0.00190 0.00069 -0.00100
F21 0.00039 -0.00029 -0.00030
F22 0.00016 -0.00042 0.00011
F23 0.00000 0.00149 -0.00064
F24 -0.00104 -0.00375 -0.00116
F25 -0.00024 -0.00021 -0.00051
F26 -0.00014 -0.00029 -0.00024
F27 -0.00001 0.00064 0.00154
F28 0.00001 -0.00048 -0.00125
F29 -0.00262 0.00103 0.00090
F30 -0.00023 -0.00013 -0.00101
F31 -0.00034 0.00024 -0.00053
F32 -0.00008 0.00010 -0.00003
F33 0.06313 0.09566 0.23029
F34 -0.00026 -0.00010 0.00076
F35 -0.00027 -0.00051 -0.00162
F36 0.00391 0.00587 -0.00590
F37 -0.00203 0.00181 -0.00486
F38 -0.00004 -0.00014 -0.00058
F39 -0.00290 -0.00222 -0.00088
F40 -0.00043 -0.00056 0.00175
Sb1 -0.00251 -0.00373 0.01318
Ta1 0.00075 -0.00767 0.00225
Bi1 -0.06969 -0.10391 -0.21098
Bi2 -0.00631 -0.00213 0.00162
Bi3 -0.00027 0.00003 0.00372
Bi4 0.00338 0.00471 -0.00417
Bi5 0.00614 -0.00129 0.00303
Bi6 -0.00389 0.00529 0.00370

F34 moved by 0.01500 0.00000 0.00000; energy -123250.363845
F1 0.00071 -0.00001 0.00003
F2 -0.00013 0.00134 -0.00016
F3 0.00145 0.00049 -0.00028
F4 -0.00013 -0.00011 0.00009
F5 0.00021 -0.00014 0.00001
F6 0.00087 0.00002 0.00025
F7 0.00049 -0.00014 0.00018
F8 -0.00008 0.00128 -0.00048
F9 -0.00018 0.00041 0.00097
F10 0.00376 0.00307 0.00527
F11 0.00094 0.00036 -0.00030
F12 0.00007 -0.00023 0.00051
F13 0.00019 -0.00048 0.00018
F14 0.00012 0.00029 -0.00025
F15 0.00008 0.00015 0.00057
F16 -0.00285 0.00072 0.00088
F17 0.00291 -0.00627 0.00140
F18 -0.00023 0.00023 -0.00005
F19 -0.00033 0.00034 0.00011
F20 -0.00057 0.00015 0.00019
F21 0.00098 -0.00042 0.00030
F22 0.00029 -0.00151 0.00161
F23 0.00022 -0.00076 0.00017
F24 0.00249 0.00590 -0.00322
F25 -0.00231 -0.00290 0.00234
F26 0.00003 -0.00045 -0.00260
F27 -0.00003 -0.00052 0.00019
F28 0.00038 -0.00001 -0.00047
F29 0.00353 -0.00411 -0.00036
F30 0.00009 -0.00072 -0.00041
F31 0.00291 -0.00266 -0.00626
F32 -0.00054 -0.00150 -0.00087
F33 0.00039 0.00020 0.00012
F34 -0.05452 0.09219 -0.02486
F35 -0.00023 -0.00031 -0.00014
F36 0.00285 0.00244 0.00260
F37 0.00225 -0.00009 -0.00037
F38 -0.00051 0.00044 0.00008
F39 0.00077 -0.00589 0.00171
F40 0.00073 0.00018 -0.00011
Sb1 -0.00211 -0.00287 -0.00162
Ta1 -0.00194 -0.00224 -0.00440
Bi1 -0.00120 -0.00119 -0.00086
Bi2 -0.00041 0.00198 -0.00101
Bi3 0.00139 0.00092 0.00019
Bi4 0.04726 -0.08699 0.02318
Bi5 -0.00340 0.01041 0.00461
Bi6 -0.00641 -0.00113 0.00137

F34 moved by -0.01500 0.00000 0.00000; energy -123250.363846
F1 -0.00024 0.00031 0.00024
F2 -0.00008 -0.00092 0.00020
F3 -0.00111 -0.00041 -0.00027
F4 0.00014 0.00013 0.00017
F5 -0.00004 0.00016 -0.00015
F6 -0.00084 0.00014 -0.00020
F7 -0.00033 -0.00026 -0.00055
F8 -0.00062 -0.00119 0.00090
F9 -0.00014 -0.00072 -0.00076
F10 -0.00374 -0.00201 -0.00441
F11 -0.00135 -0.00002 0.00022
F12 -0.00039 0.00034 0.00003
F13 -0.00031 0.00000 0.00006
F14 -0.00001 0.00007 -0.00033
F15 -0.00005 -0.00013 0.00051
F16 0.00297 -0.00044 -0.00006
F17 -0.00227 0.00588 -0.00159
F18 0.00016 -0.00120 0.00013
F19 0.00055 -0.00035 -0.00045
F20 0.00161 0.00027 -0.00061
F21 -0.00073 0.00008 -0.00028
F22 -0.00024 0.00116 -0.00120
F23 -0.00006 0.00074 0.00011
F24 -0.00307 -0.00602 0.00324
F25 0.00197 0.00274 -0.00294
F26 0.00006 0.00047 0.00269
F27 -0.00002 0.00057 0.00076
F28 -0.00030 -0.00038 -0.00011
F29 -0.00353 0.00370 0.00042
F30 -0.00013 0.00066 0.00025
F31 -0.00327 0.00277 0.00601
F32 0.00060 0.00163 0.00031
F33 0.00008 0.00011 0.00000
F34 0.05523 -0.09099 0.02467
F35 0.00024 0.00006 -0.00043
F36 -0.00244 -0.00215 -0.00303
F37 -0.00184 -0.00031 0.00038
F38 0.00041 -0.00029 0.00000
F39 -0.00084 0.00530 -0.00153
F40 -0.00019 -0.00051 0.00028
Sb1 0.00098 0.00204 0.00326
Ta1 0.00210 0.00182 0.00356
Bi1 0.00087 0.00165 -0.00216
Bi2 0.00005 -0.00204 -0.00069
Bi3 -0.00195 -0.00082 -0.00022
Bi4 -0.04779 0.08668 -0.02362
Bi5 0.00395 -0.00995 -0.00349
Bi6 0.00613 0.00152 0.00068

F34 moved by -0.00576 0.01385 0.00000; energy -123250.361920
F1 -0.00049 0.00102 0.00050
F2 -0.00018 0.00203 -0.00037
F3 -0.00069 -0.00113 -0.00043
F4 0.00006 0.00041 0.00011
F5 -0.00023 0.00024 -0.00044
F6 -0.00018 0.00068 -0.00005
F7 -0.00005 -0.00114 -0.00004
F8 0.00215 0.00152 -0.00101
F9 -0.00010 -0.00015 0.00001
F10 -0.00002 -0.00069 -0.00034
F11 -0.00092 0.00007 0.00028
F12 -0.00024 -0.00025 0.00016
F13 -0.00007 0.00006 -0.00049
F14 0.00011 0.00036 -0.00007
F15 0.00022 -0.00018 -0.00003
F16 -0.00017 0.00546 0.00088
F17 -0.00180 0.00181 -0.00142
F18 0.00044 0.00037 -0.00003
F19 0.00081 -0.00021 0.00031
F20 0.00103 -0.00007 -0.00020
F21 -0.00056 0.00050 -0.00034
F22 -0.00100 0.00228 -0.00272
F23 -0.00040 0.00087 0.00045
F24 0.00444 0.00026 -0.00177
F25 0.00021 0.00082 -0.00196
F26 -0.00036 -0.00051 0.00143
F27 -0.00054 0.00146 0.00104
F28 0.00012 -0.00055 -0.00071
F29 -0.00555 0.00479 0.00096
F30 -0.00044 0.00108 0.00062
F31 -0.00416 0.00091 0.00601
F32 -0.00104 0.00868 0.00326
F33 0.00084 0.00130 0.00048
F34 0.10175 -0.29118 0.07413
F35 0.00013 0.00018 -0.00086
F36 0.00120 0.00005 0.00075
F37 -0.00108 0.00012 0.00053
F38 0.00044 -0.00049 -0.00044
F39 -0.00207 0.01253 -0.00390
F40 0.00038 -0.00049 -0.00001
Sb1 -0.00117 -0.00028 -0.00107
Ta1 0.00044 0.00118 0.00021
Bi1 -0.00344 -0.00197 -0.00067
Bi2 0.00182 -0.00508 -0.00027
Bi3 -0.00113 0.00042 0.00134
Bi4 -0.09953 0.26986 -0.06796
Bi5 0.01231 -0.01711 -0.00905
Bi6 -0.00111 0.00005 0.00320

F34 moved by 0.00576 -0.01385 0.00000; energy -123250.361796
F1 0.00096 -0.00075 -0.00025
F2 -0.00002 -0.00165 0.00042
F3 0.00104 0.00123 -0.00013
F4 -0.00005 -0.00039 0.00015
F5 0.00041 -0.00023 0.00029
F6 0.00022 -0.00052 0.00009
F7 0.00021 0.00076 -0.00033
F8 -0.00283 -0.00146 0.00144
F9 -0.00023 -0.00015 0.00023
F10 0.00019 0.00186 0.00138
F11 0.00053 0.00027 -0.00036
F12 -0.00008 0.00035 0.00039
F13 -0.00007 -0.00054 0.00075
F14 0.00000 0.00000 -0.00051
F15 -0.00018 0.00019 0.00111
F16 0.00024 -0.00549 -0.00034
F17 0.00255 -0.00203 0.00118
F18 -0.00053 -0.00131 0.00010
F19 -0.00059 0.00020 -0.00065
F20 0.00001 0.00050 -0.00022
F21 0.00082 -0.00084 0.00036
F22 0.00103 -0.00266 0.00310
F23 0.00057 -0.00086 -0.00019
F24 -0.00520 -0.00027 0.00179
F25 -0.00048 -0.00086 0.00159
F26 0.00046 0.00057 -0.00126
F27 0.00051 -0.00142 -0.00011
F28 -0.00004 0.00016 0.00014
F29 0.00545 -0.00520 -0.00089
F30 0.00039 -0.00116 -0.00077
F31 0.00384 -0.00091 -0.00635
F32 0.00114 -0.00826 -0.00371
F33 -0.00039 -0.00101 -0.00036
F34 -0.10969 0.31393 -0.08123
F35 -0.00013 -0.00043 0.00030
F36 -0.00092 0.00015 -0.00129
F37 0.00145 -0.00054 -0.00052
F38 -0.00054 0.00063 0.00054
F39 0.00199 -0.01317 0.00410
F40 0.00016 0.00015 0.00018
Sb1 0.00006 -0.00052 0.00279
Ta1 -0.00031 -0.00168 -0.00116
Bi1 0.00317 0.00250 -0.00237
Bi2 -0.00221 0.00508 -0.00139
Bi3 0.00056 -0.00036 -0.00144
Bi4 0.10766 -0.29195 0.07455
Bi5 -0.01170 0.01762 0.01006
Bi6 0.00080 0.00030 -0.00116

F34 moved by -0.00148 -0.00223 0.01476; energy -123250.363718
F1 0.00066 0.00015 0.00006
F2 -0.00011 -0.00024 0.00022
F3 -0.00010 0.00007 -0.00055
F4 -0.00012 -0.00022 0.00046
F5 0.00038 -0.00004 0.00106
F6 -0.00023 -0.00013 -0.00067
F7 0.00040 0.00017 0.00006
F8 -0.00192 -0.00165 0.00101
F9 -0.00008 0.00033 0.00123
F10 0.00252 0.00192 0.00232
F11 0.00005 0.00029 -0.00003
F12 -0.00003 -0.00017 0.00060
F13 -0.00067 -0.00041 0.00158
F14 0.00024 0.00038 0.00035
F15 -0.00011 0.00003 0.00110
F16 0.00000 0.00640 -0.00006
F17 -0.00109 0.00159 -0.00298
F18 -0.00007 -0.00046 0.00015
F19 0.00058 0.00044 0.00012
F20 0.00073 0.00036 0.00038
F21 0.00040 -0.00027 -0.00005
F22 0.00129 -0.00282 0.00300
F23 -0.00004 0.00065 0.00037
F24 -0.00412 -0.00379 0.00063
F25 0.00406 -0.00779 0.00461
F26 -0.00105 0.00110 0.00574
F27 -0.00005 -0.00030 0.00008
F28 -0.00011 -0.00026 0.00024
F29 0.00031 -0.00058 -0.00151
F30 -0.00002 0.00050 0.00053
F31 -0.00583 0.00409 0.00608
F32 0.00024 0.00110 -0.00109
F33 0.00002 -0.00007 -0.00072
F34 -0.03308 0.10732 -0.06010
F35 -0.00014 -0.00037 0.00071
F36 0.00106 0.00072 -0.00067
F37 -0.00034 -0.00012 0.00010
F38 -0.00001 -0.00040 0.00126
F39 0.00018 -0.00321 0.00061
F40 -0.00004 -0.00032 -0.00002
Sb1 -0.00182 -0.00160 -0.00027
Ta1 -0.00164 -0.00137 -0.00366
Bi1 0.00163 0.00115 -0.00134
Bi2 -0.00067 0.00166 -0.00236
Bi3 0.00005 -0.00019 -0.00739
Bi4 0.03491 -0.10138 0.04368
Bi5 0.00093 -0.00315 0.00418
Bi6 0.00302 0.00078 0.00095

F34 moved by 0.00148 0.00223 -0.01476; energy -123250.363712
F1 -0.00020 0.00015 0.00021
F2 -0.00010 0.00065 -0.00018
F3 0.00044 0.00001 -0.00001
F4 0.00013 0.00025 -0.00020
F5 -0.00022 0.00006 -0.00122
F6 0.00025 0.00029 0.00071
F7 -0.00023 -0.00055 -0.00044
F8 0.00127 0.00177 -0.00059
F9 -0.00024 -0.00063 -0.00102
F10 -0.00242 -0.00080 -0.00135
F11 -0.00046 0.00004 -0.00005
F12 -0.00029 0.00028 -0.00006
F13 0.00057 -0.00008 -0.00134
F14 -0.00013 -0.00002 -0.00093
F15 0.00015 -0.00001 -0.00001
F16 0.00014 -0.00620 0.00089
F17 0.00163 -0.00176 0.00274
F18 -0.00001 -0.00050 -0.00007
F19 -0.00036 -0.00044 -0.00046
F20 0.00029 0.00005 -0.00080
F21 -0.00015 -0.00007 0.00006
F22 -0.00131 0.00253 -0.00269
F23 0.00021 -0.00069 -0.00009
F24 0.00347 0.00368 -0.00064
F25 -0.00419 0.00739 -0.00501
F26 0.00120 -0.00111 -0.00575
F27 0.00001 0.00036 0.00088
F28 0.00018 -0.00014 -0.00082
F29 -0.00022 0.00006 0.00160
F30 -0.00003 -0.00057 -0.00070
F31 0.00530 -0.00392 -0.00623
F32 -0.00019 -0.00098 0.00051
F33 0.00045 0.00038 0.00085
F34 0.03202 -0.10563 0.06112
F35 0.00014 0.00011 -0.00128
F36 -0.00074 -0.00049 0.00015
F37 0.00074 -0.00029 -0.00010
F38 -0.00010 0.00055 -0.00118
F39 -0.00026 0.00262 -0.00043
F40 0.00058 -0.00001 0.00019
Sb1 0.00067 0.00078 0.00195
Ta1 0.00182 0.00093 0.00276
Bi1 -0.00198 -0.00070 -0.00170
Bi2 0.00031 -0.00170 0.00064
Bi3 -0.00058 0.00032 0.00737
Bi4 -0.03367 0.10062 -0.04547
Bi5 -0.00047 0.00374 -0.00296
Bi6 -0.00326 -0.00043 0.00113

F35 moved by 0.01500 0.00000 0.00000; energy -123250.363773
F1 -0.00043 -0.00004 0.00033
F2 0.00297 0.00242 0.00233
F3 0.00044 -0.00038 0.00021
F4 0.00014 -0.00015 0.00030
F5 -0.00027 -0.00022 -0.00029
F6 0.00026 0.00002 0.00009
F7 0.00024 0.00060 -0.00022
F8 -0.00021 0.00012 0.00037
F9 0.00095 -0.00030 -0.00027
F10 0.00058 0.00051 0.00016
F11 0.00158 0.00031 -0.00003
F12 0.00090 -0.00050 0.00060
F13 0.00580 0.00431 0.00767
F14 0.00267 0.00590 -0.00074
F15 0.00018 0.00047 0.00081
F16 -0.00015 0.00023 0.00060
F17 0.00050 -0.00009 -0.00025
F18 0.00014 0.00016 -0.00018
F19 0.00100 0.00042 -0.00014
F20 0.00603 -0.00122 -0.00992
F21 0.00161 0.00020 -0.00010
F22 -0.00005 -0.00057 0.00033
F23 -0.00002 -0.00444 0.00466
F24 -0.00168 -0.00112 0.00256
F25 0.00078 0.00277 -0.00409
F26 -0.00110 0.00004 0.00112
F27 0.00008 -0.00020 0.00085
F28 0.00868 -0.00479 0.00318
F29 -0.00003 -0.00032 0.00025
F30 0.00488 -0.00552 -0.00305
F31 -0.00031 -0.00074 -0.00034
F32 0.00045 0.00009 -0.00054
F33 0.00022 0.00031 0.00036
F34 -0.00046 0.00016 -0.00009
F35 -0.06438 -0.03741 -0.07508
F36 0.00030 0.00048 -0.00003
F37 -0.00152 0.00039 0.00072
F38 -0.00302 -0.00135 -0.00053
F39 -0.00006 -0.00036 -0.00151
F40 0.00029 -0.00017 0.00027
Sb1 -0.00204 -0.00532 -0.00132
Ta1 -0.00813 0.00016 0.00073
Bi1 -0.00013 -0.00071 -0.00236
Bi2 -0.00020 0.00332 -0.00187
Bi3 0.04217 0.03906 0.07478
Bi4 0.00295 0.00112 0.00062
Bi5 0.00219 0.00181 0.00296
Bi6 -0.00462 0.00047 -0.00390

F35 moved by -0.01500 0.00000 0.00000; energy -123250.363767
F1 0.00091 0.00033 -0.00007
F2 -0.00328 -0.00208 -0.00237
F3 -0.00010 0.00047 -0.00077
F4 -0.00013 0.00017 -0.00005
F5 0.00045 0.00024 0.00013
F6 -0.00023 0.00014 -0.00005
F7 -0.00008 -0.00099 -0.00015
F8 -0.00048 -0.00004 0.00006
F9 -0.00127 -0.00001 0.00049
F10 -0.00048 0.00062 0.00080
F11 -0.00199 0.00002 -0.00004
F12 -0.00121 0.00062 -0.00006
F13 -0.00564 -0.00463 -0.00721
F14 -0.00258 -0.00564 0.00020
F15 -0.00015 -0.00045 0.00028
F16 0.00031 0.00003 0.00026
F17 -0.00001 -0.00011 0.00003
F18 -0.00022 -0.00112 0.00026
F19 -0.00078 -0.00042 -0.00019
F20 -0.00504 0.00165 0.00966
F21 -0.00138 -0.00054 0.00011
F22 0.00010 0.00021 0.00008
F23 0.00014 0.00440 -0.00437
F24 0.00114 0.00111 -0.00261
F25 -0.00109 -0.00290 0.00338
F26 0.00118 0.00000 -0.00104
F27 -0.00012 0.00026 0.00010
F28 -0.00891 0.00462 -0.00383
F29 0.00011 -0.00018 -0.00017
F30 -0.00475 0.00527 0.00284
F31 -0.00003 0.00082 -0.00004
F32 -0.00041 0.00005 -0.00003
F33 0.00025 0.00000 -0.00024
F34 0.00001 0.00007 0.00023
F35 0.06554 0.03693 0.07405
F36 0.00002 -0.00025 -0.00046
F37 0.00195 -0.00079 -0.00072
F38 0.00290 0.00152 0.00056
F39 -0.00001 -0.00032 0.00170
F40 0.00026 -0.00016 -0.00010
Sb1 0.00091 0.00451 0.00298
Ta1 0.00827 -0.00059 -0.00162
Bi1 -0.00021 0.00118 -0.00065
Bi2 -0.00018 -0.00339 0.00021
Bi3 -0.04383 -0.03883 -0.07443
Bi4 -0.00245 -0.00049 -0.00134
Bi5 -0.00165 -0.00130 -0.00181
Bi6 0.00438 -0.00009 0.00601

F35 moved by -0.00576 0.01385 0.00000; energy -123250.363783
F1 0.00081 0.00055 -0.00011
F2 0.00123 -0.00118 0.00082
F3 0.00003 0.00045 -0.00058
F4 -0.00071 0.00099 0.00041
F5 -0.00056 0.00099 -0.00029
F6 -0.00001 -0.00001 0.00024
F7 0.00009 0.00083 -0.00014
F8 -0.00032 0.00006 0.00040
F9 -0.00030 -0.00069 -0.00035
F10 -0.00023 0.00057 0.00093
F11 -0.00092 -0.00019 0.00027
F12 -0.00034 0.00011 0.00042
F13 -0.00033 -0.00369 -0.00053
F14 0.00434 0.00520 -0.00076
F15 0.00038 0.00035 0.00078
F16 0.00024 -0.00006 0.00058
F17 0.00036 -0.00029 -0.00027
F18 0.00006 -0.00123 0.00026
F19 0.00081 0.00045 -0.00019
F20 -0.00330 -0.00178 0.00423
F21 -0.00056 -0.00062 -0.00015
F22 -0.00049 0.00065 0.00070
F23 -0.00343 0.00487 -0.00917
F24 -0.00024 -0.00007 -0.00171
F25 0.00216 0.00178 -0.00404
F26 0.00052 -0.00101 0.00107
F27 -0.00030 0.00047 0.00022
F28 -0.00784 0.00267 -0.00355
F29 -0.00011 -0.00005 0.00011
F30 -0.00674 0.00564 0.00309
F31 -0.00040 0.00151 -0.00028
F32 -0.00045 0.00015 0.00017
F33 0.00038 0.00020 0.00034
F34 -0.00031 0.00033 -0.00007
F35 -0.00965 -0.07211 -0.07316
F36 0.00043 0.00039 -0.00004
F37 0.00089 0.00305 0.00204
F38 0.00178 0.00678 0.00730
F39 -0.00055 -0.00196 0.00256
F40 0.00030 0.00000 0.00022
Sb1 -0.00451 -0.00373 -0.00145
Ta1 0.00369 0.00145 -0.00149
Bi1 -0.00110 -0.00011 -0.00228
Bi2 0.00315 -0.00677 -0.00067
Bi3 0.01939 0.05282 0.07411
Bi4 0.00000 0.00307 0.00057
Bi5 0.00234 -0.00368 -0.00410
Bi6 0.00046 0.00274 0.00354

F35 moved by 0.00576 -0.01385 0.00000; energy -123250.363781
F1 -0.00034 -0.00026 0.00037
F2 -0.00145 0.00161 -0.00077
F3 0.00031 -0.00037 0.00002
F4 0.00072 -0.00096 -0.00014
F5 0.00073 -0.00097 0.00014
F6 0.00004 0.00018 -0.00020
F7 0.00008 -0.00123 -0.00023
F8 -0.00037 0.00002 0.00004
F9 -0.00003 0.00039 0.00056
F10 0.00034 0.00055 0.00002
F11 0.00052 0.00052 -0.00036
F12 0.00002 0.00000 0.00012
F13 0.00023 0.00319 0.00071
F14 -0.00433 -0.00492 0.00022
F15 -0.00035 -0.00034 0.00030
F16 -0.00008 0.00032 0.00029
F17 0.00013 0.00010 0.00005
F18 -0.00015 0.00028 -0.00019
F19 -0.00058 -0.00046 -0.00015
F20 0.00433 0.00214 -0.00464
F21 0.00080 0.00028 0.00016
F22 0.00053 -0.00101 -0.00028
F23 0.00362 -0.00492 0.00961
F24 -0.00032 0.00004 0.00167
F25 -0.00242 -0.00194 0.00333
F26 -0.00042 0.00103 -0.00099
F27 0.00026 -0.00041 0.00073
F28 0.00765 -0.00296 0.00292
F29 0.00019 -0.00045 -0.00003
F30 0.00698 -0.00588 -0.00332
F31 0.00006 -0.00144 -0.00009
F32 0.00050 -0.00001 -0.00074
F33 0.00009 0.00011 -0.00022
F34 -0.00014 -0.00011 0.00021
F35 0.00910 0.07286 0.07218
F36 -0.00011 -0.00015 -0.00045
F37 -0.00050 -0.00356 -0.00212
F38 -0.00184 -0.00634 -0.00701
F39 0.00049 0.00131 -0.00238
F40 0.00025 -0.00034 -0.00005
Sb1 0.00337 0.00293 0.00310
Ta1 -0.00354 -0.00191 0.00065
Bi1 0.00076 0.00057 -0.00073
Bi2 -0.00350 0.00669 -0.00103
Bi3 -0.01943 -0.05369 -0.07380
Bi4 0.00054 -0.00247 -0.00129
Bi5 -0.00181 0.00423 0.00531
Bi6 -0.00075 -0.00237 -0.00148

F35 moved by -0.00148 -0.00223 0.01476; energy -123250.362687
F1 -0.00117 -0.00034 0.00095
F2 0.00284 0.00238 0.00096
F3 0.00040 -0.00020 0.00002
F4 0.00022 0.00000 0.00027
F5 -0.00044 -0.00022 -0.00108
F6 0.00028 0.00024 0.00097
F7 0.00011 0.00009 -0.00096
F8 -0.00017 0.00011 0.00086
F9 -0.00037 -0.00083 -0.00135
F10 -0.00027 0.00071 0.00278
F11 -0.00087 -0.00027 0.00085
F12 -0.00031 0.00039 0.00038
F13 0.00010 0.00061 -0.00144
F14 -0.00162 -0.00236 -0.00229
F15 0.00023 0.00031 0.00092
F16 0.00019 0.00039 0.00225
F17 -0.00043 -0.00010 0.00090
F18 0.00006 -0.00194 0.00086
F19 0.00037 0.00019 -0.00093
F20 -0.01131 0.00172 0.00949
F21 0.00027 -0.00020 -0.00022
F22 -0.00024 -0.00005 0.00082
F23 0.00619 -0.01115 0.00980
F24 0.00228 -0.00213 0.00538
F25 -0.00390 -0.00558 0.00485
F26 0.00000 -0.00002 0.00010
F27 0.00013 -0.00027 0.00226
F28 0.00277 -0.00154 -0.00131
F29 0.00008 0.00000 0.00095
F30 -0.00205 0.00180 -0.00105
F31 -0.00022 0.00008 -0.00044
F32 -0.00027 0.00015 0.00005
F33 0.00050 0.00057 0.00140
F34 -0.00003 -0.00049 0.00104
F35 -0.06403 -0.09429 -0.23466
F36 0.00031 0.00035 -0.00006
F37 0.00094 0.00301 0.00080
F38 0.00058 0.00065 -0.00145
F39 -0.00295 0.00125 0.00513
F40 0.00031 -0.00001 0.00071
Sb1 -0.00372 -0.00545 0.00481
Ta1 0.00704 0.00204 -0.00339
Bi1 -0.00016 0.00022 -0.00540
Bi2 -0.00050 0.00633 -0.00347
Bi3 0.06878 0.10314 0.21394
Bi4 0.00261 0.00347 -0.01178
Bi5 0.00397 -0.00460 -0.00171
Bi6 -0.00637 0.00171 -0.00147

F35 moved by 0.00148 0.00223 -0.01476; energy -123250.362741
F1 0.00163 0.00062 -0.00068
F2 -0.00309 -0.00199 -0.00090
F3 -0.00006 0.00028 -0.00056
F4 -0.00021 0.00001 -0.00002
F5 0.00061 0.00023 0.00091
F6 -0.00026 -0.00008 -0.00092
F7 0.00005 -0.00048 0.00060
F8 -0.00051 -0.00003 -0.00042
F9 0.00004 0.00051 0.00153
F10 0.00036 0.00042 -0.00182
F11 0.00044 0.00059 -0.00092
F12 -0.00002 -0.00027 0.00016
F13 -0.00009 -0.00110 0.00155
F14 0.00175 0.00275 0.00171
F15 -0.00020 -0.00029 0.00015
F16 -0.00003 -0.00012 -0.00138
F17 0.00093 -0.00010 -0.00111
F18 -0.00014 0.00097 -0.00079
F19 -0.00013 -0.00019 0.00060
F20 0.01188 -0.00126 -0.00956
F21 -0.00001 -0.00014 0.00024
F22 0.00028 -0.00031 -0.00040
F23 -0.00581 0.01071 -0.00919
F24 -0.00295 0.00219 -0.00561
F25 0.00369 0.00554 -0.00554
F26 0.00008 0.00004 -0.00020
F27 -0.00017 0.00032 -0.00129
F28 -0.00262 0.00111 0.00080
F29 0.00001 -0.00051 -0.00087
F30 0.00196 -0.00181 0.00095
F31 -0.00013 0.00001 0.00007
F32 0.00031 -0.00001 -0.00061
F33 -0.00003 -0.00026 -0.00127
F34 -0.00042 0.00072 -0.00090
F35 0.05903 0.08658 0.22312
F36 0.00002 -0.00011 -0.00042
F37 -0.00054 -0.00346 -0.00078
F38 -0.00073 -0.00039 0.00142
F39 0.00299 -0.00200 -0.00510
F40 0.00024 -0.00032 -0.00054
Sb1 0.00254 0.00457 -0.00326
Ta1 -0.00676 -0.00245 0.00254
Bi1 -0.00018 0.00024 0.00238
Bi2 0.00012 -0.00628 0.00180
Bi3 -0.06428 -0.09549 -0.20280
Bi4 -0.00211 -0.00289 0.01109
Bi5 -0.00347 0.00515 0.00279
Bi6 0.00614 -0.00135 0.00345

F36 moved by 0.01500 0.00000 0.00000; energy -123250.363831
F1 0.00056 0.00022 0.00001
F2 -0.00377 -0.00051 -0.00041
F3 0.00274 -0.00380 -0.00021
F4 0.00042 0.00003 0.00008
F5 0.00043 0.00009 0.00048
F6 -0.00015 -0.00049 -0.00038
F7 -0.00238 -0.00282 0.00746
F8 -0.00080 -0.00062 0.00173
F9 -0.00027 -0.00045 -0.00018
F10 0.00017 0.00056 0.00047
F11 -0.00031 0.00010 -0.00001
F12 -0.00007 -0.00031 0.00044
F13 -0.00024 -0.00019 0.00016
F14 -0.00138 0.00054 0.00024
F15 -0.00024 0.00005 0.00061
F16 0.00025 0.00063 0.00072
F17 -0.00023 0.00089 0.00020
F18 -0.00021 -0.00037 -0.00011
F19 0.00188 -0.00272 -0.01517
F20 0.00062 0.00026 -0.00015
F21 -0.00024 -0.00069 -0.00010
F22 0.00021 -0.00028 0.00033
F23 0.00013 0.00007 0.00026
F24 0.00147 0.00028 -0.00044
F25 0.00084 0.00217 -0.00065
F26 0.00003 0.00009 0.00029
F27 0.00011 0.00006 0.00055
F28 0.00030 -0.00051 -0.00008
F29 0.00131 0.00002 0.00002
F30 0.00156 0.00013 -0.00024
F31 0.00134 -0.00024 -0.00034
F32 0.00626 -0.00182 -0.00064
F33 0.00091 0.00289 -0.00333
F34 0.00238 0.00234 0.00156
F35 0.00014 0.00023 -0.00007
F36 -0.05675 -0.01632 -0.05947
F37 0.02350 0.00820 0.00792
F38 0.00004 0.00036 -0.00003
F39 0.00048 0.00098 -0.00040
F40 0.00024 -0.00051 -0.00141
Sb1 0.03533 0.01473 0.05941
Ta1 0.00013 0.00043 -0.00036
Bi1 0.00291 0.00103 -0.00053
Bi2 -0.00148 -0.00022 -0.00158
Bi3 -0.00040 -0.00082 -0.00037
Bi4 -0.00215 -0.00683 -0.00188
Bi5 -0.01472 -0.00071 0.00425
Bi6 -0.00073 0.00375 0.00139

F36 moved by -0.01500 0.00000 0.00000; energy -123250.363822
F1 -0.00009 0.00007 0.00025
F2 0.00358 0.00075 0.00041
F3 -0.00234 0.00379 -0.00033
F4 -0.00041 -0.00001 0.00018
F5 -0.00026 -0.00008 -0.00063
F6 0.00018 0.00065 0.00043
F7 0.00247 0.00239 -0.00781
F8 0.00011 0.00071 -0.00132
F9 -0.00006 0.00014 0.00039
F10 -0.00007 0.00056 0.00048
F11 -0.00010 0.00023 -0.00007
F12 -0.00025 0.00043 0.00010
F13 0.00012 -0.00030 0.00008
F14 0.00146 -0.00021 -0.00085
F15 0.00028 -0.00003 0.00046
F16 -0.00010 -0.00038 0.00014
F17 0.00074 -0.00108 -0.00041
F18 0.00013 -0.00059 0.00019
F19 -0.00168 0.00275 0.01509
F20 0.00041 0.00016 -0.00027
F21 0.00050 0.00036 0.00012
F22 -0.00017 -0.00008 0.00009
F23 0.00003 -0.00010 0.00002
F24 -0.00205 -0.00032 0.00043
F25 -0.00115 -0.00238 -0.00001
F26 0.00006 -0.00006 -0.00018
F27 -0.00015 -0.00001 0.00040
F28 -0.00022 0.00011 -0.00049
F29 -0.00124 -0.00053 0.00004
F30 -0.00159 -0.00019 0.00010
F31 -0.00167 0.00032 -0.00003
F32 -0.00640 0.00207 0.00008
F33 -0.00044 -0.00253 0.00342
F34 -0.00292 -0.00217 -0.00148
F35 -0.00014 -0.00048 -0.00050
F36 0.05798 0.01670 0.05983
F37 -0.02248 -0.00831 -0.00757
F38 -0.00013 -0.00021 0.00011
F39 -0.00056 -0.00162 0.00060
F40 0.00031 0.00017 0.00156
Sb1 -0.03768 -0.01586 -0.05902
Ta1 0.00004 -0.00087 -0.00048
Bi1 -0.00327 -0.00057 -0.00248
Bi2 0.00111 0.00017 -0.00009
Bi3 -0.00016 0.00092 0.00036
Bi4 0.00269 0.00750 0.00119
Bi5 0.01521 0.00126 -0.00309
Bi6 0.00047 -0.00330 0.00061

F36 moved by -0.00576 0.01385 0.00000; energy -123250.363840
F1 0.00051 0.00004 -0.00004
F2 -0.00101 0.02447 0.00802
F3 -0.00352 0.00466 -0.00060
F4 -0.00032 -0.00006 0.00027
F5 -0.00006 -0.00014 -0.00027
F6 -0.00023 0.00133 -0.00001
F7 -0.00350 0.00075 -0.01547
F8 -0.00060 -0.00014 -0.00107
F9 -0.00023 0.00034 0.00104
F10 0.00018 0.00074 0.00086
F11 -0.00040 0.00026 0.00007
F12 -0.00033 0.00059 0.00011
F13 0.00019 -0.00005 0.00005
F14 0.00092 -0.00106 0.00016
F15 0.00015 -0.00021 0.00062
F16 0.00048 0.00050 0.00072
F17 0.00126 0.00315 0.00136
F18 -0.00013 -0.00010 -0.00013
F19 -0.00106 -0.00344 0.00720
F20 0.00056 0.00028 -0.00009
F21 -0.00073 0.00111 -0.00013
F22 -0.00002 -0.00025 0.00020
F23 0.00008 0.00010 0.00020
F24 0.00079 0.00095 -0.00052
F25 0.00156 0.00170 -0.00063
F26 0.00013 0.00003 0.00028
F27 -0.00008 0.00011 0.00053
F28 -0.00043 0.00128 -0.00042
F29 -0.00045 -0.00061 -0.00037
F30 -0.00043 0.00008 0.00016
F31 -0.00050 -0.00051 -0.00028
F32 -0.00506 0.00115 -0.00018
F33 0.00253 0.00193 -0.00345
F34 0.00088 0.00008 0.00039
F35 0.00029 0.00014 -0.00005
F36 0.00685 -0.05725 -0.05627
F37 0.00065 -0.00396 -0.00047
F38 0.00006 -0.00006 0.00009
F39 -0.00046 0.00140 -0.00032
F40 -0.00022 -0.00089 0.00176
Sb1 -0.00034 0.03749 0.05626
Ta1 0.00038 -0.00180 -0.00162
Bi1 -0.00068 0.00336 -0.00028
Bi2 0.00027 0.00020 -0.00080
Bi3 -0.00106 -0.00039 -0.00038
Bi4 -0.00539 -0.00471 -0.00191
Bi5 0.00394 0.00113 0.00081
Bi6 0.00470 -0.01382 0.00464

F36 moved by 0.00576 -0.01385 0.00000; energy -123250.363834
F1 -0.00003 0.00025 0.00030
F2 0.00085 -0.02341 -0.00763
F3 0.00398 -0.00466 0.00005
F4 0.00033 0.00008 -0.00001
F5 0.00023 0.00016 0.00011
F6 0.00026 -0.00118 0.00004
F7 0.00372 -0.00116 0.01537
F8 -0.00009 0.00022 0.00149
F9 -0.00010 -0.00065 -0.00083
F10 -0.00008 0.00039 0.00009
F11 -0.00001 0.00007 -0.00015
F12 0.00001 -0.00047 0.00043
F13 -0.00031 -0.00043 0.00019
F14 -0.00082 0.00138 -0.00078
F15 -0.00012 0.00023 0.00046
F16 -0.00032 -0.00024 0.00014
F17 -0.00079 -0.00345 -0.00164
F18 0.00005 -0.00086 0.00021
F19 0.00128 0.00334 -0.00753
F20 0.00047 0.00014 -0.00033
F21 0.00096 -0.00145 0.00015
F22 0.00006 -0.00010 0.00022
F23 0.00009 -0.00013 0.00008
F24 -0.00132 -0.00098 0.00049
F25 -0.00189 -0.00190 -0.00002
F26 -0.00004 0.00000 -0.00017
F27 0.00004 -0.00006 0.00042
F28 0.00051 -0.00166 -0.00014
F29 0.00053 0.00011 0.00045
F30 0.00038 -0.00015 -0.00031
F31 0.00016 0.00060 -0.00009
F32 0.00495 -0.00096 -0.00037
F33 -0.00201 -0.00159 0.00354
F34 -0.00133 0.00015 -0.00025
F35 -0.00028 -0.00040 -0.00052
F36 -0.00671 0.05838 0.05676
F37 -0.00042 0.00351 0.00043
F38 -0.00016 0.00021 0.00000
F39 0.00038 -0.00210 0.00054
F40 0.00078 0.00056 -0.00162
Sb1 -0.00068 -0.03953 -0.05601
Ta1 -0.00021 0.00136 0.00077
Bi1 0.00034 -0.00291 -0.00273
Bi2 -0.00064 -0.00024 -0.00087
Bi3 0.00049 0.00049 0.00036
Bi4 0.00596 0.00536 0.00122
Bi5 -0.00334 -0.00057 0.00028
Bi6 -0.00494 0.01415 -0.00257

F36 moved by -0.00148 -0.00223 0.01476; energy -123250.361792
F1 -0.00207 -0.00031 0.00166
F2 -0.00090 0.00920 -0.00372
F3 -0.00005 0.00113 -0.00192
F4 -0.00017 -0.00016 0.00114
F5 0.00044 0.00015 0.00121
F6 0.00006 -0.00015 -0.00110
F7 0.00807 -0.00701 0.01363
F8 0.00095 -0.00195 0.00564
F9 -0.00011 0.00085 0.00220
F10 0.00040 0.00075 0.00161
F11 -0.00070 0.00020 0.00055
F12 -0.00020 -0.00049 0.00128
F13 -0.00052 -0.00039 0.00063
F14 0.00235 0.00344 0.00318
F15 0.00013 0.00019 0.00363
F16 0.00020 0.00033 0.00078
F17 0.00110 0.00257 -0.00023
F18 0.00041 -0.00273 0.00162
F19 -0.00883 0.00451 0.01377
F20 0.00037 0.00024 0.00032
F21 0.00025 -0.00026 -0.00100
F22 0.00019 -0.00039 0.00081
F23 0.00011 0.00000 0.00063
F24 0.00046 0.00027 -0.00088
F25 -0.00072 -0.00094 -0.00241
F26 0.00029 0.00035 0.00138
F27 0.00002 -0.00001 0.00099
F28 0.00034 -0.00028 -0.00121
F29 -0.00015 -0.00028 -0.00105
F30 -0.00016 0.00017 -0.00101
F31 -0.00029 0.00014 -0.00116
F32 0.00115 0.00030 -0.00197
F33 -0.00403 -0.00629 0.00554
F34 0.00194 0.00200 -0.00001
F35 0.00015 0.00008 -0.00012
F36 -0.05334 -0.07671 -0.35425
F37 0.00873 0.00247 -0.00377
F38 -0.00003 -0.00040 0.00056
F39 -0.00003 0.00040 -0.00073
F40 -0.00229 0.00019 0.00604
Sb1 0.04873 0.07034 0.32301
Ta1 0.00020 0.00020 -0.00611
Bi1 0.00387 0.00648 -0.02073
Bi2 0.00023 0.00046 -0.00508
Bi3 -0.00032 0.00001 -0.00298
Bi4 -0.00357 -0.00549 0.00374
Bi5 -0.00219 -0.00087 0.00763
Bi6 -0.00029 -0.00243 0.00828

F36 moved by 0.00148 0.00223 -0.01476; energy -123250.361903
F1 0.00258 0.00060 -0.00141
F2 0.00068 -0.00881 0.00361
F3 0.00034 -0.00099 0.00137
F4 0.00017 0.00018 -0.00088
F5 -0.00027 -0.00014 -0.00137
F6 -0.00003 0.00031 0.00116
F7 -0.00762 0.00623 -0.01360
F8 -0.00171 0.00210 -0.00537
F9 -0.00022 -0.00115 -0.00199
F10 -0.00029 0.00038 -0.00064
F11 0.00029 0.00012 -0.00063
F12 -0.00011 0.00060 -0.00074
F13 0.00040 -0.00010 -0.00040
F14 -0.00226 -0.00310 -0.00384
F15 -0.00009 -0.00018 -0.00256
F16 -0.00003 -0.00006 0.00010
F17 -0.00059 -0.00277 0.00004
F18 -0.00050 0.00180 -0.00155
F19 0.00860 -0.00440 -0.01370
F20 0.00066 0.00018 -0.00075
F21 -0.00001 -0.00008 0.00101
F22 -0.00015 0.00003 -0.00038
F23 0.00006 -0.00002 -0.00036
F24 -0.00102 -0.00030 0.00086
F25 0.00043 0.00079 0.00173
F26 -0.00020 -0.00033 -0.00127
F27 -0.00006 0.00007 -0.00003
F28 -0.00026 -0.00013 0.00062
F29 0.00024 -0.00022 0.00114
F30 0.00011 -0.00024 0.00084
F31 -0.00005 -0.00006 0.00078
F32 -0.00103 -0.00018 0.00140
F33 0.00464 0.00681 -0.00547
F34 -0.00239 -0.00177 0.00018
F35 -0.00014 -0.00034 -0.00047
F36 0.04807 0.06890 0.33108
F37 -0.00835 -0.00289 0.00362
F38 -0.00007 0.00055 -0.00049
F39 -0.00004 -0.00107 0.00095
F40 0.00295 -0.00058 -0.00606
Sb1 -0.04418 -0.06292 -0.29882
Ta1 -0.00005 -0.00064 0.00524
Bi1 -0.00429 -0.00614 0.01791
Bi2 -0.00059 -0.00052 0.00341
Bi3 -0.00024 0.00010 0.00300
Bi4 0.00404 0.00602 -0.00455
Bi5 0.00273 0.00141 -0.00648
Bi6 0.00004 0.00281 -0.00622

F37 moved by 0.01500 0.00000 0.00000; energy -123250.362699
F1 -0.00308 0.00041 -0.00069
F2 0.01975 -0.02708 0.00472
F3 -0.00189 -0.00154 0.00043
F4 0.00080 -0.00035 0.00098
F5 -0.00097 -0.00052 0.00199
F6 0.00068 -0.00079 0.00122
F7 0.00500 0.01276 -0.00601
F8 0.00060 -0.00026 0.00090
F9 0.00111 -0.00146 -0.00179
F10 -0.00079 -0.00026 -0.00127
F11 0.00064 0.00033 -0.00026
F12 -0.00045 0.00030 -0.00033
F13 0.00025 0.00106 0.00052
F14 0.00837 -0.00291 -0.01980
F15 0.00035 0.00041 -0.00131
F16 -0.00056 0.00052 -0.00081
F17 0.00199 0.00174 -0.00008
F18 0.00039 -0.00115 -0.00068
F19 0.01297 0.00003 -0.00238
F20 -0.00063 -0.00074 -0.00044
F21 0.00233 0.00043 0.00058
F22 0.00053 -0.00026 -0.00091
F23 -0.00125 0.00081 0.00015
F24 -0.00495 -0.00176 0.00119
F25 0.00152 0.00147 0.00078
F26 0.00025 0.00016 0.00014
F27 0.00040 0.00035 -0.00097
F28 -0.00102 -0.00202 -0.00018
F29 0.00634 -0.00082 -0.01106
F30 0.01371 0.00555 0.00535
F31 0.00864 -0.00535 -0.00148
F32 0.01170 0.00381 -0.00377
F33 -0.00115 -0.00034 0.00220
F34 0.00182 -0.00042 -0.00036
F35 -0.00175 -0.00013 0.00026
F36 0.02290 0.01008 0.01202
F37 -0.20692 -0.02795 0.05130
F38 0.00035 -0.00051 0.00040
F39 0.00046 0.01835 -0.00698
F40 -0.00129 0.00019 0.00015
Sb1 0.06802 0.02103 -0.02055
Ta1 -0.00070 0.00230 0.00452
Bi1 0.00365 0.00002 -0.00111
Bi2 0.00214 -0.00067 0.00041
Bi3 0.00220 -0.00033 -0.00133
Bi4 -0.00054 -0.01103 0.00197
Bi5 0.02815 -0.00850 -0.00145
Bi6 0.00011 0.01494 -0.00617

F37 moved by -0.01500 0.00000 0.00000; energy -123250.362662
F1 0.00354 -0.00011 0.00095
F2 -0.02039 0.02807 -0.00473
F3 0.00221 0.00174 -0.00097
F4 -0.00080 0.00036 -0.00071
F5 0.00110 0.00052 -0.00219
F6 -0.00065 0.00097 -0.00119
F7 -0.00464 -0.01329 0.00568
F8 -0.00126 0.00035 -0.00047
F9 -0.00142 0.00115 0.00201
F10 0.00089 0.00139 0.00222
F11 -0.00104 0.00000 0.00018
F12 0.00013 -0.00019 0.00087
F13 -0.00039 -0.00153 -0.00028
F14 -0.00807 0.00334 0.01951
F15 -0.00031 -0.00039 0.00238
F16 0.00071 -0.00026 0.00165
F17 -0.00148 -0.00194 -0.00015
F18 -0.00046 0.00017 0.00077
F19 -0.01268 -0.00003 0.00205
F20 0.00168 0.00116 0.00001
F21 -0.00208 -0.00075 -0.00057
F22 -0.00049 -0.00009 0.00131
F23 0.00140 -0.00083 0.00013
F24 0.00435 0.00170 -0.00121
F25 -0.00181 -0.00165 -0.00144
F26 -0.00015 -0.00013 -0.00003
F27 -0.00044 -0.00029 0.00191
F28 0.00110 0.00164 -0.00038
F29 -0.00635 0.00025 0.01080
F30 -0.01338 -0.00536 -0.00513
F31 -0.00880 0.00520 0.00112
F32 -0.01164 -0.00366 0.00319
F33 0.00165 0.00066 -0.00200
F34 -0.00226 0.00062 0.00048
F35 0.00172 -0.00019 -0.00091
F36 -0.02308 -0.01020 -0.01301
F37 0.21361 0.02994 -0.05377
F38 -0.00045 0.00064 -0.00031
F39 -0.00060 -0.01876 0.00709
F40 0.00183 -0.00051 0.00002
Sb1 -0.08223 -0.02491 0.02674
Ta1 0.00085 -0.00274 -0.00538
Bi1 -0.00400 0.00041 -0.00195
Bi2 -0.00245 0.00065 -0.00204
Bi3 -0.00272 0.00046 0.00135
Bi4 0.00108 0.01166 -0.00264
Bi5 -0.02080 0.00937 0.00076
Bi6 -0.00036 -0.01470 0.00827

F37 moved by -0.00576 0.01385 0.00000; energy -123250.363866
F1 0.00176 -0.00005 0.00010
F2 -0.01763 0.01511 -0.00166
F3 0.00021 0.00636 0.00085
F4 -0.00043 -0.00006 -0.00009
F5 -0.00036 -0.00010 -0.00264
F6 -0.00032 0.00115 -0.00024
F7 0.00797 0.00196 -0.00364
F8 -0.00079 -0.00003 0.00006
F9 -0.00058 0.00036 0.00090
F10 0.00025 0.00093 0.00122
F11 -0.00045 0.00013 0.00007
F12 -0.00017 0.00048 0.00024
F13 0.00055 -0.00033 0.00006
F14 -0.00491 -0.00235 0.00875
F15 -0.00007 -0.00024 0.00095
F16 0.00019 0.00029 0.00059
F17 0.00017 -0.00014 -0.00013
F18 -0.00033 -0.00005 0.00008
F19 -0.00240 -0.00078 0.00006
F20 0.00008 0.00047 0.00025
F21 -0.00056 0.00054 -0.00019
F22 -0.00026 -0.00002 0.00040
F23 0.00076 -0.00121 0.00054
F24 0.00022 0.00110 -0.00029
F25 -0.00051 0.00020 -0.00035
F26 0.00002 0.00002 -0.00007
F27 -0.00013 -0.00018 0.00089
F28 -0.00001 0.00127 -0.00043
F29 -0.00307 -0.00187 0.00443
F30 -0.00045 -0.00239 -0.00077
F31 -0.00717 0.00108 0.00116
F32 -0.00405 -0.00138 0.00096
F33 -0.00018 -0.00012 -0.00285
F34 -0.00090 0.00069 0.00038
F35 0.00122 0.00344 0.00316
F36 -0.00098 -0.00434 -0.00185
F37 0.05409 -0.03375 -0.01386
F38 -0.00031 0.00110 0.00001
F39 0.00402 0.00080 -0.00162
F40 0.00077 -0.00057 0.00017
Sb1 -0.01139 0.01407 0.00358
Ta1 0.00085 -0.00193 -0.00222
Bi1 -0.00103 0.00168 -0.00096
Bi2 -0.00066 0.00149 -0.00050
Bi3 -0.00184 -0.00112 -0.00181
Bi4 0.00074 -0.00124 -0.00052
Bi5 -0.01418 0.01211 0.00256
Bi6 0.00242 -0.01268 0.00429

F37 moved by 0.00576 -0.01385 0.00000; energy -123250.363875
F1 -0.00129 0.00034 0.00016
F2 0.01684 -0.01434 0.00169
F3 0.00012 -0.00644 -0.00147
F4 0.00044 0.00008 0.00036
F5 0.00053 0.00011 0.00251
F6 0.00035 -0.00099 0.00027
F7 -0.00787 -0.00240 0.00332
F8 0.00010 0.00011 0.00038
F9 0.00026 -0.00067 -0.00069
F10 -0.00014 0.00019 -0.00027
F11 0.00004 0.00020 -0.00015
F12 -0.00016 -0.00036 0.00030
F13 -0.00066 -0.00015 0.00018
F14 0.00507 0.00264 -0.00927
F15 0.00010 0.00025 0.00013
F16 -0.00003 -0.00003 0.00027
F17 0.00033 -0.00005 -0.00009
F18 0.00025 -0.00092 0.00000
F19 0.00270 0.00076 -0.00041
F20 0.00094 -0.00005 -0.00067
F21 0.00079 -0.00087 0.00021
F22 0.00030 -0.00034 0.00002
F23 -0.00060 0.00118 -0.00026
F24 -0.00077 -0.00113 0.00026
F25 0.00022 -0.00037 -0.00032
F26 0.00007 0.00001 0.00018
F27 0.00009 0.00024 0.00005
F28 0.00009 -0.00165 -0.00014
F29 0.00315 0.00138 -0.00447
F30 0.00036 0.00237 0.00068
F31 0.00709 -0.00111 -0.00154
F32 0.00407 0.00150 -0.00151
F33 0.00064 0.00042 0.00294
F34 0.00046 -0.00046 -0.00024
F35 -0.00120 -0.00360 -0.00364
F36 0.00144 0.00458 0.00138
F37 -0.05396 0.03291 0.01402
F38 0.00021 -0.00094 0.00007
F39 -0.00405 -0.00139 0.00178
F40 -0.00023 0.00024 0.00000
Sb1 0.01062 -0.01482 -0.00206
Ta1 -0.00068 0.00149 0.00136
Bi1 0.00070 -0.00120 -0.00207
Bi2 0.00030 -0.00154 -0.00117
Bi3 0.00127 0.00124 0.00178
Bi4 -0.00025 0.00184 -0.00017
Bi5 0.01475 -0.01136 -0.00144
Bi6 -0.00265 0.01300 -0.00224

F37 moved by -0.00148 -0.00223 0.01476; energy -123250.363669
F1 -0.00028 -0.00027 0.00184
F2 -0.00232 0.00674 -0.00420
F3 0.00074 0.00226 -0.00104
F4 0.00017 0.00024 0.00023
F5 0.00244 -0.00053 0.00434
F6 -0.00010 0.00042 -0.00034
F7 -0.00766 -0.00983 0.00158
F8 -0.00017 0.00020 0.00054
F9 -0.00082 0.00083 0.00140
F10 0.00055 0.00100 0.00196
F11 -0.00063 0.00012 0.00033
F12 -0.00008 -0.00033 0.00082
F13 -0.00013 -0.00061 0.00009
F14 -0.01553 0.00320 0.01773
F15 -0.00017 -0.00024 0.00206
F16 0.00035 -0.00008 0.00135
F17 -0.00040 -0.00074 -0.00001
F18 -0.00001 -0.00131 0.00143
F19 -0.00561 -0.00008 -0.00048
F20 0.00055 0.00072 0.00024
F21 -0.00036 -0.00054 -0.00062
F22 -0.00008 -0.00064 0.00158
F23 0.00065 0.00018 0.00052
F24 0.00144 0.00038 -0.00062
F25 -0.00071 -0.00086 -0.00147
F26 0.00006 0.00010 0.00051
F27 -0.00025 -0.00018 0.00160
F28 0.00033 0.00011 -0.00110
F29 -0.00955 0.00081 0.00889
F30 0.00149 0.00013 -0.00282
F31 -0.00119 0.00168 -0.00179
F32 -0.00388 -0.00132 0.00052
F33 0.00266 -0.00036 0.00519
F34 -0.00081 0.00051 0.00022
F35 0.00079 0.00181 0.00030
F36 0.00435 0.00192 -0.00452
F37 0.07773 0.01657 -0.06944
F38 -0.00015 0.00036 -0.00004
F39 -0.00281 -0.01127 0.00367
F40 0.00091 -0.00008 0.00081
Sb1 -0.03264 -0.01406 0.03344
Ta1 0.00072 -0.00124 -0.00500
Bi1 -0.00205 0.00030 -0.00807
Bi2 -0.00173 0.00014 -0.00649
Bi3 -0.00147 -0.00132 -0.00079
Bi4 -0.00003 0.00604 -0.00144
Bi5 -0.00306 0.00246 0.01150
Bi6 -0.00105 -0.00345 0.00561

F37 moved by 0.00148 0.00223 -0.01476; energy -123250.363672
F1 0.00076 0.00056 -0.00158
F2 0.00223 -0.00640 0.00423
F3 -0.00040 -0.00216 0.00050
F4 -0.00016 -0.00022 0.00002
F5 -0.00222 0.00050 -0.00439
F6 0.00013 -0.00026 0.00039
F7 0.00771 0.00923 -0.00196
F8 -0.00052 -0.00013 -0.00010
F9 0.00049 -0.00113 -0.00119
F10 -0.00044 0.00012 -0.00100
F11 0.00022 0.00022 -0.00041
F12 -0.00024 0.00044 -0.00028
F13 0.00000 0.00012 0.00015
F14 0.01513 -0.00268 -0.01764
F15 0.00020 0.00025 -0.00098
F16 -0.00020 0.00035 -0.00049
F17 0.00091 0.00055 -0.00021
F18 -0.00008 0.00036 -0.00135
F19 0.00587 0.00007 0.00012
F20 0.00049 -0.00029 -0.00067
F21 0.00062 0.00021 0.00063
F22 0.00013 0.00028 -0.00116
F23 -0.00049 -0.00019 -0.00026
F24 -0.00203 -0.00042 0.00061
F25 0.00041 0.00069 0.00080
F26 0.00004 -0.00007 -0.00040
F27 0.00022 0.00024 -0.00065
F28 -0.00025 -0.00051 0.00052
F29 0.00994 -0.00142 -0.00926
F30 -0.00158 -0.00017 0.00274
F31 0.00083 -0.00165 0.00147
F32 0.00388 0.00144 -0.00105
F33 -0.00227 0.00072 -0.00520
F34 0.00037 -0.00029 -0.00008
F35 -0.00079 -0.00207 -0.00090
F36 -0.00390 -0.00165 0.00402
F37 -0.07551 -0.01668 0.06907
F38 0.00006 -0.00021 0.00012
F39 0.00280 0.01084 -0.00352
F40 -0.00037 -0.00026 -0.00063
Sb1 0.02943 0.01291 -0.03154
Ta1 -0.00053 0.00079 0.00414
Bi1 0.00175 0.00019 0.00502
Bi2 0.00134 -0.00021 0.00484
Bi3 0.00090 0.00142 0.00080
Bi4 0.00056 -0.00550 0.00074
Bi5 0.00392 -0.00192 -0.01044
Bi6 0.00078 0.00386 -0.00357

F38 moved by 0.01500 0.00000 0.00000; energy -123250.363839
F1 0.00254 0.00024 -0.00039
F2 -0.00041 0.00117 -0.00017
F3 0.00044 -0.00026 0.00014
F4 -0.00058 -0.00146 -0.00045
F5 0.00435 -0.00456 -0.00049
F6 0.00006 -0.00001 -0.00007
F7 0.00051 0.00009 -0.00036
F8 -0.00088 0.00037 0.00046
F9 0.00062 -0.00007 0.00044
F10 0.00044 0.00075 0.00035
F11 0.00131 0.00018 -0.00007
F12 0.00087 0.00051 0.00024
F13 0.00249 -0.00635 0.00144
F14 0.00022 0.00021 -0.00026
F15 0.00328 0.00260 0.00388
F16 -0.00014 -0.00004 0.00065
F17 0.00052 -0.00033 -0.00002
F18 -0.00007 0.00090 -0.00028
F19 0.00039 0.00083 -0.00063
F20 0.00336 0.00679 -0.00373
F21 0.00144 0.00012 -0.00011
F22 0.00308 -0.00292 -0.00604
F23 0.00093 -0.00552 0.00169
F24 -0.00181 -0.00012 0.00051
F25 -0.00013 -0.00056 -0.00288
F26 -0.00185 -0.00290 0.00295
F27 0.00007 -0.00063 0.00017
F28 0.00270 0.00141 0.00343
F29 0.00016 -0.00042 0.00013
F30 0.00000 -0.00053 -0.00036
F31 0.00009 -0.00122 0.00113
F32 -0.00012 -0.00004 -0.00029
F33 0.00024 0.00017 0.00006
F34 -0.00069 0.00045 0.00012
F35 -0.00298 0.00061 0.00017
F36 0.00025 0.00028 -0.00019
F37 0.00060 -0.00032 -0.00008
F38 -0.05540 0.09171 -0.02415
F39 0.00010 -0.00106 0.00016
F40 0.00070 -0.00021 0.00048
Sb1 -0.00156 -0.00171 0.00136
Ta1 -0.00679 -0.00225 0.00033
Bi1 -0.00155 -0.00218 -0.00393
Bi2 -0.00379 0.01012 0.00333
Bi3 0.04622 -0.08645 0.02259
Bi4 0.00197 0.00125 -0.00034
Bi5 0.00006 0.00217 0.00037
Bi6 -0.00107 -0.00094 -0.00127

F38 moved by -0.01500 0.00000 0.00000; energy -123250.363835
F1 -0.00205 0.00005 0.00065
F2 0.00021 -0.00078 0.00022
F3 -0.00010 0.00035 -0.00070
F4 0.00059 0.00147 0.00071
F5 -0.00434 0.00473 0.00031
F6 -0.00003 0.00017 0.00011
F7 -0.00035 -0.00048 -0.00001
F8 0.00019 -0.00030 -0.00003
F9 -0.00093 -0.00024 -0.00022
F10 -0.00033 0.00037 0.00060
F11 -0.00172 0.00015 -0.00001
F12 -0.00119 -0.00040 0.00031
F13 -0.00247 0.00567 -0.00118
F14 -0.00010 0.00015 -0.00032
F15 -0.00315 -0.00251 -0.00272
F16 0.00030 0.00031 0.00021
F17 -0.00002 0.00014 -0.00020
F18 -0.00001 -0.00186 0.00036
F19 -0.00017 -0.00083 0.00029
F20 -0.00234 -0.00647 0.00336
F21 -0.00121 -0.00046 0.00012
F22 -0.00305 0.00258 0.00659
F23 -0.00077 0.00558 -0.00145
F24 0.00127 0.00009 -0.00053
F25 -0.00017 0.00037 0.00219
F26 0.00190 0.00294 -0.00276
F27 -0.00011 0.00069 0.00078
F28 -0.00268 -0.00185 -0.00408
F29 -0.00007 -0.00009 -0.00006
F30 -0.00005 0.00047 0.00020
F31 -0.00043 0.00131 -0.00151
F32 0.00017 0.00018 -0.00027
F33 0.00023 0.00013 0.00006
F34 0.00024 -0.00022 0.00002
F35 0.00295 -0.00084 -0.00078
F36 0.00008 -0.00004 -0.00030
F37 -0.00019 -0.00008 0.00009
F38 0.05639 -0.09058 0.02389
F39 -0.00018 0.00039 0.00005
F40 -0.00016 -0.00012 -0.00030
Sb1 0.00042 0.00088 0.00028
Ta1 0.00694 0.00183 -0.00121
Bi1 0.00123 0.00266 0.00090
Bi2 0.00343 -0.01023 -0.00504
Bi3 -0.04782 0.08562 -0.02237
Bi4 -0.00146 -0.00064 -0.00036
Bi5 0.00047 -0.00164 0.00078
Bi6 0.00078 0.00132 0.00334

F38 moved by -0.00576 0.01385 0.00000; energy -123250.361919
F1 -0.00121 0.00054 0.00068
F2 0.00050 0.00091 0.00011
F3 -0.00001 -0.00017 -0.00047
F4 -0.00108 0.00868 0.00373
F5 -0.00666 0.00589 0.00083
F6 0.00000 0.00023 0.00013
F7 0.00019 -0.00045 -0.00027
F8 0.00034 -0.00023 0.00073
F9 -0.00011 0.00051 0.00011
F10 0.00014 0.00021 -0.00031
F11 -0.00065 0.00092 -0.00050
F12 -0.00066 -0.00137 0.00025
F13 -0.00206 0.00175 -0.00114
F14 0.00066 0.00139 0.00007
F15 0.00084 -0.00029 0.00137
F16 0.00021 0.00044 -0.00021
F17 0.00024 0.00018 -0.00070
F18 0.00000 0.00133 -0.00041
F19 0.00230 0.00109 -0.00113
F20 0.00553 0.00046 -0.00211
F21 -0.00071 -0.00030 0.00032
F22 -0.00399 0.00067 0.00661
F23 -0.00222 0.01313 -0.00389
F24 0.00056 -0.00026 -0.00001
F25 -0.00060 -0.00055 0.00112
F26 0.00011 0.00074 -0.00202
F27 -0.00041 0.00119 0.00121
F28 0.00042 -0.00087 -0.00072
F29 -0.00028 0.00000 -0.00033
F30 -0.00057 0.00137 0.00047
F31 -0.00123 0.00242 -0.00306
F32 0.00012 0.00048 -0.00032
F33 0.00025 0.00032 0.00029
F34 0.00029 -0.00044 -0.00042
F35 -0.00024 0.00546 0.00063
F36 0.00039 0.00003 -0.00069
F37 -0.00048 0.00064 0.00037
F38 0.10194 -0.29115 0.07158
F39 -0.00053 0.00057 0.00040
F40 0.00006 -0.00115 0.00017
Sb1 -0.00374 -0.00292 0.00140
Ta1 -0.00187 -0.00024 0.00202
Bi1 -0.00056 0.00084 -0.00324
Bi2 0.01204 -0.01797 -0.01085
Bi3 -0.09871 0.26881 -0.06520
Bi4 -0.00065 0.00057 0.00102
Bi5 0.00236 -0.00481 0.00123
Bi6 -0.00020 0.00134 0.00115

F38 moved by 0.00576 -0.01385 0.00000; energy -123250.361798
F1 0.00165 -0.00026 -0.00041
F2 -0.00073 -0.00048 -0.00007
F3 0.00035 0.00025 -0.00008
F4 0.00113 -0.00838 -0.00335
F5 0.00654 -0.00573 -0.00100
F6 0.00003 -0.00007 -0.00009
F7 -0.00004 0.00005 -0.00010
F8 -0.00103 0.00031 -0.00030
F9 -0.00021 -0.00081 0.00010
F10 -0.00003 0.00093 0.00128
F11 0.00025 -0.00059 0.00043
F12 0.00035 0.00150 0.00029
F13 0.00220 -0.00226 0.00136
F14 -0.00056 -0.00105 -0.00065
F15 -0.00087 0.00027 -0.00034
F16 -0.00006 -0.00018 0.00108
F17 0.00025 -0.00038 0.00049
F18 -0.00007 -0.00232 0.00050
F19 -0.00208 -0.00111 0.00079
F20 -0.00470 -0.00002 0.00174
F21 0.00097 -0.00003 -0.00031
F22 0.00405 -0.00113 -0.00616
F23 0.00237 -0.01312 0.00416
F24 -0.00112 0.00024 -0.00001
F25 0.00029 0.00040 -0.00174
F26 0.00002 -0.00057 0.00244
F27 0.00036 -0.00114 -0.00024
F28 -0.00029 0.00051 0.00021
F29 0.00037 -0.00051 0.00040
F30 0.00053 -0.00145 -0.00065
F31 0.00088 -0.00236 0.00264
F32 -0.00007 -0.00035 -0.00025
F33 0.00021 -0.00001 -0.00017
F34 -0.00074 0.00066 0.00057
F35 0.00014 -0.00600 -0.00153
F36 -0.00007 0.00020 0.00020
F37 0.00089 -0.00105 -0.00037
F38 -0.10947 0.31385 -0.07853
F39 0.00046 -0.00122 -0.00021
F40 0.00048 0.00083 0.00000
Sb1 0.00266 0.00215 0.00025
Ta1 0.00199 -0.00022 -0.00291
Bi1 0.00025 -0.00035 0.00028
Bi2 -0.01231 0.01790 0.00901
Bi3 0.10570 -0.29143 0.07225
Bi4 0.00117 0.00000 -0.00180
Bi5 -0.00186 0.00539 -0.00004
Bi6 -0.00007 -0.00101 0.00087

F38 moved by -0.00148 -0.00223 0.01476; energy -123250.363728
F1 -0.00041 0.00023 0.00025
F2 -0.00021 0.00036 0.00008
F3 0.00029 -0.00006 0.00010
F4 0.00021 0.00100 -0.00071
F5 0.00044 -0.00035 -0.00173
F6 0.00003 0.00016 0.00053
F7 -0.00020 -0.00034 -0.00030
F8 0.00011 0.00050 0.00055
F9 -0.00056 -0.00053 -0.00091
F10 -0.00017 0.00051 0.00109
F11 -0.00025 -0.00008 0.00003
F12 -0.00048 0.00026 -0.00002
F13 -0.00149 0.00147 -0.00269
F14 -0.00017 -0.00001 -0.00107
F15 0.00128 0.00076 0.00025
F16 -0.00007 -0.00010 0.00143
F17 -0.00038 -0.00025 0.00130
F18 -0.00011 -0.00107 0.00030
F19 -0.00121 -0.00112 0.00036
F20 -0.00347 -0.00402 0.00047
F21 0.00046 -0.00001 0.00007
F22 -0.00586 0.00401 0.00684
F23 0.00035 -0.00285 0.00060
F24 -0.00010 0.00017 0.00055
F25 -0.00123 0.00098 0.00522
F26 0.00451 -0.00739 0.00499
F27 -0.00001 0.00055 0.00108
F28 0.00183 0.00068 0.00112
F29 0.00036 -0.00033 0.00120
F30 -0.00002 -0.00036 -0.00050
F31 0.00113 -0.00260 0.00261
F32 -0.00012 -0.00017 0.00005
F33 0.00042 0.00037 0.00070
F34 -0.00020 -0.00036 0.00128
F35 -0.00004 0.00621 -0.00092
F36 0.00004 0.00013 0.00034
F37 0.00060 -0.00020 -0.00007
F38 -0.03197 0.10480 -0.05899
F39 -0.00014 0.00032 0.00032
F40 0.00061 0.00021 0.00037
Sb1 0.00108 0.00033 0.00101
Ta1 0.00394 0.00071 -0.00050
Bi1 -0.00151 -0.00114 -0.00288
Bi2 0.00054 -0.00356 0.00285
Bi3 0.03318 -0.09949 0.04298
Bi4 0.00064 0.00008 -0.00760
Bi5 -0.00031 0.00202 -0.00095
Bi6 -0.00119 -0.00051 -0.00109

F38 moved by 0.00148 0.00223 -0.01476; energy -123250.363723
F1 0.00088 0.00006 0.00001
F2 0.00000 0.00006 -0.00004
F3 0.00005 0.00014 -0.00065
F4 -0.00020 -0.00099 0.00097
F5 -0.00026 0.00035 0.00159
F6 0.00000 0.00000 -0.00049
F7 0.00036 -0.00005 -0.00007
F8 -0.00080 -0.00042 -0.00012
F9 0.00023 0.00023 0.00112
F10 0.00027 0.00062 -0.00014
F11 -0.00016 0.00041 -0.00012
F12 0.00016 -0.00014 0.00055
F13 0.00141 -0.00194 0.00292
F14 0.00028 0.00038 0.00049
F15 -0.00126 -0.00075 0.00081
F16 0.00022 0.00036 -0.00056
F17 0.00089 0.00005 -0.00153
F18 0.00003 0.00011 -0.00022
F19 0.00146 0.00114 -0.00071
F20 0.00441 0.00434 -0.00088
F21 -0.00021 -0.00032 -0.00006
F22 0.00571 -0.00429 -0.00619
F23 -0.00019 0.00291 -0.00036
F24 -0.00048 -0.00020 -0.00056
F25 0.00098 -0.00119 -0.00602
F26 -0.00423 0.00720 -0.00462
F27 -0.00004 -0.00049 -0.00014
F28 -0.00176 -0.00109 -0.00169
F29 -0.00028 -0.00017 -0.00113
F30 -0.00003 0.00030 0.00035
F31 -0.00152 0.00275 -0.00309
F32 0.00017 0.00031 -0.00062
F33 0.00005 -0.00006 -0.00058
F34 -0.00026 0.00059 -0.00115
F35 0.00002 -0.00652 0.00032
F36 0.00029 0.00011 -0.00083
F37 -0.00020 -0.00020 0.00007
F38 0.03133 -0.10329 0.05996
F39 0.00007 -0.00102 -0.00011
F40 -0.00007 -0.00054 -0.00020
Sb1 -0.00224 -0.00117 0.00063
Ta1 -0.00376 -0.00115 -0.00034
Bi1 0.00118 0.00160 -0.00012
Bi2 -0.00096 0.00357 -0.00447
Bi3 -0.03308 0.09834 -0.04410
Bi4 -0.00009 0.00056 0.00690
Bi5 0.00085 -0.00148 0.00209
Bi6 0.00093 0.00089 0.00313

F39 moved by 0.01500 0.00000 0.00000; energy -123250.363918
F1 -0.00117 0.00029 0.00055
F2 0.00074 0.00077 -0.00012
F3 0.00086 -0.00025 -0.00050
F4 0.00026 -0.00020 0.00035
F5 -0.00009 -0.00019 0.00036
F6 0.00127 0.00065 -0.00015
F7 0.00014 -0.00022 -0.00024
F8 0.00074 0.00017 0.00017
F9 0.00011 0.00015 0.00084
F10 0.00061 0.00037 0.00110
F11 0.00009 0.00032 -0.00003
F12 -0.00012 -0.00015 0.00037
F13 -0.00063 0.00008 0.00018
F14 0.00022 0.00031 -0.00022
F15 0.00003 -0.00002 0.00039
F16 -0.00018 -0.00355 0.00561
F17 -0.00128 0.00430 -0.00181
F18 0.00037 -0.00087 0.00050
F19 0.00103 -0.00042 0.00012
F20 0.00110 0.00012 -0.00022
F21 0.00624 0.00254 0.00128
F22 0.00013 -0.00061 0.00000
F23 -0.00071 0.00139 0.00012
F24 0.01376 -0.00644 -0.00143
F25 -0.00217 -0.00195 -0.00122
F26 -0.00012 -0.00014 0.00052
F27 0.00004 -0.00042 -0.00215
F28 0.00109 -0.00009 -0.00045
F29 -0.00243 -0.00110 -0.00068
F30 -0.00068 -0.00346 0.00483
F31 0.00005 -0.00408 0.00099
F32 0.00501 -0.00738 0.00103
F33 0.00319 0.00263 0.00362
F34 0.00060 -0.00179 0.00010
F35 -0.00002 -0.00070 -0.00338
F36 0.00068 -0.00013 -0.00022
F37 0.00072 0.00435 -0.00208
F38 0.00009 -0.00040 -0.00012
F39 -0.04506 0.03843 -0.01345
F40 -0.00009 0.00032 0.00003
Sb1 -0.00303 -0.00059 0.00083
Ta1 -0.00158 -0.00014 -0.00202
Bi1 -0.00066 -0.00151 -0.00330
Bi2 0.00144 0.00018 -0.00060
Bi3 0.00127 -0.00028 0.00062
Bi4 0.00874 0.00075 0.00052
Bi5 0.02089 -0.01884 0.00549
Bi6 -0.01132 -0.00231 0.00391

F39 moved by -0.01500 0.00000 0.00000; energy -123250.363918
F1 0.00166 0.00000 -0.00028
F2 -0.00094 -0.00037 0.00017
F3 -0.00053 0.00035 -0.00006
F4 -0.00025 0.00022 -0.00009
F5 0.00026 0.00021 -0.00050
F6 -0.00125 -0.00049 0.00018
F7 0.00002 -0.00018 -0.00012
F8 -0.00144 -0.00010 0.00025
F9 -0.00044 -0.00045 -0.00062
F10 -0.00050 0.00076 -0.00014
F11 -0.00050 0.00002 -0.00005
F12 -0.00020 0.00026 0.00018
F13 0.00050 -0.00057 0.00006
F14 -0.00010 0.00005 -0.00036
F15 0.00000 0.00004 0.00070
F16 0.00037 0.00380 -0.00483
F17 0.00183 -0.00444 0.00155
F18 -0.00045 -0.00008 -0.00042
F19 -0.00080 0.00040 -0.00045
F20 -0.00007 0.00030 -0.00020
F21 -0.00585 -0.00281 -0.00119
F22 -0.00009 0.00025 0.00042
F23 0.00088 -0.00141 0.00016
F24 -0.01473 0.00667 0.00142
F25 0.00190 0.00173 0.00058
F26 0.00021 0.00017 -0.00040
F27 -0.00009 0.00047 0.00309
F28 -0.00101 -0.00030 -0.00012
F29 0.00247 0.00064 0.00071
F30 0.00060 0.00341 -0.00490
F31 -0.00039 0.00421 -0.00138
F32 -0.00472 0.00730 -0.00159
F33 -0.00281 -0.00238 -0.00359
F34 -0.00101 0.00194 0.00006
F35 0.00003 0.00045 0.00284
F36 -0.00035 0.00036 -0.00027
F37 -0.00034 -0.00483 0.00212
F38 -0.00019 0.00055 0.00020
F39 0.04527 -0.03826 0.01335
F40 0.00064 -0.00066 0.00014
Sb1 0.00186 -0.00022 0.00082
Ta1 0.00175 -0.00031 0.00115
Bi1 0.00031 0.00197 0.00029
Bi2 -0.00180 -0.00023 -0.00110
Bi3 -0.00184 0.00038 -0.00062
Bi4 -0.00821 -0.00063 -0.00105
Bi5 -0.02061 0.01901 -0.00422
Bi6 0.01111 0.00267 -0.00185

F39 moved by -0.00576 0.01385 0.00000; energy -123250.362811
F1 0.00161 -0.00087 0.00013
F2 0.00038 -0.00462 0.00111
F3 0.00029 0.00248 0.00037
F4 -0.00026 0.00051 -0.00119
F5 0.00031 0.00061 -0.00162
F6 -0.00116 -0.00184 0.00001
F7 0.00131 0.00261 -0.00039
F8 -0.00108 0.00017 0.00057
F9 -0.00065 -0.00126 -0.00165
F10 -0.00159 0.00133 -0.00120
F11 0.00027 0.00000 -0.00074
F12 -0.00031 0.00088 0.00010
F13 0.00077 -0.00162 0.00027
F14 0.00087 -0.00025 -0.00173
F15 0.00006 0.00026 0.00069
F16 -0.00370 0.00487 -0.01179
F17 0.00542 0.00492 -0.00297
F18 -0.00055 -0.00190 -0.00018
F19 -0.00114 0.00173 -0.00061
F20 -0.00034 0.00041 -0.00095
F21 -0.00020 -0.00277 0.00073
F22 -0.00065 0.00045 0.00105
F23 0.00178 -0.00317 -0.00085
F24 -0.02579 0.00481 0.00433
F25 -0.00039 0.01558 0.00630
F26 0.00032 0.00056 -0.00199
F27 -0.00002 -0.00136 0.00238
F28 -0.00084 0.00016 0.00101
F29 0.00017 0.01541 0.00653
F30 -0.00297 0.00526 -0.01204
F31 -0.00117 0.01200 -0.00354
F32 -0.00925 0.00654 -0.00133
F33 0.00085 -0.00161 0.00055
F34 -0.00568 0.01148 -0.00157
F35 -0.00001 -0.00157 0.00214
F36 0.00117 0.00246 0.00089
F37 0.01705 0.00627 -0.00658
F38 -0.00078 0.00086 0.00076
F39 0.05189 -0.18686 0.04784
F40 0.00156 0.00072 0.00054
Sb1 -0.01146 -0.00512 0.00371
Ta1 0.00262 -0.00009 0.00430
Bi1 -0.00161 0.00250 -0.00305
Bi2 -0.00194 0.00187 0.00086
Bi3 -0.00195 0.00361 0.00059
Bi4 0.00118 0.05387 -0.01877
Bi5 -0.02567 0.04365 -0.00738
Bi6 0.01147 0.00594 -0.00566

F39 moved by 0.00576 -0.01385 0.00000; energy -123250.362814
F1 -0.00114 0.00117 0.00014
F2 -0.00058 0.00506 -0.00107
F3 0.00004 -0.00240 -0.00092
F4 0.00026 -0.00050 0.00147
F5 -0.00014 -0.00059 0.00147
F6 0.00118 0.00199 0.00002
F7 -0.00114 -0.00300 0.00003
F8 0.00042 -0.00009 -0.00013
F9 0.00033 0.00095 0.00186
F10 0.00169 -0.00021 0.00214
F11 -0.00069 0.00033 0.00066
F12 -0.00001 -0.00077 0.00044
F13 -0.00090 0.00113 -0.00003
F14 -0.00075 0.00061 0.00116
F15 -0.00003 -0.00024 0.00040
F16 0.00383 -0.00477 0.01236
F17 -0.00475 -0.00520 0.00272
F18 0.00048 0.00091 0.00027
F19 0.00139 -0.00173 0.00028
F20 0.00139 0.00001 0.00051
F21 0.00033 0.00240 -0.00073
F22 0.00070 -0.00080 -0.00064
F23 -0.00162 0.00315 0.00113
F24 0.02467 -0.00473 -0.00429
F25 0.00018 -0.01535 -0.00659
F26 -0.00022 -0.00053 0.00210
F27 -0.00003 0.00145 -0.00136
F28 0.00090 -0.00056 -0.00158
F29 -0.00020 -0.01635 -0.00687
F30 0.00293 -0.00517 0.01220
F31 0.00082 -0.01186 0.00315
F32 0.00959 -0.00645 0.00074
F33 -0.00032 0.00198 -0.00034
F34 0.00526 -0.01135 0.00172
F35 0.00001 0.00127 -0.00279
F36 -0.00083 -0.00222 -0.00139
F37 -0.01680 -0.00665 0.00663
F38 0.00067 -0.00073 -0.00067
F39 -0.05368 0.18660 -0.04733
F40 -0.00103 -0.00104 -0.00038
Sb1 0.01022 0.00423 -0.00206
Ta1 -0.00245 -0.00033 -0.00515
Bi1 0.00128 -0.00208 -0.00003
Bi2 0.00156 -0.00196 -0.00261
Bi3 0.00141 -0.00347 -0.00055
Bi4 -0.00184 -0.04448 0.01502
Bi5 0.02934 -0.05224 0.01125
Bi6 -0.01158 -0.00551 0.00765

F39 moved by -0.00148 -0.00223 0.01476; energy -123250.363773
F1 0.00013 0.00072 0.00053
F2 -0.00057 0.00205 -0.00059
F3 -0.00012 -0.00061 -0.00095
F4 -0.00038 -0.00031 0.00164
F5 -0.00008 -0.00036 0.00109
F6 0.00019 0.00055 -0.00071
F7 -0.00047 -0.00143 0.00002
F8 0.00000 0.00006 0.00016
F9 0.00008 0.00046 0.00154
F10 0.00109 0.00032 0.00165
F11 -0.00065 0.00009 0.00054
F12 -0.00006 -0.00031 0.00060
F13 -0.00016 0.00050 0.00071
F14 -0.00042 0.00030 0.00071
F15 0.00009 0.00004 0.00091
F16 0.00491 -0.00831 0.01040
F17 -0.00213 -0.00580 0.00050
F18 0.00041 -0.00036 0.00049
F19 0.00061 -0.00053 -0.00007
F20 -0.00027 -0.00009 0.00113
F21 0.00193 0.00128 -0.00082
F22 0.00018 0.00008 0.00032
F23 -0.00015 -0.00063 0.00190
F24 0.00575 0.00047 -0.00317
F25 0.00007 0.00197 -0.00340
F26 -0.00010 -0.00026 0.00156
F27 -0.00143 0.00208 0.00522
F28 0.00037 -0.00019 -0.00071
F29 -0.00032 0.00184 -0.00301
F30 0.00538 -0.00926 0.01073
F31 0.00005 -0.00407 0.00048
F32 0.00191 0.00007 -0.00242
F33 0.00187 0.00170 0.00087
F34 0.00213 -0.00504 0.00048
F35 -0.00161 0.00219 0.00514
F36 -0.00057 -0.00088 -0.00143
F37 -0.00960 -0.00673 0.00361
F38 0.00010 0.00038 0.00022
F39 -0.01441 0.06835 -0.05684
F40 -0.00012 -0.00039 0.00006
Sb1 0.00601 0.00184 -0.00038
Ta1 -0.00088 -0.00003 -0.00475
Bi1 -0.00085 -0.00130 -0.00232
Bi2 0.00060 -0.00123 -0.00690
Bi3 0.00036 -0.00210 -0.00605
Bi4 -0.00264 -0.02282 0.02052
Bi5 0.00688 -0.01229 0.01523
Bi6 -0.00296 -0.00211 0.00556

F39 moved by 0.00148 0.00223 -0.01476; energy -123250.363768
F1 0.00033 -0.00044 -0.00026
F2 0.00036 -0.00162 0.00063
F3 0.00046 0.00069 0.00040
F4 0.00040 0.00033 -0.00138
F5 0.00026 0.00037 -0.00123
F6 -0.00016 -0.00040 0.00076
F7 0.00063 0.00102 -0.00039
F8 -0.00068 0.00002 0.00028
F9 -0.00041 -0.00077 -0.00132
F10 -0.00099 0.00081 -0.00069
F11 0.00024 0.00025 -0.00062
F12 -0.00026 0.00042 -0.00005
F13 0.00004 -0.00098 -0.00047
F14 0.00053 0.00006 -0.00129
F15 -0.00006 -0.00003 0.00018
F16 -0.00497 0.00882 -0.00998
F17 0.00274 0.00572 -0.00072
F18 -0.00050 -0.00062 -0.00041
F19 -0.00039 0.00052 -0.00027
F20 0.00129 0.00051 -0.00156
F21 -0.00171 -0.00163 0.00082
F22 -0.00014 -0.00045 0.00011
F23 0.00031 0.00060 -0.00162
F24 -0.00629 -0.00056 0.00318
F25 -0.00036 -0.00220 0.00280
F26 0.00020 0.00030 -0.00146
F27 0.00145 -0.00206 -0.00438
F28 -0.00029 -0.00021 0.00012
F29 0.00036 -0.00229 0.00302
F30 -0.00520 0.00894 -0.01043
F31 -0.00040 0.00422 -0.00089
F32 -0.00185 0.00014 0.00180
F33 -0.00141 -0.00139 -0.00072
F34 -0.00256 0.00523 -0.00033
F35 0.00154 -0.00240 -0.00557
F36 0.00089 0.00112 0.00093
F37 0.00985 0.00620 -0.00358
F38 -0.00020 -0.00022 -0.00015
F39 0.01444 -0.06967 0.05706
F40 0.00067 0.00006 0.00012
Sb1 -0.00712 -0.00267 0.00205
Ta1 0.00106 -0.00042 0.00387
Bi1 0.00052 0.00177 -0.00074
Bi2 -0.00095 0.00121 0.00518
Bi3 -0.00094 0.00218 0.00607
Bi4 0.00288 0.02475 -0.02137
Bi5 -0.00613 0.01214 -0.01398
Bi6 0.00270 0.00249 -0.00350

F40 moved by 0.01500 0.00000 0.00000; energy -123250.363837
F1 0.00335 0.00676 -0.00357
F2 0.00000 -0.00044 0.00002
F3 0.00046 -0.00137 0.00119
F4 0.00088 -0.00023 0.00045
F5 0.00045 0.00017 -0.00026
F6 0.00004 -0.00042 -0.00032
F7 -0.00038 0.00006 -0.00015
F8 0.00229 -0.00587 0.00181
F9 -0.00004 -0.00110 -0.00086
F10 0.00232 -0.00222 -0.00027
F11 -0.00092 -0.00137 -0.00063
F12 0.00292 -0.00414 -0.00487
F13 -0.00054 0.00009 0.00040
F14 -0.00020 -0.00003 -0.00015
F15 -0.00199 -0.00286 0.00327
F16 0.00021 0.00016 0.00041
F17 0.00056 0.00113 -0.00080
F18 0.00077 -0.00647 0.00181
F19 0.00032 -0.00024 -0.00012
F20 0.00264 0.00034 -0.00065
F21 -0.00002 -0.00029 -0.00001
F22 0.00130 0.00024 0.00017
F23 0.00006 0.00128 -0.00014
F24 0.00016 -0.00018 -0.00013
F25 -0.00008 0.00006 -0.00028
F26 0.00307 0.00244 0.00327
F27 0.00090 0.00000 0.00066
F28 0.00018 -0.00036 -0.00013
F29 0.00318 0.00156 0.00417
F30 0.00003 -0.00008 -0.00014
F31 0.00014 -0.00037 0.00027
F32 0.00138 0.00038 -0.00038
F33 -0.00279 0.00098 0.00065
F34 0.00023 0.00042 -0.00015
F35 0.00002 -0.00009 -0.00024
F36 0.00013 -0.00043 -0.00299
F37 -0.00136 -0.00030 0.00048
F38 0.00038 0.00003 0.00042
F39 -0.00041 0.00092 -0.00015
F40 -0.05638 0.09075 -0.02695
Sb1 0.00127 0.00065 0.00120
Ta1 -0.00333 0.01043 0.00338
Bi1 0.04915 -0.08631 0.02372
Bi2 -0.00660 -0.00148 -0.00045
Bi3 -0.00168 -0.00223 -0.00250
Bi4 -0.00080 -0.00126 0.00045
Bi5 -0.00073 -0.00099 -0.00178
Bi6 -0.00038 0.00214 0.00088

F40 moved by -0.01500 0.00000 0.00000; energy -123250.363834
F1 -0.00286 -0.00638 0.00378
F2 -0.00021 0.00086 0.00002
F3 -0.00012 0.00144 -0.00173
F4 -0.00087 0.00025 -0.00019
F5 -0.00028 -0.00016 0.00011
F6 -0.00001 0.00058 0.00036
F7 0.00054 -0.00045 -0.00022
F8 -0.00312 0.00614 -0.00141
F9 -0.00028 0.00078 0.00107
F10 -0.00214 0.00327 0.00123
F11 0.00049 0.00171 0.00055
F12 -0.00321 0.00422 0.00529
F13 0.00043 -0.00057 -0.00016
F14 0.00031 0.00039 -0.00043
F15 0.00208 0.00285 -0.00225
F16 -0.00005 0.00010 0.00046
F17 -0.00006 -0.00134 0.00058
F18 -0.00085 0.00542 -0.00170
F19 -0.00010 0.00023 -0.00021
F20 -0.00162 0.00007 0.00023
F21 0.00027 -0.00005 0.00002
F22 -0.00126 -0.00060 0.00025
F23 0.00010 -0.00131 0.00041
F24 -0.00072 0.00015 0.00010
F25 -0.00023 -0.00024 -0.00040
F26 -0.00307 -0.00248 -0.00323
F27 -0.00095 0.00006 0.00029
F28 -0.00010 -0.00004 -0.00045
F29 -0.00303 -0.00202 -0.00400
F30 -0.00008 0.00002 -0.00002
F31 -0.00048 0.00045 -0.00064
F32 -0.00131 -0.00024 -0.00019
F33 0.00330 -0.00071 -0.00048
F34 -0.00068 -0.00020 0.00029
F35 -0.00001 -0.00016 -0.00033
F36 0.00020 0.00068 0.00252
F37 0.00175 -0.00010 -0.00048
F38 -0.00047 0.00013 -0.00034
F39 0.00032 -0.00157 0.00034
F40 0.05590 -0.09225 0.02752
Sb1 -0.00241 -0.00147 0.00046
Ta1 0.00349 -0.01079 -0.00423
Bi1 -0.04846 0.08787 -0.02705
Bi2 0.00626 0.00141 -0.00123
Bi3 0.00110 0.00233 0.00249
Bi4 0.00131 0.00188 -0.00113
Bi5 0.00128 0.00151 0.00293
Bi6 0.00011 -0.00176 0.00118

F40 moved by -0.00576 0.01385 0.00000; energy -123250.361823
F1 0.00565 0.00053 -0.00188
F2 -0.00054 0.00094 0.00031
F3 -0.00092 0.00273 -0.00332
F4 -0.00070 0.00065 -0.00031
F5 0.00025 -0.00029 -0.00053
F6 -0.00055 0.00153 0.00072
F7 0.00054 -0.00068 -0.00071
F8 -0.00271 0.00187 -0.00118
F9 -0.00050 0.00161 0.00196
F10 -0.00375 0.00449 0.00158
F11 -0.00229 0.00702 0.00361
F12 -0.00415 0.00300 0.00592
F13 0.00051 -0.00055 0.00055
F14 0.00018 0.00050 -0.00089
F15 0.00008 0.00034 -0.00133
F16 0.00073 0.00131 0.00093
F17 0.00278 0.00136 -0.00131
F18 -0.00190 0.01250 -0.00414
F19 0.00010 0.00025 -0.00074
F20 -0.00133 0.00053 0.00045
F21 0.00021 0.00027 -0.00002
F22 -0.00077 -0.00140 0.00010
F23 -0.00005 0.00206 -0.00037
F24 -0.00107 0.00093 0.00045
F25 0.00007 -0.00024 -0.00094
F26 0.00104 -0.00017 0.00114
F27 -0.00031 0.00060 0.00042
F28 -0.00034 0.00004 -0.00075
F29 0.00037 -0.00098 -0.00049
F30 -0.00004 0.00009 -0.00005
F31 -0.00035 -0.00009 -0.00045
F32 -0.00082 -0.00010 0.00000
F33 0.00011 0.00639 0.00116
F34 -0.00008 -0.00019 0.00001
F35 -0.00001 0.00003 -0.00013
F36 -0.00013 -0.00054 0.00098
F37 0.00112 -0.00044 -0.00011
F38 -0.00025 -0.00092 0.00010
F39 0.00057 0.00024 0.00020
F40 0.11020 -0.30961 0.08445
Sb1 -0.00145 -0.00008 0.00213
Ta1 0.01163 -0.01765 -0.00961
Bi1 -0.10832 0.28719 -0.08044
Bi2 -0.00134 -0.00013 0.00149
Bi3 -0.00043 0.00052 -0.00171
Bi4 -0.00321 -0.00201 0.00029
Bi5 0.00027 0.00146 0.00098
Bi6 0.00207 -0.00503 0.00149

F40 moved by 0.00576 -0.01385 0.00000; energy -123250.361947
F1 -0.00499 -0.00027 0.00209
F2 0.00033 -0.00055 -0.00025
F3 0.00127 -0.00264 0.00281
F4 0.00069 -0.00063 0.00057
F5 -0.00008 0.00030 0.00037
F6 0.00057 -0.00136 -0.00066
F7 -0.00038 0.00029 0.00032
F8 0.00176 -0.00177 0.00163
F9 0.00018 -0.00191 -0.00176
F10 0.00401 -0.00347 -0.00063
F11 0.00186 -0.00694 -0.00382
F12 0.00384 -0.00278 -0.00547
F13 -0.00064 0.00007 -0.00030
F14 -0.00007 -0.00014 0.00030
F15 -0.00007 -0.00048 0.00212
F16 -0.00056 -0.00104 -0.00007
F17 -0.00230 -0.00154 0.00110
F18 0.00183 -0.01348 0.00422
F19 0.00014 -0.00026 0.00038
F20 0.00239 -0.00010 -0.00088
F21 0.00003 -0.00061 0.00003
F22 0.00080 0.00102 0.00032
F23 0.00021 -0.00205 0.00064
F24 0.00052 -0.00095 -0.00047
F25 -0.00037 0.00007 0.00027
F26 -0.00089 0.00024 -0.00097
F27 0.00026 -0.00054 0.00054
F28 0.00042 -0.00043 0.00018
F29 -0.00035 0.00043 0.00050
F30 -0.00001 -0.00016 -0.00011
F31 0.00000 0.00018 0.00007
F32 0.00086 0.00023 -0.00056
F33 0.00046 -0.00578 -0.00070
F34 -0.00037 0.00042 0.00012
F35 0.00001 -0.00028 -0.00044
F36 0.00047 0.00074 -0.00154
F37 -0.00072 0.00002 0.00011
F38 0.00016 0.00106 -0.00001
F39 -0.00062 -0.00094 0.00002
F40 -0.10205 0.28726 -0.07667
Sb1 0.00030 -0.00070 -0.00039
Ta1 -0.01156 0.01721 0.00891
Bi1 0.10030 -0.26456 0.06982
Bi2 0.00103 0.00010 -0.00316
Bi3 -0.00016 -0.00044 0.00163
Bi4 0.00366 0.00255 -0.00097
Bi5 0.00028 -0.00088 0.00023
Bi6 -0.00230 0.00536 0.00054

F40 moved by -0.00148 -0.00223 0.01476; energy -123250.363691
F1 -0.00423 -0.00421 0.00104
F2 -0.00018 0.00087 0.00037
F3 0.00154 -0.00276 0.00274
F4 0.00032 -0.00011 0.00010
F5 -0.00011 -0.00003 0.00050
F6 0.00000 -0.00029 -0.00042
F7 0.00013 -0.00068 0.00122
F8 -0.00166 0.00165 -0.00270
F9 -0.00014 0.00009 0.00052
F10 0.00001 -0.00006 -0.00132
F11 0.00041 0.00102 -0.00069
F12 -0.00512 0.00549 0.00496
F13 0.00037 0.00023 0.00046
F14 -0.00001 0.00006 0.00097
F15 0.00465 -0.00749 0.00551
F16 -0.00015 -0.00014 -0.00043
F17 -0.00138 -0.00179 0.00065
F18 -0.00008 -0.00309 0.00054
F19 -0.00050 -0.00016 0.00142
F20 0.00010 0.00028 -0.00016
F21 -0.00002 -0.00041 0.00033
F22 -0.00025 -0.00009 -0.00005
F23 0.00006 -0.00067 0.00040
F24 0.00021 -0.00005 -0.00009
F25 -0.00029 -0.00009 0.00031
F26 0.00132 0.00083 -0.00025
F27 -0.00028 -0.00024 -0.00026
F28 0.00036 -0.00026 0.00088
F29 0.00201 0.00071 0.00149
F30 -0.00002 0.00004 0.00044
F31 -0.00006 -0.00009 0.00024
F32 0.00035 0.00024 -0.00023
F33 0.00027 0.00659 -0.00067
F34 -0.00052 -0.00007 -0.00004
F35 0.00019 0.00006 0.00036
F36 -0.00128 0.00153 0.00616
F37 0.00038 -0.00003 0.00068
F38 0.00030 0.00049 0.00033
F39 -0.00013 -0.00017 0.00016
F40 -0.03419 0.10685 -0.06421
Sb1 -0.00040 -0.00101 -0.00726
Ta1 0.00059 -0.00395 0.00400
Bi1 0.03529 -0.10142 0.04659
Bi2 0.00336 0.00066 -0.00107
Bi3 -0.00174 -0.00132 -0.00141
Bi4 0.00216 0.00138 -0.00009
Bi5 -0.00079 -0.00043 -0.00157
Bi6 -0.00069 0.00193 -0.00045

F40 moved by 0.00148 0.00223 -0.01476; energy -123250.363691
F1 0.00482 0.00460 -0.00079
F2 -0.00003 -0.00043 -0.00033
F3 -0.00114 0.00278 -0.00318
F4 -0.00031 0.00013 0.00016
F5 0.00029 0.00005 -0.00065
F6 0.00003 0.00045 0.00045
F7 0.00003 0.00028 -0.00159
F8 0.00093 -0.00160 0.00315
F9 -0.00018 -0.00039 -0.00029
F10 0.00008 0.00120 0.00227
F11 -0.00084 -0.00067 0.00062
F12 0.00496 -0.00549 -0.00460
F13 -0.00049 -0.00071 -0.00022
F14 0.00012 0.00030 -0.00155
F15 -0.00482 0.00772 -0.00472
F16 0.00030 0.00040 0.00129
F17 0.00185 0.00156 -0.00086
F18 0.00001 0.00205 -0.00044
F19 0.00072 0.00016 -0.00175
F20 0.00093 0.00014 -0.00026
F21 0.00026 0.00007 -0.00032
F22 0.00030 -0.00028 0.00048
F23 0.00011 0.00065 -0.00013
F24 -0.00076 0.00002 0.00006
F25 -0.00002 -0.00009 -0.00099
F26 -0.00122 -0.00080 0.00039
F27 0.00024 0.00029 0.00121
F28 -0.00027 -0.00014 -0.00145
F29 -0.00192 -0.00120 -0.00143
F30 -0.00003 -0.00010 -0.00060
F31 -0.00028 0.00017 -0.00061
F32 -0.00030 -0.00010 -0.00034
F33 0.00022 -0.00623 0.00083
F34 0.00006 0.00030 0.00018
F35 -0.00018 -0.00032 -0.00093
F36 0.00154 -0.00124 -0.00650
F37 0.00005 -0.00037 -0.00069
F38 -0.00040 -0.00034 -0.00025
F39 0.00006 -0.00051 0.00004
F40 0.03549 -0.10891 0.06354
Sb1 -0.00077 0.00016 0.00890
Ta1 -0.00036 0.00346 -0.00494
Bi1 -0.03646 0.10352 -0.04861
Bi2 -0.00374 -0.00069 -0.00063
Bi3 0.00117 0.00143 0.00136
Bi4 -0.00162 -0.00075 -0.00059
Bi5 0.00132 0.00096 0.00275
Bi6 0.00043 -0.00157 0.00254

Sb1 moved by 0.01500 0.00000 0.00000; energy -123250.359347
F1 0.00429 0.00075 -0.00171
F2 0.01749 -0.00086 0.00094
F3 -0.00096 0.00854 0.00086
F4 -0.00590 -0.00112 0.00114
F5 -0.00499 -0.00093 -0.00891
F6 -0.00023 0.00278 -0.00054
F7 0.05721 -0.09921 0.02783
F8 0.00031 0.00059 -0.00036
F9 0.00151 0.00559 0.00927
F10 0.00147 0.00141 0.00284
F11 -0.00079 0.00036 0.00033
F12 -0.00026 0.00329 -0.00045
F13 -0.00115 -0.00166 -0.00001
F14 0.05366 0.04131 0.09124
F15 0.00223 0.00093 0.00401
F16 0.00021 -0.00094 0.00027
F17 0.00064 -0.00177 -0.00099
F18 0.00131 -0.00088 0.00072
F19 0.33765 0.02810 -0.08655
F20 0.00317 -0.00018 -0.00116
F21 0.00005 0.00360 -0.00056
F22 -0.00147 0.00088 -0.00067
F23 -0.00066 -0.00157 -0.00115
F24 -0.00036 0.00074 -0.00039
F25 -0.00228 -0.00604 -0.00470
F26 -0.00006 -0.00070 0.00015
F27 -0.00112 0.00012 0.00134
F28 -0.00008 0.00379 0.00051
F29 -0.00744 -0.00043 0.00553
F30 -0.01232 -0.00178 -0.00235
F31 -0.01226 0.00316 -0.00066
F32 -0.01504 0.00084 -0.00363
F33 0.00326 0.00111 0.00249
F34 -0.00178 -0.00118 -0.00154
F35 -0.00147 -0.00504 -0.00438
F36 0.03724 0.01566 0.05341
F37 0.08187 0.02067 -0.02348
F38 -0.00103 -0.00378 0.00104
F39 -0.00249 -0.01307 0.00461
F40 0.00212 -0.00036 0.00042
Sb1 -0.65127 0.00235 -0.05825
Ta1 -0.00464 -0.00842 -0.01010
Bi1 -0.01089 -0.00367 -0.00399
Bi2 0.01192 0.00236 0.00807
Bi3 0.00229 0.01269 0.00384
Bi4 0.00346 0.01809 0.00581
Bi5 0.11293 0.00845 -0.01601
Bi6 0.00481 -0.03470 0.00588

Sb1 moved by -0.01500 0.00000 0.00000; energy -123250.359276
F1 -0.00372 -0.00046 0.00194
F2 -0.01761 0.00104 -0.00080
F3 0.00130 -0.00832 -0.00138
F4 0.00593 0.00113 -0.00094
F5 0.00506 0.00094 0.00853
F6 0.00022 -0.00261 0.00050
F7 -0.05834 0.09808 -0.02799
F8 -0.00103 -0.00051 0.00078
F9 -0.00187 -0.00597 -0.00914
F10 -0.00137 -0.00028 -0.00190
F11 0.00037 -0.00003 -0.00042
F12 -0.00005 -0.00318 0.00100
F13 0.00101 0.00117 0.00025
F14 -0.05489 -0.04071 -0.09137
F15 -0.00223 -0.00090 -0.00299
F16 -0.00006 0.00120 0.00058
F17 -0.00016 0.00156 0.00076
F18 -0.00140 -0.00005 -0.00065
F19 -0.36743 -0.03122 0.09581
F20 -0.00212 0.00062 0.00073
F21 0.00014 -0.00397 0.00058
F22 0.00151 -0.00122 0.00107
F23 0.00083 0.00151 0.00142
F24 -0.00009 -0.00073 0.00033
F25 0.00199 0.00599 0.00413
F26 0.00015 0.00073 -0.00005
F27 0.00108 -0.00006 -0.00038
F28 0.00017 -0.00410 -0.00102
F29 0.00751 -0.00012 -0.00558
F30 0.01233 0.00176 0.00236
F31 0.01197 -0.00317 0.00036
F32 0.01529 -0.00078 0.00320
F33 -0.00276 -0.00079 -0.00235
F34 0.00131 0.00144 0.00170
F35 0.00148 0.00472 0.00375
F36 -0.03577 -0.01506 -0.05271
F37 -0.06838 -0.01798 0.01889
F38 0.00094 0.00397 -0.00098
F39 0.00240 0.01245 -0.00440
F40 -0.00156 0.00001 -0.00027
Sb1 0.66790 -0.00270 0.05309
Ta1 0.00485 0.00798 0.00928
Bi1 0.01053 0.00411 0.00105
Bi2 -0.01232 -0.00237 -0.00954
Bi3 -0.00286 -0.01259 -0.00378
Bi4 -0.00292 -0.01751 -0.00659
Bi5 -0.11220 -0.00778 0.01687
Bi6 -0.00495 0.03467 -0.00370

Sb1 moved by -0.00576 0.01385 0.00000; energy -123250.359418
F1 -0.00132 0.00119 0.00100
F2 -0.01232 0.08521 -0.02225
F3 0.00655 -0.01329 -0.00357
F4 0.00282 0.00129 -0.00007
F5 0.00231 0.00245 0.00552
F6 0.00282 -0.00670 0.00558
F7 -0.10281 0.31911 -0.08122
F8 -0.00130 0.00157 0.00071
F9 0.00150 -0.00736 -0.01415
F10 -0.00142 -0.00082 -0.00261
F11 0.00159 -0.00027 -0.00077
F12 0.00157 -0.00727 0.00246
F13 -0.00340 -0.00259 0.00102
F14 0.01740 0.06014 0.08323
F15 -0.00014 0.00240 0.00406
F16 -0.00097 -0.00012 0.00030
F17 -0.00038 -0.00209 -0.00172
F18 -0.00054 0.00239 -0.00133
F19 -0.11323 0.01422 0.02925
F20 -0.00078 -0.00101 -0.00149
F21 0.00771 -0.01034 -0.00039
F22 0.00064 -0.00095 0.00102
F23 -0.00143 0.00282 -0.00099
F24 -0.01126 -0.00715 0.00454
F25 -0.00484 -0.00429 -0.00465
F26 -0.00056 -0.00033 0.00020
F27 0.00037 0.00024 0.00034
F28 0.00327 -0.01219 -0.00266
F29 0.00270 0.00055 -0.00049
F30 0.00375 0.00140 0.00071
F31 0.00325 0.00139 -0.00068
F32 0.00849 0.00233 0.00091
F33 -0.00003 0.00334 0.00289
F34 -0.00190 -0.00022 -0.00078
F35 -0.00400 -0.00348 -0.00470
F36 0.00026 0.03919 0.05058
F37 -0.00757 0.01563 0.00115
F38 -0.00087 -0.00148 -0.00022
F39 0.00073 -0.00012 -0.00026
F40 0.00056 0.00061 -0.00040
Sb1 0.25190 -0.59087 -0.05390
Ta1 -0.00188 0.01580 0.01522
Bi1 0.00066 -0.01083 -0.00486
Bi2 -0.00377 -0.00555 -0.00594
Bi3 0.01048 0.00700 0.00433
Bi4 0.01564 0.01013 0.00579
Bi5 -0.03407 -0.00854 0.00519
Bi6 -0.03598 0.10740 -0.01591

Sb1 moved by 0.00576 -0.01385 0.00000; energy -123250.359333
F1 0.00181 -0.00090 -0.00074
F2 0.00996 -0.07134 0.01779
F3 -0.00636 0.01351 0.00315
F4 -0.00280 -0.00126 0.00033
F5 -0.00224 -0.00251 -0.00578
F6 -0.00283 0.00683 -0.00567
F7 0.11176 -0.34841 0.08993
F8 0.00060 -0.00148 -0.00029
F9 -0.00178 0.00695 0.01407
F10 0.00149 0.00195 0.00351
F11 -0.00197 0.00061 0.00066
F12 -0.00189 0.00739 -0.00195
F13 0.00332 0.00213 -0.00080
F14 -0.01674 -0.06106 -0.08386
F15 0.00020 -0.00242 -0.00304
F16 0.00113 0.00038 0.00055
F17 0.00091 0.00190 0.00152
F18 0.00043 -0.00326 0.00138
F19 0.11337 -0.01572 -0.02940
F20 0.00176 0.00143 0.00106
F21 -0.00757 0.01001 0.00047
F22 -0.00060 0.00057 -0.00061
F23 0.00160 -0.00280 0.00125
F24 0.01076 0.00712 -0.00457
F25 0.00466 0.00417 0.00407
F26 0.00066 0.00036 -0.00010
F27 -0.00041 -0.00017 0.00062
F28 -0.00318 0.01187 0.00225
F29 -0.00259 -0.00108 0.00049
F30 -0.00372 -0.00142 -0.00081
F31 -0.00359 -0.00136 0.00031
F32 -0.00830 -0.00213 -0.00144
F33 0.00049 -0.00299 -0.00274
F34 0.00144 0.00042 0.00091
F35 0.00393 0.00320 0.00406
F36 0.00004 -0.03778 -0.04972
F37 0.00771 -0.01605 -0.00105
F38 0.00077 0.00161 0.00030
F39 -0.00081 -0.00043 0.00043
F40 0.00001 -0.00097 0.00055
Sb1 -0.25954 0.60662 0.04954
Ta1 0.00211 -0.01624 -0.01577
Bi1 -0.00101 0.01125 0.00191
Bi2 0.00340 0.00554 0.00431
Bi3 -0.01104 -0.00690 -0.00426
Bi4 -0.01515 -0.00951 -0.00657
Bi5 0.03418 0.00903 -0.00392
Bi6 0.03578 -0.10678 0.01767

Sb1 moved by -0.00148 -0.00223 0.01476; energy -123250.358542
F1 0.00135 0.00110 -0.00637
F2 0.00149 -0.03498 0.03142
F3 0.00089 -0.00433 0.00266
F4 0.00107 0.00002 -0.00151
F5 -0.00487 0.00059 -0.00353
F6 -0.00086 0.00132 -0.00320
F7 0.03319 -0.11422 0.06021
F8 0.00078 0.00059 -0.00734
F9 0.00249 -0.00796 -0.00706
F10 -0.00215 -0.00085 -0.00719
F11 0.00231 0.00037 -0.00258
F12 -0.00061 0.00143 -0.00147
F13 0.00112 0.00119 0.00045
F14 0.07666 0.10780 0.26635
F15 0.00090 0.00098 -0.01586
F16 -0.00056 -0.00090 -0.00367
F17 -0.00155 -0.00293 -0.00153
F18 0.00030 0.00160 -0.00672
F19 -0.12406 -0.01389 0.06323
F20 -0.00085 -0.00249 -0.00142
F21 -0.00305 0.00236 0.00270
F22 -0.00040 0.00096 -0.00239
F23 -0.00179 -0.00277 -0.00113
F24 0.00424 0.00213 -0.00142
F25 -0.00055 -0.00067 0.00531
F26 -0.00018 -0.00027 -0.00313
F27 -0.00006 -0.00053 -0.00351
F28 -0.00003 0.00406 0.00655
F29 0.00152 -0.00052 -0.00330
F30 0.00389 0.00165 0.00693
F31 0.00337 -0.00199 0.00252
F32 -0.00438 -0.00090 0.00267
F33 0.00086 0.00117 -0.01265
F34 -0.00210 -0.00266 -0.00136
F35 -0.00124 -0.00211 0.00441
F36 0.04986 0.07155 0.30124
F37 -0.03262 -0.01230 0.03223
F38 0.00078 0.00179 0.00030
F39 0.00022 0.00481 -0.00134
F40 0.00028 0.00125 -0.00771
Sb1 0.00819 0.01602 -0.77045
Ta1 -0.00263 0.00775 0.02312
Bi1 -0.00368 -0.00499 0.05528
Bi2 0.00657 -0.00092 0.01546
Bi3 0.00202 0.00374 -0.00057
Bi4 0.00435 0.00645 0.00390
Bi5 -0.03116 -0.00090 -0.00446
Bi6 0.01085 -0.02870 -0.00408

Sb1 moved by 0.00148 0.00223 -0.01476; energy -123250.358465
F1 -0.00103 -0.00083 0.00663
F2 -0.00222 0.03765 -0.03162
F3 -0.00058 0.00449 -0.00328
F4 -0.00101 0.00000 0.00178
F5 0.00494 -0.00057 0.00338
F6 0.00089 -0.00120 0.00308
F7 -0.03202 0.11163 -0.06178
F8 -0.00142 -0.00052 0.00778
F9 -0.00277 0.00756 0.00728
F10 0.00224 0.00197 0.00812
F11 -0.00271 -0.00003 0.00250
F12 0.00027 -0.00130 0.00203
F13 -0.00123 -0.00165 -0.00018
F14 -0.06971 -0.09782 -0.25116
F15 -0.00081 -0.00088 0.01650
F16 0.00070 0.00114 0.00448
F17 0.00207 0.00277 0.00128
F18 -0.00034 -0.00269 0.00679
F19 0.12150 0.01393 -0.06474
F20 0.00183 0.00289 0.00102
F21 0.00323 -0.00270 -0.00269
F22 0.00044 -0.00132 0.00281
F23 0.00196 0.00271 0.00143
F24 -0.00470 -0.00215 0.00133
F25 0.00025 0.00050 -0.00600
F26 0.00028 0.00032 0.00327
F27 0.00002 0.00057 0.00445
F28 0.00015 -0.00439 -0.00702
F29 -0.00148 -0.00001 0.00321
F30 -0.00389 -0.00165 -0.00698
F31 -0.00368 0.00202 -0.00290
F32 0.00452 0.00104 -0.00330
F33 -0.00043 -0.00091 0.01302
F34 0.00167 0.00292 0.00147
F35 0.00124 0.00185 -0.00494
F36 -0.05520 -0.07950 -0.32449
F37 0.03539 0.01230 -0.03251
F38 -0.00086 -0.00162 -0.00019
F39 -0.00032 -0.00539 0.00149
F40 0.00024 -0.00154 0.00789
Sb1 -0.01057 -0.01875 0.78181
Ta1 0.00282 -0.00807 -0.02400
Bi1 0.00339 0.00553 -0.05822
Bi2 -0.00684 0.00092 -0.01717
Bi3 -0.00262 -0.00369 0.00039
Bi4 -0.00387 -0.00589 -0.00440
Bi5 0.03158 0.00136 0.00592
Bi6 -0.01113 0.02893 0.00645

Ta1 moved by 0.01500 0.00000 0.00000; energy -123250.359769
F1 0.00059 0.00303 -0.00046
F2 0.00169 -0.00072 0.00078
F3 0.00174 0.00023 0.00007
F4 -0.00701 -0.01012 -0.00085
F5 -0.00041 -0.00072 0.00002
F6 0.00275 0.00134 0.00329
F7 0.00004 0.00210 -0.00045
F8 0.00037 0.00113 -0.00015
F9 0.01690 -0.00114 0.00220
F10 0.07326 0.03604 0.14298
F11 0.35980 0.07419 -0.11861
F12 0.03250 -0.05782 0.02168
F13 -0.02044 0.00319 -0.00502
F14 0.00238 0.00325 0.00416
F15 -0.00091 0.00446 0.00089
F16 -0.00514 -0.00062 -0.00677
F17 -0.00644 -0.00022 0.00156
F18 0.02062 -0.01572 0.00467
F19 0.00155 -0.00057 -0.00056
F20 0.02850 -0.00509 -0.00118
F21 0.00151 0.00074 -0.00087
F22 0.00120 -0.01047 0.00169
F23 -0.01343 0.00956 -0.00348
F24 0.00281 0.00081 -0.00183
F25 -0.00140 -0.00015 0.00051
F26 -0.01473 -0.00142 -0.00377
F27 -0.00435 -0.00511 -0.00034
F28 0.00332 0.00073 0.00255
F29 -0.00002 -0.00074 -0.00011
F30 -0.00107 -0.00071 -0.00203
F31 -0.00004 -0.00124 -0.00033
F32 -0.00045 -0.00060 -0.00048
F33 0.00036 0.00397 0.00001
F34 -0.00225 -0.00034 -0.00198
F35 -0.00822 0.00034 0.00592
F36 0.00021 0.00046 -0.00007
F37 -0.00056 0.00031 0.00064
F38 -0.00693 -0.00484 0.00252
F39 -0.00171 0.00174 -0.00075
F40 -0.00313 0.01087 0.00188
Sb1 -0.00536 -0.00454 -0.00303
Ta1 -0.59480 -0.03041 -0.03958
Bi1 0.00304 -0.03567 0.00407
Bi2 0.01784 0.02069 0.00038
Bi3 0.11891 0.01077 -0.01974
Bi4 0.01589 0.00078 0.00880
Bi5 0.00314 0.00225 0.00311
Bi6 -0.01195 -0.00410 -0.00193

Ta1 moved by -0.01500 0.00000 0.00000; energy -123250.359652
F1 -0.00004 -0.00267 0.00072
F2 -0.00187 0.00111 -0.00074
F3 -0.00141 -0.00014 -0.00061
F4 0.00706 0.01028 0.00114
F5 0.00060 0.00077 -0.00016
F6 -0.00275 -0.00118 -0.00330
F7 0.00011 -0.00246 0.00008
F8 -0.00112 -0.00109 0.00060
F9 -0.01791 0.00186 0.00072
F10 -0.07548 -0.03440 -0.13937
F11 -0.39073 -0.08214 0.13141
F12 -0.03201 0.05608 -0.02023
F13 0.02068 -0.00379 0.00551
F14 -0.00220 -0.00285 -0.00468
F15 0.00091 -0.00448 0.00016
F16 0.00523 0.00088 0.00744
F17 0.00694 0.00002 -0.00184
F18 -0.02116 0.01491 -0.00451
F19 -0.00131 0.00054 0.00020
F20 -0.01836 0.00626 -0.00178
F21 -0.00129 -0.00106 0.00085
F22 -0.00109 0.00994 -0.00125
F23 0.01357 -0.00957 0.00379
F24 -0.00325 -0.00082 0.00176
F25 0.00110 -0.00002 -0.00117
F26 0.01488 0.00145 0.00407
F27 0.00432 0.00520 0.00130
F28 -0.00317 -0.00111 -0.00312
F29 0.00012 0.00024 0.00018
F30 0.00101 0.00065 0.00188
F31 -0.00030 0.00133 -0.00004
F32 0.00048 0.00074 -0.00010
F33 0.00014 -0.00365 0.00017
F34 0.00179 0.00054 0.00207
F35 0.00818 -0.00066 -0.00661
F36 0.00012 -0.00023 -0.00044
F37 0.00099 -0.00070 -0.00063
F38 0.00680 0.00506 -0.00244
F39 0.00162 -0.00236 0.00093
F40 0.00368 -0.01142 -0.00176
Sb1 0.00412 0.00373 0.00471
Ta1 0.61787 0.03772 0.02231
Bi1 -0.00343 0.03621 -0.00717
Bi2 -0.01835 -0.02095 -0.00211
Bi3 -0.11857 -0.01039 0.01917
Bi4 -0.01536 -0.00017 -0.00923
Bi5 -0.00260 -0.00174 -0.00193
Bi6 0.01162 0.00445 0.00410

Ta1 moved by -0.00576 0.01385 0.00000; energy -123250.359625
F1 0.01434 -0.00868 -0.00346
F2 -0.00053 0.00297 -0.00182
F3 0.00047 0.00164 -0.00102
F4 -0.00979 -0.00288 0.00159
F5 -0.00302 -0.00606 -0.00092
F6 -0.00040 0.00327 0.00299
F7 0.00239 -0.00657 0.00138
F8 -0.00227 -0.00817 0.00270
F9 0.00437 0.08313 0.14138
F10 -0.01023 0.01558 -0.00366
F11 -0.06411 0.00834 0.02077
F12 -0.07463 0.39408 -0.12946
F13 0.01181 0.00090 0.00194
F14 0.00184 -0.00486 -0.00760
F15 0.00433 -0.01447 -0.00330
F16 0.00158 0.00346 0.00456
F17 0.00238 0.00058 -0.00047
F18 -0.01372 0.01702 0.00178
F19 0.00064 -0.00216 -0.00237
F20 -0.02071 0.01385 0.00439
F21 -0.00027 0.00147 0.00046
F22 -0.00683 -0.01069 -0.00076
F23 0.00258 0.00148 -0.00038
F24 -0.00203 0.00121 0.00076
F25 0.00005 0.00001 -0.00052
F26 0.00446 0.00087 0.00039
F27 -0.00054 -0.00072 0.00061
F28 0.00010 0.00306 0.00313
F29 -0.00021 -0.00143 -0.00188
F30 -0.00048 -0.00031 -0.00023
F31 -0.00062 -0.00063 -0.00035
F32 -0.00118 -0.00029 -0.00042
F33 0.00405 -0.00710 0.00659
F34 -0.00131 0.00093 -0.00031
F35 0.00350 0.00148 -0.00030
F36 0.00075 -0.00134 -0.00006
F37 0.00280 -0.00114 -0.00105
F38 0.00071 0.00122 -0.00035
F39 0.00068 -0.00099 0.00064
F40 0.01150 -0.01795 -0.00525
Sb1 -0.00632 0.01405 0.01079
Ta1 0.20240 -0.58871 -0.02227
Bi1 -0.03626 0.11389 -0.02143
Bi2 0.01228 0.02503 0.00023
Bi3 -0.03472 -0.01079 0.00542
Bi4 -0.00136 -0.00510 -0.00321
Bi5 0.00110 0.00371 0.00303
Bi6 0.00061 -0.01232 -0.00265

Ta1 moved by 0.00576 -0.01385 0.00000; energy -123250.359748
F1 -0.01389 0.00898 0.00368
F2 0.00035 -0.00267 0.00191
F3 -0.00015 -0.00154 0.00051
F4 0.00999 0.00291 -0.00135
F5 0.00316 0.00605 0.00076
F6 0.00044 -0.00317 -0.00295
F7 -0.00223 0.00619 -0.00170
F8 0.00150 0.00825 -0.00227
F9 -0.00606 -0.08141 -0.14373
F10 0.00909 -0.01415 0.00194
F11 0.06571 -0.00806 -0.02174
F12 0.07021 -0.36239 0.11730
F13 -0.01172 -0.00130 -0.00165
F14 -0.00175 0.00527 0.00720
F15 -0.00428 0.01442 0.00419
F16 -0.00144 -0.00327 -0.00376
F17 -0.00191 -0.00077 0.00026
F18 0.01654 -0.02693 0.00086
F19 -0.00040 0.00218 0.00208
F20 0.02141 -0.01308 -0.00488
F21 0.00049 -0.00180 -0.00047
F22 0.00677 0.01024 0.00116
F23 -0.00246 -0.00160 0.00067
F24 0.00151 -0.00126 -0.00079
F25 -0.00035 -0.00018 -0.00013
F26 -0.00435 -0.00079 -0.00025
F27 0.00048 0.00074 0.00034
F28 -0.00004 -0.00342 -0.00365
F29 0.00028 0.00094 0.00195
F30 0.00043 0.00023 0.00008
F31 0.00028 0.00072 -0.00001
F32 0.00123 0.00042 -0.00014
F33 -0.00353 0.00748 -0.00634
F34 0.00089 -0.00070 0.00047
F35 -0.00350 -0.00177 -0.00032
F36 -0.00042 0.00158 -0.00043
F37 -0.00245 0.00073 0.00109
F38 -0.00080 -0.00100 0.00042
F39 -0.00075 0.00028 -0.00043
F40 -0.01071 0.01733 0.00517
Sb1 0.00518 -0.01487 -0.00940
Ta1 -0.20058 0.56405 0.03746
Bi1 0.03601 -0.11437 0.01897
Bi2 -0.01251 -0.02487 -0.00188
Bi3 0.03407 0.01092 -0.00536
Bi4 0.00183 0.00578 0.00248
Bi5 -0.00055 -0.00318 -0.00189
Bi6 -0.00088 0.01276 0.00461

Ta1 moved by -0.00148 -0.00223 0.01476; energy -123250.358445
F1 -0.00909 0.00143 0.00536
F2 0.00075 0.00232 -0.00802
F3 0.00151 0.00206 -0.01000
F4 -0.00030 0.00148 0.00552
F5 0.00158 0.00221 0.00306
F6 0.00207 0.00131 -0.01588
F7 -0.00020 0.00035 -0.00311
F8 0.00211 0.00291 0.00048
F9 0.02352 0.11672 0.26693
F10 0.10681 0.07034 0.27856
F11 -0.17531 -0.03986 0.08925
F12 0.02881 -0.17024 0.08832
F13 -0.00776 -0.00063 0.00417
F14 0.00351 -0.00553 -0.00432
F15 -0.00029 0.00539 0.00960
F16 -0.00622 0.00122 -0.00277
F17 0.00143 -0.00012 -0.00260
F18 0.00096 0.00215 0.01650
F19 0.00066 -0.00373 -0.00397
F20 0.00399 0.00232 0.01600
F21 0.00131 0.00177 -0.00960
F22 0.00148 0.00002 0.00569
F23 0.00491 -0.00826 0.00535
F24 0.00179 0.00176 -0.00849
F25 -0.00076 -0.00037 -0.00554
F26 0.00513 0.00174 0.00979
F27 0.00141 0.00237 0.00378
F28 0.00028 0.00204 -0.01649
F29 -0.00097 -0.00156 -0.00410
F30 -0.00088 -0.00152 -0.00439
F31 -0.00031 -0.00053 -0.00286
F32 -0.00041 -0.00035 -0.00296
F33 -0.00151 0.00152 -0.00359
F34 -0.00365 -0.00086 -0.00327
F35 0.00189 -0.00115 -0.00432
F36 0.00012 -0.00095 -0.00616
F37 0.00476 -0.00002 -0.00400
F38 0.00168 0.00366 0.00012
F39 -0.00144 0.00383 -0.00365
F40 0.00281 -0.00750 0.00426
Sb1 -0.00840 0.01040 0.02434
Ta1 0.03342 0.05351 -0.77570
Bi1 0.01013 -0.03157 -0.00903
Bi2 -0.00488 -0.00702 -0.02235
Bi3 -0.03389 -0.00318 -0.00697
Bi4 0.01292 -0.00266 0.02102
Bi5 0.00220 0.00320 0.01855
Bi6 -0.00752 -0.01053 0.06752

Ta1 moved by 0.00148 0.00223 -0.01476; energy -123250.358456
F1 0.00961 -0.00111 -0.00509
F2 -0.00101 -0.00178 0.00806
F3 -0.00116 -0.00201 0.00939
F4 0.00037 -0.00143 -0.00530
F5 -0.00145 -0.00222 -0.00331
F6 -0.00200 -0.00109 0.01558
F7 0.00037 -0.00077 0.00273
F8 -0.00286 -0.00284 0.00001
F9 -0.02645 -0.12865 -0.28548
F10 -0.09703 -0.06266 -0.25925
F11 0.16947 0.03929 -0.08989
F12 -0.03035 0.17551 -0.08713
F13 0.00780 0.00014 -0.00401
F14 -0.00344 0.00595 0.00373
F15 0.00030 -0.00542 -0.00863
F16 0.00630 -0.00094 0.00365
F17 -0.00089 -0.00008 0.00240
F18 -0.00092 -0.00331 -0.01650
F19 -0.00043 0.00375 0.00362
F20 -0.00269 -0.00193 -0.01637
F21 -0.00103 -0.00212 0.00968
F22 -0.00144 -0.00044 -0.00522
F23 -0.00476 0.00818 -0.00508
F24 -0.00249 -0.00180 0.00848
F25 0.00045 0.00019 0.00487
F26 -0.00500 -0.00167 -0.00956
F27 -0.00145 -0.00226 -0.00273
F28 -0.00025 -0.00250 0.01628
F29 0.00105 0.00102 0.00418
F30 0.00086 0.00147 0.00422
F31 -0.00004 0.00058 0.00248
F32 0.00048 0.00050 0.00240
F33 0.00200 -0.00115 0.00386
F34 0.00319 0.00108 0.00343
F35 -0.00193 0.00085 0.00360
F36 0.00021 0.00119 0.00568
F37 -0.00438 -0.00039 0.00400
F38 -0.00180 -0.00345 -0.00009
F39 0.00137 -0.00449 0.00386
F40 -0.00220 0.00703 -0.00401
Sb1 0.00730 -0.01136 -0.02265
Ta1 -0.03440 -0.05266 0.77516
Bi1 -0.01041 0.03193 0.00575
Bi2 0.00455 0.00695 0.02067
Bi3 0.03345 0.00327 0.00721
Bi4 -0.01228 0.00330 -0.02179
Bi5 -0.00170 -0.00265 -0.01740
Bi6 0.00729 0.01089 -0.06548

Bi1 moved by 0.01500 0.00000 0.00000; energy -123250.360299
F1 0.05290 0.01705 -0.01728
F2 0.00158 -0.00098 0.00082
F3 0.00028 0.00298 -0.00040
F4 -0.01435 0.00126 -0.00369
F5 -0.00688 0.00000 0.00546
F6 0.00133 0.00290 0.00565
F7 0.00184 -0.00019 0.00054
F8 0.28473 0.01693 -0.07055
F9 -0.00027 0.00236 0.00010
F10 0.00029 0.00416 0.00192
F11 0.00036 0.00330 -0.00047
F12 -0.00180 0.01308 -0.00067
F13 0.00034 -0.00178 -0.00078
F14 0.00283 0.00081 0.00271
F15 0.02491 0.01255 0.04314
F16 -0.00150 -0.00447 -0.00356
F17 -0.00061 -0.00141 -0.00030
F18 0.01127 0.00456 -0.00093
F19 0.00101 0.00048 -0.00026
F20 0.00021 0.00070 -0.00058
F21 -0.00067 0.00014 0.00081
F22 -0.01214 0.00311 -0.00060
F23 -0.00198 -0.01228 0.00424
F24 0.00249 -0.00041 -0.00102
F25 -0.00020 -0.00074 -0.00001
F26 -0.00241 -0.00668 -0.00517
F27 -0.01192 -0.00167 -0.00216
F28 0.00006 0.00025 -0.00045
F29 -0.00526 -0.00113 -0.00894
F30 -0.00114 0.00000 0.00085
F31 -0.00167 0.00110 -0.00102
F32 -0.00575 -0.00105 0.00074
F33 0.04287 0.04086 0.07891
F34 -0.00126 -0.00386 0.00118
F35 0.00004 -0.00112 -0.00042
F36 0.00323 0.00085 0.00432
F37 0.00408 0.00045 -0.00146
F38 -0.00145 -0.00093 -0.00161
F39 -0.00051 -0.00213 -0.00091
F40 0.04859 -0.09338 0.02765
Sb1 -0.01131 -0.00398 -0.00435
Ta1 0.00338 -0.03830 0.00470
Bi1 -0.52509 0.01153 -0.05646
Bi2 0.10548 0.00741 -0.01480
Bi3 0.00316 0.01662 0.00704
Bi4 0.00252 0.01272 0.00283
Bi5 0.01238 0.00291 0.00909
Bi6 -0.00383 -0.00470 -0.00384

Bi1 moved by -0.01500 0.00000 0.00000; energy -123250.360226
F1 -0.04333 -0.01443 0.01424
F2 -0.00181 0.00141 -0.00076
F3 0.00006 -0.00289 -0.00016
F4 0.01454 -0.00133 0.00411
F5 0.00704 -0.00003 -0.00569
F6 -0.00134 -0.00285 -0.00571
F7 -0.00166 -0.00020 -0.00093
F8 -0.30958 -0.01853 0.07830
F9 -0.00008 -0.00264 0.00007
F10 -0.00016 -0.00295 -0.00092
F11 -0.00083 -0.00301 0.00039
F12 0.00149 -0.01274 0.00118
F13 -0.00049 0.00126 0.00101
F14 -0.00268 -0.00044 -0.00330
F15 -0.02403 -0.01224 -0.04109
F16 0.00167 0.00468 0.00436
F17 0.00108 0.00120 0.00007
F18 -0.01134 -0.00562 0.00108
F19 -0.00081 -0.00048 -0.00010
F20 0.00091 -0.00024 0.00014
F21 0.00090 -0.00049 -0.00081
F22 0.01223 -0.00354 0.00109
F23 0.00213 0.01225 -0.00395
F24 -0.00301 0.00042 0.00099
F25 -0.00011 0.00056 -0.00068
F26 0.00250 0.00684 0.00539
F27 0.01193 0.00175 0.00324
F28 0.00003 -0.00063 -0.00011
F29 0.00524 0.00062 0.00878
F30 0.00110 -0.00007 -0.00099
F31 0.00133 -0.00100 0.00062
F32 0.00583 0.00118 -0.00138
F33 -0.04344 -0.04014 -0.07802
F34 0.00081 0.00416 -0.00108
F35 -0.00003 0.00086 -0.00015
F36 -0.00295 -0.00062 -0.00482
F37 -0.00358 -0.00085 0.00144
F38 0.00133 0.00111 0.00172
F39 0.00046 0.00140 0.00111
F40 -0.04902 0.09179 -0.02712
Sb1 0.01012 0.00313 0.00606
Ta1 -0.00309 0.03730 -0.00541
Bi1 0.54041 -0.01089 0.04744
Bi2 -0.10559 -0.00728 0.01274
Bi3 -0.00367 -0.01649 -0.00717
Bi4 -0.00202 -0.01216 -0.00344
Bi5 -0.01193 -0.00232 -0.00771
Bi6 0.00362 0.00507 0.00594

Bi1 moved by -0.00576 0.01385 0.00000; energy -123250.360257
F1 -0.00068 0.01015 -0.00022
F2 -0.00101 0.00424 -0.00154
F3 0.00126 -0.00580 0.00079
F4 0.00876 0.00194 0.00166
F5 0.00248 0.00069 -0.00056
F6 0.00114 -0.00540 -0.00938
F7 0.00033 0.00066 -0.00023
F8 -0.10336 0.00806 0.02556
F9 0.00243 -0.00680 0.00584
F10 0.00193 -0.01140 -0.00353
F11 0.00889 -0.00828 -0.00150
F12 0.00719 -0.02738 0.00337
F13 -0.00020 -0.00179 -0.00160
F14 -0.00033 0.00288 0.00243
F15 0.00215 0.03183 0.05170
F16 -0.00341 -0.00309 -0.00329
F17 -0.00295 -0.00261 0.00110
F18 -0.00569 0.06035 -0.01939
F19 -0.00057 0.00161 0.00052
F20 -0.01001 -0.00662 0.00391
F21 0.00175 -0.00106 -0.00098
F22 0.00325 0.00106 -0.00025
F23 0.00093 -0.00089 -0.00014
F24 -0.00198 -0.00116 -0.00096
F25 -0.00074 -0.00040 -0.00004
F26 -0.00533 -0.00471 -0.00539
F27 0.00344 0.00128 0.00100
F28 0.00054 -0.00111 0.00088
F29 0.00212 0.00192 0.00546
F30 0.00038 0.00013 -0.00019
F31 0.00040 -0.00056 0.00059
F32 0.00270 0.00128 -0.00042
F33 0.02145 0.05623 0.07907
F34 -0.00114 -0.00114 -0.00005
F35 -0.00089 -0.00045 -0.00044
F36 -0.00028 0.00326 0.00450
F37 -0.00144 0.00090 0.00080
F38 -0.00176 0.00010 -0.00088
F39 -0.00145 0.00199 -0.00086
F40 -0.09504 0.26656 -0.07432
Sb1 -0.00005 -0.01161 -0.00433
Ta1 -0.03424 0.11466 -0.02054
Bi1 0.21175 -0.48717 -0.05689
Bi2 -0.03196 -0.00707 0.00317
Bi3 0.01363 0.00955 0.00741
Bi4 0.01099 0.00755 0.00268
Bi5 -0.00289 -0.00488 -0.00428
Bi6 -0.00232 0.01240 0.00978

Bi1 moved by 0.00576 -0.01385 0.00000; energy -123250.360173
F1 0.00114 -0.00993 0.00053
F2 0.00077 -0.00373 0.00158
F3 -0.00094 0.00591 -0.00142
F4 -0.00862 -0.00185 -0.00137
F5 -0.00227 -0.00070 0.00033
F6 -0.00108 0.00547 0.00917
F7 -0.00014 -0.00107 -0.00016
F8 0.10197 -0.00937 -0.02481
F9 -0.00276 0.00650 -0.00555
F10 -0.00185 0.01251 0.00454
F11 -0.00936 0.00861 0.00149
F12 -0.00766 0.02775 -0.00275
F13 0.00013 0.00130 0.00186
F14 0.00044 -0.00247 -0.00301
F15 -0.00231 -0.03092 -0.05003
F16 0.00352 0.00335 0.00410
F17 0.00352 0.00246 -0.00135
F18 0.00431 -0.05169 0.01590
F19 0.00079 -0.00160 -0.00088
F20 0.01092 0.00699 -0.00428
F21 -0.00149 0.00073 0.00098
F22 -0.00322 -0.00150 0.00067
F23 -0.00077 0.00101 0.00038
F24 0.00136 0.00114 0.00093
F25 0.00044 0.00022 -0.00065
F26 0.00556 0.00479 0.00561
F27 -0.00340 -0.00117 0.00001
F28 -0.00046 0.00072 -0.00144
F29 -0.00212 -0.00250 -0.00548
F30 -0.00042 -0.00018 0.00004
F31 -0.00074 0.00063 -0.00098
F32 -0.00265 -0.00113 -0.00015
F33 -0.02016 -0.05673 -0.07813
F34 0.00069 0.00134 0.00018
F35 0.00089 0.00019 -0.00013
F36 0.00062 -0.00306 -0.00501
F37 0.00187 -0.00132 -0.00079
F38 0.00164 0.00000 0.00096
F39 0.00139 -0.00262 0.00107
F40 0.10343 -0.28941 0.08224
Sb1 -0.00110 0.01073 0.00604
Ta1 0.03459 -0.11503 0.01931
Bi1 -0.21827 0.50160 0.04803
Bi2 0.03114 0.00693 -0.00471
Bi3 -0.01417 -0.00940 -0.00756
Bi4 -0.01050 -0.00698 -0.00329
Bi5 0.00339 0.00545 0.00547
Bi6 0.00214 -0.01208 -0.00750

Bi1 moved by -0.00148 -0.00223 0.01476; energy -123250.359651
F1 -0.02342 -0.00971 0.02191
F2 0.00018 0.00052 -0.00622
F3 -0.00022 0.00103 -0.00181
F4 -0.00541 -0.00077 0.00277
F5 0.00145 -0.00032 -0.00380
F6 0.00231 -0.00405 -0.00332
F7 -0.00045 0.00158 -0.00839
F8 -0.10144 -0.00837 0.04472
F9 -0.00106 0.00222 -0.00290
F10 0.00116 0.00605 0.00967
F11 -0.00547 0.00255 0.00317
F12 0.00093 -0.00128 0.00192
F13 -0.00180 -0.00302 -0.00159
F14 0.00017 0.00058 -0.01369
F15 0.03866 0.06654 0.26284
F16 -0.00089 -0.00101 0.00516
F17 0.00177 0.00168 0.00017
F18 0.00050 -0.03139 0.02576
F19 0.00179 0.00036 -0.00831
F20 0.00448 0.00250 -0.00154
F21 0.00118 -0.00012 -0.00236
F22 0.00386 -0.00226 0.00313
F23 0.00020 0.00526 -0.00135
F24 -0.00218 -0.00237 -0.00109
F25 -0.00019 -0.00015 -0.00338
F26 -0.00055 -0.00102 0.00572
F27 0.00401 0.00171 0.00746
F28 -0.00045 -0.00046 -0.00425
F29 -0.00447 0.00016 -0.00308
F30 0.00005 -0.00050 -0.00396
F31 -0.00046 0.00102 -0.00261
F32 0.00125 0.00004 -0.00168
F33 0.06668 0.09975 0.20869
F34 0.00073 0.00214 0.00034
F35 -0.00071 -0.00110 -0.00441
F36 0.00072 0.00123 -0.02095
F37 0.00018 0.00027 -0.00627
F38 -0.00192 -0.00262 -0.00161
F39 -0.00150 -0.00279 -0.00089
F40 0.03388 -0.10061 0.04739
Sb1 -0.00136 -0.00263 0.05837
Ta1 0.01062 -0.03196 -0.00757
Bi1 -0.00157 -0.00020 -0.62116
Bi2 -0.02957 -0.00130 -0.00604
Bi3 0.00409 0.00615 0.00509
Bi4 0.00115 0.00118 -0.00170
Bi5 0.00588 -0.00012 0.01537
Bi6 -0.00262 0.00550 0.01630

Bi1 moved by 0.00148 0.00223 -0.01476; energy -123250.359645
F1 0.02585 0.01035 -0.02189
F2 -0.00035 -0.00027 0.00628
F3 0.00054 -0.00091 0.00127
F4 0.00551 0.00079 -0.00259
F5 -0.00132 0.00031 0.00350
F6 -0.00223 0.00413 0.00337
F7 0.00057 -0.00192 0.00803
F8 0.09875 0.00856 -0.04532
F9 0.00074 -0.00259 0.00297
F10 -0.00105 -0.00491 -0.00870
F11 0.00506 -0.00222 -0.00328
F12 -0.00127 0.00156 -0.00149
F13 0.00171 0.00256 0.00180
F14 -0.00011 -0.00029 0.01330
F15 -0.04285 -0.07368 -0.28035
F16 0.00104 0.00127 -0.00425
F17 -0.00126 -0.00185 -0.00036
F18 -0.00101 0.03257 -0.02590
F19 -0.00151 -0.00039 0.00798
F20 -0.00341 -0.00208 0.00108
F21 -0.00094 -0.00022 0.00239
F22 -0.00380 0.00184 -0.00273
F23 -0.00006 -0.00519 0.00156
F24 0.00159 0.00233 0.00109
F25 -0.00010 -0.00001 0.00273
F26 0.00064 0.00104 -0.00566
F27 -0.00402 -0.00159 -0.00642
F28 0.00053 0.00006 0.00366
F29 0.00446 -0.00066 0.00317
F30 -0.00010 0.00043 0.00380
F31 0.00012 -0.00094 0.00224
F32 -0.00116 0.00010 0.00113
F33 -0.06097 -0.09158 -0.19759
F34 -0.00117 -0.00189 -0.00018
F35 0.00070 0.00083 0.00380
F36 -0.00035 -0.00093 0.01998
F37 0.00005 -0.00070 0.00629
F38 0.00184 0.00280 0.00166
F39 0.00143 0.00208 0.00112
F40 -0.03231 0.09816 -0.04818
Sb1 0.00032 0.00194 -0.05657
Ta1 -0.01047 0.03130 0.00712
Bi1 -0.00034 -0.00042 0.62805
Bi2 0.02909 0.00116 0.00470
Bi3 -0.00469 -0.00611 -0.00490
Bi4 -0.00066 -0.00062 0.00083
Bi5 -0.00525 0.00069 -0.01427
Bi6 0.00236 -0.00501 -0.01428

Bi2 moved by 0.01500 0.00000 0.00000; energy -123250.360638
F1 0.04683 -0.00431 -0.00708
F2 -0.00168 0.00191 -0.00082
F3 0.00028 -0.00099 -0.00031
F4 0.27222 0.07442 -0.09982
F5 0.05599 0.03335 0.10105
F6 -0.00072 -0.00041 -0.00151
F7 -0.00104 -0.00060 -0.00164
F8 -0.02155 0.00286 -0.00519
F9 -0.00360 -0.00398 -0.00170
F10 -0.00048 0.00079 -0.00080
F11 -0.00940 -0.00775 0.00091
F12 0.00113 -0.01132 0.00241
F13 0.00030 0.00119 -0.00041
F14 -0.00444 -0.00052 -0.00724
F15 -0.01294 -0.00177 -0.00256
F16 0.00217 0.00291 0.00472
F17 0.00127 -0.00049 -0.00030
F18 -0.01133 0.00549 -0.00215
F19 -0.00555 -0.00031 0.00111
F20 -0.00057 0.00275 -0.00040
F21 -0.00021 -0.00072 -0.00005
F22 0.01723 -0.02804 0.01166
F23 0.02029 -0.01899 0.00562
F24 -0.00126 0.00036 0.00059
F25 -0.00015 0.00015 -0.00035
F26 -0.00078 0.00409 0.00000
F27 0.01878 0.01449 0.02633
F28 0.00002 -0.00056 -0.00028
F29 0.00281 0.00042 0.00350
F30 0.00222 0.00089 0.00295
F31 0.00131 0.00014 0.00028
F32 0.00121 0.00069 -0.00066
F33 -0.00715 0.00059 0.00559
F34 -0.00045 0.00220 -0.00014
F35 -0.00003 0.00348 -0.00009
F36 -0.00113 0.00007 0.00003
F37 0.00245 0.00023 -0.00125
F38 -0.00365 0.01188 0.00224
F39 0.00157 -0.00155 0.00088
F40 -0.00615 -0.00414 0.00245
Sb1 0.01159 0.00074 0.00894
Ta1 0.01829 0.02086 -0.00025
Bi1 0.10524 0.00991 -0.01908
Bi2 -0.48381 -0.07116 -0.02724
Bi3 0.00542 -0.03466 0.00554
Bi4 -0.00313 -0.00337 -0.00380
Bi5 -0.00949 -0.00304 -0.00422
Bi6 0.00226 0.00169 0.00257

Bi2 moved by -0.01500 0.00000 0.00000; energy -123250.360685
F1 -0.05595 0.00404 0.01012
F2 0.00148 -0.00155 0.00088
F3 0.00005 0.00107 -0.00025
F4 -0.25313 -0.06783 0.09130
F5 -0.05501 -0.03388 -0.10308
F6 0.00076 0.00055 0.00153
F7 0.00118 0.00023 0.00129
F8 0.02046 -0.00268 0.00537
F9 0.00327 0.00364 0.00191
F10 0.00054 0.00029 0.00172
F11 0.00895 0.00798 -0.00099
F12 -0.00149 0.01151 -0.00186
F13 -0.00035 -0.00163 0.00064
F14 0.00459 0.00088 0.00683
F15 0.01290 0.00179 0.00353
F16 -0.00206 -0.00270 -0.00392
F17 -0.00078 0.00033 0.00009
F18 0.01122 -0.00649 0.00220
F19 0.00578 0.00031 -0.00140
F20 0.00145 -0.00239 0.00000
F21 0.00047 0.00038 0.00007
F22 -0.01799 0.02922 -0.01181
F23 -0.02000 0.01978 -0.00561
F24 0.00068 -0.00040 -0.00062
F25 -0.00015 -0.00032 -0.00031
F26 0.00090 -0.00397 0.00017
F27 -0.01960 -0.01499 -0.02664
F28 0.00005 0.00016 -0.00031
F29 -0.00278 -0.00093 -0.00344
F30 -0.00222 -0.00097 -0.00307
F31 -0.00164 -0.00006 -0.00067
F32 -0.00113 -0.00057 0.00011
F33 0.00763 -0.00025 -0.00541
F34 0.00001 -0.00198 0.00028
F35 0.00000 -0.00372 -0.00055
F36 0.00145 0.00017 -0.00053
F37 -0.00214 -0.00064 0.00127
F38 0.00356 -0.01149 -0.00209
F39 -0.00167 0.00090 -0.00066
F40 0.00671 0.00378 -0.00228
Sb1 -0.01265 -0.00158 -0.00747
Ta1 -0.01790 -0.02104 -0.00062
Bi1 -0.10583 -0.00960 0.01643
Bi2 0.47523 0.06395 0.03536
Bi3 -0.00592 0.03435 -0.00546
Bi4 0.00374 0.00394 0.00310
Bi5 0.01003 0.00359 0.00534
Bi6 -0.00252 -0.00128 -0.00047

Bi2 moved by -0.00576 0.01385 0.00000; energy -123250.360711
F1 -0.02686 0.01107 0.00590
F2 0.00068 -0.00045 0.00073
F3 -0.00019 -0.00049 -0.00036
F4 -0.03383 0.00526 0.01189
F5 0.00735 0.02428 0.02881
F6 -0.00028 -0.00005 0.00006
F7 -0.00067 0.00083 -0.00034
F8 0.01144 0.00118 0.00238
F9 0.00028 -0.00053 -0.00119
F10 -0.00211 -0.00400 -0.00121
F11 -0.01113 -0.00298 0.00208
F12 -0.00389 -0.01150 0.00122
F13 -0.00128 -0.00783 0.00251
F14 0.00226 0.00320 0.00433
F15 0.00408 0.00081 0.00051
F16 0.00070 -0.00434 -0.00642
F17 0.00026 -0.00116 -0.00147
F18 0.00271 -0.00058 -0.00021
F19 0.00216 0.00074 -0.00033
F20 0.01036 -0.00795 -0.00252
F21 -0.00091 -0.00048 -0.00003
F22 -0.03468 0.25788 -0.09204
F23 -0.02405 0.04750 -0.00972
F24 0.00191 -0.00064 -0.00069
F25 0.00018 -0.00106 0.00054
F26 0.00345 -0.01239 -0.00310
F27 0.00938 0.06324 0.10230
F28 -0.00011 -0.00110 -0.00187
F29 0.00009 0.00196 0.00291
F30 -0.00048 0.00297 0.00341
F31 -0.00005 0.00143 -0.00068
F32 -0.00049 0.00135 0.00012
F33 0.00349 0.00145 0.00021
F34 0.00171 -0.00499 0.00123
F35 0.00309 -0.00696 0.00500
F36 0.00048 0.00028 0.00010
F37 -0.00131 0.00090 0.00078
F38 0.01060 -0.01828 -0.00518
F39 -0.00049 0.00217 -0.00102
F40 0.00140 0.00065 -0.00042
Sb1 -0.00301 -0.00553 -0.00367
Ta1 0.01227 0.02453 -0.00017
Bi1 -0.03374 -0.00765 0.00415
Bi2 0.12337 -0.45938 -0.03719
Bi3 -0.03185 0.10181 -0.01715
Bi4 -0.00315 0.01176 0.00690
Bi5 0.00080 -0.01000 -0.00374
Bi6 0.00023 0.00294 0.00263

Bi2 moved by 0.00576 -0.01385 0.00000; energy -123250.360669
F1 0.02662 -0.01123 -0.00536
F2 -0.00089 0.00089 -0.00068
F3 0.00054 0.00056 -0.00019
F4 0.03210 -0.00510 -0.01106
F5 -0.00696 -0.02330 -0.02770
F6 0.00032 0.00023 -0.00001
F7 0.00080 -0.00122 -0.00005
F8 -0.01234 -0.00119 -0.00201
F9 -0.00058 0.00028 0.00144
F10 0.00224 0.00515 0.00216
F11 0.01063 0.00333 -0.00217
F12 0.00366 0.01169 -0.00068
F13 0.00119 0.00734 -0.00226
F14 -0.00213 -0.00277 -0.00485
F15 -0.00412 -0.00085 0.00051
F16 -0.00053 0.00455 0.00710
F17 0.00021 0.00098 0.00123
F18 -0.00280 -0.00023 0.00026
F19 -0.00192 -0.00075 -0.00001
F20 -0.00931 0.00840 0.00212
F21 0.00116 0.00015 0.00005
F22 0.03601 -0.27824 0.10135
F23 0.02114 -0.03864 0.00728
F24 -0.00243 0.00062 0.00064
F25 -0.00048 0.00089 -0.00119
F26 -0.00339 0.01248 0.00332
F27 -0.00863 -0.06371 -0.09949
F28 0.00020 0.00070 0.00131
F29 0.00001 -0.00250 -0.00287
F30 0.00042 -0.00298 -0.00354
F31 -0.00027 -0.00138 0.00029
F32 0.00055 -0.00122 -0.00067
F33 -0.00304 -0.00111 -0.00002
F34 -0.00218 0.00523 -0.00115
F35 -0.00311 0.00669 -0.00563
F36 -0.00016 -0.00005 -0.00061
F37 0.00168 -0.00128 -0.00078
F38 -0.01096 0.01877 0.00552
F39 0.00038 -0.00275 0.00122
F40 -0.00087 -0.00106 0.00060
Sb1 0.00193 0.00463 0.00532
Ta1 -0.01226 -0.02527 -0.00070
Bi1 0.03381 0.00821 -0.00728
Bi2 -0.12032 0.46969 0.02555
Bi3 0.03134 -0.10140 0.01677
Bi4 0.00373 -0.01122 -0.00742
Bi5 -0.00029 0.01051 0.00494
Bi6 -0.00053 -0.00259 -0.00060

Bi2 moved by -0.00148 -0.00223 0.01476; energy -123250.359383
F1 -0.01277 0.00041 0.01463
F2 -0.00112 0.00294 -0.00289
F3 0.00002 -0.00003 -0.00232
F4 -0.12691 -0.03747 0.06612
F5 0.08266 0.06412 0.23131
F6 -0.00044 -0.00105 -0.00325
F7 -0.00195 -0.00081 -0.00270
F8 -0.00863 -0.00025 0.00344
F9 0.00100 0.00264 0.00481
F10 0.00222 0.00268 0.00518
F11 -0.00037 0.00071 0.00370
F12 0.00041 0.00026 0.00399
F13 0.00249 0.00221 -0.00007
F14 -0.00444 0.00034 -0.00335
F15 0.00438 0.00190 0.00818
F16 0.00196 -0.00367 -0.00205
F17 0.00044 -0.00209 -0.00232
F18 0.00445 -0.00809 0.00462
F19 0.00096 -0.00008 -0.00220
F20 -0.00843 0.00146 0.00443
F21 0.00009 -0.00028 -0.00204
F22 0.01520 -0.13746 0.06732
F23 0.00462 -0.00943 0.01416
F24 0.00256 0.00018 -0.00279
F25 -0.00017 -0.00046 -0.00431
F26 0.00005 0.00475 0.00822
F27 0.02912 0.10783 0.24440
F28 -0.00085 -0.00111 -0.00367
F29 -0.00008 0.00117 -0.01359
F30 0.00127 0.00028 -0.01401
F31 0.00013 0.00118 -0.00705
F32 0.00112 0.00086 -0.00722
F33 0.00106 -0.00122 -0.00340
F34 -0.00067 0.00116 -0.00151
F35 -0.00153 0.00014 -0.00403
F36 -0.00041 -0.00017 -0.00470
F37 0.00136 0.00041 -0.00534
F38 0.00288 -0.00762 0.00325
F39 0.00005 0.00134 -0.00554
F40 0.00151 0.00293 0.00003
Sb1 0.00648 -0.00165 0.01717
Ta1 -0.00356 -0.00596 -0.02165
Bi1 -0.02511 -0.00145 -0.00671
Bi2 0.02643 0.03873 -0.65120
Bi3 0.00756 -0.02423 -0.00496
Bi4 -0.00355 0.00587 0.01432
Bi5 -0.00237 -0.00397 0.05105
Bi6 0.00105 0.00194 0.01458

Bi2 moved by 0.00148 0.00223 -0.01476; energy -123250.359408
F1 0.01195 -0.00020 -0.01424
F2 0.00091 -0.00255 0.00293
F3 0.00033 0.00014 0.00177
F4 0.13150 0.03854 -0.06557
F5 -0.08992 -0.07038 -0.24593
F6 0.00045 0.00120 0.00331
F7 0.00212 0.00043 0.00232
F8 0.00780 0.00033 -0.00291
F9 -0.00133 -0.00296 -0.00467
F10 -0.00210 -0.00155 -0.00415
F11 -0.00003 -0.00037 -0.00377
F12 -0.00074 -0.00017 -0.00346
F13 -0.00255 -0.00267 0.00025
F14 0.00461 0.00000 0.00274
F15 -0.00440 -0.00193 -0.00717
F16 -0.00176 0.00388 0.00294
F17 0.00005 0.00189 0.00212
F18 -0.00455 0.00721 -0.00454
F19 -0.00078 0.00008 0.00184
F20 0.00937 -0.00105 -0.00485
F21 0.00014 -0.00007 0.00204
F22 -0.01434 0.13231 -0.06710
F23 -0.00487 0.01062 -0.01401
F24 -0.00310 -0.00020 0.00277
F25 -0.00014 0.00029 0.00362
F26 0.00006 -0.00466 -0.00802
F27 -0.02632 -0.09860 -0.22896
F28 0.00093 0.00075 0.00308
F29 0.00021 -0.00162 0.01334
F30 -0.00135 -0.00042 0.01420
F31 -0.00048 -0.00106 0.00672
F32 -0.00111 -0.00072 0.00660
F33 -0.00056 0.00157 0.00367
F34 0.00020 -0.00089 0.00167
F35 0.00151 -0.00043 0.00331
F36 0.00074 0.00041 0.00422
F37 -0.00080 -0.00081 0.00533
F38 -0.00304 0.00790 -0.00325
F39 -0.00007 -0.00218 0.00578
F40 -0.00096 -0.00333 0.00020
Sb1 -0.00775 0.00081 -0.01545
Ta1 0.00374 0.00551 0.02078
Bi1 0.02499 0.00201 0.00333
Bi2 -0.02589 -0.03908 0.64942
Bi3 -0.00812 0.02411 0.00529
Bi4 0.00404 -0.00515 -0.01509
Bi5 0.00286 0.00453 -0.04991
Bi6 -0.00128 -0.00159 -0.01251

Bi3 moved by 0.01500 0.00000 0.00000; energy -123250.360172
F1 -0.00115 0.00054 -0.00001
F2 -0.00057 -0.00156 -0.00105
F3 -0.00119 0.00110 -0.00125
F4 0.00000 0.00351 -0.00030
F5 -0.00009 0.00355 0.00039
F6 -0.00097 0.00029 0.00118
F7 -0.00092 -0.00432 0.00084
F8 0.00045 -0.00148 -0.00071
F9 -0.01199 -0.00280 -0.00387
F10 -0.00695 0.00033 0.00629
F11 -0.02835 -0.00346 0.00312
F12 -0.01149 0.00527 -0.00121
F13 0.30811 0.01547 -0.08021
F14 -0.00148 -0.00474 -0.00422
F15 -0.00233 -0.00700 -0.00508
F16 0.00252 0.00104 0.00284
F17 0.00073 0.00042 -0.00032
F18 -0.00233 -0.01274 0.00423
F19 -0.00087 -0.00146 -0.00037
F20 0.05143 0.01635 -0.01570
F21 -0.00588 -0.00132 0.00114
F22 -0.00162 0.00858 0.00175
F23 0.00992 0.00267 -0.00013
F24 0.00382 0.00070 -0.00194
F25 0.00220 0.00094 0.00376
F26 0.02706 0.01309 0.04757
F27 -0.00028 0.00252 0.00012
F28 -0.00543 -0.00125 -0.00959
F29 0.00001 0.00011 -0.00010
F30 0.00121 0.00288 0.00542
F31 -0.00013 0.00304 -0.00036
F32 -0.00058 0.00035 0.00044
F33 0.00029 -0.00075 -0.00008
F34 0.00143 -0.00010 0.00053
F35 0.04355 0.03859 0.07706
F36 0.00005 -0.00077 -0.00042
F37 0.00264 -0.00088 -0.00106
F38 0.04748 -0.09040 0.02454
F39 0.00153 -0.00153 0.00074
F40 -0.00110 -0.00091 -0.00165
Sb1 0.00202 0.01234 0.00532
Ta1 0.11883 0.01185 -0.02074
Bi1 0.00323 0.01669 0.00585
Bi2 0.00544 -0.03167 0.00281
Bi3 -0.54710 0.01231 -0.04731
Bi4 -0.00959 -0.00360 -0.00388
Bi5 -0.00321 -0.00436 -0.00424
Bi6 0.01181 0.00247 0.00985

Bi3 moved by -0.01500 0.00000 0.00000; energy -123250.360257
F1 0.00148 -0.00030 0.00031
F2 0.00033 0.00202 0.00110
F3 0.00153 -0.00103 0.00071
F4 0.00007 -0.00345 0.00056
F5 0.00024 -0.00363 -0.00059
F6 0.00100 -0.00013 -0.00115
F7 0.00108 0.00387 -0.00117
F8 -0.00110 0.00159 0.00114
F9 0.01167 0.00253 0.00401
F10 0.00705 0.00080 -0.00541
F11 0.02764 0.00383 -0.00327
F12 0.01115 -0.00510 0.00168
F13 -0.28426 -0.01453 0.07283
F14 0.00157 0.00514 0.00369
F15 0.00237 0.00688 0.00605
F16 -0.00240 -0.00079 -0.00198
F17 -0.00019 -0.00062 0.00012
F18 0.00224 0.01190 -0.00421
F19 0.00112 0.00147 0.00004
F20 -0.05996 -0.01848 0.01885
F21 0.00609 0.00100 -0.00105
F22 0.00164 -0.00909 -0.00136
F23 -0.00970 -0.00265 0.00036
F24 -0.00449 -0.00074 0.00193
F25 -0.00246 -0.00113 -0.00438
F26 -0.02782 -0.01323 -0.04806
F27 0.00027 -0.00248 0.00090
F28 0.00561 0.00086 0.00927
F29 0.00006 -0.00063 0.00016
F30 -0.00122 -0.00285 -0.00548
F31 -0.00022 -0.00296 -0.00001
F32 0.00065 -0.00021 -0.00100
F33 0.00017 0.00106 0.00020
F34 -0.00191 0.00034 -0.00038
F35 -0.04245 -0.03921 -0.07834
F36 0.00029 0.00101 -0.00005
F37 -0.00228 0.00044 0.00106
F38 -0.04656 0.09170 -0.02475
F39 -0.00158 0.00082 -0.00054
F40 0.00167 0.00054 0.00180
Sb1 -0.00313 -0.01312 -0.00376
Ta1 -0.11865 -0.01249 0.02023
Bi1 -0.00360 -0.01626 -0.00873
Bi2 -0.00590 0.03207 -0.00465
Bi3 0.53118 -0.01185 0.05290
Bi4 0.01016 0.00425 0.00309
Bi5 0.00369 0.00490 0.00536
Bi6 -0.01198 -0.00215 -0.00802

Bi3 moved by -0.00576 0.01385 0.00000; energy -123250.360225
F1 -0.01027 -0.00650 0.00439
F2 -0.00167 0.00225 -0.00105
F3 0.00068 -0.00042 0.00047
F4 0.00778 -0.01001 -0.00077
F5 0.00326 -0.01164 -0.00268
F6 0.00036 0.00022 -0.00018
F7 -0.00089 -0.00166 -0.00047
F8 -0.00075 -0.00164 -0.00146
F9 0.00297 0.00141 0.00155
F10 0.00241 0.00146 0.00056
F11 0.01210 0.00349 -0.00094
F12 0.00251 0.00185 -0.00013
F13 -0.10421 0.00986 0.02678
F14 -0.00405 -0.00318 -0.00450
F15 -0.00541 -0.00494 -0.00484
F16 -0.00010 0.00287 0.00313
F17 -0.00052 0.00137 0.00040
F18 0.00054 -0.00075 -0.00022
F19 -0.00338 -0.00248 0.00080
F20 0.00044 0.01258 -0.00117
F21 0.00287 0.00105 -0.00014
F22 0.00694 -0.01317 -0.00375
F23 -0.00340 0.04771 -0.01366
F24 -0.00212 0.00096 0.00063
F25 -0.00018 0.00245 0.00365
F26 0.00151 0.02611 0.03899
F27 0.00257 -0.00635 0.00607
F28 0.00227 0.00218 0.00543
F29 0.00058 -0.00118 0.00095
F30 0.00121 -0.00523 -0.00899
F31 0.00117 -0.00586 0.00090
F32 0.00146 -0.00086 -0.00110
F33 -0.00067 -0.00016 -0.00005
F34 -0.00008 0.00094 -0.00014
F35 0.01910 0.05357 0.07657
F36 -0.00060 -0.00031 -0.00040
F37 -0.00108 -0.00128 -0.00111
F38 -0.10148 0.29365 -0.07666
F39 -0.00092 0.00347 -0.00166
F40 -0.00129 -0.00026 -0.00081
Sb1 0.01012 0.00653 0.00547
Ta1 -0.03549 -0.01162 0.00428
Bi1 0.01381 0.00971 0.00542
Bi2 -0.03424 0.10042 -0.01463
Bi3 0.22085 -0.49356 -0.04622
Bi4 0.00071 -0.01032 -0.00403
Bi5 -0.00222 0.01214 0.00914
Bi6 -0.00300 -0.00494 -0.00381

Bi3 moved by 0.00576 -0.01385 0.00000; energy -123250.360298
F1 0.01074 0.00681 -0.00415
F2 0.00145 -0.00189 0.00110
F3 -0.00034 0.00052 -0.00101
F4 -0.00768 0.01002 0.00096
F5 -0.00308 0.01159 0.00240
F6 -0.00033 -0.00007 0.00021
F7 0.00105 0.00130 0.00011
F8 0.00003 0.00173 0.00187
F9 -0.00336 -0.00177 -0.00138
F10 -0.00234 -0.00032 0.00044
F11 -0.01272 -0.00326 0.00089
F12 -0.00282 -0.00167 0.00067
F13 0.10490 -0.00896 -0.02690
F14 0.00421 0.00354 0.00398
F15 0.00532 0.00491 0.00581
F16 0.00026 -0.00266 -0.00228
F17 0.00104 -0.00159 -0.00060
F18 -0.00063 -0.00030 0.00032
F19 0.00356 0.00245 -0.00110
F20 0.00069 -0.01214 0.00069
F21 -0.00263 -0.00140 0.00016
F22 -0.00674 0.01267 0.00401
F23 0.00493 -0.05723 0.01724
F24 0.00152 -0.00098 -0.00067
F25 -0.00014 -0.00258 -0.00428
F26 -0.00137 -0.02693 -0.03984
F27 -0.00258 0.00644 -0.00505
F28 -0.00212 -0.00250 -0.00591
F29 -0.00050 0.00067 -0.00089
F30 -0.00129 0.00526 0.00907
F31 -0.00149 0.00592 -0.00120
F32 -0.00142 0.00100 0.00056
F33 0.00114 0.00047 0.00018
F34 -0.00040 -0.00068 0.00031
F35 -0.01981 -0.05297 -0.07776
F36 0.00092 0.00056 -0.00007
F37 0.00154 0.00087 0.00112
F38 0.09368 -0.27044 0.06953
F39 0.00089 -0.00425 0.00189
F40 0.00185 -0.00002 0.00099
Sb1 -0.01124 -0.00730 -0.00391
Ta1 0.03623 0.01130 -0.00531
Bi1 -0.01414 -0.00930 -0.00832
Bi2 0.03381 -0.10076 0.01331
Bi3 -0.21569 0.47913 0.05198
Bi4 -0.00016 0.01099 0.00325
Bi5 0.00267 -0.01155 -0.00822
Bi6 0.00277 0.00527 0.00583

Bi3 moved by -0.00148 -0.00223 0.01476; energy -123250.359633
F1 0.00471 0.00211 -0.00134
F2 -0.00153 -0.00223 -0.00101
F3 -0.00022 0.00103 -0.00258
F4 -0.00320 0.00277 0.00301
F5 -0.00014 0.00423 0.00651
F6 -0.00003 -0.00045 -0.00378
F7 0.00093 0.00147 0.00000
F8 -0.00207 -0.00281 -0.00135
F9 0.00453 0.00274 0.00895
F10 0.00249 0.00071 -0.00246
F11 -0.00211 0.00056 0.00164
F12 0.00400 -0.00374 0.00337
F13 -0.10167 -0.00763 0.04684
F14 -0.00080 -0.00143 0.00432
F15 -0.00071 -0.00096 0.00573
F16 0.00071 0.00094 -0.01184
F17 0.00175 0.00023 -0.00740
F18 0.00051 0.00384 -0.00130
F19 0.00134 0.00129 0.00001
F20 -0.03122 -0.01173 0.02532
F21 0.00114 -0.00015 -0.00157
F22 0.00144 -0.00559 0.00289
F23 0.00074 -0.02841 0.02182
F24 0.00019 0.00055 -0.00570
F25 0.00060 0.00080 -0.01856
F26 0.04950 0.06487 0.27517
F27 -0.00072 0.00110 -0.00306
F28 -0.00453 0.00034 -0.00351
F29 -0.00040 -0.00037 -0.00368
F30 0.00203 -0.00393 -0.00309
F31 -0.00065 0.00112 -0.00163
F32 0.00102 0.00015 -0.00262
F33 -0.00044 -0.00093 -0.00388
F34 -0.00030 0.00157 -0.00710
F35 0.06083 0.09057 0.20131
F36 -0.00006 -0.00022 -0.00331
F37 -0.00129 -0.00238 -0.00096
F38 0.02978 -0.09371 0.04446
F39 0.00045 0.00018 -0.00559
F40 -0.00171 -0.00285 -0.00153
Sb1 0.00106 0.00259 0.00026
Ta1 -0.03224 -0.00250 -0.00748
Bi1 0.00405 0.00697 0.00344
Bi2 0.00981 -0.02683 -0.00634
Bi3 0.00176 0.00417 -0.62741
Bi4 -0.00241 -0.00287 0.05366
Bi5 -0.00244 0.00509 0.01523
Bi6 0.00564 -0.00036 0.01616

Bi3 moved by 0.00148 0.00223 -0.01476; energy -123250.359680
F1 -0.00434 -0.00184 0.00167
F2 0.00132 0.00269 0.00103
F3 0.00055 -0.00094 0.00202
F4 0.00326 -0.00274 -0.00273
F5 0.00026 -0.00427 -0.00674
F6 0.00006 0.00062 0.00383
F7 -0.00078 -0.00188 -0.00040
F8 0.00136 0.00285 0.00181
F9 -0.00486 -0.00306 -0.00875
F10 -0.00233 0.00044 0.00356
F11 0.00154 -0.00027 -0.00161
F12 -0.00432 0.00385 -0.00280
F13 0.10374 0.00701 -0.04561
F14 0.00090 0.00178 -0.00496
F15 0.00075 0.00099 -0.00459
F16 -0.00052 -0.00062 0.01247
F17 -0.00131 -0.00041 0.00717
F18 -0.00058 -0.00484 0.00143
F19 -0.00112 -0.00132 -0.00038
F20 0.03013 0.01173 -0.02556
F21 -0.00093 -0.00018 0.00157
F22 -0.00136 0.00514 -0.00239
F23 -0.00014 0.02646 -0.02134
F24 -0.00058 -0.00056 0.00567
F25 -0.00097 -0.00106 0.01840
F26 -0.04458 -0.05842 -0.25659
F27 0.00069 -0.00100 0.00416
F28 0.00470 -0.00075 0.00291
F29 0.00049 -0.00013 0.00377
F30 -0.00212 0.00394 0.00291
F31 0.00034 -0.00107 0.00124
F32 -0.00097 -0.00001 0.00205
F33 0.00091 0.00126 0.00405
F34 -0.00012 -0.00138 0.00722
F35 -0.06612 -0.09872 -0.21341
F36 0.00037 0.00044 0.00279
F37 0.00172 0.00199 0.00094
F38 -0.03073 0.09559 -0.04332
F39 -0.00056 -0.00069 0.00579
F40 0.00224 0.00248 0.00173
Sb1 -0.00217 -0.00338 0.00158
Ta1 0.03261 0.00216 0.00618
Bi1 -0.00434 -0.00645 -0.00668
Bi2 -0.01014 0.02694 0.00430
Bi3 -0.00162 -0.00188 0.61815
Bi4 0.00287 0.00338 -0.05446
Bi5 0.00297 -0.00466 -0.01401
Bi6 -0.00601 0.00069 -0.01404

Bi4 moved by 0.01500 0.00000 0.00000; energy -123250.360321
F1 0.00276 -0.00025 -0.00076
F2 -0.00163 -0.01161 0.00363
F3 -0.01202 0.00332 -0.00109
F4 -0.00077 0.00030 0.00093
F5 0.00009 0.00041 -0.00017
F6 -0.01174 -0.00155 -0.00301
F7 -0.00133 -0.00168 -0.00196
F8 -0.00111 -0.00134 0.00005
F9 -0.00087 -0.00202 -0.00289
F10 -0.00781 -0.00088 -0.01388
F11 -0.00773 -0.00104 0.00239
F12 -0.00126 0.00144 -0.00035
F13 0.00050 0.00025 -0.00001
F14 0.00011 -0.00123 -0.00051
F15 -0.00003 -0.00069 0.00089
F16 0.03970 0.03779 0.07462
F17 0.30850 0.01778 -0.07552
F18 -0.00048 -0.00217 -0.00101
F19 0.00049 -0.00182 -0.00115
F20 0.00317 0.00080 -0.00147
F21 -0.01393 0.00129 -0.00380
F22 0.00012 0.00276 0.00002
F23 0.00162 -0.00093 0.00083
F24 0.04098 0.01529 -0.01223
F25 0.02344 0.01120 0.04094
F26 0.00265 0.00082 0.00444
F27 0.00130 0.00335 0.00615
F28 -0.00661 -0.00007 0.00526
F29 -0.00007 0.00333 0.00061
F30 -0.00024 0.00249 -0.00046
F31 -0.00179 0.00857 0.00118
F32 0.00010 0.00369 -0.00069
F33 -0.00134 -0.00455 -0.00393
F34 0.04780 -0.09167 0.02559
F35 0.00268 0.00070 0.00251
F36 -0.00226 -0.00709 -0.00548
F37 -0.00066 -0.00003 -0.00034
F38 0.00165 -0.00019 0.00056
F39 0.00847 0.00489 -0.00110
F40 -0.00078 -0.00436 0.00129
Sb1 0.00260 0.01759 0.00810
Ta1 0.01575 0.00452 0.01449
Bi1 0.00212 0.01284 0.00149
Bi2 -0.00364 -0.00517 -0.00584
Bi3 -0.01013 -0.00356 -0.00428
Bi4 -0.52790 0.01332 -0.04602
Bi5 0.00522 -0.03149 0.00446
Bi6 0.10453 0.00654 -0.01248

Bi4 moved by -0.01500 0.00000 0.00000; energy -123250.360394
F1 -0.00233 0.00050 0.00103
F2 0.00143 0.01203 -0.00360
F3 0.01232 -0.00316 0.00046
F4 0.00080 -0.00027 -0.00066
F5 0.00007 -0.00041 0.00001
F6 0.01172 0.00169 0.00291
F7 0.00151 0.00125 0.00156
F8 0.00045 0.00143 0.00039
F9 0.00054 0.00175 0.00316
F10 0.00803 0.00202 0.01513
F11 0.00729 0.00138 -0.00243
F12 0.00094 -0.00136 0.00092
F13 -0.00058 -0.00074 0.00027
F14 0.00000 0.00159 -0.00007
F15 0.00007 0.00071 0.00021
F16 -0.03843 -0.03776 -0.07415
F17 -0.28377 -0.01639 0.06820
F18 0.00038 0.00126 0.00109
F19 -0.00022 0.00184 0.00081
F20 -0.00225 -0.00038 0.00107
F21 0.01400 -0.00153 0.00366
F22 -0.00008 -0.00313 0.00041
F23 -0.00143 0.00087 -0.00056
F24 -0.05031 -0.01781 0.01536
F25 -0.02459 -0.01166 -0.04258
F26 -0.00250 -0.00079 -0.00428
F27 -0.00131 -0.00320 -0.00510
F28 0.00670 -0.00029 -0.00576
F29 0.00013 -0.00392 -0.00059
F30 0.00023 -0.00258 0.00037
F31 0.00143 -0.00863 -0.00158
F32 0.00001 -0.00351 0.00012
F33 0.00180 0.00492 0.00412
F34 -0.04723 0.09304 -0.02576
F35 -0.00272 -0.00097 -0.00309
F36 0.00259 0.00722 0.00489
F37 0.00095 -0.00042 0.00037
F38 -0.00178 0.00035 -0.00045
F39 -0.00848 -0.00546 0.00124
F40 0.00132 0.00396 -0.00108
Sb1 -0.00377 -0.01842 -0.00632
Ta1 -0.01551 -0.00503 -0.01569
Bi1 -0.00243 -0.01233 -0.00461
Bi2 0.00323 0.00514 0.00412
Bi3 0.00962 0.00370 0.00418
Bi4 0.51221 -0.01269 0.05084
Bi5 -0.00479 0.03247 -0.00343
Bi6 -0.10506 -0.00638 0.01493

Bi4 moved by -0.00576 0.01385 0.00000; energy -123250.360253
F1 -0.00098 -0.00092 -0.00089
F2 0.00036 -0.00055 -0.00032
F3 0.00356 0.00155 -0.00076
F4 0.00148 -0.00098 -0.00065
F5 0.00060 -0.00094 0.00085
F6 0.00328 0.00133 0.00057
F7 -0.00174 -0.00047 -0.00118
F8 -0.00364 -0.00257 0.00150
F9 0.00008 0.00138 0.00244
F10 0.00484 0.00435 0.00947
F11 0.00279 0.00128 -0.00079
F12 0.00021 -0.00031 0.00067
F13 -0.00087 0.00131 0.00051
F14 -0.00125 -0.00034 -0.00053
F15 -0.00061 -0.00032 0.00085
F16 0.01936 0.05668 0.08212
F17 -0.10285 0.00952 0.02460
F18 -0.00130 0.00134 -0.00070
F19 -0.00070 -0.00178 -0.00194
F20 -0.00036 0.00132 0.00037
F21 0.00838 0.00157 0.00130
F22 0.00127 -0.00607 0.00144
F23 -0.00086 0.00370 -0.00153
F24 0.00151 0.00988 -0.00144
F25 0.00129 0.02652 0.04257
F26 -0.00006 0.00270 0.00437
F27 0.00106 -0.00536 -0.00839
F28 0.00237 0.00059 -0.00065
F29 0.00295 -0.01175 -0.00291
F30 0.00252 -0.00632 0.00542
F31 0.00675 -0.01270 -0.00409
F32 0.00768 -0.00977 -0.00119
F33 -0.00349 -0.00304 -0.00367
F34 -0.10260 0.29465 -0.07909
F35 -0.00029 0.00261 0.00216
F36 -0.00557 -0.00493 -0.00554
F37 -0.00996 -0.00617 0.00360
F38 0.00015 0.00084 -0.00018
F39 -0.00209 0.04263 -0.01270
F40 -0.00077 -0.00144 0.00005
Sb1 0.01464 0.00932 0.00807
Ta1 -0.00547 -0.00734 -0.00980
Bi1 0.01047 0.00746 0.00109
Bi2 -0.00227 0.01207 0.00732
Bi3 -0.00010 -0.01069 -0.00356
Bi4 0.21512 -0.49198 -0.05128
Bi5 -0.03387 0.09947 -0.01260
Bi6 -0.03086 -0.00742 0.00507

Bi4 moved by 0.00576 -0.01385 0.00000; energy -123250.360328
F1 0.00151 0.00121 0.00116
F2 -0.00057 0.00083 0.00040
F3 -0.00321 -0.00140 0.00021
F4 -0.00149 0.00100 0.00093
F5 -0.00043 0.00095 -0.00101
F6 -0.00332 -0.00122 -0.00058
F7 0.00191 0.00013 0.00081
F8 0.00289 0.00261 -0.00103
F9 -0.00041 -0.00169 -0.00222
F10 -0.00470 -0.00314 -0.00844
F11 -0.00319 -0.00095 0.00071
F12 -0.00053 0.00043 -0.00012
F13 0.00076 -0.00182 -0.00024
F14 0.00136 0.00069 -0.00005
F15 0.00064 0.00034 0.00025
F16 -0.02003 -0.05565 -0.08216
F17 0.10411 -0.00834 -0.02513
F18 0.00121 -0.00233 0.00078
F19 0.00088 0.00178 0.00158
F20 0.00135 -0.00089 -0.00079
F21 -0.00826 -0.00198 -0.00132
F22 -0.00121 0.00569 -0.00095
F23 0.00106 -0.00382 0.00183
F24 -0.00200 -0.00981 0.00135
F25 -0.00150 -0.02760 -0.04413
F26 0.00013 -0.00263 -0.00421
F27 -0.00113 0.00551 0.00958
F28 -0.00232 -0.00096 0.00015
F29 -0.00286 0.01119 0.00285
F30 -0.00254 0.00628 -0.00551
F31 -0.00692 0.01265 0.00356
F32 -0.00755 0.00989 0.00055
F33 0.00401 0.00336 0.00385
F34 0.09441 -0.27139 0.07182
F35 0.00030 -0.00291 -0.00273
F36 0.00580 0.00513 0.00495
F37 0.01037 0.00578 -0.00362
F38 -0.00027 -0.00066 0.00029
F39 0.00316 -0.05228 0.01609
F40 0.00131 0.00113 0.00012
Sb1 -0.01578 -0.01017 -0.00629
Ta1 0.00567 0.00685 0.00889
Bi1 -0.01076 -0.00696 -0.00419
Bi2 0.00183 -0.01206 -0.00923
Bi3 -0.00044 0.01084 0.00344
Bi4 -0.20846 0.47769 0.05684
Bi5 0.03432 -0.09926 0.01414
Bi6 0.03106 0.00787 -0.00314

Bi4 moved by -0.00148 -0.00223 0.01476; energy -123250.359604
F1 -0.00147 -0.00216 -0.00081
F2 -0.00010 0.00448 -0.00120
F3 0.00390 -0.00184 0.00256
F4 0.00106 0.00010 -0.00228
F5 -0.00037 -0.00022 -0.00384
F6 0.00394 0.00152 0.00670
F7 -0.00171 -0.00278 -0.00156
F8 0.00100 0.00174 0.00045
F9 -0.00065 -0.00253 -0.00708
F10 -0.00782 -0.00015 -0.00612
F11 0.00144 0.00024 -0.00166
F12 -0.00082 0.00222 -0.00205
F13 0.00148 0.00001 -0.00715
F14 -0.00059 -0.00072 -0.00430
F15 -0.00006 -0.00015 -0.00215
F16 0.05783 0.09369 0.20400
F17 -0.09583 -0.00805 0.04373
F18 -0.00161 -0.00258 -0.00086
F19 -0.00162 -0.00258 -0.00156
F20 0.00150 0.00093 -0.00620
F21 -0.00505 -0.00095 0.00276
F22 -0.00046 0.00096 -0.00126
F23 0.00051 0.00041 -0.00553
F24 -0.02545 -0.01060 0.02041
F25 0.04418 0.06799 0.28566
F26 0.00050 0.00108 -0.01860
F27 0.00210 -0.00418 -0.00270
F28 0.00109 -0.00063 -0.00386
F29 -0.00004 0.00390 0.00681
F30 -0.00073 0.00079 -0.00371
F31 0.00119 -0.00517 0.00258
F32 -0.00316 0.00274 0.00255
F33 -0.00068 -0.00110 0.00459
F34 0.03056 -0.09588 0.04548
F35 0.00060 0.00072 -0.01237
F36 -0.00004 -0.00021 0.00511
F37 0.00420 0.00148 -0.00124
F38 -0.00033 0.00148 -0.00703
F39 -0.00001 -0.02738 0.02108
F40 0.00138 0.00169 0.00036
Sb1 0.00260 0.00430 0.00453
Ta1 0.00728 0.00079 0.02107
Bi1 0.00086 0.00154 -0.00261
Bi2 -0.00269 0.00502 0.01395
Bi3 -0.00219 -0.00300 0.05409
Bi4 0.00223 -0.00062 -0.63171
Bi5 0.01057 -0.02617 -0.00476
Bi6 -0.02834 -0.00026 -0.00430

Bi4 moved by 0.00148 0.00223 -0.01476; energy -123250.359669
F1 0.00199 0.00246 0.00104
F2 -0.00008 -0.00415 0.00131
F3 -0.00357 0.00197 -0.00309
F4 -0.00105 -0.00008 0.00253
F5 0.00055 0.00024 0.00370
F6 -0.00394 -0.00142 -0.00674
F7 0.00185 0.00235 0.00123
F8 -0.00169 -0.00169 -0.00005
F9 0.00033 0.00224 0.00731
F10 0.00802 0.00127 0.00704
F11 -0.00187 0.00010 0.00156
F12 0.00051 -0.00212 0.00259
F13 -0.00165 -0.00048 0.00737
F14 0.00072 0.00110 0.00377
F15 0.00007 0.00014 0.00320
F16 -0.06272 -0.10159 -0.21482
F17 0.09816 0.00772 -0.04291
F18 0.00152 0.00167 0.00090
F19 0.00182 0.00254 0.00126
F20 -0.00031 -0.00049 0.00578
F21 0.00520 0.00062 -0.00267
F22 0.00052 -0.00136 0.00166
F23 -0.00039 -0.00026 0.00580
F24 0.02301 0.01019 -0.02021
F25 -0.04014 -0.06152 -0.26690
F26 -0.00046 -0.00115 0.01923
F27 -0.00218 0.00431 0.00363
F28 -0.00098 0.00026 0.00343
F29 0.00007 -0.00445 -0.00682
F30 0.00069 -0.00082 0.00370
F31 -0.00149 0.00517 -0.00288
F32 0.00326 -0.00259 -0.00310
F33 0.00114 0.00141 -0.00451
F34 -0.03190 0.09796 -0.04429
F35 -0.00055 -0.00091 0.01157
F36 0.00038 0.00046 -0.00554
F37 -0.00388 -0.00190 0.00130
F38 0.00027 -0.00137 0.00710
F39 0.00032 0.02480 -0.02063
F40 -0.00085 -0.00204 -0.00022
Sb1 -0.00370 -0.00504 -0.00312
Ta1 -0.00724 -0.00128 -0.02189
Bi1 -0.00117 -0.00104 -0.00022
Bi2 0.00233 -0.00519 -0.01558
Bi3 0.00155 0.00300 -0.05422
Bi4 -0.00045 0.00332 0.62083
Bi5 -0.01001 0.02683 0.00558
Bi6 0.02819 0.00071 0.00601

Bi5 moved by 0.01500 0.00000 0.00000; energy -123250.360760
F1 0.00258 0.00067 -0.00103
F2 -0.01292 0.00969 -0.00289
F3 0.00086 -0.00922 0.00112
F4 0.00129 0.00061 -0.00034
F5 0.00281 0.00067 0.00316
F6 -0.00358 -0.00410 -0.00056
F7 -0.00784 -0.00582 0.00275
F8 -0.00581 -0.00027 0.00155
F9 -0.00130 -0.00109 -0.00234
F10 -0.00013 0.00018 -0.00009
F11 -0.00083 -0.00032 0.00007
F12 -0.00002 -0.00096 0.00033
F13 0.00103 -0.00049 -0.00003
F14 -0.00892 0.00075 0.00687
F15 -0.00105 -0.00003 0.00129
F16 0.00001 0.00370 0.00047
F17 0.00056 0.00132 -0.00055
F18 -0.00137 0.00079 -0.00066
F19 -0.02189 0.00231 -0.00397
F20 -0.00050 0.00055 0.00045
F21 -0.00596 -0.00892 -0.00055
F22 0.00148 -0.00015 0.00055
F23 0.00172 -0.00112 0.00081
F24 0.00046 0.00249 -0.00056
F25 -0.00086 0.00414 -0.00035
F26 0.00003 0.00026 0.00005
F27 0.00213 0.00095 0.00355
F28 -0.00014 -0.00028 -0.00034
F29 0.05767 0.03093 0.10411
F30 0.01767 0.01052 0.02134
F31 0.01764 -0.03024 0.01210
F32 0.28095 0.07388 -0.10197
F33 -0.00422 -0.00088 -0.00645
F34 -0.00390 0.01171 0.00218
F35 0.00189 0.00290 0.00412
F36 -0.01482 -0.00216 -0.00462
F37 0.02103 -0.00593 -0.00095
F38 -0.00025 0.00226 -0.00024
F39 0.02079 -0.02100 0.00546
F40 -0.00075 -0.00058 -0.00114
Sb1 0.11178 0.00942 -0.01808
Ta1 0.00296 0.00190 0.00219
Bi1 0.01204 0.00187 0.00552
Bi2 -0.00994 -0.00349 -0.00503
Bi3 -0.00369 -0.00406 -0.00373
Bi4 0.00530 -0.03478 0.00541
Bi5 -0.46846 -0.05612 -0.03004
Bi6 0.01464 0.01741 0.00107

Bi5 moved by -0.01500 0.00000 0.00000; energy -123250.360808
F1 -0.00221 -0.00038 0.00130
F2 0.01273 -0.00940 0.00294
F3 -0.00057 0.00943 -0.00167
F4 -0.00124 -0.00060 0.00063
F5 -0.00269 -0.00067 -0.00332
F6 0.00360 0.00423 0.00061
F7 0.00801 0.00546 -0.00315
F8 0.00511 0.00035 -0.00106
F9 0.00099 0.00075 0.00250
F10 0.00021 0.00093 0.00101
F11 0.00043 0.00066 -0.00015
F12 -0.00030 0.00106 0.00020
F13 -0.00116 0.00004 0.00029
F14 0.00903 -0.00040 -0.00748
F15 0.00108 0.00005 -0.00023
F16 0.00011 -0.00343 0.00032
F17 0.00001 -0.00147 0.00032
F18 0.00129 -0.00179 0.00075
F19 0.02175 -0.00224 0.00345
F20 0.00151 -0.00014 -0.00087
F21 0.00617 0.00844 0.00055
F22 -0.00142 -0.00022 -0.00015
F23 -0.00159 0.00113 -0.00053
F24 -0.00117 -0.00258 0.00056
F25 0.00058 -0.00423 -0.00026
F26 0.00007 -0.00022 0.00007
F27 -0.00213 -0.00090 -0.00257
F28 0.00019 -0.00015 -0.00024
F29 -0.05679 -0.03198 -0.10610
F30 -0.01839 -0.01121 -0.02293
F31 -0.01879 0.03180 -0.01301
F32 -0.26119 -0.06715 0.09242
F33 0.00473 0.00120 0.00674
F34 0.00345 -0.01125 -0.00197
F35 -0.00194 -0.00320 -0.00475
F36 0.01511 0.00241 0.00408
F37 -0.02791 0.00511 0.00299
F38 0.00016 -0.00213 0.00032
F39 -0.02070 0.02123 -0.00555
F40 0.00127 0.00026 0.00133
Sb1 -0.11336 -0.01037 0.02012
Ta1 -0.00278 -0.00227 -0.00298
Bi1 -0.01227 -0.00144 -0.00872
Bi2 0.00959 0.00346 0.00330
Bi3 0.00321 0.00412 0.00370
Bi4 -0.00471 0.03493 -0.00599
Bi5 0.45778 0.04943 0.04221
Bi6 -0.01470 -0.01677 0.00095

Bi5 moved by -0.00576 0.01385 0.00000; energy -123250.360675
F1 -0.00151 0.00124 0.00080
F2 0.00244 0.00149 -0.00042
F3 -0.00552 -0.00899 -0.00097
F4 -0.00056 0.00132 0.00059
F5 0.00011 0.00233 0.00301
F6 0.00011 0.00009 0.00008
F7 0.00176 0.00145 -0.00091
F8 0.00173 0.00069 -0.00006
F9 -0.00037 -0.00045 -0.00042
F10 -0.00036 -0.00084 -0.00194
F11 -0.00117 -0.00008 0.00005
F12 -0.00036 -0.00072 0.00036
F13 -0.00008 -0.00129 -0.00115
F14 0.00368 0.00141 -0.00092
F15 0.00025 0.00010 0.00041
F16 0.00305 -0.00670 0.00560
F17 -0.00084 -0.00729 0.00200
F18 0.00068 -0.00130 0.00069
F19 0.01196 0.00148 0.00130
F20 0.00221 -0.00055 -0.00092
F21 -0.00892 -0.00302 0.00142
F22 0.00016 0.00113 -0.00024
F23 -0.00049 0.00247 -0.00099
F24 0.01139 -0.00729 -0.00283
F25 0.00347 -0.01219 -0.00324
F26 0.00042 -0.00099 0.00080
F27 -0.00051 0.00288 0.00391
F28 -0.00239 -0.00501 -0.00102
F29 0.00479 0.02126 0.02390
F30 0.00614 0.06079 0.10289
F31 -0.03855 0.26118 -0.09267
F32 -0.03688 0.00438 0.01210
F33 0.00227 0.00320 0.00452
F34 0.01046 -0.01759 -0.00493
F35 0.00071 -0.00468 -0.00701
F36 0.00497 0.00145 0.00032
F37 -0.01773 0.01005 0.00334
F38 0.00178 -0.00513 0.00128
F39 -0.02714 0.05316 -0.01056
F40 -0.00051 0.00068 -0.00011
Sb1 -0.03614 -0.00984 0.00695
Ta1 0.00080 0.00318 0.00211
Bi1 -0.00238 -0.00459 -0.00501
Bi2 0.00051 -0.01022 -0.00525
Bi3 -0.00320 0.01165 0.00717
Bi4 -0.03115 0.10092 -0.01740
Bi5 0.13104 -0.46157 -0.02744
Bi6 0.01007 0.02024 0.00080

Bi5 moved by 0.00576 -0.01385 0.00000; energy -123250.360630
F1 0.00194 -0.00093 -0.00055
F2 -0.00266 -0.00096 0.00044
F3 0.00598 0.00917 0.00043
F4 0.00058 -0.00131 -0.00031
F5 0.00008 -0.00235 -0.00319
F6 -0.00007 0.00011 -0.00003
F7 -0.00161 -0.00192 0.00056
F8 -0.00240 -0.00062 0.00049
F9 0.00006 0.00017 0.00066
F10 0.00049 0.00197 0.00294
F11 0.00076 0.00041 -0.00013
F12 0.00005 0.00082 0.00018
F13 -0.00006 0.00083 0.00137
F14 -0.00360 -0.00104 0.00039
F15 -0.00022 -0.00009 0.00066
F16 -0.00292 0.00694 -0.00479
F17 0.00137 0.00710 -0.00221
F18 -0.00076 0.00036 -0.00060
F19 -0.01189 -0.00156 -0.00166
F20 -0.00114 0.00098 0.00047
F21 0.00903 0.00268 -0.00141
F22 -0.00009 -0.00152 0.00064
F23 0.00061 -0.00240 0.00125
F24 -0.01191 0.00728 0.00283
F25 -0.00381 0.01208 0.00269
F26 -0.00033 0.00103 -0.00066
F27 0.00046 -0.00277 -0.00294
F28 0.00249 0.00464 0.00044
F29 -0.00440 -0.02083 -0.02243
F30 -0.00545 -0.06148 -0.10130
F31 0.03974 -0.28147 0.10118
F32 0.03518 -0.00403 -0.01211
F33 -0.00177 -0.00283 -0.00433
F34 -0.01116 0.01815 0.00531
F35 -0.00069 0.00437 0.00627
F36 -0.00471 -0.00126 -0.00085
F37 0.01750 -0.01079 -0.00311
F38 -0.00189 0.00529 -0.00125
F39 0.02382 -0.04442 0.00794
F40 0.00102 -0.00102 0.00026
Sb1 0.03539 0.00911 -0.00540
Ta1 -0.00069 -0.00364 -0.00304
Bi1 0.00213 0.00500 0.00199
Bi2 -0.00088 0.01016 0.00360
Bi3 0.00270 -0.01163 -0.00702
Bi4 0.03172 -0.10003 0.01635
Bi5 -0.12737 0.47228 0.01875
Bi6 -0.01046 -0.02013 0.00126

Bi5 moved by -0.00148 -0.00223 0.01476; energy -123250.359309
F1 0.00200 0.00082 -0.00546
F2 0.00464 -0.00764 0.00442
F3 0.00130 0.00082 0.00381
F4 0.00107 0.00088 -0.00703
F5 0.00009 0.00155 -0.01394
F6 0.00103 0.00144 0.00218
F7 0.00175 0.00348 -0.00022
F8 0.00065 0.00009 -0.00148
F9 -0.00112 -0.00287 -0.00561
F10 -0.00211 -0.00122 -0.00520
F11 0.00028 0.00024 -0.00188
F12 -0.00024 0.00051 -0.00150
F13 0.00008 -0.00255 -0.00201
F14 0.00166 -0.00083 -0.00361
F15 -0.00045 -0.00040 -0.00321
F16 -0.00134 0.00041 -0.00303
F17 0.00255 0.00202 -0.00009
F18 -0.00104 0.00245 -0.00277
F19 -0.00664 -0.00032 0.00317
F20 0.00358 0.00048 -0.00301
F21 0.00037 0.00090 0.00409
F22 0.00040 0.00118 -0.00673
F23 0.00031 0.00134 -0.00544
F24 -0.00867 0.00106 0.00439
F25 -0.00061 0.00434 0.00738
F26 -0.00013 -0.00051 -0.00403
F27 0.00138 0.00039 -0.01313
F28 0.00105 0.00133 0.00213
F29 0.08492 0.06011 0.23506
F30 0.02498 0.10719 0.25570
F31 0.01666 -0.13604 0.06549
F32 -0.12959 -0.03701 0.06571
F33 -0.00385 0.00048 -0.00238
F34 0.00258 -0.00732 0.00320
F35 0.00195 -0.00395 -0.00254
F36 0.00538 0.00203 0.00802
F37 -0.00244 0.00067 0.01099
F38 -0.00052 0.00118 -0.00156
F39 0.00529 -0.01204 0.01452
F40 -0.00176 -0.00079 -0.00217
Sb1 -0.02896 -0.00231 -0.00436
Ta1 0.00201 0.00254 0.01752
Bi1 0.00646 -0.00103 0.01334
Bi2 -0.00345 -0.00440 0.04956
Bi3 -0.00398 0.00618 0.01465
Bi4 0.00840 -0.02301 -0.00505
Bi5 0.01844 0.04359 -0.66267
Bi6 -0.00417 -0.00556 -0.01521

Bi5 moved by 0.00148 0.00223 -0.01476; energy -123250.359298
F1 -0.00136 -0.00053 0.00569
F2 -0.00486 0.00811 -0.00436
F3 -0.00096 -0.00073 -0.00439
F4 -0.00110 -0.00086 0.00724
F5 0.00013 -0.00147 0.01347
F6 -0.00100 -0.00130 -0.00222
F7 -0.00159 -0.00392 -0.00009
F8 -0.00138 -0.00001 0.00189
F9 0.00078 0.00255 0.00585
F10 0.00221 0.00236 0.00612
F11 -0.00071 0.00008 0.00180
F12 -0.00008 -0.00037 0.00204
F13 -0.00021 0.00206 0.00227
F14 -0.00153 0.00122 0.00317
F15 0.00049 0.00042 0.00429
F16 0.00148 -0.00019 0.00375
F17 -0.00199 -0.00220 -0.00019
F18 0.00096 -0.00343 0.00284
F19 0.00678 0.00031 -0.00342
F20 -0.00254 -0.00005 0.00259
F21 -0.00013 -0.00124 -0.00405
F22 -0.00038 -0.00150 0.00720
F23 -0.00009 -0.00153 0.00574
F24 0.00802 -0.00111 -0.00441
F25 0.00033 -0.00445 -0.00797
F26 0.00022 0.00053 0.00413
F27 -0.00146 -0.00041 0.01439
F28 -0.00095 -0.00172 -0.00263
F29 -0.09257 -0.06662 -0.24991
F30 -0.02248 -0.09791 -0.24020
F31 -0.01614 0.13147 -0.06614
F32 0.13425 0.03816 -0.06595
F33 0.00438 -0.00020 0.00247
F34 -0.00309 0.00767 -0.00315
F35 -0.00190 0.00365 0.00200
F36 -0.00509 -0.00183 -0.00856
F37 0.00182 -0.00114 -0.01083
F38 0.00040 -0.00098 0.00166
F39 -0.00579 0.01263 -0.01445
F40 0.00231 0.00048 0.00232
Sb1 0.02800 0.00157 0.00568
Ta1 -0.00180 -0.00300 -0.01838
Bi1 -0.00690 0.00148 -0.01627
Bi2 0.00304 0.00438 -0.05123
Bi3 0.00340 -0.00596 -0.01476
Bi4 -0.00788 0.02338 0.00472
Bi5 -0.01677 -0.04392 0.66298
Bi6 0.00392 0.00595 0.01725

Bi6 moved by 0.01500 0.00000 0.00000; energy -123250.360705
F1 -0.00086 0.00051 0.00077
F2 0.01629 -0.01216 0.00358
F3 0.01785 -0.03063 0.01206
F4 -0.00029 -0.00048 0.00003
F5 0.00004 -0.00029 -0.00002
F6 0.01851 0.01432 0.02682
F7 -0.00313 0.01169 0.00138
F8 0.00074 -0.00037 0.00000
F9 0.00257 0.00131 0.00604
F10 0.00419 0.00104 0.00725
F11 0.00213 0.00087 -0.00109
F12 0.00101 -0.00017 0.00061
F13 -0.00575 -0.00052 0.00131
F14 -0.00016 0.00403 -0.00076
F15 0.00003 0.00028 0.00045
F16 -0.00739 0.00022 0.00516
F17 -0.02071 0.00299 -0.00523
F18 0.00149 -0.00132 0.00066
F19 0.00094 0.00218 -0.00089
F20 0.00305 0.00060 -0.00142
F21 0.25300 0.06536 -0.09584
F22 0.00011 -0.00119 0.00018
F23 -0.00137 0.00164 -0.00059
F24 0.05800 -0.00529 -0.01108
F25 -0.01257 -0.00148 -0.00314
F26 -0.00099 -0.00005 0.00090
F27 -0.00078 -0.00058 -0.00115
F28 0.05384 0.03068 0.10196
F29 -0.00003 -0.00019 0.00010
F30 -0.00345 -0.00400 -0.00084
F31 0.00068 -0.00951 0.00118
F32 -0.00623 -0.00863 -0.00105
F33 0.00249 0.00318 0.00460
F34 -0.00650 -0.00352 0.00208
F35 -0.00452 -0.00135 -0.00736
F36 -0.00044 0.00505 0.00026
F37 0.00049 0.00266 -0.00048
F38 -0.00096 -0.00039 -0.00121
F39 -0.01124 0.00750 -0.00270
F40 0.00002 0.00210 -0.00017
Sb1 0.00427 -0.03705 0.00687
Ta1 -0.01171 -0.00432 -0.00976
Bi1 -0.00394 -0.00371 -0.00501
Bi2 0.00220 0.00135 0.00077
Bi3 0.01156 0.00190 0.00747
Bi4 0.10517 0.01047 -0.01722
Bi5 0.01484 0.01737 0.00054
Bi6 -0.47233 -0.06220 -0.02601

Bi6 moved by -0.01500 0.00000 0.00000; energy -123250.360669
F1 0.00135 -0.00021 -0.00050
F2 -0.01656 0.01183 -0.00330
F3 -0.01667 0.02916 -0.01202
F4 0.00028 0.00050 0.00023
F5 0.00014 0.00032 -0.00012
F6 -0.01769 -0.01356 -0.02550
F7 0.00328 -0.01226 -0.00178
F8 -0.00142 0.00041 0.00042
F9 -0.00293 -0.00162 -0.00582
F10 -0.00402 0.00010 -0.00628
F11 -0.00257 -0.00052 0.00099
F12 -0.00134 0.00028 -0.00005
F13 0.00565 0.00003 -0.00113
F14 0.00030 -0.00370 0.00024
F15 0.00000 -0.00028 0.00062
F16 0.00755 0.00001 -0.00436
F17 0.02163 -0.00330 0.00526
F18 -0.00154 0.00033 -0.00059
F19 -0.00077 -0.00224 0.00057
F20 -0.00193 -0.00018 0.00099
F21 -0.27170 -0.07208 0.10497
F22 -0.00006 0.00083 0.00025
F23 0.00153 -0.00162 0.00084
F24 -0.04874 0.00581 0.00819
F25 0.01235 0.00131 0.00258
F26 0.00109 0.00008 -0.00076
F27 0.00073 0.00065 0.00212
F28 -0.05463 -0.03060 -0.10079
F29 0.00014 -0.00029 -0.00002
F30 0.00341 0.00396 0.00068
F31 -0.00097 0.00947 -0.00156
F32 0.00632 0.00890 0.00051
F33 -0.00196 -0.00282 -0.00441
F34 0.00604 0.00378 -0.00194
F35 0.00448 0.00109 0.00662
F36 0.00075 -0.00490 -0.00079
F37 0.00003 -0.00303 0.00047
F38 0.00089 0.00052 0.00127
F39 0.01118 -0.00813 0.00293
F40 0.00052 -0.00243 0.00034
Sb1 -0.00548 0.03664 -0.00533
Ta1 0.01186 0.00387 0.00890
Bi1 0.00351 0.00423 0.00200
Bi2 -0.00257 -0.00145 -0.00249
Bi3 -0.01223 -0.00176 -0.00731
Bi4 -0.10443 -0.00970 0.01618
Bi5 -0.01450 -0.01706 0.00062
Bi6 0.47987 0.06951 0.01807

Bi6 moved by -0.00576 0.01385 0.00000; energy -123250.360801
F1 0.00229 -0.00054 -0.00061
F2 -0.01307 0.01563 -0.00144
F3 -0.03735 0.28376 -0.10574
F4 -0.00097 -0.00032 0.00005
F5 -0.00017 -0.00092 -0.00170
F6 0.00817 0.06606 0.10355
F7 0.01089 -0.02018 -0.00419
F8 -0.00037 -0.00103 -0.00099
F9 -0.00118 0.00373 0.00658
F10 0.00033 0.00368 0.00628
F11 -0.00081 0.00121 0.00021
F12 -0.00047 0.00259 -0.00078
F13 0.00216 0.00039 -0.00013
F14 0.00409 -0.00798 0.00647
F15 0.00036 -0.00097 0.00138
F16 0.00341 0.00151 0.00060
F17 0.01267 0.00103 0.00208
F18 -0.00053 0.00191 -0.00120
F19 -0.00184 -0.00951 0.00269
F20 -0.00076 0.00130 0.00042
F21 -0.03321 0.00481 0.01228
F22 -0.00033 -0.00063 0.00012
F23 0.00083 -0.00090 0.00078
F24 -0.02734 0.01160 0.00556
F25 0.00404 0.00091 -0.00039
F26 0.00030 0.00011 0.00008
F27 -0.00035 -0.00014 0.00049
F28 0.00448 0.02140 0.02498
F29 -0.00235 -0.00506 -0.00059
F30 -0.00003 -0.00029 -0.00013
F31 -0.00587 -0.00903 -0.00082
F32 -0.00887 -0.00289 0.00106
F33 0.00089 -0.00443 -0.00676
F34 0.00097 0.00092 -0.00036
F35 0.00198 0.00297 0.00423
F36 0.00366 -0.01444 -0.00451
F37 0.01373 -0.00846 -0.00295
F38 -0.00072 0.00099 -0.00012
F39 0.00198 0.00135 -0.00047
F40 0.00218 -0.00549 0.00137
Sb1 -0.03444 0.10730 -0.01743
Ta1 0.00067 -0.01281 -0.00944
Bi1 -0.00328 0.01216 0.00580
Bi2 0.00030 0.00278 0.00085
Bi3 -0.00276 -0.00484 -0.00377
Bi4 -0.03428 -0.00879 0.00549
Bi5 0.01049 0.02054 0.00079
Bi6 0.12064 -0.45112 -0.02969

Bi6 moved by 0.00576 -0.01385 0.00000; energy -123250.360848
F1 -0.00186 0.00082 0.00088
F2 0.01525 -0.02195 0.00355
F3 0.03637 -0.26348 0.09597
F4 0.00098 0.00033 0.00021
F5 0.00032 0.00094 0.00152
F6 -0.00899 -0.06539 -0.10558
F7 -0.01050 0.01947 0.00363
F8 -0.00028 0.00109 0.00144
F9 0.00088 -0.00409 -0.00637
F10 -0.00023 -0.00252 -0.00534
F11 0.00039 -0.00087 -0.00030
F12 0.00013 -0.00246 0.00134
F13 -0.00230 -0.00088 0.00037
F14 -0.00399 0.00833 -0.00708
F15 -0.00032 0.00098 -0.00032
F16 -0.00322 -0.00128 0.00019
F17 -0.01195 -0.00113 -0.00223
F18 0.00048 -0.00295 0.00128
F19 0.00209 0.00952 -0.00305
F20 0.00183 -0.00090 -0.00083
F21 0.03515 -0.00531 -0.01283
F22 0.00037 0.00028 0.00030
F23 -0.00066 0.00085 -0.00051
F24 0.02760 -0.01112 -0.00590
F25 -0.00427 -0.00102 -0.00022
F26 -0.00020 -0.00008 0.00004
F27 0.00030 0.00018 0.00044
F28 -0.00465 -0.02270 -0.02688
F29 0.00241 0.00453 0.00066
F30 -0.00004 0.00018 -0.00003
F31 0.00541 0.00903 0.00043
F32 0.00905 0.00303 -0.00162
F33 -0.00043 0.00479 0.00705
F34 -0.00140 -0.00061 0.00049
F35 -0.00200 -0.00329 -0.00486
F36 -0.00330 0.01465 0.00397
F37 -0.01344 0.00802 0.00296
F38 0.00065 -0.00083 0.00023
F39 -0.00204 -0.00218 0.00071
F40 -0.00162 0.00514 -0.00114
Sb1 0.03333 -0.10855 0.01946
Ta1 -0.00049 0.01241 0.00855
Bi1 0.00287 -0.01161 -0.00899
Bi2 -0.00061 -0.00281 -0.00249
Bi3 0.00212 0.00501 0.00374
Bi4 0.03434 0.00928 -0.00607
Bi5 -0.00980 -0.01973 0.00033
Bi6 -0.12354 0.43880 0.04294

Bi6 moved by -0.00148 -0.00223 0.01476; energy -123250.359313
F1 0.00339 0.00036 -0.00271
F2 0.00155 -0.00118 0.01109
F3 0.01522 -0.13707 0.06996
F4 -0.00013 -0.00013 -0.00183
F5 -0.00085 -0.00107 -0.00340
F6 0.02585 0.10136 0.23142
F7 0.00247 -0.00688 0.00327
F8 -0.00032 -0.00196 -0.00213
F9 0.00081 -0.00334 -0.02370
F10 -0.00350 0.00027 -0.02298
F11 0.00357 0.00173 -0.00648
F12 -0.00015 0.00410 -0.00629
F13 0.00114 -0.00034 -0.00139
F14 -0.00162 0.00113 -0.00373
F15 -0.00015 -0.00059 -0.00325
F16 0.00080 -0.00125 -0.00313
F17 -0.00803 -0.00034 0.00312
F18 -0.00027 0.00198 -0.00578
F19 0.00285 0.00307 -0.00022
F20 0.00226 0.00099 -0.00602
F21 -0.13481 -0.03852 0.06970
F22 -0.00010 -0.00032 -0.00185
F23 -0.00084 0.00294 -0.00266
F24 -0.01259 0.00067 0.01445
F25 0.00403 0.00129 0.00754
F26 -0.00039 -0.00032 -0.00407
F27 -0.00054 -0.00121 -0.00281
F28 0.08791 0.06726 0.25152
F29 0.00094 0.00123 0.00222
F30 0.00099 0.00151 0.00238
F31 0.00078 0.00081 0.00389
F32 0.00040 0.00150 0.00379
F33 0.00219 -0.00366 -0.00257
F34 0.00093 0.00307 0.00010
F35 -0.00451 0.00022 -0.00273
F36 0.00008 0.00564 0.00821
F37 -0.00909 0.00119 0.00452
F38 -0.00206 -0.00080 -0.00218
F39 0.00428 -0.00784 0.00458
F40 -0.00013 0.00075 -0.00153
Sb1 0.00881 -0.02769 -0.00455
Ta1 -0.00104 -0.00266 0.06795
Bi1 -0.00387 0.00611 0.01380
Bi2 0.00085 0.00165 0.01268
Bi3 0.00705 -0.00092 0.01513
Bi4 -0.02463 -0.00114 -0.00512
Bi5 -0.00366 -0.00595 -0.01572
Bi6 0.03430 0.03427 -0.66249

Bi6 moved by 0.00148 0.00223 -0.01476; energy -123250.359287
F1 -0.00293 -0.00008 0.00296
F2 -0.00142 0.00059 -0.01087
F3 -0.01575 0.14222 -0.07039
F4 0.00016 0.00017 0.00210
F5 0.00103 0.00106 0.00326
F6 -0.02859 -0.11056 -0.24588
F7 -0.00227 0.00640 -0.00355
F8 -0.00036 0.00205 0.00254
F9 -0.00112 0.00312 0.02361
F10 0.00352 0.00081 0.02423
F11 -0.00393 -0.00139 0.00644
F12 -0.00016 -0.00403 0.00679
F13 -0.00121 -0.00015 0.00165
F14 0.00175 -0.00075 0.00329
F15 0.00019 0.00061 0.00433
F16 -0.00066 0.00148 0.00385
F17 0.00866 0.00014 -0.00343
F18 0.00013 -0.00277 0.00583
F19 -0.00267 -0.00309 -0.00005
F20 -0.00141 -0.00059 0.00563
F21 0.13009 0.03709 -0.06979
F22 0.00013 -0.00006 0.00226
F23 0.00100 -0.00294 0.00294
F24 0.01339 -0.00061 -0.01463
F25 -0.00428 -0.00142 -0.00813
F26 0.00048 0.00034 0.00416
F27 0.00052 0.00127 0.00374
F28 -0.08034 -0.06149 -0.23687
F29 -0.00088 -0.00174 -0.00223
F30 -0.00103 -0.00155 -0.00245
F31 -0.00112 -0.00073 -0.00424
F32 -0.00034 -0.00135 -0.00438
F33 -0.00178 0.00402 0.00266
F34 -0.00138 -0.00279 -0.00002
F35 0.00445 -0.00045 0.00220
F36 0.00024 -0.00545 -0.00876
F37 0.00955 -0.00159 -0.00450
F38 0.00195 0.00093 0.00228
F39 -0.00434 0.00707 -0.00437
F40 0.00070 -0.00112 0.00168
Sb1 -0.00995 0.02707 0.00587
Ta1 0.00128 0.00218 -0.06881
Bi1 0.00356 -0.00575 -0.01674
Bi2 -0.00124 -0.00168 -0.01436
Bi3 -0.00750 0.00104 -0.01522
Bi4 0.02493 0.00166 0.00477
Bi5 0.00420 0.00649 0.01686
Bi6 -0.03506 -0.03377 0.66374
```

The force constants are Φ(iα, jβ) = −ΔF(jβ)/Δu(iα), with the forces at rest taken off. In the first cell the force on F1 changes by -0.19307 eV/Å along its shift, so its spring that way is 0.19307/0.015 = 12.871 eV/Å² from this one sense. The two senses are averaged, and symmetry supplies the other atoms.

An exact Φ is symmetric, and each row sums to zero over the atoms, since moving the whole crystal costs nothing. The raw one is asymmetric by 0.0017 eV/Å² in root mean square and 0.047 at most, and its sums miss zero by up to 0.0041. Both faults were taken out. That repair, weighted by the masses and applied to a mode's eigenvector, measures the mode's noise, which is taken as no less than the root-mean-square asymmetry divided by the mode's mean mass, weighted by the squared displacements. For the lowest mode its size is 5.16e-05 eV/Å²/amu, which is worth 521.47 × √5.16e-05 = 3.7 cm⁻¹. A mode whose frequency is under its own noise can't be told from zero.

Each site's own block of Φ gives the springs that hold it when all other atoms stand still, and the frequencies at which it would rattle alone:

| Site | Atoms | Principal springs (eV/Å²) | Lone frequencies (cm⁻¹) |
| --- | --- | --- | --- |
| F1 | 1 | 2.25 2.52 14.15 | 180 190 450 |
| F2 | 1 | 2.87 3.23 15.33 | 203 215 468 |
| F3 | 1 | 1.90 2.28 23.30 | 165 181 577 |
| F4 | 1 | 1.95 2.29 22.84 | 167 181 572 |
| F5 | 1 | 2.19 2.41 22.84 | 177 186 572 |
| F6 | 1 | 2.31 2.39 22.77 | 182 185 571 |
| F7 | 1 | 2.48 3.05 27.40 | 189 209 626 |
| F8 | 1 | 1.65 2.15 22.73 | 154 175 570 |
| F9 | 1 | 2.63 2.93 29.34 | 194 205 648 |
| F10 | 1 | 2.60 2.98 28.67 | 193 206 641 |
| F11 | 1 | 2.57 2.81 32.49 | 192 200 682 |
| F12 | 1 | 2.59 2.79 32.52 | 192 200 682 |
| F13 | 1 | 1.59 2.22 22.67 | 151 178 570 |
| F14 | 1 | 3.32 3.60 27.49 | 218 227 627 |
| F15 | 1 | 2.02 2.15 22.37 | 170 175 566 |
| F16 | 1 | 2.53 2.77 22.51 | 190 199 568 |
| F17 | 1 | 1.58 2.14 22.53 | 151 175 568 |
| F18 | 1 | 2.65 3.38 15.57 | 195 220 472 |
| F19 | 1 | 2.46 3.03 27.75 | 188 208 630 |
| F20 | 1 | 2.68 3.36 15.46 | 196 219 470 |
| F21 | 1 | 1.80 2.26 22.93 | 161 180 573 |
| F22 | 1 | 1.94 2.33 22.85 | 167 182 572 |
| F23 | 1 | 2.28 2.52 14.05 | 180 190 448 |
| F24 | 1 | 2.38 2.59 13.89 | 184 193 446 |
| F25 | 1 | 2.07 2.22 22.29 | 172 178 565 |
| F26 | 1 | 2.04 2.29 21.75 | 171 181 558 |
| F27 | 1 | 2.15 2.48 22.53 | 175 188 568 |
| F28 | 1 | 2.20 2.40 22.79 | 177 185 571 |
| F29 | 1 | 2.28 2.30 22.88 | 180 182 572 |
| F30 | 1 | 2.12 2.38 22.89 | 174 185 572 |
| F31 | 1 | 1.86 2.27 22.93 | 163 180 573 |
| F32 | 1 | 1.96 2.25 23.35 | 168 180 578 |
| F33 | 1 | 2.61 2.68 22.46 | 193 196 567 |
| F34 | 1 | 1.55 2.14 22.81 | 149 175 571 |
| F35 | 1 | 2.57 2.64 22.50 | 192 194 567 |
| F36 | 1 | 3.05 3.12 26.76 | 209 211 619 |
| F37 | 1 | 2.81 3.23 15.46 | 201 215 470 |
| F38 | 1 | 1.63 2.17 22.71 | 153 176 570 |
| F39 | 1 | 2.31 2.58 14.03 | 182 192 448 |
| F40 | 1 | 1.60 2.22 22.68 | 151 178 570 |
| Sb1 | 1 | 40.16 43.88 56.85 | 299 313 356 |
| Ta1 | 1 | 38.98 42.72 54.49 | 242 253 286 |
| Bi1 | 1 | 31.44 36.17 46.75 | 202 217 247 |
| Bi2 | 1 | 28.87 36.73 46.53 | 194 219 246 |
| Bi3 | 1 | 31.39 36.33 46.28 | 202 217 245 |
| Bi4 | 1 | 30.85 35.46 46.56 | 200 215 246 |
| Bi5 | 1 | 28.86 35.88 46.87 | 194 216 247 |
| Bi6 | 1 | 28.28 36.12 46.87 | 192 217 247 |

#### The modes

Dividing Φ by the square roots of the two masses gives the dynamical matrix, whose eigenvalues are the squared frequencies. Three are the crystal's rigid translations, which leaves 141 optical modes. The matrix was first split by the point group's representations, so that each mode has a label however close two frequencies lie. By symmetry the optical modes are 141A, allowed in both Raman and infrared spectra.

For the highest mode the eigenvalue is 2.0372 eV/Å²/amu, and 521.47 × √2.0372 = 744.3 cm⁻¹. These are transverse frequencies, without the field of a long polar wave. The number of atoms that take part is the inverse of the sum of the squares of their shares of the kinetic energy.

| Mode | cm⁻¹ | THz | Symmetry | Allowed in | Atoms taking part | Kinetic energy and motion |
| --- | --- | --- | --- | --- | --- | --- |
| 1 | 39.1 | 1.17 | A | Raman and infrared | 13.1 | Bi 63%, F 26% |
| 2 | 39.6 | 1.19 | A | Raman and infrared | 12.9 | Bi 59%, F 26% |
| 3 | 48.7 | 1.46 | A | Raman and infrared | 10.6 | Bi 51%, F 37% |
| 4 | 50.3 | 1.51 | A | Raman and infrared | 7.9 | Bi 64%, F 27% |
| 5 | 52.1 | 1.56 | A | Raman and infrared | 8.5 | Bi 65%, F 19%; turns Bi₃TaF₂₀ groups |
| 6 | 55.0 | 1.65 | A | Raman and infrared | 8.2 | Bi 64%, F 21%; bends Bi₃TaF₂₀ groups |
| 7 | 56.4 | 1.69 | A | Raman and infrared | 12.0 | Bi 55%, F 27% |
| 8 | 58.3 | 1.75 | A | Raman and infrared | 8.8 | Bi 67%, F 20%; turns Bi₃SbF₂₀ groups |
| 9 | 59.3 | 1.78 | A | Raman and infrared | 6.2 | Bi 69%, F 27%; turns Bi₃TaF₂₀ groups |
| 10 | 60.2 | 1.81 | A | Raman and infrared | 6.3 | Bi 66%, F 27% |
| 11 | 62.0 | 1.86 | A | Raman and infrared | 6.1 | Bi 70%, F 24% |
| 12 | 65.7 | 1.97 | A | Raman and infrared | 8.0 | Bi 42%, F 31%, Ta 26%; bends Bi₃TaF₂₀ groups |
| 13 | 69.2 | 2.08 | A | Raman and infrared | 6.4 | F 41%, Sb 33%, Bi 25%; bends Bi₃SbF₂₀ groups |
| 14 | 74.6 | 2.24 | A | Raman and infrared | 23.1 | F 80%; bends Bi₃SbF₂₀ groups |
| 15 | 79.6 | 2.39 | A | Raman and infrared | 24.0 | F 92%; bends Bi₃TaF₂₀ groups |
| 16 | 84.2 | 2.52 | A | Raman and infrared | 30.0 | F 96%; bends Bi₃TaF₂₀ groups |
| 17 | 88.3 | 2.65 | A | Raman and infrared | 26.5 | F 95%; bends Bi₃SbF₂₀ groups |
| 18 | 89.6 | 2.69 | A | Raman and infrared | 27.4 | F 97%; bends Bi₃SbF₂₀ groups |
| 19 | 90.7 | 2.72 | A | Raman and infrared | 23.4 | F 99% |
| 20 | 94.8 | 2.84 | A | Raman and infrared | 19.4 | F 85%; bends Bi₃TaF₂₀ groups |
| 21 | 95.5 | 2.86 | A | Raman and infrared | 28.7 | F 97%; bends Bi₃SbF₂₀ groups |
| 22 | 99.9 | 2.99 | A | Raman and infrared | 27.0 | F 77%, Bi 21% |
| 23 | 100.2 | 3.00 | A | Raman and infrared | 30.9 | F 75%, Bi 21% |
| 24 | 102.3 | 3.07 | A | Raman and infrared | 33.1 | F 98%; bends Bi₃TaF₂₀ groups |
| 25 | 103.7 | 3.11 | A | Raman and infrared | 32.7 | F 76%, Bi 16% |
| 26 | 104.8 | 3.14 | A | Raman and infrared | 38.0 | F 93% |
| 27 | 112.2 | 3.36 | A | Raman and infrared | 22.7 | F 60%, Bi 36% |
| 28 | 112.9 | 3.39 | A | Raman and infrared | 26.0 | F 68%, Bi 27% |
| 29 | 115.0 | 3.45 | A | Raman and infrared | 28.1 | F 80% |
| 30 | 118.7 | 3.56 | A | Raman and infrared | 25.7 | F 59%, Bi 32% |
| 31 | 121.3 | 3.64 | A | Raman and infrared | 20.0 | F 62%, Bi 32% |
| 32 | 122.5 | 3.67 | A | Raman and infrared | 15.9 | F 85%; bends Bi₃SbF₂₀ groups |
| 33 | 123.4 | 3.70 | A | Raman and infrared | 23.3 | F 78%, Bi 19% |
| 34 | 125.4 | 3.76 | A | Raman and infrared | 18.3 | F 74%; bends Bi₃TaF₂₀ groups |
| 35 | 126.2 | 3.78 | A | Raman and infrared | 26.6 | F 77%, Bi 16% |
| 36 | 129.2 | 3.87 | A | Raman and infrared | 24.2 | F 80% |
| 37 | 131.5 | 3.94 | A | Raman and infrared | 28.7 | F 81%, Bi 16% |
| 38 | 133.2 | 3.99 | A | Raman and infrared | 27.0 | F 64%, Bi 30% |
| 39 | 137.1 | 4.11 | A | Raman and infrared | 21.8 | F 87% |
| 40 | 137.8 | 4.13 | A | Raman and infrared | 28.2 | F 87% |
| 41 | 138.8 | 4.16 | A | Raman and infrared | 17.9 | F 88% |
| 42 | 140.3 | 4.21 | A | Raman and infrared | 22.3 | F 89% |
| 43 | 142.1 | 4.26 | A | Raman and infrared | 21.8 | F 94%; bends Bi₃TaF₂₀ groups |
| 44 | 144.7 | 4.34 | A | Raman and infrared | 23.0 | F 92% |
| 45 | 146.1 | 4.38 | A | Raman and infrared | 21.2 | F 97%; bends Bi₃SbF₂₀ groups |
| 46 | 149.5 | 4.48 | A | Raman and infrared | 27.7 | F 85% |
| 47 | 151.1 | 4.53 | A | Raman and infrared | 18.4 | F 91%; bends Bi₃SbF₂₀ groups |
| 48 | 153.1 | 4.59 | A | Raman and infrared | 23.5 | F 91% |
| 49 | 154.5 | 4.63 | A | Raman and infrared | 27.3 | F 91% |
| 50 | 157.5 | 4.72 | A | Raman and infrared | 19.7 | F 89% |
| 51 | 159.7 | 4.79 | A | Raman and infrared | 23.9 | F 87% |
| 52 | 163.0 | 4.89 | A | Raman and infrared | 19.3 | F 90%; bends Bi₃SbF₂₀ groups |
| 53 | 166.3 | 4.99 | A | Raman and infrared | 25.0 | F 95%; bends Bi₃TaF₂₀ groups |
| 54 | 168.4 | 5.05 | A | Raman and infrared | 21.7 | F 93%; bends Bi₃TaF₂₀ groups |
| 55 | 168.9 | 5.06 | A | Raman and infrared | 19.7 | F 87% |
| 56 | 171.3 | 5.13 | A | Raman and infrared | 23.7 | F 95%; bends Bi₃SbF₂₀ groups |
| 57 | 173.1 | 5.19 | A | Raman and infrared | 24.9 | F 90% |
| 58 | 174.5 | 5.23 | A | Raman and infrared | 22.4 | F 94% |
| 59 | 176.3 | 5.29 | A | Raman and infrared | 28.7 | F 88% |
| 60 | 178.8 | 5.36 | A | Raman and infrared | 24.8 | F 94%; bends Bi₃TaF₂₀ groups |
| 61 | 179.3 | 5.38 | A | Raman and infrared | 26.7 | F 90% |
| 62 | 182.7 | 5.48 | A | Raman and infrared | 25.7 | F 90%; bends Bi₃TaF₂₀ groups |
| 63 | 183.0 | 5.49 | A | Raman and infrared | 20.5 | F 85%; bends Bi₃SbF₂₀ groups |
| 64 | 185.5 | 5.56 | A | Raman and infrared | 28.4 | F 88% |
| 65 | 186.6 | 5.59 | A | Raman and infrared | 24.0 | F 94% |
| 66 | 188.1 | 5.64 | A | Raman and infrared | 18.2 | F 91%; bends Bi₃TaF₂₀ groups |
| 67 | 190.3 | 5.70 | A | Raman and infrared | 22.6 | F 90% |
| 68 | 192.5 | 5.77 | A | Raman and infrared | 27.2 | F 91% |
| 69 | 194.8 | 5.84 | A | Raman and infrared | 30.8 | F 92% |
| 70 | 196.7 | 5.90 | A | Raman and infrared | 22.3 | F 92% |
| 71 | 199.9 | 5.99 | A | Raman and infrared | 22.0 | F 90% |
| 72 | 202.4 | 6.07 | A | Raman and infrared | 18.5 | F 97%; bends Bi₃SbF₂₀ groups |
| 73 | 204.5 | 6.13 | A | Raman and infrared | 24.6 | F 93% |
| 74 | 205.1 | 6.15 | A | Raman and infrared | 24.7 | F 91% |
| 75 | 206.8 | 6.20 | A | Raman and infrared | 24.7 | F 92%; bends Bi₃TaF₂₀ groups |
| 76 | 210.3 | 6.31 | A | Raman and infrared | 24.7 | F 95% |
| 77 | 211.5 | 6.34 | A | Raman and infrared | 21.6 | F 97%; bends Bi₃TaF₂₀ groups |
| 78 | 219.1 | 6.57 | A | Raman and infrared | 17.9 | F 96%; bends Bi₃SbF₂₀ groups |
| 79 | 220.1 | 6.60 | A | Raman and infrared | 19.6 | F 92% |
| 80 | 221.3 | 6.63 | A | Raman and infrared | 19.2 | F 97%; bends Bi₃SbF₂₀ groups |
| 81 | 229.4 | 6.88 | A | Raman and infrared | 25.7 | F 93% |
| 82 | 230.7 | 6.92 | A | Raman and infrared | 25.7 | F 94% |
| 83 | 232.2 | 6.96 | A | Raman and infrared | 26.5 | F 97%; bends Bi₃SbF₂₀ groups |
| 84 | 233.6 | 7.00 | A | Raman and infrared | 22.7 | F 95% |
| 85 | 235.1 | 7.05 | A | Raman and infrared | 19.9 | F 97%; bends Bi₃SbF₂₀ groups |
| 86 | 236.4 | 7.09 | A | Raman and infrared | 22.9 | F 96%; bends Bi₃TaF₂₀ groups |
| 87 | 238.1 | 7.14 | A | Raman and infrared | 19.5 | F 94%; bends Bi₃TaF₂₀ groups |
| 88 | 240.6 | 7.21 | A | Raman and infrared | 21.9 | F 97% |
| 89 | 244.9 | 7.34 | A | Raman and infrared | 23.9 | F 96% |
| 90 | 246.1 | 7.38 | A | Raman and infrared | 15.2 | F 93%; bends Bi₃TaF₂₀ groups |
| 91 | 248.4 | 7.45 | A | Raman and infrared | 19.0 | F 91%; bends Bi₃TaF₂₀ groups |
| 92 | 249.8 | 7.49 | A | Raman and infrared | 18.9 | F 97% |
| 93 | 253.7 | 7.61 | A | Raman and infrared | 7.8 | F 96%; bends Bi₃SbF₂₀ groups |
| 94 | 259.2 | 7.77 | A | Raman and infrared | 8.6 | F 97%; bends Bi₃TaF₂₀ groups |
| 95 | 264.3 | 7.92 | A | Raman and infrared | 12.1 | F 83%; bends Bi₃SbF₂₀ groups |
| 96 | 267.8 | 8.03 | A | Raman and infrared | 8.7 | F 86%; bends Bi₃SbF₂₀ groups |
| 97 | 273.2 | 8.19 | A | Raman and infrared | 8.4 | F 92%; bends Bi₃SbF₂₀ groups |
| 98 | 274.9 | 8.24 | A | Raman and infrared | 9.0 | F 95%; bends Bi₃SbF₂₀ groups |
| 99 | 277.9 | 8.33 | A | Raman and infrared | 6.8 | F 82%; bends Bi₃SbF₂₀ groups |
| 100 | 285.3 | 8.55 | A | Raman and infrared | 11.6 | F 99%; bends Bi₃TaF₂₀ groups |
| 101 | 287.1 | 8.61 | A | Raman and infrared | 8.8 | F 99%; bends Bi₃TaF₂₀ groups |
| 102 | 406.8 | 12.20 | A | Raman and infrared | 5.0 | F 99%; stretches Bi–F out of phase |
| 103 | 408.9 | 12.26 | A | Raman and infrared | 5.2 | F 99%; stretches Bi–F out of phase |
| 104 | 460.8 | 13.82 | A | Raman and infrared | 8.0 | F 99% |
| 105 | 463.4 | 13.89 | A | Raman and infrared | 7.7 | F 99% |
| 106 | 467.4 | 14.01 | A | Raman and infrared | 5.8 | F 98% |
| 107 | 468.1 | 14.03 | A | Raman and infrared | 5.1 | F 98%; stretches Bi–F |
| 108 | 497.5 | 14.92 | A | Raman and infrared | 5.4 | F 97%; stretches Ta–F symmetrically |
| 109 | 507.2 | 15.20 | A | Raman and infrared | 4.4 | F 97%; stretches Sb–F symmetrically |
| 110 | 565.8 | 16.96 | A | Raman and infrared | 4.1 | F 99%; stretches Bi–F |
| 111 | 570.6 | 17.11 | A | Raman and infrared | 5.2 | F 98%; stretches Bi–F |
| 112 | 572.9 | 17.18 | A | Raman and infrared | 6.3 | F 99%; stretches Bi–F |
| 113 | 574.2 | 17.21 | A | Raman and infrared | 10.1 | F 99%; stretches Bi–F |
| 114 | 575.8 | 17.26 | A | Raman and infrared | 4.7 | F 99%; stretches Bi–F |
| 115 | 578.4 | 17.34 | A | Raman and infrared | 3.9 | F 99%; stretches Bi–F |
| 116 | 588.1 | 17.63 | A | Raman and infrared | 4.3 | F 95%; stretches Bi–F |
| 117 | 588.9 | 17.66 | A | Raman and infrared | 7.4 | F 95%; stretches Bi–F |
| 118 | 590.2 | 17.69 | A | Raman and infrared | 4.7 | F 94%; stretches Bi–F |
| 119 | 591.9 | 17.75 | A | Raman and infrared | 7.0 | F 94%; stretches Bi–F |
| 120 | 593.1 | 17.78 | A | Raman and infrared | 6.3 | F 92%; stretches Bi–F |
| 121 | 593.4 | 17.79 | A | Raman and infrared | 3.4 | F 93%; stretches Bi–F |
| 122 | 593.6 | 17.80 | A | Raman and infrared | 5.6 | F 92%; stretches Bi–F |
| 123 | 597.7 | 17.92 | A | Raman and infrared | 9.3 | F 91%; stretches Bi–F out of phase |
| 124 | 600.2 | 17.99 | A | Raman and infrared | 5.6 | F 91%; stretches Bi–F out of phase |
| 125 | 601.6 | 18.03 | A | Raman and infrared | 5.5 | F 91%; stretches Bi–F out of phase |
| 126 | 603.8 | 18.10 | A | Raman and infrared | 11.6 | F 90%; stretches Bi–F out of phase |
| 127 | 605.9 | 18.16 | A | Raman and infrared | 8.6 | F 87%; stretches Bi–F out of phase |
| 128 | 608.4 | 18.24 | A | Raman and infrared | 6.8 | F 90%; stretches Bi–F out of phase |
| 129 | 612.5 | 18.36 | A | Raman and infrared | 5.6 | F 86%; stretches Bi–F out of phase |
| 130 | 612.9 | 18.38 | A | Raman and infrared | 4.8 | F 86%; stretches Bi–F out of phase |
| 131 | 613.6 | 18.39 | A | Raman and infrared | 8.1 | F 86%; stretches Bi–F out of phase |
| 132 | 619.0 | 18.56 | A | Raman and infrared | 6.8 | F 86%; stretches Bi–F out of phase |
| 133 | 623.0 | 18.68 | A | Raman and infrared | 12.9 | F 86%; stretches Bi–F out of phase |
| 134 | 635.1 | 19.04 | A | Raman and infrared | 3.1 | F 96%; stretches Sb–F |
| 135 | 661.8 | 19.84 | A | Raman and infrared | 3.6 | F 84%; stretches Ta–F out of phase |
| 136 | 670.8 | 20.11 | A | Raman and infrared | 1.9 | F 89%; stretches Sb–F |
| 137 | 675.9 | 20.26 | A | Raman and infrared | 1.9 | F 89%; stretches Sb–F |
| 138 | 681.8 | 20.44 | A | Raman and infrared | 4.3 | F 91%; stretches Ta–F out of phase |
| 139 | 702.3 | 21.05 | A | Raman and infrared | 3.6 | F 79%, Sb 20%; stretches Sb–F out of phase |
| 140 | 706.5 | 21.18 | A | Raman and infrared | 3.2 | F 88%; stretches Ta–F out of phase |
| 141 | 744.3 | 22.31 | A | Raman and infrared | 3.6 | F 97%; stretches Ta–F symmetrically |

The eigenvectors of the lowest and highest modes follow, weighted by mass and of unit length, with one partner of any degenerate set:

| Atom | 39 cm⁻¹ (A) | 40 cm⁻¹ (A) | 49 cm⁻¹ (A) | 706 cm⁻¹ (A) | 744 cm⁻¹ (A) |
| --- | --- | --- | --- | --- | --- |
| F1 | -0.082 0.024 -0.024 | 0.033 0.060 0.013 | -0.014 -0.079 -0.038 | -0.005 0.008 0.009 | 0.003 -0.005 -0.003 |
| F2 | 0.062 -0.041 -0.019 | -0.031 -0.064 -0.009 | 0.033 0.045 0.037 | -0.001 0.004 -0.003 | -0.001 0.000 0.001 |
| F3 | 0.068 -0.033 0.022 | -0.064 -0.083 -0.004 | -0.035 0.053 0.088 | -0.002 0.006 -0.008 | 0.000 0.002 -0.001 |
| F4 | -0.072 0.029 0.045 | 0.034 0.095 0.010 | -0.047 0.038 -0.095 | 0.028 0.018 -0.003 | -0.007 0.002 0.004 |
| F5 | -0.035 0.045 -0.018 | 0.031 0.054 0.027 | -0.036 -0.074 -0.089 | 0.021 0.019 0.030 | -0.004 -0.005 -0.001 |
| F6 | 0.072 -0.011 -0.014 | -0.031 -0.062 -0.026 | 0.053 0.066 0.097 | -0.006 -0.015 -0.038 | -0.001 0.002 0.003 |
| F7 | 0.064 -0.026 0.044 | -0.029 -0.056 0.034 | -0.097 0.009 0.010 | -0.019 0.058 -0.018 | 0.005 -0.016 0.005 |
| F8 | -0.071 0.027 0.054 | 0.024 0.056 -0.021 | -0.030 0.100 -0.019 | -0.016 0.000 0.007 | -0.001 -0.002 0.001 |
| F9 | -0.053 -0.004 0.013 | 0.038 0.051 0.040 | 0.039 0.065 0.080 | -0.002 0.018 0.046 | -0.024 -0.143 -0.296 |
| F10 | -0.038 0.046 -0.029 | 0.032 0.065 0.035 | 0.045 0.052 0.084 | 0.010 0.003 0.034 | 0.117 0.070 0.276 |
| F11 | -0.069 0.042 0.011 | 0.052 0.093 0.013 | 0.042 -0.028 0.102 | -0.573 -0.137 0.208 | -0.548 -0.125 0.192 |
| F12 | -0.075 0.030 -0.034 | 0.049 0.089 0.007 | -0.038 0.028 0.111 | 0.093 -0.584 0.204 | -0.096 0.559 -0.189 |
| F13 | -0.061 0.034 0.022 | 0.043 0.039 -0.023 | 0.028 -0.094 0.037 | 0.000 -0.006 0.007 | 0.008 0.000 0.001 |
| F14 | 0.002 0.007 0.010 | -0.011 -0.020 -0.013 | 0.000 -0.001 0.003 | -0.054 -0.076 -0.170 | -0.008 -0.010 -0.023 |
| F15 | -0.106 0.053 0.012 | 0.023 0.074 -0.014 | -0.040 0.019 0.017 | -0.005 0.012 0.030 | 0.003 -0.006 -0.005 |
| F16 | -0.014 0.005 -0.007 | -0.015 -0.016 -0.024 | -0.002 -0.005 -0.007 | 0.002 0.001 0.002 | 0.003 0.006 0.010 |
| F17 | 0.080 -0.048 -0.059 | -0.036 -0.062 0.026 | 0.043 -0.089 0.011 | 0.024 0.002 -0.010 | 0.010 0.001 -0.004 |
| F18 | -0.070 0.039 0.029 | 0.048 0.079 0.027 | 0.045 0.032 0.047 | -0.018 0.051 -0.011 | 0.039 -0.155 0.048 |
| F19 | 0.057 -0.036 -0.026 | -0.030 -0.045 0.022 | -0.044 0.089 -0.005 | -0.022 -0.001 0.007 | 0.000 0.001 0.001 |
| F20 | -0.068 0.028 -0.028 | 0.041 0.088 0.016 | 0.016 0.054 0.050 | 0.054 0.006 -0.012 | 0.156 0.024 -0.047 |
| F21 | 0.081 -0.025 -0.025 | -0.043 -0.104 -0.007 | 0.058 -0.007 0.089 | 0.003 0.000 -0.006 | -0.002 -0.001 0.002 |
| F22 | -0.074 0.033 -0.022 | 0.059 0.083 0.002 | 0.056 -0.026 -0.089 | 0.008 0.028 -0.001 | -0.004 0.006 -0.004 |
| F23 | -0.058 0.044 0.017 | 0.032 0.071 0.012 | -0.067 -0.045 -0.048 | 0.012 0.002 0.007 | 0.006 -0.001 0.003 |
| F24 | 0.082 -0.020 0.013 | -0.041 -0.068 -0.005 | 0.025 0.060 0.040 | 0.004 0.000 -0.004 | -0.001 0.001 -0.001 |
| F25 | 0.111 -0.055 -0.016 | -0.032 -0.081 0.019 | 0.056 -0.028 -0.013 | 0.000 -0.002 -0.013 | 0.001 0.001 0.001 |
| F26 | -0.088 0.051 -0.005 | 0.038 0.065 -0.018 | 0.041 -0.035 0.009 | 0.012 0.000 0.023 | 0.007 0.000 0.005 |
| F27 | -0.077 0.007 0.023 | 0.020 0.058 0.030 | -0.049 -0.055 -0.093 | 0.012 0.024 0.029 | 0.003 0.006 0.001 |
| F28 | 0.053 -0.041 0.016 | -0.042 -0.056 -0.024 | 0.042 0.078 0.095 | -0.012 -0.012 -0.044 | -0.002 0.000 -0.002 |
| F29 | 0.040 -0.052 0.024 | -0.034 -0.077 -0.029 | -0.044 -0.070 -0.095 | 0.000 0.000 -0.001 | 0.000 0.000 0.000 |
| F30 | 0.067 -0.009 -0.011 | -0.029 -0.068 -0.035 | -0.059 -0.063 -0.093 | 0.001 -0.002 -0.006 | 0.000 0.000 0.000 |
| F31 | 0.076 -0.040 0.023 | -0.055 -0.095 -0.010 | 0.041 -0.039 -0.094 | 0.001 0.006 -0.004 | 0.000 0.000 0.000 |
| F32 | 0.067 -0.035 -0.014 | -0.042 -0.097 -0.016 | -0.061 0.023 -0.084 | 0.013 0.003 -0.006 | 0.000 0.000 0.000 |
| F33 | 0.012 -0.010 0.005 | 0.006 0.001 0.032 | 0.019 -0.002 0.009 | 0.000 0.004 0.011 | 0.000 -0.003 -0.002 |
| F34 | 0.078 -0.041 0.021 | -0.009 -0.067 0.029 | 0.100 0.000 -0.036 | 0.003 -0.001 0.000 | 0.000 0.000 0.000 |
| F35 | 0.013 -0.007 -0.010 | 0.003 0.006 0.029 | -0.012 0.019 0.002 | 0.005 0.005 0.005 | 0.002 0.002 0.002 |
| F36 | 0.091 -0.054 0.008 | -0.034 -0.069 0.018 | -0.062 0.045 0.002 | -0.033 -0.047 -0.172 | -0.002 -0.004 -0.012 |
| F37 | 0.070 -0.029 0.034 | -0.032 -0.073 -0.008 | -0.029 -0.045 -0.031 | 0.002 0.002 0.000 | 0.001 0.000 0.000 |
| F38 | -0.057 0.037 -0.036 | 0.032 0.062 -0.035 | 0.096 0.009 -0.020 | 0.006 -0.009 0.002 | 0.001 0.002 -0.001 |
| F39 | 0.064 -0.046 -0.024 | -0.042 -0.084 -0.017 | -0.043 -0.037 -0.045 | 0.000 0.006 -0.003 | 0.001 -0.001 0.000 |
| F40 | -0.061 0.035 -0.024 | 0.000 0.057 -0.026 | -0.107 -0.013 0.051 | -0.006 -0.006 0.012 | 0.003 -0.007 -0.001 |
| Sb1 | 0.174 -0.094 0.021 | -0.080 -0.160 0.035 | -0.096 0.067 0.006 | 0.051 0.024 0.139 | 0.001 0.012 0.012 |
| Ta1 | -0.237 0.124 -0.024 | 0.168 0.294 0.056 | 0.076 0.096 0.302 | 0.148 0.219 -0.154 | 0.140 -0.091 0.006 |
| Bi1 | -0.286 0.130 0.042 | 0.085 0.238 -0.041 | -0.056 0.031 0.053 | 0.011 -0.012 -0.018 | -0.004 0.025 -0.004 |
| Bi2 | -0.306 0.141 0.021 | 0.130 0.287 0.048 | -0.089 -0.134 -0.345 | -0.022 -0.028 -0.018 | 0.002 -0.001 0.000 |
| Bi3 | -0.239 0.142 -0.023 | 0.144 0.240 -0.058 | 0.056 -0.041 0.027 | -0.018 0.001 -0.011 | -0.025 -0.006 0.004 |
| Bi4 | 0.314 -0.159 -0.049 | -0.125 -0.270 0.057 | 0.115 -0.058 -0.041 | -0.009 -0.002 0.006 | -0.005 -0.002 -0.003 |
| Bi5 | 0.263 -0.154 0.021 | -0.146 -0.329 -0.067 | -0.150 -0.168 -0.335 | -0.005 -0.003 0.006 | 0.000 0.000 0.000 |
| Bi6 | 0.318 -0.129 -0.006 | -0.170 -0.286 -0.041 | 0.137 0.215 0.333 | 0.005 0.007 0.029 | 0.002 -0.001 0.000 |

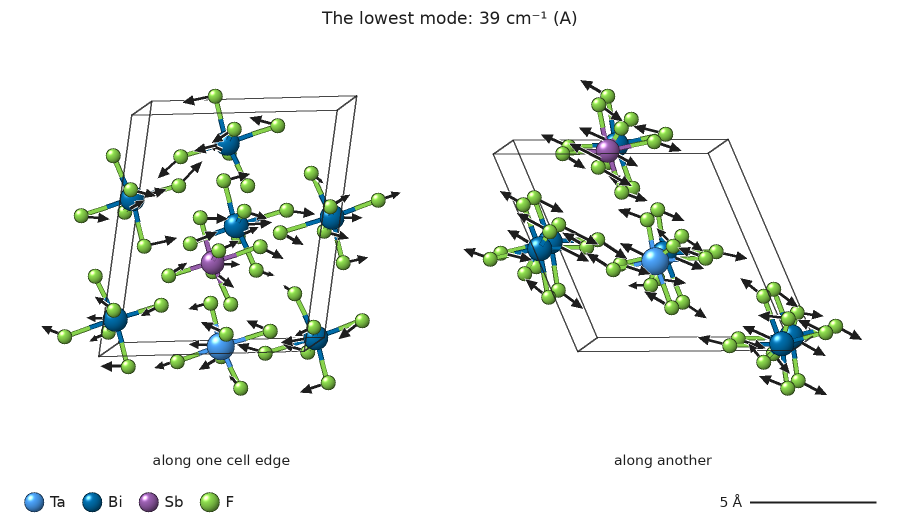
The lowest mode of ordering F1-6 (P1), at 39 cm⁻¹ (A). Its kinetic energy and motion: Bi 63%, F 26%. The arrows give the atoms' displacements, much enlarged and seen along two edges of the cell. Those under 15% of the largest are left out.

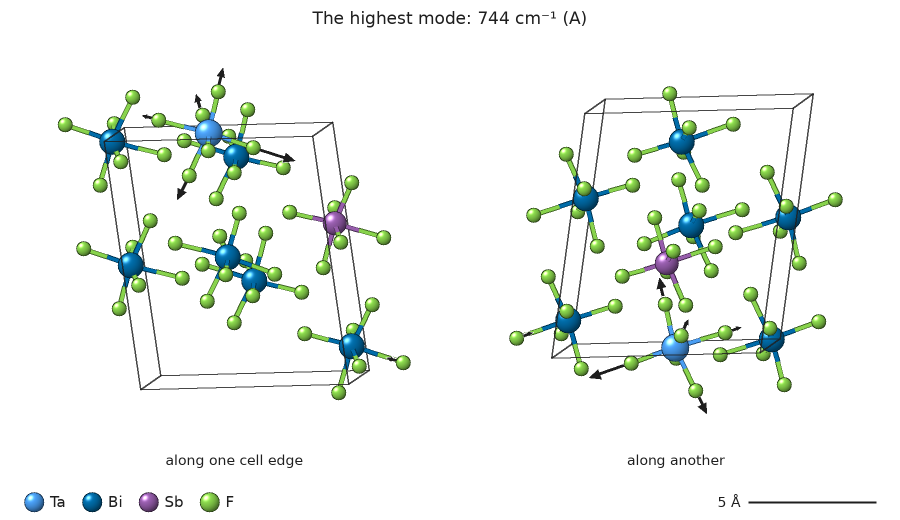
The highest mode of ordering F1-6 (P1), at 744 cm⁻¹ (A). Its kinetic energy and motion: F 97%; stretches Ta–F symmetrically. The arrows give the atoms' displacements, much enlarged and seen along two edges of the cell. Those under 15% of the largest are left out.

#### Convergence and error bars

To test the settings, a mode was frozen in, by 0.03 Å for the atom that moves most, in both senses. The table has its normal coordinate Q in Å √amu, and the returned forces projected on it, in eV/(Å √amu). The frequency is 521.47 times the root of (F₋ − F₊)/2Q.

| Mode | k-mesh | Cutoff (eV) | Q | F₊ | F₋ | cm⁻¹ |
| --- | --- | --- | --- | --- | --- | --- |
| 160 cm⁻¹ (A) | 3×3×3 | 500 | 0.42895 | -0.040288 | 0.040219 | 159.74 |
| 160 cm⁻¹ (A) | 5×5×4 | 500 | 0.42895 | -0.040288 | 0.040219 | 159.74 |
| 160 cm⁻¹ (A) | 3×3×3 | 650 | 0.42895 | -0.040328 | 0.040290 | 159.85 |
| 744 cm⁻¹ (A) | 3×3×3 | 500 | 0.21872 | -0.478538 | 0.415043 | 745.31 |
| 744 cm⁻¹ (A) | 5×5×4 | 500 | 0.21872 | -0.478539 | 0.415042 | 745.31 |
| 744 cm⁻¹ (A) | 3×3×3 | 650 | 0.21872 | -0.476914 | 0.416194 | 745.11 |

So the mode at 160 cm⁻¹ (A) moves by 0.00 for the finer mesh, 0.11 for the higher cutoff, 0.08 for freezing the mode in place of single atoms and 0.15 for the noise in the force constants, which add in quadrature to ±0.2 cm⁻¹.

So the mode at 744 cm⁻¹ (A) moves by 0.00 for the finer mesh, 0.20 for the higher cutoff, 1.00 for freezing the mode in place of single atoms and 0.07 for the noise in the force constants, which add in quadrature to ±1.1 cm⁻¹.

The error bars are numerical, and rounded up. They leave out the functional's own error, which is usually the larger, and all effects of temperature.

#### Against the learned potential

The search for structures calculated the same modes in its learned interatomic potential, which is neither PET-MAD nor PET-OMat, and returned the frequencies in the last column.

| Place | DFT (cm⁻¹) | Potential (cm⁻¹) |
| --- | --- | --- |
| 1 | 39 | 35 |
| 2 | 40 | 35 |
| 3 | 49 | 41 |
| 4 | 50 | 46 |
| 5 | 52 | 50 |
| 6 | 55 | 51 |
| 7 | 56 | 51 |
| 8 | 58 | 55 |
| 9 | 59 | 56 |
| 10 | 60 | 57 |
| 11 | 62 | 59 |
| 12 | 66 | 62 |
| 13 | 69 | 64 |
| 14 | 75 | 67 |
| 15 | 80 | 70 |
| 16 | 84 | 74 |
| 17 | 88 | 75 |
| 18 | 90 | 76 |
| 19 | 91 | 83 |
| 20 | 95 | 85 |
| 21 | 95 | 87 |
| 22 | 100 | 91 |
| 23 | 100 | 93 |
| 24 | 102 | 96 |
| 25 | 104 | 99 |
| 26 | 105 | 100 |
| 27 | 112 | 105 |
| 28 | 113 | 112 |
| 29 | 115 | 114 |
| 30 | 119 | 118 |
| 31 | 121 | 120 |
| 32 | 122 | 121 |
| 33 | 123 | 122 |
| 34 | 125 | 124 |
| 35 | 126 | 126 |
| 36 | 129 | 128 |
| 37 | 131 | 129 |
| 38 | 133 | 131 |
| 39 | 137 | 133 |
| 40 | 138 | 136 |
| 41 | 139 | 139 |
| 42 | 140 | 141 |
| 43 | 142 | 143 |
| 44 | 145 | 145 |
| 45 | 146 | 147 |
| 46 | 149 | 150 |
| 47 | 151 | 151 |
| 48 | 153 | 153 |
| 49 | 155 | 159 |
| 50 | 158 | 162 |
| 51 | 160 | 163 |
| 52 | 163 | 167 |
| 53 | 166 | 167 |
| 54 | 168 | 169 |
| 55 | 169 | 174 |
| 56 | 171 | 174 |
| 57 | 173 | 177 |
| 58 | 175 | 180 |
| 59 | 176 | 182 |
| 60 | 179 | 184 |
| 61 | 179 | 185 |
| 62 | 183 | 187 |
| 63 | 183 | 188 |
| 64 | 185 | 190 |
| 65 | 187 | 193 |
| 66 | 188 | 193 |
| 67 | 190 | 197 |
| 68 | 193 | 198 |
| 69 | 195 | 202 |
| 70 | 197 | 204 |
| 71 | 200 | 206 |
| 72 | 202 | 206 |
| 73 | 204 | 209 |
| 74 | 205 | 213 |
| 75 | 207 | 215 |
| 76 | 210 | 215 |
| 77 | 211 | 218 |
| 78 | 219 | 224 |
| 79 | 220 | 229 |
| 80 | 221 | 232 |
| 81 | 229 | 235 |
| 82 | 231 | 236 |
| 83 | 232 | 237 |
| 84 | 234 | 239 |
| 85 | 235 | 241 |
| 86 | 236 | 244 |
| 87 | 238 | 246 |
| 88 | 241 | 249 |
| 89 | 245 | 253 |
| 90 | 246 | 254 |
| 91 | 248 | 258 |
| 92 | 250 | 260 |
| 93 | 254 | 263 |
| 94 | 259 | 267 |
| 95 | 264 | 276 |
| 96 | 268 | 280 |
| 97 | 273 | 283 |
| 98 | 275 | 286 |
| 99 | 278 | 290 |
| 100 | 285 | 293 |
| 101 | 287 | 294 |
| 102 | 407 | 418 |
| 103 | 409 | 420 |
| 104 | 461 | 477 |
| 105 | 463 | 482 |
| 106 | 467 | 485 |
| 107 | 468 | 487 |
| 108 | 498 | 517 |
| 109 | 507 | 528 |
| 110 | 566 | 602 |
| 111 | 571 | 604 |
| 112 | 573 | 608 |
| 113 | 574 | 610 |
| 114 | 576 | 611 |
| 115 | 578 | 614 |
| 116 | 588 | 624 |
| 117 | 589 | 624 |
| 118 | 590 | 624 |
| 119 | 592 | 625 |
| 120 | 593 | 626 |
| 121 | 593 | 627 |
| 122 | 594 | 628 |
| 123 | 598 | 629 |
| 124 | 600 | 630 |
| 125 | 602 | 633 |
| 126 | 604 | 635 |
| 127 | 606 | 640 |
| 128 | 608 | 642 |
| 129 | 612 | 648 |
| 130 | 613 | 649 |
| 131 | 614 | 650 |
| 132 | 619 | 655 |
| 133 | 623 | 657 |
| 134 | 635 | 664 |
| 135 | 662 | 684 |
| 136 | 671 | 692 |
| 137 | 676 | 701 |
| 138 | 682 | 706 |
| 139 | 702 | 718 |
| 140 | 706 | 733 |
| 141 | 744 | 761 |

Paired in order of frequency, the learned potential's 141 optical modes differ from DFT's by 17 cm⁻¹ in root mean square, and by 37 at most. Above 100 cm⁻¹ the potential is 3.1% higher at the median. Its lowest is 35 cm⁻¹ and its highest 761. Each method is on its own relaxed cell.

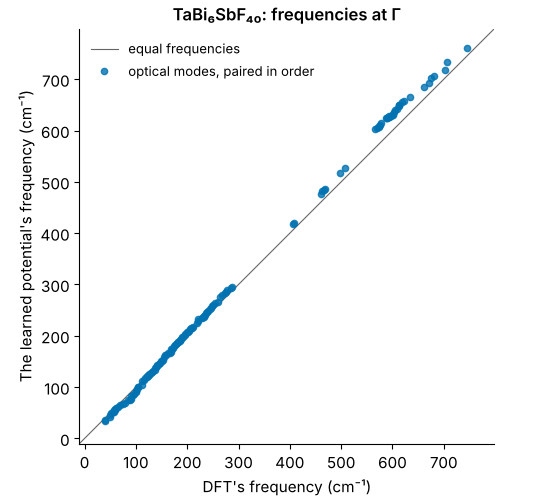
The optical frequencies at Γ of ordering F1-6 (P1), in the learned potential against DFT, paired in order of frequency and not by symmetry. An imaginary frequency is drawn as negative.

```
Our DFT code, r²SCAN+rVV10, a relaxation of the cell and the atoms: 48 atoms (Cm at rest), 3×3×3 k-points, 500 eV, 13 s on one NVIDIA GB200 GPU
Our DFT code, r²SCAN+rVV10, the forces and stress at rest: 48 atoms (Cm at rest), 3×3×3 k-points, 500 eV, 4 s on one NVIDIA GB200 GPU
Our DFT code, r²SCAN+rVV10, the forces of a displaced cell: 48 atoms (Cm at rest), 3×3×3 k-points, 500 eV, 4 s (median of 156 runs) on one NVIDIA GB200 GPU
Our DFT code, r²SCAN+rVV10, the forces of a frozen mode: 48 atoms (Cm at rest), 3×3×3 k-points, 500 eV, 3 s (median of 4 runs) on one NVIDIA GB200 GPU
Our DFT code, r²SCAN+rVV10, the forces of a frozen mode: 48 atoms (Cm at rest), 5×5×4 k-points, 500 eV, 7 s (median of 4 runs) on one NVIDIA GB200 GPU
Our DFT code, r²SCAN+rVV10, the forces of a frozen mode: 48 atoms (Cm at rest), 3×3×3 k-points, 650 eV, 5 s (median of 4 runs) on one NVIDIA GB200 GPU
Our DFT code, r²SCAN+rVV10, a relaxation of the cell and the atoms: 48 atoms (P1 at rest), 3×3×3 k-points, 500 eV, 9 s on one NVIDIA H100 GPU
Our DFT code, r²SCAN+rVV10, the forces and stress at rest: 48 atoms (P1 at rest), 3×3×3 k-points, 500 eV, 4 s on one NVIDIA H100 GPU
Our DFT code, r²SCAN+rVV10, the forces of a displaced cell: 48 atoms (P1 at rest), 3×3×3 k-points, 500 eV, 4 s (median of 288 runs) on one NVIDIA H100 GPU
Our DFT code, r²SCAN+rVV10, the forces of a frozen mode: 48 atoms (P1 at rest), 3×3×3 k-points, 500 eV, 4 s (median of 4 runs) on one NVIDIA H100 GPU
Our DFT code, r²SCAN+rVV10, the forces of a frozen mode: 48 atoms (P1 at rest), 5×5×4 k-points, 500 eV, 7 s (median of 4 runs) on one NVIDIA H100 GPU
Our DFT code, r²SCAN+rVV10, the forces of a frozen mode: 48 atoms (P1 at rest), 3×3×3 k-points, 650 eV, 5 s (median of 4 runs) on one NVIDIA H100 GPU
Our DFT code, r²SCAN+rVV10, a relaxation of the cell and the atoms: 48 atoms (P1 at rest), 3×3×3 k-points, 500 eV, 18 s on one NVIDIA GB200 GPU
Our DFT code, r²SCAN+rVV10, the forces and stress at rest: 48 atoms (P1 at rest), 3×3×3 k-points, 500 eV, 5 s on one NVIDIA GB200 GPU
Our DFT code, r²SCAN+rVV10, the forces of a displaced cell: 48 atoms (P1 at rest), 3×3×3 k-points, 500 eV, 4 s (median of 288 runs) on one NVIDIA GB200 GPU
Our DFT code, r²SCAN+rVV10, the forces of a frozen mode: 48 atoms (P1 at rest), 3×3×3 k-points, 500 eV, 4 s (median of 4 runs) on one NVIDIA GB200 GPU
Our DFT code, r²SCAN+rVV10, the forces of a frozen mode: 48 atoms (P1 at rest), 5×5×4 k-points, 500 eV, 8 s (median of 4 runs) on one NVIDIA GB200 GPU
Our DFT code, r²SCAN+rVV10, the forces of a frozen mode: 48 atoms (P1 at rest), 3×3×3 k-points, 650 eV, 6 s (median of 4 runs) on one NVIDIA GB200 GPU
```

### Limits

Only Γ was calculated, so these modes say nothing of distortions that enlarge the cell. They are harmonic, at 0 K.
